# Simulated properties of CoRe6Au, polymorph F1 (part 1 of 2)

CoRe6Au is treated as an alloy, with no charges. A structure search gave the polymorphs and their orderings their names. “The learned potential” is the interatomic potential of that search. PET-MAD and PET-OMat are open learned potentials, and are named wherever they're used. Our DFT code, like VASP, is a plane-wave DFT code. These logs supplement a report on the compound, whose other calculations supply the inputs that aren't derived here.

F1-1, one ordering of polymorph F1, as relaxed in r²SCAN+rVV10 with no U, in fractional coordinates:
Pmmn (origin choice 1); a 4.371, b 5.461, c 9.505, α 90.0, β 90.0, γ 90.0
Co 2a 0.000 0.000 0.082
Re 2a 0.000 0.000 0.596
Re 4e 0.500 0.755 0.679
Re 2b 0.000 0.500 0.082
Re 4e 0.500 0.255 0.160
Au 2b 0.000 0.500 0.581
Co has 12 neighbours at 2.66–2.73 Å; Re has 12 neighbours at 2.64–2.96 Å; Au has 12 neighbours at 2.73–2.83 Å.

F1-5, an ordering of polymorph F1, as relaxed in r²SCAN+rVV10 with no U, in fractional coordinates:
P-1; a 10.325, b 10.329, c 10.924, α 105.3, β 105.2, γ 116.2
Co 2i 0.146 0.021 0.917
Co 2i 0.645 0.521 0.417
Co 2i 0.104 0.729 0.583
Co 2i 0.604 0.230 0.583
Re 2i 0.105 0.225 0.087
Re 2i 0.653 0.528 0.177
Re 2i 0.394 0.269 0.172
Re 2i 0.107 0.227 0.830
Re 2i 0.387 0.262 0.908
Re 2i 0.106 0.238 0.585
Re 2i 0.151 0.020 0.670
Re 2i 0.395 0.269 0.665
Re 2i 0.355 0.479 0.338
Re 2i 0.399 0.275 0.417
Re 2i 0.354 0.986 0.089
Re 2i 0.903 0.272 0.174
Re 2i 0.651 0.023 0.173
Re 2i 0.596 0.220 0.824
Re 2i 0.358 0.977 0.585
Re 2i 0.396 0.770 0.662
Re 2i 0.637 0.016 0.663
Re 2i 0.859 0.482 0.338
Re 2i 0.146 0.027 0.166
Re 2i 0.895 0.765 0.666
Re 2i 0.860 0.484 0.094
Re 2i 0.147 0.521 0.176
Re 2i 0.853 0.479 0.582
Re 2i 0.895 0.277 0.662
Au 2i 0.354 0.480 0.082
Au 2i 0.855 0.980 0.583
Au 2i 0.604 0.229 0.082
Au 2i 0.104 0.728 0.083
Co has 12 neighbours at 2.66–2.76 Å; Re has 12 neighbours at 2.57–2.93 Å; Au has 12 neighbours at 2.72–2.80 Å.

F1-41, an ordering of polymorph F1, as relaxed in r²SCAN+rVV10 with no U, in fractional coordinates:
P1; a 10.328, b 10.329, c 10.931, α 105.3, β 105.3, γ 116.2
Co 0.041 0.041 0.583
Co 0.833 0.583 0.417
Co 0.792 0.291 0.083
Co 0.833 0.583 0.917
Co 0.541 0.542 0.583
Co 0.583 0.833 0.417
Co 0.292 0.791 0.583
Co 0.334 0.083 0.417
Re 0.296 0.289 0.585
Re 0.829 0.074 0.663
Re 0.090 0.334 0.667
Re 0.042 0.035 0.336
Re 0.797 0.794 0.338
Re 0.831 0.074 0.414
Re 0.798 0.791 0.089
Re 0.830 0.085 0.170
Re 0.592 0.841 0.176
Re 0.032 0.033 0.823
Re 0.292 0.290 0.824
Re 0.328 0.578 0.906
Re 0.044 0.550 0.585
Re 0.579 0.332 0.667
Re 0.832 0.588 0.666
Re 0.787 0.292 0.330
Re 0.543 0.043 0.335
Re 0.580 0.336 0.415
Re 0.551 0.051 0.092
Re 0.589 0.335 0.174
Re 0.342 0.092 0.177
Re 0.786 0.291 0.834
Re 0.039 0.545 0.830
Re 0.074 0.824 0.907
Re 0.791 0.791 0.582
Re 0.333 0.582 0.665
Re 0.583 0.833 0.662
Re 0.542 0.543 0.339
Re 0.301 0.297 0.337
Re 0.337 0.588 0.417
Re 0.297 0.298 0.094
Re 0.334 0.585 0.177
Re 0.084 0.342 0.170
Re 0.542 0.535 0.827
Re 0.790 0.786 0.826
Re 0.827 0.083 0.911
Re 0.538 0.038 0.583
Re 0.078 0.829 0.661
Re 0.334 0.083 0.662
Re 0.291 0.792 0.338
Re 0.042 0.548 0.334
Re 0.084 0.833 0.417
Re 0.037 0.543 0.088
Re 0.081 0.830 0.172
Re 0.839 0.584 0.170
Re 0.283 0.784 0.823
Re 0.543 0.043 0.828
Re 0.588 0.332 0.912
Au 0.083 0.333 0.417
Au 0.042 0.042 0.083
Au 0.084 0.334 0.917
Au 0.793 0.291 0.583
Au 0.541 0.541 0.082
Au 0.583 0.833 0.918
Au 0.292 0.792 0.082
Au 0.333 0.084 0.918
Co has 12 neighbours at 2.66–2.76 Å; Re has 12 neighbours at 2.57–2.94 Å; Au has 12 neighbours at 2.72–2.80 Å.

A calculation below may use another cell or other axes, or relax the structure again.

## Charges and bonding of CoRe6Au in polymorph F1

Values are weighted means over 3 orderings of this polymorph, ordering F1-5 (P-1) (52%), ordering F1-1 (Pmmn) (29%) and ordering F1-41 (P1) (15%), which together stand for 96% of its weight at 300 K. Each one's share includes the orderings that it stands for, which have no DFT of their own.

Bader's analysis divides space at the surfaces across which the electron density has no gradient, so that each nucleus has a basin. The basins were found in the density of all electrons, rebuilt from the projector-augmented waves, with the weights of Yu and Trinkle in critic2. The smooth valence density was then added up in them, since a grid can't resolve the cusps at the nuclei.

### Ordering F1-5 (P-1)

The cell has 64 atoms, and these vectors in Å, which fix the axes x, y and z and all fractional coordinates: a₁ = (10.3246, 0.0000, 0.0000); a₂ = (-4.5546, 9.2704, 0.0000); a₃ = (-2.8654, -4.6271, 9.4713). The density is that of r²SCAN+rVV10 in VASP at 600 eV, on a 3×3×3 mesh of k-points, and is tabulated on a grid of 180×180×192 points. No Hubbard U is added. The spins are all under 0.05 μB, as in the relaxation, which need not be the lowest order.

```
       N       E                     dE             d eps       ncg     rms          rms(c)
DAV:   1     0.340785166938E+05    0.34079E+05   -0.50424E+05 52485   0.363E+03
DAV:   2     0.716044174472E+04   -0.26918E+05   -0.25335E+05 51255   0.147E+03
DAV:   3    -0.149149100393E+04   -0.86519E+04   -0.82113E+04 62625   0.944E+02
DAV:   4    -0.310881178476E+04   -0.16173E+04   -0.14807E+04 63840   0.474E+02
DAV:   5    -0.348828881157E+04   -0.37948E+03   -0.33475E+03 63705   0.293E+02
DAV:   6    -0.363428922217E+04   -0.14600E+03   -0.13508E+03 63840   0.186E+02    0.470E+02
DAV:   7    -0.302728909568E+04    0.60700E+03   -0.85136E+02 60900   0.243E+02    0.262E+02
DAV:   8    -0.327253571118E+04   -0.24525E+03   -0.81414E+02 58785   0.523E+02    0.279E+02
DAV:   9    -0.304524717341E+04    0.22729E+03   -0.40988E+02 59790   0.128E+02    0.670E+01
DAV:  10    -0.306708345246E+04   -0.21836E+02   -0.18949E+02 63840   0.747E+01    0.696E+01
DAV:  11    -0.307609685151E+04   -0.90134E+01   -0.83516E+01 63750   0.482E+01    0.668E+01
DAV:  12    -0.308082977444E+04   -0.47329E+01   -0.49730E+01 62640   0.308E+01    0.855E+01
DAV:  13    -0.308606973988E+04   -0.52400E+01   -0.38123E+01 57915   0.477E+01    0.736E+01
DAV:  14    -0.308605697033E+04    0.12770E-01   -0.24741E+01 60285   0.384E+01    0.779E+01
DAV:  15    -0.308620325517E+04   -0.14628E+00   -0.13070E+01 62160   0.263E+01    0.795E+01
DAV:  16    -0.308867397321E+04   -0.24707E+01   -0.97284E+00 61605   0.216E+01    0.828E+01
DAV:  17    -0.308888273545E+04   -0.20876E+00   -0.57368E+00 61935   0.123E+01    0.823E+01
DAV:  18    -0.308831877165E+04    0.56396E+00   -0.36929E+00 61935   0.112E+01    0.761E+01
DAV:  19    -0.308862421521E+04   -0.30544E+00   -0.22101E+00 61740   0.674E+00    0.750E+01
DAV:  20    -0.308873698625E+04   -0.11277E+00   -0.13909E+00 61620   0.533E+00    0.736E+01
DAV:  21    -0.308831274862E+04    0.42424E+00   -0.95565E-01 60390   0.621E+00    0.652E+01
DAV:  22    -0.308818072192E+04    0.13203E+00   -0.62013E-01 63600   0.422E+00    0.591E+01
DAV:  23    -0.308814046567E+04    0.40256E-01   -0.37678E-01 62760   0.298E+00    0.547E+01
DAV:  24    -0.308811468827E+04    0.25777E-01   -0.25519E-01 63225   0.216E+00    0.521E+01
DAV:  25    -0.308806173281E+04    0.52955E-01   -0.18407E-01 62355   0.220E+00    0.474E+01
DAV:  26    -0.308797655429E+04    0.85179E-01   -0.15709E-01 62385   0.257E+00    0.408E+01
DAV:  27    -0.308781601030E+04    0.16054E+00   -0.24912E-01 61080   0.452E+00    0.274E+01
DAV:  28    -0.308778801853E+04    0.27992E-01   -0.11634E-01 63795   0.197E+00    0.232E+01
DAV:  29    -0.308775807429E+04    0.29944E-01   -0.10733E-01 62145   0.232E+00    0.166E+01
DAV:  30    -0.308774027393E+04    0.17800E-01   -0.10706E-01 61395   0.229E+00    0.716E+00
DAV:  31    -0.308774046597E+04   -0.19204E-03   -0.58494E-02 60345   0.111E+00    0.393E+00
DAV:  32    -0.308774114288E+04   -0.67691E-03   -0.40646E-02 54375   0.109E+00    0.218E+00
DAV:  33    -0.308774368183E+04   -0.25389E-02   -0.23965E-02 46605   0.633E-01    0.241E+00
DAV:  34    -0.308774459163E+04   -0.90980E-03   -0.16911E-02 46485   0.711E-01    0.112E+00
DAV:  35    -0.308774562237E+04   -0.10307E-02   -0.95209E-03 42735   0.338E-01    0.954E-01
DAV:  36    -0.308774615454E+04   -0.53217E-03   -0.61087E-03 39975   0.353E-01    0.732E-01
DAV:  37    -0.308774655847E+04   -0.40393E-03   -0.35669E-03 33180   0.231E-01    0.504E-01
DAV:  38    -0.308774677771E+04   -0.21924E-03   -0.23886E-03 34335   0.201E-01    0.465E-01
DAV:  39    -0.308774692935E+04   -0.15163E-03   -0.15551E-03 30900   0.141E-01    0.393E-01
DAV:  40    -0.308774702875E+04   -0.99401E-04   -0.10369E-03 29970   0.134E-01    0.375E-01
DAV:  41    -0.308774710357E+04   -0.74819E-04   -0.70619E-04 28575   0.983E-02    0.339E-01
DAV:  42    -0.308774715106E+04   -0.47491E-04   -0.45846E-04 27855   0.878E-02    0.344E-01
DAV:  43    -0.308774718087E+04   -0.29815E-04   -0.30450E-04 26715   0.855E-02    0.298E-01
DAV:  44    -0.308774721212E+04   -0.31247E-04   -0.22139E-04 26610   0.720E-02    0.197E-01
DAV:  45    -0.308774723267E+04   -0.20556E-04   -0.14982E-04 25275   0.662E-02    0.166E-01
DAV:  46    -0.308774724325E+04   -0.10574E-04   -0.10080E-04 24675   0.554E-02
   1 F= -.30877472E+04 E0= -.30876853E+04  d E =-.123919E+00  mag=    -0.0351
```

This is critic2's table, with the atoms in order of atomic number. Volumes are in bohr³, each of 0.14818 Å³. The last column has the valence electrons in each basin, and the columns cp, ncp and mult, which label the sites, aren't used. Nor are Pop and Lap, the sums of the whole density and its Laplacian, which the cusps spoil.

```
* Integrated atomic properties
# Integrable properties 1 to 4
# Id   cp   ncp   Name  Z   mult     Volume            Pop             Lap          electrons
  1    1    1      Co   27  --   7.39940805E+01  2.67314648E+01 -2.34334971E+01  1.71602513E+01
  2    2    2      Co   27  --   7.32570463E+01  2.75010908E+01 -2.31239697E+01  1.71508521E+01
  3    3    3      Co   27  --   7.30007846E+01  2.71194034E+01 -3.06278708E+00  1.71584377E+01
  4    4    3      Co   27  --   7.30005963E+01  2.71193576E+01 -3.06954718E+00  1.71583518E+01
  5    5    1      Co   27  --   7.39937392E+01  2.67314793E+01 -2.34332430E+01  1.71602679E+01
  6    6    2      Co   27  --   7.32569611E+01  2.75009973E+01 -2.31245326E+01  1.71508134E+01
  7    7    4      Co   27  --   7.33121165E+01  2.65191824E+01 -1.21178513E+01  1.71546130E+01
  8    8    4      Co   27  --   7.33113503E+01  2.65190537E+01 -1.21200521E+01  1.71545640E+01
  9    9    5      Re   75  --   9.68885342E+01  7.28239306E+01 -1.26833528E+01  1.48260701E+01
  10   10   6      Re   75  --   9.62369528E+01  7.32048842E+01  1.48049454E+01  1.47958374E+01
  11   11   7      Re   75  --   9.72252933E+01  7.31226449E+01 -1.75137013E+01  1.48463892E+01
  12   12   8      Re   75  --   9.60619220E+01  7.23625473E+01 -1.29167127E+01  1.47839597E+01
  13   13   6      Re   75  --   9.62369277E+01  7.32048871E+01  1.48063637E+01  1.47958387E+01
  14   14   9      Re   75  --   9.59197148E+01  7.19728362E+01 -8.13491742E+00  1.47792032E+01
  15   15   10     Re   75  --   9.69289661E+01  7.22584138E+01  7.81915033E+00  1.48340763E+01
  16   16   11     Re   75  --   9.66083601E+01  7.19662618E+01  1.49100289E+01  1.48150987E+01
  17   17   12     Re   75  --   9.68596945E+01  7.20957388E+01  6.97610515E+00  1.48182852E+01
  18   18   12     Re   75  --   9.68598309E+01  7.20957407E+01  6.97502139E+00  1.48182977E+01
  19   19   13     Re   75  --   9.77224581E+01  7.40834549E+01  2.18859410E+01  1.48713163E+01
  20   20   14     Re   75  --   9.78158595E+01  7.30105121E+01  4.59384185E+00  1.48802253E+01
  21   21   15     Re   75  --   9.68549416E+01  7.24679080E+01 -1.09913736E+01  1.47903488E+01
  22   22   16     Re   75  --   9.70312650E+01  7.18882024E+01  1.96042517E+01  1.48380395E+01
  23   23   17     Re   75  --   9.67918803E+01  7.71884687E+01 -1.42288866E+01  1.48341381E+01
  24   24   17     Re   75  --   9.67919501E+01  7.71884727E+01 -1.42333658E+01  1.48341455E+01
  25   25   18     Re   75  --   9.63235443E+01  7.25220071E+01  3.04899575E+01  1.47928461E+01
  26   26   15     Re   75  --   9.68550635E+01  7.24679238E+01 -1.09966022E+01  1.47903448E+01
  27   27   19     Re   75  --   9.67667943E+01  7.19937988E+01  1.35590178E+01  1.48621693E+01
  28   28   20     Re   75  --   9.78032623E+01  7.27491137E+01  9.98702606E+00  1.48699783E+01
  29   29   21     Re   75  --   9.72185237E+01  7.26723747E+01 -3.65503857E+00  1.48384255E+01
  30   30   22     Re   75  --   9.73575083E+01  7.45694091E+01  1.04341405E+01  1.48687491E+01
  31   31   20     Re   75  --   9.78031009E+01  7.27490871E+01  9.98993098E+00  1.48699652E+01
  32   32   19     Re   75  --   9.67668825E+01  7.19938073E+01  1.35601976E+01  1.48621785E+01
  33   33   9      Re   75  --   9.59197790E+01  7.19728541E+01 -8.13143120E+00  1.47792038E+01
  34   34   23     Re   75  --   9.70002102E+01  7.29259200E+01  2.34721577E+01  1.48330476E+01
  35   35   8      Re   75  --   9.60618986E+01  7.23625528E+01 -1.29158375E+01  1.47839433E+01
  36   36   7      Re   75  --   9.72253594E+01  7.31226672E+01 -1.75136806E+01  1.48463915E+01
  37   37   23     Re   75  --   9.70002359E+01  7.29259199E+01  2.34686225E+01  1.48330502E+01
  38   38   5      Re   75  --   9.68884964E+01  7.28239228E+01 -1.26856000E+01  1.48260676E+01
  39   39   14     Re   75  --   9.78158484E+01  7.30105032E+01  4.59121530E+00  1.48802274E+01
  40   40   13     Re   75  --   9.77224035E+01  7.40834467E+01  2.18859934E+01  1.48713118E+01
  41   41   24     Re   75  --   9.75426874E+01  7.52961563E+01 -1.80794646E+01  1.48724576E+01
  42   42   24     Re   75  --   9.75428305E+01  7.52961886E+01 -1.80800865E+01  1.48724708E+01
  43   43   11     Re   75  --   9.66083144E+01  7.19662647E+01  1.49115584E+01  1.48151060E+01
  44   44   10     Re   75  --   9.69289935E+01  7.22584013E+01  7.81373040E+00  1.48340777E+01
  45   45   25     Re   75  --   9.56736810E+01  7.39843162E+01 -1.59455556E+01  1.47417647E+01
  46   46   18     Re   75  --   9.63237703E+01  7.25220406E+01  3.04906418E+01  1.47928577E+01
  47   47   26     Re   75  --   9.65937654E+01  7.35537137E+01 -1.13691239E+01  1.48049604E+01
  48   48   26     Re   75  --   9.65935560E+01  7.35536861E+01 -1.13706707E+01  1.48049422E+01
  49   49   16     Re   75  --   9.70312082E+01  7.18881845E+01  1.96064695E+01  1.48380313E+01
  50   50   25     Re   75  --   9.56738120E+01  7.39843330E+01 -1.59510875E+01  1.47417732E+01
  51   51   27     Re   75  --   9.74205208E+01  7.22313050E+01  9.65696141E+00  1.48986440E+01
  52   52   28     Re   75  --   9.66827759E+01  7.36842641E+01  1.37581862E+01  1.48280149E+01
  53   53   22     Re   75  --   9.73576177E+01  7.45694329E+01  1.04377293E+01  1.48687525E+01
  54   54   21     Re   75  --   9.72184392E+01  7.26723709E+01 -3.65176785E+00  1.48384147E+01
  55   55   28     Re   75  --   9.66830632E+01  7.36842895E+01  1.37561117E+01  1.48280346E+01
  56   56   27     Re   75  --   9.74205783E+01  7.22313166E+01  9.65501362E+00  1.48986350E+01
  57   57   29     Au   79  --   1.10354323E+02  7.73570807E+01 -1.08867984E+01  1.98685635E+01
  58   58   30     Au   79  --   1.08976300E+02  7.82833586E+01  3.70901480E+00  1.98623962E+01
  59   59   31     Au   79  --   1.10096980E+02  7.85956513E+01  2.14643614E+00  1.98639628E+01
  60   60   31     Au   79  --   1.10096986E+02  7.85956611E+01  2.15160141E+00  1.98639638E+01
  61   61   29     Au   79  --   1.10354256E+02  7.73570765E+01 -1.08879489E+01  1.98685615E+01
  62   62   30     Au   79  --   1.08976346E+02  7.82833688E+01  3.70704038E+00  1.98624041E+01
  63   63   32     Au   79  --   1.10475384E+02  7.93170169E+01 -9.65469231E+00  1.98569430E+01
  64   64   32     Au   79  --   1.10475496E+02  7.93170250E+01 -9.65122742E+00  1.98569514E+01
------------------------------------------------------------------------------------------------
  Sum                            6.11759182E+03  4.35210474E+03 -2.79065659E-12  1.00800000E+03
```

critic2 took 19.0 s, reading the grids included, with 16 threads (AMD EPYC).

The basins hold 1008.000 of the cell's 1008 valence electrons, and fill 906.53 of its 906.53 Å³. An atom's charge is the valence count that the calculation gives it, less the electrons N in its basin. Its radius is that of a sphere of the basin's volume.

The moments are sums of VASP's spin density in soft-edged spheres round the atoms, as large as can be without overlapping. They miss the spin between the spheres, so they can lie below VASP's projected moments.

| Site | Atoms | Fractional position | Valence | N | Charge (e) | Volume (Å³) | Radius (Å) | Moment in a sphere (μB) |
| --- | --- | --- | --- | --- | --- | --- | --- | --- |
| Co1 | 2 | 0.146 0.021 0.917 | 17 | 17.160 | -0.160 | 10.96 | 1.38 | 0.00, -0.01 |
| Co2 | 2 | 0.645 0.521 0.417 | 17 | 17.151 | -0.151 | 10.86 | 1.37 | -0.01, -0.02 |
| Co3 | 2 | 0.104 0.729 0.583 | 17 | 17.158 | -0.158 | 10.82 | 1.37 | -0.02, -0.01 |
| Co4 | 2 | 0.604 0.230 0.583 | 17 | 17.155 | -0.155 | 10.86 | 1.37 | -0.02, -0.01 |
| Re1 | 2 | 0.105 0.225 0.087 | 15 | 14.826 | +0.174 | 14.36 | 1.51 | 0.00, 0.00 |
| Re2 | 2 | 0.653 0.528 0.177 | 15 | 14.796 | +0.204 | 14.26 | 1.50 | 0.00, 0.00 |
| Re3 | 2 | 0.394 0.269 0.172 | 15 | 14.846 | +0.154 | 14.41 | 1.51 | 0.00, 0.00 |
| Re4 | 2 | 0.107 0.227 0.830 | 15 | 14.784 | +0.216 | 14.23 | 1.50 | 0.00, 0.00 |
| Re5 | 2 | 0.387 0.262 0.908 | 15 | 14.779 | +0.221 | 14.21 | 1.50 | 0.00, 0.00 |
| Re6 | 2 | 0.106 0.238 0.585 | 15 | 14.834 | +0.166 | 14.36 | 1.51 | 0.00, 0.00 |
| Re7 | 2 | 0.151 0.020 0.670 | 15 | 14.815 | +0.185 | 14.32 | 1.51 | 0.00, 0.00 |
| Re8 | 2 | 0.395 0.269 0.665 | 15 | 14.818 | +0.182 | 14.35 | 1.51 | 0.00, 0.00 |
| Re9 | 2 | 0.355 0.479 0.338 | 15 | 14.871 | +0.129 | 14.48 | 1.51 | 0.00, 0.00 |
| Re10 | 2 | 0.399 0.275 0.417 | 15 | 14.880 | +0.120 | 14.49 | 1.51 | 0.00, 0.00 |
| Re11 | 2 | 0.354 0.986 0.089 | 15 | 14.790 | +0.210 | 14.35 | 1.51 | 0.00, 0.00 |
| Re12 | 2 | 0.903 0.272 0.174 | 15 | 14.838 | +0.162 | 14.38 | 1.51 | 0.00, 0.00 |
| Re13 | 2 | 0.651 0.023 0.173 | 15 | 14.834 | +0.166 | 14.34 | 1.51 | 0.00, 0.00 |
| Re14 | 2 | 0.596 0.220 0.824 | 15 | 14.793 | +0.207 | 14.27 | 1.50 | 0.00, 0.00 |
| Re15 | 2 | 0.358 0.977 0.585 | 15 | 14.862 | +0.138 | 14.34 | 1.51 | 0.00, 0.00 |
| Re16 | 2 | 0.396 0.770 0.662 | 15 | 14.870 | +0.130 | 14.49 | 1.51 | 0.00, 0.00 |
| Re17 | 2 | 0.637 0.016 0.663 | 15 | 14.838 | +0.162 | 14.41 | 1.51 | 0.00, 0.00 |
| Re18 | 2 | 0.859 0.482 0.338 | 15 | 14.869 | +0.131 | 14.43 | 1.51 | 0.00, 0.00 |
| Re19 | 2 | 0.146 0.027 0.166 | 15 | 14.833 | +0.167 | 14.37 | 1.51 | 0.00, 0.00 |
| Re20 | 2 | 0.895 0.765 0.666 | 15 | 14.873 | +0.127 | 14.45 | 1.51 | 0.00, 0.00 |
| Re21 | 2 | 0.860 0.484 0.094 | 15 | 14.742 | +0.258 | 14.18 | 1.50 | 0.00, 0.00 |
| Re22 | 2 | 0.147 0.521 0.176 | 15 | 14.805 | +0.195 | 14.31 | 1.51 | 0.00, 0.00 |
| Re23 | 2 | 0.853 0.479 0.582 | 15 | 14.899 | +0.101 | 14.44 | 1.51 | 0.00, 0.00 |
| Re24 | 2 | 0.895 0.277 0.662 | 15 | 14.828 | +0.172 | 14.33 | 1.51 | 0.00, 0.00 |
| Au1 | 2 | 0.354 0.480 0.082 | 19 | 19.869 | -0.869 | 16.35 | 1.57 | 0.00, 0.00 |
| Au2 | 2 | 0.855 0.980 0.583 | 19 | 19.862 | -0.862 | 16.15 | 1.57 | 0.00, 0.00 |
| Au3 | 2 | 0.604 0.229 0.082 | 19 | 19.864 | -0.864 | 16.31 | 1.57 | 0.00, 0.00 |
| Au4 | 2 | 0.104 0.728 0.083 | 19 | 19.857 | -0.857 | 16.37 | 1.58 | 0.00, 0.00 |

For an error bar the charges were found again in r²SCAN with lighter settings: 500 eV, a 3×3×3 mesh, a grid of 144×144×150 points and no rVV10.

```
* Integrated atomic properties
# Integrable properties 1 to 4
# Id   cp   ncp   Name  Z   mult     Volume            Pop             Lap          electrons
  1    1    1      Co   27  --   7.36893212E+01  2.64618963E+01  7.11990594E+00  1.71373491E+01
  2    2    2      Co   27  --   7.29125455E+01  2.63993310E+01 -5.57781319E+01  1.71261849E+01
  3    3    3      Co   27  --   7.26520209E+01  2.64058676E+01 -2.44557965E+01  1.71334281E+01
  4    4    3      Co   27  --   7.26520209E+01  2.64058676E+01 -2.44557965E+01  1.71334281E+01
  5    5    1      Co   27  --   7.36893212E+01  2.64618963E+01  7.11990593E+00  1.71373491E+01
  6    6    2      Co   27  --   7.29125455E+01  2.63993310E+01 -5.57781319E+01  1.71261849E+01
  7    7    4      Co   27  --   7.29704035E+01  2.64556123E+01 -1.81474754E+01  1.71299814E+01
  8    8    4      Co   27  --   7.29704035E+01  2.64556123E+01 -1.81474754E+01  1.71299814E+01
  9    9    5      Re   75  --   9.69053708E+01  7.56560608E+01  4.59778404E+01  1.28303449E+01
  10   10   6      Re   75  --   9.62502661E+01  7.21522298E+01  5.71968329E+00  1.27997027E+01
  11   11   7      Re   75  --   9.72132305E+01  7.99224789E+01  8.69617932E+00  1.28487305E+01
  12   12   8      Re   75  --   9.60664556E+01  7.02534473E+01  3.92713124E+00  1.27879893E+01
  13   13   6      Re   75  --   9.62502661E+01  7.21522298E+01  5.71968329E+00  1.27997027E+01
  14   14   9      Re   75  --   9.59020700E+01  7.19450510E+01  1.63086255E+01  1.27818949E+01
  15   15   10     Re   75  --   9.69439492E+01  7.24402976E+01 -3.04595810E+01  1.28382325E+01
  16   16   11     Re   75  --   9.66701975E+01  7.23533370E+01 -2.29844348E-02  1.28213513E+01
  17   17   12     Re   75  --   9.69099779E+01  7.93455028E+01  1.40664048E+01  1.28244400E+01
  18   18   12     Re   75  --   9.69099779E+01  7.93455028E+01  1.40664048E+01  1.28244400E+01
  19   19   13     Re   75  --   9.78491795E+01  7.92601619E+01  9.61834573E+01  1.28803994E+01
  20   20   14     Re   75  --   9.78748964E+01  7.19591660E+01 -1.17295973E+01  1.28863117E+01
  21   21   15     Re   75  --   9.68182187E+01  7.37729573E+01  2.08551674E+01  1.27924425E+01
  22   22   16     Re   75  --   9.70999926E+01  1.31657347E+02 -2.68652546E+02  1.28444330E+01
  23   23   17     Re   75  --   9.68487246E+01  7.31343515E+01 -6.65207718E+00  1.28401828E+01
  24   24   17     Re   75  --   9.68487246E+01  7.31343515E+01 -6.65207718E+00  1.28401828E+01
  25   25   18     Re   75  --   9.63410459E+01  7.37332034E+01 -2.62365831E+01  1.27970296E+01
  26   26   15     Re   75  --   9.68182187E+01  7.37729573E+01  2.08551674E+01  1.27924425E+01
  27   27   19     Re   75  --   9.67956583E+01  7.26252489E+01  1.47240508E+01  1.28667905E+01
  28   28   20     Re   75  --   9.79148085E+01  7.27778820E+01  3.37770984E+01  1.28783175E+01
  29   29   21     Re   75  --   9.72463377E+01  6.94052399E+01 -2.73682639E+01  1.28428203E+01
  30   30   22     Re   75  --   9.74529747E+01  7.20675051E+01  1.63798913E+01  1.28765743E+01
  31   31   20     Re   75  --   9.79148085E+01  7.27778820E+01  3.37770984E+01  1.28783175E+01
  32   32   19     Re   75  --   9.67956583E+01  7.26252489E+01  1.47240508E+01  1.28667905E+01
  33   33   9      Re   75  --   9.59020700E+01  7.19450510E+01  1.63086255E+01  1.27818949E+01
  34   34   23     Re   75  --   9.70684103E+01  8.61105434E+01 -4.89194310E+01  1.28394459E+01
  35   35   8      Re   75  --   9.60664556E+01  7.02534473E+01  3.92713124E+00  1.27879893E+01
  36   36   7      Re   75  --   9.72132305E+01  7.99224789E+01  8.69617932E+00  1.28487305E+01
  37   37   23     Re   75  --   9.70684103E+01  8.61105434E+01 -4.89194310E+01  1.28394459E+01
  38   38   5      Re   75  --   9.69053708E+01  7.56560608E+01  4.59778404E+01  1.28303449E+01
  39   39   14     Re   75  --   9.78748964E+01  7.19591660E+01 -1.17295973E+01  1.28863117E+01
  40   40   13     Re   75  --   9.78491795E+01  7.92601619E+01  9.61834573E+01  1.28803994E+01
  41   41   24     Re   75  --   9.75806307E+01  7.71788107E+01  1.51551237E+01  1.28771962E+01
  42   42   24     Re   75  --   9.75806307E+01  7.71788107E+01  1.51551237E+01  1.28771962E+01
  43   43   11     Re   75  --   9.66701975E+01  7.23533370E+01 -2.29844384E-02  1.28213513E+01
  44   44   10     Re   75  --   9.69439492E+01  7.24402976E+01 -3.04595810E+01  1.28382325E+01
  45   45   25     Re   75  --   9.56100258E+01  7.43173611E+01  7.20658511E+01  1.27426661E+01
  46   46   18     Re   75  --   9.63410459E+01  7.37332034E+01 -2.62365831E+01  1.27970296E+01
  47   47   26     Re   75  --   9.65826000E+01  7.14386216E+01  2.30453595E+01  1.28075825E+01
  48   48   26     Re   75  --   9.65826000E+01  7.14386216E+01  2.30453595E+01  1.28075825E+01
  49   49   16     Re   75  --   9.70999926E+01  1.31657347E+02 -2.68652546E+02  1.28444330E+01
  50   50   25     Re   75  --   9.56100258E+01  7.43173611E+01  7.20658511E+01  1.27426661E+01
  51   51   27     Re   75  --   9.74909324E+01  7.44404649E+01 -4.61030866E+01  1.29051929E+01
  52   52   28     Re   75  --   9.67487084E+01  7.24221461E+01  6.66457602E+01  1.28343580E+01
  53   53   22     Re   75  --   9.74529747E+01  7.20675051E+01  1.63798913E+01  1.28765743E+01
  54   54   21     Re   75  --   9.72463377E+01  6.94052399E+01 -2.73682639E+01  1.28428203E+01
  55   55   28     Re   75  --   9.67487084E+01  7.24221461E+01  6.66457602E+01  1.28343580E+01
  56   56   27     Re   75  --   9.74909324E+01  7.44404649E+01 -4.61030866E+01  1.29051929E+01
  57   57   29     Au   79  --   1.10474087E+02  8.10530396E+01 -3.01316914E+01  1.98626641E+01
  58   58   30     Au   79  --   1.09082141E+02  7.68195438E+01  6.15630318E+01  1.98558216E+01
  59   59   31     Au   79  --   1.10219901E+02  8.01342689E+01 -4.44659819E+01  1.98582547E+01
  60   60   31     Au   79  --   1.10219901E+02  8.01342689E+01 -4.44659819E+01  1.98582547E+01
  61   61   29     Au   79  --   1.10474087E+02  8.10530396E+01 -3.01316914E+01  1.98626641E+01
  62   62   30     Au   79  --   1.09082141E+02  7.68195438E+01  6.15630318E+01  1.98558216E+01
  63   63   32     Au   79  --   1.10610829E+02  7.65301619E+01  1.16912666E+02  1.98518899E+01
  64   64   32     Au   79  --   1.10610829E+02  7.65301619E+01  1.16912665E+02  1.98518899E+01
------------------------------------------------------------------------------------------------
  Sum                            6.11759182E+03  4.52125827E+03  4.84163820E-11  9.12000007E+02
```

critic2 took 12.4 s, reading the grids included, with 16 threads (Intel(R) Xeon(R) Processor).

The error bar is the size of the change in each element's mean. It covers the settings, but neither the functional nor the choice of how to divide space. The runs have the same k-points, so it doesn't cover those either.

| Element | First run (e) | Lighter settings (e) | ± |
| --- | --- | --- | --- |
| Co | -0.156 | -0.132 | 0.024 |
| Re | +0.170 | +0.165 | 0.005 |
| Au | -0.863 | -0.857 | 0.006 |

Hirshfeld's rule divides space otherwise. It shares the density at each point among the atoms in proportion to their free, neutral densities, and usually gives smaller charges. Here it was applied to the smooth valence density of the first run.

```
* Integrated atomic properties
# Integrable properties 1 to 4
# Id   cp   ncp   Name  Z   mult     Volume            Pop             Lap          electrons
  1    1    1      Co   27  --   7.35284969E+01  2.67616437E+01 -4.97891982E-01  1.71379955E+01
  2    2    2      Co   27  --   7.28866775E+01  2.75330384E+01 -5.21598347E-01  1.71296368E+01
  3    3    3      Co   27  --   7.25449142E+01  2.71433814E+01 -5.32582600E-01  1.71287411E+01
  4    4    3      Co   27  --   7.25449142E+01  2.71433416E+01 -5.32568330E-01  1.71287072E+01
  5    5    1      Co   27  --   7.35284969E+01  2.67616763E+01 -4.97889012E-01  1.71380080E+01
  6    6    2      Co   27  --   7.28866775E+01  2.75329493E+01 -5.21585352E-01  1.71296023E+01
  7    7    4      Co   27  --   7.29237855E+01  2.65499669E+01 -5.23625059E-01  1.71321910E+01
  8    8    4      Co   27  --   7.29237855E+01  2.65498790E+01 -5.23579550E-01  1.71321918E+01
  9    9    5      Re   75  --   1.00353047E+02  7.30084973E+01  5.32689372E-01  1.50197020E+01
  10   10   6      Re   75  --   1.00792386E+02  7.34571152E+01  6.81308814E-01  1.50530946E+01
  11   11   7      Re   75  --   1.00384218E+02  7.32949469E+01  5.15351272E-01  1.50267516E+01
  12   12   8      Re   75  --   1.00703085E+02  7.26293678E+01  7.03905404E-01  1.50555420E+01
  13   13   6      Re   75  --   1.00792386E+02  7.34571196E+01  6.81308173E-01  1.50530976E+01
  14   14   9      Re   75  --   1.00729350E+02  7.22377912E+01  7.23205809E-01  1.50489944E+01
  15   15   10     Re   75  --   1.00165961E+02  7.24395593E+01  5.48633183E-01  1.50244948E+01
  16   16   11     Re   75  --   1.00080634E+02  7.21621852E+01  5.68114160E-01  1.50200340E+01
  17   17   12     Re   75  --   1.00217279E+02  7.22905507E+01  5.44221991E-01  1.50220396E+01
  18   18   12     Re   75  --   1.00217279E+02  7.22905454E+01  5.44220060E-01  1.50220416E+01
  19   19   13     Re   75  --   9.98163283E+01  7.41902912E+01  3.30634310E-01  1.49915736E+01
  20   20   14     Re   75  --   9.98081097E+01  7.31129830E+01  3.77803521E-01  1.49959759E+01
  21   21   15     Re   75  --   1.01361340E+02  7.27235084E+01  7.20588502E-01  1.50508592E+01
  22   22   16     Re   75  --   1.00296159E+02  7.20634854E+01  5.75968388E-01  1.50226512E+01
  23   23   17     Re   75  --   1.00146652E+02  7.73705466E+01  3.83668520E-01  1.50252962E+01
  24   24   17     Re   75  --   1.00146652E+02  7.73705455E+01  3.83659343E-01  1.50252995E+01
  25   25   18     Re   75  --   1.00943636E+02  7.27768145E+01  7.11765754E-01  1.50525232E+01
  26   26   15     Re   75  --   1.01361340E+02  7.27235190E+01  7.20587475E-01  1.50508532E+01
  27   27   19     Re   75  --   9.91220698E+01  7.21162143E+01  4.07019240E-01  1.49970992E+01
  28   28   20     Re   75  --   9.98504081E+01  7.28570763E+01  3.64029508E-01  1.49911233E+01
  29   29   21     Re   75  --   1.00364849E+02  7.28459754E+01  5.03435396E-01  1.50210354E+01
  30   30   22     Re   75  --   9.94309036E+01  7.46797722E+01  2.98640002E-01  1.49923264E+01
  31   31   20     Re   75  --   9.98504081E+01  7.28570598E+01  3.64043783E-01  1.49911172E+01
  32   32   19     Re   75  --   9.91220698E+01  7.21162189E+01  4.07016824E-01  1.49971011E+01
  33   33   9      Re   75  --   1.00729350E+02  7.22378053E+01  7.23202092E-01  1.50489936E+01
  34   34   23     Re   75  --   1.00342812E+02  7.31077918E+01  5.34745963E-01  1.50238825E+01
  35   35   8      Re   75  --   1.00703085E+02  7.26293759E+01  7.03907378E-01  1.50555330E+01
  36   36   7      Re   75  --   1.00384218E+02  7.32949646E+01  5.15341790E-01  1.50267528E+01
  37   37   23     Re   75  --   1.00342812E+02  7.31077896E+01  5.34743639E-01  1.50238836E+01
  38   38   5      Re   75  --   1.00353047E+02  7.30084922E+01  5.32691171E-01  1.50197020E+01
  39   39   14     Re   75  --   9.98081097E+01  7.31129755E+01  3.77807651E-01  1.49959758E+01
  40   40   13     Re   75  --   9.98163283E+01  7.41902864E+01  3.30636249E-01  1.49915749E+01
  41   41   24     Re   75  --   9.96332308E+01  7.54063448E+01  2.84680128E-01  1.49950285E+01
  42   42   24     Re   75  --   9.96332308E+01  7.54063692E+01  2.84670346E-01  1.49950333E+01
  43   43   11     Re   75  --   1.00080634E+02  7.21621901E+01  5.68112095E-01  1.50200397E+01
  44   44   10     Re   75  --   1.00165961E+02  7.24395450E+01  5.48632713E-01  1.50244961E+01
  45   45   25     Re   75  --   1.01664918E+02  7.43223514E+01  8.51815342E-01  1.50803717E+01
  46   46   18     Re   75  --   1.00943636E+02  7.27768343E+01  7.11753272E-01  1.50525206E+01
  47   47   26     Re   75  --   1.01004302E+02  7.37957352E+01  6.55851163E-01  1.50518774E+01
  48   48   26     Re   75  --   1.01004302E+02  7.37957197E+01  6.55864526E-01  1.50518723E+01
  49   49   16     Re   75  --   1.00296159E+02  7.20634700E+01  5.75975137E-01  1.50226473E+01
  50   50   25     Re   75  --   1.01664918E+02  7.43223598E+01  8.51807628E-01  1.50803718E+01
  51   51   27     Re   75  --   9.86558940E+01  7.22839999E+01  2.62642189E-01  1.49678886E+01
  52   52   28     Re   75  --   1.00008590E+02  7.38671790E+01  5.03916104E-01  1.50202930E+01
  53   53   22     Re   75  --   9.94309036E+01  7.46797894E+01  2.98632517E-01  1.49923258E+01
  54   54   21     Re   75  --   1.00364849E+02  7.28459771E+01  5.03444323E-01  1.50210305E+01
  55   55   28     Re   75  --   1.00008590E+02  7.38671865E+01  5.03902214E-01  1.50202962E+01
  56   56   27     Re   75  --   9.86558940E+01  7.22840097E+01  2.62645492E-01  1.49678805E+01
  57   57   29     Au   79  --   9.04626374E+01  7.62211279E+01 -2.60826897E+00  1.87320900E+01
  58   58   30     Au   79  --   8.95235163E+01  7.71440384E+01 -2.65986889E+00  1.87226274E+01
  59   59   31     Au   79  --   9.03319867E+01  7.74631657E+01 -2.62428255E+00  1.87309675E+01
  60   60   31     Au   79  --   9.03319867E+01  7.74631741E+01 -2.62428311E+00  1.87309698E+01
  61   61   29     Au   79  --   9.04626374E+01  7.62211259E+01 -2.60826550E+00  1.87320885E+01
  62   62   30     Au   79  --   8.95235163E+01  7.71440464E+01 -2.65987253E+00  1.87226314E+01
  63   63   32     Au   79  --   9.07177345E+01  7.81959783E+01 -2.61653850E+00  1.87353278E+01
  64   64   32     Au   79  --   9.07177345E+01  7.81959802E+01 -2.61653964E+00  1.87353294E+01
------------------------------------------------------------------------------------------------
  Sum                            6.11759182E+03  4.35210474E+03  1.08655396E-09  1.00800000E+03
```

critic2 took 32.8 s, reading the grids included, with 16 threads (AMD EPYC).

| Element | Valence | Mean N | Hirshfeld charge (e) | Bader charge (e) |
| --- | --- | --- | --- | --- |
| Co | 17 | 17.132 | -0.132 | -0.156 |
| Re | 15 | 15.023 | -0.023 | +0.170 |
| Au | 19 | 18.730 | +0.270 | -0.863 |

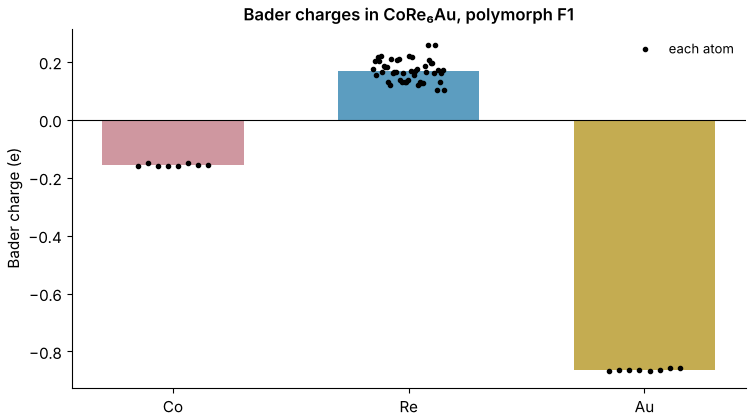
Ordering F1-5 (P-1). The Bader charge of each atom (dots) and each element's mean (bars).

Neighbours are pairs with no third atom in the sphere that they span, and within 1.2 times either atom's nearest distance, with each distance scaled by the two covalent radii. A contact with under a fifth of the density of the densest one between the same elements is left out, as is one whose line dips twice. Along each pair's straight line the density of all electrons was interpolated, and its least value found. That lies close to the bond critical point of an unbent bond. It is low where closed shells touch, and higher where electrons are shared. Its place divides the distance into two radii.

| Pair | Distance (Å) | In the cell | Least density (e/Å³) | First radius (Å) | Second radius (Å) |
| --- | --- | --- | --- | --- | --- |
| Re1–Re19 | 2.571 | 2 | 0.611 | 1.29 | 1.29 |
| Re13–Re7 | 2.579 | 2 | 0.602 | 1.29 | 1.29 |
| Re12–Re20 | 2.589 | 2 | 0.592 | 1.29 | 1.29 |
| Re15–Re17 | 2.594 | 2 | 0.584 | 1.30 | 1.30 |
| Re2–Re6 | 2.599 | 2 | 0.571 | 1.30 | 1.30 |
| Re5–Re7 | 2.608 | 2 | 0.561 | 1.30 | 1.30 |
| Re4–Re5 | 2.615 | 2 | 0.571 | 1.31 | 1.31 |
| Re18–Re6 | 2.617 | 2 | 0.560 | 1.31 | 1.31 |
| Re14–Re15 | 2.625 | 2 | 0.543 | 1.31 | 1.31 |
| Re23–Re24 | 2.628 | 2 | 0.547 | 1.31 | 1.31 |
| Re11–Re3 | 2.631 | 2 | 0.556 | 1.32 | 1.32 |
| Re14–Re17 | 2.635 | 2 | 0.551 | 1.32 | 1.32 |
| Re22–Re24 | 2.635 | 2 | 0.551 | 1.32 | 1.32 |
| Re15–Re16 | 2.638 | 2 | 0.538 | 1.32 | 1.32 |
| Re22–Re23 | 2.640 | 2 | 0.527 | 1.32 | 1.32 |
| Re13–Re5 | 2.643 | 2 | 0.543 | 1.32 | 1.32 |
| Re20–Re23 | 2.644 | 2 | 0.533 | 1.32 | 1.32 |
| Re10–Re3 | 2.646 | 2 | 0.521 | 1.32 | 1.32 |
| Re19–Re3 | 2.646 | 2 | 0.518 | 1.32 | 1.32 |
| Re10–Re9 | 2.648 | 2 | 0.527 | 1.32 | 1.32 |
| Re10–Re16 | 2.650 | 2 | 0.526 | 1.32 | 1.32 |
| Re16–Re17 | 2.654 | 2 | 0.514 | 1.33 | 1.33 |
| Re11–Re19 | 2.655 | 2 | 0.532 | 1.33 | 1.33 |
| Re21–Re24 | 2.655 | 2 | 0.523 | 1.33 | 1.33 |
| Re1–Re3 | 2.658 | 2 | 0.531 | 1.33 | 1.33 |
| Re2–Re8 | 2.658 | 2 | 0.527 | 1.33 | 1.33 |
| Re14–Re8 | 2.660 | 2 | 0.526 | 1.33 | 1.33 |
| Re18–Re24 | 2.661 | 2 | 0.507 | 1.33 | 1.33 |
| Re13–Re15 | 2.664 | 2 | 0.504 | 1.33 | 1.33 |
| Re1–Re20 | 2.665 | 2 | 0.502 | 1.33 | 1.33 |
| Re22–Re9 | 2.669 | 2 | 0.518 | 1.33 | 1.33 |
| Re4–Re7 | 2.670 | 2 | 0.516 | 1.33 | 1.33 |
| Re20–Re9 | 2.671 | 2 | 0.501 | 1.34 | 1.34 |
| Re23–Re9 | 2.672 | 2 | 0.505 | 1.34 | 1.34 |
| Re18–Re21 | 2.674 | 2 | 0.504 | 1.34 | 1.34 |
| Re18–Re23 | 2.675 | 2 | 0.503 | 1.34 | 1.34 |
| Re1–Re12 | 2.677 | 2 | 0.511 | 1.34 | 1.34 |
| Re24–Re6 | 2.679 | 2 | 0.509 | 1.34 | 1.34 |
| Re2–Re4 | 2.680 | 2 | 0.495 | 1.34 | 1.34 |
| Re12–Re22 | 2.681 | 2 | 0.495 | 1.34 | 1.34 |
| Re21–Re22 | 2.683 | 2 | 0.514 | 1.34 | 1.34 |
| Re10–Re9 | 2.684 | 2 | 0.473 | 1.34 | 1.34 |
| Re12–Re23 | 2.684 | 2 | 0.487 | 1.34 | 1.34 |
| Re2–Re21 | 2.685 | 2 | 0.511 | 1.34 | 1.34 |
| Re11–Re17 | 2.686 | 2 | 0.494 | 1.34 | 1.34 |
| Re18–Re23 | 2.686 | 2 | 0.464 | 1.34 | 1.34 |
| Re18–Re2 | 2.687 | 2 | 0.501 | 1.34 | 1.34 |
| Re3–Re9 | 2.690 | 2 | 0.500 | 1.34 | 1.34 |
| Re13–Re14 | 2.691 | 2 | 0.488 | 1.35 | 1.35 |
| Re16–Re3 | 2.692 | 2 | 0.498 | 1.35 | 1.35 |
| Re5–Re8 | 2.696 | 2 | 0.484 | 1.35 | 1.35 |
| Re15–Re7 | 2.697 | 2 | 0.491 | 1.35 | 1.35 |
| Re19–Re20 | 2.698 | 2 | 0.493 | 1.35 | 1.35 |
| Re4–Re6 | 2.702 | 2 | 0.479 | 1.35 | 1.35 |
| Re16–Re23 | 2.702 | 2 | 0.455 | 1.35 | 1.35 |
| Re14–Re5 | 2.708 | 2 | 0.491 | 1.35 | 1.35 |
| Re21–Re4 | 2.709 | 2 | 0.490 | 1.35 | 1.35 |
| Re10–Re17 | 2.712 | 2 | 0.479 | 1.36 | 1.36 |
| Re6–Re8 | 2.713 | 2 | 0.477 | 1.36 | 1.36 |
| Re11–Re16 | 2.713 | 2 | 0.471 | 1.36 | 1.36 |
| Re7–Re8 | 2.717 | 2 | 0.469 | 1.36 | 1.36 |
| Re2–Re5 | 2.719 | 2 | 0.484 | 1.36 | 1.36 |
| Re12–Re18 | 2.720 | 2 | 0.471 | 1.36 | 1.36 |
| Re13–Re16 | 2.722 | 2 | 0.470 | 1.36 | 1.36 |
| Re12–Re21 | 2.725 | 2 | 0.476 | 1.36 | 1.36 |
| Re15–Re8 | 2.728 | 2 | 0.465 | 1.36 | 1.36 |
| Re10–Re20 | 2.732 | 2 | 0.463 | 1.37 | 1.37 |
| Re12–Re13 | 2.732 | 2 | 0.436 | 1.37 | 1.37 |
| Re11–Re14 | 2.734 | 2 | 0.470 | 1.37 | 1.37 |
| Re20–Re6 | 2.738 | 2 | 0.433 | 1.37 | 1.37 |
| Re1–Re22 | 2.739 | 2 | 0.465 | 1.37 | 1.37 |
| Re15–Re24 | 2.739 | 2 | 0.426 | 1.37 | 1.37 |
| Re10–Re8 | 2.740 | 2 | 0.430 | 1.37 | 1.37 |
| Re10–Re19 | 2.744 | 2 | 0.444 | 1.37 | 1.37 |
| Re15–Re17 | 2.750 | 2 | 0.423 | 1.38 | 1.38 |
| Re1–Re9 | 2.751 | 2 | 0.439 | 1.38 | 1.38 |
| Re1–Re19 | 2.763 | 2 | 0.419 | 1.38 | 1.38 |
| Re8–Re9 | 2.764 | 2 | 0.414 | 1.38 | 1.38 |
| Re16–Re18 | 2.766 | 2 | 0.413 | 1.38 | 1.38 |
| Re20–Re7 | 2.770 | 2 | 0.411 | 1.39 | 1.39 |
| Re11–Re13 | 2.777 | 2 | 0.435 | 1.39 | 1.39 |
| Re17–Re19 | 2.788 | 2 | 0.427 | 1.39 | 1.39 |
| Re24–Re4 | 2.788 | 2 | 0.427 | 1.39 | 1.39 |
| Re19–Re4 | 2.792 | 2 | 0.402 | 1.40 | 1.40 |
| Re2–Re3 | 2.804 | 2 | 0.395 | 1.40 | 1.40 |
| Re6–Re7 | 2.807 | 2 | 0.384 | 1.40 | 1.40 |
| Re6–Re7 | 2.813 | 2 | 0.410 | 1.41 | 1.41 |
| Re14–Re22 | 2.817 | 2 | 0.385 | 1.41 | 1.41 |
| Re1–Re4 | 2.823 | 2 | 0.380 | 1.41 | 1.41 |
| Re11–Re13 | 2.829 | 2 | 0.376 | 1.41 | 1.41 |
| Re17–Re24 | 2.838 | 2 | 0.372 | 1.42 | 1.42 |
| Re3–Re5 | 2.844 | 2 | 0.368 | 1.42 | 1.42 |
| Re11–Re12 | 2.844 | 2 | 0.368 | 1.42 | 1.42 |
| Re14–Re21 | 2.924 | 2 | 0.326 | 1.46 | 1.46 |
| Re21–Re22 | 2.925 | 2 | 0.326 | 1.46 | 1.46 |
| Re2–Re5 | 2.927 | 2 | 0.322 | 1.46 | 1.46 |
| Re4–Au2 | 2.718 | 2 | 0.409 | 1.30 | 1.41 |
| Re8–Au2 | 2.721 | 2 | 0.406 | 1.31 | 1.41 |
| Re21–Au3 | 2.725 | 2 | 0.404 | 1.31 | 1.42 |
| Re21–Au4 | 2.731 | 2 | 0.399 | 1.31 | 1.42 |
| Re11–Au3 | 2.734 | 2 | 0.398 | 1.31 | 1.42 |
| Re11–Au4 | 2.737 | 2 | 0.395 | 1.31 | 1.42 |
| Re22–Au1 | 2.739 | 2 | 0.388 | 1.31 | 1.42 |
| Re13–Au3 | 2.743 | 2 | 0.386 | 1.32 | 1.43 |
| Re14–Au4 | 2.744 | 2 | 0.386 | 1.32 | 1.43 |
| Re14–Au1 | 2.745 | 2 | 0.386 | 1.32 | 1.43 |
| Re4–Au1 | 2.746 | 2 | 0.389 | 1.32 | 1.43 |
| Re17–Au2 | 2.746 | 2 | 0.382 | 1.32 | 1.43 |
| Re2–Au3 | 2.749 | 2 | 0.384 | 1.32 | 1.43 |
| Re5–Au3 | 2.749 | 2 | 0.383 | 1.32 | 1.43 |
| Re2–Au1 | 2.750 | 2 | 0.383 | 1.32 | 1.43 |
| Re5–Au1 | 2.750 | 2 | 0.383 | 1.32 | 1.43 |
| Re21–Au4 | 2.750 | 2 | 0.383 | 1.32 | 1.43 |
| Re3–Au1 | 2.751 | 2 | 0.379 | 1.32 | 1.43 |
| Re3–Au3 | 2.752 | 2 | 0.379 | 1.32 | 1.43 |
| Re7–Au2 | 2.752 | 2 | 0.381 | 1.32 | 1.43 |
| Re20–Au2 | 2.752 | 2 | 0.379 | 1.32 | 1.43 |
| Re6–Au2 | 2.755 | 2 | 0.380 | 1.32 | 1.43 |
| Re7–Au2 | 2.755 | 2 | 0.382 | 1.32 | 1.43 |
| Re15–Au2 | 2.755 | 2 | 0.378 | 1.32 | 1.43 |
| Re21–Au1 | 2.756 | 2 | 0.381 | 1.32 | 1.43 |
| Re4–Au4 | 2.757 | 2 | 0.379 | 1.32 | 1.43 |
| Re8–Au1 | 2.757 | 2 | 0.382 | 1.32 | 1.43 |
| Re22–Au4 | 2.758 | 2 | 0.378 | 1.32 | 1.43 |
| Re24–Au2 | 2.758 | 2 | 0.377 | 1.32 | 1.43 |
| Re19–Au2 | 2.759 | 2 | 0.380 | 1.32 | 1.43 |
| Re12–Au3 | 2.763 | 2 | 0.374 | 1.33 | 1.44 |
| Re19–Au4 | 2.764 | 2 | 0.373 | 1.33 | 1.44 |
| Re1–Au4 | 2.765 | 2 | 0.371 | 1.33 | 1.44 |
| Re11–Au3 | 2.766 | 2 | 0.373 | 1.33 | 1.44 |
| Re5–Au1 | 2.772 | 2 | 0.372 | 1.33 | 1.44 |
| Re6–Au2 | 2.772 | 2 | 0.373 | 1.33 | 1.44 |
| Re10–Au2 | 2.775 | 2 | 0.370 | 1.33 | 1.44 |
| Re14–Au3 | 2.777 | 2 | 0.369 | 1.33 | 1.44 |
| Re1–Au1 | 2.780 | 2 | 0.367 | 1.33 | 1.45 |
| Re13–Au3 | 2.783 | 2 | 0.365 | 1.34 | 1.45 |
| Re12–Au4 | 2.786 | 2 | 0.362 | 1.34 | 1.45 |
| Re2–Au1 | 2.787 | 2 | 0.363 | 1.34 | 1.45 |
| Re16–Au3 | 2.788 | 2 | 0.361 | 1.34 | 1.45 |
| Re22–Au4 | 2.790 | 2 | 0.361 | 1.34 | 1.45 |
| Re18–Au3 | 2.793 | 2 | 0.358 | 1.34 | 1.45 |
| Re17–Au4 | 2.794 | 2 | 0.358 | 1.34 | 1.45 |
| Re24–Au4 | 2.794 | 2 | 0.358 | 1.34 | 1.45 |
| Re9–Au1 | 2.800 | 2 | 0.354 | 1.34 | 1.46 |
| Co2–Re2 | 2.665 | 2 | 0.366 | 1.25 | 1.41 |
| Co3–Re24 | 2.670 | 2 | 0.364 | 1.25 | 1.42 |
| Co3–Re6 | 2.671 | 2 | 0.363 | 1.26 | 1.42 |
| Co4–Re15 | 2.671 | 2 | 0.361 | 1.28 | 1.39 |
| Co2–Re9 | 2.674 | 2 | 0.360 | 1.26 | 1.42 |
| Co3–Re7 | 2.674 | 2 | 0.360 | 1.26 | 1.42 |
| Co3–Re12 | 2.676 | 2 | 0.361 | 1.26 | 1.42 |
| Co1–Re12 | 2.678 | 2 | 0.356 | 1.29 | 1.39 |
| Co3–Re18 | 2.679 | 2 | 0.355 | 1.29 | 1.39 |
| Co4–Re17 | 2.679 | 2 | 0.359 | 1.26 | 1.42 |
| Co4–Re24 | 2.679 | 2 | 0.357 | 1.29 | 1.39 |
| Co1–Re19 | 2.680 | 2 | 0.355 | 1.29 | 1.39 |
| Co1–Re5 | 2.681 | 2 | 0.357 | 1.26 | 1.42 |
| Co4–Re22 | 2.681 | 2 | 0.359 | 1.26 | 1.42 |
| Co4–Re14 | 2.681 | 2 | 0.358 | 1.26 | 1.42 |
| Co4–Re16 | 2.681 | 2 | 0.357 | 1.26 | 1.42 |
| Co3–Re13 | 2.682 | 2 | 0.358 | 1.26 | 1.42 |
| Co3–Re20 | 2.684 | 2 | 0.354 | 1.29 | 1.40 |
| Co3–Re18 | 2.684 | 2 | 0.357 | 1.26 | 1.42 |
| Co1–Re11 | 2.685 | 2 | 0.353 | 1.26 | 1.42 |
| Co1–Re1 | 2.686 | 2 | 0.351 | 1.29 | 1.40 |
| Co2–Re6 | 2.686 | 2 | 0.355 | 1.26 | 1.42 |
| Co2–Re10 | 2.688 | 2 | 0.354 | 1.26 | 1.42 |
| Co4–Re8 | 2.689 | 2 | 0.351 | 1.26 | 1.43 |
| Co1–Re4 | 2.690 | 2 | 0.353 | 1.26 | 1.43 |
| Co1–Re13 | 2.690 | 2 | 0.352 | 1.26 | 1.43 |
| Co1–Re1 | 2.690 | 2 | 0.352 | 1.26 | 1.43 |
| Co2–Re9 | 2.690 | 2 | 0.348 | 1.29 | 1.40 |
| Co2–Re10 | 2.690 | 2 | 0.350 | 1.29 | 1.40 |
| Co2–Re16 | 2.692 | 2 | 0.347 | 1.29 | 1.40 |
| Co2–Re23 | 2.692 | 2 | 0.347 | 1.29 | 1.40 |
| Co4–Re10 | 2.694 | 2 | 0.348 | 1.29 | 1.40 |
| Co3–Re23 | 2.696 | 2 | 0.346 | 1.29 | 1.40 |
| Co4–Re9 | 2.696 | 2 | 0.346 | 1.29 | 1.40 |
| Co2–Re8 | 2.701 | 2 | 0.346 | 1.30 | 1.40 |
| Co1–Re19 | 2.704 | 2 | 0.346 | 1.27 | 1.43 |
| Co4–Re17 | 2.705 | 2 | 0.343 | 1.30 | 1.41 |
| Co1–Re7 | 2.708 | 2 | 0.343 | 1.27 | 1.44 |
| Co3–Re16 | 2.708 | 2 | 0.340 | 1.30 | 1.41 |
| Co2–Re18 | 2.711 | 2 | 0.340 | 1.27 | 1.44 |
| Co2–Re3 | 2.715 | 2 | 0.339 | 1.28 | 1.44 |
| Co2–Re20 | 2.716 | 2 | 0.338 | 1.28 | 1.44 |
| Co3–Re23 | 2.726 | 2 | 0.335 | 1.28 | 1.44 |
| Co3–Re15 | 2.727 | 2 | 0.335 | 1.28 | 1.45 |
| Co4–Re23 | 2.730 | 2 | 0.332 | 1.28 | 1.45 |
| Co4–Re15 | 2.738 | 2 | 0.329 | 1.29 | 1.45 |
| Co1–Re3 | 2.755 | 2 | 0.321 | 1.29 | 1.46 |
| Co1–Re20 | 2.758 | 2 | 0.320 | 1.30 | 1.46 |

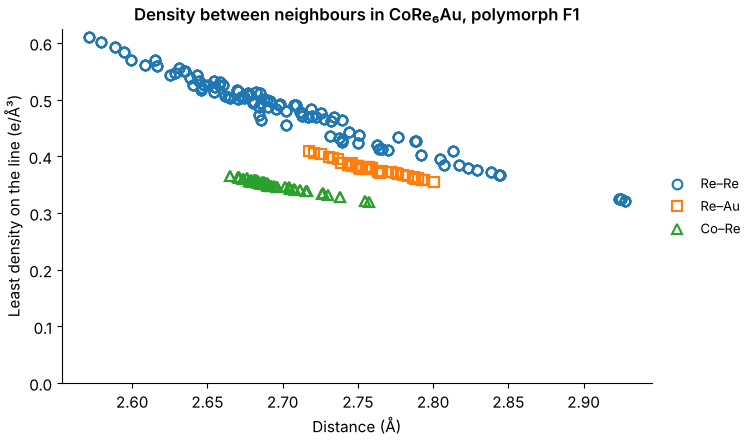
Ordering F1-5 (P-1). The least electron density on the straight line between each pair of neighbours, against their distance.

This is the density in e/Å³ along the densest contact of each pair of elements, against the share of the way from the first atom to the second.

| Share | Re–Re, 2.57 Å | Re–Au, 2.72 Å | Co–Re, 2.66 Å |
| --- | --- | --- | --- |
| 0.15 | 29.8 | 23.6 | 16.2 |
| 0.20 | 10.4 | 8.38 | 5.95 |
| 0.25 | 4.8 | 3.58 | 2.18 |
| 0.30 | 2.32 | 1.58 | 0.958 |
| 0.35 | 1.26 | 0.794 | 0.55 |
| 0.40 | 0.827 | 0.51 | 0.41 |
| 0.45 | 0.656 | 0.418 | 0.369 |
| 0.50 | 0.611 | 0.416 | 0.372 |
| 0.55 | 0.656 | 0.48 | 0.418 |
| 0.60 | 0.826 | 0.652 | 0.55 |
| 0.65 | 1.26 | 1.05 | 0.885 |
| 0.70 | 2.32 | 2.01 | 1.75 |
| 0.75 | 4.8 | 4.32 | 3.91 |
| 0.80 | 10.4 | 9.67 | 8.97 |
| 0.85 | 29.8 | 23.1 | 25.6 |

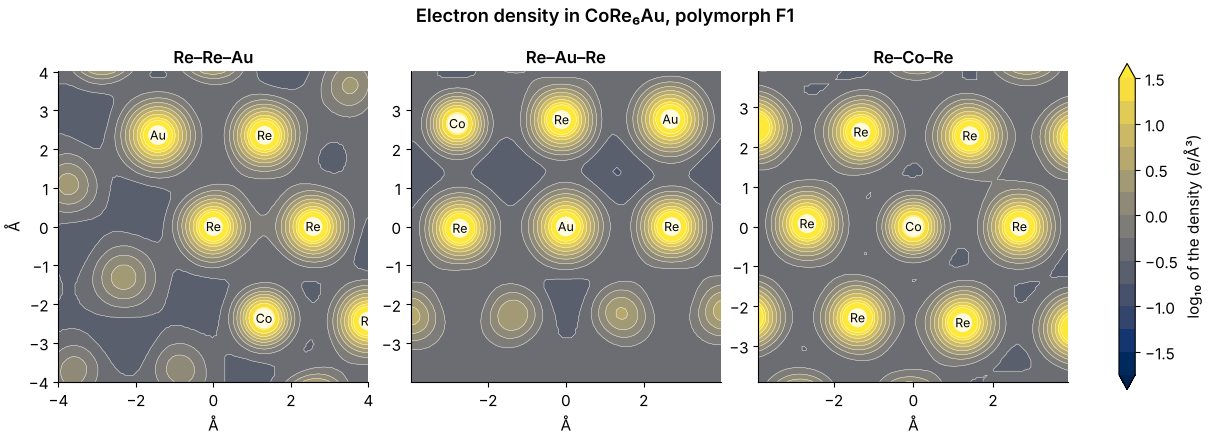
Ordering F1-5 (P-1). The density of all electrons in planes through Re–Re–Au, Re–Au–Re and Re–Co–Re, with contours a quarter of a decade apart. Atoms within 0.35 Å of a plane are labelled.

The electron localisation function, ELF, is near 1 where electrons pair, 0.5 in a uniform gas, and near 0 between closed shells. It was found from the smooth valence orbitals, as the mean of the two spins', on a grid of 64×64×70 points, so it is only qualitative near a nucleus, and means nothing inside the cores. These are its values along the same lines.

| Share | Re–Re | Re–Au | Co–Re |
| --- | --- | --- | --- |
| 0.25 | 0.72 | 0.62 | 0.30 |
| 0.30 | 0.55 | 0.36 | 0.20 |
| 0.35 | 0.40 | 0.20 | 0.18 |
| 0.40 | 0.37 | 0.18 | 0.26 |
| 0.45 | 0.42 | 0.24 | 0.35 |
| 0.50 | 0.46 | 0.33 | 0.36 |
| 0.55 | 0.43 | 0.35 | 0.27 |
| 0.60 | 0.37 | 0.32 | 0.22 |
| 0.65 | 0.40 | 0.35 | 0.24 |
| 0.70 | 0.54 | 0.44 | 0.41 |
| 0.75 | 0.72 | 0.55 | 0.64 |

| Pair | Mean ELF where the density is least |
| --- | --- |
| Re–Re | 0.42 |
| Re–Au | 0.28 |
| Co–Re | 0.36 |

Its maxima above 0.6 that lie over 0.45 Å from every nucleus mark bonding pairs, lone pairs, or the closed outer shell of an anion or a cation. One this close to a heavy atom can lie inside its core. In a void with almost no density the function is unreliable. This is the highest beside each site.

| Nearest site | ELF | Fractional position | Distance (Å) | Next nearest | Its distance (Å) |
| --- | --- | --- | --- | --- | --- |
| Au2 | 0.63 | 0.141 0.047 0.457 | 0.48 | Re6 | 2.32 |
| Au3 | 0.63 | 0.406 0.812 0.900 | 0.49 | Re13 | 2.29 |
| Au4 | 0.63 | 0.062 0.719 0.100 | 0.49 | Re4 | 2.30 |
| Au1 | 0.63 | 0.406 0.500 0.086 | 0.47 | Re2 | 2.33 |

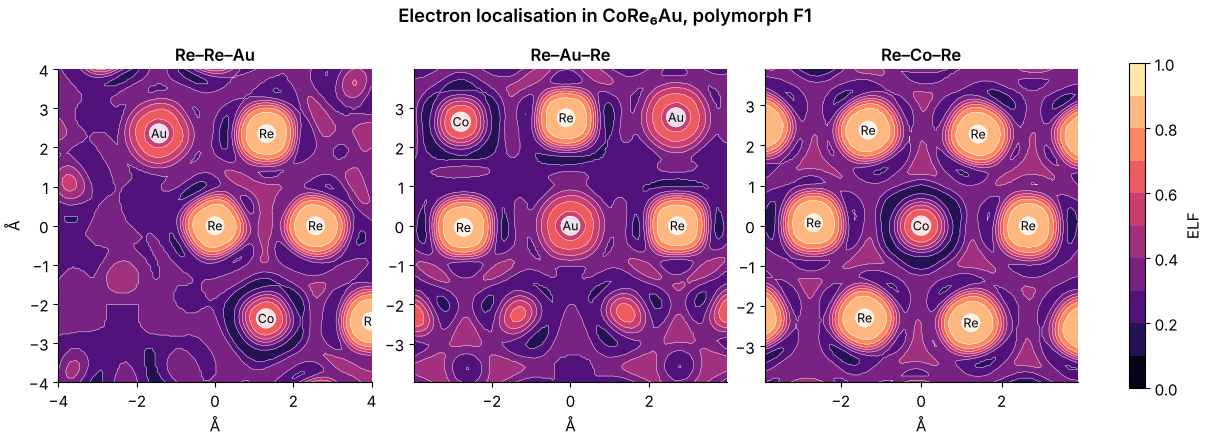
Ordering F1-5 (P-1). The electron localisation function of the valence electrons in planes through Re–Re–Au, Re–Au–Re and Re–Co–Re. Atoms within 0.35 Å of a plane are labelled, and values inside their cores mean nothing. Any specks or ragged edges where the density is low are numerical noise.

VASP averages an electron's electrostatic energy in the smooth density over a small sphere round each nucleus. Between atoms of one element, a lower energy tends to bind the core electrons more tightly. It isn't a core level, which also feels exchange and correlation, and the true shape of the atom's own shells inside its sphere. So calculated core levels can split by more or less. These are VASP's values in eV, with the atoms in order of atomic number.

```
 average (electrostatic) potential at core
       1 -83.2466       2 -83.2374       3 -83.2360       4 -83.2359       5 -83.2467
       6 -83.2372       7 -83.2295       8 -83.2294       9 -92.2523      10 -92.2989
      11 -92.2094      12 -92.2943      13 -92.2989      14 -92.3296      15 -92.2100
      16 -92.2455      17 -92.2333      18 -92.2333      19 -92.1635      20 -92.1444
      21 -92.2742      22 -92.2263      23 -92.2379      24 -92.2380      25 -92.2986
      26 -92.2742      27 -92.1849      28 -92.1742      29 -92.2077      30 -92.1917
      31 -92.1742      32 -92.1848      33 -92.3296      34 -92.2348      35 -92.2943
      36 -92.2095      37 -92.2348      38 -92.2523      39 -92.1443      40 -92.1635
      41 -92.1435      42 -92.1435      43 -92.2455      44 -92.2100      45 -92.3569
      46 -92.2985      47 -92.2743      48 -92.2743      49 -92.2262      50 -92.3570
      51 -92.1323      52 -92.2338      53 -92.1917      54 -92.2077      55 -92.2337
      56 -92.1323      57 -89.2008      58 -89.1767      59 -89.1812      60 -89.1811
      61 -89.2008      62 -89.1767      63 -89.1800      64 -89.1800
```

| Site | Energy at the core (eV) | Below the element's mean (eV) | Madelung potential of the Bader charges (V) |
| --- | --- | --- | --- |
| Co1 | -83.247 | +0.01 | +2.14 |
| Co2 | -83.237 | 0.00 | +2.78 |
| Co3 | -83.236 | 0.00 | +3.05 |
| Co4 | -83.229 | -0.01 | +2.68 |
| Re1 | -92.252 | +0.02 | -1.50 |
| Re2 | -92.299 | +0.07 | -2.53 |
| Re3 | -92.209 | -0.02 | -1.30 |
| Re4 | -92.294 | +0.06 | -2.67 |
| Re5 | -92.330 | +0.10 | -2.75 |
| Re6 | -92.210 | -0.02 | -1.03 |
| Re7 | -92.246 | +0.01 | -1.25 |
| Re8 | -92.233 | 0.00 | -1.32 |
| Re9 | -92.163 | -0.07 | +0.01 |
| Re10 | -92.144 | -0.09 | +0.12 |
| Re11 | -92.274 | +0.04 | -2.65 |
| Re12 | -92.226 | -0.01 | -1.28 |
| Re13 | -92.238 | +0.01 | -1.35 |
| Re14 | -92.299 | +0.07 | -2.62 |
| Re15 | -92.185 | -0.05 | -0.07 |
| Re16 | -92.174 | -0.06 | +0.03 |
| Re17 | -92.208 | -0.02 | -1.11 |
| Re18 | -92.192 | -0.04 | +0.05 |
| Re19 | -92.235 | 0.00 | -1.38 |
| Re20 | -92.144 | -0.09 | +0.05 |
| Re21 | -92.357 | +0.13 | -3.96 |
| Re22 | -92.274 | +0.04 | -2.46 |
| Re23 | -92.132 | -0.10 | +1.14 |
| Re24 | -92.234 | 0.00 | -1.16 |
| Au1 | -89.201 | +0.02 | +5.54 |
| Au2 | -89.177 | -0.01 | +6.36 |
| Au3 | -89.181 | 0.00 | +5.65 |
| Au4 | -89.180 | 0.00 | +5.31 |

The Madelung potentials are Ewald sums over point charges at the other nuclei. A higher one binds electrons more tightly, but it leaves out the atom's own charge and the shapes of its neighbours, so it need not follow small shifts. Their energy, E = ½ Σ qV, is -0.43 eV per atom with the Bader charges.

### Ordering F1-1 (Pmmn)

The cell has 16 atoms, and these vectors in Å, which fix the axes x, y and z and all fractional coordinates: a₁ = (4.3713, 0.0000, 0.0000); a₂ = (0.0000, 5.4607, 0.0000); a₃ = (0.0000, 0.0000, 9.5048). The density is that of r²SCAN+rVV10 in VASP at 600 eV, on an 8×6×4 mesh of k-points, and is tabulated on a grid of 80×96×160 points. No Hubbard U is added. The spins are all under 0.05 μB, as in the relaxation, which need not be the lowest order.

```
       N       E                     dE             d eps       ncg     rms          rms(c)
DAV:   1     0.596013313674E+04    0.59601E+04   -0.15696E+05112582   0.368E+03
DAV:   2     0.296195995412E+03   -0.56639E+04   -0.55160E+04103739   0.153E+03
DAV:   3    -0.737025698714E+03   -0.10332E+04   -0.99150E+03112795   0.741E+02
DAV:   4    -0.885214694714E+03   -0.14819E+03   -0.13715E+03112800   0.269E+02
DAV:   5    -0.921964805543E+03   -0.36750E+02   -0.34568E+02112736   0.114E+02
DAV:   6    -0.936397681524E+03   -0.14433E+02   -0.13831E+02112760   0.676E+01    0.339E+02
DAV:   7    -0.776522776627E+03    0.15987E+03   -0.18670E+02 99024   0.239E+02    0.149E+02
DAV:   8    -0.822608154539E+03   -0.46085E+02   -0.25147E+02104080   0.534E+02    0.162E+02
DAV:   9    -0.769270260544E+03    0.53338E+02   -0.87277E+01105272   0.104E+02    0.314E+01
DAV:  10    -0.770726948361E+03   -0.14567E+01   -0.17130E+01111728   0.342E+01    0.178E+01
DAV:  11    -0.771237648399E+03   -0.51070E+00   -0.73461E+00 98712   0.152E+01    0.860E+00
DAV:  12    -0.771598173963E+03   -0.36053E+00   -0.34789E+00106312   0.188E+01    0.549E+00
DAV:  13    -0.771725722189E+03   -0.12755E+00   -0.18834E+00106472   0.152E+01    0.668E+00
DAV:  14    -0.771839366705E+03   -0.11364E+00   -0.10089E+00100192   0.595E+00    0.433E+00
DAV:  15    -0.771937098875E+03   -0.97732E-01   -0.60399E-01104840   0.692E+00    0.236E+00
DAV:  16    -0.771960242281E+03   -0.23143E-01   -0.39904E-01 99240   0.626E+00    0.127E+00
DAV:  17    -0.771978967278E+03   -0.18725E-01   -0.22648E-01108912   0.320E+00    0.158E+00
DAV:  18    -0.771990001063E+03   -0.11034E-01   -0.12358E-01105288   0.141E+00    0.751E-01
DAV:  19    -0.771997236068E+03   -0.72350E-02   -0.75473E-02102960   0.983E-01    0.124E+00
DAV:  20    -0.772001913398E+03   -0.46773E-02   -0.47793E-02105160   0.839E-01    0.601E-01
DAV:  21    -0.772004793517E+03   -0.28801E-02   -0.31062E-02100864   0.749E-01    0.452E-01
DAV:  22    -0.772006818785E+03   -0.20253E-02   -0.20129E-02 76728   0.390E-01    0.266E-01
DAV:  23    -0.772008170764E+03   -0.13520E-02   -0.13461E-02 73624   0.379E-01    0.172E-01
DAV:  24    -0.772009080299E+03   -0.90954E-03   -0.91120E-03 57352   0.242E-01    0.142E-01
DAV:  25    -0.772009695485E+03   -0.61519E-03   -0.61183E-03 59400   0.193E-01    0.144E-01
DAV:  26    -0.772010111019E+03   -0.41553E-03   -0.41336E-03 59712   0.144E-01    0.834E-02
DAV:  27    -0.772010392743E+03   -0.28172E-03   -0.27879E-03 54392   0.126E-01    0.108E-01
DAV:  28    -0.772010584910E+03   -0.19217E-03   -0.19056E-03 51848   0.109E-01    0.595E-02
DAV:  29    -0.772010716938E+03   -0.13203E-03   -0.12873E-03 50944   0.967E-02    0.343E-02
DAV:  30    -0.772010807495E+03   -0.90558E-04   -0.87032E-04 50184   0.819E-02    0.112E-02
DAV:  31    -0.772010866888E+03   -0.59392E-04   -0.59006E-04 48312   0.728E-02    0.231E-02
DAV:  32    -0.772010908041E+03   -0.41154E-04   -0.40103E-04 46448   0.612E-02    0.140E-02
DAV:  33    -0.772010935897E+03   -0.27855E-04   -0.27572E-04 46920   0.566E-02    0.135E-02
DAV:  34    -0.772010954474E+03   -0.18578E-04   -0.18722E-04 44928   0.489E-02    0.151E-02
DAV:  35    -0.772010967241E+03   -0.12767E-04   -0.12689E-04 44128   0.431E-02    0.192E-02
DAV:  36    -0.772010975829E+03   -0.85884E-05   -0.85523E-05 43248   0.383E-02    0.186E-02
DAV:  37    -0.772010981665E+03   -0.58358E-05   -0.58653E-05 42552   0.346E-02    0.245E-02
DAV:  38    -0.772010985947E+03   -0.42815E-05   -0.39726E-05 41632   0.314E-02
   1 F= -.77201099E+03 E0= -.77199725E+03  d E =-.274741E-01  mag=    -0.0015
```

This is critic2's table, with the atoms in order of atomic number. Volumes are in bohr³, each of 0.14818 Å³. The last column has the valence electrons in each basin, and the columns cp, ncp and mult, which label the sites, aren't used. Nor are Pop and Lap, the sums of the whole density and its Laplacian, which the cusps spoil.

```
* Integrated atomic properties
# Integrable properties 1 to 4
# Id   cp   ncp   Name  Z   mult     Volume            Pop             Lap          electrons
  1    1    1      Co   27  --   7.29053150E+01  3.05404515E+01 -1.26869735E+01  1.71516907E+01
  2    2    1      Co   27  --   7.29051296E+01  3.05405103E+01 -1.26869174E+01  1.71516891E+01
  3    3    2      Re   75  --   9.56564179E+01  7.46379508E+01 -3.89204011E+01  1.47358647E+01
  4    4    3      Re   75  --   9.64331233E+01  7.09537630E+01  1.84081308E+01  1.48041214E+01
  5    5    3      Re   75  --   9.64328215E+01  7.09537341E+01  1.83976409E+01  1.48041037E+01
  6    6    3      Re   75  --   9.64329703E+01  7.09537569E+01  1.84000048E+01  1.48041118E+01
  7    7    3      Re   75  --   9.64330081E+01  7.09537671E+01  1.84086086E+01  1.48041119E+01
  8    8    2      Re   75  --   9.56564180E+01  7.46379572E+01 -3.89330945E+01  1.47358612E+01
  9    9    4      Re   75  --   9.74768855E+01  1.40183085E+02  1.63128915E+01  1.49066447E+01
  10   10   5      Re   75  --   9.75544884E+01  7.15188261E+01 -1.48223416E+01  1.48671452E+01
  11   11   5      Re   75  --   9.75547744E+01  7.15188566E+01 -1.48286212E+01  1.48671581E+01
  12   12   5      Re   75  --   9.75547792E+01  7.15188493E+01 -1.48272169E+01  1.48671593E+01
  13   13   5      Re   75  --   9.75545153E+01  7.15188285E+01 -1.48211914E+01  1.48671413E+01
  14   14   4      Re   75  --   9.74767834E+01  1.40183076E+02  1.63143067E+01  1.49066373E+01
  15   15   6      Au   79  --   1.11521105E+02  4.66623675E+02  2.81346080E+01  1.98632815E+01
  16   16   6      Au   79  --   1.11521088E+02  4.66623672E+02  2.81505663E+01  1.98632789E+01
------------------------------------------------------------------------------------------------
  Sum                            1.53106962E+03  1.99386076E+03 -2.22158292E-10  2.52000001E+02
```

critic2 took 3.2 s, reading the grids included, with 16 threads (Intel(R) Xeon(R) Processor).

The basins hold 252.000 of the cell's 252 valence electrons, and fill 226.88 of its 226.88 Å³. An atom's charge is the valence count that the calculation gives it, less the electrons N in its basin. Its radius is that of a sphere of the basin's volume.

The moments are sums of VASP's spin density in soft-edged spheres round the atoms, as large as can be without overlapping. They miss the spin between the spheres, so they can lie below VASP's projected moments.

| Site | Atoms | Fractional position | Valence | N | Charge (e) | Volume (Å³) | Radius (Å) | Moment in a sphere (μB) |
| --- | --- | --- | --- | --- | --- | --- | --- | --- |
| Co | 2 | 0.000 0.000 0.082 | 17 | 17.152 | -0.152 | 10.80 | 1.37 | 0.00, 0.00 |
| Re1 | 2 | 0.000 0.000 0.596 | 15 | 14.736 | +0.264 | 14.17 | 1.50 | 0.00, 0.00 |
| Re2 | 4 | 0.500 0.755 0.679 | 15 | 14.804 | +0.196 | 14.29 | 1.51 | 0.00, 0.00, 0.00, 0.00 |
| Re3 | 2 | 0.000 0.500 0.082 | 15 | 14.907 | +0.093 | 14.44 | 1.51 | 0.00, 0.00 |
| Re4 | 4 | 0.500 0.255 0.160 | 15 | 14.867 | +0.133 | 14.46 | 1.51 | 0.00, 0.00, 0.00, 0.00 |
| Au | 2 | 0.000 0.500 0.581 | 19 | 19.863 | -0.863 | 16.53 | 1.58 | 0.00, 0.00 |

For an error bar the charges were found again in r²SCAN with lighter settings: 500 eV, a 5×4×3 mesh, a grid of 60×80×144 points and no rVV10.

```
* Integrated atomic properties
# Integrable properties 1 to 4
# Id   cp   ncp   Name  Z   mult     Volume            Pop             Lap          electrons
  1    1    1      Co   27  --   7.25381926E+01  3.86060243E+01 -7.55655440E+00  1.71259502E+01
  2    2    1      Co   27  --   7.25381926E+01  3.86060243E+01 -7.55655440E+00  1.71259502E+01
  3    3    2      Re   75  --   9.55303308E+01  9.98530537E+01  6.42522954E+00  1.27318680E+01
  4    4    3      Re   75  --   9.62858195E+01  7.20898179E+01  2.24687491E+00  1.28014457E+01
  5    5    3      Re   75  --   9.62858195E+01  7.20898179E+01  2.24687491E+00  1.28014457E+01
  6    6    3      Re   75  --   9.62858195E+01  7.20898179E+01  2.24687491E+00  1.28014457E+01
  7    7    3      Re   75  --   9.62858195E+01  7.20898179E+01  2.24687491E+00  1.28014457E+01
  8    8    2      Re   75  --   9.55303308E+01  9.98530537E+01  6.42522955E+00  1.27318680E+01
  9    9    4      Re   75  --   9.77674760E+01  9.02458153E+01  4.41030950E+00  1.29215066E+01
  10   10   5      Re   75  --   9.75950601E+01  7.52936627E+01  1.40397913E+00  1.28731827E+01
  11   11   5      Re   75  --   9.75950601E+01  7.52936627E+01  1.40397913E+00  1.28731827E+01
  12   12   5      Re   75  --   9.75950601E+01  7.52936627E+01  1.40397913E+00  1.28731827E+01
  13   13   5      Re   75  --   9.75950601E+01  7.52936627E+01  1.40397913E+00  1.28731827E+01
  14   14   4      Re   75  --   9.77674760E+01  9.02458153E+01  4.41030950E+00  1.29215066E+01
  15   15   6      Au   79  --   1.11937053E+02  8.45447087E+01 -1.05806927E+01  1.98714165E+01
  16   16   6      Au   79  --   1.11937053E+02  8.45447087E+01 -1.05806927E+01  1.98714165E+01
------------------------------------------------------------------------------------------------
  Sum                            1.53106962E+03  1.21603313E+03  8.78941364E-11  2.27999996E+02
```

critic2 took 0.8 s, reading the grids included, with 16 threads (AMD EPYC).

The error bar is the size of the change in each element's mean. It covers the settings, but neither the functional nor the choice of how to divide space.

| Element | First run (e) | Lighter settings (e) | ± |
| --- | --- | --- | --- |
| Co | -0.152 | -0.126 | 0.026 |
| Re | +0.169 | +0.166 | 0.003 |
| Au | -0.863 | -0.871 | 0.008 |

Hirshfeld's rule divides space otherwise. It shares the density at each point among the atoms in proportion to their free, neutral densities, and usually gives smaller charges. Here it was applied to the smooth valence density of the first run.

```
* Integrated atomic properties
# Integrable properties 1 to 4
# Id   cp   ncp   Name  Z   mult     Volume            Pop             Lap          electrons
  1    1    1      Co   27  --   7.25392247E+01  3.05690718E+01 -5.81479371E-01  1.71265587E+01
  2    2    1      Co   27  --   7.25392247E+01  3.05691387E+01 -5.81503869E-01  1.71265624E+01
  3    3    2      Re   75  --   1.01902923E+02  7.49801970E+01  1.29580558E+00  1.50786854E+01
  4    4    3      Re   75  --   1.00956113E+02  7.11980447E+01  1.05820372E+00  1.50534534E+01
  5    5    3      Re   75  --   1.00956113E+02  7.11980328E+01  1.05821581E+00  1.50534522E+01
  6    6    3      Re   75  --   1.00956113E+02  7.11980472E+01  1.05820532E+00  1.50534527E+01
  7    7    3      Re   75  --   1.00956113E+02  7.11980553E+01  1.05820235E+00  1.50534514E+01
  8    8    2      Re   75  --   1.01902923E+02  7.49802045E+01  1.29580562E+00  1.50786836E+01
  9    9    4      Re   75  --   9.85986572E+01  1.40230483E+02 -1.87226934E-01  1.49707506E+01
  10   10   5      Re   75  --   9.95917701E+01  7.16265387E+01  5.98496776E-01  1.49883255E+01
  11   11   5      Re   75  --   9.95917701E+01  7.16265533E+01  5.98485656E-01  1.49883242E+01
  12   12   5      Re   75  --   9.95917701E+01  7.16265469E+01  5.98489014E-01  1.49883259E+01
  13   13   5      Re   75  --   9.95917701E+01  7.16265401E+01  5.98496402E-01  1.49883221E+01
  14   14   4      Re   75  --   9.85986572E+01  1.40230479E+02 -1.87223644E-01  1.49707491E+01
  15   15   6      Au   79  --   9.13982420E+01  4.65501415E+02 -3.84048673E+00  1.87404531E+01
  16   16   6      Au   79  --   9.13982420E+01  4.65501413E+02 -3.84048571E+00  1.87404507E+01
------------------------------------------------------------------------------------------------
  Sum                            1.53106962E+03  1.99386076E+03 -1.33413560E-08  2.52000001E+02
```

critic2 took 12.2 s, reading the grids included, with 16 threads (Intel(R) Xeon(R) Processor).

| Element | Valence | Mean N | Hirshfeld charge (e) | Bader charge (e) |
| --- | --- | --- | --- | --- |
| Co | 17 | 17.127 | -0.127 | -0.152 |
| Re | 15 | 15.022 | -0.022 | +0.169 |
| Au | 19 | 18.741 | +0.259 | -0.863 |

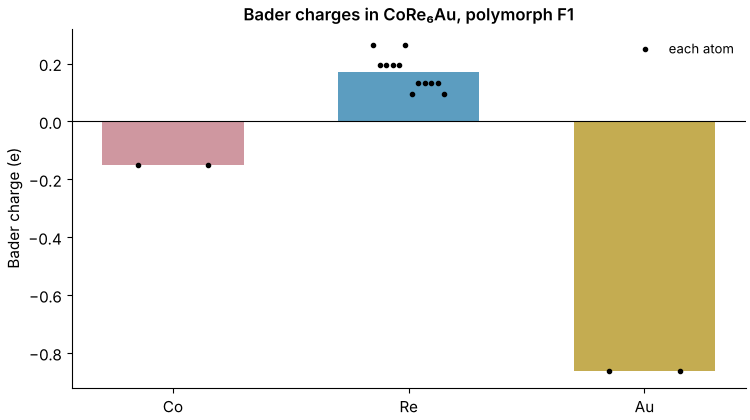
Ordering F1-1 (Pmmn). The Bader charge of each atom (dots) and each element's mean (bars).

Neighbours are pairs with no third atom in the sphere that they span, and within 1.2 times either atom's nearest distance, with each distance scaled by the two covalent radii. A contact with under a fifth of the density of the densest one between the same elements is left out, as is one whose line dips twice. Along each pair's straight line the density of all electrons was interpolated, and its least value found. That lies close to the bond critical point of an unbent bond. It is low where closed shells touch, and higher where electrons are shared. Its place divides the distance into two radii.

| Pair | Distance (Å) | In the cell | Least density (e/Å³) | First radius (Å) | Second radius (Å) |
| --- | --- | --- | --- | --- | --- |
| Re2–Re3 | 2.640 | 4 | 0.528 | 1.32 | 1.32 |
| Re3–Re4 | 2.668 | 8 | 0.508 | 1.33 | 1.33 |
| Re2–Re4 | 2.669 | 8 | 0.517 | 1.33 | 1.33 |
| Re2–Re2 | 2.674 | 2 | 0.499 | 1.34 | 1.34 |
| Re4–Re4 | 2.674 | 2 | 0.499 | 1.34 | 1.34 |
| Re1–Re4 | 2.675 | 4 | 0.504 | 1.34 | 1.34 |
| Re1–Re2 | 2.679 | 8 | 0.517 | 1.34 | 1.34 |
| Re3–Re4 | 2.691 | 4 | 0.457 | 1.35 | 1.35 |
| Re2–Re2 | 2.787 | 2 | 0.406 | 1.39 | 1.39 |
| Re4–Re4 | 2.787 | 2 | 0.399 | 1.39 | 1.39 |
| Re1–Re2 | 2.958 | 4 | 0.307 | 1.48 | 1.48 |
| Re1–Au | 2.734 | 4 | 0.398 | 1.31 | 1.42 |
| Re2–Au | 2.753 | 8 | 0.381 | 1.32 | 1.43 |
| Re1–Au | 2.758 | 4 | 0.378 | 1.32 | 1.43 |
| Re2–Au | 2.806 | 4 | 0.352 | 1.35 | 1.46 |
| Re4–Au | 2.826 | 4 | 0.340 | 1.36 | 1.47 |
| Co–Re2 | 2.665 | 4 | 0.367 | 1.25 | 1.41 |
| Co–Re4 | 2.667 | 4 | 0.365 | 1.25 | 1.41 |
| Co–Re3 | 2.687 | 4 | 0.352 | 1.29 | 1.40 |
| Co–Re4 | 2.695 | 8 | 0.347 | 1.29 | 1.40 |
| Co–Re3 | 2.730 | 4 | 0.333 | 1.28 | 1.45 |

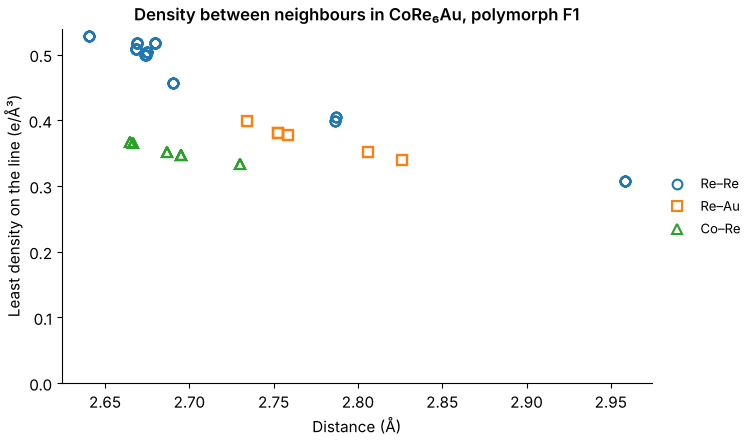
Ordering F1-1 (Pmmn). The least electron density on the straight line between each pair of neighbours, against their distance.

This is the density in e/Å³ along the densest contact of each pair of elements, against the share of the way from the first atom to the second.

| Share | Re–Re, 2.64 Å | Re–Au, 2.73 Å | Co–Re, 2.66 Å |
| --- | --- | --- | --- |
| 0.15 | 26.7 | 23 | 16.2 |
| 0.20 | 9.54 | 8.23 | 5.93 |
| 0.25 | 4.34 | 3.51 | 2.18 |
| 0.30 | 2.06 | 1.54 | 0.955 |
| 0.35 | 1.1 | 0.777 | 0.549 |
| 0.40 | 0.721 | 0.499 | 0.41 |
| 0.45 | 0.57 | 0.408 | 0.37 |
| 0.50 | 0.528 | 0.405 | 0.374 |
| 0.55 | 0.562 | 0.467 | 0.421 |
| 0.60 | 0.705 | 0.633 | 0.553 |
| 0.65 | 1.08 | 1.02 | 0.888 |
| 0.70 | 2.04 | 1.95 | 1.75 |
| 0.75 | 4.33 | 4.21 | 3.9 |
| 0.80 | 9.55 | 9.47 | 8.96 |
| 0.85 | 26.7 | 22.6 | 25.6 |

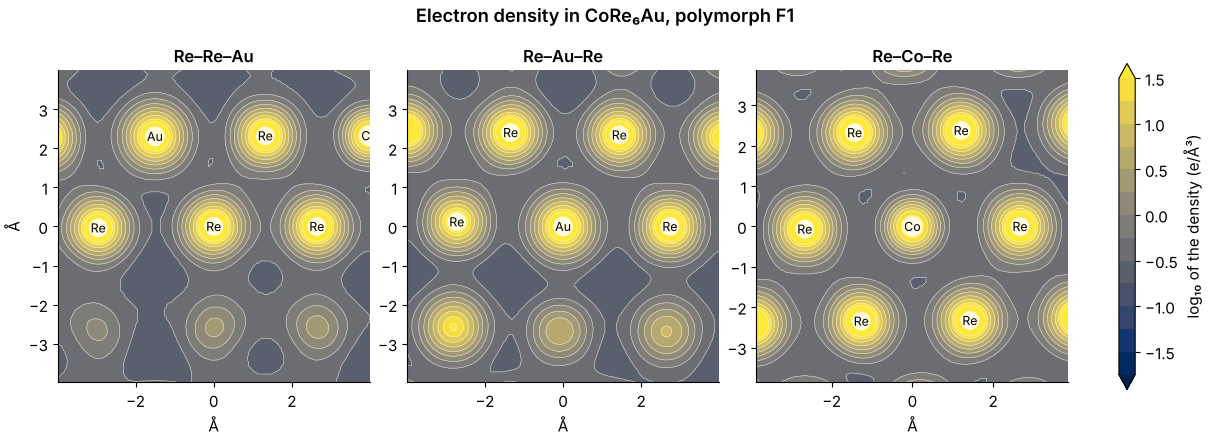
Ordering F1-1 (Pmmn). The density of all electrons in planes through Re–Re–Au, Re–Au–Re and Re–Co–Re, with contours a quarter of a decade apart. Atoms within 0.35 Å of a plane are labelled.

The electron localisation function, ELF, is near 1 where electrons pair, 0.5 in a uniform gas, and near 0 between closed shells. It was found from the smooth valence orbitals, as the mean of the two spins', on a grid of 28×36×60 points, so it is only qualitative near a nucleus, and means nothing inside the cores. These are its values along the same lines.

| Share | Re–Re | Re–Au | Co–Re |
| --- | --- | --- | --- |
| 0.25 | 0.71 | 0.61 | 0.30 |
| 0.30 | 0.52 | 0.37 | 0.19 |
| 0.35 | 0.37 | 0.20 | 0.18 |
| 0.40 | 0.34 | 0.18 | 0.26 |
| 0.45 | 0.39 | 0.24 | 0.36 |
| 0.50 | 0.41 | 0.33 | 0.36 |
| 0.55 | 0.37 | 0.35 | 0.28 |
| 0.60 | 0.32 | 0.32 | 0.22 |
| 0.65 | 0.35 | 0.35 | 0.25 |
| 0.70 | 0.51 | 0.43 | 0.41 |
| 0.75 | 0.70 | 0.54 | 0.64 |

| Pair | Mean ELF where the density is least |
| --- | --- |
| Re–Re | 0.42 |
| Re–Au | 0.28 |
| Co–Re | 0.36 |

Its maxima above 0.6 that lie over 0.45 Å from every nucleus mark bonding pairs, lone pairs, or the closed outer shell of an anion or a cation. One this close to a heavy atom can lie inside its core. In a void with almost no density the function is unreliable. This is the highest beside each site.

| Nearest site | ELF | Fractional position | Distance (Å) | Next nearest | Its distance (Å) |
| --- | --- | --- | --- | --- | --- |
| Au | 0.63 | 0.071 0.444 0.600 | 0.47 | Re2 | 2.29 |

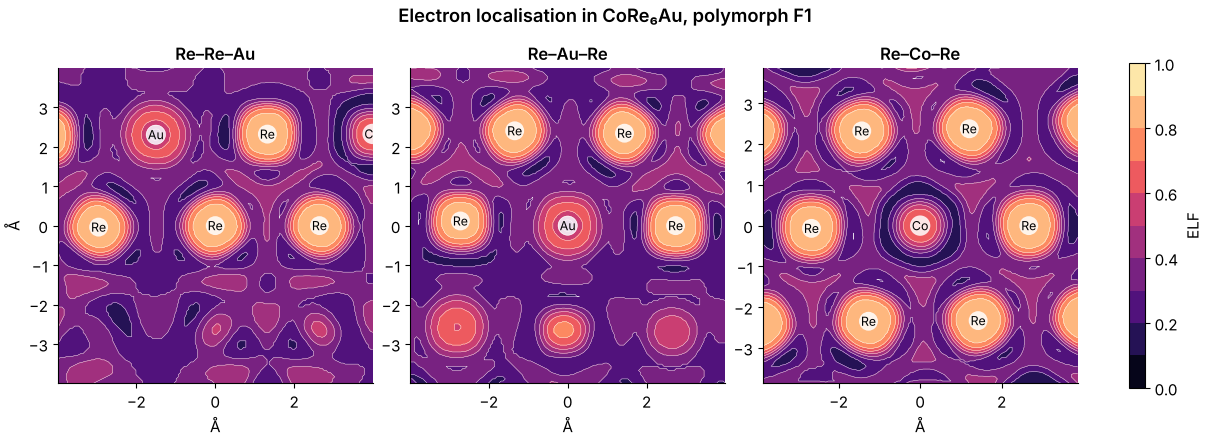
Ordering F1-1 (Pmmn). The electron localisation function of the valence electrons in planes through Re–Re–Au, Re–Au–Re and Re–Co–Re. Atoms within 0.35 Å of a plane are labelled, and values inside their cores mean nothing. Any specks or ragged edges where the density is low are numerical noise.

VASP averages an electron's electrostatic energy in the smooth density over a small sphere round each nucleus. Between atoms of one element, a lower energy tends to bind the core electrons more tightly. It isn't a core level, which also feels exchange and correlation, and the true shape of the atom's own shells inside its sphere. So calculated core levels can split by more or less. These are VASP's values in eV, with the atoms in order of atomic number.

```
 average (electrostatic) potential at core
       1 -83.2448       2 -83.2449       3 -92.3760       4 -92.2988       5 -92.2989
       6 -92.2989       7 -92.2989       8 -92.3760       9 -92.1196      10 -92.1900
      11 -92.1900      12 -92.1899      13 -92.1900      14 -92.1196      15 -89.1911
      16 -89.1911
```

| Site | Energy at the core (eV) | Below the element's mean (eV) | Madelung potential of the Bader charges (V) |
| --- | --- | --- | --- |
| Co | -83.245 | 0.00 | +3.25 |
| Re1 | -92.376 | +0.13 | -4.15 |
| Re2 | -92.299 | +0.05 | -2.53 |
| Re3 | -92.120 | -0.13 | +1.40 |
| Re4 | -92.190 | -0.06 | +0.22 |
| Au | -89.191 | 0.00 | +5.06 |

The Madelung potentials are Ewald sums over point charges at the other nuclei. A higher one binds electrons more tightly, but it leaves out the atom's own charge and the shapes of its neighbours, so it need not follow small shifts. Their energy, E = ½ Σ qV, is -0.42 eV per atom with the Bader charges.

### Ordering F1-41 (P1)

The cell has 64 atoms, and these vectors in Å, which fix the axes x, y and z and all fractional coordinates: a₁ = (10.3282, 0.0000, 0.0000); a₂ = (-4.5535, 9.2708, 0.0000); a₃ = (-2.8790, -4.6237, 9.4776). The density is that of r²SCAN+rVV10 in VASP at 600 eV, on a 3×3×3 mesh of k-points, and is tabulated on a grid of 180×180×192 points. No Hubbard U is added. The spins are all under 0.05 μB, as in the relaxation, which need not be the lowest order.

```
       N       E                     dE             d eps       ncg     rms          rms(c)
DAV:   1     0.342131343853E+05    0.34213E+05   -0.50200E+05 52200   0.363E+03
DAV:   2     0.727853075802E+04   -0.26935E+05   -0.25314E+05 50805   0.147E+03
DAV:   3    -0.145602387623E+04   -0.87346E+04   -0.82850E+04 62430   0.946E+02
DAV:   4    -0.310100336453E+04   -0.16450E+04   -0.15069E+04 63810   0.477E+02
DAV:   5    -0.348599324962E+04   -0.38499E+03   -0.33844E+03 63735   0.292E+02
DAV:   6    -0.363334296138E+04   -0.14735E+03   -0.13612E+03 63840   0.187E+02    0.472E+02
DAV:   7    -0.302651082128E+04    0.60683E+03   -0.85581E+02 60810   0.242E+02    0.261E+02
DAV:   8    -0.327017723261E+04   -0.24367E+03   -0.80282E+02 58725   0.519E+02    0.280E+02
DAV:   9    -0.304474830937E+04    0.22543E+03   -0.40950E+02 59835   0.128E+02    0.674E+01
DAV:  10    -0.306679628223E+04   -0.22048E+02   -0.19117E+02 63840   0.756E+01    0.698E+01
DAV:  11    -0.307589743269E+04   -0.91012E+01   -0.84760E+01 63750   0.482E+01    0.669E+01
DAV:  12    -0.308071767834E+04   -0.48202E+01   -0.48925E+01 62685   0.307E+01    0.842E+01
DAV:  13    -0.308533577686E+04   -0.46181E+01   -0.38365E+01 57540   0.497E+01    0.743E+01
DAV:  14    -0.308533756029E+04   -0.17834E-02   -0.22894E+01 60060   0.323E+01    0.800E+01
DAV:  15    -0.308666089662E+04   -0.13233E+01   -0.13110E+01 61200   0.268E+01    0.822E+01
DAV:  16    -0.308838314889E+04   -0.17223E+01   -0.89246E+00 61740   0.208E+01    0.887E+01
DAV:  17    -0.308849635158E+04   -0.11320E+00   -0.56967E+00 62295   0.126E+01    0.861E+01
DAV:  18    -0.308851527029E+04   -0.18919E-01   -0.34337E+00 62160   0.988E+00    0.852E+01
DAV:  19    -0.308862235647E+04   -0.10709E+00   -0.21023E+00 63180   0.597E+00    0.855E+01
DAV:  20    -0.308869757874E+04   -0.75222E-01   -0.13459E+00 62220   0.508E+00    0.849E+01
DAV:  21    -0.308839421264E+04    0.30337E+00   -0.91301E-01 61845   0.533E+00    0.787E+01
DAV:  22    -0.308818134867E+04    0.21286E+00   -0.63976E-01 62790   0.429E+00    0.723E+01
DAV:  23    -0.308811407860E+04    0.67270E-01   -0.38458E-01 62475   0.297E+00    0.694E+01
DAV:  24    -0.308807672188E+04    0.37357E-01   -0.25763E-01 62565   0.222E+00    0.655E+01
DAV:  25    -0.308798141197E+04    0.95310E-01   -0.20283E-01 61590   0.263E+00    0.582E+01
DAV:  26    -0.308790045514E+04    0.80957E-01   -0.15380E-01 62280   0.241E+00    0.518E+01
DAV:  27    -0.308780283992E+04    0.97615E-01   -0.14197E-01 62190   0.271E+00    0.431E+01
DAV:  28    -0.308776504286E+04    0.37797E-01   -0.99654E-02 63615   0.174E+00    0.371E+01
DAV:  29    -0.308773603735E+04    0.29006E-01   -0.72655E-02 62625   0.168E+00    0.314E+01
DAV:  30    -0.308766084166E+04    0.75196E-01   -0.18184E-01 58050   0.397E+00    0.158E+01
DAV:  31    -0.308764724911E+04    0.13593E-01   -0.88688E-02 63480   0.189E+00    0.979E+00
DAV:  32    -0.308764636209E+04    0.88702E-03   -0.56059E-02 62100   0.127E+00    0.660E+00
DAV:  33    -0.308764761257E+04   -0.12505E-02   -0.38407E-02 57540   0.103E+00    0.308E+00
DAV:  34    -0.308764951694E+04   -0.19044E-02   -0.22896E-02 51915   0.655E-01    0.160E+00
DAV:  35    -0.308765068943E+04   -0.11725E-02   -0.14405E-02 45735   0.563E-01    0.113E+00
DAV:  36    -0.308765159646E+04   -0.90703E-03   -0.80561E-03 41460   0.369E-01    0.112E+00
DAV:  37    -0.308765209653E+04   -0.50007E-03   -0.48711E-03 40620   0.291E-01    0.743E-01
DAV:  38    -0.308765235316E+04   -0.25663E-03   -0.31830E-03 38400   0.224E-01    0.589E-01
DAV:  39    -0.308765255251E+04   -0.19935E-03   -0.20971E-03 37095   0.203E-01    0.254E-01
DAV:  40    -0.308765268594E+04   -0.13343E-03   -0.13320E-03 30615   0.131E-01    0.220E-01
DAV:  41    -0.308765277607E+04   -0.90128E-04   -0.86597E-04 29730   0.121E-01    0.145E-01
DAV:  42    -0.308765283633E+04   -0.60258E-04   -0.57595E-04 28740   0.893E-02    0.130E-01
DAV:  43    -0.308765288124E+04   -0.44914E-04   -0.38612E-04 27975   0.859E-02    0.736E-02
DAV:  44    -0.308765291073E+04   -0.29492E-04   -0.26276E-04 27045   0.681E-02    0.683E-02
DAV:  45    -0.308765293421E+04   -0.23479E-04   -0.17703E-04 26295   0.663E-02    0.448E-02
DAV:  46    -0.308765295202E+04   -0.17810E-04   -0.12069E-04 25095   0.660E-02
   1 F= -.30876530E+04 E0= -.30875904E+04  d E =-.125142E+00  mag=     0.0134
```

This is critic2's table, with the atoms in order of atomic number. Volumes are in bohr³, each of 0.14818 Å³. The last column has the valence electrons in each basin, and the columns cp, ncp and mult, which label the sites, aren't used. Nor are Pop and Lap, the sums of the whole density and its Laplacian, which the cusps spoil.

```
* Integrated atomic properties
# Integrable properties 1 to 4
# Id   cp   ncp   Name  Z   mult     Volume            Pop             Lap          electrons
  1    1    1      Co   27  --   7.33363052E+01  2.66049849E+01 -8.07041932E+00  1.71543119E+01
  2    2    2      Co   27  --   7.34884225E+01  3.75600890E+01 -3.49201392E+01  1.71596189E+01
  3    3    3      Co   27  --   7.40980254E+01  2.66215342E+01 -1.76550010E+01  1.71600526E+01
  4    4    4      Co   27  --   7.44528794E+01  3.41969064E+01  4.44402034E+01  1.71606280E+01
  5    5    5      Co   27  --   7.32023845E+01  2.65574015E+01  1.99292923E+00  1.71584134E+01
  6    6    6      Co   27  --   7.30122390E+01  3.25046506E+01 -7.00833763E+01  1.71488407E+01
  7    7    7      Co   27  --   7.33802300E+01  2.65995511E+01 -7.52389849E+00  1.71507489E+01
  8    8    8      Co   27  --   7.37861558E+01  2.94996130E+01 -1.84804172E+01  1.71566180E+01
  9    9    9      Re   75  --   9.68732443E+01  7.45262214E+01 -1.91795257E+01  1.48625783E+01
  10   10   10     Re   75  --   9.72364711E+01  7.45403202E+01  1.71949528E+02  1.48413152E+01
  11   11   11     Re   75  --   9.59973296E+01  8.16512825E+01 -1.92770650E+02  1.47746913E+01
  12   12   12     Re   75  --   9.72800810E+01  7.21748392E+01  4.29444638E+01  1.48355296E+01
  13   13   13     Re   75  --   9.78308218E+01  7.28109509E+01  2.03686651E-01  1.48726197E+01
  14   14   14     Re   75  --   9.67082631E+01  7.22825251E+01 -6.34017522E+01  1.48307467E+01
  15   15   15     Re   75  --   9.69708339E+01  7.27123070E+01  5.84320560E+00  1.47909561E+01
  16   16   16     Re   75  --   9.61833079E+01  7.23957397E+01 -9.10206672E+01  1.47849036E+01
  17   17   17     Re   75  --   9.64132333E+01  7.25687637E+01  2.85129020E+01  1.47970333E+01
  18   18   18     Re   75  --   9.66534158E+01  7.69601849E+01 -2.46994789E+01  1.48018734E+01
  19   19   19     Re   75  --   9.63424018E+01  7.30366523E+01 -1.07184061E+02  1.47952401E+01
  20   20   20     Re   75  --   9.54456816E+01  1.24482052E+02  3.16253149E+01  1.47358129E+01
  21   21   21     Re   75  --   9.70610266E+01  7.30376975E+01 -1.13567138E+01  1.48358667E+01
  22   22   22     Re   75  --   9.77584214E+01  7.37116063E+01 -1.65059931E+01  1.48698025E+01
  23   23   23     Re   75  --   9.72696950E+01  9.57911124E+01  4.77607186E+01  1.48586031E+01
  24   24   24     Re   75  --   9.66807713E+01  7.25502600E+01  3.25805631E+01  1.48165798E+01
  25   25   25     Re   75  --   9.69416922E+01  7.29234905E+01  4.48091642E+01  1.48170701E+01
  26   26   26     Re   75  --   9.72153892E+01  7.26006820E+01  3.60692463E+01  1.48652054E+01
  27   27   27     Re   75  --   9.60047104E+01  7.34303123E+01 -3.23175773E+01  1.47782149E+01
  28   28   28     Re   75  --   9.68682596E+01  7.27631006E+01 -2.25919192E+01  1.48336572E+01
  29   29   29     Re   75  --   9.63466308E+01  7.28388474E+01  3.03667268E+01  1.47926477E+01
  30   30   30     Re   75  --   9.70660429E+01  7.32775704E+01  9.96172586E+01  1.48340948E+01
  31   31   31     Re   75  --   9.61713486E+01  7.35310151E+01  4.41365506E+00  1.47849474E+01
  32   32   32     Re   75  --   9.63345875E+01  7.43408173E+01 -1.66802108E+01  1.47844532E+01
  33   33   33     Re   75  --   9.75082009E+01  7.27097217E+01  5.58624188E+01  1.48987955E+01
  34   34   34     Re   75  --   9.69076750E+01  7.57104000E+01  2.90432080E+01  1.48210447E+01
  35   35   35     Re   75  --   9.78076788E+01  9.32620843E+01  1.81694965E+01  1.48738673E+01
  36   36   36     Re   75  --   9.74441152E+01  7.39383931E+01  1.14562267E+01  1.48654783E+01
  37   37   37     Re   75  --   9.69062803E+01  7.27121718E+01  1.57426325E+02  1.48327764E+01
  38   38   38     Re   75  --   9.75375124E+01  7.32839626E+01 -4.45673946E+00  1.48729451E+01
  39   39   39     Re   75  --   9.57644072E+01  7.25526425E+01  1.37623059E+01  1.47422187E+01
  40   40   40     Re   75  --   9.67384756E+01  7.35028599E+01  1.91421390E+01  1.48084377E+01
  41   41   41     Re   75  --   9.64209721E+01  7.20079346E+01 -2.78467216E+02  1.47890057E+01
  42   42   42     Re   75  --   9.69264679E+01  7.22804264E+01 -2.75026528E+01  1.48317085E+01
  43   43   43     Re   75  --   9.72282324E+01  7.19664325E+01 -2.14485447E+01  1.48433529E+01
  44   44   44     Re   75  --   9.66816731E+01  1.47956002E+02 -3.77041928E+01  1.47887929E+01
  45   45   45     Re   75  --   9.79204465E+01  8.59204712E+01 -2.61160528E+01  1.48800013E+01
  46   46   46     Re   75  --   9.75483195E+01  7.55143551E+01  8.33634683E+01  1.48670976E+01
  47   47   47     Re   75  --   9.79143433E+01  7.55508052E+01  3.58459693E+01  1.48691688E+01
  48   48   48     Re   75  --   9.78482996E+01  7.27785633E+01  3.28174224E+01  1.48716329E+01
  49   49   49     Re   75  --   9.76658837E+01  7.29110020E+01  5.27856995E+01  1.48731543E+01
  50   50   50     Re   75  --   9.79068294E+01  1.06113225E+02 -9.63621265E+00  1.49061749E+01
  51   51   51     Re   75  --   9.69696149E+01  7.54338379E+01  4.83242122E+00  1.48270591E+01
  52   52   52     Re   75  --   9.73050869E+01  7.28149625E+01 -1.64703703E+02  1.48439846E+01
  53   53   53     Re   75  --   9.75434115E+01  7.29726602E+01 -2.18082826E+01  1.48719939E+01
  54   54   54     Re   75  --   9.63793683E+01  8.28221786E+01  2.83867604E+01  1.47957423E+01
  55   55   55     Re   75  --   9.73294729E+01  8.14364396E+01  2.06465433E+01  1.48458022E+01
  56   56   56     Re   75  --   9.72878133E+01  7.46965680E+01 -3.24081162E+00  1.48280992E+01
  57   57   57     Au   79  --   1.08591165E+02  1.57320760E+02  7.11598079E+01  1.98629241E+01
  58   58   58     Au   79  --   1.10689605E+02  7.77147208E+01  1.77254576E-01  1.98566787E+01
  59   59   59     Au   79  --   1.10071200E+02  1.17351924E+02  6.70017062E+01  1.98579740E+01
  60   60   60     Au   79  --   1.09160231E+02  7.75510515E+01  3.12029537E+01  1.98633047E+01
  61   61   61     Au   79  --   1.10218694E+02  7.71277090E+01 -8.08318350E+00  1.98650902E+01
  62   62   62     Au   79  --   1.09734172E+02  8.45116049E+01  5.45372765E+00  1.98652372E+01
  63   63   63     Au   79  --   1.10550614E+02  7.82428126E+01 -3.32059442E+01  1.98688035E+01
  64   64   64     Au   79  --   1.11108978E+02  8.01997978E+01  2.91499156E+01  1.98679756E+01
------------------------------------------------------------------------------------------------
  Sum                            6.12402554E+03  4.75195156E+03  1.08208553E-10  1.00800000E+03
```

critic2 took 20.9 s, reading the grids included, with 16 threads (AMD EPYC).

The basins hold 1008.000 of the cell's 1008 valence electrons, and fill 907.49 of its 907.49 Å³. An atom's charge is the valence count that the calculation gives it, less the electrons N in its basin. Its radius is that of a sphere of the basin's volume.

The moments are sums of VASP's spin density in soft-edged spheres round the atoms, as large as can be without overlapping. They miss the spin between the spheres, so they can lie below VASP's projected moments.

| Site | Atoms | Fractional position | Valence | N | Charge (e) | Volume (Å³) | Radius (Å) | Moment in a sphere (μB) |
| --- | --- | --- | --- | --- | --- | --- | --- | --- |
| Co1 | 1 | 0.041 0.041 0.583 | 17 | 17.154 | -0.154 | 10.87 | 1.37 | 0.00 |
| Co2 | 1 | 0.833 0.583 0.417 | 17 | 17.160 | -0.160 | 10.89 | 1.38 | +0.01 |
| Co3 | 1 | 0.792 0.291 0.083 | 17 | 17.160 | -0.160 | 10.98 | 1.38 | 0.00 |
| Co4 | 1 | 0.833 0.583 0.917 | 17 | 17.161 | -0.161 | 11.03 | 1.38 | 0.00 |
| Co5 | 1 | 0.541 0.542 0.583 | 17 | 17.158 | -0.158 | 10.85 | 1.37 | +0.01 |
| Co6 | 1 | 0.583 0.833 0.417 | 17 | 17.149 | -0.149 | 10.82 | 1.37 | +0.01 |
| Co7 | 1 | 0.292 0.791 0.583 | 17 | 17.151 | -0.151 | 10.87 | 1.37 | +0.01 |
| Co8 | 1 | 0.334 0.083 0.417 | 17 | 17.157 | -0.157 | 10.93 | 1.38 | +0.01 |
| Re1 | 1 | 0.296 0.289 0.585 | 15 | 14.863 | +0.137 | 14.36 | 1.51 | 0.00 |
| Re2 | 1 | 0.829 0.074 0.663 | 15 | 14.841 | +0.159 | 14.41 | 1.51 | 0.00 |
| Re3 | 1 | 0.090 0.334 0.667 | 15 | 14.775 | +0.225 | 14.23 | 1.50 | 0.00 |
| Re4 | 1 | 0.042 0.035 0.336 | 15 | 14.835 | +0.165 | 14.42 | 1.51 | 0.00 |
| Re5 | 1 | 0.797 0.794 0.338 | 15 | 14.873 | +0.127 | 14.50 | 1.51 | 0.00 |
| Re6 | 1 | 0.831 0.074 0.414 | 15 | 14.831 | +0.169 | 14.33 | 1.51 | 0.00 |
| Re7 | 1 | 0.798 0.791 0.089 | 15 | 14.791 | +0.209 | 14.37 | 1.51 | 0.00 |
| Re8 | 1 | 0.830 0.085 0.170 | 15 | 14.785 | +0.215 | 14.25 | 1.50 | 0.00 |
| Re9 | 1 | 0.592 0.841 0.176 | 15 | 14.797 | +0.203 | 14.29 | 1.51 | 0.00 |
| Re10 | 1 | 0.032 0.033 0.823 | 15 | 14.802 | +0.198 | 14.32 | 1.51 | 0.00 |
| Re11 | 1 | 0.292 0.290 0.824 | 15 | 14.795 | +0.205 | 14.28 | 1.50 | 0.00 |
| Re12 | 1 | 0.328 0.578 0.906 | 15 | 14.736 | +0.264 | 14.14 | 1.50 | 0.00 |
| Re13 | 1 | 0.044 0.550 0.585 | 15 | 14.836 | +0.164 | 14.38 | 1.51 | 0.00 |
| Re14 | 1 | 0.579 0.332 0.667 | 15 | 14.870 | +0.130 | 14.49 | 1.51 | 0.00 |
| Re15 | 1 | 0.832 0.588 0.666 | 15 | 14.859 | +0.141 | 14.41 | 1.51 | 0.00 |
| Re16 | 1 | 0.787 0.292 0.330 | 15 | 14.817 | +0.183 | 14.33 | 1.51 | 0.00 |
| Re17 | 1 | 0.543 0.043 0.335 | 15 | 14.817 | +0.183 | 14.37 | 1.51 | 0.00 |
| Re18 | 1 | 0.580 0.336 0.415 | 15 | 14.865 | +0.135 | 14.41 | 1.51 | 0.00 |
| Re19 | 1 | 0.551 0.051 0.092 | 15 | 14.778 | +0.222 | 14.23 | 1.50 | 0.00 |
| Re20 | 1 | 0.589 0.335 0.174 | 15 | 14.834 | +0.166 | 14.35 | 1.51 | 0.00 |
| Re21 | 1 | 0.342 0.092 0.177 | 15 | 14.793 | +0.207 | 14.28 | 1.50 | 0.00 |
| Re22 | 1 | 0.786 0.291 0.834 | 15 | 14.834 | +0.166 | 14.38 | 1.51 | 0.00 |
| Re23 | 1 | 0.039 0.545 0.830 | 15 | 14.785 | +0.215 | 14.25 | 1.50 | 0.00 |
| Re24 | 1 | 0.074 0.824 0.907 | 15 | 14.784 | +0.216 | 14.28 | 1.50 | 0.00 |
| Re25 | 1 | 0.791 0.791 0.582 | 15 | 14.899 | +0.101 | 14.45 | 1.51 | 0.00 |
| Re26 | 1 | 0.333 0.582 0.665 | 15 | 14.821 | +0.179 | 14.36 | 1.51 | 0.00 |
| Re27 | 1 | 0.583 0.833 0.662 | 15 | 14.874 | +0.126 | 14.49 | 1.51 | 0.00 |
| Re28 | 1 | 0.542 0.543 0.339 | 15 | 14.866 | +0.134 | 14.44 | 1.51 | 0.00 |
| Re29 | 1 | 0.301 0.297 0.337 | 15 | 14.833 | +0.167 | 14.36 | 1.51 | 0.00 |
| Re30 | 1 | 0.337 0.588 0.417 | 15 | 14.873 | +0.127 | 14.45 | 1.51 | 0.00 |
| Re31 | 1 | 0.297 0.298 0.094 | 15 | 14.742 | +0.258 | 14.19 | 1.50 | 0.00 |
| Re32 | 1 | 0.334 0.586 0.177 | 15 | 14.808 | +0.192 | 14.34 | 1.51 | 0.00 |
| Re33 | 1 | 0.084 0.342 0.170 | 15 | 14.789 | +0.211 | 14.29 | 1.51 | 0.00 |
| Re34 | 1 | 0.542 0.535 0.827 | 15 | 14.832 | +0.168 | 14.36 | 1.51 | 0.00 |
| Re35 | 1 | 0.790 0.786 0.826 | 15 | 14.843 | +0.157 | 14.41 | 1.51 | 0.00 |
| Re36 | 1 | 0.827 0.083 0.911 | 15 | 14.789 | +0.211 | 14.33 | 1.51 | 0.00 |
| Re37 | 1 | 0.538 0.038 0.583 | 15 | 14.880 | +0.120 | 14.51 | 1.51 | 0.00 |
| Re38 | 1 | 0.078 0.829 0.661 | 15 | 14.867 | +0.133 | 14.46 | 1.51 | 0.00 |
| Re39 | 1 | 0.334 0.083 0.662 | 15 | 14.869 | +0.131 | 14.51 | 1.51 | 0.00 |
| Re40 | 1 | 0.291 0.792 0.338 | 15 | 14.872 | +0.128 | 14.50 | 1.51 | 0.00 |
| Re41 | 1 | 0.042 0.548 0.334 | 15 | 14.873 | +0.127 | 14.47 | 1.51 | 0.00 |
| Re42 | 1 | 0.084 0.833 0.417 | 15 | 14.906 | +0.094 | 14.51 | 1.51 | 0.00 |
| Re43 | 1 | 0.037 0.543 0.088 | 15 | 14.827 | +0.173 | 14.37 | 1.51 | 0.00 |
| Re44 | 1 | 0.081 0.830 0.172 | 15 | 14.844 | +0.156 | 14.42 | 1.51 | 0.00 |
| Re45 | 1 | 0.839 0.584 0.170 | 15 | 14.872 | +0.128 | 14.45 | 1.51 | 0.00 |
| Re46 | 1 | 0.283 0.784 0.823 | 15 | 14.796 | +0.204 | 14.28 | 1.51 | 0.00 |
| Re47 | 1 | 0.543 0.043 0.828 | 15 | 14.846 | +0.154 | 14.42 | 1.51 | 0.00 |
| Re48 | 1 | 0.588 0.332 0.912 | 15 | 14.828 | +0.172 | 14.42 | 1.51 | 0.00 |
| Au1 | 1 | 0.083 0.333 0.417 | 19 | 19.863 | -0.863 | 16.09 | 1.57 | 0.00 |
| Au2 | 1 | 0.042 0.042 0.083 | 19 | 19.857 | -0.857 | 16.40 | 1.58 | 0.00 |
| Au3 | 1 | 0.084 0.334 0.917 | 19 | 19.858 | -0.858 | 16.31 | 1.57 | 0.00 |
| Au4 | 1 | 0.793 0.291 0.583 | 19 | 19.863 | -0.863 | 16.18 | 1.57 | 0.00 |
| Au5 | 1 | 0.541 0.541 0.082 | 19 | 19.865 | -0.865 | 16.33 | 1.57 | 0.00 |
| Au6 | 1 | 0.583 0.833 0.918 | 19 | 19.865 | -0.865 | 16.26 | 1.57 | 0.00 |
| Au7 | 1 | 0.292 0.792 0.082 | 19 | 19.869 | -0.869 | 16.38 | 1.58 | 0.00 |
| Au8 | 1 | 0.333 0.084 0.918 | 19 | 19.868 | -0.868 | 16.46 | 1.58 | 0.00 |

For an error bar the charges were found again in r²SCAN with lighter settings: 500 eV, a 3×3×3 mesh, a grid of 144×144×160 points and no rVV10.

```
* Integrated atomic properties
# Integrable properties 1 to 4
# Id   cp   ncp   Name  Z   mult     Volume            Pop             Lap          electrons
  1    1    1      Co   27  --   7.30121600E+01  2.89755727E+01 -7.50517843E+01  1.71303871E+01
  2    2    2      Co   27  --   7.31701020E+01  2.79409847E+01 -3.81921919E+01  1.71359117E+01
  3    3    3      Co   27  --   7.38272898E+01  2.82672900E+01 -1.77301552E+01  1.71384084E+01
  4    4    4      Co   27  --   7.41905897E+01  2.86222188E+01 -1.86508423E+01  1.71394303E+01
  5    5    5      Co   27  --   7.28809846E+01  2.77663008E+01 -1.10458462E+02  1.71345362E+01
  6    6    6      Co   27  --   7.26471343E+01  2.91660244E+01 -8.00992549E+02  1.71229631E+01
  7    7    7      Co   27  --   7.30454852E+01  2.79829038E+01 -2.08267434E+02  1.71263915E+01
  8    8    8      Co   27  --   7.34965980E+01  2.80107822E+01 -6.97458731E+01  1.71342686E+01
  9    9    9      Re   75  --   9.69432975E+01  7.38103938E+01 -1.66798423E+01  1.28687828E+01
  10   10   10     Re   75  --   9.72759745E+01  7.10528272E+01 -2.04815114E+01  1.28462020E+01
  11   11   11     Re   75  --   9.59759788E+01  7.71228700E+01  3.53488190E+01  1.27776052E+01
  12   12   12     Re   75  --   9.72940619E+01  9.17756192E+01  7.94075450E+01  1.28396497E+01
  13   13   13     Re   75  --   9.79157886E+01  7.09752172E+01  2.26626466E+00  1.28797729E+01
  14   14   14     Re   75  --   9.67571580E+01  7.19175365E+01  3.99520999E+00  1.28362133E+01
  15   15   15     Re   75  --   9.69623821E+01  7.60585409E+01 -1.01508172E+01  1.27940467E+01
  16   16   16     Re   75  --   9.61835650E+01  7.21870878E+01 -7.18497432E+00  1.27886427E+01
  17   17   17     Re   75  --   9.63884662E+01  8.31951611E+01  1.45910315E+02  1.27993591E+01
  18   18   18     Re   75  --   9.66192585E+01  7.53832870E+01 -1.78553558E+01  1.28037633E+01
  19   19   19     Re   75  --   9.63297919E+01  7.70177566E+01 -1.26665747E+01  1.27981114E+01
  20   20   20     Re   75  --   9.53841513E+01  7.66267770E+01 -4.62433828E+01  1.27366975E+01
  21   21   21     Re   75  --   9.71105481E+01  7.15260271E+01  9.47101093E+00  1.28413364E+01
  22   22   22     Re   75  --   9.77941692E+01  7.05537038E+01 -4.16725715E+01  1.28745272E+01
  23   23   23     Re   75  --   9.72905138E+01  7.35296214E+01  1.43996972E+01  1.28633151E+01
  24   24   24     Re   75  --   9.66975321E+01  7.32067561E+01 -1.23481087E+00  1.28211666E+01
  25   25   25     Re   75  --   9.69934938E+01  7.20965339E+01 -1.66606385E+01  1.28232893E+01
  26   26   26     Re   75  --   9.72781516E+01  7.10369554E+01 -4.94429838E+01  1.28711732E+01
  27   27   27     Re   75  --   9.60011031E+01  7.14012955E+01  1.63804860E+01  1.27813770E+01
  28   28   28     Re   75  --   9.69151493E+01  7.18795200E+01 -2.28264291E+01  1.28393676E+01
  29   29   29     Re   75  --   9.63207297E+01  7.82998022E+01 -1.26953608E+01  1.27952354E+01
  30   30   30     Re   75  --   9.70822054E+01  7.18648368E+01 -1.39400282E+01  1.28384432E+01
  31   31   31     Re   75  --   9.61721757E+01  7.24090127E+01 -3.40455938E+01  1.27887370E+01
  32   32   32     Re   75  --   9.63316304E+01  7.12452090E+01  1.21123911E+01  1.27876705E+01
  33   33   33     Re   75  --   9.76293905E+01  7.89583961E+01 -1.58824707E+02  1.29073282E+01
  34   34   34     Re   75  --   9.69620651E+01  7.21439682E+01  2.19795025E+01  1.28272647E+01
  35   35   35     Re   75  --   9.78712413E+01  4.04488014E+02  1.59403566E+03  1.28803545E+01
  36   36   36     Re   75  --   9.75055802E+01  8.98201835E+01  1.40548890E+02  1.28721758E+01
  37   37   37     Re   75  --   9.69500307E+01  7.12252782E+01  2.97109151E+01  1.28380410E+01
  38   38   38     Re   75  --   9.76407908E+01  7.24615490E+01 -5.79151131E+01  1.28808047E+01
  39   39   39     Re   75  --   9.57023322E+01  7.95391735E+01 -5.22241220E+01  1.27431074E+01
  40   40   40     Re   75  --   9.67176488E+01  7.65372329E+01 -2.16392346E+01  1.28105726E+01
  41   41   41     Re   75  --   9.63982681E+01  8.20791354E+01  6.69027295E+01  1.27917899E+01
  42   42   42     Re   75  --   9.69583552E+01  8.09869779E+01 -4.97327067E+01  1.28370304E+01
  43   43   43     Re   75  --   9.72690308E+01  7.24670600E+01  2.54086757E+01  1.28484725E+01
  44   44   44     Re   75  --   9.66711882E+01  7.77179720E+01 -2.16034305E+01  1.27917516E+01
  45   45   45     Re   75  --   9.80185838E+01  7.26811378E+01 -4.16028543E+02  1.28875764E+01
  46   46   46     Re   75  --   9.76467417E+01  7.12030943E+01  6.16014205E+01  1.28751679E+01
  47   47   47     Re   75  --   9.79587236E+01  8.03650066E+01  6.10997563E+01  1.28749665E+01
  48   48   48     Re   75  --   9.79126255E+01  9.12866217E+01  1.09625738E+02  1.28783325E+01
  49   49   49     Re   75  --   9.77145260E+01  7.29654924E+01 -3.37674468E+01  1.28784585E+01
  50   50   50     Re   75  --   9.80286922E+01  8.11101993E+01 -1.80627367E+01  1.29147057E+01
  51   51   51     Re   75  --   9.70221816E+01  7.61912438E+01  1.54633227E+01  1.28325776E+01
  52   52   52     Re   75  --   9.72893678E+01  7.20191819E+01 -5.71662122E+01  1.28463232E+01
  53   53   53     Re   75  --   9.75664407E+01  7.49257015E+01  5.56512770E+00  1.28766102E+01
  54   54   54     Re   75  --   9.63571181E+01  7.69785286E+01 -5.86259187E+01  1.27983328E+01
  55   55   55     Re   75  --   9.73112315E+01  7.38269768E+01 -5.46739906E+01  1.28479253E+01
  56   56   56     Re   75  --   9.73358560E+01  7.65789194E+01  3.04110827E+01  1.28335243E+01
  57   57   57     Au   79  --   1.08700064E+02  8.26339848E+01 -1.48672209E+01  1.98565090E+01
  58   58   58     Au   79  --   1.10851877E+02  8.45785270E+01  5.85673801E+01  1.98527835E+01
  59   59   59     Au   79  --   1.10229765E+02  8.21946969E+01 -4.92397024E+00  1.98537646E+01
  60   60   60     Au   79  --   1.09278351E+02  8.00941569E+01  2.78634924E+01  1.98573708E+01
  61   61   61     Au   79  --   1.10372776E+02  8.58006024E+01  4.55397429E+01  1.98605772E+01
  62   62   62     Au   79  --   1.09865368E+02  9.73940901E+01 -2.39863036E+02  1.98597756E+01
  63   63   63     Au   79  --   1.10713086E+02  1.17256127E+02  1.97123829E+02  1.98646725E+01
  64   64   64     Au   79  --   1.11288625E+02  9.56274355E+01  1.12049554E+02  1.98645751E+01
------------------------------------------------------------------------------------------------
  Sum                            6.12402554E+03  4.91704109E+03 -2.73701062E-11  9.12000005E+02
```

critic2 took 10.1 s, reading the grids included, with 16 threads (AMD EPYC).

The error bar is the size of the change in each element's mean. It covers the settings, but neither the functional nor the choice of how to divide space. The runs have the same k-points, so it doesn't cover those either.

| Element | First run (e) | Lighter settings (e) | ± |
| --- | --- | --- | --- |
| Co | -0.156 | -0.133 | 0.023 |
| Re | +0.170 | +0.165 | 0.005 |
| Au | -0.864 | -0.859 | 0.005 |

Hirshfeld's rule divides space otherwise. It shares the density at each point among the atoms in proportion to their free, neutral densities, and usually gives smaller charges. Here it was applied to the smooth valence density of the first run.

```
* Integrated atomic properties
# Integrable properties 1 to 4
# Id   cp   ncp   Name  Z   mult     Volume            Pop             Lap          electrons
  1    1    1      Co   27  --   7.29650077E+01  2.66365089E+01 -4.14685983E-01  1.71325655E+01
  2    2    2      Co   27  --   7.29879764E+01  3.75824458E+01 -3.77921254E-01  1.71289193E+01
  3    3    3      Co   27  --   7.36425838E+01  2.66523390E+01 -3.41824213E-01  1.71384859E+01
  4    4    4      Co   27  --   7.39623420E+01  3.42265895E+01 -4.00490365E-01  1.71384476E+01
  5    5    5      Co   27  --   7.27461120E+01  2.65815915E+01 -4.48800567E-01  1.71291345E+01
  6    6    6      Co   27  --   7.27102786E+01  3.25396982E+01 -4.30837808E-01  1.71302493E+01
  7    7    7      Co   27  --   7.30160318E+01  2.66318855E+01 -3.63659646E-01  1.71299747E+01
  8    8    8      Co   27  --   7.33375517E+01  2.95279184E+01 -4.23122738E-01  1.71322736E+01
  9    9    9      Re   75  --   9.92122681E+01  7.46478055E+01  4.76423591E-01  1.49966832E+01
  10   10   10     Re   75  --   1.00392121E+02  7.47118247E+01  7.99875900E-01  1.50220618E+01
  11   11   11     Re   75  --   1.00692058E+02  8.19226050E+01  8.52690498E-01  1.50509400E+01
  12   12   12     Re   75  --   1.00474827E+02  7.23494433E+01  7.42260934E-01  1.50194663E+01
  13   13   13     Re   75  --   9.98235416E+01  7.29164442E+01  4.44715485E-01  1.49912491E+01
  14   14   14     Re   75  --   1.00080277E+02  7.24677597E+01  6.65485258E-01  1.50252720E+01
  15   15   15     Re   75  --   1.01464736E+02  7.29668497E+01  6.99954094E-01  1.50504543E+01
  16   16   16     Re   75  --   1.00850794E+02  7.26620623E+01  9.68043379E-01  1.50560285E+01
  17   17   17     Re   75  --   1.00987934E+02  7.28210283E+01  7.67956296E-01  1.50541773E+01
  18   18   18     Re   75  --   1.01139349E+02  7.72047722E+01  8.26518882E-01  1.50513839E+01
  19   19   19     Re   75  --   1.00913414E+02  7.32889764E+01  9.28604884E-01  1.50523847E+01
  20   20   20     Re   75  --   1.01548026E+02  1.24826582E+02 -8.80084913E-02  1.50808777E+01
  21   21   21     Re   75  --   1.00269042E+02  7.32167763E+01  7.71707511E-01  1.50242655E+01
  22   22   22     Re   75  --   9.98231898E+01  7.38229218E+01  4.36175653E-01  1.49932936E+01
  23   23   23     Re   75  --   9.95180362E+01  9.59121016E+01 -2.47920013E-01  1.49920580E+01
  24   24   24     Re   75  --   1.00141292E+02  7.27452016E+01  6.51228898E-01  1.50204865E+01
  25   25   25     Re   75  --   1.00319571E+02  7.31189976E+01  5.59139700E-01  1.50215187E+01
  26   26   26     Re   75  --   9.94255394E+01  7.27187801E+01  4.06768206E-01  1.49957726E+01
  27   27   27     Re   75  --   1.00841245E+02  7.36958010E+01  7.30423011E-01  1.50485543E+01
  28   28   28     Re   75  --   1.00184046E+02  7.29443676E+01  5.24985628E-01  1.50240513E+01
  29   29   29     Re   75  --   1.00959790E+02  7.30926892E+01  6.88333662E-01  1.50514627E+01
  30   30   30     Re   75  --   1.00406518E+02  7.34588265E+01  8.31307260E-01  1.50242837E+01
  31   31   31     Re   75  --   1.00795297E+02  7.37961235E+01  9.67562283E-01  1.50549607E+01
  32   32   32     Re   75  --   1.01064659E+02  7.45994545E+01  7.37520556E-01  1.50479611E+01
  33   33   33     Re   75  --   9.87457072E+01  7.27622843E+01  3.68633046E-01  1.49679095E+01
  34   34   34     Re   75  --   1.00200869E+02  7.59022573E+01  8.12503873E-01  1.50219171E+01
  35   35   35     Re   75  --   9.98593250E+01  9.33674593E+01  7.63004837E-02  1.49926389E+01
  36   36   36     Re   75  --   9.95825360E+01  7.40514011E+01  3.19103649E-01  1.49917771E+01
  37   37   37     Re   75  --   1.00155926E+02  7.28915105E+01  6.63781085E-01  1.50212109E+01
  38   38   38     Re   75  --   9.96385743E+01  7.33932697E+01  5.34386019E-01  1.49955788E+01
  39   39   39     Re   75  --   1.01767265E+02  7.28902863E+01  9.51053611E-01  1.50804389E+01
  40   40   40     Re   75  --   1.01111891E+02  7.37429733E+01  7.90495212E-01  1.50534960E+01
  41   41   41     Re   75  --   1.00994352E+02  7.22673840E+01  1.05318618E+00  1.50534389E+01
  42   42   42     Re   75  --   1.00306097E+02  7.24629772E+01  6.73516776E-01  1.50235987E+01
  43   43   43     Re   75  --   1.00421064E+02  7.21380755E+01  8.27251711E-01  1.50240976E+01
  44   44   44     Re   75  --   1.01258822E+02  1.48213133E+02 -8.16890311E-01  1.50507866E+01
  45   45   45     Re   75  --   9.99180697E+01  8.60229590E+01  1.15772852E-01  1.49957736E+01
  46   46   46     Re   75  --   9.96588512E+01  7.56256626E+01  4.61159995E-01  1.49915990E+01
  47   47   47     Re   75  --   9.99911354E+01  7.56587580E+01  4.34598186E-01  1.49902853E+01
  48   48   48     Re   75  --   9.99339525E+01  7.28848999E+01  4.90920821E-01  1.49913882E+01
  49   49   49     Re   75  --   9.97321678E+01  7.30197658E+01  5.72972292E-01  1.49943826E+01
  50   50   50     Re   75  --   9.90214302E+01  1.06158525E+02 -6.87175198E-01  1.49679716E+01
  51   51   51     Re   75  --   1.00418589E+02  7.56173528E+01  4.94336882E-01  1.50196550E+01
  52   52   52     Re   75  --   1.00489356E+02  7.29874804E+01  6.17925374E-01  1.50245513E+01
  53   53   53     Re   75  --   9.97367303E+01  7.30842226E+01  4.39710737E-01  1.49959612E+01
  54   54   54     Re   75  --   1.00941897E+02  8.30742017E+01  6.32708941E-01  1.50527926E+01
  55   55   55     Re   75  --   1.00504238E+02  8.16089782E+01  6.18362246E-01  1.50264017E+01
  56   56   56     Re   75  --   1.00666982E+02  7.48784284E+01  4.96002745E-01  1.50191025E+01
  57   57   57     Au   79  --   8.92299687E+01  1.56179338E+02 -4.21849789E+00  1.87209999E+01
  58   58   58     Au   79  --   9.08916614E+01  7.65951377E+01 -2.51204065E+00  1.87365244E+01
  59   59   59     Au   79  --   9.04070929E+01  1.16227943E+02 -3.22165640E+00  1.87333765E+01
  60   60   60     Au   79  --   8.96541775E+01  7.64117639E+01 -2.58853235E+00  1.87235612E+01
  61   61   61     Au   79  --   9.04056752E+01  7.59945779E+01 -2.55053920E+00  1.87314451E+01
  62   62   62     Au   79  --   9.00438787E+01  8.33756989E+01 -2.60932848E+00  1.87287821E+01
  63   63   63     Au   79  --   9.06079648E+01  7.71074590E+01 -2.56727597E+00  1.87329334E+01
  64   64   64     Au   79  --   9.10338399E+01  7.90682265E+01 -2.61315673E+00  1.87359243E+01
------------------------------------------------------------------------------------------------
  Sum                            6.12402554E+03  4.75195156E+03  3.20038489E-08  1.00800000E+03
```

critic2 took 40.3 s, reading the grids included, with 16 threads (AMD EPYC).

| Element | Valence | Mean N | Hirshfeld charge (e) | Bader charge (e) |
| --- | --- | --- | --- | --- |
| Co | 17 | 17.133 | -0.133 | -0.156 |
| Re | 15 | 15.023 | -0.023 | +0.170 |
| Au | 19 | 18.730 | +0.270 | -0.864 |

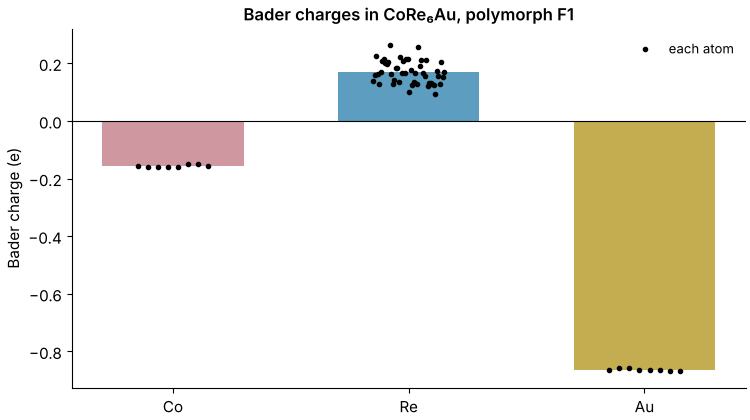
Ordering F1-41 (P1). The Bader charge of each atom (dots) and each element's mean (bars).

Neighbours are pairs with no third atom in the sphere that they span, and within 1.2 times either atom's nearest distance, with each distance scaled by the two covalent radii. A contact with under a fifth of the density of the densest one between the same elements is left out, as is one whose line dips twice. Along each pair's straight line the density of all electrons was interpolated, and its least value found. That lies close to the bond critical point of an unbent bond. It is low where closed shells touch, and higher where electrons are shared. Its place divides the distance into two radii.

| Pair | Distance (Å) | In the cell | Least density (e/Å³) | First radius (Å) | Second radius (Å) |
| --- | --- | --- | --- | --- | --- |
| Re22–Re48 | 2.566 | 1 | 0.617 | 1.28 | 1.28 |
| Re16–Re20 | 2.578 | 1 | 0.602 | 1.29 | 1.29 |
| Re18–Re29 | 2.594 | 1 | 0.585 | 1.30 | 1.30 |
| Re43–Re45 | 2.594 | 1 | 0.587 | 1.30 | 1.30 |
| Re6–Re9 | 2.595 | 1 | 0.574 | 1.30 | 1.30 |
| Re14–Re34 | 2.595 | 1 | 0.585 | 1.30 | 1.30 |
| Re15–Re35 | 2.597 | 1 | 0.583 | 1.30 | 1.30 |
| Re13–Re46 | 2.598 | 1 | 0.573 | 1.30 | 1.30 |
| Re16–Re19 | 2.607 | 1 | 0.563 | 1.30 | 1.30 |
| Re23–Re24 | 2.608 | 1 | 0.578 | 1.30 | 1.30 |
| Re13–Re38 | 2.610 | 1 | 0.566 | 1.30 | 1.30 |
| Re1–Re14 | 2.612 | 1 | 0.566 | 1.31 | 1.31 |
| Re41–Re45 | 2.614 | 1 | 0.566 | 1.31 | 1.31 |
| Re19–Re8 | 2.615 | 1 | 0.570 | 1.31 | 1.31 |
| Re30–Re32 | 2.616 | 1 | 0.551 | 1.31 | 1.31 |
| Re5–Re6 | 2.617 | 1 | 0.559 | 1.31 | 1.31 |
| Re11–Re3 | 2.617 | 1 | 0.569 | 1.31 | 1.31 |
| Re4–Re42 | 2.620 | 1 | 0.557 | 1.31 | 1.31 |
| Re1–Re11 | 2.624 | 1 | 0.543 | 1.31 | 1.31 |
| Re10–Re2 | 2.626 | 1 | 0.561 | 1.31 | 1.31 |
| Re18–Re21 | 2.626 | 1 | 0.544 | 1.31 | 1.31 |
| Re2–Re25 | 2.627 | 1 | 0.550 | 1.31 | 1.31 |
| Re12–Re3 | 2.628 | 1 | 0.550 | 1.31 | 1.31 |
| Re15–Re24 | 2.628 | 1 | 0.541 | 1.31 | 1.31 |
| Re44–Re7 | 2.631 | 1 | 0.557 | 1.32 | 1.32 |
| Re24–Re35 | 2.635 | 1 | 0.551 | 1.32 | 1.32 |
| Re36–Re47 | 2.635 | 1 | 0.552 | 1.32 | 1.32 |
| Re1–Re39 | 2.636 | 1 | 0.539 | 1.32 | 1.32 |
| Re21–Re29 | 2.638 | 1 | 0.547 | 1.32 | 1.32 |
| Re18–Re28 | 2.639 | 1 | 0.538 | 1.32 | 1.32 |
| Re41–Re42 | 2.641 | 1 | 0.535 | 1.32 | 1.32 |
| Re10–Re25 | 2.642 | 1 | 0.525 | 1.32 | 1.32 |
| Re37–Re39 | 2.642 | 1 | 0.533 | 1.32 | 1.32 |
| Re19–Re20 | 2.644 | 1 | 0.542 | 1.32 | 1.32 |
| Re22–Re47 | 2.645 | 1 | 0.518 | 1.32 | 1.32 |
| Re37–Re47 | 2.645 | 1 | 0.523 | 1.32 | 1.32 |
| Re4–Re44 | 2.647 | 1 | 0.540 | 1.32 | 1.32 |
| Re2–Re27 | 2.648 | 1 | 0.520 | 1.32 | 1.32 |
| Re15–Re25 | 2.649 | 1 | 0.527 | 1.32 | 1.32 |
| Re43–Re44 | 2.650 | 1 | 0.536 | 1.32 | 1.32 |
| Re29–Re31 | 2.651 | 1 | 0.527 | 1.33 | 1.33 |
| Re33–Re43 | 2.651 | 1 | 0.535 | 1.33 | 1.33 |
| Re12–Re26 | 2.653 | 1 | 0.523 | 1.33 | 1.33 |
| Re30–Re40 | 2.653 | 1 | 0.522 | 1.33 | 1.33 |
| Re27–Re37 | 2.654 | 1 | 0.521 | 1.33 | 1.33 |
| Re4–Re5 | 2.656 | 1 | 0.513 | 1.33 | 1.33 |
| Re17–Re21 | 2.656 | 1 | 0.529 | 1.33 | 1.33 |
| Re44–Re45 | 2.658 | 1 | 0.508 | 1.33 | 1.33 |
| Re47–Re48 | 2.658 | 1 | 0.531 | 1.33 | 1.33 |
| Re22–Re36 | 2.660 | 1 | 0.527 | 1.33 | 1.33 |
| Re28–Re29 | 2.660 | 1 | 0.508 | 1.33 | 1.33 |
| Re14–Re48 | 2.661 | 1 | 0.509 | 1.33 | 1.33 |
| Re17–Re9 | 2.661 | 1 | 0.525 | 1.33 | 1.33 |
| Re28–Re30 | 2.661 | 1 | 0.514 | 1.33 | 1.33 |
| Re32–Re33 | 2.662 | 1 | 0.511 | 1.33 | 1.33 |
| Re41–Re43 | 2.664 | 1 | 0.503 | 1.33 | 1.33 |
| Re18–Re20 | 2.666 | 1 | 0.504 | 1.33 | 1.33 |
| Re42–Re5 | 2.666 | 1 | 0.511 | 1.33 | 1.33 |
| Re1–Re34 | 2.667 | 1 | 0.503 | 1.33 | 1.33 |
| Re40–Re42 | 2.667 | 1 | 0.509 | 1.33 | 1.33 |
| Re26–Re46 | 2.668 | 1 | 0.517 | 1.33 | 1.33 |
| Re45–Re7 | 2.668 | 1 | 0.519 | 1.33 | 1.33 |
| Re8–Re9 | 2.669 | 1 | 0.506 | 1.33 | 1.33 |
| Re10–Re38 | 2.670 | 1 | 0.516 | 1.33 | 1.33 |
| Re32–Re40 | 2.670 | 1 | 0.517 | 1.33 | 1.33 |
| Re42–Re44 | 2.670 | 1 | 0.499 | 1.33 | 1.33 |
| Re16–Re8 | 2.671 | 1 | 0.516 | 1.34 | 1.34 |
| Re25–Re38 | 2.672 | 1 | 0.504 | 1.34 | 1.34 |
| Re33–Re41 | 2.672 | 1 | 0.516 | 1.34 | 1.34 |
| Re40–Re41 | 2.672 | 1 | 0.500 | 1.34 | 1.34 |
| Re25–Re27 | 2.674 | 1 | 0.503 | 1.34 | 1.34 |
| Re11–Re39 | 2.675 | 1 | 0.512 | 1.34 | 1.34 |
| Re14–Re39 | 2.675 | 1 | 0.498 | 1.34 | 1.34 |
| Re28–Re31 | 2.678 | 1 | 0.502 | 1.34 | 1.34 |
| Re1–Re3 | 2.679 | 1 | 0.508 | 1.34 | 1.34 |
| Re4–Re6 | 2.679 | 1 | 0.509 | 1.34 | 1.34 |
| Re38–Re46 | 2.679 | 1 | 0.509 | 1.34 | 1.34 |
| Re10–Re35 | 2.680 | 1 | 0.496 | 1.34 | 1.34 |
| Re25–Re35 | 2.680 | 1 | 0.490 | 1.34 | 1.34 |
| Re34–Re48 | 2.680 | 1 | 0.508 | 1.34 | 1.34 |
| Re28–Re32 | 2.681 | 1 | 0.506 | 1.34 | 1.34 |
| Re23–Re46 | 2.682 | 1 | 0.493 | 1.34 | 1.34 |
| Re31–Re32 | 2.682 | 1 | 0.514 | 1.34 | 1.34 |
| Re39–Re47 | 2.682 | 1 | 0.506 | 1.34 | 1.34 |
| Re15–Re38 | 2.683 | 1 | 0.490 | 1.34 | 1.34 |
| Re5–Re9 | 2.684 | 1 | 0.504 | 1.34 | 1.34 |
| Re15–Re23 | 2.685 | 1 | 0.503 | 1.34 | 1.34 |
| Re21–Re31 | 2.686 | 1 | 0.511 | 1.34 | 1.34 |
| Re27–Re30 | 2.687 | 1 | 0.468 | 1.34 | 1.34 |
| Re37–Re40 | 2.687 | 1 | 0.471 | 1.34 | 1.34 |
| Re4–Re7 | 2.688 | 1 | 0.493 | 1.34 | 1.34 |
| Re26–Re3 | 2.688 | 1 | 0.492 | 1.34 | 1.34 |
| Re2–Re36 | 2.689 | 1 | 0.489 | 1.34 | 1.34 |
| Re40–Re44 | 2.690 | 1 | 0.499 | 1.34 | 1.34 |
| Re11–Re12 | 2.691 | 1 | 0.507 | 1.35 | 1.35 |
| Re14–Re22 | 2.691 | 1 | 0.499 | 1.35 | 1.35 |
| Re11–Re34 | 2.692 | 1 | 0.486 | 1.35 | 1.35 |
| Re25–Re28 | 2.692 | 1 | 0.458 | 1.35 | 1.35 |
| Re38–Re42 | 2.692 | 1 | 0.462 | 1.35 | 1.35 |
| Re12–Re46 | 2.693 | 1 | 0.505 | 1.35 | 1.35 |
| Re17–Re19 | 2.696 | 1 | 0.485 | 1.35 | 1.35 |
| Re27–Re47 | 2.697 | 1 | 0.494 | 1.35 | 1.35 |
| Re6–Re8 | 2.699 | 1 | 0.481 | 1.35 | 1.35 |
| Re13–Re15 | 2.699 | 1 | 0.492 | 1.35 | 1.35 |
| Re16–Re18 | 2.700 | 1 | 0.489 | 1.35 | 1.35 |
| Re20–Re21 | 2.700 | 1 | 0.480 | 1.35 | 1.35 |
| Re25–Re5 | 2.701 | 1 | 0.456 | 1.35 | 1.35 |
| Re10–Re24 | 2.703 | 1 | 0.495 | 1.35 | 1.35 |
| Re13–Re23 | 2.703 | 1 | 0.479 | 1.35 | 1.35 |
| Re42–Re45 | 2.707 | 1 | 0.468 | 1.35 | 1.35 |
| Re39–Re42 | 2.708 | 1 | 0.452 | 1.35 | 1.35 |
| Re19–Re21 | 2.709 | 1 | 0.490 | 1.35 | 1.35 |
| Re5–Re7 | 2.711 | 1 | 0.472 | 1.36 | 1.36 |
| Re17–Re6 | 2.711 | 1 | 0.478 | 1.36 | 1.36 |
| Re26–Re34 | 2.711 | 1 | 0.479 | 1.36 | 1.36 |
| Re24–Re46 | 2.712 | 1 | 0.489 | 1.36 | 1.36 |
| Re31–Re33 | 2.713 | 1 | 0.487 | 1.36 | 1.36 |
| Re27–Re36 | 2.714 | 1 | 0.468 | 1.36 | 1.36 |
| Re27–Re35 | 2.715 | 1 | 0.476 | 1.36 | 1.36 |
| Re30–Re33 | 2.716 | 1 | 0.467 | 1.36 | 1.36 |
| Re2–Re37 | 2.717 | 1 | 0.474 | 1.36 | 1.36 |
| Re16–Re17 | 2.717 | 1 | 0.469 | 1.36 | 1.36 |
| Re19–Re9 | 2.717 | 1 | 0.485 | 1.36 | 1.36 |
| Re12–Re23 | 2.718 | 1 | 0.483 | 1.36 | 1.36 |
| Re24–Re38 | 2.718 | 1 | 0.467 | 1.36 | 1.36 |
| Re13–Re26 | 2.721 | 1 | 0.471 | 1.36 | 1.36 |
| Re29–Re30 | 2.721 | 1 | 0.471 | 1.36 | 1.36 |
| Re20–Re28 | 2.722 | 1 | 0.469 | 1.36 | 1.36 |
| Re20–Re31 | 2.722 | 1 | 0.478 | 1.36 | 1.36 |
| Re45–Re5 | 2.724 | 1 | 0.468 | 1.36 | 1.36 |
| Re1–Re26 | 2.729 | 1 | 0.465 | 1.36 | 1.36 |
| Re10–Re36 | 2.729 | 1 | 0.475 | 1.36 | 1.36 |
| Re14–Re37 | 2.730 | 1 | 0.465 | 1.36 | 1.36 |
| Re17–Re18 | 2.730 | 1 | 0.464 | 1.36 | 1.36 |
| Re7–Re9 | 2.733 | 1 | 0.470 | 1.37 | 1.37 |
| Re34–Re35 | 2.733 | 1 | 0.436 | 1.37 | 1.37 |
| Re12–Re34 | 2.734 | 1 | 0.469 | 1.37 | 1.37 |
| Re2–Re6 | 2.735 | 1 | 0.435 | 1.37 | 1.37 |
| Re30–Re41 | 2.738 | 1 | 0.459 | 1.37 | 1.37 |
| Re1–Re29 | 2.739 | 1 | 0.426 | 1.37 | 1.37 |
| Re26–Re30 | 2.740 | 1 | 0.427 | 1.37 | 1.37 |
| Re13–Re41 | 2.741 | 1 | 0.432 | 1.37 | 1.37 |
| Re11–Re48 | 2.743 | 1 | 0.461 | 1.37 | 1.37 |
| Re20–Re45 | 2.743 | 1 | 0.429 | 1.37 | 1.37 |
| Re17–Re37 | 2.744 | 1 | 0.426 | 1.37 | 1.37 |
| Re22–Re37 | 2.745 | 1 | 0.443 | 1.37 | 1.37 |
| Re39–Re48 | 2.747 | 1 | 0.444 | 1.37 | 1.37 |
| Re32–Re43 | 2.749 | 1 | 0.459 | 1.37 | 1.37 |
| Re40–Re43 | 2.751 | 1 | 0.438 | 1.38 | 1.38 |
| Re15–Re18 | 2.753 | 1 | 0.416 | 1.38 | 1.38 |
| Re1–Re4 | 2.755 | 1 | 0.420 | 1.38 | 1.38 |
| Re26–Re27 | 2.758 | 1 | 0.418 | 1.38 | 1.38 |
| Re14–Re18 | 2.761 | 1 | 0.415 | 1.38 | 1.38 |
| Re7–Re8 | 2.762 | 1 | 0.447 | 1.38 | 1.38 |
| Re22–Re43 | 2.763 | 1 | 0.419 | 1.38 | 1.38 |
| Re17–Re40 | 2.766 | 1 | 0.413 | 1.38 | 1.38 |
| Re28–Re5 | 2.768 | 1 | 0.412 | 1.38 | 1.38 |
| Re16–Re41 | 2.770 | 1 | 0.411 | 1.39 | 1.39 |
| Re35–Re36 | 2.771 | 1 | 0.440 | 1.39 | 1.39 |
| Re23–Re3 | 2.773 | 1 | 0.437 | 1.39 | 1.39 |
| Re38–Re39 | 2.781 | 1 | 0.402 | 1.39 | 1.39 |
| Re4–Re8 | 2.785 | 1 | 0.429 | 1.39 | 1.39 |
| Re14–Re15 | 2.785 | 1 | 0.401 | 1.39 | 1.39 |
| Re29–Re33 | 2.785 | 1 | 0.429 | 1.39 | 1.39 |
| Re45–Re48 | 2.785 | 1 | 0.402 | 1.39 | 1.39 |
| Re33–Re8 | 2.788 | 1 | 0.404 | 1.39 | 1.39 |
| Re13–Re3 | 2.791 | 1 | 0.424 | 1.40 | 1.40 |
| Re22–Re23 | 2.791 | 1 | 0.403 | 1.40 | 1.40 |
| Re2–Re22 | 2.798 | 1 | 0.421 | 1.40 | 1.40 |
| Re3–Re6 | 2.805 | 1 | 0.386 | 1.40 | 1.40 |
| Re32–Re9 | 2.806 | 1 | 0.392 | 1.40 | 1.40 |
| Re46–Re47 | 2.807 | 1 | 0.393 | 1.40 | 1.40 |
| Re13–Re16 | 2.809 | 1 | 0.383 | 1.40 | 1.40 |
| Re16–Re6 | 2.809 | 1 | 0.413 | 1.40 | 1.40 |
| Re36–Re8 | 2.814 | 1 | 0.387 | 1.41 | 1.41 |
| Re10–Re11 | 2.818 | 1 | 0.384 | 1.41 | 1.41 |
| Re21–Re44 | 2.823 | 1 | 0.382 | 1.41 | 1.41 |
| Re23–Re43 | 2.824 | 1 | 0.380 | 1.41 | 1.41 |
| Re33–Re36 | 2.829 | 1 | 0.378 | 1.41 | 1.41 |
| Re2–Re3 | 2.830 | 1 | 0.377 | 1.42 | 1.42 |
| Re34–Re7 | 2.837 | 1 | 0.371 | 1.42 | 1.42 |
| Re29–Re4 | 2.840 | 1 | 0.371 | 1.42 | 1.42 |
| Re35–Re7 | 2.841 | 1 | 0.370 | 1.42 | 1.42 |
| Re20–Re48 | 2.846 | 1 | 0.364 | 1.42 | 1.42 |
| Re19–Re47 | 2.849 | 1 | 0.364 | 1.42 | 1.42 |
| Re24–Re44 | 2.853 | 1 | 0.363 | 1.43 | 1.43 |
| Re11–Re31 | 2.919 | 1 | 0.328 | 1.46 | 1.46 |
| Re12–Re9 | 2.920 | 1 | 0.326 | 1.46 | 1.46 |
| Re12–Re32 | 2.923 | 1 | 0.326 | 1.46 | 1.46 |
| Re19–Re46 | 2.932 | 1 | 0.319 | 1.47 | 1.47 |
| Re10–Re31 | 2.935 | 1 | 0.320 | 1.47 | 1.47 |
| Re21–Re24 | 2.940 | 1 | 0.316 | 1.47 | 1.47 |
| Re3–Au1 | 2.716 | 1 | 0.410 | 1.30 | 1.41 |
| Re23–Au4 | 2.719 | 1 | 0.408 | 1.31 | 1.41 |
| Re33–Au1 | 2.721 | 1 | 0.406 | 1.31 | 1.41 |
| Re8–Au1 | 2.723 | 1 | 0.405 | 1.31 | 1.42 |
| Re12–Au6 | 2.723 | 1 | 0.405 | 1.31 | 1.42 |
| Re17–Au4 | 2.723 | 1 | 0.405 | 1.31 | 1.42 |
| Re26–Au1 | 2.727 | 1 | 0.401 | 1.31 | 1.42 |
| Re31–Au5 | 2.727 | 1 | 0.403 | 1.31 | 1.42 |
| Re12–Au3 | 2.731 | 1 | 0.399 | 1.31 | 1.42 |
| Re31–Au2 | 2.731 | 1 | 0.400 | 1.31 | 1.42 |
| Re7–Au5 | 2.732 | 1 | 0.399 | 1.31 | 1.42 |
| Re11–Au8 | 2.734 | 1 | 0.392 | 1.31 | 1.42 |
| Re36–Au6 | 2.736 | 1 | 0.396 | 1.31 | 1.42 |
| Re7–Au2 | 2.740 | 1 | 0.392 | 1.32 | 1.42 |
| Re36–Au3 | 2.740 | 1 | 0.393 | 1.32 | 1.42 |
| Re9–Au5 | 2.742 | 1 | 0.387 | 1.32 | 1.43 |
| Re8–Au6 | 2.743 | 1 | 0.391 | 1.32 | 1.43 |
| Re32–Au7 | 2.745 | 1 | 0.384 | 1.32 | 1.43 |
| Re46–Au8 | 2.745 | 1 | 0.386 | 1.32 | 1.43 |
| Re33–Au3 | 2.746 | 1 | 0.388 | 1.32 | 1.43 |
| Re29–Au1 | 2.747 | 1 | 0.382 | 1.32 | 1.43 |
| Re23–Au7 | 2.748 | 1 | 0.389 | 1.32 | 1.43 |
| Re44–Au7 | 2.748 | 1 | 0.381 | 1.32 | 1.43 |
| Re2–Au4 | 2.749 | 1 | 0.381 | 1.32 | 1.43 |
| Re9–Au7 | 2.749 | 1 | 0.385 | 1.32 | 1.43 |
| Re12–Au5 | 2.749 | 1 | 0.385 | 1.32 | 1.43 |
| Re10–Au8 | 2.750 | 1 | 0.383 | 1.32 | 1.43 |
| Re14–Au4 | 2.750 | 1 | 0.378 | 1.32 | 1.43 |
| Re16–Au1 | 2.750 | 1 | 0.382 | 1.32 | 1.43 |
| Re19–Au8 | 2.750 | 1 | 0.383 | 1.32 | 1.43 |
| Re21–Au7 | 2.750 | 1 | 0.383 | 1.32 | 1.43 |
| Re3–Au3 | 2.751 | 1 | 0.385 | 1.32 | 1.43 |
| Re8–Au2 | 2.751 | 1 | 0.382 | 1.32 | 1.43 |
| Re10–Au3 | 2.751 | 1 | 0.381 | 1.32 | 1.43 |
| Re35–Au6 | 2.751 | 1 | 0.380 | 1.32 | 1.43 |
| Re19–Au6 | 2.752 | 1 | 0.381 | 1.32 | 1.43 |
| Re20–Au5 | 2.752 | 1 | 0.381 | 1.32 | 1.43 |
| Re47–Au8 | 2.752 | 1 | 0.379 | 1.32 | 1.43 |
| Re3–Au4 | 2.753 | 1 | 0.382 | 1.32 | 1.43 |
| Re24–Au2 | 2.753 | 1 | 0.379 | 1.32 | 1.43 |
| Re26–Au6 | 2.753 | 1 | 0.384 | 1.32 | 1.43 |
| Re47–Au6 | 2.753 | 1 | 0.378 | 1.32 | 1.43 |
| Re12–Au7 | 2.754 | 1 | 0.382 | 1.32 | 1.43 |
| Re21–Au2 | 2.754 | 1 | 0.380 | 1.32 | 1.43 |
| Re31–Au3 | 2.754 | 1 | 0.380 | 1.32 | 1.43 |
| Re31–Au8 | 2.754 | 1 | 0.383 | 1.32 | 1.43 |
| Re24–Au7 | 2.755 | 1 | 0.380 | 1.32 | 1.43 |
| Re32–Au5 | 2.755 | 1 | 0.380 | 1.32 | 1.43 |
| Re6–Au4 | 2.756 | 1 | 0.380 | 1.32 | 1.43 |
| Re46–Au6 | 2.756 | 1 | 0.379 | 1.32 | 1.43 |
| Re1–Au1 | 2.757 | 1 | 0.377 | 1.32 | 1.43 |
| Re11–Au3 | 2.757 | 1 | 0.379 | 1.32 | 1.43 |
| Re17–Au7 | 2.757 | 1 | 0.382 | 1.32 | 1.43 |
| Re18–Au4 | 2.757 | 1 | 0.377 | 1.32 | 1.43 |
| Re16–Au4 | 2.758 | 1 | 0.381 | 1.32 | 1.43 |
| Re41–Au1 | 2.758 | 1 | 0.375 | 1.32 | 1.43 |
| Re44–Au2 | 2.759 | 1 | 0.374 | 1.32 | 1.43 |
| Re13–Au1 | 2.760 | 1 | 0.377 | 1.32 | 1.44 |
| Re45–Au5 | 2.760 | 1 | 0.374 | 1.32 | 1.44 |
| Re15–Au4 | 2.761 | 1 | 0.374 | 1.33 | 1.44 |
| Re22–Au3 | 2.762 | 1 | 0.373 | 1.33 | 1.44 |
| Re22–Au4 | 2.762 | 1 | 0.378 | 1.33 | 1.44 |
| Re34–Au6 | 2.762 | 1 | 0.376 | 1.33 | 1.44 |
| Re36–Au2 | 2.766 | 1 | 0.373 | 1.33 | 1.44 |
| Re43–Au3 | 2.766 | 1 | 0.370 | 1.33 | 1.44 |
| Re48–Au5 | 2.766 | 1 | 0.371 | 1.33 | 1.44 |
| Re4–Au1 | 2.767 | 1 | 0.371 | 1.33 | 1.44 |
| Re23–Au3 | 2.767 | 1 | 0.373 | 1.33 | 1.44 |
| Re33–Au2 | 2.769 | 1 | 0.372 | 1.33 | 1.44 |
| Re6–Au1 | 2.771 | 1 | 0.373 | 1.33 | 1.44 |
| Re7–Au6 | 2.771 | 1 | 0.370 | 1.33 | 1.44 |
| Re13–Au4 | 2.772 | 1 | 0.372 | 1.33 | 1.44 |
| Re19–Au7 | 2.773 | 1 | 0.371 | 1.33 | 1.44 |
| Re30–Au1 | 2.775 | 1 | 0.369 | 1.33 | 1.44 |
| Re24–Au8 | 2.776 | 1 | 0.371 | 1.33 | 1.44 |
| Re37–Au4 | 2.777 | 1 | 0.369 | 1.33 | 1.44 |
| Re34–Au5 | 2.782 | 1 | 0.366 | 1.34 | 1.45 |
| Re48–Au8 | 2.782 | 1 | 0.366 | 1.34 | 1.45 |
| Re9–Au6 | 2.783 | 1 | 0.365 | 1.34 | 1.45 |
| Re43–Au7 | 2.783 | 1 | 0.365 | 1.34 | 1.45 |
| Re11–Au5 | 2.784 | 1 | 0.366 | 1.34 | 1.45 |
| Re21–Au8 | 2.785 | 1 | 0.365 | 1.34 | 1.45 |
| Re10–Au2 | 2.786 | 1 | 0.363 | 1.34 | 1.45 |
| Re46–Au7 | 2.789 | 1 | 0.362 | 1.34 | 1.45 |
| Re20–Au8 | 2.791 | 1 | 0.361 | 1.34 | 1.45 |
| Re5–Au5 | 2.792 | 1 | 0.359 | 1.34 | 1.45 |
| Re4–Au2 | 2.793 | 1 | 0.358 | 1.34 | 1.45 |
| Re27–Au6 | 2.793 | 1 | 0.358 | 1.34 | 1.45 |
| Re28–Au5 | 2.793 | 1 | 0.358 | 1.34 | 1.45 |
| Re35–Au2 | 2.793 | 1 | 0.358 | 1.34 | 1.45 |
| Re32–Au3 | 2.795 | 1 | 0.358 | 1.34 | 1.45 |
| Re29–Au2 | 2.797 | 1 | 0.356 | 1.34 | 1.45 |
| Re39–Au8 | 2.800 | 1 | 0.355 | 1.34 | 1.46 |
| Re2–Au3 | 2.801 | 1 | 0.353 | 1.34 | 1.46 |
| Re38–Au8 | 2.801 | 1 | 0.355 | 1.34 | 1.46 |
| Re40–Au7 | 2.803 | 1 | 0.353 | 1.35 | 1.46 |
| Co1–Re6 | 2.665 | 1 | 0.366 | 1.28 | 1.39 |
| Co7–Re46 | 2.666 | 1 | 0.365 | 1.25 | 1.41 |
| Co2–Re13 | 2.669 | 1 | 0.364 | 1.25 | 1.41 |
| Co4–Re34 | 2.671 | 1 | 0.361 | 1.26 | 1.42 |
| Co8–Re1 | 2.672 | 1 | 0.360 | 1.28 | 1.39 |
| Co8–Re21 | 2.672 | 1 | 0.362 | 1.26 | 1.42 |
| Co3–Re33 | 2.675 | 1 | 0.359 | 1.28 | 1.39 |
| Co7–Re40 | 2.675 | 1 | 0.359 | 1.26 | 1.42 |
| Co2–Re20 | 2.676 | 1 | 0.360 | 1.26 | 1.42 |
| Co5–Re29 | 2.676 | 1 | 0.361 | 1.26 | 1.42 |
| Co6–Re32 | 2.676 | 1 | 0.361 | 1.26 | 1.42 |
| Co1–Re4 | 2.677 | 1 | 0.360 | 1.26 | 1.42 |
| Co2–Re41 | 2.677 | 1 | 0.356 | 1.28 | 1.39 |
| Co5–Re28 | 2.677 | 1 | 0.360 | 1.26 | 1.42 |
| Co8–Re39 | 2.677 | 1 | 0.359 | 1.26 | 1.42 |
| Co2–Re38 | 2.678 | 1 | 0.359 | 1.26 | 1.42 |
| Co2–Re16 | 2.678 | 1 | 0.359 | 1.26 | 1.42 |
| Co6–Re2 | 2.678 | 1 | 0.359 | 1.26 | 1.42 |
| Co1–Re3 | 2.679 | 1 | 0.359 | 1.26 | 1.42 |
| Co4–Re23 | 2.679 | 1 | 0.358 | 1.26 | 1.42 |
| Co5–Re15 | 2.679 | 1 | 0.355 | 1.29 | 1.39 |
| Co6–Re9 | 2.679 | 1 | 0.359 | 1.26 | 1.42 |
| Co1–Re10 | 2.680 | 1 | 0.359 | 1.26 | 1.42 |
| Co5–Re18 | 2.680 | 1 | 0.356 | 1.29 | 1.39 |
| Co6–Re27 | 2.680 | 1 | 0.358 | 1.26 | 1.42 |
| Co2–Re5 | 2.681 | 1 | 0.353 | 1.29 | 1.39 |
| Co3–Re19 | 2.681 | 1 | 0.357 | 1.26 | 1.42 |
| Co5–Re34 | 2.681 | 1 | 0.358 | 1.26 | 1.42 |
| Co5–Re35 | 2.681 | 1 | 0.359 | 1.26 | 1.42 |
| Co8–Re4 | 2.681 | 1 | 0.354 | 1.29 | 1.39 |
| Co4–Re24 | 2.683 | 1 | 0.356 | 1.26 | 1.42 |
| Co4–Re7 | 2.683 | 1 | 0.354 | 1.26 | 1.42 |
| Co5–Re26 | 2.683 | 1 | 0.355 | 1.26 | 1.42 |
| Co4–Re22 | 2.684 | 1 | 0.354 | 1.29 | 1.40 |
| Co7–Re30 | 2.684 | 1 | 0.353 | 1.29 | 1.40 |
| Co1–Re11 | 2.685 | 1 | 0.356 | 1.26 | 1.42 |
| Co4–Re43 | 2.686 | 1 | 0.350 | 1.29 | 1.40 |
| Co8–Re40 | 2.686 | 1 | 0.350 | 1.29 | 1.40 |
| Co1–Re2 | 2.687 | 1 | 0.353 | 1.29 | 1.40 |
| Co1–Re5 | 2.687 | 1 | 0.354 | 1.26 | 1.42 |
| Co3–Re48 | 2.687 | 1 | 0.350 | 1.29 | 1.40 |
| Co3–Re36 | 2.687 | 1 | 0.352 | 1.26 | 1.42 |
| Co3–Re8 | 2.687 | 1 | 0.355 | 1.26 | 1.42 |
| Co4–Re48 | 2.687 | 1 | 0.353 | 1.26 | 1.42 |
| Co7–Re13 | 2.687 | 1 | 0.354 | 1.26 | 1.42 |
| Co1–Re38 | 2.688 | 1 | 0.349 | 1.29 | 1.40 |
| Co6–Re30 | 2.688 | 1 | 0.354 | 1.26 | 1.42 |
| Co7–Re37 | 2.688 | 1 | 0.354 | 1.26 | 1.42 |
| Co3–Re45 | 2.689 | 1 | 0.349 | 1.29 | 1.40 |
| Co3–Re43 | 2.690 | 1 | 0.352 | 1.26 | 1.43 |
| Co6–Re6 | 2.690 | 1 | 0.353 | 1.26 | 1.43 |
| Co5–Re27 | 2.691 | 1 | 0.349 | 1.29 | 1.40 |
| Co8–Re37 | 2.692 | 1 | 0.349 | 1.27 | 1.43 |
| Co6–Re25 | 2.693 | 1 | 0.347 | 1.29 | 1.40 |
| Co7–Re27 | 2.693 | 1 | 0.348 | 1.29 | 1.40 |
| Co3–Re20 | 2.694 | 1 | 0.349 | 1.29 | 1.40 |
| Co6–Re28 | 2.694 | 1 | 0.348 | 1.29 | 1.40 |
| Co8–Re17 | 2.694 | 1 | 0.349 | 1.27 | 1.43 |
| Co4–Re35 | 2.695 | 1 | 0.349 | 1.27 | 1.43 |
| Co5–Re30 | 2.695 | 1 | 0.349 | 1.27 | 1.43 |
| Co6–Re37 | 2.695 | 1 | 0.347 | 1.29 | 1.40 |
| Co7–Re39 | 2.695 | 1 | 0.346 | 1.29 | 1.40 |
| Co2–Re25 | 2.697 | 1 | 0.346 | 1.29 | 1.40 |
| Co1–Re42 | 2.698 | 1 | 0.345 | 1.30 | 1.40 |
| Co6–Re17 | 2.698 | 1 | 0.347 | 1.30 | 1.40 |
| Co2–Re28 | 2.699 | 1 | 0.346 | 1.27 | 1.43 |
| Co8–Re29 | 2.699 | 1 | 0.348 | 1.27 | 1.43 |
| Co7–Re42 | 2.700 | 1 | 0.343 | 1.30 | 1.40 |
| Co7–Re26 | 2.701 | 1 | 0.346 | 1.27 | 1.43 |
| Co6–Re40 | 2.703 | 1 | 0.343 | 1.30 | 1.41 |
| Co3–Re22 | 2.705 | 1 | 0.345 | 1.27 | 1.43 |
| Co5–Re14 | 2.705 | 1 | 0.342 | 1.30 | 1.41 |
| Co3–Re16 | 2.709 | 1 | 0.342 | 1.27 | 1.44 |
| Co7–Re38 | 2.714 | 1 | 0.338 | 1.30 | 1.41 |
| Co2–Re15 | 2.715 | 1 | 0.339 | 1.28 | 1.44 |
| Co1–Re39 | 2.716 | 1 | 0.335 | 1.30 | 1.41 |
| Co7–Re47 | 2.716 | 1 | 0.339 | 1.28 | 1.44 |
| Co2–Re45 | 2.718 | 1 | 0.338 | 1.28 | 1.44 |
| Co7–Re41 | 2.718 | 1 | 0.337 | 1.28 | 1.44 |
| Co6–Re5 | 2.720 | 1 | 0.335 | 1.31 | 1.41 |
| Co8–Re14 | 2.721 | 1 | 0.336 | 1.28 | 1.44 |
| Co5–Re25 | 2.724 | 1 | 0.336 | 1.28 | 1.44 |
| Co8–Re44 | 2.724 | 1 | 0.336 | 1.28 | 1.44 |
| Co2–Re18 | 2.727 | 1 | 0.334 | 1.28 | 1.45 |
| Co2–Re42 | 2.728 | 1 | 0.334 | 1.28 | 1.45 |
| Co8–Re42 | 2.731 | 1 | 0.332 | 1.28 | 1.45 |
| Co5–Re1 | 2.732 | 1 | 0.332 | 1.28 | 1.45 |
| Co1–Re1 | 2.734 | 1 | 0.331 | 1.28 | 1.45 |
| Co1–Re25 | 2.734 | 1 | 0.330 | 1.28 | 1.45 |
| Co8–Re18 | 2.738 | 1 | 0.328 | 1.29 | 1.45 |
| Co4–Re45 | 2.746 | 1 | 0.324 | 1.29 | 1.46 |
| Co4–Re44 | 2.751 | 1 | 0.323 | 1.29 | 1.46 |
| Co4–Re14 | 2.752 | 1 | 0.321 | 1.29 | 1.46 |
| Co4–Re15 | 2.754 | 1 | 0.320 | 1.29 | 1.46 |
| Co3–Re47 | 2.756 | 1 | 0.321 | 1.30 | 1.46 |
| Co3–Re41 | 2.759 | 1 | 0.319 | 1.30 | 1.46 |

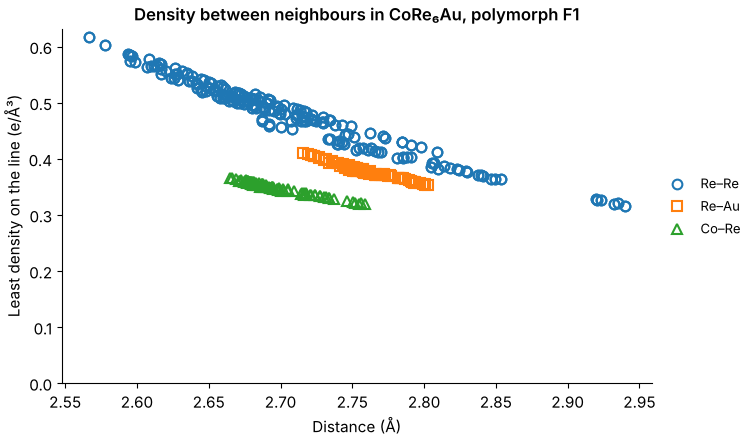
Ordering F1-41 (P1). The least electron density on the straight line between each pair of neighbours, against their distance.

This is the density in e/Å³ along the densest contact of each pair of elements, against the share of the way from the first atom to the second.

| Share | Re–Re, 2.57 Å | Re–Au, 2.72 Å | Co–Re, 2.66 Å |
| --- | --- | --- | --- |
| 0.15 | 30.1 | 23.7 | 16.8 |
| 0.20 | 10.4 | 8.4 | 6.18 |
| 0.25 | 4.83 | 3.59 | 2.29 |
| 0.30 | 2.34 | 1.58 | 1.01 |
| 0.35 | 1.27 | 0.796 | 0.573 |
| 0.40 | 0.834 | 0.511 | 0.419 |
| 0.45 | 0.663 | 0.419 | 0.371 |
| 0.50 | 0.617 | 0.417 | 0.371 |
| 0.55 | 0.662 | 0.482 | 0.417 |
| 0.60 | 0.835 | 0.655 | 0.556 |
| 0.65 | 1.27 | 1.06 | 0.909 |
| 0.70 | 2.34 | 2.02 | 1.81 |
| 0.75 | 4.83 | 4.33 | 4.02 |
| 0.80 | 10.4 | 9.68 | 9.12 |
| 0.85 | 30.1 | 23.1 | 25.6 |

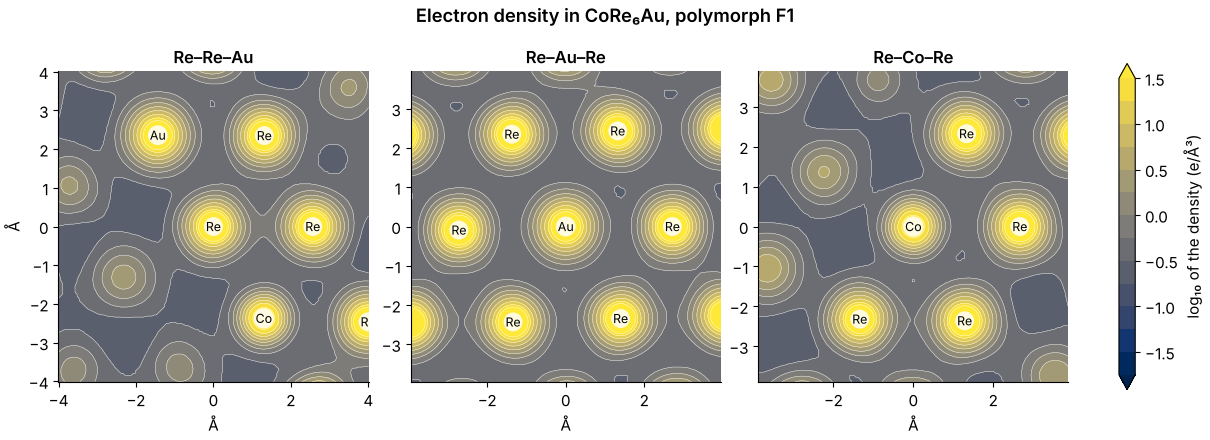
Ordering F1-41 (P1). The density of all electrons in planes through Re–Re–Au, Re–Au–Re and Re–Co–Re, with contours a quarter of a decade apart. Atoms within 0.35 Å of a plane are labelled.

The electron localisation function, ELF, is near 1 where electrons pair, 0.5 in a uniform gas, and near 0 between closed shells. It was found from the smooth valence orbitals, as the mean of the two spins', on a grid of 64×64×70 points, so it is only qualitative near a nucleus, and means nothing inside the cores. These are its values along the same lines.

| Share | Re–Re | Re–Au | Co–Re |
| --- | --- | --- | --- |
| 0.25 | 0.72 | 0.62 | 0.34 |
| 0.30 | 0.55 | 0.37 | 0.23 |
| 0.35 | 0.40 | 0.20 | 0.21 |
| 0.40 | 0.38 | 0.18 | 0.27 |
| 0.45 | 0.43 | 0.24 | 0.35 |
| 0.50 | 0.47 | 0.33 | 0.34 |
| 0.55 | 0.43 | 0.35 | 0.27 |
| 0.60 | 0.37 | 0.33 | 0.22 |
| 0.65 | 0.40 | 0.35 | 0.27 |
| 0.70 | 0.55 | 0.44 | 0.45 |
| 0.75 | 0.72 | 0.55 | 0.67 |

| Pair | Mean ELF where the density is least |
| --- | --- |
| Re–Re | 0.42 |
| Re–Au | 0.28 |
| Co–Re | 0.36 |

Its maxima above 0.6 that lie over 0.45 Å from every nucleus mark bonding pairs, lone pairs, or the closed outer shell of an anion or a cation. One this close to a heavy atom can lie inside its core. In a void with almost no density the function is unreliable. This is the highest beside each site.

| Nearest site | ELF | Fractional position | Distance (Å) | Next nearest | Its distance (Å) |
| --- | --- | --- | --- | --- | --- |
| Au1 | 0.64 | 0.094 0.375 0.457 | 0.48 | Re13 | 2.32 |
| Au3 | 0.64 | 0.094 0.375 0.900 | 0.49 | Re23 | 2.31 |
| Au4 | 0.64 | 0.766 0.297 0.543 | 0.49 | Re18 | 2.31 |
| Au5 | 0.63 | 0.531 0.500 0.100 | 0.50 | Re20 | 2.29 |
| Au2 | 0.63 | 0.000 0.031 0.100 | 0.49 | Re8 | 2.30 |
| Au6 | 0.63 | 0.609 0.828 0.886 | 0.50 | Re35 | 2.30 |
| Au8 | 0.63 | 0.375 0.094 0.900 | 0.51 | Re47 | 2.28 |
| Au7 | 0.63 | 0.312 0.844 0.086 | 0.47 | Re21 | 2.34 |

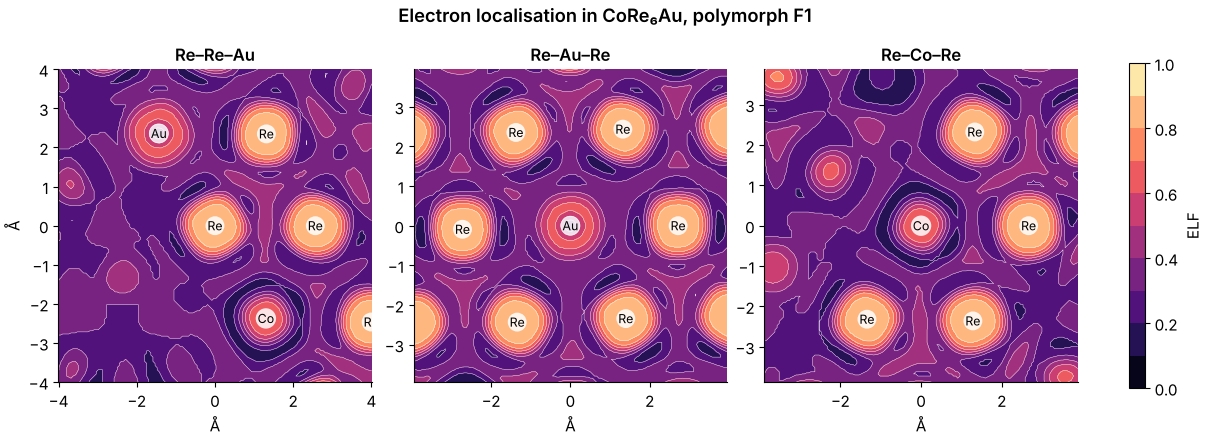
Ordering F1-41 (P1). The electron localisation function of the valence electrons in planes through Re–Re–Au, Re–Au–Re and Re–Co–Re. Atoms within 0.35 Å of a plane are labelled, and values inside their cores mean nothing. Any specks or ragged edges where the density is low are numerical noise.

VASP averages an electron's electrostatic energy in the smooth density over a small sphere round each nucleus. Between atoms of one element, a lower energy tends to bind the core electrons more tightly. It isn't a core level, which also feels exchange and correlation, and the true shape of the atom's own shells inside its sphere. So calculated core levels can split by more or less. These are VASP's values in eV, with the atoms in order of atomic number.

```
 average (electrostatic) potential at core
       1 -83.2462       2 -83.2362       3 -83.2584       4 -83.2403       5 -83.2506
       6 -83.2640       7 -83.2535       8 -83.2318       9 -92.2034      10 -92.2267
      11 -92.3223      12 -92.2272      13 -92.1925      14 -92.2459      15 -92.2899
      16 -92.3172      17 -92.3183      18 -92.2972      19 -92.3177      20 -92.4014
      21 -92.2275      22 -92.1628      23 -92.1965      24 -92.2614      25 -92.2556
      26 -92.1889      27 -92.3504      28 -92.2539      29 -92.3123      30 -92.2505
      31 -92.3119      32 -92.3275      33 -92.1520      34 -92.2734      35 -92.1927
      36 -92.2149      37 -92.2498      38 -92.1936      39 -92.3750      40 -92.2943
      41 -92.3101      42 -92.2598      43 -92.2370      44 -92.3170      45 -92.1634
      46 -92.1959      47 -92.1797      48 -92.1826      49 -92.1642      50 -92.1245
      51 -92.2681      52 -92.2297      53 -92.1866      54 -92.3176      55 -92.2302
      56 -92.2481      57 -89.2332      58 -89.1836      59 -89.2389      60 -89.1874
      61 -89.1988      62 -89.2436      63 -89.2116      64 -89.1599
```

| Site | Energy at the core (eV) | Below the element's mean (eV) | Madelung potential of the Bader charges (V) |
| --- | --- | --- | --- |
| Co1 | -83.246 | 0.00 | +2.69 |
| Co2 | -83.236 | -0.01 | +3.12 |
| Co3 | -83.258 | +0.01 | +2.14 |
| Co4 | -83.240 | -0.01 | +2.18 |
| Co5 | -83.251 | 0.00 | +3.03 |
| Co6 | -83.264 | +0.02 | +2.71 |
| Co7 | -83.254 | +0.01 | +2.77 |
| Co8 | -83.232 | -0.02 | +2.75 |
| Re1 | -92.203 | -0.05 | -0.04 |
| Re2 | -92.227 | -0.02 | -1.14 |
| Re3 | -92.322 | +0.07 | -2.57 |
| Re4 | -92.227 | -0.02 | -1.11 |
| Re5 | -92.192 | -0.06 | +0.08 |
| Re6 | -92.246 | 0.00 | -1.20 |
| Re7 | -92.290 | +0.04 | -2.63 |
| Re8 | -92.317 | +0.07 | -2.75 |
| Re9 | -92.318 | +0.07 | -2.61 |
| Re10 | -92.297 | +0.05 | -2.51 |
| Re11 | -92.318 | +0.07 | -2.56 |
| Re12 | -92.401 | +0.15 | -4.05 |
| Re13 | -92.228 | -0.02 | -1.00 |
| Re14 | -92.163 | -0.09 | +0.09 |
| Re15 | -92.197 | -0.05 | +0.02 |
| Re16 | -92.261 | +0.01 | -1.23 |
| Re17 | -92.256 | +0.01 | -1.33 |
| Re18 | -92.189 | -0.06 | +0.11 |
| Re19 | -92.350 | +0.10 | -2.75 |
| Re20 | -92.254 | 0.00 | -1.26 |
| Re21 | -92.312 | +0.06 | -2.53 |
| Re22 | -92.251 | 0.00 | -1.37 |
| Re23 | -92.312 | +0.06 | -2.65 |
| Re24 | -92.328 | +0.08 | -2.66 |
| Re25 | -92.152 | -0.10 | +1.13 |
| Re26 | -92.273 | +0.02 | -1.31 |
| Re27 | -92.193 | -0.06 | -0.01 |
| Re28 | -92.215 | -0.04 | +0.01 |
| Re29 | -92.250 | 0.00 | -1.14 |
| Re30 | -92.194 | -0.06 | +0.04 |
| Re31 | -92.375 | +0.12 | -3.97 |
| Re32 | -92.294 | +0.04 | -2.47 |
| Re33 | -92.310 | +0.06 | -2.67 |
| Re34 | -92.260 | +0.01 | -1.35 |
| Re35 | -92.237 | -0.01 | -1.25 |
| Re36 | -92.317 | +0.07 | -2.77 |
| Re37 | -92.163 | -0.09 | +0.12 |
| Re38 | -92.196 | -0.05 | +0.06 |
| Re39 | -92.180 | -0.07 | +0.06 |
| Re40 | -92.183 | -0.07 | +0.01 |
| Re41 | -92.164 | -0.09 | +0.08 |
| Re42 | -92.124 | -0.13 | +1.23 |
| Re43 | -92.268 | +0.02 | -1.47 |
| Re44 | -92.230 | -0.02 | -1.27 |
| Re45 | -92.187 | -0.06 | -0.12 |
| Re46 | -92.318 | +0.07 | -2.53 |
| Re47 | -92.230 | -0.02 | -1.31 |
| Re48 | -92.248 | 0.00 | -1.38 |
| Au1 | -89.233 | +0.03 | +6.31 |
| Au2 | -89.184 | -0.02 | +5.29 |
| Au3 | -89.239 | +0.03 | +5.29 |
| Au4 | -89.187 | -0.02 | +6.36 |
| Au5 | -89.199 | -0.01 | +5.66 |
| Au6 | -89.244 | +0.04 | +5.62 |
| Au7 | -89.212 | 0.00 | +5.54 |
| Au8 | -89.160 | -0.05 | +5.56 |

The Madelung potentials are Ewald sums over point charges at the other nuclei. A higher one binds electrons more tightly, but it leaves out the atom's own charge and the shapes of its neighbours, so it need not follow small shifts. Their energy, E = ½ Σ qV, is -0.43 eV per atom with the Bader charges.

### Means over the orderings

The weights are scaled to add to one: 0.544, 0.302 and 0.153. The spread is the weighted standard deviation.

| Element | Bader charge (e) | Spread between orderings (e) | Volume (Å³) |
| --- | --- | --- | --- |
| Co | -0.155 | 0.002 | 10.86 |
| Re | +0.170 | 0.000 | 14.36 |
| Au | -0.863 | 0.000 | 16.37 |

| Pair | Distance (Å) | Least density (e/Å³) | Orderings that have it |
| --- | --- | --- | --- |
| Re–Re | 2.706 | 0.481 | F1-5 (P-1), F1-1 (Pmmn) and F1-41 (P1) |
| Re–Au | 2.763 | 0.376 | F1-5 (P-1), F1-1 (Pmmn) and F1-41 (P1) |
| Co–Re | 2.693 | 0.350 | F1-5 (P-1), F1-1 (Pmmn) and F1-41 (P1) |

## Vibrations at the zone centre, in DFT: polymorph F1 of CoRe6Au

Polymorph F1 of CoRe6Au has several orderings, and each that is calculated stands for those nearest to it. At 300 K, ordering F1-5 (P-1) stands for 52%, ordering F1-1 (Pmmn) stands for 29% and ordering F1-41 (P1) stands for 15% of the polymorph. Orderings that stand for the other 4% weren't taken further.

### Ordering F1-5 (P-1)

#### The relaxed cell

Frequencies are curvatures of the energy at its minimum, and a low one moves a lot with a small error in the structure. So the cell and the atoms were relaxed again with the settings that give the forces: r²SCAN+rVV10 in our DFT code, with projector-augmented waves up to 500 eV and a mesh of 4×4×4 k-points through Γ. All the runs here are without spin polarisation or spin–orbit coupling, so what follows holds for the unpolarised crystal only. Our DFT code's steps follow, between which the energy can also shift slightly as the basis follows the cell. The aim was forces under 0.004 eV/Å and stresses under 0.01 GPa.

| Step | Energy above the lowest (meV/atom) | Largest force component (eV/Å) | Pressure (GPa) |
| --- | --- | --- | --- |
| 1 | 0.026 | 0.0389 | -0.252 |
| 2 | 0.000 | 0.0064 | 0.009 |
| 3 | 0.000 | 0.0025 | 0.001 |
| 4 | 0.003 | 0.0025 | 0.001 |

The volume went from 14.165 to 14.155 Å³ per atom. The total energy at rest is -10444.8428 eV per atom, which compares only with runs of the same build and settings. The space group is P-1 and the point group -1. The primitive cell that it returned, averaged over that symmetry, has these vectors, as rows in Å. They fix the Cartesian axes x, y and z of every tensor below:

```
10.3219  -0.0015  -0.0002
-4.5547   9.2678  -0.0002
-2.8642  -4.6254   9.4712
```

| Atom | Fractional coordinates in the primitive cell |
| --- | --- |
| Co1 | 0.14595 0.02076 0.91699 |
| Co2 | 0.64525 0.52105 0.41684 |
| Co3 | 0.10402 0.72881 0.58304 |
| Co4 | 0.89598 0.27119 0.41696 |
| Co5 | 0.85405 0.97924 0.08301 |
| Co6 | 0.35475 0.47895 0.58316 |
| Co7 | 0.60351 0.22968 0.58266 |
| Co8 | 0.39649 0.77032 0.41734 |
| Re1 | 0.10534 0.22514 0.08764 |
| Re2 | 0.65336 0.52824 0.17675 |
| Re3 | 0.39381 0.26941 0.17194 |
| Re4 | 0.10708 0.22722 0.83002 |
| Re5 | 0.34664 0.47176 0.82325 |
| Re6 | 0.38702 0.26183 0.90805 |
| Re7 | 0.10642 0.23763 0.58543 |
| Re8 | 0.15102 0.02010 0.67031 |
| Re9 | 0.39465 0.26910 0.66519 |
| Re10 | 0.60535 0.73090 0.33481 |
| Re11 | 0.35451 0.47901 0.33837 |
| Re12 | 0.39930 0.27470 0.41677 |
| Re13 | 0.35396 0.98554 0.08907 |
| Re14 | 0.90294 0.27167 0.17377 |
| Re15 | 0.65121 0.02249 0.17318 |
| Re16 | 0.34879 0.97751 0.82682 |
| Re17 | 0.59596 0.22025 0.82381 |
| Re18 | 0.64604 0.01446 0.91093 |
| Re19 | 0.35751 0.97660 0.58506 |
| Re20 | 0.39630 0.76999 0.66251 |
| Re21 | 0.63744 0.01603 0.66368 |
| Re22 | 0.85899 0.48232 0.33832 |
| Re23 | 0.60370 0.23001 0.33749 |
| Re24 | 0.64249 0.02340 0.41494 |
| Re25 | 0.61298 0.73817 0.09195 |
| Re26 | 0.14630 0.02681 0.16598 |
| Re27 | 0.89292 0.77278 0.16998 |
| Re28 | 0.60619 0.73059 0.82806 |
| Re29 | 0.85370 0.97319 0.83402 |
| Re30 | 0.89466 0.77486 0.91236 |
| Re31 | 0.60070 0.72530 0.58323 |
| Re32 | 0.64549 0.52099 0.66163 |
| Re33 | 0.89489 0.76527 0.66636 |
| Re34 | 0.10511 0.23473 0.33364 |
| Re35 | 0.84898 0.97990 0.32969 |
| Re36 | 0.89358 0.76237 0.41457 |
| Re37 | 0.85984 0.48405 0.09427 |
| Re38 | 0.40404 0.77975 0.17619 |
| Re39 | 0.14741 0.52091 0.17640 |
| Re40 | 0.85259 0.47909 0.82360 |
| Re41 | 0.09706 0.72833 0.82623 |
| Re42 | 0.14016 0.51595 0.90573 |
| Re43 | 0.85337 0.47934 0.58211 |
| Re44 | 0.89553 0.27687 0.66270 |
| Re45 | 0.14101 0.51768 0.66168 |
| Re46 | 0.36256 0.98397 0.33632 |
| Re47 | 0.10447 0.72313 0.33730 |
| Re48 | 0.14663 0.52066 0.41789 |
| Au1 | 0.35396 0.47998 0.08211 |
| Au2 | 0.85475 0.97965 0.58328 |
| Au3 | 0.60444 0.22859 0.08208 |
| Au4 | 0.39556 0.77141 0.91792 |
| Au5 | 0.64604 0.52002 0.91789 |
| Au6 | 0.14525 0.02035 0.41672 |
| Au7 | 0.10389 0.72842 0.08283 |
| Au8 | 0.89611 0.27158 0.91717 |

On the 4×4×4 k-mesh, r²SCAN+rVV10 gives this structure no gap. The levels are filled as a metal's, with a Gaussian smearing of 0.1 eV, and the frequencies can depend on both that width and the mesh. The response to an electric field wasn't calculated, as that is done here only for gaps above 0.3 eV.

#### Displaced cells and force constants

Each atom that symmetry doesn't relate to an earlier one was moved by 0.015 Å, in as many directions as its site's symmetry needs, and in both senses unless symmetry turns one into the other. That takes 192 cells, where there would be 384 without symmetry. Our DFT code returned these energies in eV (at zero smearing) and forces along x, y and z in eV/Å, with the shifts in Å:

```
at rest; energy -668469.938397
Co1 0.00003 0.00105 -0.00086
Co2 -0.00077 0.00107 -0.00129
Co3 0.00046 -0.00087 0.00164
Co4 -0.00046 0.00087 -0.00164
Co5 -0.00003 -0.00105 0.00086
Co6 0.00077 -0.00107 0.00129
Co7 0.00082 -0.00011 0.00147
Co8 -0.00082 0.00011 -0.00147
Re1 0.00051 -0.00020 -0.00015
Re2 0.00021 -0.00054 0.00022
Re3 -0.00003 -0.00082 0.00076
Re4 -0.00040 0.00032 -0.00065
Re5 -0.00021 0.00054 -0.00022
Re6 -0.00008 -0.00039 0.00065
Re7 -0.00090 0.00026 -0.00062
Re8 0.00016 0.00031 0.00058
Re9 -0.00029 -0.00053 0.00061
Re10 0.00029 0.00053 -0.00061
Re11 -0.00041 -0.00038 -0.00094
Re12 0.00051 -0.00018 0.00072
Re13 -0.00139 0.00083 -0.00053
Re14 0.00027 -0.00083 0.00078
Re15 -0.00003 0.00009 0.00113
Re16 0.00003 -0.00009 -0.00113
Re17 -0.00006 0.00051 -0.00098
Re18 0.00139 -0.00083 0.00053
Re19 -0.00065 -0.00010 0.00007
Re20 0.00045 0.00050 0.00092
Re21 0.00025 -0.00014 0.00055
Re22 0.00045 0.00025 -0.00066
Re23 -0.00045 -0.00050 -0.00092
Re24 0.00065 0.00010 -0.00007
Re25 0.00008 0.00039 -0.00065
Re26 -0.00008 0.00040 0.00017
Re27 0.00040 -0.00032 0.00065
Re28 0.00003 0.00082 -0.00076
Re29 0.00008 -0.00040 -0.00017
Re30 -0.00051 0.00020 0.00015
Re31 -0.00051 0.00018 -0.00072
Re32 0.00041 0.00038 0.00094
Re33 -0.00058 -0.00136 0.00062
Re34 0.00058 0.00136 -0.00062
Re35 -0.00016 -0.00031 -0.00058
Re36 0.00090 -0.00026 0.00062
Re37 -0.00023 0.00043 -0.00078
Re38 0.00006 -0.00051 0.00098
Re39 0.00035 -0.00014 0.00059
Re40 -0.00035 0.00014 -0.00059
Re41 -0.00027 0.00083 -0.00078
Re42 0.00023 -0.00043 0.00078
Re43 -0.00074 -0.00045 0.00051
Re44 0.00012 -0.00016 0.00072
Re45 -0.00045 -0.00025 0.00066
Re46 -0.00025 0.00014 -0.00055
Re47 -0.00012 0.00016 -0.00072
Re48 0.00074 0.00045 -0.00051
Au1 0.00116 0.00013 0.00052
Au2 0.00247 -0.00028 -0.00008
Au3 0.00033 0.00023 0.00045
Au4 -0.00033 -0.00023 -0.00045
Au5 -0.00116 -0.00013 -0.00052
Au6 -0.00247 0.00028 0.00008
Au7 0.00110 0.00018 0.00021
Au8 -0.00110 -0.00018 -0.00021

Co1 moved by 0.01500 0.00000 0.00000; energy -668469.937257
Co1 -0.15312 -0.02136 0.00109
Co2 -0.00134 0.00213 0.00045
Co3 -0.00014 -0.00244 0.00052
Co4 0.00044 0.00068 -0.00192
Co5 0.00184 -0.00070 -0.00054
Co6 0.00131 -0.00109 0.00120
Co7 0.00143 -0.00028 0.00159
Co8 0.00010 -0.00061 -0.00166
Re1 0.01380 -0.00168 -0.01552
Re2 0.00038 -0.00085 0.00037
Re3 0.00379 0.00150 0.00694
Re4 0.00322 -0.00921 0.00603
Re5 0.00002 0.00061 -0.00058
Re6 0.01016 0.01360 -0.00351
Re7 0.00000 0.00009 -0.00029
Re8 0.00551 0.00570 -0.00457
Re9 0.00098 -0.00030 -0.00063
Re10 0.00011 0.00031 -0.00056
Re11 0.00108 -0.00040 -0.00054
Re12 0.00141 -0.00114 0.00069
Re13 0.01381 -0.00273 0.01664
Re14 0.00133 -0.00056 0.00075
Re15 0.00008 0.00076 0.00082
Re16 0.02741 0.00795 -0.01187
Re17 0.00058 0.00045 -0.00074
Re18 0.00403 0.00041 0.00073
Re19 0.00075 -0.00016 0.00060
Re20 0.00200 -0.00170 -0.00099
Re21 -0.00002 -0.00125 0.00228
Re22 0.00082 0.00030 -0.00054
Re23 0.00012 -0.00110 -0.00085
Re24 0.00016 -0.00008 -0.00055
Re25 -0.00058 -0.00001 0.00009
Re26 0.00451 0.00232 -0.00605
Re27 0.00045 -0.00006 0.00058
Re28 0.00107 0.00050 -0.00076
Re29 0.02626 0.00711 0.00848
Re30 0.00967 0.01366 0.00323
Re31 0.00065 -0.00050 -0.00122
Re32 0.00165 0.00083 0.00162
Re33 0.00391 0.00348 0.00579
Re34 0.00102 0.00058 -0.00071
Re35 -0.00014 -0.00066 -0.00024
Re36 0.00087 0.00000 0.00033
Re37 -0.00125 0.00056 -0.00126
Re38 0.00105 -0.00343 0.00172
Re39 0.00106 -0.00282 0.00037
Re40 -0.00015 0.00001 -0.00044
Re41 0.00353 -0.00837 -0.00735
Re42 0.00041 -0.00292 0.00054
Re43 0.00067 -0.00145 0.00052
Re44 -0.00080 0.00045 0.00161
Re45 -0.00051 0.00023 -0.00046
Re46 0.00051 0.00051 -0.00140
Re47 -0.00021 -0.00023 -0.00046
Re48 -0.00009 0.00051 -0.00098
Au1 0.00035 -0.00115 0.00055
Au2 0.00227 -0.00171 0.00163
Au3 0.00291 0.00054 0.00219
Au4 0.00063 0.00014 -0.00048
Au5 0.00058 0.00415 -0.00053
Au6 -0.00246 0.00179 -0.00190
Au7 0.00044 -0.00082 0.00021
Au8 -0.00031 -0.00013 -0.00005

Co1 moved by -0.01500 0.00000 0.00000; energy -668469.937238
Co1 0.15327 0.02353 -0.00228
Co2 -0.00018 0.00001 -0.00304
Co3 0.00107 0.00068 0.00278
Co4 -0.00135 0.00106 -0.00137
Co5 -0.00197 -0.00139 0.00229
Co6 0.00023 -0.00105 0.00139
Co7 0.00023 0.00005 0.00137
Co8 -0.00175 0.00084 -0.00129
Re1 -0.01395 0.00183 0.01584
Re2 0.00006 -0.00018 0.00010
Re3 -0.00373 -0.00304 -0.00531
Re4 -0.00475 0.01025 -0.00733
Re5 -0.00044 0.00044 0.00019
Re6 -0.00997 -0.01380 0.00472
Re7 -0.00181 0.00037 -0.00094
Re8 -0.00518 -0.00509 0.00564
Re9 -0.00157 -0.00076 0.00189
Re10 0.00048 0.00077 -0.00067
Re11 -0.00191 -0.00034 -0.00132
Re12 -0.00039 0.00077 0.00070
Re13 -0.01545 0.00377 -0.01711
Re14 -0.00080 -0.00108 0.00085
Re15 -0.00013 -0.00060 0.00145
Re16 -0.02479 -0.00822 0.00874
Re17 -0.00055 0.00054 -0.00128
Re18 -0.00126 -0.00207 0.00037
Re19 -0.00195 -0.00002 -0.00049
Re20 -0.00100 0.00262 0.00278
Re21 0.00039 0.00103 -0.00124
Re22 0.00010 0.00019 -0.00078
Re23 -0.00097 0.00011 -0.00099
Re24 0.00114 0.00027 0.00040
Re25 0.00072 0.00082 -0.00137
Re26 -0.00476 -0.00160 0.00645
Re27 0.00034 -0.00063 0.00077
Re28 -0.00116 0.00119 -0.00082
Re29 -0.02868 -0.00794 -0.00947
Re30 -0.01110 -0.01384 -0.00294
Re31 -0.00173 0.00087 -0.00023
Re32 -0.00080 -0.00009 0.00026
Re33 -0.00509 -0.00626 -0.00469
Re34 0.00010 0.00215 -0.00055
Re35 -0.00020 0.00007 -0.00093
Re36 0.00092 -0.00051 0.00085
Re37 0.00080 0.00027 -0.00029
Re38 -0.00093 0.00233 0.00027
Re39 -0.00038 0.00265 0.00084
Re40 -0.00057 0.00028 -0.00071
Re41 -0.00339 0.00970 0.00575
Re42 0.00006 0.00204 0.00102
Re43 -0.00212 0.00059 0.00052
Re44 0.00104 -0.00083 -0.00017
Re45 -0.00039 -0.00069 0.00175
Re46 -0.00102 -0.00027 0.00031
Re47 -0.00003 0.00054 -0.00099
Re48 0.00157 0.00039 -0.00005
Au1 0.00199 0.00143 0.00048
Au2 0.00267 0.00119 -0.00184
Au3 -0.00215 -0.00007 -0.00123
Au4 -0.00128 -0.00059 -0.00041
Au5 -0.00292 -0.00441 -0.00048
Au6 -0.00250 -0.00123 0.00205
Au7 0.00176 0.00115 0.00020
Au8 -0.00188 -0.00023 -0.00038

Co1 moved by -0.00662 0.01346 0.00000; energy -668469.937234
Co1 0.04745 -0.14702 0.00349
Co2 0.00077 0.00112 0.00098
Co3 -0.00079 -0.00231 0.00276
Co4 -0.00132 0.00135 -0.00128
Co5 -0.00057 -0.00190 0.00057
Co6 0.00053 -0.00060 0.00132
Co7 0.00040 0.00043 0.00132
Co8 -0.00144 0.00081 -0.00146
Re1 -0.00802 0.00928 0.01617
Re2 -0.00040 -0.00086 0.00040
Re3 0.00004 0.00373 0.00636
Re4 -0.00667 0.03055 -0.01176
Re5 -0.00060 0.00076 0.00010
Re6 0.00787 0.01567 -0.00341
Re7 -0.00172 0.00026 0.00016
Re8 0.00281 0.00795 -0.00509
Re9 -0.00046 0.00047 -0.00019
Re10 0.00016 0.00045 -0.00076
Re11 -0.00117 0.00013 -0.00092
Re12 -0.00074 0.00002 0.00026
Re13 -0.01105 0.01226 -0.01692
Re14 -0.00368 -0.00124 0.00148
Re15 -0.00251 -0.00029 0.00127
Re16 -0.00914 -0.00133 0.00518
Re17 -0.00029 0.00060 -0.00113
Re18 -0.00122 -0.00175 0.00072
Re19 -0.00180 0.00073 0.00035
Re20 0.00120 0.00055 0.00198
Re21 0.00119 -0.00054 -0.00035
Re22 0.00010 0.00012 -0.00078
Re23 -0.00074 0.00043 -0.00066
Re24 0.00072 -0.00025 0.00028
Re25 0.00056 0.00019 -0.00148
Re26 0.00042 0.00555 -0.00756
Re27 0.00005 0.00017 0.00083
Re28 -0.00014 0.00140 -0.00013
Re29 -0.00995 -0.00153 -0.00585
Re30 0.00773 0.01558 0.00298
Re31 -0.00175 0.00066 -0.00089
Re32 0.00027 0.00141 0.00202
Re33 0.00161 0.00413 0.00485
Re34 -0.00011 0.00270 -0.00154
Re35 -0.00015 -0.00035 -0.00072
Re36 0.00123 -0.00018 0.00026
Re37 0.00042 -0.00033 -0.00033
Re38 0.00048 0.00009 0.00101
Re39 0.00066 0.00057 0.00057
Re40 -0.00098 0.00080 -0.00095
Re41 -0.00524 0.02755 0.01008
Re42 0.00081 0.00230 0.00076
Re43 -0.00172 0.00119 0.00022
Re44 -0.00087 -0.00055 -0.00128
Re45 -0.00314 0.00005 0.00264
Re46 -0.00051 0.00018 -0.00060
Re47 -0.00019 0.00060 -0.00109
Re48 0.00140 -0.00020 -0.00031
Au1 0.00024 0.00265 0.00167
Au2 0.00134 -0.00087 -0.00161
Au3 -0.00017 -0.00106 0.00034
Au4 -0.00068 0.00038 -0.00059
Au5 0.00167 0.00320 -0.00064
Au6 -0.00149 0.00085 -0.00136
Au7 0.00045 0.00254 -0.00139
Au8 -0.00112 0.00077 -0.00037

Co1 moved by 0.00662 -0.01346 0.00000; energy -668469.937255
Co1 -0.04737 0.14896 -0.00456
Co2 -0.00232 0.00103 -0.00358
Co3 0.00172 0.00055 0.00054
Co4 0.00040 0.00039 -0.00200
Co5 0.00049 -0.00019 0.00113
Co6 0.00101 -0.00153 0.00128
Co7 0.00124 -0.00067 0.00164
Co8 -0.00022 -0.00058 -0.00150
Re1 0.00793 -0.00900 -0.01588
Re2 0.00086 -0.00017 0.00007
Re3 -0.00005 -0.00522 -0.00471
Re4 0.00472 -0.02759 0.00968
Re5 0.00009 0.00042 -0.00058
Re6 -0.00765 -0.01583 0.00464
Re7 -0.00010 0.00031 -0.00143
Re8 -0.00252 -0.00729 0.00617
Re9 -0.00012 -0.00153 0.00145
Re10 0.00040 0.00062 -0.00047
Re11 0.00032 -0.00086 -0.00096
Re12 0.00176 -0.00038 0.00113
Re13 0.00937 -0.01136 0.01647
Re14 0.00412 -0.00044 0.00011
Re15 0.00253 0.00050 0.00098
Re16 0.00984 0.00069 -0.00750
Re17 0.00015 0.00043 -0.00082
Re18 0.00402 0.00007 0.00037
Re19 0.00050 -0.00100 -0.00018
Re20 -0.00036 0.00043 -0.00015
Re21 -0.00069 0.00029 0.00142
Re22 0.00083 0.00039 -0.00054
Re23 -0.00011 -0.00139 -0.00115
Re24 0.00057 0.00044 -0.00044
Re25 -0.00043 0.00059 0.00019
Re26 -0.00059 -0.00485 0.00795
Re27 0.00072 -0.00085 0.00051
Re28 0.00021 0.00030 -0.00134
Re29 0.00949 0.00119 0.00554
Re30 -0.00915 -0.01572 -0.00273
Re31 0.00079 -0.00027 -0.00056
Re32 0.00056 -0.00064 -0.00015
Re33 -0.00284 -0.00688 -0.00378
Re34 0.00125 0.00001 0.00031
Re35 -0.00018 -0.00029 -0.00043
Re36 0.00056 -0.00034 0.00092
Re37 -0.00085 0.00118 -0.00120
Re38 -0.00035 -0.00110 0.00100
Re39 0.00001 -0.00084 0.00065
Re40 0.00037 -0.00061 -0.00029
Re41 0.00587 -0.02810 -0.01255
Re42 -0.00033 -0.00319 0.00083
Re43 0.00026 -0.00220 0.00076
Re44 0.00103 0.00028 0.00268
Re45 0.00237 -0.00064 -0.00139
Re46 0.00006 0.00008 -0.00052
Re47 -0.00003 -0.00028 -0.00037
Re48 0.00008 0.00109 -0.00072
Au1 0.00207 -0.00229 -0.00060
Au2 0.00356 0.00031 0.00143
Au3 0.00086 0.00151 0.00056
Au4 0.00003 -0.00084 -0.00031
Au5 -0.00400 -0.00344 -0.00037
Au6 -0.00345 -0.00030 0.00150
Au7 0.00178 -0.00226 0.00188
Au8 -0.00106 -0.00114 -0.00004

Co1 moved by -0.00393 -0.00635 0.01301; energy -668469.937063
Co1 0.05084 0.08547 -0.15356
Co2 0.00101 0.00357 0.00246
Co3 -0.00024 0.00124 0.00264
Co4 -0.00072 0.00060 -0.00083
Co5 -0.00192 -0.00168 -0.00039
Co6 0.00049 -0.00121 0.00203
Co7 0.00079 -0.00025 0.00244
Co8 -0.00119 0.00034 -0.00040
Re1 -0.01011 0.00069 0.01200
Re2 -0.00056 -0.00127 0.00043
Re3 0.00112 0.00096 0.01591
Re4 0.00392 -0.01320 0.01096
Re5 0.00060 0.00066 -0.00049
Re6 -0.00984 -0.01654 0.00898
Re7 -0.00102 0.00013 -0.00096
Re8 -0.00958 -0.01536 0.02126
Re9 -0.00206 -0.00290 0.00120
Re10 0.00013 0.00075 -0.00089
Re11 -0.00090 -0.00075 -0.00166
Re12 0.00047 0.00016 0.00291
Re13 0.00558 -0.00842 0.01319
Re14 -0.00001 -0.00044 0.00149
Re15 0.00216 -0.00035 0.00203
Re16 -0.01252 -0.00227 0.00918
Re17 -0.00069 0.00106 -0.00115
Re18 0.00249 -0.00086 -0.00088
Re19 -0.00116 -0.00113 0.00013
Re20 -0.00004 0.00057 0.00010
Re21 -0.00041 0.00143 -0.00094
Re22 0.00079 -0.00010 -0.00103
Re23 -0.00039 -0.00086 -0.00134
Re24 0.00090 0.00009 -0.00096
Re25 0.00030 0.00069 -0.00044
Re26 -0.00685 -0.00946 0.03092
Re27 0.00085 -0.00049 0.00128
Re28 -0.00014 -0.00002 -0.00112
Re29 -0.00336 -0.00403 0.00759
Re30 -0.00899 -0.01208 0.00020
Re31 -0.00072 0.00011 -0.00017
Re32 0.00079 0.00126 -0.00001
Re33 0.00142 0.00220 0.01090
Re34 0.00088 0.00189 -0.00020
Re35 -0.00021 0.00015 -0.00090
Re36 0.00155 -0.00010 -0.00034
Re37 0.00010 0.00064 -0.00063
Re38 -0.00004 -0.00050 0.00158
Re39 -0.00093 0.00199 0.00169
Re40 -0.00113 -0.00013 -0.00047
Re41 -0.00209 -0.00395 0.00614
Re42 -0.00027 -0.00049 -0.00037
Re43 -0.00065 -0.00037 0.00076
Re44 -0.00017 -0.00013 0.00015
Re45 0.00190 -0.00040 -0.00087
Re46 0.00005 0.00000 -0.00068
Re47 0.00041 0.00022 -0.00130
Re48 0.00035 0.00085 -0.00091
Au1 0.00205 0.00113 -0.00181
Au2 0.00448 -0.00035 0.00098
Au3 0.00062 0.00148 -0.00209
Au4 -0.00042 -0.00071 0.00000
Au5 -0.00333 -0.00360 -0.00082
Au6 -0.00434 -0.00363 0.00759
Au7 0.00159 -0.00185 -0.00056
Au8 -0.00162 -0.00043 0.00002

Co1 moved by 0.00393 0.00635 -0.01301; energy -668469.937011
Co1 -0.05147 -0.08454 0.15091
Co2 -0.00254 -0.00140 -0.00499
Co3 0.00117 -0.00301 0.00062
Co4 -0.00022 0.00114 -0.00245
Co5 0.00182 -0.00043 0.00213
Co6 0.00104 -0.00093 0.00056
Co7 0.00086 0.00001 0.00051
Co8 -0.00046 -0.00012 -0.00256
Re1 0.01062 -0.00093 -0.01207
Re2 0.00094 0.00013 -0.00002
Re3 -0.00111 -0.00251 -0.01379
Re4 -0.00508 0.01437 -0.01253
Re5 -0.00103 0.00046 0.00005
Re6 0.00993 0.01615 -0.00786
Re7 -0.00078 0.00049 -0.00043
Re8 0.01089 0.01736 -0.02227
Re9 0.00154 0.00194 -0.00012
Re10 0.00042 0.00031 -0.00033
Re11 0.00008 0.00007 -0.00013
Re12 0.00054 -0.00056 -0.00130
Re13 -0.00794 0.00976 -0.01397
Re14 0.00056 -0.00125 0.00009
Re15 -0.00216 0.00056 0.00020
Re16 0.01315 0.00194 -0.01173
Re17 0.00062 -0.00001 -0.00083
Re18 0.00034 -0.00080 0.00203
Re19 0.00001 0.00098 -0.00014
Re20 0.00090 0.00045 0.00172
Re21 0.00095 -0.00171 0.00203
Re22 0.00013 0.00058 -0.00029
Re23 -0.00043 -0.00010 -0.00040
Re24 0.00043 0.00009 0.00083
Re25 -0.00012 0.00009 -0.00084
Re26 0.00596 0.00933 -0.02788
Re27 -0.00004 -0.00018 0.00004
Re28 0.00019 0.00168 -0.00038
Re29 0.00329 0.00342 -0.00783
Re30 0.00771 0.01211 0.00023
Re31 -0.00033 0.00025 -0.00139
Re32 0.00005 -0.00048 0.00193
Re33 -0.00264 -0.00502 -0.01009
Re34 0.00018 0.00075 -0.00085
Re35 -0.00010 -0.00072 -0.00023
Re36 0.00024 -0.00040 0.00155
Re37 -0.00058 0.00023 -0.00090
Re38 0.00013 -0.00052 0.00040
Re39 0.00163 -0.00219 -0.00053
Re40 0.00042 0.00039 -0.00070
Re41 0.00188 0.00559 -0.00776
Re42 0.00071 -0.00030 0.00202
Re43 -0.00082 -0.00057 0.00016
Re44 0.00042 -0.00022 0.00126
Re45 -0.00284 -0.00007 0.00219
Re46 -0.00055 0.00017 -0.00027
Re47 -0.00061 0.00012 -0.00012
Re48 0.00109 0.00007 -0.00009
Au1 0.00027 -0.00082 0.00286
Au2 0.00041 -0.00019 -0.00121
Au3 0.00010 -0.00100 0.00301
Au4 -0.00026 0.00024 -0.00092
Au5 0.00104 0.00342 -0.00021
Au6 -0.00062 0.00419 -0.00744
Au7 0.00061 0.00213 0.00100
Au8 -0.00056 0.00003 -0.00045

Co2 moved by 0.01500 0.00000 0.00000; energy -668469.937340
Co1 -0.00054 0.00250 0.00169
Co2 -0.13726 -0.03322 0.00180
Co3 0.00255 -0.00054 0.00292
Co4 -0.00009 0.00226 -0.00190
Co5 0.00050 -0.00105 0.00072
Co6 0.00218 -0.00079 -0.00010
Co7 0.00050 -0.00155 0.00100
Co8 -0.00081 0.00091 -0.00165
Re1 0.00225 -0.00137 -0.00059
Re2 0.00507 0.00721 -0.00655
Re3 0.00355 0.00464 0.00757
Re4 0.00014 -0.00008 -0.00031
Re5 0.00024 -0.00017 0.00009
Re6 -0.00013 0.00016 0.00049
Re7 -0.00170 -0.00029 -0.00034
Re8 -0.00057 -0.00006 0.00029
Re9 -0.00002 0.00023 0.00082
Re10 0.00213 -0.00713 0.00533
Re11 0.02302 0.00928 0.00553
Re12 0.01030 0.01395 0.00286
Re13 0.00012 0.00034 -0.00099
Re14 0.00071 -0.00251 -0.00137
Re15 -0.00073 0.00089 0.00036
Re16 0.00032 -0.00078 -0.00140
Re17 0.00025 0.00043 -0.00142
Re18 0.00081 -0.00102 0.00043
Re19 -0.00107 -0.00027 -0.00025
Re20 0.00157 0.00169 0.00080
Re21 0.00060 -0.00354 0.00009
Re22 0.02342 0.00999 -0.00929
Re23 0.00081 -0.00795 -0.00647
Re24 0.00206 -0.00377 0.00013
Re25 0.00165 -0.00024 -0.00051
Re26 0.00059 0.00080 0.00074
Re27 0.00161 0.00042 -0.00064
Re28 0.00086 0.00024 -0.00090
Re29 0.00135 -0.00087 -0.00019
Re30 0.00004 -0.00082 0.00011
Re31 0.01086 -0.00020 -0.01444
Re32 0.00379 0.00344 -0.00646
Re33 0.00206 0.00050 0.00701
Re34 0.00189 0.00068 -0.00040
Re35 0.00021 -0.00044 -0.00064
Re36 0.01135 0.01463 -0.00336
Re37 0.00138 -0.00035 -0.00032
Re38 -0.00053 0.00004 0.00223
Re39 0.00083 -0.00220 0.00391
Re40 0.00120 -0.00040 -0.00096
Re41 0.00105 0.00026 -0.00021
Re42 -0.00077 -0.00039 0.00058
Re43 0.00917 -0.00110 0.01462
Re44 0.00099 -0.00416 0.00171
Re45 0.00049 0.00097 0.00121
Re46 0.00037 0.00018 -0.00003
Re47 0.00085 -0.00024 -0.00097
Re48 0.00620 0.00056 -0.00061
Au1 0.00080 -0.00152 0.00219
Au2 0.00172 -0.00141 -0.00023
Au3 0.00023 -0.00124 -0.00113
Au4 0.00031 -0.00052 -0.00053
Au5 -0.00116 0.00121 -0.00259
Au6 -0.00082 0.00454 0.00007
Au7 0.00160 -0.00022 0.00044
Au8 -0.00034 -0.00048 0.00001

Co2 moved by -0.01500 0.00000 0.00000; energy -668469.937404
Co1 0.00062 -0.00038 -0.00345
Co2 0.13603 0.03514 -0.00404
Co3 -0.00156 -0.00125 0.00034
Co4 -0.00082 -0.00051 -0.00137
Co5 -0.00058 -0.00105 0.00102
Co6 -0.00072 -0.00129 0.00268
Co7 0.00118 0.00128 0.00193
Co8 -0.00085 -0.00066 -0.00129
Re1 -0.00131 0.00098 0.00031
Re2 -0.00470 -0.00825 0.00703
Re3 -0.00359 -0.00634 -0.00614
Re4 -0.00093 0.00073 -0.00099
Re5 -0.00067 0.00126 -0.00053
Re6 -0.00004 -0.00096 0.00075
Re7 -0.00011 0.00082 -0.00089
Re8 0.00092 0.00074 0.00091
Re9 -0.00060 -0.00135 0.00042
Re10 -0.00221 0.00859 -0.00653
Re11 -0.02641 -0.01006 -0.00793
Re12 -0.00966 -0.01493 -0.00144
Re13 -0.00285 0.00138 -0.00007
Re14 -0.00007 0.00080 0.00286
Re15 0.00068 -0.00069 0.00187
Re16 -0.00024 0.00057 -0.00085
Re17 -0.00038 0.00058 -0.00055
Re18 0.00195 -0.00065 0.00064
Re19 -0.00020 0.00006 0.00039
Re20 -0.00070 -0.00068 0.00107
Re21 -0.00016 0.00338 0.00101
Re22 -0.02003 -0.00954 0.00748
Re23 -0.00110 0.00671 0.00469
Re24 -0.00080 0.00397 -0.00024
Re25 -0.00153 0.00098 -0.00077
Re26 -0.00074 -0.00001 -0.00040
Re27 -0.00082 -0.00104 0.00197
Re28 -0.00086 0.00144 -0.00061
Re29 -0.00119 0.00008 -0.00015
Re30 -0.00107 0.00123 0.00013
Re31 -0.01307 0.00116 0.01359
Re32 -0.00304 -0.00267 0.00824
Re33 -0.00319 -0.00314 -0.00582
Re34 -0.00086 0.00204 -0.00089
Re35 -0.00048 -0.00017 -0.00046
Re36 -0.00923 -0.01452 0.00457
Re37 -0.00176 0.00120 -0.00125
Re38 0.00065 -0.00109 -0.00028
Re39 -0.00027 0.00197 -0.00286
Re40 -0.00189 0.00066 -0.00024
Re41 -0.00153 0.00140 -0.00137
Re42 0.00123 -0.00047 0.00098
Re43 -0.00955 -0.00037 -0.01311
Re44 -0.00071 0.00370 -0.00025
Re45 -0.00134 -0.00149 0.00012
Re46 -0.00085 0.00011 -0.00099
Re47 -0.00093 0.00056 -0.00050
Re48 -0.00475 0.00036 -0.00037
Au1 0.00152 0.00181 -0.00120
Au2 0.00321 0.00088 0.00005
Au3 0.00046 0.00165 0.00200
Au4 -0.00096 0.00006 -0.00039
Au5 -0.00118 -0.00146 0.00152
Au6 -0.00411 -0.00395 0.00012
Au7 0.00060 0.00060 -0.00001
Au8 -0.00186 0.00012 -0.00041

Co2 moved by -0.00662 0.01346 0.00000; energy -668469.937406
Co1 0.00124 0.00093 0.00109
Co2 0.02899 -0.13801 0.00193
Co3 -0.00013 -0.00198 0.00209
Co4 0.00022 0.00099 -0.00148
Co5 -0.00030 -0.00058 0.00101
Co6 0.00034 -0.00149 0.00069
Co7 0.00038 0.00203 0.00019
Co8 0.00023 0.00077 -0.00116
Re1 -0.00141 0.00086 -0.00027
Re2 0.00430 0.00640 -0.00787
Re3 0.00372 0.00577 0.00704
Re4 -0.00094 0.00068 -0.00075
Re5 -0.00049 0.00102 -0.00040
Re6 0.00038 -0.00039 0.00031
Re7 -0.00073 -0.00007 -0.00099
Re8 -0.00001 0.00042 0.00070
Re9 -0.00017 -0.00057 0.00077
Re10 -0.00283 0.02938 -0.00977
Re11 -0.00830 -0.00275 -0.00563
Re12 0.00951 0.01588 0.00363
Re13 -0.00302 0.00219 -0.00079
Re14 0.00142 -0.00119 0.00135
Re15 -0.00167 -0.00045 0.00344
Re16 -0.00033 0.00018 -0.00083
Re17 -0.00067 0.00046 -0.00067
Re18 0.00164 -0.00139 0.00053
Re19 -0.00077 -0.00083 0.00045
Re20 -0.00409 -0.00028 0.00145
Re21 0.00139 0.00115 0.00086
Re22 -0.00534 -0.00208 0.00477
Re23 -0.00262 0.02402 0.00819
Re24 -0.00004 0.00486 0.00022
Re25 -0.00143 0.00081 0.00009
Re26 0.00029 0.00158 0.00099
Re27 0.00060 0.00017 -0.00019
Re28 -0.00074 0.00155 -0.00144
Re29 -0.00091 0.00047 -0.00014
Re30 -0.00169 0.00010 -0.00009
Re31 -0.00723 0.00844 0.01394
Re32 0.00120 0.00405 -0.00695
Re33 0.00081 0.00284 0.00750
Re34 -0.00004 0.00205 -0.00048
Re35 -0.00121 0.00008 -0.00040
Re36 0.00983 0.01526 -0.00243
Re37 -0.00120 0.00164 -0.00015
Re38 -0.00241 -0.00051 -0.00273
Re39 0.00135 -0.00059 -0.00067
Re40 -0.00122 0.00088 -0.00130
Re41 -0.00164 0.00181 -0.00121
Re42 0.00093 -0.00123 0.00091
Re43 -0.00529 0.00674 -0.01259
Re44 0.00080 0.00098 0.00008
Re45 -0.00444 -0.00114 0.00017
Re46 -0.00130 0.00089 -0.00043
Re47 -0.00055 0.00059 -0.00132
Re48 -0.00376 0.00057 -0.00050
Au1 0.00006 -0.00056 -0.00105
Au2 0.00167 0.00225 0.00148
Au3 -0.00089 -0.00071 0.00193
Au4 -0.00076 0.00035 -0.00050
Au5 0.00009 0.00067 -0.00241
Au6 0.00032 0.00338 -0.00003
Au7 0.00046 0.00042 0.00008
Au8 -0.00162 0.00022 -0.00025

Co2 moved by 0.00662 -0.01346 0.00000; energy -668469.937321
Co1 -0.00118 0.00118 -0.00287
Co2 -0.03015 0.14001 -0.00403
Co3 0.00107 0.00022 0.00117
Co4 -0.00114 0.00074 -0.00179
Co5 0.00022 -0.00150 0.00073
Co6 0.00118 -0.00063 0.00188
Co7 0.00135 -0.00231 0.00276
Co8 -0.00188 -0.00052 -0.00177
Re1 0.00247 -0.00123 -0.00002
Re2 -0.00390 -0.00749 0.00830
Re3 -0.00389 -0.00741 -0.00560
Re4 0.00011 -0.00004 -0.00056
Re5 0.00006 0.00002 -0.00003
Re6 -0.00055 -0.00040 0.00093
Re7 -0.00108 0.00060 -0.00025
Re8 0.00037 0.00026 0.00050
Re9 -0.00046 -0.00055 0.00048
Re10 0.00224 -0.02607 0.00797
Re11 0.00685 0.00236 0.00376
Re12 -0.00896 -0.01680 -0.00222
Re13 0.00031 -0.00060 -0.00027
Re14 -0.00092 -0.00049 0.00021
Re15 0.00172 0.00055 -0.00129
Re16 0.00042 -0.00033 -0.00143
Re17 0.00058 0.00055 -0.00131
Re18 0.00112 -0.00028 0.00055
Re19 -0.00050 0.00060 -0.00029
Re20 0.00486 0.00129 0.00039
Re21 -0.00094 -0.00140 0.00026
Re22 0.00679 0.00219 -0.00603
Re23 0.00286 -0.02722 -0.01056
Re24 0.00132 -0.00467 -0.00035
Re25 0.00155 0.00005 -0.00140
Re26 -0.00046 -0.00078 -0.00067
Re27 0.00018 -0.00081 0.00155
Re28 0.00076 0.00012 -0.00008
Re29 0.00103 -0.00123 -0.00020
Re30 0.00066 0.00031 0.00033
Re31 0.00509 -0.00734 -0.01482
Re32 -0.00040 -0.00331 0.00870
Re33 -0.00199 -0.00543 -0.00630
Re34 0.00122 0.00067 -0.00069
Re35 0.00083 -0.00058 -0.00079
Re36 -0.00766 -0.01520 0.00361
Re37 0.00074 -0.00086 -0.00142
Re38 0.00244 -0.00043 0.00460
Re39 -0.00066 0.00033 0.00182
Re40 0.00056 -0.00063 0.00010
Re41 0.00113 -0.00016 -0.00038
Re42 -0.00048 0.00036 0.00065
Re43 0.00489 -0.00841 0.01412
Re44 -0.00056 -0.00133 0.00139
Re45 0.00370 0.00063 0.00114
Re46 0.00090 -0.00072 -0.00070
Re47 0.00033 -0.00029 -0.00004
Re48 0.00525 0.00034 -0.00047
Au1 0.00223 0.00082 0.00206
Au2 0.00321 -0.00272 -0.00161
Au3 0.00160 0.00116 -0.00107
Au4 0.00011 -0.00081 -0.00039
Au5 -0.00243 -0.00093 0.00136
Au6 -0.00528 -0.00283 0.00022
Au7 0.00172 -0.00004 0.00035
Au8 -0.00057 -0.00058 -0.00018

Co2 moved by -0.00393 -0.00635 0.01301; energy -668469.936881
Co1 0.00126 0.00339 0.00264
Co2 0.05172 0.08626 -0.17466
Co3 0.00144 0.00053 -0.00081
Co4 -0.00095 0.00014 -0.00060
Co5 -0.00026 -0.00128 0.00157
Co6 -0.00094 -0.00216 0.00099
Co7 0.00090 -0.00219 0.00092
Co8 -0.00102 -0.00065 -0.00029
Re1 0.00020 -0.00024 0.00081
Re2 -0.01213 -0.02119 0.02696
Re3 0.00477 0.00636 0.01455
Re4 -0.00077 -0.00003 -0.00100
Re5 -0.00030 0.00137 -0.00044
Re6 -0.00011 0.00002 -0.00034
Re7 -0.00032 0.00086 -0.00079
Re8 -0.00038 -0.00053 0.00059
Re9 -0.00024 -0.00078 0.00079
Re10 0.00342 -0.01388 0.01055
Re11 -0.00334 -0.00369 0.00699
Re12 -0.00858 -0.01463 0.00089
Re13 -0.00118 0.00027 0.00048
Re14 0.00038 -0.00053 -0.00009
Re15 0.00231 -0.00001 -0.00084
Re16 0.00025 -0.00039 -0.00134
Re17 0.00065 0.00073 -0.00099
Re18 0.00130 -0.00053 0.00002
Re19 -0.00047 0.00039 -0.00005
Re20 0.00004 0.00041 0.00114
Re21 -0.00080 0.00237 0.00110
Re22 -0.01307 -0.00371 0.00946
Re23 -0.00228 -0.00289 0.00650
Re24 0.00003 0.00047 -0.00214
Re25 -0.00013 0.00016 -0.00063
Re26 -0.00010 0.00053 -0.00073
Re27 -0.00128 -0.00181 0.00151
Re28 -0.00096 0.00090 0.00011
Re29 -0.00010 0.00038 -0.00071
Re30 0.00000 0.00030 0.00254
Re31 -0.01323 0.00251 0.01371
Re32 -0.00706 -0.01200 0.03585
Re33 0.00253 0.00313 0.01899
Re34 -0.00003 0.00077 -0.00087
Re35 0.00033 0.00030 -0.00088
Re36 -0.00842 -0.01564 0.00743
Re37 -0.00055 -0.00019 -0.00060
Re38 0.00028 -0.00035 0.00037
Re39 -0.00089 0.00175 -0.00197
Re40 0.00032 -0.00046 0.00031
Re41 0.00030 0.00030 -0.00042
Re42 0.00031 -0.00028 0.00026
Re43 0.00695 -0.00919 0.01490
Re44 -0.00017 -0.00022 0.00127
Re45 0.00277 -0.00082 0.00115
Re46 -0.00114 -0.00134 -0.00092
Re47 0.00022 0.00120 -0.00026
Re48 0.00080 0.00032 -0.00216
Au1 0.00310 0.00027 0.00160
Au2 0.00331 0.00067 -0.00230
Au3 -0.00050 0.00216 0.00166
Au4 -0.00037 -0.00042 0.00024
Au5 -0.00352 -0.00389 0.00717
Au6 -0.00450 -0.00307 0.00016
Au7 0.00142 0.00019 0.00022
Au8 -0.00124 -0.00043 0.00040

Co2 moved by 0.00393 0.00635 -0.01301; energy -668469.936909
Co1 -0.00117 -0.00126 -0.00432
Co2 -0.05399 -0.08536 0.17108
Co3 -0.00048 -0.00228 0.00408
Co4 0.00003 0.00161 -0.00269
Co5 0.00017 -0.00080 0.00016
Co6 0.00245 0.00001 0.00159
Co7 0.00075 0.00190 0.00203
Co8 -0.00063 0.00087 -0.00267
Re1 0.00079 -0.00018 -0.00120
Re2 0.01352 0.02169 -0.02887
Re3 -0.00491 -0.00813 -0.01359
Re4 -0.00003 0.00071 -0.00029
Re5 -0.00013 -0.00029 0.00003
Re6 -0.00004 -0.00081 0.00160
Re7 -0.00146 -0.00036 -0.00042
Re8 0.00065 0.00108 0.00054
Re9 -0.00036 -0.00033 0.00049
Re10 -0.00335 0.01545 -0.01193
Re11 0.00240 0.00319 -0.00865
Re12 0.00930 0.01380 0.00057
Re13 -0.00160 0.00137 -0.00162
Re14 0.00012 -0.00113 0.00167
Re15 -0.00238 0.00023 0.00311
Re16 -0.00017 0.00021 -0.00090
Re17 -0.00076 0.00028 -0.00098
Re18 0.00144 -0.00111 0.00108
Re19 -0.00083 -0.00057 0.00021
Re20 0.00087 0.00056 0.00070
Re21 0.00128 -0.00256 -0.00003
Re22 0.01465 0.00400 -0.01084
Re23 0.00169 0.00190 -0.00810
Re24 0.00122 -0.00021 0.00204
Re25 0.00027 0.00072 -0.00085
Re26 -0.00006 0.00032 0.00114
Re27 0.00215 0.00128 -0.00040
Re28 0.00090 0.00072 -0.00143
Re29 0.00024 -0.00115 0.00045
Re30 -0.00104 0.00007 -0.00207
Re31 0.01154 -0.00185 -0.01496
Re32 0.00720 0.01165 -0.03125
Re33 -0.00355 -0.00566 -0.01716
Re34 0.00114 0.00190 -0.00038
Re35 -0.00060 -0.00084 -0.00028
Re36 0.01050 0.01552 -0.00635
Re37 0.00018 0.00110 -0.00111
Re38 -0.00012 -0.00070 0.00162
Re39 0.00164 -0.00204 0.00316
Re40 -0.00102 0.00064 -0.00131
Re41 -0.00080 0.00137 -0.00108
Re42 0.00020 -0.00060 0.00132
Re43 -0.00782 0.00789 -0.01370
Re44 0.00036 -0.00008 0.00014
Re45 -0.00358 0.00036 0.00012
Re46 0.00063 0.00155 -0.00018
Re47 -0.00039 -0.00082 -0.00117
Re48 0.00072 0.00058 0.00117
Au1 -0.00082 0.00001 -0.00065
Au2 0.00163 -0.00118 0.00214
Au3 0.00119 -0.00175 -0.00085
Au4 -0.00029 -0.00005 -0.00115
Au5 0.00117 0.00363 -0.00823
Au6 -0.00043 0.00369 0.00003
Au7 0.00076 0.00018 0.00018
Au8 -0.00095 0.00005 -0.00083

Co3 moved by 0.01500 0.00000 0.00000; energy -668469.937377
Co1 -0.00057 -0.00063 -0.00268
Co2 0.00125 0.00144 0.00061
Co3 -0.13952 -0.02446 0.00209
Co4 -0.00048 -0.00088 -0.00156
Co5 0.00086 -0.00157 0.00059
Co6 0.00114 -0.00014 0.00129
Co7 0.00242 0.00476 0.00155
Co8 0.00174 0.00012 -0.00304
Re1 -0.00050 0.00014 -0.00053
Re2 0.00099 -0.00097 0.00109
Re3 0.00032 -0.00121 0.00085
Re4 -0.00141 0.00095 -0.00148
Re5 -0.00092 0.00162 0.00121
Re6 0.00149 -0.00062 0.00006
Re7 0.00013 -0.00322 -0.00168
Re8 0.00379 -0.00891 -0.00549
Re9 -0.00028 -0.00101 0.00061
Re10 0.00060 0.00125 -0.00088
Re11 0.00092 0.00089 -0.00104
Re12 -0.00071 -0.00038 -0.00020
Re13 -0.00134 0.00147 -0.00037
Re14 0.00174 -0.00122 0.00112
Re15 0.00007 -0.00018 0.00148
Re16 0.00430 0.00580 0.00604
Re17 0.00121 0.00117 -0.00007
Re18 0.00295 -0.00199 -0.00046
Re19 0.00872 0.01263 0.00310
Re20 0.02469 0.00946 0.00788
Re21 0.00095 0.00006 0.00089
Re22 0.00338 0.00278 0.00548
Re23 -0.00030 -0.00056 -0.00168
Re24 -0.00008 0.00007 0.00056
Re25 -0.00075 0.00045 -0.00121
Re26 -0.00007 -0.00009 0.00057
Re27 0.00121 0.00004 0.00014
Re28 0.00070 -0.00128 0.00229
Re29 0.00103 -0.00176 -0.00220
Re30 0.00174 -0.00089 0.00129
Re31 0.00410 -0.00038 -0.00106
Re32 0.00173 0.00110 0.00060
Re33 0.02348 0.00816 -0.00856
Re34 0.00146 -0.00278 -0.00132
Re35 0.00030 -0.00216 -0.00019
Re36 0.01411 -0.00387 0.01689
Re37 0.00050 -0.00085 -0.00077
Re38 0.00006 -0.00107 0.00144
Re39 0.00153 -0.00099 0.00030
Re40 0.00078 -0.00004 -0.00145
Re41 0.00426 0.00623 -0.00782
Re42 0.00150 -0.00083 0.00110
Re43 0.00719 0.01144 -0.00179
Re44 0.00087 -0.00078 0.00052
Re45 0.00117 -0.00732 0.00653
Re46 -0.00061 -0.00023 0.00004
Re47 0.00344 0.00228 -0.00694
Re48 0.01151 -0.00019 -0.01504
Au1 0.00197 -0.00020 0.00059
Au2 0.00312 -0.00028 0.00012
Au3 0.00030 0.00145 0.00235
Au4 -0.00038 -0.00161 0.00109
Au5 -0.00067 -0.00056 -0.00067
Au6 -0.00364 -0.00081 0.00038
Au7 0.00111 0.00177 -0.00238
Au8 -0.00063 -0.00062 -0.00018

Co3 moved by -0.01500 0.00000 0.00000; energy -668469.937315
Co1 0.00063 0.00276 0.00097
Co2 -0.00286 0.00076 -0.00319
Co3 0.14078 0.02251 0.00094
Co4 -0.00043 0.00260 -0.00169
Co5 -0.00093 -0.00053 0.00114
Co6 0.00041 -0.00202 0.00129
Co7 -0.00075 -0.00499 0.00137
Co8 -0.00332 0.00009 0.00010
Re1 0.00151 -0.00054 0.00022
Re2 -0.00061 -0.00008 -0.00063
Re3 -0.00038 -0.00042 0.00065
Re4 0.00063 -0.00035 0.00021
Re5 0.00052 -0.00054 -0.00162
Re6 -0.00173 -0.00020 0.00121
Re7 -0.00193 0.00377 0.00041
Re8 -0.00418 0.00988 0.00662
Re9 -0.00028 -0.00007 0.00056
Re10 -0.00006 -0.00017 -0.00034
Re11 -0.00170 -0.00166 -0.00084
Re12 0.00171 0.00003 0.00164
Re13 -0.00144 0.00019 -0.00065
Re14 -0.00121 -0.00046 0.00047
Re15 -0.00015 0.00035 0.00077
Re16 -0.00421 -0.00597 -0.00832
Re17 -0.00131 -0.00013 -0.00191
Re18 -0.00012 0.00032 0.00153
Re19 -0.00960 -0.01215 -0.00295
Re20 -0.02146 -0.00846 -0.00557
Re21 -0.00033 -0.00037 0.00026
Re22 -0.00252 -0.00233 -0.00671
Re23 -0.00062 -0.00050 -0.00020
Re24 0.00140 0.00011 -0.00073
Re25 0.00090 0.00032 -0.00011
Re26 -0.00008 0.00089 -0.00022
Re27 -0.00037 -0.00064 0.00116
Re28 -0.00054 0.00288 -0.00369
Re29 -0.00097 0.00102 0.00196
Re30 -0.00286 0.00130 -0.00098
Re31 -0.00511 0.00076 -0.00043
Re32 -0.00104 -0.00031 0.00132
Re33 -0.02728 -0.01087 0.01045
Re34 -0.00024 0.00535 0.00006
Re35 -0.00064 0.00165 -0.00097
Re36 -0.01362 0.00398 -0.01627
Re37 -0.00096 0.00170 -0.00072
Re38 0.00008 0.00003 0.00054
Re39 -0.00078 0.00070 0.00089
Re40 -0.00149 0.00030 0.00026
Re41 -0.00474 -0.00459 0.00626
Re42 -0.00103 0.00003 0.00048
Re43 -0.00901 -0.01298 0.00284
Re44 -0.00061 0.00051 0.00086
Re45 -0.00151 0.00650 -0.00529
Re46 0.00015 0.00058 -0.00118
Re47 -0.00362 -0.00184 0.00560
Re48 -0.00893 0.00048 0.01345
Au1 0.00036 0.00045 0.00046
Au2 0.00182 -0.00031 -0.00031
Au3 0.00034 -0.00100 -0.00142
Au4 -0.00025 0.00109 -0.00195
Au5 -0.00166 0.00030 -0.00038
Au6 -0.00132 0.00141 -0.00022
Au7 0.00111 -0.00139 0.00283
Au8 -0.00157 0.00026 -0.00025

Co3 moved by -0.00662 0.01346 0.00000; energy -668469.937255
Co1 -0.00111 -0.00032 0.00068
Co2 -0.00136 0.00000 -0.00103
Co3 0.04131 -0.14291 0.00521
Co4 -0.00197 0.00306 -0.00002
Co5 -0.00060 -0.00042 0.00085
Co6 0.00186 -0.00075 0.00126
Co7 0.00376 0.00296 0.00108
Co8 -0.00150 -0.00107 -0.00187
Re1 0.00125 -0.00134 0.00012
Re2 -0.00050 0.00038 0.00056
Re3 -0.00050 -0.00065 0.00069
Re4 -0.00236 0.00103 0.00185
Re5 -0.00216 0.00003 -0.00368
Re6 -0.00195 0.00142 0.00015
Re7 -0.00149 0.00466 0.00060
Re8 -0.00440 0.03054 0.01098
Re9 -0.00037 0.00023 0.00057
Re10 -0.00337 0.00022 -0.00093
Re11 -0.00434 -0.00131 -0.00054
Re12 0.00114 -0.00075 0.00165
Re13 -0.00098 0.00070 -0.00064
Re14 -0.00089 -0.00015 0.00143
Re15 -0.00065 0.00003 0.00065
Re16 0.00270 0.00651 0.00508
Re17 -0.00041 0.00142 -0.00048
Re18 0.00008 -0.00008 0.00010
Re19 0.00765 0.01458 0.00318
Re20 -0.00594 -0.00182 -0.00454
Re21 -0.00065 0.00014 0.00099
Re22 0.00179 0.00449 0.00518
Re23 -0.00066 -0.00086 -0.00134
Re24 0.00102 -0.00052 -0.00085
Re25 0.00063 -0.00043 0.00008
Re26 -0.00019 0.00089 -0.00042
Re27 -0.00030 0.00021 0.00019
Re28 0.00116 0.00060 -0.00178
Re29 0.00131 -0.00093 0.00070
Re30 -0.00179 0.00167 0.00074
Re31 -0.00421 0.00049 -0.00052
Re32 -0.00058 0.00034 0.00068
Re33 -0.01028 -0.00283 0.00658
Re34 0.00087 0.00335 -0.00029
Re35 0.00083 -0.00035 -0.00069
Re36 -0.00911 0.01024 -0.01629
Re37 -0.00161 0.00034 -0.00014
Re38 0.00026 -0.00031 0.00094
Re39 -0.00097 0.00088 0.00043
Re40 -0.00016 0.00177 -0.00156
Re41 0.00354 0.00787 -0.00919
Re42 -0.00193 0.00036 0.00126
Re43 0.00698 0.01339 -0.00171
Re44 -0.00017 0.00091 0.00051
Re45 -0.00452 0.02643 -0.00798
Re46 -0.00053 0.00053 0.00013
Re47 0.00110 0.00381 -0.00831
Re48 -0.00351 0.00738 0.01261
Au1 0.00076 0.00079 0.00065
Au2 0.00219 0.00037 -0.00052
Au3 0.00172 0.00058 0.00289
Au4 -0.00145 -0.00100 -0.00193
Au5 -0.00176 0.00006 -0.00059
Au6 -0.00306 0.00267 -0.00179
Au7 0.00208 0.00042 -0.00141
Au8 -0.00173 0.00004 -0.00019

Co3 moved by 0.00662 -0.01346 0.00000; energy -668469.937356
Co1 0.00115 0.00242 -0.00242
Co2 -0.00018 0.00218 -0.00153
Co3 -0.04013 0.14126 -0.00239
Co4 0.00113 -0.00137 -0.00325
Co5 0.00053 -0.00168 0.00088
Co6 -0.00031 -0.00139 0.00131
Co7 -0.00210 -0.00320 0.00185
Co8 -0.00014 0.00129 -0.00106
Re1 -0.00023 0.00094 -0.00042
Re2 0.00086 -0.00147 -0.00012
Re3 0.00042 -0.00103 0.00082
Re4 0.00148 -0.00031 -0.00308
Re5 0.00184 0.00095 0.00338
Re6 0.00173 -0.00209 0.00117
Re7 -0.00032 -0.00417 -0.00185
Re8 0.00351 -0.02764 -0.00903
Re9 -0.00030 -0.00119 0.00067
Re10 0.00384 0.00085 -0.00028
Re11 0.00366 0.00055 -0.00132
Re12 -0.00014 0.00041 -0.00022
Re13 -0.00180 0.00097 -0.00036
Re14 0.00144 -0.00156 0.00016
Re15 0.00060 0.00015 0.00163
Re16 -0.00258 -0.00670 -0.00727
Re17 0.00030 -0.00038 -0.00151
Re18 0.00266 -0.00163 0.00098
Re19 -0.00849 -0.01419 -0.00300
Re20 0.00741 0.00245 0.00635
Re21 0.00110 -0.00050 0.00007
Re22 -0.00094 -0.00409 -0.00643
Re23 -0.00028 -0.00021 -0.00055
Re24 0.00029 0.00069 0.00067
Re25 -0.00048 0.00122 -0.00140
Re26 0.00005 -0.00009 0.00074
Re27 0.00109 -0.00082 0.00114
Re28 -0.00111 0.00104 0.00029
Re29 -0.00112 0.00014 -0.00098
Re30 0.00075 -0.00119 -0.00045
Re31 0.00317 -0.00015 -0.00099
Re32 0.00143 0.00044 0.00114
Re33 0.00846 0.00053 -0.00541
Re34 0.00031 -0.00065 -0.00097
Re35 -0.00116 -0.00024 -0.00049
Re36 0.00961 -0.01003 0.01691
Re37 0.00116 0.00051 -0.00134
Re38 -0.00012 -0.00068 0.00104
Re39 0.00168 -0.00116 0.00077
Re40 -0.00055 -0.00151 0.00037
Re41 -0.00410 -0.00617 0.00762
Re42 0.00244 -0.00128 0.00028
Re43 -0.00895 -0.01496 0.00273
Re44 0.00050 -0.00130 0.00097
Re45 0.00475 -0.02921 0.00977
Re46 0.00008 -0.00018 -0.00126
Re47 -0.00130 -0.00341 0.00699
Re48 0.00611 -0.00731 -0.01422
Au1 0.00158 -0.00054 0.00037
Au2 0.00277 -0.00093 0.00032
Au3 -0.00105 -0.00015 -0.00196
Au4 0.00086 0.00054 0.00108
Au5 -0.00056 -0.00031 -0.00047
Au6 -0.00195 -0.00202 0.00191
Au7 0.00011 -0.00002 0.00186
Au8 -0.00047 -0.00042 -0.00024

Co3 moved by -0.00393 -0.00635 0.01301; energy -668469.936872
Co1 -0.00013 0.00308 0.00028
Co2 -0.00036 0.00242 -0.00393
Co3 0.04806 0.08185 -0.17790
Co4 0.00036 0.00221 -0.00403
Co5 -0.00043 -0.00087 0.00186
Co6 -0.00014 -0.00161 0.00230
Co7 -0.00138 -0.00363 0.00093
Co8 -0.00309 -0.00029 -0.00193
Re1 0.00089 -0.00006 -0.00020
Re2 0.00051 -0.00159 0.00068
Re3 0.00002 -0.00125 0.00041
Re4 0.00198 -0.00101 -0.00313
Re5 0.00002 0.00094 -0.00048
Re6 0.00098 0.00001 0.00187
Re7 -0.00068 -0.00132 -0.00237
Re8 -0.00383 -0.00292 0.00780
Re9 -0.00112 -0.00133 0.00069
Re10 0.00292 -0.00005 -0.00006
Re11 -0.00071 -0.00007 -0.00070
Re12 0.00071 0.00008 0.00077
Re13 -0.00125 0.00036 -0.00030
Re14 -0.00067 -0.00108 0.00012
Re15 0.00012 -0.00002 0.00073
Re16 0.00447 0.00822 0.01435
Re17 0.00029 0.00093 -0.00142
Re18 0.00144 -0.00043 0.00189
Re19 -0.00868 -0.01183 0.00010
Re20 -0.00120 -0.00367 0.00906
Re21 0.00039 -0.00114 0.00013
Re22 0.00304 0.00361 0.01947
Re23 -0.00029 0.00009 -0.00023
Re24 0.00072 0.00048 0.00023
Re25 -0.00013 0.00090 -0.00166
Re26 0.00029 0.00085 -0.00055
Re27 0.00134 -0.00076 0.00090
Re28 -0.00154 0.00247 -0.00281
Re29 -0.00008 0.00009 -0.00115
Re30 -0.00191 -0.00112 -0.00008
Re31 -0.00060 0.00027 -0.00242
Re32 0.00009 0.00107 0.00158
Re33 -0.01462 -0.00462 0.01080
Re34 -0.00056 0.00356 0.00024
Re35 -0.00057 0.00033 -0.00006
Re36 0.00896 -0.00944 0.01720
Re37 0.00012 0.00108 0.00149
Re38 0.00003 -0.00015 0.00037
Re39 0.00029 0.00046 0.00111
Re40 -0.00191 -0.00167 0.00000
Re41 -0.01347 -0.01927 0.02938
Re42 0.00040 -0.00082 0.00100
Re43 -0.00940 -0.01490 0.00582
Re44 0.00088 0.00009 0.00057
Re45 0.00602 -0.01812 0.01173
Re46 0.00030 -0.00020 -0.00118
Re47 -0.00679 -0.00892 0.03300
Re48 -0.01119 0.00262 0.01400
Au1 0.00084 -0.00001 0.00111
Au2 0.00204 -0.00054 0.00068
Au3 0.00115 0.00181 0.00403
Au4 0.00167 0.00003 0.00086
Au5 -0.00113 -0.00005 -0.00027
Au6 -0.00164 -0.00189 -0.00072
Au7 -0.00057 -0.00332 0.00814
Au8 -0.00128 0.00007 -0.00009

Co3 moved by 0.00393 0.00635 -0.01301; energy -668469.936873
Co1 0.00020 -0.00098 -0.00199
Co2 -0.00122 -0.00027 0.00134
Co3 -0.04636 -0.08220 0.18216
Co4 -0.00124 -0.00051 0.00077
Co5 0.00036 -0.00122 -0.00011
Co6 0.00168 -0.00051 0.00028
Co7 0.00301 0.00338 0.00203
Co8 0.00151 0.00054 -0.00102
Re1 0.00017 -0.00036 -0.00013
Re2 -0.00012 0.00052 -0.00032
Re3 -0.00008 -0.00040 0.00109
Re4 -0.00276 0.00161 0.00181
Re5 -0.00046 0.00018 0.00006
Re6 -0.00117 -0.00078 -0.00052
Re7 -0.00108 0.00178 0.00105
Re8 0.00383 0.00349 -0.00665
Re9 0.00057 0.00034 0.00051
Re10 -0.00243 0.00106 -0.00113
Re11 -0.00014 -0.00068 -0.00116
Re12 0.00032 -0.00044 0.00066
Re13 -0.00152 0.00128 -0.00070
Re14 0.00119 -0.00063 0.00139
Re15 -0.00018 0.00019 0.00151
Re16 -0.00431 -0.00823 -0.01610
Re17 -0.00043 0.00004 -0.00056
Re18 0.00136 -0.00123 -0.00074
Re19 0.00770 0.01212 -0.00005
Re20 0.00229 0.00438 -0.00740
Re21 0.00010 0.00090 0.00094
Re22 -0.00226 -0.00326 -0.02131
Re23 -0.00057 -0.00102 -0.00154
Re24 0.00053 -0.00028 -0.00040
Re25 0.00025 -0.00010 0.00033
Re26 -0.00048 -0.00005 0.00085
Re27 -0.00054 0.00021 0.00023
Re28 0.00155 -0.00083 0.00131
Re29 0.00027 -0.00091 0.00085
Re30 0.00072 0.00147 0.00055
Re31 -0.00046 0.00008 0.00091
Re32 0.00069 -0.00035 0.00028
Re33 0.01280 0.00204 -0.00936
Re34 0.00170 -0.00094 -0.00144
Re35 0.00028 -0.00092 -0.00109
Re36 -0.00775 0.00927 -0.01634
Re37 -0.00053 -0.00015 -0.00323
Re38 0.00010 -0.00089 0.00160
Re39 0.00048 -0.00068 -0.00010
Re40 0.00115 0.00181 -0.00103
Re41 0.01186 0.01959 -0.02851
Re42 0.00006 -0.00013 0.00068
Re43 0.00750 0.01342 -0.00476
Re44 -0.00066 -0.00047 0.00090
Re45 -0.00637 0.01707 -0.01037
Re46 -0.00077 0.00051 0.00004
Re47 0.00732 0.01018 -0.03714
Re48 0.01333 -0.00206 -0.01522
Au1 0.00149 0.00025 -0.00008
Au2 0.00295 -0.00002 -0.00084
Au3 -0.00051 -0.00139 -0.00316
Au4 -0.00227 -0.00050 -0.00168
Au5 -0.00119 -0.00018 -0.00077
Au6 -0.00332 0.00258 0.00087
Au7 0.00277 0.00371 -0.00771
Au8 -0.00090 -0.00042 -0.00032

Co7 moved by 0.01500 0.00000 0.00000; energy -668469.937284
Co1 0.00063 0.00087 -0.00082
Co2 -0.00112 0.00036 -0.00164
Co3 0.00204 0.00319 0.00156
Co4 0.00211 0.00133 -0.00328
Co5 0.00089 -0.00127 0.00062
Co6 0.00078 0.00012 0.00164
Co7 -0.14240 -0.02244 0.00189
Co8 -0.00222 -0.00104 -0.00085
Re1 -0.00031 -0.00049 -0.00016
Re2 0.00058 -0.00039 0.00028
Re3 0.00101 -0.00088 0.00016
Re4 -0.00027 -0.00054 0.00077
Re5 0.00077 -0.00197 -0.00412
Re6 0.00089 -0.00201 0.00127
Re7 0.00328 0.00124 0.00021
Re8 0.00059 0.00036 0.00128
Re9 0.02613 0.00882 -0.00784
Re10 0.00096 -0.00255 -0.00086
Re11 0.00106 -0.00464 -0.00033
Re12 0.01038 -0.00214 0.01525
Re13 -0.00105 -0.00092 -0.00089
Re14 0.00044 -0.00146 0.00111
Re15 0.00088 -0.00057 0.00004
Re16 0.00105 0.00058 -0.00175
Re17 0.00424 0.00638 -0.00816
Re18 0.00277 -0.00121 0.00134
Re19 0.00825 0.01166 -0.00265
Re20 0.00045 0.00010 0.00024
Re21 0.00394 -0.00968 0.00657
Re22 0.00028 -0.00005 -0.00009
Re23 0.00230 0.00175 -0.00656
Re24 0.01257 -0.00377 -0.01649
Re25 -0.00107 0.00059 -0.00014
Re26 0.00067 -0.00040 0.00007
Re27 0.00090 -0.00026 0.00056
Re28 -0.00058 0.00155 -0.00192
Re29 -0.00093 0.00065 0.00036
Re30 0.00096 -0.00104 0.00006
Re31 0.00150 -0.00328 -0.00076
Re32 0.00146 -0.00741 -0.00469
Re33 0.00015 -0.00203 0.00051
Re34 0.00168 0.00296 -0.00073
Re35 -0.00008 0.00062 -0.00071
Re36 0.00037 -0.00033 -0.00021
Re37 -0.00036 0.00081 -0.00076
Re38 0.00157 -0.00067 0.00120
Re39 0.00054 -0.00018 0.00073
Re40 0.00493 0.00644 0.00624
Re41 0.00097 0.00147 0.00040
Re42 0.00190 -0.00155 0.00016
Re43 0.00809 0.01188 0.00279
Re44 0.02791 0.00815 0.01163
Re45 0.00076 0.00017 0.00091
Re46 0.00316 0.00330 0.00620
Re47 0.00025 -0.00013 -0.00137
Re48 0.00005 0.00047 0.00032
Au1 0.00192 -0.00004 0.00040
Au2 0.00308 -0.00033 -0.00011
Au3 0.00047 0.00167 -0.00168
Au4 0.00013 -0.00063 -0.00043
Au5 -0.00162 -0.00138 -0.00201
Au6 0.00016 0.00039 0.00164
Au7 0.00084 0.00133 0.00220
Au8 -0.00169 -0.00153 0.00141

Co7 moved by -0.01500 0.00000 0.00000; energy -668469.937360
Co1 -0.00057 0.00122 -0.00093
Co2 -0.00044 0.00178 -0.00092
Co3 -0.00113 -0.00490 0.00171
Co4 -0.00295 0.00036 0.00001
Co5 -0.00096 -0.00083 0.00112
Co6 0.00074 -0.00225 0.00092
Co7 0.14405 0.02209 0.00070
Co8 0.00060 0.00128 -0.00208
Re1 0.00132 0.00009 -0.00014
Re2 -0.00015 -0.00065 0.00015
Re3 -0.00108 -0.00075 0.00138
Re4 -0.00043 0.00113 -0.00201
Re5 -0.00130 0.00308 0.00379
Re6 -0.00115 0.00123 0.00002
Re7 -0.00510 -0.00074 -0.00145
Re8 -0.00041 0.00031 -0.00007
Re9 -0.02919 -0.00988 0.00965
Re10 -0.00032 0.00349 -0.00037
Re11 -0.00197 0.00398 -0.00153
Re12 -0.01054 0.00249 -0.01446
Re13 -0.00174 0.00258 -0.00011
Re14 0.00011 -0.00019 0.00048
Re15 -0.00090 0.00075 0.00225
Re16 -0.00099 -0.00077 -0.00053
Re17 -0.00437 -0.00536 0.00620
Re18 0.00006 -0.00044 -0.00028
Re19 -0.00995 -0.01254 0.00285
Re20 0.00049 0.00092 0.00156
Re21 -0.00281 0.00905 -0.00558
Re22 0.00066 0.00061 -0.00126
Re23 -0.00316 -0.00266 0.00484
Re24 -0.00998 0.00325 0.01575
Re25 0.00124 0.00020 -0.00116
Re26 -0.00086 0.00119 0.00028
Re27 -0.00009 -0.00038 0.00076
Re28 0.00062 0.00009 0.00045
Re29 0.00107 -0.00140 -0.00066
Re30 -0.00200 0.00140 0.00023
Re31 -0.00256 0.00363 -0.00072
Re32 -0.00116 0.00858 0.00652
Re33 -0.00134 -0.00074 0.00068
Re34 -0.00052 -0.00024 -0.00053
Re35 -0.00020 -0.00123 -0.00047
Re36 0.00138 -0.00017 0.00143
Re37 -0.00009 0.00004 -0.00072
Re38 -0.00145 -0.00040 0.00077
Re39 0.00014 -0.00013 0.00045
Re40 -0.00569 -0.00612 -0.00742
Re41 -0.00150 0.00021 -0.00197
Re42 -0.00135 0.00069 0.00141
Re43 -0.00923 -0.01210 -0.00174
Re44 -0.02504 -0.00844 -0.00966
Re45 -0.00153 -0.00071 0.00041
Re46 -0.00378 -0.00309 -0.00719
Re47 -0.00052 0.00039 -0.00011
Re48 0.00147 0.00043 -0.00136
Au1 0.00042 0.00030 0.00062
Au2 0.00185 -0.00021 -0.00007
Au3 0.00020 -0.00120 0.00261
Au4 -0.00079 0.00017 -0.00047
Au5 -0.00075 0.00117 0.00102
Au6 -0.00520 0.00018 -0.00152
Au7 0.00133 -0.00096 -0.00174
Au8 -0.00048 0.00111 -0.00177

Co7 moved by -0.00662 0.01346 0.00000; energy -668469.937426
Co1 -0.00037 0.00160 -0.00085
Co2 -0.00193 0.00295 -0.00288
Co3 0.00412 0.00257 0.00191
Co4 -0.00155 -0.00052 -0.00190
Co5 -0.00110 -0.00058 0.00120
Co6 0.00146 -0.00060 0.00104
Co7 0.04406 -0.13183 -0.00205
Co8 -0.00121 0.00240 0.00016
Re1 0.00050 -0.00059 -0.00010
Re2 -0.00038 -0.00052 0.00044
Re3 -0.00097 -0.00036 0.00065
Re4 0.00099 -0.00026 -0.00093
Re5 0.00086 0.00039 0.00127
Re6 -0.00131 0.00039 0.00066
Re7 -0.00442 0.00003 -0.00099
Re8 -0.00031 0.00050 0.00083
Re9 -0.00931 -0.00196 0.00733
Re10 0.00133 0.00090 -0.00065
Re11 -0.00016 0.00127 -0.00092
Re12 -0.00644 0.01023 -0.01422
Re13 -0.00300 0.00070 -0.00066
Re14 0.00019 -0.00073 0.00053
Re15 -0.00039 0.00133 0.00070
Re16 -0.00059 0.00126 -0.00204
Re17 0.00308 0.00721 -0.00683
Re18 0.00008 0.00007 0.00140
Re19 0.00538 0.01138 -0.00300
Re20 0.00088 0.00144 0.00097
Re21 -0.00177 0.02345 -0.00797
Re22 0.00026 0.00046 -0.00014
Re23 0.00055 0.00413 -0.00635
Re24 -0.00652 0.00971 0.01669
Re25 0.00071 -0.00042 -0.00117
Re26 -0.00037 0.00128 0.00061
Re27 0.00000 -0.00050 0.00087
Re28 -0.00257 0.00052 0.00261
Re29 -0.00111 -0.00074 -0.00154
Re30 -0.00253 0.00076 -0.00103
Re31 -0.00318 0.00427 -0.00121
Re32 -0.00282 0.02765 0.00816
Re33 -0.00051 -0.00036 0.00066
Re34 -0.00274 0.00021 -0.00093
Re35 -0.00313 -0.00074 -0.00006
Re36 0.00096 -0.00105 0.00130
Re37 0.00016 0.00078 -0.00060
Re38 -0.00095 -0.00011 0.00165
Re39 -0.00017 -0.00034 0.00017
Re40 0.00309 0.00629 0.00720
Re41 -0.00022 0.00206 0.00003
Re42 -0.00045 0.00078 0.00029
Re43 0.00581 0.01243 0.00240
Re44 -0.00970 -0.00138 -0.00581
Re45 -0.00074 -0.00025 0.00103
Re46 -0.00056 0.00318 0.00531
Re47 -0.00029 -0.00029 -0.00151
Re48 0.00101 -0.00038 -0.00140
Au1 0.00058 0.00070 0.00060
Au2 0.00209 0.00038 -0.00021
Au3 0.00152 0.00089 -0.00188
Au4 -0.00088 -0.00003 -0.00055
Au5 -0.00219 -0.00101 0.00124
Au6 -0.00327 -0.00068 -0.00021
Au7 0.00239 0.00093 0.00249
Au8 -0.00197 -0.00126 -0.00180

Co7 moved by 0.00662 -0.01346 0.00000; energy -668469.937310
Co1 0.00045 0.00050 -0.00089
Co2 0.00031 -0.00077 0.00030
Co3 -0.00323 -0.00433 0.00135
Co4 0.00066 0.00224 -0.00136
Co5 0.00102 -0.00153 0.00053
Co6 0.00007 -0.00154 0.00153
Co7 -0.04229 0.13140 0.00485
Co8 -0.00037 -0.00222 -0.00309
Re1 0.00052 0.00020 -0.00020
Re2 0.00078 -0.00055 0.00000
Re3 0.00088 -0.00125 0.00087
Re4 -0.00183 0.00088 -0.00036
Re5 -0.00125 0.00070 -0.00169
Re6 0.00118 -0.00113 0.00063
Re7 0.00261 0.00055 -0.00026
Re8 0.00066 0.00011 0.00029
Re9 0.00813 0.00126 -0.00614
Re10 -0.00071 0.00011 -0.00058
Re11 -0.00070 -0.00202 -0.00097
Re12 0.00641 -0.00978 0.01503
Re13 0.00022 0.00098 -0.00034
Re14 0.00036 -0.00090 0.00104
Re15 0.00037 -0.00111 0.00155
Re16 0.00064 -0.00146 -0.00022
Re17 -0.00323 -0.00620 0.00482
Re18 0.00273 -0.00181 -0.00030
Re19 -0.00707 -0.01217 0.00318
Re20 0.00010 -0.00058 0.00091
Re21 0.00331 -0.02596 0.00957
Re22 0.00070 0.00009 -0.00121
Re23 -0.00144 -0.00501 0.00458
Re24 0.00895 -0.01026 -0.01742
Re25 -0.00056 0.00120 -0.00014
Re26 0.00021 -0.00051 -0.00027
Re27 0.00080 -0.00017 0.00044
Re28 0.00253 0.00121 -0.00400
Re29 0.00133 -0.00010 0.00126
Re30 0.00147 -0.00028 0.00132
Re31 0.00216 -0.00386 -0.00026
Re32 0.00259 -0.02463 -0.00579
Re33 -0.00075 -0.00225 0.00064
Re34 0.00380 0.00248 -0.00030
Re35 0.00292 0.00016 -0.00112
Re36 0.00080 0.00055 -0.00008
Re37 -0.00062 0.00007 -0.00090
Re38 0.00110 -0.00094 0.00035
Re39 0.00088 0.00005 0.00102
Re40 -0.00380 -0.00604 -0.00840
Re41 -0.00031 -0.00039 -0.00161
Re42 0.00089 -0.00168 0.00126
Re43 -0.00685 -0.01264 -0.00136
Re44 0.01049 0.00063 0.00710
Re45 -0.00018 -0.00029 0.00022
Re46 -0.00002 -0.00296 -0.00625
Re47 0.00001 0.00058 0.00003
Re48 0.00050 0.00126 0.00036
Au1 0.00176 -0.00045 0.00044
Au2 0.00284 -0.00095 0.00004
Au3 -0.00087 -0.00041 0.00281
Au4 0.00021 -0.00043 -0.00036
Au5 -0.00019 0.00075 -0.00222
Au6 -0.00169 0.00124 0.00039
Au7 -0.00020 -0.00057 -0.00205
Au8 -0.00017 0.00089 0.00143

Co7 moved by -0.00393 -0.00635 0.01301; energy -668469.936914
Co1 0.00004 0.00077 0.00003
Co2 -0.00049 -0.00088 -0.00175
Co3 -0.00196 -0.00474 0.00086
Co4 -0.00247 0.00025 -0.00211
Co5 -0.00013 -0.00123 0.00183
Co6 0.00029 -0.00163 0.00249
Co7 0.04874 0.06998 -0.17373
Co8 0.00058 0.00138 -0.00410
Re1 0.00081 0.00026 -0.00066
Re2 0.00084 -0.00036 -0.00033
Re3 0.00028 -0.00128 0.00123
Re4 -0.00204 0.00169 -0.00255
Re5 -0.00024 0.00086 -0.00085
Re6 -0.00012 -0.00024 0.00094
Re7 -0.00101 -0.00006 -0.00267
Re8 -0.00007 0.00077 -0.00039
Re9 -0.01634 -0.00233 0.01192
Re10 -0.00131 0.00235 0.00002
Re11 -0.00030 -0.00050 -0.00098
Re12 0.00828 -0.01035 0.01493
Re13 -0.00122 0.00199 0.00255
Re14 0.00017 -0.00008 0.00028
Re15 -0.00081 0.00091 0.00200
Re16 -0.00021 -0.00242 -0.00038
Re17 -0.01309 -0.01998 0.02770
Re18 0.00081 -0.00179 0.00064
Re19 -0.00840 -0.01176 0.00639
Re20 0.00108 0.00093 0.00143
Re21 0.00273 -0.01265 0.01008
Re22 0.00034 0.00019 -0.00131
Re23 -0.00665 -0.01032 0.02900
Re24 -0.01024 0.00318 0.01557
Re25 0.00046 0.00060 -0.00126
Re26 0.00019 0.00021 -0.00082
Re27 0.00010 -0.00084 -0.00012
Re28 0.00244 0.00043 -0.00303
Re29 0.00038 -0.00025 -0.00124
Re30 -0.00030 0.00058 0.00106
Re31 -0.00044 0.00023 -0.00244
Re32 -0.00264 -0.00332 0.00905
Re33 -0.00168 -0.00139 0.00054
Re34 0.00296 0.00123 0.00010
Re35 0.00031 -0.00029 -0.00004
Re36 0.00130 0.00021 0.00076
Re37 -0.00018 0.00000 -0.00126
Re38 -0.00120 -0.00069 0.00140
Re39 0.00005 -0.00025 0.00033
Re40 0.00471 0.00823 0.01472
Re41 -0.00006 0.00083 -0.00239
Re42 -0.00010 0.00018 0.00199
Re43 -0.00680 -0.01082 0.00203
Re44 0.00042 -0.00353 0.00781
Re45 -0.00120 -0.00177 0.00027
Re46 0.00176 0.00510 0.02078
Re47 0.00000 0.00050 0.00012
Re48 0.00107 0.00086 -0.00012
Au1 0.00106 0.00004 0.00129
Au2 0.00242 -0.00058 0.00056
Au3 -0.00183 -0.00297 0.00839
Au4 -0.00047 -0.00003 -0.00027
Au5 -0.00189 0.00170 0.00072
Au6 -0.00200 0.00149 -0.00187
Au7 0.00221 0.00141 0.00375
Au8 0.00105 -0.00002 0.00111

Co7 moved by 0.00393 0.00635 -0.01301; energy -668469.936966
Co1 0.00002 0.00134 -0.00178
Co2 -0.00106 0.00308 -0.00084
Co3 0.00285 0.00298 0.00242
Co4 0.00160 0.00152 -0.00115
Co5 0.00006 -0.00087 -0.00009
Co6 0.00127 -0.00051 0.00010
Co7 -0.04629 -0.06903 0.17775
Co8 -0.00221 -0.00119 0.00115
Re1 0.00017 -0.00064 0.00034
Re2 -0.00045 -0.00071 0.00076
Re3 -0.00034 -0.00027 0.00012
Re4 0.00119 -0.00108 0.00124
Re5 -0.00012 0.00019 0.00042
Re6 -0.00014 -0.00056 0.00052
Re7 -0.00088 0.00061 0.00136
Re8 0.00035 -0.00021 0.00158
Re9 0.01512 0.00152 -0.01056
Re10 0.00189 -0.00140 -0.00121
Re11 -0.00051 -0.00030 -0.00089
Re12 -0.00779 0.01049 -0.01368
Re13 -0.00152 -0.00026 -0.00380
Re14 0.00038 -0.00161 0.00126
Re15 0.00085 -0.00068 0.00005
Re16 0.00019 0.00210 -0.00173
Re17 0.01207 0.01945 -0.02738
Re18 0.00199 -0.00002 0.00059
Re19 0.00683 0.01097 -0.00607
Re20 -0.00022 -0.00002 0.00041
Re21 -0.00193 0.01187 -0.00883
Re22 0.00058 0.00034 -0.00004
Re23 0.00644 0.01038 -0.03355
Re24 0.01212 -0.00329 -0.01605
Re25 -0.00026 0.00015 -0.00007
Re26 -0.00038 0.00055 0.00107
Re27 0.00068 0.00018 0.00142
Re28 -0.00237 0.00118 0.00153
Re29 -0.00024 -0.00052 0.00093
Re30 -0.00075 -0.00013 -0.00067
Re31 -0.00055 0.00009 0.00094
Re32 0.00317 0.00414 -0.00740
Re33 0.00053 -0.00128 0.00068
Re34 -0.00187 0.00145 -0.00130
Re35 -0.00063 -0.00028 -0.00111
Re36 0.00049 -0.00075 0.00045
Re37 -0.00028 0.00085 -0.00025
Re38 0.00132 -0.00037 0.00050
Re39 0.00066 -0.00003 0.00084
Re40 -0.00536 -0.00786 -0.01542
Re41 -0.00052 0.00081 0.00082
Re42 0.00058 -0.00104 -0.00036
Re43 0.00564 0.01041 -0.00108
Re44 0.00001 0.00302 -0.00660
Re45 0.00036 0.00131 0.00102
Re46 -0.00230 -0.00499 -0.02235
Re47 -0.00020 -0.00011 -0.00151
Re48 0.00039 0.00006 -0.00090
Au1 0.00128 0.00021 -0.00025
Au2 0.00251 0.00005 -0.00072
Au3 0.00249 0.00344 -0.00748
Au4 -0.00018 -0.00040 -0.00062
Au5 -0.00048 -0.00191 -0.00168
Au6 -0.00300 -0.00094 0.00203
Au7 -0.00005 -0.00108 -0.00339
Au8 -0.00319 -0.00036 -0.00145

Re1 moved by 0.01500 0.00000 0.00000; energy -668469.936267
Co1 0.01427 -0.00123 -0.00992
Co2 0.00104 -0.00020 -0.00174
Co3 -0.00057 -0.00053 0.00191
Co4 0.00183 0.00056 -0.00262
Co5 0.01022 0.01320 0.00148
Co6 0.00132 -0.00212 0.00154
Co7 0.00002 -0.00054 0.00138
Co8 0.00067 -0.00140 -0.00151
Re1 -0.28617 -0.00048 -0.02530
Re2 -0.00202 0.00494 0.00108
Re3 0.06200 0.01837 0.01548
Re4 0.00379 0.00034 -0.00129
Re5 -0.00095 0.00354 -0.00223
Re6 0.00856 0.00024 -0.00225
Re7 0.00092 0.00515 -0.00666
Re8 0.00231 -0.00070 -0.00120
Re9 0.00090 -0.00239 0.00166
Re10 0.00960 -0.00230 0.00140
Re11 0.00679 -0.00178 0.01012
Re12 -0.00092 0.00327 0.00359
Re13 0.01341 -0.00975 0.00163
Re14 0.04934 0.01021 -0.01033
Re15 -0.00213 0.00675 -0.00049
Re16 -0.00118 0.00207 -0.00085
Re17 -0.00150 0.00211 -0.00143
Re18 0.00913 0.00163 0.00352
Re19 -0.00120 0.00074 0.00012
Re20 0.00163 -0.00144 0.00013
Re21 0.00271 0.00051 0.00272
Re22 0.01353 -0.01313 -0.00560
Re23 0.01303 -0.01519 0.00456
Re24 -0.00929 0.00841 -0.00048
Re25 0.00713 0.00144 -0.00147
Re26 0.00452 -0.03015 0.00676
Re27 -0.00466 0.00235 0.00255
Re28 -0.00044 0.00352 0.00090
Re29 0.00443 -0.00002 0.00580
Re30 -0.00362 -0.00365 -0.00031
Re31 0.00128 0.00683 0.00448
Re32 0.00314 0.00024 0.00212
Re33 0.00062 -0.00308 0.00032
Re34 0.00464 0.00826 -0.01466
Re35 0.00813 -0.00523 -0.00061
Re36 -0.00992 0.00801 0.00161
Re37 0.01344 -0.00796 -0.00471
Re38 -0.00613 0.00304 -0.00082
Re39 -0.00379 -0.01214 -0.00083
Re40 -0.00187 0.00076 -0.00033
Re41 -0.00089 -0.00046 -0.00077
Re42 -0.00237 -0.00501 0.00075
Re43 -0.00169 0.00121 0.00067
Re44 0.00108 -0.00169 0.00242
Re45 0.00200 0.00022 -0.00076
Re46 0.00988 -0.00341 0.00318
Re47 0.01111 -0.00465 -0.00593
Re48 -0.00150 0.00352 -0.00101
Au1 0.01674 0.02763 0.00084
Au2 0.00226 0.00018 -0.00071
Au3 0.00314 0.00020 0.00019
Au4 -0.00062 -0.00027 -0.00064
Au5 -0.00139 -0.00025 -0.00054
Au6 -0.00155 -0.00061 -0.00034
Au7 0.00168 -0.00135 -0.00018
Au8 0.02414 -0.01635 0.02359

Re1 moved by -0.01500 0.00000 0.00000; energy -668469.936226
Co1 -0.01346 0.00291 0.00761
Co2 -0.00252 0.00237 -0.00089
Co3 0.00145 -0.00119 0.00136
Co4 -0.00277 0.00113 -0.00069
Co5 -0.01054 -0.01580 0.00027
Co6 0.00022 -0.00005 0.00102
Co7 0.00164 0.00028 0.00154
Co8 -0.00230 0.00160 -0.00146
Re1 0.28696 -0.00118 0.02396
Re2 0.00262 -0.00596 -0.00059
Re3 -0.05716 -0.01970 -0.01246
Re4 -0.00466 0.00043 -0.00036
Re5 0.00055 -0.00244 0.00171
Re6 -0.00866 -0.00100 0.00350
Re7 -0.00278 -0.00458 0.00547
Re8 -0.00196 0.00127 0.00229
Re9 -0.00150 0.00133 -0.00044
Re10 -0.00907 0.00349 -0.00270
Re11 -0.00804 0.00128 -0.01184
Re12 0.00197 -0.00369 -0.00200
Re13 -0.01600 0.01128 -0.00273
Re14 -0.05309 -0.01202 0.01336
Re15 0.00183 -0.00660 0.00284
Re16 0.00129 -0.00225 -0.00140
Re17 0.00134 -0.00109 -0.00055
Re18 -0.00639 -0.00337 -0.00254
Re19 -0.00006 -0.00094 0.00004
Re20 -0.00073 0.00245 0.00170
Re21 -0.00226 -0.00078 -0.00169
Re22 -0.01286 0.01390 0.00444
Re23 -0.01366 0.01397 -0.00627
Re24 0.01056 -0.00816 0.00039
Re25 -0.00696 -0.00060 0.00022
Re26 -0.00411 0.02957 -0.00613
Re27 0.00541 -0.00293 -0.00132
Re28 0.00046 -0.00191 -0.00244
Re29 -0.00444 -0.00070 -0.00651
Re30 0.00251 0.00402 0.00066
Re31 -0.00226 -0.00646 -0.00590
Re32 -0.00227 0.00046 -0.00025
Re33 -0.00169 0.00037 0.00092
Re34 -0.00315 -0.00567 0.01357
Re35 -0.00846 0.00456 -0.00058
Re36 0.01180 -0.00861 -0.00037
Re37 -0.01420 0.00894 0.00315
Re38 0.00639 -0.00417 0.00269
Re39 0.00435 0.01263 0.00245
Re40 0.00111 -0.00043 -0.00086
Re41 0.00045 0.00204 -0.00083
Re42 0.00291 0.00416 0.00088
Re43 0.00019 -0.00209 0.00033
Re44 -0.00091 0.00135 -0.00095
Re45 -0.00292 -0.00068 0.00209
Re46 -0.01043 0.00374 -0.00429
Re47 -0.01140 0.00495 0.00444
Re48 0.00297 -0.00261 0.00004
Au1 -0.01396 -0.02622 0.00023
Au2 0.00268 -0.00074 0.00052
Au3 -0.00251 0.00027 0.00058
Au4 -0.00003 -0.00020 -0.00026
Au5 -0.00096 0.00002 -0.00050
Au6 -0.00341 0.00121 0.00050
Au7 0.00050 0.00175 0.00063
Au8 -0.02761 0.01711 -0.02562

Re1 moved by -0.00662 0.01346 0.00000; energy -668469.936173
Co1 -0.00731 0.01017 0.00720
Co2 -0.00262 0.00217 -0.00120
Co3 0.00119 -0.00200 0.00128
Co4 -0.00240 0.00193 -0.00238
Co5 0.00756 0.01412 0.00242
Co6 -0.00039 -0.00118 0.00074
Co7 0.00094 -0.00047 0.00163
Co8 -0.00257 0.00079 -0.00145
Re1 0.12698 -0.26515 0.03806
Re2 0.00738 -0.00453 -0.00112
Re3 -0.02222 -0.01025 -0.00693
Re4 -0.00315 0.00190 0.00027
Re5 0.00263 0.00123 -0.00339
Re6 -0.00231 -0.00472 0.00064
Re7 0.00470 0.00415 -0.00694
Re8 -0.00144 0.00188 0.00106
Re9 -0.00167 0.00213 -0.00109
Re10 -0.00683 0.00738 0.00082
Re11 -0.00405 0.00565 0.00719
Re12 0.00448 -0.00240 -0.00073
Re13 -0.01686 0.00959 -0.00202
Re14 -0.01248 -0.00945 0.00374
Re15 0.00433 -0.00377 0.00264
Re16 -0.00032 -0.00196 -0.00053
Re17 0.00159 -0.00020 -0.00085
Re18 -0.00305 -0.00543 -0.00030
Re19 0.00150 -0.00008 -0.00084
Re20 -0.00041 0.00295 0.00236
Re21 -0.00219 -0.00070 -0.00076
Re22 -0.00791 0.00788 0.00396
Re23 -0.00855 0.00722 -0.00474
Re24 0.01256 -0.00616 0.00059
Re25 -0.00340 0.00652 -0.00013
Re26 -0.01962 0.07788 -0.02317
Re27 0.00776 0.00090 -0.00106
Re28 0.00269 0.00151 -0.00010
Re29 -0.00033 0.00498 0.00877
Re30 -0.00260 0.00804 0.00424
Re31 0.00403 0.00365 0.00470
Re32 -0.00161 0.00060 0.00075
Re33 -0.00204 0.00073 0.00191
Re34 0.00163 0.00953 -0.01937
Re35 -0.00737 0.00622 -0.00097
Re36 0.01322 -0.00618 -0.00016
Re37 -0.01543 0.00950 0.00394
Re38 0.00637 -0.00056 0.00210
Re39 -0.00014 0.04166 0.00471
Re40 0.00170 -0.00066 -0.00114
Re41 0.00210 0.00115 -0.00150
Re42 -0.00239 0.00761 -0.00140
Re43 0.00023 -0.00060 0.00034
Re44 -0.00092 0.00219 -0.00159
Re45 -0.00236 0.00055 0.00129
Re46 -0.02040 0.00583 -0.00551
Re47 -0.01981 0.00617 0.00615
Re48 0.00362 0.00041 0.00153
Au1 0.01882 0.02733 0.00106
Au2 0.00289 -0.00036 -0.00025
Au3 -0.00068 0.00015 0.00072
Au4 -0.00063 -0.00040 -0.00025
Au5 -0.00057 -0.00013 -0.00055
Au6 -0.00360 0.00206 -0.00008
Au7 -0.00097 0.00375 0.00117
Au8 -0.02730 0.01731 -0.02544

Re1 moved by 0.00662 -0.01346 0.00000; energy -668469.936218
Co1 0.00807 -0.00838 -0.00943
Co2 0.00106 -0.00003 -0.00140
Co3 -0.00031 0.00027 0.00200
Co4 0.00159 -0.00022 -0.00088
Co5 -0.00796 -0.01651 -0.00071
Co6 0.00194 -0.00098 0.00184
Co7 0.00074 0.00021 0.00130
Co8 0.00093 -0.00050 -0.00153
Re1 -0.12638 0.26452 -0.03937
Re2 -0.00707 0.00355 0.00144
Re3 0.02351 0.00891 0.00888
Re4 0.00218 -0.00096 -0.00192
Re5 -0.00301 -0.00014 0.00289
Re6 0.00217 0.00402 0.00070
Re7 -0.00649 -0.00360 0.00564
Re8 0.00172 -0.00136 0.00015
Re9 0.00113 -0.00317 0.00235
Re10 0.00750 -0.00631 -0.00211
Re11 0.00327 -0.00647 -0.00914
Re12 -0.00341 0.00202 0.00226
Re13 0.01432 -0.00802 0.00093
Re14 0.01202 0.00791 -0.00185
Re15 -0.00431 0.00394 -0.00047
Re16 0.00049 0.00172 -0.00174
Re17 -0.00178 0.00125 -0.00114
Re18 0.00588 0.00368 0.00147
Re19 -0.00279 -0.00012 0.00096
Re20 0.00125 -0.00195 -0.00052
Re21 0.00263 0.00053 0.00188
Re22 0.00883 -0.00730 -0.00529
Re23 0.00763 -0.00819 0.00279
Re24 -0.01133 0.00637 -0.00068
Re25 0.00368 -0.00569 -0.00113
Re26 0.02190 -0.08245 0.02536
Re27 -0.00694 -0.00181 0.00248
Re28 -0.00267 0.00007 -0.00144
Re29 0.00029 -0.00559 -0.00959
Re30 0.00157 -0.00780 -0.00408
Re31 -0.00503 -0.00324 -0.00607
Re32 0.00243 0.00017 0.00112
Re33 0.00094 -0.00343 -0.00076
Re34 -0.00096 -0.00652 0.01843
Re35 0.00695 -0.00684 -0.00020
Re36 -0.01136 0.00560 0.00143
Re37 0.01470 -0.00849 -0.00552
Re38 -0.00629 -0.00034 -0.00007
Re39 -0.00056 -0.03855 -0.00225
Re40 -0.00240 0.00098 -0.00003
Re41 -0.00262 0.00049 -0.00008
Re42 0.00288 -0.00847 0.00290
Re43 -0.00172 -0.00033 0.00070
Re44 0.00114 -0.00248 0.00297
Re45 0.00144 -0.00107 0.00001
Re46 0.02024 -0.00566 0.00460
Re47 0.01926 -0.00572 -0.00747
Re48 -0.00212 0.00046 -0.00249
Au1 -0.01564 -0.02602 0.00001
Au2 0.00205 -0.00021 0.00007
Au3 0.00131 0.00030 0.00021
Au4 -0.00001 -0.00007 -0.00065
Au5 -0.00179 -0.00013 -0.00049
Au6 -0.00135 -0.00159 0.00030
Au7 0.00318 -0.00344 -0.00087
Au8 0.02350 -0.01683 0.02332

Re1 moved by -0.00393 -0.00635 0.01301; energy -668469.936249
Co1 -0.01618 0.00629 0.01143
Co2 -0.00110 0.00087 -0.00040
Co3 0.00029 -0.00040 0.00157
Co4 0.00032 0.00151 -0.00034
Co5 -0.00600 -0.01117 0.00269
Co6 0.00108 -0.00070 0.00371
Co7 0.00112 0.00030 0.00093
Co8 -0.00076 -0.00061 -0.00121
Re1 0.05483 0.15209 -0.24559
Re2 -0.00317 -0.00017 0.00036
Re3 0.00617 -0.00924 0.01131
Re4 0.00040 -0.00020 0.00320
Re5 -0.00089 -0.00057 0.00273
Re6 -0.00559 0.00064 -0.00007
Re7 -0.01064 -0.01329 0.02755
Re8 -0.00267 0.00081 0.00254
Re9 -0.00239 -0.00228 0.00406
Re10 -0.00032 -0.00094 -0.00124
Re11 0.00526 0.00883 0.01129
Re12 0.00139 -0.00082 0.00564
Re13 -0.00141 0.00239 0.00145
Re14 -0.04280 0.00315 0.01710
Re15 -0.00033 -0.00146 0.00116
Re16 -0.00164 0.00022 -0.00226
Re17 0.00096 -0.00128 -0.00093
Re18 0.00330 0.00161 -0.00205
Re19 -0.00114 -0.00006 0.00219
Re20 0.00203 0.00122 0.00293
Re21 0.00197 -0.00054 0.00181
Re22 -0.00252 0.00249 -0.00258
Re23 -0.00169 0.00270 -0.00326
Re24 -0.00067 -0.00011 0.00071
Re25 -0.00168 -0.00316 0.00026
Re26 0.02433 -0.05045 0.02125
Re27 -0.00101 -0.00190 0.00076
Re28 -0.00048 0.00072 -0.00138
Re29 0.00016 -0.00081 0.00651
Re30 0.00150 0.00206 -0.00298
Re31 0.00264 0.00517 0.01760
Re32 -0.00028 0.00226 0.00238
Re33 -0.00175 -0.00009 0.00124
Re34 -0.01382 -0.02703 0.05791
Re35 -0.00188 -0.00319 0.00201
Re36 0.00045 -0.00174 0.00076
Re37 0.00311 -0.00131 -0.00042
Re38 0.00052 -0.00285 0.00108
Re39 -0.00981 0.00076 0.01287
Re40 0.00113 -0.00003 -0.00096
Re41 -0.00229 0.00327 -0.00052
Re42 0.00314 -0.00549 0.00030
Re43 -0.00072 -0.00158 0.00226
Re44 0.00106 -0.00213 0.00244
Re45 -0.00081 -0.00380 0.00352
Re46 0.00510 -0.00185 -0.00078
Re47 0.00344 0.00121 -0.00346
Re48 0.00028 -0.00098 0.00235
Au1 -0.01589 -0.02871 -0.00030
Au2 0.00234 -0.00004 0.00026
Au3 -0.00056 0.00030 -0.00005
Au4 -0.00062 0.00011 -0.00038
Au5 -0.00058 -0.00046 -0.00045
Au6 -0.00209 -0.00026 0.00120
Au7 0.00205 -0.00133 -0.00091
Au8 0.02581 -0.01795 0.01919

Re1 moved by 0.00393 0.00635 -0.01301; energy -668469.936201
Co1 0.01678 -0.00451 -0.01341
Co2 -0.00038 0.00132 -0.00218
Co3 0.00069 -0.00137 0.00166
Co4 -0.00136 0.00015 -0.00294
Co5 0.00575 0.00878 -0.00084
Co6 0.00053 -0.00135 -0.00096
Co7 0.00048 -0.00049 0.00199
Co8 -0.00087 0.00093 -0.00175
Re1 -0.05250 -0.15132 0.24116
Re2 0.00362 -0.00087 0.00014
Re3 -0.00608 0.00750 -0.00968
Re4 -0.00070 0.00149 -0.00640
Re5 0.00061 0.00188 -0.00330
Re6 0.00568 -0.00143 0.00147
Re7 0.00909 0.01410 -0.02929
Re8 0.00307 -0.00023 -0.00152
Re9 0.00183 0.00121 -0.00292
Re10 0.00086 0.00190 -0.00016
Re11 -0.00548 -0.00854 -0.01194
Re12 -0.00015 0.00035 -0.00397
Re13 -0.00147 -0.00063 -0.00263
Re14 0.04155 -0.00432 -0.01530
Re15 0.00014 0.00156 0.00118
Re16 0.00178 -0.00040 -0.00011
Re17 -0.00120 0.00231 -0.00106
Re18 -0.00061 -0.00331 0.00311
Re19 -0.00011 -0.00016 -0.00194
Re20 -0.00117 -0.00023 -0.00111
Re21 -0.00154 0.00027 -0.00080
Re22 0.00336 -0.00203 0.00130
Re23 0.00090 -0.00368 0.00142
Re24 0.00192 0.00034 -0.00091
Re25 0.00191 0.00408 -0.00149
Re26 -0.02309 0.04955 -0.02058
Re27 0.00181 0.00114 0.00065
Re28 0.00050 0.00088 -0.00009
Re29 -0.00008 -0.00003 -0.00748
Re30 -0.00252 -0.00171 0.00326
Re31 -0.00380 -0.00507 -0.01924
Re32 0.00113 -0.00148 -0.00056
Re33 0.00060 -0.00266 -0.00006
Re34 0.01307 0.02703 -0.05371
Re35 0.00148 0.00242 -0.00304
Re36 0.00142 0.00118 0.00040
Re37 -0.00350 0.00217 -0.00128
Re38 -0.00037 0.00189 0.00094
Re39 0.01033 -0.00106 -0.01146
Re40 -0.00189 0.00036 -0.00026
Re41 0.00182 -0.00174 -0.00109
Re42 -0.00283 0.00484 0.00132
Re43 -0.00080 0.00072 -0.00117
Re44 -0.00089 0.00185 -0.00110
Re45 -0.00010 0.00333 -0.00234
Re46 -0.00557 0.00207 -0.00030
Re47 -0.00369 -0.00082 0.00203
Re48 0.00098 0.00201 -0.00308
Au1 0.01886 0.03004 0.00181
Au2 0.00259 -0.00052 -0.00054
Au3 0.00115 0.00020 0.00093
Au4 -0.00001 -0.00060 -0.00051
Au5 -0.00177 0.00023 -0.00059
Au6 -0.00287 0.00066 -0.00098
Au7 0.00021 0.00162 0.00133
Au8 -0.02907 0.01816 -0.02001

Re2 moved by 0.01500 0.00000 0.00000; energy -668469.936194
Co1 0.00018 0.00039 -0.00202
Co2 0.00414 0.00803 -0.01115
Co3 0.00123 -0.00123 0.00207
Co4 -0.00121 -0.00171 -0.00286
Co5 0.00020 -0.00135 0.00174
Co6 0.00123 -0.00115 0.00130
Co7 0.00121 -0.00059 0.00210
Co8 0.00024 0.00178 -0.00043
Re1 -0.00190 0.00665 -0.00144
Re2 -0.29149 -0.00681 -0.00426
Re3 0.01437 -0.00225 0.00322
Re4 0.00307 0.00035 0.00198
Re5 -0.00065 -0.00351 0.00466
Re6 0.00353 -0.00135 -0.00336
Re7 0.00138 -0.00088 -0.00033
Re8 0.00153 0.00574 0.00685
Re9 -0.00103 -0.00073 -0.00012
Re10 0.01851 -0.00083 -0.02764
Re11 -0.00690 0.00957 -0.00758
Re12 0.00888 -0.00458 -0.00100
Re13 -0.00792 0.00460 0.00019
Re14 0.01332 -0.00697 0.00312
Re15 0.00859 -0.01079 -0.00382
Re16 0.00069 -0.00014 -0.00219
Re17 0.00164 -0.00266 -0.00592
Re18 -0.00021 0.00061 -0.00191
Re19 0.00091 -0.00005 0.00322
Re20 0.00015 0.00195 0.00227
Re21 -0.00198 -0.00023 0.00121
Re22 0.02268 -0.01464 0.02737
Re23 -0.01331 0.00274 0.00097
Re24 0.01028 -0.01626 0.00009
Re25 -0.00345 -0.00410 0.01562
Re26 0.01291 0.01220 0.00065
Re27 0.01983 0.02190 -0.00090
Re28 0.00118 0.00019 -0.00081
Re29 0.00149 -0.00201 -0.00014
Re30 -0.00125 0.00300 0.00041
Re31 0.00185 0.00038 -0.00424
Re32 0.00192 0.00302 -0.00028
Re33 -0.00118 -0.00064 0.00115
Re34 -0.00332 0.00402 -0.00150
Re35 -0.00138 0.00117 -0.00143
Re36 0.00761 0.00897 0.02305
Re37 0.05037 0.00897 -0.03027
Re38 0.01449 -0.00879 -0.00077
Re39 0.01962 -0.00713 0.00747
Re40 0.00277 0.00078 -0.00243
Re41 0.00181 -0.00042 -0.00089
Re42 -0.00111 0.00083 0.00233
Re43 0.00032 -0.00155 0.00312
Re44 -0.00042 -0.00030 -0.00032
Re45 -0.00229 0.00107 -0.00095
Re46 -0.00387 0.00713 -0.00121
Re47 0.00431 0.00220 0.00299
Re48 0.01367 -0.00186 0.00004
Au1 0.06047 0.00111 0.02084
Au2 0.00319 -0.00035 -0.00083
Au3 0.00601 -0.01830 -0.00651
Au4 0.00040 -0.00038 0.00057
Au5 0.00172 0.00585 -0.01072
Au6 -0.00126 0.00149 0.00141
Au7 0.00193 -0.00005 -0.00020
Au8 0.00031 -0.00212 -0.00160

Re2 moved by -0.01500 0.00000 0.00000; energy -668469.936217
Co1 -0.00014 0.00164 0.00023
Co2 -0.00562 -0.00590 0.00866
Co3 -0.00037 -0.00050 0.00121
Co4 0.00024 0.00345 -0.00046
Co5 -0.00026 -0.00081 -0.00003
Co6 0.00033 -0.00099 0.00130
Co7 0.00048 0.00035 0.00085
Co8 -0.00183 -0.00158 -0.00256
Re1 0.00274 -0.00717 0.00105
Re2 0.29244 0.00500 0.00578
Re3 -0.01481 0.00027 -0.00202
Re4 -0.00398 0.00031 -0.00331
Re5 0.00032 0.00464 -0.00514
Re6 -0.00383 0.00053 0.00471
Re7 -0.00319 0.00144 -0.00093
Re8 -0.00123 -0.00530 -0.00575
Re9 0.00046 -0.00034 0.00137
Re10 -0.01970 0.00291 0.02784
Re11 0.00595 -0.01034 0.00585
Re12 -0.00794 0.00406 0.00248
Re13 0.00534 -0.00296 -0.00127
Re14 -0.01261 0.00511 -0.00152
Re15 -0.00857 0.01087 0.00603
Re16 -0.00058 0.00000 -0.00010
Re17 -0.00183 0.00371 0.00394
Re18 0.00305 -0.00235 0.00302
Re19 -0.00224 -0.00011 -0.00303
Re20 0.00078 -0.00095 -0.00048
Re21 0.00248 -0.00007 -0.00016
Re22 -0.02018 0.01384 -0.02711
Re23 0.01247 -0.00374 -0.00269
Re24 -0.00911 0.01672 -0.00024
Re25 0.00311 0.00596 -0.01716
Re26 -0.01319 -0.01142 -0.00040
Re27 -0.01872 -0.02140 0.00229
Re28 -0.00109 0.00141 -0.00072
Re29 -0.00137 0.00125 -0.00016
Re30 0.00025 -0.00254 -0.00012
Re31 -0.00290 0.00003 0.00294
Re32 -0.00112 -0.00230 0.00198
Re33 0.00003 -0.00207 0.00005
Re34 0.00447 -0.00139 0.00027
Re35 0.00102 -0.00179 0.00020
Re36 -0.00581 -0.00923 -0.02152
Re37 -0.04628 -0.00809 0.02712
Re38 -0.01469 0.00794 0.00271
Re39 -0.01883 0.00688 -0.00619
Re40 -0.00343 -0.00047 0.00120
Re41 -0.00235 0.00206 -0.00064
Re42 0.00149 -0.00166 -0.00079
Re43 -0.00189 0.00063 -0.00213
Re44 0.00068 -0.00003 0.00174
Re45 0.00138 -0.00157 0.00221
Re46 0.00345 -0.00685 0.00017
Re47 -0.00400 -0.00181 -0.00430
Re48 -0.01201 0.00282 -0.00104
Au1 -0.06257 -0.00095 -0.02155
Au2 0.00175 -0.00023 0.00065
Au3 -0.00539 0.01800 0.00706
Au4 -0.00108 -0.00008 -0.00142
Au5 -0.00416 -0.00604 0.00963
Au6 -0.00368 -0.00088 -0.00122
Au7 0.00031 0.00046 0.00053
Au8 -0.00245 0.00166 0.00110

Re2 moved by -0.00662 0.01346 0.00000; energy -668469.936237
Co1 -0.00036 0.00080 -0.00145
Co2 0.00400 0.00837 -0.01190
Co3 -0.00032 0.00000 0.00057
Co4 0.00080 0.00203 -0.00044
Co5 -0.00004 -0.00073 0.00067
Co6 -0.00008 -0.00084 0.00204
Co7 0.00078 0.00017 0.00145
Co8 -0.00353 -0.00190 -0.00292
Re1 0.00638 -0.00484 0.00143
Re2 0.12316 -0.25961 -0.00930
Re3 -0.00717 0.01121 0.00298
Re4 -0.00097 0.00061 -0.00145
Re5 -0.00363 0.00098 -0.00580
Re6 -0.00233 0.00292 -0.00262
Re7 -0.00191 0.00261 0.00326
Re8 0.00404 0.00395 0.00726
Re9 0.00021 -0.00069 -0.00076
Re10 -0.02459 0.01435 0.02993
Re11 0.00912 -0.01075 0.00143
Re12 -0.00657 0.00538 -0.00075
Re13 0.00478 0.00210 -0.00070
Re14 -0.01256 0.00861 -0.00150
Re15 -0.01214 0.01274 0.00699
Re16 -0.00101 0.00227 0.00139
Re17 -0.00339 -0.00172 0.00369
Re18 0.00304 -0.00172 0.00239
Re19 -0.00255 0.00189 0.00072
Re20 0.00038 -0.00016 -0.00019
Re21 0.00243 -0.00123 -0.00103
Re22 -0.00764 0.01621 -0.02621
Re23 0.00919 -0.00201 -0.00707
Re24 -0.00791 0.01144 0.00094
Re25 -0.01427 0.04396 -0.02697
Re26 0.00387 0.01725 -0.00013
Re27 0.01411 0.02571 -0.00084
Re28 -0.00074 0.00335 -0.00244
Re29 -0.00228 0.00089 -0.00018
Re30 0.00253 0.00101 0.00053
Re31 -0.00206 0.00070 0.00239
Re32 0.00231 0.00317 -0.00111
Re33 -0.00037 -0.00177 0.00115
Re34 0.00859 0.00022 -0.00171
Re35 -0.00009 0.00641 0.00029
Re36 0.00599 0.00876 0.02168
Re37 -0.00393 -0.00329 0.01650
Re38 -0.01061 0.00947 0.00241
Re39 -0.01470 0.00389 -0.00469
Re40 -0.00207 0.00026 -0.00019
Re41 -0.00219 0.00124 -0.00088
Re42 0.00176 -0.00128 -0.00111
Re43 -0.00198 0.00190 -0.00226
Re44 0.00176 0.00018 0.00210
Re45 0.00063 -0.00251 0.00156
Re46 0.00403 -0.00291 -0.00119
Re47 0.00190 0.00008 -0.00162
Re48 -0.01750 0.00160 -0.00076
Au1 -0.01863 -0.00262 -0.00797
Au2 0.00214 0.00021 0.00109
Au3 -0.02537 0.05413 0.02035
Au4 -0.00196 -0.00053 -0.00146
Au5 0.00244 0.00496 -0.01050
Au6 -0.00193 0.00216 0.00132
Au7 0.00081 0.00070 0.00102
Au8 -0.00181 0.00031 0.00056

Re2 moved by 0.00662 -0.01346 0.00000; energy -668469.936253
Co1 0.00037 0.00123 -0.00033
Co2 -0.00557 -0.00618 0.00941
Co3 0.00118 -0.00178 0.00267
Co4 -0.00177 -0.00028 -0.00288
Co5 0.00002 -0.00138 0.00100
Co6 0.00160 -0.00128 0.00054
Co7 0.00088 -0.00039 0.00150
Co8 0.00191 0.00211 -0.00007
Re1 -0.00544 0.00453 -0.00174
Re2 -0.12371 0.25887 0.01080
Re3 0.00693 -0.01332 -0.00174
Re4 0.00018 0.00011 0.00015
Re5 0.00326 0.00005 0.00538
Re6 0.00224 -0.00385 0.00399
Re7 0.00012 -0.00210 -0.00442
Re8 -0.00381 -0.00346 -0.00619
Re9 -0.00081 -0.00036 0.00201
Re10 0.02323 -0.01240 -0.02956
Re11 -0.00998 0.01001 -0.00325
Re12 0.00756 -0.00590 0.00221
Re13 -0.00754 -0.00071 -0.00044
Re14 0.01342 -0.01051 0.00308
Re15 0.01203 -0.01254 -0.00462
Re16 0.00114 -0.00253 -0.00371
Re17 0.00330 0.00283 -0.00570
Re18 -0.00018 0.00000 -0.00130
Re19 0.00128 -0.00207 -0.00062
Re20 0.00047 0.00114 0.00202
Re21 -0.00197 0.00095 0.00209
Re22 0.01017 -0.01677 0.02635
Re23 -0.01004 0.00097 0.00537
Re24 0.00922 -0.01104 -0.00105
Re25 0.01264 -0.03932 0.02412
Re26 -0.00407 -0.01648 0.00040
Re27 -0.01240 -0.02546 0.00224
Re28 0.00079 -0.00167 0.00087
Re29 0.00243 -0.00169 -0.00014
Re30 -0.00349 -0.00055 -0.00028
Re31 0.00110 -0.00036 -0.00386
Re32 -0.00148 -0.00246 0.00282
Re33 -0.00077 -0.00092 0.00003
Re34 -0.00748 0.00253 0.00050
Re35 -0.00040 -0.00652 -0.00131
Re36 -0.00403 -0.00917 -0.02023
Re37 0.00453 0.00410 -0.01835
Re38 0.01050 -0.01037 -0.00046
Re39 0.01527 -0.00415 0.00585
Re40 0.00132 0.00005 -0.00097
Re41 0.00167 0.00039 -0.00066
Re42 -0.00137 0.00044 0.00265
Re43 0.00054 -0.00283 0.00340
Re44 -0.00154 -0.00045 -0.00072
Re45 -0.00156 0.00203 -0.00030
Re46 -0.00457 0.00314 0.00008
Re47 -0.00209 0.00019 0.00020
Re48 0.01924 -0.00072 -0.00028
Au1 0.02030 0.00259 0.00868
Au2 0.00281 -0.00079 -0.00125
Au3 0.02790 -0.05773 -0.02124
Au4 0.00122 0.00005 0.00052
Au5 -0.00469 -0.00525 0.00940
Au6 -0.00298 -0.00157 -0.00113
Au7 0.00134 -0.00036 -0.00062
Au8 -0.00040 -0.00067 -0.00094

Re2 moved by -0.00393 -0.00635 0.01301; energy -668469.936220
Co1 0.00025 0.00165 0.00030
Co2 -0.01148 -0.01680 0.03018
Co3 0.00120 -0.00043 0.00302
Co4 0.00052 -0.00129 -0.00293
Co5 -0.00046 -0.00087 0.00022
Co6 0.00123 -0.00119 0.00075
Co7 0.00073 0.00022 0.00077
Co8 -0.00349 0.00002 -0.00312
Re1 -0.00046 -0.00208 -0.00043
Re2 0.07379 0.11094 -0.24700
Re3 -0.00783 -0.01254 0.00031
Re4 -0.00001 0.00068 0.00109
Re5 0.00583 -0.00104 0.00127
Re6 -0.00322 -0.00620 -0.00178
Re7 -0.00080 0.00014 0.00084
Re8 0.00456 0.00492 0.01528
Re9 -0.00042 -0.00019 0.00481
Re10 -0.02447 0.01427 0.02683
Re11 -0.00582 -0.00050 0.00068
Re12 0.00021 0.00056 0.00404
Re13 -0.00208 -0.00097 -0.00101
Re14 -0.00240 -0.00106 0.00183
Re15 0.00451 -0.00504 -0.00064
Re16 0.00011 -0.00004 0.00003
Re17 -0.00454 0.00591 0.00072
Re18 0.00114 -0.00122 0.00054
Re19 -0.00117 0.00016 0.00234
Re20 0.00039 0.00078 0.00214
Re21 0.00136 0.00008 -0.00026
Re22 0.02364 -0.01703 0.02180
Re23 0.00314 -0.00553 0.00020
Re24 -0.00405 0.00698 -0.00289
Re25 0.01249 -0.01995 0.01749
Re26 -0.00719 -0.01193 0.00175
Re27 -0.01315 -0.01885 -0.00004
Re28 0.00130 -0.00224 0.00166
Re29 -0.00011 0.00062 0.00017
Re30 -0.00324 -0.00526 0.00042
Re31 -0.00224 -0.00065 0.00111
Re32 -0.00311 -0.00420 0.00898
Re33 -0.00039 -0.00189 0.00471
Re34 0.00077 0.00144 0.00081
Re35 0.00011 -0.00204 -0.00005
Re36 0.00859 0.01871 0.03366
Re37 -0.02776 -0.00188 0.01921
Re38 -0.00024 -0.00269 0.00263
Re39 -0.00730 0.00319 -0.00255
Re40 -0.00325 0.00005 0.00182
Re41 0.00025 0.00096 -0.00033
Re42 0.00046 -0.00140 -0.00005
Re43 -0.00008 -0.00291 0.00295
Re44 0.00094 0.00017 0.00175
Re45 -0.00003 0.00055 0.00027
Re46 -0.00048 0.00068 0.00037
Re47 -0.00123 -0.00179 -0.00010
Re48 0.00815 -0.00078 -0.00159
Au1 0.00269 0.00017 -0.00050
Au2 0.00214 0.00055 0.00074
Au3 0.00078 0.00056 -0.00102
Au4 -0.00009 0.00014 0.00022
Au5 -0.01598 -0.02392 0.04571
Au6 -0.00227 0.00036 -0.00027
Au7 0.00077 0.00032 -0.00063
Au8 -0.00119 0.00060 0.00078

Re2 moved by 0.00393 0.00635 -0.01301; energy -668469.936325
Co1 -0.00018 0.00043 -0.00203
Co2 0.00940 0.01803 -0.03101
Co3 -0.00026 -0.00132 0.00030
Co4 -0.00140 0.00298 -0.00037
Co5 0.00041 -0.00115 0.00147
Co6 0.00032 -0.00097 0.00182
Co7 0.00091 -0.00044 0.00216
Co8 0.00177 0.00021 0.00012
Re1 0.00148 0.00175 0.00008
Re2 -0.07565 -0.11559 0.24965
Re3 0.00734 0.01018 0.00072
Re4 -0.00077 -0.00003 -0.00237
Re5 -0.00637 0.00219 -0.00167
Re6 0.00300 0.00531 0.00273
Re7 -0.00101 0.00039 -0.00203
Re8 -0.00428 -0.00441 -0.01435
Re9 -0.00014 -0.00085 -0.00387
Re10 0.02419 -0.01247 -0.02749
Re11 0.00460 -0.00007 -0.00266
Re12 0.00072 -0.00106 -0.00229
Re13 -0.00062 0.00269 -0.00012
Re14 0.00273 -0.00055 -0.00026
Re15 -0.00477 0.00536 0.00298
Re16 -0.00005 -0.00014 -0.00226
Re17 0.00451 -0.00500 -0.00264
Re18 0.00167 -0.00043 0.00053
Re19 -0.00013 -0.00038 -0.00214
Re20 0.00053 0.00017 -0.00031
Re21 -0.00089 -0.00033 0.00133
Re22 -0.02172 0.01705 -0.02251
Re23 -0.00366 0.00430 -0.00209
Re24 0.00519 -0.00657 0.00277
Re25 -0.01271 0.02180 -0.01933
Re26 0.00702 0.01283 -0.00140
Re27 0.01454 0.01904 0.00127
Re28 -0.00128 0.00398 -0.00327
Re29 0.00024 -0.00138 -0.00044
Re30 0.00231 0.00583 -0.00017
Re31 0.00109 0.00100 -0.00237
Re32 0.00392 0.00493 -0.00707
Re33 -0.00077 -0.00085 -0.00337
Re34 0.00048 0.00129 -0.00206
Re35 -0.00043 0.00136 -0.00117
Re36 -0.00628 -0.01841 -0.03125
Re37 0.02845 0.00293 -0.02130
Re38 0.00049 0.00149 -0.00064
Re39 0.00827 -0.00361 0.00384
Re40 0.00265 0.00026 -0.00313
Re41 -0.00077 0.00069 -0.00117
Re42 0.00001 0.00056 0.00160
Re43 -0.00134 0.00188 -0.00170
Re44 -0.00074 -0.00050 -0.00034
Re45 -0.00085 -0.00104 0.00102
Re46 0.00002 -0.00032 -0.00147
Re47 0.00091 0.00203 -0.00135
Re48 -0.00648 0.00165 0.00060
Au1 -0.00047 0.00010 0.00140
Au2 0.00277 -0.00107 -0.00084
Au3 -0.00007 -0.00020 0.00174
Au4 -0.00059 -0.00062 -0.00114
Au5 0.01496 0.02578 -0.05097
Au6 -0.00267 0.00020 0.00049
Au7 0.00147 0.00007 0.00098
Au8 -0.00101 -0.00098 -0.00122

Re3 moved by 0.01500 0.00000 0.00000; energy -668469.936097
Co1 0.00379 0.00293 0.00245
Co2 0.00279 0.00707 0.00835
Co3 0.00080 -0.00121 0.00164
Co4 0.00013 0.00246 -0.00250
Co5 0.00110 -0.00072 0.00117
Co6 0.00166 -0.00149 0.00028
Co7 0.00188 -0.00060 0.00187
Co8 -0.00141 -0.00302 -0.00043
Re1 0.05764 0.00359 0.02588
Re2 0.01499 -0.00099 -0.00459
Re3 -0.30529 -0.00142 0.01703
Re4 0.00037 -0.00144 0.00500
Re5 0.00090 0.00022 0.00147
Re6 0.00498 0.00102 0.00087
Re7 0.00110 0.00042 -0.00409
Re8 -0.00075 0.00045 0.00097
Re9 0.00110 0.00515 -0.00684
Re10 -0.01273 0.00496 -0.00312
Re11 0.02108 -0.01348 -0.02724
Re12 0.00698 0.00649 -0.01557
Re13 0.00229 -0.01096 -0.01813
Re14 0.01688 -0.00589 -0.00495
Re15 0.01418 -0.00879 0.00394
Re16 -0.00029 -0.00441 -0.00702
Re17 0.00253 0.00051 -0.00377
Re18 -0.00021 -0.00012 -0.00085
Re19 0.00160 -0.00112 0.00003
Re20 -0.00143 0.00164 0.00258
Re21 -0.00001 -0.00058 0.00126
Re22 -0.00509 0.00841 0.00598
Re23 0.02111 -0.00030 0.02624
Re24 0.01008 -0.01674 0.00043
Re25 -0.00619 0.00381 -0.00209
Re26 0.01728 0.03208 -0.00077
Re27 0.01380 0.01044 0.00217
Re28 0.00239 -0.00026 -0.00171
Re29 0.00300 0.00065 0.00187
Re30 -0.00097 0.00294 0.00078
Re31 0.00018 -0.00093 -0.00315
Re32 -0.00084 0.00013 0.00032
Re33 0.00038 0.00102 0.00192
Re34 0.00455 0.00329 -0.00203
Re35 -0.00416 0.00668 0.00068
Re36 0.00907 -0.00358 0.00195
Re37 -0.00252 0.00592 -0.00012
Re38 0.00930 -0.01180 0.00619
Re39 0.01355 -0.00447 -0.00105
Re40 0.00102 -0.00104 -0.00050
Re41 0.00089 -0.00166 -0.00168
Re42 -0.00113 0.00157 0.00252
Re43 0.00171 -0.00093 0.00277
Re44 -0.00174 -0.00065 -0.00068
Re45 -0.00075 0.00140 -0.00030
Re46 -0.00117 0.00130 0.00036
Re47 -0.00472 0.00291 -0.00024
Re48 0.01355 -0.00214 -0.00183
Au1 0.00624 -0.01830 0.00800
Au2 0.00285 -0.00038 -0.00041
Au3 0.06208 0.00157 -0.01919
Au4 0.00028 -0.00074 -0.00125
Au5 -0.00150 -0.00007 -0.00043
Au6 -0.00127 0.00103 -0.00110
Au7 0.00173 0.00004 -0.00056
Au8 0.00033 -0.00192 0.00128

Re3 moved by -0.01500 0.00000 0.00000; energy -668469.936125
Co1 -0.00372 -0.00086 -0.00425
Co2 -0.00434 -0.00491 -0.01081
Co3 0.00011 -0.00053 0.00164
Co4 -0.00111 -0.00068 -0.00084
Co5 -0.00113 -0.00143 0.00053
Co6 -0.00006 -0.00066 0.00230
Co7 -0.00022 0.00042 0.00103
Co8 -0.00021 0.00324 -0.00256
Re1 -0.06153 -0.00401 -0.02801
Re2 -0.01419 0.00038 0.00476
Re3 0.30466 0.00076 -0.01451
Re4 -0.00109 0.00203 -0.00629
Re5 -0.00136 0.00082 -0.00190
Re6 -0.00493 -0.00172 0.00054
Re7 -0.00290 0.00007 0.00288
Re8 0.00105 0.00021 0.00020
Re9 -0.00166 -0.00609 0.00795
Re10 0.01330 -0.00392 0.00197
Re11 -0.02340 0.01390 0.02697
Re12 -0.00602 -0.00703 0.01729
Re13 -0.00428 0.01158 0.01679
Re14 -0.01648 0.00426 0.00663
Re15 -0.01388 0.00878 -0.00168
Re16 0.00024 0.00416 0.00475
Re17 -0.00254 0.00049 0.00174
Re18 0.00310 -0.00159 0.00191
Re19 -0.00287 0.00090 0.00005
Re20 0.00234 -0.00064 -0.00080
Re21 0.00044 0.00033 -0.00015
Re22 0.00611 -0.00800 -0.00713
Re23 -0.02031 -0.00163 -0.02659
Re24 -0.00860 0.01674 -0.00060
Re25 0.00626 -0.00304 0.00075
Re26 -0.01792 -0.03278 0.00115
Re27 -0.01304 -0.01104 -0.00086
Re28 -0.00235 0.00192 0.00023
Re29 -0.00289 -0.00151 -0.00229
Re30 -0.00007 -0.00258 -0.00052
Re31 -0.00110 0.00131 0.00169
Re32 0.00168 0.00062 0.00147
Re33 -0.00153 -0.00368 -0.00071
Re34 -0.00376 -0.00066 0.00097
Re35 0.00380 -0.00728 -0.00179
Re36 -0.00720 0.00319 -0.00073
Re37 0.00228 -0.00500 -0.00150
Re38 -0.00929 0.01089 -0.00426
Re39 -0.01301 0.00435 0.00224
Re40 -0.00169 0.00133 -0.00065
Re41 -0.00147 0.00333 0.00011
Re42 0.00153 -0.00235 -0.00097
Re43 -0.00318 0.00001 -0.00167
Re44 0.00197 0.00033 0.00207
Re45 -0.00018 -0.00194 0.00159
Re46 0.00070 -0.00106 -0.00145
Re47 0.00455 -0.00250 -0.00123
Re48 -0.01228 0.00303 0.00085
Au1 -0.00387 0.01922 -0.00722
Au2 0.00207 -0.00018 0.00024
Au3 -0.05692 -0.00095 0.01842
Au4 -0.00098 0.00030 0.00041
Au5 -0.00082 -0.00013 -0.00062
Au6 -0.00369 -0.00049 0.00125
Au7 0.00044 0.00039 0.00097
Au8 -0.00256 0.00162 -0.00175

Re3 moved by -0.00662 0.01346 0.00000; energy -668469.936073
Co1 0.00041 0.00569 0.00271
Co2 0.00260 0.00745 0.00795
Co3 -0.00004 -0.00072 0.00109
Co4 -0.00261 -0.00094 -0.00070
Co5 -0.00079 -0.00082 -0.00007
Co6 -0.00012 -0.00042 0.00186
Co7 0.00029 0.00054 0.00095
Co8 0.00012 0.00144 -0.00218
Re1 -0.00932 -0.00300 -0.01622
Re2 -0.00727 0.01175 -0.00426
Re3 0.13377 -0.28076 0.01577
Re4 -0.00428 -0.00245 -0.00713
Re5 -0.00129 0.00296 -0.00327
Re6 -0.00117 0.00406 0.00203
Re7 -0.00281 0.00192 -0.00072
Re8 0.00039 -0.00017 0.00107
Re9 0.00406 0.00347 -0.00717
Re10 0.01189 -0.00142 0.00694
Re11 -0.00954 0.01628 0.02439
Re12 0.00327 0.00823 -0.01537
Re13 -0.02259 0.06085 0.02890
Re14 -0.01325 0.00152 0.00533
Re15 -0.01084 0.01012 -0.00105
Re16 -0.00227 -0.00001 0.00433
Re17 -0.00092 0.00156 0.00024
Re18 0.00376 -0.00147 0.00295
Re19 -0.00138 0.00145 -0.00313
Re20 0.00122 -0.00152 -0.00036
Re21 0.00166 0.00016 -0.00044
Re22 0.00920 -0.00978 -0.00219
Re23 -0.02223 0.01228 -0.02893
Re24 -0.00659 0.01092 -0.00089
Re25 0.00625 0.00110 0.00037
Re26 0.01752 0.03126 -0.00058
Re27 0.00525 0.01677 0.00159
Re28 -0.00200 0.00150 -0.00050
Re29 -0.00219 0.00032 -0.00078
Re30 0.00210 0.00089 0.00145
Re31 -0.00221 0.00249 0.00228
Re32 0.00135 -0.00084 -0.00016
Re33 0.00171 0.00017 0.00144
Re34 0.00182 0.00100 0.00025
Re35 0.00409 -0.00310 0.00072
Re36 -0.00667 0.00572 0.00137
Re37 0.00636 -0.00341 -0.00165
Re38 -0.01390 0.01301 -0.00551
Re39 -0.01437 0.00795 0.00286
Re40 -0.00225 0.00154 -0.00100
Re41 -0.00025 0.00429 0.00120
Re42 0.00159 -0.00168 -0.00057
Re43 -0.00199 -0.00054 -0.00161
Re44 0.00171 -0.00086 0.00254
Re45 -0.00101 -0.00072 0.00118
Re46 -0.00013 0.00335 -0.00367
Re47 0.00796 0.00048 0.00043
Re48 -0.01729 0.00206 0.00044
Au1 -0.02485 0.05819 -0.02027
Au2 0.00230 -0.00035 -0.00032
Au3 -0.01684 -0.00338 0.00656
Au4 -0.00351 0.00083 0.00137
Au5 -0.00108 -0.00019 -0.00048
Au6 -0.00199 0.00204 -0.00101
Au7 0.00061 0.00078 0.00072
Au8 -0.00143 0.00012 -0.00110

Re3 moved by 0.00662 -0.01346 0.00000; energy -668469.936066
Co1 -0.00036 -0.00359 -0.00451
Co2 -0.00411 -0.00527 -0.01036
Co3 0.00098 -0.00105 0.00218
Co4 0.00168 0.00272 -0.00261
Co5 0.00081 -0.00130 0.00178
Co6 0.00172 -0.00169 0.00067
Co7 0.00133 -0.00074 0.00200
Co8 -0.00172 -0.00126 -0.00082
Re1 0.00906 0.00272 0.01569
Re2 0.00786 -0.01226 0.00440
Re3 -0.13323 0.27942 -0.01310
Re4 0.00345 0.00297 0.00579
Re5 0.00081 -0.00179 0.00280
Re6 0.00103 -0.00461 -0.00061
Re7 0.00094 -0.00142 -0.00056
Re8 -0.00003 0.00077 0.00010
Re9 -0.00455 -0.00446 0.00829
Re10 -0.01138 0.00254 -0.00806
Re11 0.00712 -0.01601 -0.02483
Re12 -0.00242 -0.00873 0.01704
Re13 0.02217 -0.06389 -0.03186
Re14 0.01389 -0.00319 -0.00381
Re15 0.01099 -0.01003 0.00335
Re16 0.00226 -0.00010 -0.00659
Re17 0.00078 -0.00061 -0.00223
Re18 -0.00087 -0.00023 -0.00187
Re19 0.00008 -0.00162 0.00332
Re20 -0.00031 0.00249 0.00215
Re21 -0.00118 -0.00047 0.00152
Re22 -0.00826 0.01022 0.00100
Re23 0.02317 -0.01414 0.02870
Re24 0.00796 -0.01085 0.00076
Re25 -0.00608 -0.00014 -0.00172
Re26 -0.01881 -0.03142 0.00098
Re27 -0.00451 -0.01732 -0.00028
Re28 0.00204 0.00018 -0.00098
Re29 0.00240 -0.00116 0.00041
Re30 -0.00317 -0.00051 -0.00116
Re31 0.00119 -0.00212 -0.00361
Re32 -0.00050 0.00162 0.00195
Re33 -0.00283 -0.00283 -0.00024
Re34 -0.00066 0.00172 -0.00154
Re35 -0.00433 0.00255 -0.00189
Re36 0.00854 -0.00609 -0.00015
Re37 -0.00675 0.00411 0.00009
Re38 0.01405 -0.01414 0.00758
Re39 0.01481 -0.00800 -0.00171
Re40 0.00156 -0.00125 -0.00014
Re41 -0.00033 -0.00271 -0.00283
Re42 -0.00121 0.00090 0.00210
Re43 0.00045 -0.00026 0.00261
Re44 -0.00147 0.00052 -0.00116
Re45 0.00016 0.00021 0.00012
Re46 -0.00022 -0.00350 0.00273
Re47 -0.00815 -0.00022 -0.00184
Re48 0.01847 -0.00113 -0.00147
Au1 0.02534 -0.05379 0.01964
Au2 0.00265 -0.00021 0.00017
Au3 0.01812 0.00426 -0.00598
Au4 0.00296 -0.00129 -0.00234
Au5 -0.00122 -0.00002 -0.00059
Au6 -0.00297 -0.00149 0.00118
Au7 0.00156 -0.00049 -0.00037
Au8 -0.00076 -0.00051 0.00074

Re3 moved by -0.00393 -0.00635 0.01301; energy -668469.936156
Co1 0.00324 0.00567 0.01587
Co2 0.00193 0.00428 0.01031
Co3 0.00061 -0.00082 0.00157
Co4 0.00288 0.00128 -0.00287
Co5 -0.00018 -0.00074 0.00105
Co6 0.00066 -0.00186 0.00192
Co7 0.00009 -0.00055 0.00178
Co8 -0.00202 0.00368 -0.00297
Re1 -0.01108 -0.00236 0.00801
Re2 -0.00065 -0.00223 0.00652
Re3 0.09458 0.15327 -0.23945
Re4 0.00486 0.00113 0.00161
Re5 -0.00029 -0.00201 0.00208
Re6 -0.00486 -0.00789 0.00207
Re7 -0.00106 -0.00125 0.00364
Re8 0.00128 0.00141 0.00295
Re9 -0.00729 -0.01257 0.02906
Re10 0.00041 0.00211 -0.00383
Re11 -0.03304 0.01354 0.02383
Re12 -0.01945 -0.03152 0.05993
Re13 0.00147 -0.01077 0.00684
Re14 0.00446 -0.00067 -0.00046
Re15 -0.00288 0.00046 0.00200
Re16 -0.00195 0.00514 0.00131
Re17 -0.00197 -0.00051 0.00117
Re18 0.00092 -0.00082 -0.00046
Re19 -0.00199 -0.00109 0.00443
Re20 0.00082 0.00070 -0.00009
Re21 -0.00112 0.00021 0.00174
Re22 0.00226 0.00171 -0.00331
Re23 0.02567 -0.02402 0.02279
Re24 0.00299 -0.00141 -0.00033
Re25 0.00151 -0.00100 -0.00023
Re26 -0.01881 -0.03031 -0.00163
Re27 -0.00932 -0.01581 0.00134
Re28 -0.00099 0.00087 -0.00020
Re29 0.00166 -0.00179 0.00025
Re30 -0.00006 0.00001 -0.00031
Re31 0.00019 0.00080 0.00055
Re32 0.00114 0.00234 0.00709
Re33 -0.00132 -0.00093 0.00529
Re34 -0.00469 -0.00014 0.00151
Re35 -0.00022 -0.00412 -0.00127
Re36 0.00064 -0.00108 0.00108
Re37 -0.00225 0.00098 -0.00058
Re38 -0.00238 0.00320 -0.00101
Re39 0.00218 -0.00223 0.00178
Re40 0.00015 -0.00051 -0.00006
Re41 -0.00178 0.00125 -0.00024
Re42 0.00084 -0.00092 0.00010
Re43 -0.00046 0.00025 0.00186
Re44 0.00016 0.00031 -0.00056
Re45 0.00057 -0.00174 0.00204
Re46 0.00164 -0.00443 0.00319
Re47 -0.00339 -0.00183 -0.00146
Re48 -0.00152 0.00244 -0.00157
Au1 0.01999 -0.03584 0.01165
Au2 0.00222 -0.00001 0.00028
Au3 -0.03952 0.00167 0.01092
Au4 0.00072 -0.00057 -0.00008
Au5 -0.00100 -0.00002 -0.00046
Au6 -0.00428 -0.00266 0.00160
Au7 0.00085 -0.00015 0.00008
Au8 -0.00177 0.00047 0.00035

Re3 moved by 0.00393 0.00635 -0.01301; energy -668469.936186
Co1 -0.00349 -0.00408 -0.01825
Co2 -0.00343 -0.00213 -0.01258
Co3 0.00028 -0.00094 0.00171
Co4 -0.00374 0.00048 -0.00046
Co5 0.00007 -0.00138 0.00062
Co6 0.00085 -0.00021 0.00076
Co7 0.00165 0.00031 0.00125
Co8 0.00034 -0.00337 -0.00004
Re1 0.01207 0.00189 -0.00839
Re2 0.00138 0.00167 -0.00624
Re3 -0.09365 -0.15340 0.23712
Re4 -0.00585 -0.00048 -0.00289
Re5 -0.00014 0.00319 -0.00253
Re6 0.00532 0.00805 -0.00249
Re7 -0.00070 0.00183 -0.00494
Re8 -0.00102 -0.00085 -0.00211
Re9 0.00678 0.01164 -0.02840
Re10 0.00012 -0.00098 0.00261
Re11 0.03087 -0.01324 -0.02509
Re12 0.01886 0.02857 -0.05269
Re13 -0.00431 0.01253 -0.00797
Re14 -0.00392 -0.00094 0.00197
Re15 0.00275 -0.00021 0.00023
Re16 0.00210 -0.00546 -0.00352
Re17 0.00195 0.00155 -0.00318
Re18 0.00193 -0.00087 0.00150
Re19 0.00074 0.00096 -0.00433
Re20 0.00005 0.00030 0.00194
Re21 0.00160 -0.00057 -0.00064
Re22 -0.00125 -0.00126 0.00200
Re23 -0.02497 0.02228 -0.02405
Re24 -0.00166 0.00165 0.00026
Re25 -0.00136 0.00184 -0.00105
Re26 0.01770 0.02953 0.00159
Re27 0.01021 0.01535 0.00009
Re28 0.00102 0.00083 -0.00129
Re29 -0.00154 0.00101 -0.00053
Re30 -0.00090 0.00054 0.00062
Re31 -0.00128 -0.00042 -0.00193
Re32 -0.00034 -0.00162 -0.00492
Re33 0.00015 -0.00180 -0.00411
Re34 0.00549 0.00284 -0.00264
Re35 -0.00008 0.00348 0.00009
Re36 0.00114 0.00058 0.00020
Re37 0.00184 -0.00008 -0.00093
Re38 0.00254 -0.00422 0.00294
Re39 -0.00139 0.00195 -0.00062
Re40 -0.00079 0.00079 -0.00111
Re41 0.00127 0.00041 -0.00131
Re42 -0.00040 0.00009 0.00145
Re43 -0.00098 -0.00120 -0.00078
Re44 0.00013 -0.00066 0.00202
Re45 -0.00153 0.00119 -0.00073
Re46 -0.00196 0.00434 -0.00416
Re47 0.00312 0.00216 -0.00004
Re48 0.00301 -0.00152 0.00060
Au1 -0.01845 0.03731 -0.01077
Au2 0.00272 -0.00056 -0.00046
Au3 0.04163 -0.00134 -0.01018
Au4 -0.00145 0.00016 -0.00075
Au5 -0.00126 -0.00013 -0.00064
Au6 -0.00077 0.00304 -0.00136
Au7 0.00133 0.00046 0.00030
Au8 -0.00036 -0.00087 -0.00072

Re4 moved by 0.01500 0.00000 0.00000; energy -668469.936084
Co1 0.00413 -0.00343 0.00339
Co2 -0.00022 0.00075 -0.00171
Co3 -0.00058 -0.00348 0.00281
Co4 0.00032 0.00047 -0.00049
Co5 0.00001 -0.00142 0.00124
Co6 0.00201 -0.00024 0.00007
Co7 0.00091 0.00146 0.00045
Co8 -0.00032 -0.00007 -0.00176
Re1 0.00457 -0.00108 0.00132
Re2 0.00376 0.00058 0.00229
Re3 0.00069 -0.00476 0.00525
Re4 -0.30377 -0.03351 -0.00860
Re5 0.01920 0.02549 0.00144
Re6 0.06986 0.00954 0.03542
Re7 0.00791 0.00232 -0.01487
Re8 0.02069 -0.01536 -0.03204
Re9 0.00212 0.00423 -0.00199
Re10 0.00109 0.00312 0.00116
Re11 -0.00119 0.00007 -0.00028
Re12 0.00245 -0.00088 -0.00292
Re13 -0.00214 0.00290 0.00071
Re14 0.00329 -0.00080 -0.00263
Re15 0.00122 -0.00161 0.00130
Re16 0.01543 -0.00846 -0.00205
Re17 0.01829 -0.00714 -0.00723
Re18 -0.00054 0.00610 0.00112
Re19 0.01312 -0.00299 -0.00007
Re20 -0.00262 0.00293 0.00154
Re21 -0.00644 0.00710 0.00543
Re22 -0.00026 -0.00062 -0.00017
Re23 -0.00220 -0.00072 -0.00040
Re24 0.00348 -0.00039 0.00203
Re25 -0.00075 0.00345 -0.00118
Re26 0.00104 0.00077 0.00088
Re27 0.00203 -0.00191 0.00024
Re28 0.01341 0.01282 -0.00208
Re29 0.01358 -0.00497 -0.00051
Re30 -0.00547 0.00591 -0.00017
Re31 0.00804 -0.00237 0.00013
Re32 -0.00369 0.00655 0.00167
Re33 -0.01370 0.00422 -0.00022
Re34 0.00218 0.00709 -0.00679
Re35 -0.00085 -0.00027 -0.00035
Re36 0.00163 -0.00078 -0.00053
Re37 -0.00131 0.00179 -0.00194
Re38 0.00148 -0.00246 0.00101
Re39 -0.00019 -0.00396 -0.00447
Re40 0.01417 -0.00820 0.00091
Re41 0.00965 -0.01055 0.00307
Re42 -0.00138 -0.00240 -0.01250
Re43 0.00898 -0.01512 -0.00040
Re44 0.00619 0.01009 0.01696
Re45 -0.00267 0.00188 0.00197
Re46 -0.00101 0.00184 -0.00149
Re47 -0.00181 0.00129 0.00082
Re48 0.00377 -0.00047 -0.00108
Au1 0.00512 0.00747 0.01340
Au2 0.00767 0.01029 0.02190
Au3 0.00197 -0.00254 0.00238
Au4 -0.00011 -0.00067 -0.00159
Au5 0.00017 -0.00008 0.00004
Au6 -0.00154 0.00008 -0.00105
Au7 0.00128 0.00032 -0.00074
Au8 0.05783 0.00079 -0.01806

Re4 moved by -0.01500 0.00000 0.00000; energy -668469.936163
Co1 -0.00383 0.00535 -0.00511
Co2 -0.00129 0.00140 -0.00087
Co3 0.00144 0.00179 0.00052
Co4 -0.00127 0.00124 -0.00276
Co5 -0.00009 -0.00072 0.00053
Co6 -0.00042 -0.00189 0.00249
Co7 0.00076 -0.00175 0.00256
Co8 -0.00131 0.00033 -0.00120
Re1 -0.00388 0.00069 -0.00165
Re2 -0.00328 -0.00161 -0.00178
Re3 -0.00077 0.00314 -0.00369
Re4 0.30237 0.03346 0.00629
Re5 -0.01935 -0.02299 -0.00196
Re6 -0.06459 -0.01039 -0.03199
Re7 -0.00981 -0.00173 0.01354
Re8 -0.01888 0.01451 0.03144
Re9 -0.00214 -0.00520 0.00297
Re10 -0.00052 -0.00210 -0.00235
Re11 0.00035 -0.00085 -0.00158
Re12 -0.00144 0.00050 0.00434
Re13 -0.00063 -0.00128 -0.00177
Re14 -0.00289 -0.00085 0.00423
Re15 -0.00132 0.00179 0.00095
Re16 -0.01509 0.00819 -0.00027
Re17 -0.01834 0.00818 0.00511
Re18 0.00308 -0.00787 0.00005
Re19 -0.01432 0.00286 0.00022
Re20 0.00349 -0.00200 0.00031
Re21 0.00693 -0.00740 -0.00448
Re22 0.00119 0.00108 -0.00115
Re23 0.00134 -0.00027 -0.00143
Re24 -0.00218 0.00060 -0.00225
Re25 0.00095 -0.00261 -0.00006
Re26 -0.00116 -0.00001 -0.00059
Re27 -0.00125 0.00127 0.00104
Re28 -0.01343 -0.01123 0.00058
Re29 -0.01411 0.00371 0.00031
Re30 0.00460 -0.00552 0.00054
Re31 -0.00917 0.00266 -0.00155
Re32 0.00464 -0.00582 0.00016
Re33 0.01263 -0.00701 0.00140
Re34 -0.00106 -0.00444 0.00566
Re35 0.00050 -0.00035 -0.00078
Re36 0.00007 0.00029 0.00180
Re37 0.00077 -0.00092 0.00035
Re38 -0.00131 0.00140 0.00095
Re39 0.00100 0.00375 0.00568
Re40 -0.01526 0.00865 -0.00208
Re41 -0.01020 0.01217 -0.00466
Re42 0.00131 0.00233 0.01427
Re43 -0.01060 0.01444 0.00146
Re44 -0.00718 -0.00969 -0.01666
Re45 0.00174 -0.00238 -0.00070
Re46 0.00055 -0.00154 0.00043
Re47 0.00160 -0.00098 -0.00221
Re48 -0.00231 0.00141 0.00014
Au1 -0.00290 -0.00716 -0.01229
Au2 -0.00253 -0.01088 -0.02231
Au3 -0.00127 0.00292 -0.00142
Au4 -0.00052 0.00017 0.00070
Au5 -0.00242 -0.00012 -0.00100
Au6 -0.00340 0.00046 0.00121
Au7 0.00091 0.00004 0.00113
Au8 -0.06453 -0.00122 0.01922

Re4 moved by -0.00662 0.01346 0.00000; energy -668469.936676
Co1 -0.01009 0.02699 -0.00731
Co2 -0.00137 0.00142 -0.00151
Co3 0.00144 0.00129 0.00045
Co4 -0.00049 0.00170 -0.00223
Co5 0.00017 -0.00027 0.00096
Co6 0.00091 -0.00062 0.00081
Co7 0.00003 -0.00181 0.00272
Co8 -0.00100 0.00008 -0.00194
Re1 -0.00148 0.00152 -0.00090
Re2 -0.00135 -0.00074 -0.00017
Re3 -0.00189 -0.00250 -0.00253
Re4 0.10304 -0.21351 -0.04075
Re5 0.01115 0.02554 0.00244
Re6 -0.01665 -0.00710 -0.01709
Re7 -0.00534 0.00750 -0.01290
Re8 -0.00540 0.01506 0.03242
Re9 0.00412 -0.00214 0.00185
Re10 0.00238 0.00291 0.00065
Re11 -0.00040 -0.00155 -0.00024
Re12 -0.00164 0.00231 0.00083
Re13 -0.00147 0.00010 -0.00309
Re14 0.00029 -0.00025 0.00261
Re15 -0.00179 0.00124 0.00137
Re16 -0.01274 0.01187 -0.00241
Re17 -0.01278 0.00436 0.00299
Re18 0.00794 -0.00521 0.00040
Re19 -0.01872 0.00244 -0.00116
Re20 0.00804 -0.00016 0.00207
Re21 0.01001 -0.00920 -0.00065
Re22 0.00222 0.00052 -0.00160
Re23 0.00128 -0.00141 -0.00078
Re24 -0.00052 0.00076 -0.00122
Re25 0.00274 0.00061 -0.00179
Re26 -0.00293 0.00373 -0.00217
Re27 -0.00174 -0.00005 0.00143
Re28 0.00375 0.01729 -0.00273
Re29 -0.00670 0.01200 0.00116
Re30 0.00410 0.00010 0.00072
Re31 -0.00792 0.00604 -0.00019
Re32 0.00410 -0.00165 0.00136
Re33 0.00975 -0.00360 0.00508
Re34 0.00535 0.00522 -0.00534
Re35 0.00089 -0.00010 0.00044
Re36 0.00006 0.00193 0.00275
Re37 0.00180 0.00006 0.00027
Re38 -0.00164 0.00295 0.00285
Re39 -0.00321 -0.00005 0.00562
Re40 -0.01199 0.00939 -0.00254
Re41 -0.01627 0.01436 -0.00561
Re42 -0.01113 0.03987 0.02519
Re43 -0.00902 0.01028 0.00118
Re44 -0.00929 0.00469 -0.01727
Re45 0.00229 0.00151 -0.00250
Re46 -0.00029 -0.00118 0.00045
Re47 0.00029 -0.00171 -0.00073
Re48 -0.00037 0.00170 -0.00360
Au1 0.00640 0.00759 0.01492
Au2 0.00953 0.00780 0.02091
Au3 -0.00036 0.00097 -0.00080
Au4 -0.00044 0.00095 -0.00048
Au5 -0.00085 0.00056 -0.00166
Au6 -0.00289 0.00109 0.00058
Au7 -0.00061 -0.00020 0.00142
Au8 -0.02133 -0.00330 0.00706

Re4 moved by 0.00662 -0.01346 0.00000; energy -668469.936563
Co1 0.01086 -0.02643 0.00607
Co2 -0.00018 0.00075 -0.00108
Co3 -0.00062 -0.00294 0.00289
Co4 -0.00040 0.00003 -0.00106
Co5 -0.00029 -0.00186 0.00082
Co6 0.00067 -0.00151 0.00174
Co7 0.00161 0.00148 0.00030
Co8 -0.00066 0.00019 -0.00101
Re1 0.00232 -0.00210 0.00080
Re2 0.00173 -0.00029 0.00062
Re3 0.00186 0.00096 0.00409
Re4 -0.10411 0.21194 0.03951
Re5 -0.01072 -0.02335 -0.00291
Re6 0.01804 0.00630 0.01885
Re7 0.00352 -0.00677 0.01142
Re8 0.00748 -0.01573 -0.03289
Re9 -0.00466 0.00108 -0.00062
Re10 -0.00182 -0.00190 -0.00182
Re11 -0.00045 0.00080 -0.00161
Re12 0.00270 -0.00270 0.00065
Re13 -0.00120 0.00149 0.00205
Re14 0.00028 -0.00137 -0.00104
Re15 0.00171 -0.00107 0.00088
Re16 0.01299 -0.01228 0.00020
Re17 0.01250 -0.00322 -0.00488
Re18 -0.00520 0.00365 0.00071
Re19 0.01763 -0.00266 0.00128
Re20 -0.00717 0.00120 -0.00029
Re21 -0.00955 0.00888 0.00163
Re22 -0.00129 0.00005 0.00032
Re23 -0.00216 0.00040 -0.00103
Re24 0.00185 -0.00065 0.00110
Re25 -0.00251 0.00023 0.00052
Re26 0.00281 -0.00304 0.00250
Re27 0.00256 -0.00061 -0.00014
Re28 -0.00368 -0.01566 0.00125
Re29 0.00637 -0.01356 -0.00131
Re30 -0.00508 0.00010 -0.00034
Re31 0.00679 -0.00575 -0.00125
Re32 -0.00328 0.00237 0.00052
Re33 -0.01078 0.00078 -0.00394
Re34 -0.00430 -0.00252 0.00416
Re35 -0.00125 -0.00052 -0.00159
Re36 0.00174 -0.00244 -0.00164
Re37 -0.00234 0.00080 -0.00184
Re38 0.00176 -0.00390 -0.00079
Re39 0.00394 -0.00028 -0.00440
Re40 0.01102 -0.00903 0.00134
Re41 0.01568 -0.01262 0.00388
Re42 0.00979 -0.03699 -0.02238
Re43 0.00750 -0.01103 -0.00012
Re44 0.00833 -0.00425 0.01751
Re45 -0.00333 -0.00157 0.00361
Re46 -0.00023 0.00147 -0.00153
Re47 -0.00051 0.00203 -0.00066
Re48 0.00187 -0.00083 0.00255
Au1 -0.00393 -0.00741 -0.01379
Au2 -0.00467 -0.00815 -0.02123
Au3 0.00098 -0.00047 0.00162
Au4 -0.00020 -0.00135 -0.00033
Au5 -0.00152 -0.00083 0.00063
Au6 -0.00204 -0.00056 -0.00036
Au7 0.00272 0.00056 -0.00092
Au8 0.01854 0.00266 -0.00721

Re4 moved by -0.00393 -0.00635 0.01301; energy -668469.936380
Co1 0.00905 -0.01723 0.01019
Co2 -0.00045 0.00114 -0.00122
Co3 -0.00030 0.00137 -0.00002
Co4 -0.00129 -0.00003 -0.00207
Co5 -0.00027 -0.00118 0.00133
Co6 -0.00092 -0.00298 0.00201
Co7 0.00234 0.00019 0.00004
Co8 -0.00105 0.00042 -0.00184
Re1 -0.00130 -0.00033 0.00553
Re2 0.00159 -0.00059 0.00204
Re3 0.00553 -0.00199 0.00206
Re4 0.08659 0.07355 -0.25446
Re5 -0.01546 -0.02394 -0.00421
Re6 -0.00853 0.00124 0.00785
Re7 -0.01103 -0.01314 0.03844
Re8 -0.02726 0.01387 0.02693
Re9 -0.00560 -0.00350 0.00388
Re10 0.00044 0.00064 0.00460
Re11 0.00007 -0.00008 0.00365
Re12 0.00078 -0.00212 0.00458
Re13 -0.00075 0.00068 0.00026
Re14 -0.00275 -0.00146 0.00340
Re15 0.00047 -0.00013 0.00118
Re16 -0.00205 -0.00301 -0.00061
Re17 0.00283 -0.00057 -0.00159
Re18 -0.00260 -0.00068 0.00048
Re19 -0.00458 0.00217 -0.00108
Re20 -0.00243 -0.00116 0.00056
Re21 0.00387 0.00083 -0.00240
Re22 -0.00116 0.00053 0.00051
Re23 -0.00081 -0.00040 -0.00112
Re24 0.00224 -0.00021 0.00136
Re25 0.00055 0.00101 0.00134
Re26 0.00156 -0.00344 0.00281
Re27 0.00031 0.00085 0.00069
Re28 -0.00676 -0.01111 0.00253
Re29 -0.00271 -0.00234 0.00225
Re30 0.00138 -0.00342 0.00021
Re31 -0.00073 0.00000 0.00008
Re32 0.00093 -0.00268 0.00101
Re33 -0.00104 0.00207 -0.00205
Re34 -0.00886 -0.01560 0.02651
Re35 -0.00047 -0.00123 0.00254
Re36 -0.00031 0.00083 0.00245
Re37 -0.00119 0.00065 -0.00080
Re38 -0.00057 0.00109 0.00250
Re39 -0.00256 0.00440 0.00242
Re40 -0.00338 0.00020 0.00008
Re41 -0.00103 0.00198 -0.00327
Re42 0.00405 -0.01006 0.00886
Re43 0.00256 -0.00117 -0.00121
Re44 0.01527 -0.01556 0.01694
Re45 -0.00073 -0.00275 0.00466
Re46 0.00041 -0.00111 0.00023
Re47 0.00110 -0.00072 -0.00206
Re48 -0.00174 0.00097 0.00432
Au1 0.01202 0.01874 0.03408
Au2 0.01210 0.01482 0.02923
Au3 -0.00004 0.00101 0.00075
Au4 -0.00027 -0.00049 0.00004
Au5 -0.00187 -0.00050 -0.00005
Au6 -0.00374 -0.00005 0.00095
Au7 0.00186 0.00015 0.00055
Au8 -0.04129 0.00159 0.01115

Re4 moved by 0.00393 0.00635 -0.01301; energy -668469.936267
Co1 -0.00866 0.01885 -0.01178
Co2 -0.00110 0.00103 -0.00135
Co3 0.00119 -0.00315 0.00333
Co4 0.00030 0.00174 -0.00130
Co5 0.00016 -0.00099 0.00043
Co6 0.00260 0.00100 0.00057
Co7 -0.00074 -0.00048 0.00295
Co8 -0.00057 -0.00015 -0.00111
Re1 0.00170 -0.00114 -0.00406
Re2 -0.00115 -0.00048 -0.00162
Re3 -0.00535 0.00033 -0.00057
Re4 -0.08779 -0.07483 0.25652
Re5 0.01576 0.02628 0.00419
Re6 0.00849 -0.00197 -0.00666
Re7 0.01049 0.01613 -0.04460
Re8 0.02884 -0.01411 -0.02643
Re9 0.00542 0.00239 -0.00277
Re10 0.00012 0.00039 -0.00585
Re11 -0.00084 -0.00058 -0.00511
Re12 0.00024 0.00170 -0.00311
Re13 -0.00211 0.00093 -0.00126
Re14 0.00314 -0.00021 -0.00179
Re15 -0.00059 0.00030 0.00107
Re16 0.00195 0.00286 -0.00161
Re17 -0.00301 0.00159 -0.00030
Re18 0.00528 -0.00103 0.00062
Re19 0.00335 -0.00241 0.00118
Re20 0.00337 0.00218 0.00133
Re21 -0.00350 -0.00109 0.00340
Re22 0.00207 0.00006 -0.00187
Re23 -0.00011 -0.00056 -0.00071
Re24 -0.00105 0.00043 -0.00156
Re25 -0.00046 -0.00036 -0.00261
Re26 -0.00168 0.00404 -0.00243
Re27 0.00051 -0.00156 0.00063
Re28 0.00675 0.01266 -0.00414
Re29 0.00254 0.00109 -0.00246
Re30 -0.00237 0.00373 0.00012
Re31 -0.00031 0.00035 -0.00162
Re32 -0.00010 0.00350 0.00089
Re33 -0.00003 -0.00486 0.00324
Re34 0.00992 0.01807 -0.02721
Re35 0.00017 0.00069 -0.00401
Re36 0.00220 -0.00142 -0.00126
Re37 0.00067 0.00018 -0.00073
Re38 0.00071 -0.00208 -0.00050
Re39 0.00313 -0.00454 -0.00124
Re40 0.00273 -0.00002 -0.00117
Re41 0.00054 -0.00041 0.00173
Re42 -0.00366 0.00934 -0.00755
Re43 -0.00410 0.00027 0.00221
Re44 -0.01602 0.01589 -0.01594
Re45 -0.00038 0.00262 -0.00352
Re46 -0.00085 0.00143 -0.00138
Re47 -0.00125 0.00100 0.00065
Re48 0.00316 -0.00011 -0.00528
Au1 -0.00909 -0.01748 -0.03207
Au2 -0.00753 -0.01593 -0.03017
Au3 0.00064 -0.00048 0.00009
Au4 -0.00037 0.00004 -0.00092
Au5 -0.00045 0.00026 -0.00099
Au6 -0.00118 0.00056 -0.00089
Au7 0.00041 0.00018 -0.00018
Au8 0.03786 -0.00169 -0.01147

Re6 moved by 0.01500 0.00000 0.00000; energy -668469.936141
Co1 0.01000 0.01440 -0.00256
Co2 -0.00082 0.00157 -0.00107
Co3 0.00203 -0.00209 0.00275
Co4 -0.00130 0.00109 -0.00200
Co5 -0.00068 -0.00084 0.00103
Co6 0.00237 -0.00198 0.00112
Co7 0.00187 -0.00098 0.00138
Co8 -0.00198 0.00025 -0.00133
Re1 0.00907 0.00150 -0.00317
Re2 0.00391 -0.00132 -0.00256
Re3 0.00503 0.00046 -0.00294
Re4 0.06418 0.01399 0.01574
Re5 -0.00359 -0.01556 0.00500
Re6 -0.30308 0.00477 -0.00779
Re7 -0.00248 0.00065 0.00116
Re8 0.00686 0.00777 0.01881
Re9 0.00756 0.00107 -0.01023
Re10 0.00176 -0.00022 -0.00186
Re11 0.00161 -0.00006 -0.00339
Re12 0.00210 0.00469 -0.00498
Re13 -0.00417 -0.00525 0.00026
Re14 -0.00132 0.00084 0.00177
Re15 -0.00083 0.00123 0.00192
Re16 0.00068 -0.01993 -0.00687
Re17 0.04646 0.01900 -0.00805
Re18 0.01536 -0.01033 -0.00322
Re19 -0.00031 0.00081 -0.00283
Re20 0.01065 -0.00317 -0.00350
Re21 0.01361 -0.01501 -0.00726
Re22 0.00213 0.00023 0.00174
Re23 -0.00029 -0.00214 0.00056
Re24 0.00020 0.00208 0.00042
Re25 -0.00240 -0.00465 -0.00075
Re26 -0.00071 0.00310 0.00006
Re27 -0.00045 0.00220 0.00223
Re28 -0.00613 0.00457 0.00094
Re29 -0.00174 0.00744 0.00046
Re30 0.00653 -0.00021 0.00000
Re31 -0.01112 0.00859 0.00016
Re32 0.00952 -0.00284 -0.00039
Re33 0.00785 -0.00474 0.00193
Re34 0.00163 0.00032 -0.00046
Re35 0.00200 -0.00028 0.00063
Re36 0.00231 0.00559 0.00699
Re37 0.00809 0.00084 0.00133
Re38 -0.00157 0.00017 -0.00006
Re39 -0.00089 0.00144 0.00035
Re40 -0.00320 0.00592 -0.00180
Re41 -0.00591 0.00313 -0.00240
Re42 0.01434 -0.00885 0.00434
Re43 -0.01096 0.00685 -0.00018
Re44 0.01384 -0.01548 0.00675
Re45 0.00996 -0.00309 0.00453
Re46 0.00197 0.00038 -0.00169
Re47 0.00172 -0.00054 -0.00148
Re48 0.00020 0.00044 -0.00031
Au1 0.02735 -0.01826 -0.02571
Au2 0.00409 -0.00002 0.00067
Au3 0.02940 -0.01701 0.02733
Au4 -0.00006 -0.00087 -0.00057
Au5 0.01576 0.02893 -0.00045
Au6 -0.00210 -0.00035 0.00008
Au7 0.00132 -0.00005 0.00020
Au8 0.00275 -0.00020 -0.00080

Re6 moved by -0.01500 0.00000 0.00000; energy -668469.936112
Co1 -0.01012 -0.01277 0.00088
Co2 -0.00073 0.00057 -0.00146
Co3 -0.00119 0.00043 0.00053
Co4 0.00035 0.00066 -0.00128
Co5 0.00062 -0.00129 0.00072
Co6 -0.00081 -0.00022 0.00148
Co7 -0.00018 0.00078 0.00161
Co8 0.00034 -0.00003 -0.00161
Re1 -0.00814 -0.00197 0.00293
Re2 -0.00344 0.00017 0.00313
Re3 -0.00486 -0.00194 0.00462
Re4 -0.07026 -0.01340 -0.01868
Re5 0.00297 0.01765 -0.00588
Re6 0.30287 -0.00657 0.00893
Re7 0.00063 -0.00004 -0.00244
Re8 -0.00602 -0.00737 -0.01784
Re9 -0.00851 -0.00209 0.01150
Re10 -0.00126 0.00127 0.00055
Re11 -0.00251 -0.00067 0.00159
Re12 -0.00100 -0.00499 0.00647
Re13 0.00131 0.00689 -0.00144
Re14 0.00191 -0.00257 -0.00022
Re15 0.00085 -0.00108 0.00033
Re16 -0.00013 0.01878 0.00430
Re17 -0.04234 -0.01772 0.00475
Re18 -0.01236 0.00851 0.00433
Re19 -0.00092 -0.00109 0.00291
Re20 -0.00974 0.00422 0.00535
Re21 -0.01291 0.01452 0.00825
Re22 -0.00118 0.00028 -0.00300
Re23 -0.00049 0.00111 -0.00243
Re24 0.00109 -0.00184 -0.00052
Re25 0.00261 0.00550 -0.00061
Re26 0.00051 -0.00235 0.00031
Re27 0.00125 -0.00282 -0.00087
Re28 0.00631 -0.00304 -0.00233
Re29 0.00168 -0.00831 -0.00088
Re30 -0.00756 0.00076 0.00035
Re31 0.01002 -0.00821 -0.00165
Re32 -0.00873 0.00369 0.00231
Re33 -0.00899 0.00196 -0.00069
Re34 -0.00046 0.00241 -0.00078
Re35 -0.00231 -0.00033 -0.00185
Re36 -0.00050 -0.00616 -0.00564
Re37 -0.00854 0.00004 -0.00287
Re38 0.00163 -0.00114 0.00203
Re39 0.00155 -0.00168 0.00087
Re40 0.00265 -0.00562 0.00057
Re41 0.00533 -0.00140 0.00091
Re42 -0.01410 0.00815 -0.00275
Re43 0.00957 -0.00779 0.00116
Re44 -0.01384 0.01539 -0.00550
Re45 -0.01089 0.00254 -0.00315
Re46 -0.00246 -0.00012 0.00055
Re47 -0.00198 0.00087 -0.00001
Re48 0.00129 0.00044 -0.00070
Au1 -0.02632 0.01966 0.02843
Au2 0.00079 -0.00058 -0.00088
Au3 -0.02718 0.01638 -0.02461
Au4 -0.00060 0.00041 -0.00031
Au5 -0.01757 -0.02799 -0.00059
Au6 -0.00286 0.00090 0.00009
Au7 0.00088 0.00043 0.00023
Au8 -0.00500 -0.00016 0.00051

Re6 moved by -0.00662 0.01346 0.00000; energy -668469.936203
Co1 0.00772 0.01665 -0.00265
Co2 -0.00025 0.00110 -0.00064
Co3 -0.00046 0.00134 0.00234
Co4 -0.00005 -0.00002 -0.00133
Co5 -0.00010 -0.00154 0.00082
Co6 -0.00047 -0.00056 0.00100
Co7 -0.00110 0.00032 0.00128
Co8 -0.00013 -0.00067 -0.00160
Re1 -0.00273 -0.00511 0.00038
Re2 -0.00229 0.00274 -0.00325
Re3 -0.00095 0.00371 -0.00295
Re4 -0.02169 -0.00802 -0.00513
Re5 -0.00407 0.04923 -0.00699
Re6 0.13830 -0.26397 -0.00774
Re7 0.00006 0.00156 -0.00450
Re8 0.00737 0.00812 0.02004
Re9 -0.00259 0.00711 -0.01060
Re10 -0.00042 0.00236 0.00213
Re11 -0.00206 -0.00098 0.00045
Re12 0.00433 0.00368 -0.00453
Re13 -0.00348 0.00870 -0.00373
Re14 0.00145 -0.00165 0.00009
Re15 0.00217 -0.00058 0.00062
Re16 -0.01713 0.05880 0.01317
Re17 -0.01217 -0.00895 0.00329
Re18 -0.01094 0.00740 0.00338
Re19 0.00096 -0.00012 0.00108
Re20 -0.01786 0.00627 0.00723
Re21 -0.00846 0.00804 0.00553
Re22 -0.00073 0.00068 -0.00215
Re23 -0.00126 0.00123 -0.00342
Re24 0.00122 -0.00021 0.00029
Re25 -0.00336 0.00861 0.00127
Re26 0.00265 0.00120 0.00037
Re27 0.00350 0.00011 0.00227
Re28 0.00582 0.00133 -0.00097
Re29 0.00391 -0.00470 -0.00191
Re30 -0.00268 0.00701 -0.00002
Re31 0.01165 -0.00602 -0.00169
Re32 -0.00624 0.00728 -0.00179
Re33 -0.00803 0.00413 0.00144
Re34 -0.00024 0.00342 -0.00146
Re35 -0.00163 0.00072 -0.00097
Re36 0.00392 0.00327 0.00668
Re37 -0.00368 -0.00424 -0.00094
Re38 0.00157 -0.00117 0.00150
Re39 0.00147 -0.00018 0.00115
Re40 0.00596 -0.00409 0.00143
Re41 0.00651 0.00275 0.00080
Re42 -0.01483 0.00861 -0.00350
Re43 0.01037 -0.00529 0.00099
Re44 -0.00763 0.00709 -0.00355
Re45 -0.01858 0.00403 -0.00535
Re46 -0.00187 0.00082 0.00052
Re47 -0.00053 0.00219 0.00036
Re48 0.00253 0.00077 -0.00054
Au1 -0.02715 0.01874 0.02832
Au2 0.00137 -0.00029 0.00034
Au3 -0.02805 0.01670 -0.02516
Au4 -0.00141 0.00237 -0.00074
Au5 0.01723 0.02760 -0.00039
Au6 -0.00329 0.00049 -0.00028
Au7 0.00119 0.00024 0.00019
Au8 -0.00263 -0.00020 -0.00023

Re6 moved by 0.00662 -0.01346 0.00000; energy -668469.936131
Co1 -0.00799 -0.01494 0.00096
Co2 -0.00130 0.00103 -0.00188
Co3 0.00134 -0.00310 0.00100
Co4 -0.00091 0.00176 -0.00194
Co5 0.00007 -0.00057 0.00093
Co6 0.00202 -0.00155 0.00165
Co7 0.00271 -0.00055 0.00169
Co8 -0.00150 0.00090 -0.00133
Re1 0.00375 0.00461 -0.00080
Re2 0.00265 -0.00385 0.00378
Re3 0.00097 -0.00509 0.00463
Re4 0.01969 0.00866 0.00355
Re5 0.00205 -0.04426 0.00528
Re6 -0.13906 0.26243 0.00884
Re7 -0.00194 -0.00103 0.00315
Re8 -0.00747 -0.00710 -0.01914
Re9 0.00225 -0.00848 0.01185
Re10 0.00096 -0.00125 -0.00329
Re11 0.00116 0.00029 -0.00237
Re12 -0.00326 -0.00396 0.00604
Re13 0.00067 -0.00712 0.00270
Re14 -0.00086 -0.00008 0.00146
Re15 -0.00216 0.00074 0.00164
Re16 0.01925 -0.06346 -0.01697
Re17 0.01289 0.01028 -0.00568
Re18 0.01397 -0.00926 -0.00229
Re19 -0.00212 -0.00014 -0.00098
Re20 0.01909 -0.00538 -0.00558
Re21 0.00891 -0.00833 -0.00438
Re22 0.00165 -0.00022 0.00080
Re23 0.00041 -0.00226 0.00166
Re24 0.00005 0.00045 -0.00043
Re25 0.00354 -0.00777 -0.00256
Re26 -0.00283 -0.00046 -0.00002
Re27 -0.00269 -0.00073 -0.00092
Re28 -0.00582 0.00043 -0.00053
Re29 -0.00364 0.00391 0.00166
Re30 0.00171 -0.00652 0.00037
Re31 -0.01276 0.00641 0.00021
Re32 0.00721 -0.00652 0.00369
Re33 0.00681 -0.00686 -0.00019
Re34 0.00138 -0.00072 0.00021
Re35 0.00131 -0.00136 -0.00022
Re36 -0.00208 -0.00387 -0.00537
Re37 0.00322 0.00516 -0.00069
Re38 -0.00150 0.00019 0.00049
Re39 -0.00083 -0.00007 0.00003
Re40 -0.00682 0.00440 -0.00250
Re41 -0.00697 -0.00135 -0.00245
Re42 0.01507 -0.00933 0.00512
Re43 -0.01181 0.00437 -0.00002
Re44 0.00796 -0.00741 0.00500
Re45 0.01738 -0.00442 0.00654
Re46 0.00140 -0.00054 -0.00166
Re47 0.00030 -0.00185 -0.00188
Re48 -0.00105 0.00012 -0.00041
Au1 0.02781 -0.01754 -0.02551
Au2 0.00364 -0.00027 -0.00050
Au3 0.03034 -0.01688 0.02777
Au4 0.00076 -0.00286 -0.00002
Au5 -0.01873 -0.02688 -0.00066
Au6 -0.00167 0.00006 0.00046
Au7 0.00100 0.00013 0.00024
Au8 0.00045 -0.00016 -0.00019

Re6 moved by -0.00393 -0.00635 0.01301; energy -668469.936289
Co1 -0.01222 -0.01882 0.00520
Co2 -0.00110 0.00047 -0.00281
Co3 -0.00038 -0.00211 0.00148
Co4 -0.00072 0.00165 -0.00249
Co5 0.00096 -0.00144 0.00096
Co6 0.00072 -0.00005 0.00204
Co7 0.00185 0.00040 0.00213
Co8 -0.00019 0.00015 -0.00206
Re1 -0.00459 0.00006 -0.00116
Re2 -0.00385 -0.00665 -0.00233
Re3 -0.00199 -0.00247 0.00828
Re4 0.00699 -0.00522 0.00793
Re5 0.01649 -0.03070 0.01406
Re6 0.06907 0.10855 -0.25148
Re7 0.00075 -0.00297 0.00507
Re8 0.01215 0.01982 0.03742
Re9 -0.01342 -0.02139 0.04242
Re10 -0.00095 0.00210 0.00092
Re11 -0.00211 -0.00051 0.00151
Re12 -0.00838 -0.01520 0.02767
Re13 0.00098 -0.00308 -0.00179
Re14 0.00131 -0.00189 -0.00030
Re15 0.00040 -0.00076 0.00065
Re16 -0.00907 0.00266 0.00687
Re17 -0.03640 0.00176 0.01360
Re18 0.00362 -0.00226 0.00210
Re19 -0.00365 0.00045 0.00547
Re20 0.00475 0.00083 -0.00172
Re21 -0.00343 0.00213 0.00046
Re22 0.00207 -0.00016 0.00098
Re23 0.00102 -0.00168 0.00186
Re24 0.00066 -0.00066 0.00191
Re25 0.00280 0.00077 -0.00421
Re26 -0.00136 -0.00196 0.00121
Re27 -0.00115 -0.00307 0.00029
Re28 -0.00103 -0.00076 -0.00121
Re29 -0.00102 -0.00187 0.00060
Re30 -0.00352 -0.00259 0.00111
Re31 -0.00048 -0.00113 -0.00070
Re32 -0.00052 -0.00112 0.00346
Re33 -0.00019 -0.00134 0.00136
Re34 -0.00204 -0.00052 0.00261
Re35 0.00034 0.00220 0.00269
Re36 0.00498 0.00569 0.01535
Re37 -0.00029 0.00344 -0.00438
Re38 -0.00149 0.00005 0.00007
Re39 -0.00082 0.00018 0.00014
Re40 -0.00127 -0.00091 -0.00095
Re41 0.00001 -0.00126 -0.00056
Re42 -0.00261 0.00106 0.00193
Re43 -0.00197 -0.00161 0.00070
Re44 -0.00186 0.00410 -0.00186
Re45 0.00273 -0.00165 -0.00012
Re46 -0.00083 -0.00295 0.00213
Re47 0.00210 0.00141 0.00224
Re48 -0.00006 0.00040 0.00146
Au1 -0.02924 0.02023 0.02442
Au2 0.00225 -0.00076 0.00008
Au3 0.03223 -0.01846 0.02415
Au4 -0.00018 -0.00047 -0.00067
Au5 -0.01351 -0.02077 -0.00010
Au6 -0.00224 0.00058 0.00414
Au7 0.00054 0.00056 0.00043
Au8 -0.00163 -0.00047 -0.00067

Re6 moved by 0.00393 0.00635 -0.01301; energy -668469.936226
Co1 0.01180 0.02014 -0.00727
Co2 -0.00043 0.00168 0.00031
Co3 0.00129 0.00028 0.00180
Co4 -0.00015 0.00005 -0.00074
Co5 -0.00100 -0.00069 0.00076
Co6 0.00082 -0.00196 0.00053
Co7 -0.00007 -0.00058 0.00082
Co8 -0.00151 0.00010 -0.00085
Re1 0.00544 -0.00039 0.00079
Re2 0.00428 0.00560 0.00313
Re3 0.00148 0.00013 -0.00482
Re4 -0.00775 0.00581 -0.00922
Re5 -0.01790 0.03315 -0.01475
Re6 -0.07056 -0.11141 0.25594
Re7 -0.00280 0.00364 -0.00658
Re8 -0.01257 -0.02031 -0.03785
Re9 0.01443 0.02289 -0.04618
Re10 0.00148 -0.00097 -0.00207
Re11 0.00118 -0.00017 -0.00331
Re12 0.00925 0.01454 -0.02574
Re13 -0.00362 0.00465 0.00062
Re14 -0.00068 0.00021 0.00184
Re15 -0.00039 0.00085 0.00163
Re16 0.00916 -0.00295 -0.00915
Re17 0.03788 -0.00104 -0.01578
Re18 -0.00095 0.00065 -0.00091
Re19 0.00261 -0.00081 -0.00559
Re20 -0.00388 0.00010 0.00353
Re21 0.00393 -0.00235 0.00062
Re22 -0.00106 0.00065 -0.00222
Re23 -0.00179 0.00068 -0.00362
Re24 0.00060 0.00085 -0.00208
Re25 -0.00270 0.00008 0.00285
Re26 0.00101 0.00243 -0.00077
Re27 0.00194 0.00239 0.00092
Re28 0.00107 0.00244 -0.00034
Re29 0.00118 0.00104 -0.00100
Re30 0.00251 0.00309 -0.00066
Re31 -0.00059 0.00155 -0.00070
Re32 0.00143 0.00199 -0.00170
Re33 -0.00090 -0.00120 -0.00001
Re34 0.00317 0.00323 -0.00374
Re35 -0.00066 -0.00276 -0.00380
Re36 -0.00308 -0.00608 -0.01383
Re37 -0.00011 -0.00261 0.00278
Re38 0.00157 -0.00097 0.00189
Re39 0.00142 -0.00044 0.00107
Re40 0.00063 0.00119 -0.00029
Re41 -0.00053 0.00287 -0.00108
Re42 0.00313 -0.00195 -0.00023
Re43 0.00055 0.00063 0.00036
Re44 0.00204 -0.00445 0.00326
Re45 -0.00360 0.00122 0.00141
Re46 0.00034 0.00318 -0.00315
Re47 -0.00229 -0.00105 -0.00365
Re48 0.00153 0.00049 -0.00248
Au1 0.03067 -0.01919 -0.02287
Au2 0.00265 0.00017 -0.00027
Au3 -0.03045 0.01848 -0.02270
Au4 -0.00049 0.00006 -0.00019
Au5 0.01163 0.02128 -0.00080
Au6 -0.00273 -0.00005 -0.00414
Au7 0.00164 -0.00019 -0.00001
Au8 -0.00049 0.00011 0.00028

Re7 moved by 0.01500 0.00000 0.00000; energy -668469.936413
Co1 0.00093 0.00061 -0.00095
Co2 -0.00157 0.00088 -0.00098
Co3 0.00151 -0.00107 0.00213
Co4 0.01303 -0.00255 0.01014
Co5 -0.00006 -0.00069 0.00177
Co6 0.01111 0.01395 0.00070
Co7 0.00506 -0.00198 0.00170
Co8 -0.00132 -0.00004 -0.00124
Re1 0.00236 0.00689 -0.00749
Re2 0.00249 -0.00054 0.00103
Re3 0.00197 -0.00193 0.00060
Re4 0.00866 -0.00041 -0.01059
Re5 0.00636 0.00947 0.01479
Re6 -0.00164 -0.00006 0.00241
Re7 -0.26038 -0.02061 0.02539
Re8 -0.00563 -0.00471 0.00104
Re9 0.03958 0.01257 0.01209
Re10 0.00013 0.00266 -0.00037
Re11 -0.00076 0.00181 -0.00025
Re12 0.00759 0.00106 -0.00281
Re13 -0.00207 0.00136 0.00000
Re14 0.00169 -0.00215 0.00111
Re15 0.00194 -0.00021 0.00252
Re16 0.01117 -0.00463 0.00486
Re17 0.01512 -0.01474 0.00635
Re18 -0.00969 0.00783 -0.00103
Re19 0.01154 -0.00636 0.00250
Re20 -0.00572 0.00176 -0.00126
Re21 -0.00154 0.00573 0.00015
Re22 -0.00022 -0.00071 -0.00014
Re23 -0.00107 0.00147 -0.00137
Re24 0.00800 -0.00166 0.00280
Re25 0.00151 0.00445 0.00641
Re26 0.00224 0.00102 -0.00232
Re27 0.00121 -0.00085 -0.00079
Re28 0.00818 -0.00364 -0.00077
Re29 0.00878 -0.00321 -0.00108
Re30 -0.01135 0.00856 0.00042
Re31 0.00656 0.00193 -0.00045
Re32 -0.00110 0.00726 0.00190
Re33 -0.00689 0.00125 0.00253
Re34 0.00377 0.00427 -0.00903
Re35 0.00231 0.00285 0.00138
Re36 -0.00120 -0.00460 -0.00027
Re37 -0.00093 0.00216 -0.00077
Re38 0.00178 -0.00139 0.00136
Re39 0.00265 -0.00040 -0.00003
Re40 0.01399 -0.01516 -0.00793
Re41 0.00998 -0.00372 -0.00582
Re42 0.00000 0.00066 -0.00350
Re43 0.01229 -0.00896 0.00022
Re44 0.04695 0.02005 -0.01269
Re45 0.00120 -0.02214 -0.00526
Re46 -0.00074 0.00239 -0.00077
Re47 -0.00204 0.00023 -0.00133
Re48 -0.00129 -0.00284 -0.00043
Au1 0.00186 -0.00103 0.00005
Au2 0.01738 0.02708 -0.00085
Au3 -0.00023 0.00000 0.00028
Au4 0.00011 -0.00050 0.00008
Au5 -0.00018 0.00037 0.00018
Au6 0.02401 -0.01873 -0.02591
Au7 0.00099 -0.00034 0.00003
Au8 -0.00037 -0.00007 -0.00043

Re7 moved by -0.01500 0.00000 0.00000; energy -668469.936486
Co1 -0.00088 0.00153 -0.00076
Co2 0.00002 0.00127 -0.00161
Co3 -0.00055 -0.00078 0.00119
Co4 -0.01469 0.00468 -0.01398
Co5 -0.00001 -0.00141 -0.00007
Co6 -0.00946 -0.01563 0.00184
Co7 -0.00332 0.00173 0.00112
Co8 -0.00031 0.00027 -0.00172
Re1 -0.00134 -0.00739 0.00717
Re2 -0.00208 -0.00053 -0.00058
Re3 -0.00203 0.00028 0.00088
Re4 -0.00906 0.00075 0.00942
Re5 -0.00706 -0.00830 -0.01508
Re6 0.00147 -0.00077 -0.00110
Re7 0.25919 0.02227 -0.02728
Re8 0.00606 0.00475 0.00038
Re9 -0.03648 -0.01363 -0.00987
Re10 0.00047 -0.00165 -0.00093
Re11 -0.00006 -0.00252 -0.00167
Re12 -0.00650 -0.00142 0.00421
Re13 -0.00075 0.00028 -0.00105
Re14 -0.00127 0.00049 0.00046
Re15 -0.00203 0.00041 -0.00033
Re16 -0.01098 0.00441 -0.00709
Re17 -0.01495 0.01551 -0.00810
Re18 0.01229 -0.00937 0.00211
Re19 -0.01252 0.00598 -0.00229
Re20 0.00665 -0.00085 0.00299
Re21 0.00183 -0.00607 0.00098
Re22 0.00106 0.00129 -0.00116
Re23 0.00011 -0.00243 -0.00051
Re24 -0.00684 0.00184 -0.00294
Re25 -0.00130 -0.00362 -0.00768
Re26 -0.00237 -0.00024 0.00258
Re27 -0.00035 0.00024 0.00216
Re28 -0.00809 0.00532 -0.00075
Re29 -0.00854 0.00228 0.00072
Re30 0.01037 -0.00815 -0.00006
Re31 -0.00759 -0.00161 -0.00100
Re32 0.00218 -0.00639 0.00004
Re33 0.00557 -0.00380 -0.00143
Re34 -0.00253 -0.00168 0.00751
Re35 -0.00248 -0.00351 -0.00276
Re36 0.00297 0.00406 0.00160
Re37 0.00049 -0.00133 -0.00085
Re38 -0.00163 0.00036 0.00062
Re39 -0.00195 0.00014 0.00125
Re40 -0.01492 0.01562 0.00693
Re41 -0.01043 0.00533 0.00428
Re42 0.00045 -0.00141 0.00522
Re43 -0.01397 0.00821 0.00083
Re44 -0.05132 -0.02063 0.01524
Re45 -0.00278 0.02305 0.00675
Re46 0.00035 -0.00212 -0.00037
Re47 0.00183 0.00005 -0.00012
Re48 0.00278 0.00380 -0.00047
Au1 0.00046 0.00130 0.00102
Au2 -0.01283 -0.02874 0.00074
Au3 0.00089 0.00045 0.00062
Au4 -0.00076 0.00000 -0.00097
Au5 -0.00208 -0.00060 -0.00119
Au6 -0.02768 0.01817 0.02448
Au7 0.00119 0.00072 0.00039
Au8 -0.00193 -0.00031 0.00004

Re7 moved by -0.00662 0.01346 0.00000; energy -668469.936519
Co1 -0.00049 0.00114 -0.00110
Co2 -0.00093 0.00060 -0.00123
Co3 -0.00313 0.00203 0.00022
Co4 -0.01043 0.01104 -0.01386
Co5 0.00021 -0.00101 0.00076
Co6 0.00945 0.01417 -0.00006
Co7 -0.00008 0.00087 0.00139
Co8 -0.00068 -0.00065 -0.00152
Re1 0.00406 0.00261 -0.00681
Re2 -0.00183 0.00132 0.00033
Re3 -0.00074 0.00142 0.00012
Re4 -0.00254 0.00866 -0.00692
Re5 0.00528 0.00944 0.02137
Re6 0.00092 0.00090 -0.00272
Re7 0.09473 -0.24112 -0.04416
Re8 0.00581 0.02329 -0.00015
Re9 -0.00580 -0.00781 0.00006
Re10 0.00262 0.00148 0.00022
Re11 0.00219 0.00035 0.00025
Re12 -0.00332 -0.00421 0.00264
Re13 0.00018 0.00112 -0.00040
Re14 -0.00184 0.00141 -0.00124
Re15 -0.00100 0.00121 0.00089
Re16 -0.01838 0.00581 -0.00942
Re17 -0.01001 0.00789 -0.00646
Re18 0.01408 -0.00644 0.00195
Re19 -0.01276 0.00803 -0.00302
Re20 0.00758 0.00322 0.00232
Re21 0.00655 -0.00464 0.00234
Re22 0.00250 0.00149 -0.00095
Re23 -0.00091 -0.00178 -0.00112
Re24 -0.00123 -0.00249 0.00035
Re25 0.00475 0.00479 0.00691
Re26 -0.00142 -0.00089 0.00153
Re27 -0.00043 0.00186 0.00325
Re28 -0.00656 0.00721 -0.00037
Re29 -0.00776 0.00561 -0.00199
Re30 0.01175 -0.00571 -0.00027
Re31 -0.00246 0.00699 -0.00189
Re32 0.00347 -0.00456 -0.00117
Re33 0.00522 -0.00102 0.00017
Re34 0.00400 0.00595 -0.00984
Re35 -0.00058 0.00056 -0.00042
Re36 -0.00207 0.00587 0.00373
Re37 0.00069 -0.00011 -0.00053
Re38 -0.00065 0.00164 0.00177
Re39 -0.00131 0.00079 0.00044
Re40 -0.00938 0.00758 0.00437
Re41 -0.02043 0.00791 0.00573
Re42 0.00153 -0.00157 0.00349
Re43 -0.01294 0.00785 0.00027
Re44 -0.01701 -0.00966 0.00684
Re45 -0.01819 0.06752 0.02405
Re46 0.00022 -0.00093 -0.00033
Re47 0.00224 -0.00009 -0.00081
Re48 -0.00265 0.00702 -0.00371
Au1 -0.00002 0.00064 0.00068
Au2 0.02076 0.02721 -0.00076
Au3 0.00057 -0.00031 0.00065
Au4 -0.00048 0.00140 -0.00002
Au5 -0.00187 -0.00001 0.00001
Au6 -0.02827 0.01758 0.02422
Au7 0.00074 -0.00002 0.00036
Au8 -0.00155 -0.00040 -0.00047

Re7 moved by 0.00662 -0.01346 0.00000; energy -668469.936393
Co1 0.00056 0.00090 -0.00066
Co2 -0.00064 0.00158 -0.00136
Co3 0.00406 -0.00383 0.00293
Co4 0.00883 -0.00896 0.01006
Co5 -0.00027 -0.00107 0.00094
Co6 -0.00763 -0.01608 0.00262
Co7 0.00184 -0.00112 0.00163
Co8 -0.00098 0.00088 -0.00144
Re1 -0.00304 -0.00314 0.00656
Re2 0.00226 -0.00238 0.00013
Re3 0.00071 -0.00306 0.00138
Re4 0.00164 -0.00792 0.00558
Re5 -0.00514 -0.00869 -0.02148
Re6 -0.00106 -0.00169 0.00406
Re7 -0.09588 0.24195 0.04236
Re8 -0.00442 -0.02537 0.00217
Re9 0.00607 0.00665 0.00124
Re10 -0.00207 -0.00043 -0.00152
Re11 -0.00297 -0.00108 -0.00216
Re12 0.00432 0.00387 -0.00105
Re13 -0.00298 0.00053 -0.00073
Re14 0.00231 -0.00305 0.00271
Re15 0.00092 -0.00098 0.00141
Re16 0.01874 -0.00613 0.00732
Re17 0.00993 -0.00693 0.00453
Re18 -0.01145 0.00485 -0.00086
Re19 0.01173 -0.00844 0.00323
Re20 -0.00670 -0.00194 -0.00039
Re21 -0.00591 0.00435 -0.00137
Re22 -0.00163 -0.00091 -0.00042
Re23 -0.00004 0.00085 -0.00073
Re24 0.00247 0.00266 -0.00042
Re25 -0.00456 -0.00398 -0.00826
Re26 0.00131 0.00160 -0.00118
Re27 0.00122 -0.00252 -0.00198
Re28 0.00670 -0.00556 -0.00114
Re29 0.00784 -0.00646 0.00164
Re30 -0.01274 0.00611 0.00062
Re31 0.00129 -0.00669 0.00044
Re32 -0.00274 0.00538 0.00294
Re33 -0.00635 -0.00183 0.00108
Re34 -0.00267 -0.00356 0.00832
Re35 0.00042 -0.00131 -0.00095
Re36 0.00387 -0.00641 -0.00253
Re37 -0.00114 0.00099 -0.00099
Re38 0.00079 -0.00269 0.00025
Re39 0.00199 -0.00109 0.00075
Re40 0.00877 -0.00740 -0.00561
Re41 0.01957 -0.00608 -0.00707
Re42 -0.00116 0.00073 -0.00181
Re43 0.01119 -0.00864 0.00079
Re44 0.01586 0.00908 -0.00511
Re45 0.01511 -0.06337 -0.02140
Re46 -0.00064 0.00120 -0.00079
Re47 -0.00241 0.00033 -0.00067
Re48 0.00408 -0.00593 0.00261
Au1 0.00235 -0.00036 0.00039
Au2 -0.01666 -0.02873 0.00064
Au3 0.00010 0.00078 0.00024
Au4 -0.00019 -0.00177 -0.00084
Au5 -0.00053 -0.00026 -0.00103
Au6 0.02495 -0.01792 -0.02574
Au7 0.00145 0.00039 0.00006
Au8 -0.00065 0.00005 0.00004

Re7 moved by -0.00393 -0.00635 0.01301; energy -668469.936047
Co1 0.00015 0.00204 -0.00045
Co2 -0.00011 0.00116 -0.00168
Co3 0.00080 -0.00148 0.00045
Co4 0.01174 -0.01109 0.01492
Co5 -0.00036 -0.00167 -0.00080
Co6 -0.01131 -0.01945 0.00595
Co7 -0.00002 0.00031 -0.00037
Co8 -0.00135 0.00087 -0.00146
Re1 -0.00722 -0.01344 0.02879
Re2 0.00037 0.00242 0.00317
Re3 -0.00365 -0.00291 0.00368
Re4 -0.01660 -0.02249 0.03850
Re5 0.01383 0.02233 0.03626
Re6 0.00191 -0.00421 0.00645
Re7 0.09954 0.09487 -0.25965
Re8 0.01136 -0.01894 0.01215
Re9 0.00365 -0.00648 0.00696
Re10 -0.00007 -0.00073 0.00110
Re11 -0.00262 -0.00465 -0.00079
Re12 -0.00359 -0.00054 -0.00106
Re13 -0.00230 0.00007 0.00048
Re14 0.00267 -0.00351 0.00438
Re15 0.00209 -0.00092 0.00239
Re16 0.00312 -0.00157 -0.00134
Re17 -0.00152 0.00461 -0.00379
Re18 -0.00057 -0.00165 0.00058
Re19 -0.00357 0.00082 0.00257
Re20 0.00090 -0.00144 0.00156
Re21 -0.00127 -0.00146 -0.00004
Re22 0.00126 -0.00064 -0.00066
Re23 0.00127 -0.00197 -0.00127
Re24 0.00028 0.00229 -0.00502
Re25 0.00266 0.00489 0.01274
Re26 -0.00210 0.00067 0.00323
Re27 -0.00056 0.00050 0.00243
Re28 0.00046 0.00117 0.00045
Re29 -0.00044 -0.00238 0.00233
Re30 -0.00033 -0.00128 0.00052
Re31 -0.00286 -0.00372 0.00211
Re32 -0.00077 0.00001 0.00125
Re33 -0.00198 -0.00233 -0.00032
Re34 -0.00581 -0.00543 0.02193
Re35 -0.00235 -0.00055 0.00455
Re36 0.00252 0.00145 -0.00385
Re37 0.00001 0.00051 0.00089
Re38 0.00329 0.00049 0.00336
Re39 0.00031 -0.00332 0.00346
Re40 -0.00317 0.00364 0.00037
Re41 0.00472 -0.00006 -0.00175
Re42 -0.00582 0.00234 0.00928
Re43 -0.00012 -0.00098 0.00337
Re44 -0.03709 -0.00136 0.01541
Re45 -0.00807 0.00169 0.00355
Re46 -0.00062 0.00216 -0.00082
Re47 -0.00260 -0.00081 -0.00167
Re48 0.00313 -0.00373 -0.00246
Au1 0.00163 0.00085 0.00407
Au2 -0.01104 -0.02248 0.00022
Au3 0.00058 0.00068 -0.00027
Au4 -0.00079 -0.00084 0.00047
Au5 -0.00162 -0.00078 -0.00014
Au6 -0.02977 0.01829 0.02323
Au7 0.00131 0.00053 -0.00072
Au8 -0.00152 -0.00040 0.00083

Re7 moved by 0.00393 0.00635 -0.01301; energy -668469.936400
Co1 -0.00006 -0.00010 -0.00128
Co2 -0.00147 0.00100 -0.00086
Co3 0.00019 -0.00032 0.00286
Co4 -0.01306 0.01287 -0.01849
Co5 0.00029 -0.00044 0.00243
Co6 0.01330 0.01795 -0.00305
Co7 0.00158 -0.00051 0.00337
Co8 -0.00026 -0.00064 -0.00146
Re1 0.00839 0.01332 -0.02960
Re2 0.00006 -0.00353 -0.00276
Re3 0.00360 0.00129 -0.00227
Re4 0.01442 0.02044 -0.03499
Re5 -0.01361 -0.02028 -0.03513
Re6 -0.00173 0.00321 -0.00484
Re7 -0.10054 -0.09214 0.25572
Re8 -0.01030 0.01854 -0.01079
Re9 -0.00412 0.00524 -0.00574
Re10 0.00066 0.00178 -0.00225
Re11 0.00206 0.00435 -0.00117
Re12 0.00483 0.00007 0.00256
Re13 -0.00047 0.00159 -0.00154
Re14 -0.00228 0.00193 -0.00300
Re15 -0.00223 0.00113 -0.00020
Re16 -0.00313 0.00137 -0.00095
Re17 0.00143 -0.00352 0.00183
Re18 0.00329 0.00003 0.00048
Re19 0.00223 -0.00099 -0.00245
Re20 -0.00002 0.00244 0.00031
Re21 0.00167 0.00123 0.00114
Re22 -0.00039 0.00121 -0.00074
Re23 -0.00227 0.00100 -0.00061
Re24 0.00090 -0.00200 0.00491
Re25 -0.00257 -0.00420 -0.01428
Re26 0.00207 0.00004 -0.00305
Re27 0.00141 -0.00119 -0.00118
Re28 -0.00046 0.00038 -0.00205
Re29 0.00051 0.00138 -0.00245
Re30 -0.00072 0.00170 -0.00022
Re31 0.00177 0.00395 -0.00370
Re32 0.00165 0.00079 0.00066
Re33 0.00082 -0.00043 0.00153
Re34 0.00768 0.00933 -0.02595
Re35 0.00185 -0.00034 -0.00610
Re36 -0.00062 -0.00208 0.00511
Re37 -0.00050 0.00037 -0.00243
Re38 -0.00318 -0.00152 -0.00141
Re39 0.00039 0.00303 -0.00235
Re40 0.00250 -0.00347 -0.00156
Re41 -0.00514 0.00177 0.00016
Re42 0.00598 -0.00295 -0.00752
Re43 -0.00130 0.00000 -0.00237
Re44 0.03556 0.00125 -0.01368
Re45 0.00703 -0.00199 -0.00224
Re46 0.00023 -0.00194 -0.00033
Re47 0.00242 0.00107 0.00020
Re48 -0.00185 0.00479 0.00161
Au1 0.00071 -0.00056 -0.00283
Au2 0.01554 0.02119 -0.00045
Au3 0.00006 -0.00019 0.00114
Au4 0.00012 0.00043 -0.00134
Au5 -0.00065 0.00054 -0.00086
Au6 0.02560 -0.01847 -0.02343
Au7 0.00093 -0.00018 0.00112
Au8 -0.00082 -0.00002 -0.00120

Re8 moved by 0.01500 0.00000 0.00000; energy -668469.936139
Co1 0.00536 0.00661 -0.00823
Co2 -0.00152 0.00047 -0.00240
Co3 0.00457 -0.00347 -0.00279
Co4 0.00003 0.00220 -0.00132
Co5 0.00000 -0.00102 0.00084
Co6 0.00111 -0.00208 0.00145
Co7 0.00133 -0.00041 0.00122
Co8 -0.00079 -0.00324 -0.00255
Re1 0.00262 -0.00090 -0.00310
Re2 0.00159 0.00447 0.00820
Re3 -0.00092 -0.00102 0.00170
Re4 0.01861 0.00340 -0.02516
Re5 -0.00141 0.00009 -0.00049
Re6 0.00629 0.01113 0.02252
Re7 -0.00687 0.00337 0.01137
Re8 -0.29931 -0.02148 -0.02415
Re9 0.01808 0.01688 0.00139
Re10 0.00416 0.00044 0.00155
Re11 0.00112 -0.00109 -0.00045
Re12 0.00020 0.00276 -0.00058
Re13 0.00007 -0.00046 0.00239
Re14 -0.00048 0.00110 0.00177
Re15 -0.00221 0.00148 -0.00049
Re16 0.03518 -0.02626 0.03813
Re17 0.00713 0.00609 -0.00066
Re18 0.01550 -0.00444 0.00269
Re19 0.04824 0.00980 -0.02483
Re20 0.01464 -0.00553 0.00089
Re21 0.01884 -0.00536 0.00738
Re22 0.00177 0.00010 -0.00036
Re23 0.00125 -0.00183 -0.00102
Re24 -0.00004 0.00035 0.00048
Re25 0.00221 -0.00016 0.00027
Re26 0.00126 0.00282 -0.00202
Re27 -0.00028 0.00052 0.00053
Re28 -0.00395 0.00350 -0.00071
Re29 -0.00602 0.00849 -0.00594
Re30 0.00771 -0.00372 -0.00120
Re31 -0.00259 0.00569 -0.00177
Re32 0.01228 0.01204 0.00005
Re33 0.01555 0.00135 0.00126
Re34 0.00240 -0.00016 -0.00001
Re35 -0.00017 -0.00454 0.00447
Re36 0.00316 0.00037 -0.00081
Re37 0.00124 0.00026 0.00255
Re38 -0.00036 -0.00051 0.00040
Re39 -0.00129 0.00002 0.00063
Re40 -0.00498 0.00673 -0.00182
Re41 -0.01451 0.00639 0.00037
Re42 0.01159 -0.01871 0.00001
Re43 -0.00583 0.00353 0.00205
Re44 0.01273 -0.00804 0.00089
Re45 0.00841 -0.01244 -0.00230
Re46 0.00273 0.00116 -0.00331
Re47 0.00112 -0.00392 -0.00511
Re48 -0.00093 0.00235 -0.00318
Au1 0.00192 0.00050 -0.00006
Au2 0.06024 -0.00048 0.01911
Au3 0.00090 -0.00010 0.00112
Au4 0.00018 -0.00290 -0.00008
Au5 0.00027 0.00087 0.00125
Au6 0.00019 0.00655 -0.01179
Au7 0.00138 0.00016 0.00070
Au8 -0.00073 0.00021 -0.00095

Re8 moved by -0.01500 0.00000 0.00000; energy -668469.936160
Co1 -0.00532 -0.00457 0.00665
Co2 -0.00003 0.00161 -0.00021
Co3 -0.00340 0.00143 0.00602
Co4 -0.00091 -0.00048 -0.00193
Co5 -0.00006 -0.00108 0.00093
Co6 0.00042 -0.00014 0.00112
Co7 0.00033 0.00018 0.00169
Co8 -0.00090 0.00345 -0.00041
Re1 -0.00164 0.00054 0.00293
Re2 -0.00117 -0.00563 -0.00775
Re3 0.00088 -0.00060 -0.00021
Re4 -0.02096 -0.00169 0.02510
Re5 0.00099 0.00093 0.00004
Re6 -0.00659 -0.01172 -0.02102
Re7 0.00481 -0.00229 -0.01286
Re8 0.29997 0.02149 0.02525
Re9 -0.01830 -0.01659 -0.00011
Re10 -0.00371 0.00064 -0.00280
Re11 -0.00199 0.00036 -0.00141
Re12 0.00087 -0.00309 0.00196
Re13 -0.00294 0.00213 -0.00344
Re14 0.00104 -0.00276 -0.00024
Re15 0.00217 -0.00132 0.00275
Re16 -0.03306 0.02428 -0.03833
Re17 -0.00673 -0.00491 -0.00112
Re18 -0.01267 0.00285 -0.00159
Re19 -0.04521 -0.00997 0.02322
Re20 -0.01349 0.00644 0.00093
Re21 -0.01828 0.00502 -0.00613
Re22 -0.00083 0.00040 -0.00093
Re23 -0.00217 0.00085 -0.00082
Re24 0.00124 -0.00012 -0.00066
Re25 -0.00210 0.00099 -0.00163
Re26 -0.00143 -0.00207 0.00219
Re27 0.00107 -0.00120 0.00084
Re28 0.00402 -0.00197 -0.00080
Re29 0.00614 -0.00928 0.00575
Re30 -0.00887 0.00408 0.00148
Re31 0.00137 -0.00544 0.00025
Re32 -0.01158 -0.01139 0.00178
Re33 -0.01729 -0.00446 -0.00014
Re34 -0.00121 0.00279 -0.00123
Re35 -0.00007 0.00405 -0.00561
Re36 -0.00164 -0.00089 0.00198
Re37 -0.00174 0.00065 -0.00408
Re38 0.00049 -0.00055 0.00161
Re39 0.00201 -0.00033 0.00051
Re40 0.00439 -0.00652 0.00065
Re41 0.01412 -0.00478 -0.00190
Re42 -0.01123 0.01806 0.00156
Re43 0.00451 -0.00450 -0.00108
Re44 -0.01290 0.00794 0.00058
Re45 -0.00942 0.01198 0.00361
Re46 -0.00320 -0.00081 0.00211
Re47 -0.00139 0.00425 0.00365
Re48 0.00244 -0.00148 0.00220
Au1 0.00041 -0.00026 0.00112
Au2 -0.05982 -0.00009 -0.02094
Au3 -0.00023 0.00058 -0.00015
Au4 -0.00083 0.00240 -0.00083
Au5 -0.00257 -0.00109 -0.00226
Au6 -0.00519 -0.00591 0.01195
Au7 0.00083 0.00022 -0.00028
Au8 -0.00147 -0.00061 0.00051

Re8 moved by -0.00662 0.01346 0.00000; energy -668469.936519
Co1 0.00252 0.00859 -0.00813
Co2 -0.00083 0.00121 -0.00181
Co3 -0.00934 0.02437 0.00958
Co4 -0.00241 -0.00064 -0.00210
Co5 -0.00038 -0.00124 0.00116
Co6 0.00051 -0.00039 0.00188
Co7 0.00063 0.00019 0.00219
Co8 -0.00007 0.00159 -0.00073
Re1 -0.00129 0.00128 0.00204
Re2 0.00453 0.00337 0.00607
Re3 0.00047 -0.00114 0.00133
Re4 -0.02345 0.00853 0.02591
Re5 0.00161 0.00805 0.00206
Re6 0.00392 0.00563 0.01933
Re7 -0.00317 0.02264 -0.01628
Re8 0.11267 -0.20904 0.01094
Re9 0.00672 0.02159 -0.00206
Re10 -0.00090 0.00107 -0.00143
Re11 -0.00216 0.00015 -0.00171
Re12 0.00309 0.00089 0.00055
Re13 -0.00319 0.00284 -0.00425
Re14 0.00041 -0.00166 0.00018
Re15 0.00102 -0.00189 0.00218
Re16 -0.02350 0.02362 -0.03976
Re17 0.00207 -0.00072 0.00061
Re18 -0.01852 0.00233 -0.00051
Re19 -0.00915 -0.00732 0.01524
Re20 -0.01061 0.01008 0.00279
Re21 -0.01372 0.00274 -0.00367
Re22 -0.00234 0.00307 0.00010
Re23 -0.00220 0.00006 -0.00112
Re24 0.00222 -0.00072 -0.00270
Re25 -0.00083 0.00170 0.00206
Re26 0.00244 0.00251 -0.00128
Re27 0.00072 -0.00046 -0.00013
Re28 0.00803 -0.00012 -0.00268
Re29 0.01009 -0.01029 0.00188
Re30 -0.00861 0.00627 -0.00133
Re31 0.00497 -0.00425 0.00064
Re32 0.00540 0.01609 0.00221
Re33 -0.00435 0.01452 0.00118
Re34 -0.00098 0.00455 -0.00287
Re35 -0.00400 -0.00033 -0.00623
Re36 0.00258 0.00173 0.00297
Re37 -0.00229 0.00213 -0.00052
Re38 0.00230 -0.00051 0.00267
Re39 0.00259 -0.00166 0.00005
Re40 0.00385 -0.00314 -0.00148
Re41 0.01122 -0.00028 -0.00631
Re42 -0.00861 0.01144 0.00229
Re43 0.00308 -0.00042 -0.00038
Re44 -0.00944 0.01039 0.00225
Re45 -0.01331 0.01422 0.00404
Re46 -0.00127 0.00047 0.00001
Re47 -0.00359 -0.00125 0.00272
Re48 -0.00015 -0.00027 0.00211
Au1 0.00096 0.00026 0.00063
Au2 -0.01563 -0.00199 -0.00798
Au3 0.00023 0.00148 -0.00013
Au4 -0.00051 0.00124 -0.00133
Au5 -0.00080 0.00164 0.00084
Au6 0.00215 0.00593 -0.01371
Au7 0.00124 -0.00003 -0.00003
Au8 -0.00262 -0.00068 0.00000

Re8 moved by 0.00662 -0.01346 0.00000; energy -668469.936716
Co1 -0.00245 -0.00645 0.00645
Co2 -0.00077 0.00089 -0.00080
Co3 0.01103 -0.02767 -0.00694
Co4 0.00144 0.00234 -0.00121
Co5 0.00030 -0.00083 0.00060
Co6 0.00106 -0.00179 0.00066
Co7 0.00102 -0.00048 0.00075
Co8 -0.00168 -0.00127 -0.00212
Re1 0.00235 -0.00173 -0.00232
Re2 -0.00416 -0.00445 -0.00554
Re3 -0.00054 -0.00048 0.00016
Re4 0.02080 -0.00684 -0.02573
Re5 -0.00211 -0.00656 -0.00242
Re6 -0.00399 -0.00618 -0.01778
Re7 0.00017 -0.01935 0.01406
Re8 -0.11300 0.20867 -0.01076
Re9 -0.00664 -0.02161 0.00341
Re10 0.00152 0.00003 0.00023
Re11 0.00136 -0.00092 -0.00017
Re12 -0.00199 -0.00122 0.00081
Re13 0.00043 -0.00120 0.00331
Re14 0.00005 -0.00002 0.00139
Re15 -0.00110 0.00207 0.00003
Re16 0.02594 -0.02511 0.03936
Re17 -0.00222 0.00172 -0.00258
Re18 0.02147 -0.00397 0.00163
Re19 0.00919 0.00714 -0.01547
Re20 0.01174 -0.00927 -0.00101
Re21 0.01406 -0.00304 0.00466
Re22 0.00328 -0.00271 -0.00142
Re23 0.00135 -0.00108 -0.00070
Re24 -0.00100 0.00094 0.00252
Re25 0.00102 -0.00092 -0.00329
Re26 -0.00261 -0.00176 0.00146
Re27 0.00005 -0.00016 0.00148
Re28 -0.00802 0.00178 0.00119
Re29 -0.00990 0.00946 -0.00214
Re30 0.00749 -0.00592 0.00169
Re31 -0.00605 0.00467 -0.00208
Re32 -0.00457 -0.01538 -0.00042
Re33 0.00258 -0.01792 -0.00013
Re34 0.00216 -0.00182 0.00156
Re35 0.00367 -0.00034 0.00502
Re36 -0.00102 -0.00240 -0.00208
Re37 0.00189 -0.00125 -0.00106
Re38 -0.00217 -0.00043 -0.00070
Re39 -0.00189 0.00139 0.00111
Re40 -0.00461 0.00341 0.00031
Re41 -0.01160 0.00175 0.00480
Re42 0.00908 -0.01225 -0.00070
Re43 -0.00451 -0.00065 0.00132
Re44 0.00943 -0.01057 -0.00083
Re45 0.01224 -0.01470 -0.00252
Re46 0.00070 -0.00018 -0.00113
Re47 0.00344 0.00166 -0.00425
Re48 0.00179 0.00107 -0.00316
Au1 0.00141 0.00000 0.00045
Au2 0.01998 0.00116 0.00752
Au3 0.00046 -0.00102 0.00105
Au4 -0.00019 -0.00167 0.00043
Au5 -0.00150 -0.00188 -0.00186
Au6 -0.00698 -0.00538 0.01386
Au7 0.00095 0.00040 0.00048
Au8 0.00037 0.00028 -0.00045

Re8 moved by -0.00393 -0.00635 0.01301; energy -668469.936118
Co1 -0.00837 -0.01314 0.02367
Co2 -0.00068 0.00122 -0.00058
Co3 -0.00185 -0.00492 0.00881
Co4 0.00056 0.00101 -0.00092
Co5 0.00042 -0.00097 0.00051
Co6 0.00066 -0.00076 0.00067
Co7 0.00131 0.00042 0.00070
Co8 -0.00135 0.00148 -0.00056
Re1 -0.00119 -0.00090 0.00176
Re2 0.00296 0.00441 0.01457
Re3 0.00049 0.00006 0.00299
Re4 -0.02712 0.01386 0.02644
Re5 -0.00122 -0.00234 -0.00063
Re6 0.01108 0.01854 0.03774
Re7 0.00276 -0.01152 0.01171
Re8 0.06514 0.10721 -0.27061
Re9 -0.00955 -0.01496 -0.00031
Re10 0.00097 0.00052 0.00070
Re11 -0.00015 -0.00029 -0.00054
Re12 -0.00183 -0.00406 0.00343
Re13 -0.00045 -0.00138 0.00242
Re14 0.00009 -0.00075 0.00117
Re15 -0.00026 0.00162 -0.00007
Re16 0.03382 -0.02240 0.03593
Re17 -0.00264 -0.00121 -0.00084
Re18 0.01166 -0.00260 -0.00118
Re19 -0.02571 -0.00365 0.01596
Re20 -0.00057 0.00018 0.00031
Re21 -0.00672 0.00178 -0.00148
Re22 0.00023 0.00105 0.00001
Re23 -0.00058 -0.00050 -0.00085
Re24 0.00003 -0.00025 -0.00024
Re25 0.00056 0.00023 0.00131
Re26 -0.00308 -0.00397 0.00863
Re27 0.00073 0.00043 0.00481
Re28 -0.00081 0.00181 0.00065
Re29 -0.00672 -0.00111 0.00041
Re30 -0.00070 -0.00131 0.00402
Re31 -0.00125 -0.00108 -0.00119
Re32 -0.00756 -0.01280 0.00263
Re33 -0.00972 -0.01456 0.00131
Re34 0.00215 -0.00133 0.00159
Re35 0.00599 -0.00153 -0.00034
Re36 0.00064 -0.00051 0.00635
Re37 -0.00015 0.00047 0.00082
Re38 0.00029 -0.00055 0.00155
Re39 0.00133 -0.00012 -0.00011
Re40 0.00044 0.00078 0.00096
Re41 0.00183 -0.00734 -0.00015
Re42 -0.00542 0.00757 -0.00108
Re43 -0.00158 -0.00179 0.00042
Re44 0.00062 -0.00205 0.00186
Re45 0.00322 -0.00414 -0.00143
Re46 -0.00434 -0.00019 0.00202
Re47 -0.00393 0.00660 -0.00032
Re48 0.00179 -0.00091 -0.00050
Au1 0.00159 0.00091 0.00100
Au2 0.00216 -0.00044 -0.00063
Au3 0.00100 0.00032 0.00154
Au4 0.00079 -0.00221 -0.00038
Au5 -0.00112 -0.00021 -0.00136
Au6 -0.01922 -0.02763 0.05543
Au7 0.00089 0.00018 0.00015
Au8 -0.00238 -0.00027 -0.00062

Re8 moved by 0.00393 0.00635 -0.01301; energy -668469.936174
Co1 0.00786 0.01445 -0.02363
Co2 -0.00087 0.00090 -0.00195
Co3 0.00278 0.00317 -0.00572
Co4 -0.00148 0.00073 -0.00236
Co5 -0.00047 -0.00115 0.00122
Co6 0.00088 -0.00132 0.00190
Co7 0.00042 -0.00064 0.00224
Co8 -0.00033 -0.00124 -0.00238
Re1 0.00213 0.00046 -0.00187
Re2 -0.00257 -0.00552 -0.01435
Re3 -0.00054 -0.00170 -0.00144
Re4 0.02562 -0.01252 -0.02717
Re5 0.00082 0.00331 0.00014
Re6 -0.01092 -0.01861 -0.03525
Re7 -0.00486 0.01288 -0.01337
Re8 -0.06739 -0.11004 0.27406
Re9 0.00957 0.01495 0.00140
Re10 -0.00036 0.00053 -0.00192
Re11 -0.00069 -0.00045 -0.00129
Re12 0.00296 0.00387 -0.00203
Re13 -0.00230 0.00297 -0.00330
Re14 0.00044 -0.00094 0.00036
Re15 0.00024 -0.00145 0.00229
Re16 -0.03244 0.02178 -0.03747
Re17 0.00243 0.00217 -0.00119
Re18 -0.00864 0.00087 0.00231
Re19 0.02563 0.00355 -0.01627
Re20 0.00138 0.00086 0.00151
Re21 0.00742 -0.00217 0.00264
Re22 0.00066 -0.00057 -0.00134
Re23 -0.00026 -0.00048 -0.00094
Re24 0.00126 0.00046 0.00008
Re25 -0.00044 0.00058 -0.00259
Re26 0.00292 0.00475 -0.00836
Re27 0.00004 -0.00104 -0.00381
Re28 0.00088 -0.00008 -0.00216
Re29 0.00660 0.00046 -0.00081
Re30 -0.00047 0.00152 -0.00335
Re31 0.00027 0.00152 -0.00028
Re32 0.00837 0.01353 -0.00084
Re33 0.00796 0.01118 -0.00046
Re34 -0.00100 0.00411 -0.00292
Re35 -0.00642 0.00101 -0.00075
Re36 0.00100 -0.00025 -0.00545
Re37 -0.00029 0.00036 -0.00234
Re38 -0.00021 -0.00046 0.00041
Re39 -0.00065 -0.00014 0.00127
Re40 -0.00110 -0.00045 -0.00213
Re41 -0.00206 0.00873 -0.00149
Re42 0.00570 -0.00822 0.00265
Re43 0.00015 0.00091 0.00058
Re44 -0.00030 0.00159 -0.00046
Re45 -0.00430 0.00376 0.00278
Re46 0.00397 0.00048 -0.00322
Re47 0.00382 -0.00640 -0.00105
Re48 -0.00032 0.00180 -0.00050
Au1 0.00072 -0.00061 0.00012
Au2 0.00265 -0.00014 0.00036
Au3 -0.00030 0.00013 -0.00055
Au4 -0.00143 0.00169 -0.00053
Au5 -0.00120 -0.00003 0.00035
Au6 0.01561 0.03052 -0.05981
Au7 0.00131 0.00019 0.00025
Au8 0.00015 -0.00012 0.00019

Re9 moved by 0.01500 0.00000 0.00000; energy -668469.936543
Co1 0.00129 0.00148 -0.00231
Co2 -0.00047 0.00140 -0.00100
Co3 0.00046 -0.00088 0.00063
Co4 -0.00011 -0.00297 -0.00034
Co5 -0.00023 -0.00128 0.00055
Co6 0.00281 -0.00275 0.00498
Co7 0.02939 0.00374 -0.00669
Co8 -0.00022 0.00159 -0.00238
Re1 0.00173 -0.00118 -0.00268
Re2 -0.00052 -0.00032 -0.00006
Re3 0.00133 0.00464 -0.00422
Re4 0.00150 0.00619 -0.00339
Re5 0.01804 -0.01603 -0.03008
Re6 0.00795 0.00083 -0.01225
Re7 0.03519 0.01236 0.02051
Re8 0.01807 0.01604 0.00308
Re9 -0.24664 -0.01974 -0.01656
Re10 0.00114 -0.00068 0.00018
Re11 0.00097 -0.00013 -0.00026
Re12 0.00306 0.00073 -0.00509
Re13 0.00127 -0.00031 -0.00064
Re14 -0.00152 -0.00108 0.00107
Re15 -0.00099 -0.00102 0.00175
Re16 -0.00318 0.00206 -0.00188
Re17 0.02128 -0.00098 0.03034
Re18 0.01293 -0.01694 0.00053
Re19 -0.00327 -0.00850 -0.01212
Re20 0.00948 -0.00935 0.00358
Re21 0.01402 -0.00655 -0.00173
Re22 0.00168 -0.00075 -0.00072
Re23 0.00375 -0.00177 -0.00224
Re24 0.00069 -0.00041 -0.00249
Re25 0.00164 0.00036 -0.00162
Re26 -0.00034 0.00054 -0.00001
Re27 0.00120 0.00243 0.00240
Re28 -0.01300 0.00741 -0.00128
Re29 -0.00395 0.00599 0.00073
Re30 0.00882 -0.00316 0.00065
Re31 -0.00588 0.00479 -0.00135
Re32 0.01791 0.00233 0.00252
Re33 0.01137 0.01001 -0.00048
Re34 0.00199 -0.00240 0.00341
Re35 0.00376 0.00024 0.00162
Re36 0.00071 0.00222 0.00134
Re37 0.00220 -0.00052 0.00162
Re38 -0.00212 0.00095 0.00146
Re39 -0.00075 0.00156 -0.00041
Re40 -0.00752 0.00855 0.00369
Re41 -0.00327 0.00363 -0.00038
Re42 0.01467 -0.00300 -0.00060
Re43 -0.00235 0.00351 0.00136
Re44 0.01837 -0.00754 -0.00351
Re45 0.01342 -0.00782 0.00053
Re46 -0.00008 -0.00346 -0.00443
Re47 0.00081 -0.00112 -0.00133
Re48 -0.00020 0.00226 0.00129
Au1 0.00169 0.00003 0.00019
Au2 0.00394 0.00014 0.00005
Au3 0.00123 0.00065 0.00101
Au4 -0.00019 -0.00242 -0.00035
Au5 0.00282 0.00734 0.01695
Au6 0.00122 0.00858 0.01619
Au7 0.00095 0.00001 0.00044
Au8 0.00005 0.00047 0.00022

Re9 moved by -0.01500 0.00000 0.00000; energy -668469.936540
Co1 -0.00126 0.00060 0.00063
Co2 -0.00106 0.00080 -0.00161
Co3 0.00046 -0.00081 0.00262
Co4 -0.00077 0.00474 -0.00295
Co5 0.00014 -0.00083 0.00121
Co6 -0.00154 0.00077 -0.00242
Co7 -0.02591 -0.00400 0.00909
Co8 -0.00150 -0.00132 -0.00050
Re1 -0.00067 0.00075 0.00241
Re2 0.00097 -0.00072 0.00052
Re3 -0.00143 -0.00631 0.00583
Re4 -0.00276 -0.00570 0.00222
Re5 -0.02016 0.01848 0.03135
Re6 -0.00812 -0.00167 0.01374
Re7 -0.04086 -0.01178 -0.02326
Re8 -0.01831 -0.01672 -0.00186
Re9 0.24798 0.01966 0.01680
Re10 -0.00051 0.00172 -0.00140
Re11 -0.00182 -0.00063 -0.00158
Re12 -0.00191 -0.00083 0.00616
Re13 -0.00403 0.00191 -0.00045
Re14 0.00204 -0.00057 0.00045
Re15 0.00090 0.00126 0.00052
Re16 0.00323 -0.00224 -0.00042
Re17 -0.01965 0.00073 -0.03084
Re18 -0.01009 0.01511 0.00056
Re19 0.00251 0.00729 0.01196
Re20 -0.00859 0.01037 -0.00176
Re21 -0.01320 0.00619 0.00278
Re22 -0.00075 0.00126 -0.00059
Re23 -0.00448 0.00081 0.00043
Re24 0.00071 0.00054 0.00229
Re25 -0.00137 0.00042 0.00031
Re26 0.00016 0.00028 0.00033
Re27 -0.00041 -0.00303 -0.00112
Re28 0.01303 -0.00573 -0.00017
Re29 0.00401 -0.00672 -0.00103
Re30 -0.00985 0.00363 -0.00032
Re31 0.00475 -0.00441 -0.00016
Re32 -0.01648 -0.00081 -0.00073
Re33 -0.01241 -0.01266 0.00168
Re34 -0.00077 0.00519 -0.00470
Re35 -0.00411 -0.00093 -0.00287
Re36 0.00105 -0.00284 -0.00018
Re37 -0.00268 0.00138 -0.00308
Re38 0.00222 -0.00196 0.00049
Re39 0.00141 -0.00187 0.00159
Re40 0.00692 -0.00833 -0.00486
Re41 0.00277 -0.00186 -0.00119
Re42 -0.01422 0.00212 0.00218
Re43 0.00099 -0.00437 -0.00045
Re44 -0.01826 0.00726 0.00519
Re45 -0.01458 0.00741 0.00081
Re46 -0.00043 0.00363 0.00328
Re47 -0.00111 0.00151 -0.00012
Re48 0.00166 -0.00133 -0.00232
Au1 0.00063 0.00020 0.00089
Au2 0.00095 -0.00071 -0.00028
Au3 -0.00055 -0.00020 -0.00011
Au4 -0.00046 0.00200 -0.00058
Au5 -0.00529 -0.00755 -0.01772
Au6 -0.00606 -0.00814 -0.01606
Au7 0.00123 0.00035 0.00001
Au8 -0.00230 -0.00080 -0.00065

Re9 moved by -0.00662 0.01346 0.00000; energy -668469.936586
Co1 -0.00033 0.00195 -0.00211
Co2 -0.00017 0.00129 -0.00129
Co3 0.00003 -0.00036 0.00130
Co4 0.00008 0.00253 -0.00256
Co5 -0.00016 -0.00115 0.00110
Co6 -0.00763 0.02474 -0.00608
Co7 -0.00283 0.00060 0.00673
Co8 -0.00381 -0.00143 -0.00040
Re1 -0.00170 0.00205 -0.00047
Re2 0.00037 -0.00087 0.00052
Re3 0.00442 0.00318 -0.00484
Re4 0.00292 -0.00184 -0.00096
Re5 -0.01128 0.02122 0.03359
Re6 -0.00221 0.00752 -0.01183
Re7 -0.00643 -0.00647 -0.01369
Re8 0.00669 0.02150 0.00274
Re9 0.09121 -0.22558 -0.02039
Re10 -0.00116 0.00086 -0.00055
Re11 -0.00345 0.00240 -0.00245
Re12 -0.00056 0.00291 -0.00515
Re13 -0.00246 0.00188 -0.00365
Re14 0.00237 -0.00218 0.00116
Re15 0.00181 0.00011 0.00008
Re16 0.00510 0.00466 -0.00167
Re17 -0.02212 0.01048 -0.02843
Re18 -0.00805 0.01084 -0.00058
Re19 -0.00794 0.03597 0.01848
Re20 -0.01321 0.01260 -0.00241
Re21 -0.01134 0.00990 0.00052
Re22 -0.00096 0.00030 -0.00051
Re23 -0.00101 0.00084 -0.00025
Re24 0.00263 -0.00024 0.00139
Re25 -0.00126 0.00188 0.00192
Re26 0.00067 -0.00045 0.00077
Re27 0.00239 0.00204 0.00244
Re28 0.00970 -0.00207 0.00232
Re29 0.00396 -0.00239 -0.00015
Re30 -0.00722 0.00730 0.00041
Re31 0.00314 0.00035 -0.00027
Re32 -0.00535 0.01720 0.00342
Re33 0.00457 0.01448 -0.00064
Re34 -0.00195 0.00010 -0.00402
Re35 -0.00195 -0.00009 -0.00137
Re36 0.00287 0.00048 0.00046
Re37 -0.00141 0.00149 -0.00137
Re38 0.00065 -0.00197 0.00128
Re39 0.00029 -0.00128 0.00123
Re40 0.01190 -0.00894 -0.00178
Re41 0.00751 -0.00089 0.00134
Re42 -0.02093 0.00289 0.00089
Re43 0.00498 -0.00367 -0.00052
Re44 -0.01366 0.00376 0.00351
Re45 -0.01150 0.00999 -0.00159
Re46 -0.00371 -0.00039 0.00379
Re47 -0.00112 0.00402 0.00175
Re48 -0.00014 0.00012 -0.00230
Au1 0.00121 0.00123 0.00097
Au2 0.00240 0.00027 -0.00101
Au3 0.00002 0.00062 -0.00006
Au4 0.00005 0.00095 -0.00013
Au5 0.00427 0.00653 0.01622
Au6 0.00310 0.00701 0.01557
Au7 0.00091 0.00028 -0.00017
Au8 -0.00322 -0.00110 -0.00023

Re9 moved by 0.00662 -0.01346 0.00000; energy -668469.936557
Co1 0.00039 0.00013 0.00040
Co2 -0.00132 0.00088 -0.00132
Co3 0.00087 -0.00140 0.00192
Co4 -0.00090 -0.00086 -0.00065
Co5 0.00009 -0.00097 0.00066
Co6 0.00838 -0.02531 0.00813
Co7 0.00477 -0.00102 -0.00377
Co8 0.00218 0.00172 -0.00256
Re1 0.00269 -0.00246 0.00012
Re2 0.00007 -0.00019 -0.00007
Re3 -0.00445 -0.00488 0.00643
Re4 -0.00367 0.00247 -0.00036
Re5 0.00893 -0.01911 -0.03244
Re6 0.00204 -0.00836 0.01334
Re7 0.00359 0.00708 0.01206
Re8 -0.00731 -0.02201 -0.00151
Re9 -0.09153 0.22665 0.02052
Re10 0.00173 0.00021 -0.00066
Re11 0.00257 -0.00305 0.00060
Re12 0.00171 -0.00300 0.00624
Re13 -0.00035 -0.00022 0.00260
Re14 -0.00183 0.00052 0.00039
Re15 -0.00189 0.00002 0.00216
Re16 -0.00498 -0.00532 -0.00042
Re17 0.02387 -0.01040 0.02805
Re18 0.01082 -0.01259 0.00168
Re19 0.00830 -0.03962 -0.01978
Re20 0.01423 -0.01167 0.00448
Re21 0.01202 -0.01038 0.00059
Re22 0.00183 0.00024 -0.00080
Re23 0.00012 -0.00183 -0.00153
Re24 -0.00132 0.00044 -0.00157
Re25 0.00141 -0.00109 -0.00314
Re26 -0.00082 0.00125 -0.00046
Re27 -0.00158 -0.00266 -0.00115
Re28 -0.00975 0.00378 -0.00375
Re29 -0.00374 0.00166 -0.00019
Re30 0.00621 -0.00683 -0.00008
Re31 -0.00421 0.00018 -0.00128
Re32 0.00661 -0.01556 -0.00161
Re33 -0.00570 -0.01714 0.00184
Re34 0.00304 0.00254 0.00279
Re35 0.00171 -0.00052 0.00022
Re36 -0.00115 -0.00110 0.00069
Re37 0.00090 -0.00055 -0.00019
Re38 -0.00053 0.00094 0.00066
Re39 0.00047 0.00100 -0.00003
Re40 -0.01256 0.00920 0.00060
Re41 -0.00792 0.00250 -0.00289
Re42 0.02121 -0.00373 0.00069
Re43 -0.00642 0.00271 0.00148
Re44 0.01389 -0.00409 -0.00206
Re45 0.01032 -0.01021 0.00285
Re46 0.00329 0.00075 -0.00493
Re47 0.00083 -0.00377 -0.00330
Re48 0.00151 0.00086 0.00123
Au1 0.00111 -0.00096 0.00006
Au2 0.00259 -0.00079 0.00085
Au3 0.00063 -0.00019 0.00102
Au4 -0.00066 -0.00143 -0.00078
Au5 -0.00650 -0.00690 -0.01704
Au6 -0.00818 -0.00641 -0.01542
Au7 0.00128 0.00007 0.00060
Au8 0.00107 0.00077 -0.00021

Re9 moved by -0.00393 -0.00635 0.01301; energy -668469.936157
Co1 -0.00156 -0.00102 0.00007
Co2 -0.00098 0.00110 -0.00112
Co3 0.00066 -0.00114 0.00232
Co4 -0.00105 0.00138 -0.00152
Co5 0.00016 -0.00104 0.00060
Co6 0.00854 -0.01789 0.01270
Co7 -0.01774 0.00040 0.01298
Co8 0.00001 0.00005 -0.00103
Re1 0.00188 -0.00201 0.00434
Re2 -0.00016 -0.00213 0.00364
Re3 -0.00910 -0.01580 0.02708
Re4 -0.00531 -0.00135 0.00359
Re5 -0.02915 0.01644 0.02715
Re6 -0.01298 -0.02138 0.04927
Re7 -0.00699 0.00196 0.00642
Re8 -0.01149 -0.02060 -0.00351
Re9 0.05898 0.08942 -0.28162
Re10 0.00125 0.00136 -0.00088
Re11 0.00134 -0.00369 0.00090
Re12 -0.00312 -0.00612 0.02114
Re13 -0.00316 0.00122 0.00343
Re14 -0.00144 -0.00012 -0.00015
Re15 -0.00137 0.00052 0.00246
Re16 -0.00086 -0.00530 0.00244
Re17 0.02634 -0.01804 0.02613
Re18 0.00563 -0.00341 -0.00104
Re19 0.00294 -0.00498 0.00757
Re20 0.00040 0.00108 -0.00021
Re21 -0.00078 -0.00328 0.00184
Re22 0.00065 0.00130 -0.00098
Re23 -0.00462 -0.00075 0.00093
Re24 0.00008 0.00124 0.00000
Re25 -0.00107 0.00186 0.00084
Re26 -0.00065 0.00012 0.00431
Re27 0.00060 -0.00077 0.00566
Re28 -0.00068 0.00531 -0.00279
Re29 -0.00071 -0.00367 -0.00049
Re30 0.00005 0.00077 0.00100
Re31 0.00195 -0.00282 -0.00032
Re32 -0.00458 -0.00810 -0.00183
Re33 -0.00786 -0.01129 0.00403
Re34 0.00543 -0.00036 -0.00043
Re35 0.00074 -0.00056 0.00067
Re36 0.00032 -0.00080 0.00252
Re37 0.00155 -0.00008 0.00071
Re38 0.00118 -0.00156 0.00001
Re39 0.00114 -0.00095 0.00161
Re40 0.00297 0.00189 -0.00309
Re41 -0.00359 -0.00091 -0.00143
Re42 -0.00269 0.00108 -0.00024
Re43 -0.00375 0.00108 0.00090
Re44 0.00077 -0.00041 -0.00098
Re45 -0.00295 -0.00310 0.00205
Re46 -0.00379 0.00353 -0.00041
Re47 -0.00129 0.00194 0.00041
Re48 0.00171 0.00047 -0.00080
Au1 0.00006 -0.00121 0.00086
Au2 0.00187 -0.00110 0.00021
Au3 -0.00034 -0.00117 0.00073
Au4 -0.00124 0.00153 -0.00117
Au5 0.00566 0.01154 0.02660
Au6 0.01021 0.02029 0.03656
Au7 0.00131 0.00023 0.00038
Au8 0.00066 -0.00024 -0.00099

Re9 moved by 0.00393 0.00635 -0.01301; energy -668469.936185
Co1 0.00149 0.00291 -0.00186
Co2 -0.00051 0.00112 -0.00146
Co3 0.00022 -0.00060 0.00094
Co4 0.00020 0.00023 -0.00170
Co5 -0.00023 -0.00110 0.00114
Co6 -0.00724 0.01614 -0.01020
Co7 0.01982 -0.00076 -0.01009
Co8 -0.00179 0.00021 -0.00186
Re1 -0.00088 0.00165 -0.00467
Re2 0.00057 0.00105 -0.00302
Re3 0.00922 0.01441 -0.02617
Re4 0.00410 0.00194 -0.00481
Re5 0.02738 -0.01459 -0.02687
Re6 0.01143 0.01828 -0.04264
Re7 0.00500 -0.00130 -0.00762
Re8 0.01093 0.02000 0.00441
Re9 -0.05852 -0.08879 0.27926
Re10 -0.00070 -0.00024 -0.00035
Re11 -0.00225 0.00310 -0.00286
Re12 0.00502 0.00719 -0.02197
Re13 0.00042 0.00046 -0.00453
Re14 0.00204 -0.00156 0.00167
Re15 0.00130 -0.00045 -0.00016
Re16 0.00110 0.00469 -0.00460
Re17 -0.02525 0.01817 -0.02734
Re18 -0.00277 0.00169 0.00215
Re19 -0.00400 0.00455 -0.00737
Re20 0.00048 -0.00010 0.00201
Re21 0.00122 0.00315 -0.00076
Re22 0.00031 -0.00082 -0.00034
Re23 0.00393 -0.00020 -0.00287
Re24 0.00124 -0.00094 -0.00026
Re25 0.00118 -0.00099 -0.00210
Re26 0.00046 0.00059 -0.00449
Re27 0.00019 0.00014 -0.00426
Re28 0.00067 -0.00359 0.00131
Re29 0.00087 0.00284 0.00012
Re30 -0.00106 -0.00033 -0.00055
Re31 -0.00304 0.00328 -0.00117
Re32 0.00573 0.00934 0.00372
Re33 0.00684 0.00877 -0.00273
Re34 -0.00450 0.00310 -0.00076
Re35 -0.00105 -0.00005 -0.00184
Re36 0.00157 0.00040 -0.00131
Re37 -0.00193 0.00092 -0.00221
Re38 -0.00113 0.00058 0.00196
Re39 -0.00052 0.00065 -0.00042
Re40 -0.00353 -0.00163 0.00192
Re41 0.00304 0.00255 -0.00016
Re42 0.00304 -0.00188 0.00189
Re43 0.00236 -0.00202 0.00006
Re44 -0.00055 0.00007 0.00241
Re45 0.00221 0.00262 -0.00078
Re46 0.00346 -0.00347 -0.00069
Re47 0.00106 -0.00162 -0.00186
Re48 -0.00021 0.00052 -0.00025
Au1 0.00223 0.00154 0.00032
Au2 0.00308 0.00052 -0.00037
Au3 0.00109 0.00163 0.00034
Au4 0.00059 -0.00192 0.00024
Au5 -0.00769 -0.01127 -0.02682
Au6 -0.01585 -0.02084 -0.03731
Au7 0.00087 0.00014 0.00004
Au8 -0.00278 -0.00008 0.00054

Re11 moved by 0.01500 0.00000 0.00000; energy -668469.936474
Co1 0.00154 0.00097 -0.00104
Co2 0.02491 0.00479 0.00494
Co3 0.00178 -0.00466 -0.00015
Co4 0.00094 0.00041 -0.00175
Co5 0.00118 -0.00062 0.00187
Co6 0.00420 0.00148 -0.00468
Co7 0.00229 0.00094 0.00253
Co8 0.00036 -0.00214 -0.00559
Re1 0.00787 -0.00062 0.00794
Re2 -0.00615 0.00689 -0.00410
Re3 0.02303 0.00019 -0.02932
Re4 -0.00115 -0.00003 -0.00051
Re5 0.00131 0.00343 -0.00247
Re6 0.00196 -0.00116 -0.00105
Re7 -0.00127 0.00291 -0.00206
Re8 0.00172 -0.00088 0.00078
Re9 0.00108 -0.00318 0.00180
Re10 0.01778 0.00272 -0.00046
Re11 -0.25793 -0.01550 0.00218
Re12 -0.00059 -0.01338 0.01476
Re13 0.01049 -0.01666 -0.00135
Re14 0.00134 0.00461 0.00123
Re15 -0.00455 0.00662 -0.00105
Re16 -0.00212 -0.00041 -0.00144
Re17 -0.00114 0.00242 -0.00021
Re18 0.00341 -0.00151 0.00351
Re19 -0.00145 0.00147 -0.00179
Re20 0.00079 -0.00192 -0.00380
Re21 0.00230 -0.00001 -0.00071
Re22 0.01688 -0.00595 0.00225
Re23 0.01308 -0.00662 0.00081
Re24 -0.00490 0.00402 0.00095
Re25 0.00922 -0.00260 -0.00048
Re26 -0.00265 0.00281 0.00000
Re27 -0.00373 0.00178 0.00101
Re28 -0.00124 0.00124 -0.00007
Re29 0.00188 0.00635 0.00695
Re30 0.00220 -0.00074 -0.00027
Re31 0.00504 0.00294 0.00709
Re32 0.00112 -0.00242 0.00627
Re33 0.00272 -0.00347 0.00238
Re34 0.01738 0.02718 -0.00010
Re35 0.01177 0.01113 -0.00059
Re36 -0.00066 0.00240 0.00007
Re37 0.01495 -0.00240 0.00063
Re38 -0.01365 0.00667 0.00194
Re39 0.01760 -0.01609 0.02898
Re40 -0.00301 0.00133 -0.00081
Re41 -0.00171 0.00072 -0.00111
Re42 0.00118 -0.00074 0.00112
Re43 -0.00090 -0.00201 0.00261
Re44 0.00116 -0.00096 0.00102
Re45 0.00313 0.00085 -0.00191
Re46 0.00892 -0.01071 -0.00323
Re47 0.01438 -0.00555 -0.00085
Re48 0.05147 0.00908 -0.02137
Au1 0.00353 0.00639 -0.01289
Au2 0.00232 0.00025 0.00031
Au3 0.00090 0.00117 0.00035
Au4 -0.00019 -0.00018 -0.00019
Au5 -0.00144 -0.00048 -0.00062
Au6 -0.00147 0.00054 0.00103
Au7 0.00161 -0.00246 0.00052
Au8 -0.00082 -0.00066 0.00019

Re11 moved by -0.01500 0.00000 0.00000; energy -668469.936442
Co1 -0.00145 0.00116 -0.00072
Co2 -0.02450 -0.00262 -0.00700
Co3 -0.00084 0.00297 0.00343
Co4 -0.00183 0.00129 -0.00147
Co5 -0.00127 -0.00149 -0.00015
Co6 -0.00263 -0.00365 0.00718
Co7 -0.00074 -0.00115 0.00035
Co8 -0.00227 0.00259 0.00263
Re1 -0.00696 0.00025 -0.00850
Re2 0.00670 -0.00808 0.00449
Re3 -0.02146 -0.00311 0.02932
Re4 0.00040 0.00069 -0.00074
Re5 -0.00173 -0.00228 0.00193
Re6 -0.00215 0.00041 0.00227
Re7 -0.00056 -0.00249 0.00090
Re8 -0.00139 0.00151 0.00038
Re9 -0.00171 0.00215 -0.00059
Re10 -0.01662 -0.00086 -0.00072
Re11 0.25924 0.01595 -0.00312
Re12 0.00238 0.01199 -0.01292
Re13 -0.01312 0.01821 0.00030
Re14 -0.00119 -0.00643 0.00015
Re15 0.00438 -0.00636 0.00327
Re16 0.00216 0.00019 -0.00081
Re17 0.00100 -0.00144 -0.00177
Re18 -0.00065 -0.00016 -0.00245
Re19 0.00014 -0.00163 0.00202
Re20 0.00017 0.00299 0.00575
Re21 -0.00183 -0.00025 0.00176
Re22 -0.01618 0.00658 -0.00383
Re23 -0.01363 0.00550 -0.00263
Re24 0.00617 -0.00381 -0.00104
Re25 -0.00903 0.00342 -0.00080
Re26 0.00245 -0.00197 0.00035
Re27 0.00461 -0.00235 0.00032
Re28 0.00128 0.00042 -0.00142
Re29 -0.00176 -0.00719 -0.00737
Re30 -0.00321 0.00111 0.00064
Re31 -0.00583 -0.00232 -0.00815
Re32 -0.00035 0.00309 -0.00438
Re33 -0.00376 0.00078 -0.00115
Re34 -0.01685 -0.02609 -0.00121
Re35 -0.01209 -0.01169 -0.00059
Re36 0.00262 -0.00291 0.00126
Re37 -0.01549 0.00327 -0.00224
Re38 0.01376 -0.00766 0.00003
Re39 -0.01851 0.01702 -0.02949
Re40 0.00233 -0.00106 -0.00034
Re41 0.00114 0.00103 -0.00050
Re42 -0.00063 -0.00013 0.00043
Re43 -0.00044 0.00103 -0.00150
Re44 -0.00090 0.00062 0.00043
Re45 -0.00410 -0.00145 0.00334
Re46 -0.00941 0.01098 0.00210
Re47 -0.01492 0.00596 -0.00061
Re48 -0.05432 -0.00818 0.02206
Au1 -0.00130 -0.00611 0.01374
Au2 0.00263 -0.00074 -0.00046
Au3 -0.00029 -0.00069 0.00058
Au4 -0.00048 -0.00028 -0.00071
Au5 -0.00090 0.00022 -0.00043
Au6 -0.00349 0.00008 -0.00086
Au7 0.00059 0.00288 -0.00008
Au8 -0.00139 0.00029 -0.00065

Re11 moved by -0.00662 0.01346 0.00000; energy -668469.936447
Co1 -0.00066 0.00157 -0.00102
Co2 -0.00284 0.00108 -0.00402
Co3 0.00104 0.00041 0.00287
Co4 -0.00039 0.00132 -0.00051
Co5 -0.00017 -0.00002 0.00204
Co6 0.00197 0.00286 -0.00509
Co7 -0.00369 -0.00082 -0.00040
Co8 -0.00900 0.02461 0.00561
Re1 -0.00414 0.00535 0.00728
Re2 0.01201 -0.00984 0.00163
Re3 -0.02125 0.00808 0.02794
Re4 0.00038 -0.00048 -0.00078
Re5 0.00154 0.00329 -0.00135
Re6 -0.00073 -0.00048 0.00103
Re7 0.00117 0.00069 -0.00321
Re8 -0.00121 0.00106 0.00048
Re9 -0.00073 0.00341 -0.00192
Re10 -0.00567 0.01728 -0.00090
Re11 0.09951 -0.24016 0.00626
Re12 -0.01266 0.05236 -0.02325
Re13 -0.01060 0.01326 0.00112
Re14 0.00336 -0.00215 0.00096
Re15 0.00399 -0.00192 0.00150
Re16 0.00219 -0.00142 -0.00137
Re17 0.00036 -0.00059 -0.00130
Re18 -0.00061 0.00111 -0.00026
Re19 -0.00151 -0.00064 0.00218
Re20 -0.00244 -0.00067 0.00647
Re21 -0.00367 0.00271 0.00241
Re22 -0.01284 0.00332 -0.00369
Re23 -0.01300 0.00922 -0.00072
Re24 0.00474 -0.00037 -0.00151
Re25 -0.00685 0.00719 -0.00055
Re26 0.00391 0.00266 0.00305
Re27 0.00783 -0.00055 -0.00067
Re28 0.00037 -0.00070 0.00028
Re29 0.00578 0.00432 0.00630
Re30 -0.00182 0.00079 0.00233
Re31 -0.00058 0.00519 0.00646
Re32 -0.00236 0.00025 -0.00316
Re33 -0.00158 0.00067 -0.00079
Re34 0.01409 0.02963 -0.00058
Re35 0.00511 0.01562 -0.00082
Re36 0.00775 -0.00342 0.00141
Re37 -0.02141 0.00349 -0.00087
Re38 0.01081 -0.00298 -0.00293
Re39 -0.00787 0.01982 -0.03130
Re40 0.00057 -0.00193 -0.00069
Re41 0.00201 0.00026 0.00003
Re42 -0.00154 0.00123 -0.00098
Re43 0.00123 0.00015 -0.00146
Re44 -0.00156 0.00100 0.00080
Re45 -0.00315 0.00004 0.00189
Re46 -0.01479 0.01274 0.00337
Re47 -0.01247 0.00919 0.00144
Re48 -0.01021 -0.00634 0.01337
Au1 0.00534 0.00548 -0.01319
Au2 0.00313 -0.00006 0.00021
Au3 -0.00132 -0.00063 0.00035
Au4 -0.00038 -0.00041 -0.00077
Au5 -0.00101 0.00001 -0.00063
Au6 -0.00337 0.00147 -0.00020
Au7 0.00109 0.00159 -0.00014
Au8 -0.00123 0.00080 -0.00004

Re11 moved by 0.00662 -0.01346 0.00000; energy -668469.936441
Co1 0.00072 0.00052 -0.00077
Co2 0.00160 0.00093 0.00144
Co3 -0.00008 -0.00221 0.00033
Co4 -0.00043 0.00041 -0.00275
Co5 0.00009 -0.00210 -0.00033
Co6 -0.00051 -0.00493 0.00758
Co7 0.00537 0.00062 0.00335
Co8 0.00649 -0.02269 -0.00803
Re1 0.00515 -0.00579 -0.00786
Re2 -0.01153 0.00875 -0.00126
Re3 0.02294 -0.01068 -0.02810
Re4 -0.00113 0.00116 -0.00050
Re5 -0.00190 -0.00216 0.00082
Re6 0.00054 -0.00017 0.00025
Re7 -0.00302 -0.00027 0.00199
Re8 0.00147 -0.00043 0.00068
Re9 0.00006 -0.00461 0.00326
Re10 0.00667 -0.01530 -0.00027
Re11 -0.10031 0.24190 -0.00722
Re12 0.01582 -0.05673 0.02642
Re13 0.00788 -0.01161 -0.00220
Re14 -0.00280 0.00045 0.00066
Re15 -0.00399 0.00222 0.00078
Re16 -0.00214 0.00121 -0.00086
Re17 -0.00039 0.00161 -0.00069
Re18 0.00332 -0.00276 0.00138
Re19 0.00010 0.00053 -0.00192
Re20 0.00329 0.00156 -0.00460
Re21 0.00411 -0.00283 -0.00134
Re22 0.01373 -0.00281 0.00239
Re23 0.01231 -0.01041 -0.00119
Re24 -0.00347 0.00069 0.00148
Re25 0.00706 -0.00639 -0.00075
Re26 -0.00403 -0.00224 -0.00290
Re27 -0.00694 -0.00017 0.00196
Re28 -0.00030 0.00233 -0.00178
Re29 -0.00558 -0.00520 -0.00673
Re30 0.00076 -0.00036 -0.00204
Re31 -0.00028 -0.00451 -0.00750
Re32 0.00323 0.00063 0.00514
Re33 0.00042 -0.00339 0.00200
Re34 -0.01404 -0.02813 -0.00071
Re35 -0.00539 -0.01610 -0.00034
Re36 -0.00595 0.00285 -0.00011
Re37 0.02074 -0.00260 -0.00071
Re38 -0.01084 0.00204 0.00486
Re39 0.00673 -0.01915 0.03101
Re40 -0.00125 0.00219 -0.00044
Re41 -0.00255 0.00136 -0.00161
Re42 0.00202 -0.00210 0.00245
Re43 -0.00267 -0.00105 0.00248
Re44 0.00178 -0.00132 0.00066
Re45 0.00231 -0.00058 -0.00055
Re46 0.01447 -0.01258 -0.00473
Re47 0.01199 -0.00861 -0.00283
Re48 0.01040 0.00742 -0.01405
Au1 -0.00293 -0.00530 0.01401
Au2 0.00187 -0.00046 -0.00035
Au3 0.00201 0.00110 0.00059
Au4 -0.00026 -0.00007 -0.00016
Au5 -0.00132 -0.00028 -0.00040
Au6 -0.00160 -0.00100 0.00043
Au7 0.00117 -0.00126 0.00060
Au8 -0.00097 -0.00116 -0.00039

Re11 moved by -0.00393 -0.00635 0.01301; energy -668469.936153
Co1 0.00001 0.00101 -0.00133
Co2 -0.00546 -0.00232 0.00591
Co3 -0.00053 0.00065 0.00223
Co4 -0.00145 0.00048 -0.00174
Co5 0.00002 -0.00044 -0.00031
Co6 -0.00810 -0.01530 0.03436
Co7 0.00279 0.00000 0.00208
Co8 -0.00261 -0.00551 0.00605
Re1 0.00861 0.00981 0.01249
Re2 -0.00801 -0.00034 0.00119
Re3 -0.02319 0.00591 0.02420
Re4 0.00021 0.00185 0.00430
Re5 -0.00276 -0.00453 0.00790
Re6 -0.00288 0.00035 0.00309
Re7 -0.00113 0.00019 0.00248
Re8 0.00047 -0.00005 0.00074
Re9 -0.00017 -0.00242 0.00280
Re10 -0.00333 -0.00460 -0.00135
Re11 0.07644 0.12853 -0.25212
Re12 0.01120 -0.03748 0.01551
Re13 -0.00662 0.00729 -0.00249
Re14 0.00052 -0.00152 0.00384
Re15 0.00028 -0.00109 0.00245
Re16 0.00007 0.00117 -0.00149
Re17 -0.00037 0.00072 -0.00010
Re18 0.00145 -0.00043 0.00097
Re19 -0.00021 -0.00087 -0.00012
Re20 -0.00179 0.00467 0.00114
Re21 0.00015 0.00091 0.00185
Re22 -0.00361 0.00295 -0.00224
Re23 -0.00039 -0.00051 -0.00021
Re24 -0.00041 -0.00233 0.00000
Re25 -0.00201 -0.00444 -0.00021
Re26 -0.00195 0.00015 0.00318
Re27 -0.00050 -0.00052 0.00175
Re28 -0.00006 0.00004 0.00385
Re29 0.00198 0.00363 0.01505
Re30 -0.00012 0.00070 0.00126
Re31 0.00697 0.01328 0.01850
Re32 0.00609 -0.00001 0.00148
Re33 0.00050 -0.00121 0.00164
Re34 -0.01469 -0.02992 -0.00308
Re35 -0.00891 -0.01215 0.00142
Re36 -0.00080 -0.00159 0.00030
Re37 0.00840 -0.00198 -0.00336
Re38 0.00263 -0.00790 0.00288
Re39 0.01690 -0.01704 0.02773
Re40 -0.00016 0.00158 -0.00146
Re41 -0.00002 0.00096 -0.00016
Re42 0.00149 -0.00238 0.00270
Re43 -0.00159 -0.00010 0.00073
Re44 -0.00007 -0.00022 0.00050
Re45 -0.00294 -0.00090 0.00271
Re46 0.00553 -0.00258 -0.00410
Re47 0.00084 -0.00095 -0.00070
Re48 -0.03596 -0.00244 0.01254
Au1 -0.00992 -0.01873 0.04425
Au2 0.00205 -0.00129 -0.00031
Au3 0.00015 0.00021 0.00014
Au4 -0.00020 -0.00049 -0.00022
Au5 -0.00164 -0.00003 -0.00026
Au6 -0.00216 -0.00038 0.00014
Au7 0.00167 -0.00006 -0.00025
Au8 -0.00074 -0.00001 -0.00071

Re11 moved by 0.00393 0.00635 -0.01301; energy -668469.936216
Co1 0.00009 0.00105 -0.00047
Co2 0.00401 0.00457 -0.00860
Co3 0.00141 -0.00236 0.00102
Co4 0.00049 0.00124 -0.00156
Co5 -0.00013 -0.00173 0.00203
Co6 0.00903 0.01219 -0.02997
Co7 -0.00111 -0.00025 0.00084
Co8 0.00103 0.00588 -0.00916
Re1 -0.00783 -0.01046 -0.01388
Re2 0.00869 -0.00086 -0.00071
Re3 0.02386 -0.00813 -0.02359
Re4 -0.00094 -0.00113 -0.00574
Re5 0.00226 0.00550 -0.00833
Re6 0.00277 -0.00114 -0.00192
Re7 -0.00071 0.00026 -0.00355
Re8 -0.00016 0.00060 0.00036
Re9 -0.00037 0.00124 -0.00145
Re10 0.00421 0.00621 0.00011
Re11 -0.07711 -0.12902 0.25451
Re12 -0.00961 0.03595 -0.01396
Re13 0.00396 -0.00576 0.00136
Re14 0.00010 -0.00009 -0.00216
Re15 -0.00038 0.00121 -0.00012
Re16 0.00000 -0.00135 -0.00075
Re17 0.00025 0.00031 -0.00185
Re18 0.00129 -0.00119 0.00009
Re19 -0.00110 0.00068 0.00034
Re20 0.00254 -0.00358 0.00063
Re21 0.00036 -0.00114 -0.00078
Re22 0.00441 -0.00233 0.00094
Re23 -0.00059 -0.00048 -0.00164
Re24 0.00176 0.00248 -0.00013
Re25 0.00235 0.00558 -0.00127
Re26 0.00184 0.00076 -0.00278
Re27 0.00125 -0.00021 -0.00039
Re28 0.00007 0.00153 -0.00502
Re29 -0.00183 -0.00454 -0.01530
Re30 -0.00085 -0.00027 -0.00098
Re31 -0.00753 -0.01214 -0.01918
Re32 -0.00509 0.00070 0.00032
Re33 -0.00162 -0.00145 -0.00041
Re34 0.01512 0.03145 0.00189
Re35 0.00876 0.01177 -0.00270
Re36 0.00252 0.00112 0.00093
Re37 -0.00912 0.00290 0.00175
Re38 -0.00270 0.00704 -0.00084
Re39 -0.01699 0.01712 -0.02739
Re40 -0.00054 -0.00128 0.00028
Re41 -0.00052 0.00072 -0.00138
Re42 -0.00104 0.00157 -0.00129
Re43 0.00015 -0.00084 0.00032
Re44 0.00026 -0.00013 0.00087
Re45 0.00189 0.00036 -0.00127
Re46 -0.00582 0.00281 0.00299
Re47 -0.00104 0.00123 -0.00074
Re48 0.03615 0.00331 -0.01345
Au1 0.01337 0.02085 -0.04734
Au2 0.00288 0.00072 0.00013
Au3 0.00050 0.00025 0.00076
Au4 -0.00043 0.00002 -0.00067
Au5 -0.00071 -0.00022 -0.00076
Au6 -0.00280 0.00086 0.00004
Au7 0.00053 0.00041 0.00068
Au8 -0.00148 -0.00031 0.00023

Re12 moved by 0.01500 0.00000 0.00000; energy -668469.936542
Co1 0.00095 0.00010 -0.00111
Co2 0.00927 0.01647 -0.00116
Co3 -0.00076 -0.00075 0.00156
Co4 0.00416 -0.00100 -0.00117
Co5 0.00110 -0.00189 0.00061
Co6 0.01236 -0.00186 -0.00956
Co7 0.01158 -0.00235 0.01315
Co8 0.00120 -0.00185 -0.00182
Re1 -0.00091 0.00347 0.00205
Re2 0.00861 -0.00423 0.00065
Re3 0.00633 0.00568 -0.01640
Re4 0.00155 -0.00115 -0.00048
Re5 0.00217 -0.00005 -0.00167
Re6 0.00147 0.00460 -0.00663
Re7 0.00613 -0.00052 -0.00370
Re8 -0.00017 0.00294 -0.00094
Re9 0.00213 -0.00061 -0.00316
Re10 -0.00499 0.00199 0.00144
Re11 -0.00220 -0.01643 0.00247
Re12 -0.24890 -0.02908 0.01126
Re13 -0.00504 0.00334 -0.00262
Re14 0.01576 -0.01484 0.00758
Re15 0.01442 -0.01441 -0.00382
Re16 0.00322 0.00000 -0.00186
Re17 0.00119 -0.00008 -0.00150
Re18 0.00054 0.00034 0.00000
Re19 -0.00252 -0.00198 0.00005
Re20 -0.00038 -0.00094 0.00117
Re21 -0.00183 -0.00137 0.00061
Re22 -0.00132 0.00708 -0.00110
Re23 0.05672 0.01415 -0.02159
Re24 0.01378 -0.00793 -0.00046
Re25 -0.01052 0.00884 0.00030
Re26 0.00714 -0.00048 0.00715
Re27 0.00901 -0.00434 0.00111
Re28 0.00062 -0.00076 -0.00047
Re29 0.00312 -0.00056 0.00060
Re30 0.00121 0.00613 0.00722
Re31 -0.00259 -0.00311 -0.00116
Re32 0.00585 0.00292 0.01241
Re33 -0.00127 0.00201 0.00066
Re34 0.03578 0.01744 0.00871
Re35 -0.00222 0.00483 0.00044
Re36 0.00800 0.00107 0.00075
Re37 -0.01126 0.00970 -0.00184
Re38 0.01137 -0.00573 -0.00429
Re39 0.01146 -0.00590 0.00532
Re40 0.00297 -0.00031 0.00063
Re41 0.00163 -0.00135 -0.00053
Re42 -0.00065 0.00043 0.00094
Re43 0.00553 0.00066 0.00392
Re44 -0.00007 0.00254 0.00019
Re45 -0.00160 0.00249 0.00126
Re46 -0.00306 -0.01506 -0.00436
Re47 -0.00638 0.00349 -0.00216
Re48 0.01350 -0.00759 0.00057
Au1 0.00174 -0.00055 0.00014
Au2 0.00245 -0.00067 -0.00023
Au3 0.00213 0.00054 0.00026
Au4 -0.00062 -0.00048 -0.00058
Au5 -0.00107 0.00022 -0.00070
Au6 0.01256 0.02745 0.00135
Au7 0.00122 -0.00031 0.00035
Au8 -0.00159 -0.00040 0.00018

Re12 moved by -0.01500 0.00000 0.00000; energy -668469.936512
Co1 -0.00085 0.00200 -0.00065
Co2 -0.01068 -0.01391 -0.00143
Co3 0.00166 -0.00098 0.00173
Co4 -0.00505 0.00269 -0.00200
Co5 -0.00128 -0.00024 0.00114
Co6 -0.01156 0.00011 0.01273
Co7 -0.00932 0.00169 -0.00972
Co8 -0.00286 0.00210 -0.00123
Re1 0.00197 -0.00389 -0.00246
Re2 -0.00821 0.00326 -0.00019
Re3 -0.00667 -0.00705 0.01761
Re4 -0.00233 0.00179 -0.00084
Re5 -0.00259 0.00114 0.00130
Re6 -0.00163 -0.00538 0.00788
Re7 -0.00797 0.00106 0.00252
Re8 0.00049 -0.00239 0.00218
Re9 -0.00284 -0.00052 0.00474
Re10 0.00564 -0.00099 -0.00256
Re11 0.00077 0.01675 -0.00443
Re12 0.25000 0.02960 -0.00806
Re13 0.00227 -0.00168 0.00146
Re14 -0.01550 0.01340 -0.00617
Re15 -0.01417 0.01436 0.00587
Re16 -0.00318 -0.00022 -0.00040
Re17 -0.00126 0.00117 -0.00052
Re18 0.00223 -0.00205 0.00111
Re19 0.00121 0.00176 0.00002
Re20 0.00120 0.00201 0.00067
Re21 0.00238 0.00104 0.00047
Re22 0.00247 -0.00649 -0.00029
Re23 -0.05313 -0.01497 0.01850
Re24 -0.01221 0.00797 0.00028
Re25 0.01062 -0.00797 -0.00164
Re26 -0.00716 0.00106 -0.00698
Re27 -0.00821 0.00360 0.00026
Re28 -0.00066 0.00239 -0.00102
Re29 -0.00296 -0.00018 -0.00094
Re30 -0.00233 -0.00571 -0.00705
Re31 0.00160 0.00346 -0.00040
Re32 -0.00502 -0.00207 -0.01003
Re33 0.00013 -0.00466 0.00063
Re34 -0.03837 -0.01497 -0.01102
Re35 0.00173 -0.00551 -0.00167
Re36 -0.00615 -0.00170 0.00046
Re37 0.01091 -0.00890 0.00024
Re38 -0.01128 0.00469 0.00630
Re39 -0.01079 0.00563 -0.00419
Re40 -0.00365 0.00052 -0.00174
Re41 -0.00218 0.00302 -0.00101
Re42 0.00113 -0.00129 0.00060
Re43 -0.00687 -0.00155 -0.00277
Re44 0.00040 -0.00285 0.00128
Re45 0.00061 -0.00300 0.00004
Re46 0.00290 0.01419 0.00298
Re47 0.00599 -0.00304 0.00086
Re48 -0.01229 0.00863 -0.00165
Au1 0.00061 0.00075 0.00089
Au2 0.00252 0.00010 0.00007
Au3 -0.00139 -0.00005 0.00062
Au4 -0.00002 0.00002 -0.00031
Au5 -0.00126 -0.00048 -0.00032
Au6 -0.01795 -0.02803 -0.00124
Au7 0.00098 0.00070 0.00008
Au8 -0.00061 0.00005 -0.00058

Re12 moved by -0.00662 0.01346 0.00000; energy -668469.936492
Co1 -0.00120 0.00125 -0.00078
Co2 0.00796 0.01720 -0.00106
Co3 0.00079 -0.00158 0.00157
Co4 -0.00301 0.00174 -0.00189
Co5 -0.00117 -0.00052 0.00080
Co6 -0.00546 0.00712 0.01225
Co7 -0.00554 0.00953 -0.01033
Co8 -0.00483 0.00355 -0.00092
Re1 0.00429 -0.00252 -0.00118
Re2 -0.00735 0.00486 0.00153
Re3 0.00334 0.00778 -0.01554
Re4 -0.00189 0.00314 -0.00183
Re5 -0.00108 0.00145 -0.00008
Re6 0.00357 0.00337 -0.00734
Re7 -0.00289 -0.00290 -0.00097
Re8 0.00291 0.00146 -0.00085
Re9 -0.00070 0.00270 -0.00249
Re10 0.00675 0.00213 -0.00243
Re11 -0.01209 0.05792 -0.02064
Re12 0.08448 -0.24058 0.00787
Re13 0.00218 0.00010 0.00270
Re14 -0.01004 0.00676 -0.00450
Re15 -0.00883 0.00771 0.00565
Re16 -0.00251 0.00105 -0.00161
Re17 -0.00162 0.00274 -0.00211
Re18 0.00278 -0.00114 0.00048
Re19 -0.00425 0.00550 -0.00300
Re20 0.00238 0.00158 0.00036
Re21 0.00321 -0.00006 0.00143
Re22 0.00383 -0.00420 0.00088
Re23 -0.01428 -0.00958 0.00355
Re24 -0.01305 0.00817 0.00085
Re25 0.01224 -0.00580 -0.00143
Re26 -0.00620 0.00710 0.00786
Re27 -0.00573 0.00621 0.00198
Re28 -0.00128 0.00333 0.00038
Re29 -0.00239 0.00051 0.00010
Re30 0.00464 0.00398 0.00718
Re31 -0.00256 0.00626 0.00292
Re32 0.00041 0.00532 0.01305
Re33 0.00203 -0.00080 0.00092
Re34 -0.01031 -0.00629 -0.00480
Re35 0.00580 -0.00463 -0.00180
Re36 -0.00066 0.00674 0.00077
Re37 0.01276 -0.00585 0.00038
Re38 -0.02025 0.00586 0.00739
Re39 -0.02026 0.00729 -0.00534
Re40 -0.00264 0.00099 -0.00019
Re41 -0.00199 0.00354 0.00004
Re42 0.00201 -0.00081 0.00069
Re43 -0.00234 -0.00358 -0.00020
Re44 0.00002 -0.00230 0.00051
Re45 -0.00062 -0.00197 0.00078
Re46 0.00063 0.04315 0.01011
Re47 0.00578 0.00101 -0.00086
Re48 -0.01159 0.00822 -0.00105
Au1 0.00058 0.00166 0.00028
Au2 0.00270 -0.00047 -0.00011
Au3 -0.00032 0.00055 0.00018
Au4 -0.00041 -0.00080 -0.00015
Au5 -0.00091 0.00010 -0.00092
Au6 0.01486 0.02542 0.00114
Au7 0.00056 0.00091 0.00030
Au8 -0.00125 -0.00057 -0.00050

Re12 moved by 0.00662 -0.01346 0.00000; energy -668469.936511
Co1 0.00130 0.00086 -0.00099
Co2 -0.00915 -0.01479 -0.00154
Co3 0.00009 -0.00013 0.00171
Co4 0.00208 -0.00003 -0.00148
Co5 0.00111 -0.00158 0.00092
Co6 0.00631 -0.00892 -0.00914
Co7 0.00783 -0.01022 0.01380
Co8 0.00316 -0.00328 -0.00193
Re1 -0.00324 0.00208 0.00079
Re2 0.00782 -0.00590 -0.00107
Re3 -0.00307 -0.00954 0.01675
Re4 0.00106 -0.00255 0.00051
Re5 0.00069 -0.00030 -0.00038
Re6 -0.00375 -0.00414 0.00859
Re7 0.00110 0.00339 -0.00035
Re8 -0.00264 -0.00089 0.00209
Re9 0.00010 -0.00394 0.00411
Re10 -0.00618 -0.00078 0.00110
Re11 0.00938 -0.05461 0.01753
Re12 -0.08284 0.24079 -0.00469
Re13 -0.00494 0.00161 -0.00388
Re14 0.01051 -0.00838 0.00608
Re15 0.00877 -0.00753 -0.00344
Re16 0.00256 -0.00122 -0.00062
Re17 0.00153 -0.00171 0.00021
Re18 -0.00001 -0.00054 0.00058
Re19 0.00299 -0.00574 0.00319
Re20 -0.00151 -0.00053 0.00149
Re21 -0.00269 -0.00029 -0.00032
Re22 -0.00303 0.00475 -0.00208
Re23 0.01476 0.00852 -0.00555
Re24 0.01459 -0.00810 -0.00104
Re25 -0.01216 0.00664 0.00009
Re26 0.00578 -0.00631 -0.00766
Re27 0.00637 -0.00686 -0.00061
Re28 0.00130 -0.00168 -0.00181
Re29 0.00257 -0.00131 -0.00042
Re30 -0.00573 -0.00356 -0.00696
Re31 0.00149 -0.00577 -0.00422
Re32 0.00049 -0.00448 -0.01065
Re33 -0.00315 -0.00187 0.00036
Re34 0.01049 0.00881 0.00331
Re35 -0.00593 0.00395 0.00076
Re36 0.00240 -0.00728 0.00043
Re37 -0.01309 0.00663 -0.00199
Re38 0.02069 -0.00705 -0.00558
Re39 0.02060 -0.00741 0.00630
Re40 0.00193 -0.00084 -0.00103
Re41 0.00150 -0.00185 -0.00161
Re42 -0.00155 -0.00004 0.00092
Re43 0.00087 0.00269 0.00112
Re44 0.00032 0.00197 0.00093
Re45 -0.00036 0.00151 0.00051
Re46 0.00039 -0.04656 -0.01226
Re47 -0.00601 -0.00087 -0.00060
Re48 0.01276 -0.00713 -0.00002
Au1 0.00175 -0.00130 0.00072
Au2 0.00225 -0.00009 -0.00005
Au3 0.00092 -0.00010 0.00072
Au4 -0.00023 0.00034 -0.00074
Au5 -0.00142 -0.00035 -0.00010
Au6 -0.02063 -0.02576 -0.00104
Au7 0.00167 -0.00063 0.00011
Au8 -0.00095 0.00022 0.00009

Re12 moved by -0.00393 -0.00635 0.01301; energy -668469.936176
Co1 0.00017 0.00093 0.00098
Co2 -0.00755 -0.00977 0.00102
Co3 0.00004 -0.00006 0.00176
Co4 -0.00164 0.00137 -0.00345
Co5 -0.00052 -0.00130 0.00132
Co6 -0.01444 0.00366 0.01613
Co7 0.01213 -0.01176 0.01628
Co8 0.00002 -0.00099 -0.00351
Re1 0.00168 -0.00104 0.00452
Re2 -0.00159 -0.00336 0.00094
Re3 -0.01793 -0.02906 0.05454
Re4 -0.00376 -0.00181 0.00201
Re5 -0.00408 0.00191 0.00202
Re6 -0.00760 -0.01222 0.02961
Re7 -0.00646 0.00244 -0.00165
Re8 -0.00222 -0.00233 0.00415
Re9 -0.00648 -0.01052 0.02148
Re10 -0.00081 -0.00058 -0.00036
Re11 0.01680 -0.03649 0.01584
Re12 0.08628 0.13664 -0.25314
Re13 -0.00355 0.00156 0.00494
Re14 -0.00089 0.00232 -0.00117
Re15 -0.00275 0.00315 0.00006
Re16 0.00007 -0.00436 0.00176
Re17 0.00229 -0.00249 0.00127
Re18 0.00141 -0.00118 0.00241
Re19 0.00327 -0.00420 -0.00080
Re20 -0.00199 0.00124 0.00151
Re21 0.00215 -0.00043 0.00007
Re22 0.00034 -0.00129 -0.00101
Re23 -0.04012 -0.00031 0.01654
Re24 0.00091 0.00017 0.00194
Re25 0.00006 -0.00115 -0.00077
Re26 0.00636 0.01064 0.01240
Re27 -0.00007 -0.00066 0.00143
Re28 -0.00180 0.00222 0.00013
Re29 -0.00043 0.00166 0.00082
Re30 0.00076 0.00318 0.01691
Re31 0.00106 0.00220 -0.00364
Re32 0.00459 0.00706 0.01613
Re33 0.00039 0.00067 0.00100
Re34 0.00281 -0.00706 0.00686
Re35 -0.00287 0.00016 -0.00078
Re36 -0.00148 -0.00526 0.00290
Re37 -0.00188 -0.00051 -0.00090
Re38 0.00407 -0.00049 -0.00066
Re39 0.00508 -0.00185 0.00009
Re40 0.00241 -0.00117 0.00082
Re41 0.00169 0.00137 0.00073
Re42 -0.00047 -0.00047 0.00223
Re43 -0.00040 0.00146 -0.00298
Re44 0.00233 -0.00208 0.00187
Re45 -0.00089 0.00085 0.00015
Re46 -0.00890 -0.00141 0.00618
Re47 0.00075 -0.00223 -0.00006
Re48 0.00018 0.00105 0.00121
Au1 0.00130 0.00035 0.00170
Au2 0.00309 -0.00036 0.00024
Au3 0.00009 0.00023 0.00167
Au4 -0.00041 0.00044 -0.00113
Au5 -0.00129 0.00013 -0.00026
Au6 -0.02040 -0.02871 -0.00229
Au7 0.00147 0.00002 0.00058
Au8 -0.00039 -0.00011 -0.00061

Re12 moved by 0.00393 0.00635 -0.01301; energy -668469.936073
Co1 -0.00016 0.00105 -0.00294
Co2 0.00618 0.01215 -0.00372
Co3 0.00083 -0.00165 0.00149
Co4 0.00083 0.00028 0.00014
Co5 0.00038 -0.00084 0.00041
Co6 0.01555 -0.00553 -0.01330
Co7 -0.01008 0.01125 -0.01311
Co8 -0.00181 0.00130 0.00053
Re1 -0.00098 0.00075 -0.00513
Re2 0.00217 0.00254 -0.00073
Re3 0.01974 0.03046 -0.05856
Re4 0.00297 0.00242 -0.00327
Re5 0.00355 -0.00081 -0.00229
Re6 0.00724 0.01112 -0.02776
Re7 0.00438 -0.00184 0.00032
Re8 0.00228 0.00261 -0.00285
Re9 0.00525 0.00838 -0.01781
Re10 0.00133 0.00172 -0.00090
Re11 -0.01871 0.03714 -0.01797
Re12 -0.08619 -0.13851 0.25841
Re13 0.00102 -0.00013 -0.00630
Re14 0.00140 -0.00400 0.00273
Re15 0.00274 -0.00294 0.00223
Re16 0.00000 0.00417 -0.00392
Re17 -0.00231 0.00340 -0.00308
Re18 0.00142 -0.00051 -0.00141
Re19 -0.00439 0.00381 0.00084
Re20 0.00279 -0.00019 0.00035
Re21 -0.00164 0.00009 0.00116
Re22 0.00066 0.00175 -0.00032
Re23 0.04106 -0.00100 -0.01868
Re24 0.00030 0.00011 -0.00208
Re25 0.00006 0.00195 -0.00053
Re26 -0.00701 -0.01079 -0.01318
Re27 0.00087 0.00004 0.00005
Re28 0.00179 -0.00053 -0.00157
Re29 0.00062 -0.00246 -0.00112
Re30 -0.00168 -0.00253 -0.01651
Re31 -0.00215 -0.00178 0.00220
Re32 -0.00353 -0.00593 -0.01353
Re33 -0.00153 -0.00328 0.00022
Re34 -0.00190 0.00996 -0.00817
Re35 0.00256 -0.00078 -0.00040
Re36 0.00326 0.00466 -0.00176
Re37 0.00143 0.00137 -0.00065
Re38 -0.00395 -0.00059 0.00264
Re39 -0.00437 0.00161 0.00112
Re40 -0.00304 0.00138 -0.00193
Re41 -0.00221 0.00028 -0.00226
Re42 0.00086 -0.00037 -0.00073
Re43 -0.00100 -0.00240 0.00396
Re44 -0.00195 0.00174 -0.00037
Re45 -0.00004 -0.00131 0.00126
Re46 0.00867 0.00156 -0.00736
Re47 -0.00102 0.00257 -0.00140
Re48 0.00139 -0.00019 -0.00220
Au1 0.00104 0.00010 -0.00072
Au2 0.00189 -0.00022 -0.00040
Au3 0.00072 0.00030 -0.00083
Au4 -0.00028 -0.00088 0.00028
Au5 -0.00104 -0.00038 -0.00061
Au6 0.01483 0.02828 0.00198
Au7 0.00073 0.00032 -0.00016
Au8 -0.00178 -0.00027 0.00023

Re13 moved by 0.01500 0.00000 0.00000; energy -668469.936293
Co1 0.01433 -0.00292 0.00904
Co2 0.00073 -0.00007 -0.00115
Co3 0.00050 -0.00038 0.00202
Co4 0.00110 0.00020 -0.00148
Co5 0.00263 -0.00267 0.00205
Co6 0.00019 -0.00106 0.00104
Co7 0.00116 -0.00174 0.00097
Co8 0.00051 -0.00066 -0.00213
Re1 0.01513 -0.01027 -0.00062
Re2 -0.00638 0.00305 -0.00092
Re3 0.00306 -0.02352 -0.00613
Re4 -0.00120 -0.00017 -0.00034
Re5 -0.00181 0.00151 -0.00053
Re6 -0.00278 -0.00402 0.00073
Re7 -0.00157 0.00169 -0.00121
Re8 0.00163 -0.00100 0.00150
Re9 0.00236 -0.00039 -0.00058
Re10 0.01188 -0.00435 0.00534
Re11 0.01140 -0.00489 -0.00569
Re12 -0.00316 0.00202 -0.00189
Re13 -0.27766 -0.03817 0.03447
Re14 -0.00224 0.00505 0.00223
Re15 0.02680 0.01700 0.00403
Re16 0.00340 -0.00071 -0.00179
Re17 -0.00066 0.00317 -0.00347
Re18 0.00875 -0.00043 -0.00293
Re19 0.00100 0.00670 -0.00756
Re20 0.00309 0.00103 -0.00067
Re21 0.00276 -0.00145 0.00043
Re22 0.00882 -0.00363 0.00051
Re23 0.00684 0.00147 0.00728
Re24 -0.00046 0.00277 0.00319
Re25 0.01408 -0.00676 0.00273
Re26 0.05303 0.02108 -0.01515
Re27 -0.00151 0.00606 -0.00124
Re28 -0.00161 0.00260 -0.00097
Re29 -0.00101 0.00201 -0.00078
Re30 0.00719 -0.00096 0.00415
Re31 -0.00136 0.00131 -0.00043
Re32 0.00245 -0.00082 0.00107
Re33 0.00179 -0.00160 0.00183
Re34 0.01456 -0.01448 -0.00655
Re35 0.01408 -0.01580 0.00800
Re36 -0.01020 0.00862 -0.00061
Re37 0.00741 0.00098 0.00005
Re38 -0.00307 -0.00939 0.00203
Re39 -0.00610 0.00314 0.00178
Re40 -0.00090 0.00265 0.00122
Re41 0.00366 0.00341 0.00119
Re42 -0.00197 -0.00575 0.00058
Re43 0.00056 0.00454 0.00743
Re44 0.00244 0.00001 0.00183
Re45 0.00005 -0.00219 -0.00095
Re46 0.00923 0.00197 -0.01416
Re47 0.00874 -0.00360 -0.00119
Re48 -0.01000 0.00864 -0.00032
Au1 0.00103 -0.00089 0.00090
Au2 0.00155 -0.00045 -0.00040
Au3 0.02162 0.03578 -0.00032
Au4 0.02847 -0.01629 -0.02678
Au5 -0.00151 0.00004 -0.00057
Au6 -0.00070 0.00065 -0.00034
Au7 0.01930 0.03265 0.00036
Au8 -0.00142 -0.00030 -0.00007

Re13 moved by -0.01500 0.00000 0.00000; energy -668469.936356
Co1 -0.01493 0.00545 -0.01131
Co2 -0.00224 0.00219 -0.00143
Co3 0.00040 -0.00135 0.00121
Co4 -0.00197 0.00156 -0.00184
Co5 -0.00265 0.00058 -0.00045
Co6 0.00133 -0.00108 0.00153
Co7 0.00047 0.00151 0.00199
Co8 -0.00221 0.00095 -0.00080
Re1 -0.01428 0.01002 0.00033
Re2 0.00688 -0.00417 0.00124
Re3 -0.00351 0.02311 0.00799
Re4 0.00030 0.00087 -0.00096
Re5 0.00145 -0.00049 0.00010
Re6 0.00270 0.00330 0.00065
Re7 -0.00024 -0.00119 -0.00009
Re8 -0.00138 0.00156 -0.00030
Re9 -0.00294 -0.00064 0.00183
Re10 -0.01114 0.00537 -0.00656
Re11 -0.01221 0.00410 0.00376
Re12 0.00415 -0.00232 0.00346
Re13 0.27519 0.04009 -0.03593
Re14 0.00291 -0.00662 -0.00054
Re15 -0.02377 -0.01650 -0.00080
Re16 -0.00312 0.00040 -0.00078
Re17 0.00054 -0.00211 0.00143
Re18 -0.00597 -0.00123 0.00393
Re19 -0.00225 -0.00690 0.00763
Re20 -0.00217 -0.00004 0.00247
Re21 -0.00228 0.00116 0.00067
Re22 -0.00785 0.00420 -0.00187
Re23 -0.00782 -0.00247 -0.00912
Re24 0.00171 -0.00255 -0.00329
Re25 -0.01364 0.00738 -0.00402
Re26 -0.05801 -0.02052 0.01673
Re27 0.00211 -0.00681 0.00266
Re28 0.00171 -0.00094 -0.00053
Re29 0.00111 -0.00279 0.00046
Re30 -0.00832 0.00135 -0.00392
Re31 0.00032 -0.00096 -0.00100
Re32 -0.00161 0.00156 0.00082
Re33 -0.00298 -0.00110 -0.00069
Re34 -0.01362 0.01739 0.00551
Re35 -0.01408 0.01491 -0.00894
Re36 0.01179 -0.00902 0.00187
Re37 -0.00787 -0.00007 -0.00158
Re38 0.00343 0.00774 0.00022
Re39 0.00667 -0.00332 -0.00070
Re40 0.00018 -0.00241 -0.00246
Re41 -0.00406 -0.00179 -0.00305
Re42 0.00238 0.00489 0.00108
Re43 -0.00200 -0.00539 -0.00641
Re44 -0.00218 -0.00040 -0.00039
Re45 -0.00088 0.00170 0.00229
Re46 -0.00927 -0.00196 0.01325
Re47 -0.00892 0.00381 -0.00032
Re48 0.01152 -0.00779 -0.00064
Au1 0.00131 0.00110 0.00015
Au2 0.00340 -0.00012 0.00022
Au3 -0.02042 -0.03396 0.00123
Au4 -0.02773 0.01478 0.02426
Au5 -0.00082 -0.00030 -0.00047
Au6 -0.00433 -0.00011 0.00052
Au7 -0.01748 -0.03354 0.00008
Au8 -0.00079 -0.00005 -0.00035

Re13 moved by -0.00662 0.01346 0.00000; energy -668469.936241
Co1 -0.00968 0.01348 -0.01085
Co2 -0.00189 0.00276 -0.00152
Co3 0.00101 -0.00094 0.00120
Co4 -0.00221 0.00144 -0.00148
Co5 -0.00005 -0.00069 0.00049
Co6 0.00084 -0.00172 0.00133
Co7 -0.00091 -0.00032 0.00194
Co8 -0.00178 0.00121 -0.00185
Re1 -0.01551 0.00850 0.00080
Re2 0.00649 0.00106 0.00136
Re3 -0.01258 0.06922 0.01759
Re4 0.00179 0.00079 -0.00025
Re5 0.00185 -0.00014 -0.00020
Re6 -0.00432 0.00650 -0.00247
Re7 -0.00012 0.00018 -0.00075
Re8 -0.00169 0.00232 -0.00176
Re9 -0.00245 -0.00004 0.00151
Re10 -0.01901 0.00724 -0.00789
Re11 -0.02143 0.00641 0.00557
Re12 0.00433 -0.00077 0.00371
Re13 0.08529 -0.28154 -0.03092
Re14 0.00553 -0.00496 -0.00146
Re15 -0.00283 -0.00704 0.00108
Re16 0.00022 0.00430 -0.00253
Re17 0.00301 0.00101 -0.00249
Re18 -0.00151 -0.00503 0.00174
Re19 0.00308 0.00347 -0.00652
Re20 -0.00137 0.00003 0.00202
Re21 -0.00041 0.00198 -0.00012
Re22 -0.00541 0.00772 0.00095
Re23 -0.00197 0.00578 0.01237
Re24 0.00226 -0.00081 -0.00371
Re25 -0.01436 0.00756 -0.00415
Re26 -0.01943 -0.00899 0.00657
Re27 0.00754 -0.00451 0.00288
Re28 0.00144 -0.00026 -0.00057
Re29 -0.00043 -0.00120 -0.00016
Re30 -0.00171 -0.00277 -0.00004
Re31 0.00095 -0.00009 -0.00078
Re32 -0.00111 0.00254 0.00190
Re33 -0.00253 -0.00105 0.00037
Re34 -0.00743 0.00910 0.00349
Re35 -0.00961 0.00796 -0.00634
Re36 0.01339 -0.00597 0.00174
Re37 -0.00334 0.00735 -0.00145
Re38 -0.00111 0.03637 -0.00260
Re39 0.00730 0.00011 -0.00049
Re40 0.00272 0.00072 0.00121
Re41 -0.00171 0.00285 -0.00057
Re42 -0.00290 0.00719 0.00376
Re43 0.00443 0.00499 0.00702
Re44 -0.00204 0.00040 0.00017
Re45 -0.00098 0.00224 0.00301
Re46 0.00023 0.00842 -0.01097
Re47 -0.00821 0.00637 -0.00275
Re48 0.01295 -0.00552 -0.00068
Au1 0.00068 0.00236 -0.00026
Au2 0.00297 -0.00104 0.00043
Au3 0.02309 0.03403 -0.00002
Au4 -0.02611 0.01619 0.02334
Au5 -0.00086 -0.00048 -0.00053
Au6 -0.00356 0.00015 -0.00032
Au7 0.02218 0.03408 0.00023
Au8 -0.00102 -0.00055 -0.00029

Re13 moved by 0.00662 -0.01346 0.00000; energy -668469.936180
Co1 0.00906 -0.01096 0.00857
Co2 0.00035 -0.00057 -0.00112
Co3 -0.00010 -0.00080 0.00203
Co4 0.00122 0.00031 -0.00179
Co5 0.00006 -0.00139 0.00133
Co6 0.00068 -0.00043 0.00123
Co7 0.00254 0.00008 0.00101
Co8 0.00010 -0.00104 -0.00116
Re1 0.01633 -0.00879 -0.00111
Re2 -0.00615 -0.00190 -0.00086
Re3 0.01054 -0.06613 -0.01447
Re4 -0.00262 -0.00012 -0.00107
Re5 -0.00225 0.00116 -0.00025
Re6 0.00416 -0.00719 0.00375
Re7 -0.00167 0.00039 -0.00047
Re8 0.00197 -0.00170 0.00283
Re9 0.00187 -0.00105 -0.00029
Re10 0.01991 -0.00634 0.00681
Re11 0.02029 -0.00704 -0.00727
Re12 -0.00340 0.00045 -0.00211
Re13 -0.08824 0.28310 0.02881
Re14 -0.00518 0.00335 0.00290
Re15 0.00337 0.00742 0.00141
Re16 -0.00006 -0.00469 0.00002
Re17 -0.00311 0.00004 0.00042
Re18 0.00427 0.00340 -0.00057
Re19 -0.00432 -0.00371 0.00670
Re20 0.00227 0.00090 -0.00013
Re21 0.00095 -0.00225 0.00122
Re22 0.00647 -0.00716 -0.00229
Re23 0.00160 -0.00705 -0.01387
Re24 -0.00093 0.00108 0.00362
Re25 0.01478 -0.00702 0.00287
Re26 0.01788 0.00949 -0.00599
Re27 -0.00659 0.00386 -0.00169
Re28 -0.00135 0.00189 -0.00093
Re29 0.00049 0.00046 -0.00017
Re30 0.00065 0.00312 0.00044
Re31 -0.00195 0.00046 -0.00070
Re32 0.00189 -0.00179 -0.00002
Re33 0.00136 -0.00161 0.00088
Re34 0.00870 -0.00646 -0.00475
Re35 0.00935 -0.00867 0.00519
Re36 -0.01174 0.00551 -0.00048
Re37 0.00283 -0.00652 -0.00007
Re38 0.00269 -0.04077 0.00580
Re39 -0.00652 -0.00055 0.00174
Re40 -0.00346 -0.00049 -0.00246
Re41 0.00140 -0.00131 -0.00127
Re42 0.00337 -0.00806 -0.00226
Re43 -0.00594 -0.00589 -0.00610
Re44 0.00227 -0.00071 0.00126
Re45 0.00008 -0.00278 -0.00175
Re46 -0.00086 -0.00800 0.00989
Re47 0.00788 -0.00614 0.00127
Re48 -0.01142 0.00640 -0.00029
Au1 0.00165 -0.00211 0.00118
Au2 0.00198 0.00047 -0.00060
Au3 -0.02145 -0.03266 0.00096
Au4 0.02705 -0.01746 -0.02588
Au5 -0.00147 0.00023 -0.00051
Au6 -0.00135 0.00043 0.00046
Au7 -0.02102 -0.03486 0.00023
Au8 -0.00118 0.00018 -0.00013

Re13 moved by -0.00393 -0.00635 0.01301; energy -668469.936264
Co1 0.01196 -0.01154 0.01242
Co2 -0.00134 0.00039 -0.00055
Co3 0.00029 -0.00115 0.00180
Co4 -0.00122 0.00009 -0.00117
Co5 -0.00113 -0.00019 -0.00080
Co6 0.00094 -0.00084 0.00077
Co7 0.00114 0.00046 0.00446
Co8 -0.00033 0.00106 -0.00019
Re1 0.00307 -0.00006 0.00194
Re2 0.00098 -0.00272 0.00006
Re3 -0.01130 0.00015 0.01009
Re4 -0.00002 -0.00157 -0.00092
Re5 -0.00252 0.00107 -0.00037
Re6 0.00388 -0.00457 -0.00016
Re7 -0.00051 0.00002 0.00107
Re8 0.00279 -0.00242 0.00360
Re9 -0.00061 -0.00388 0.00318
Re10 0.00404 -0.00151 -0.00210
Re11 0.00316 -0.00016 -0.00327
Re12 -0.00147 0.00149 0.00694
Re13 0.11837 0.13970 -0.22723
Re14 -0.00227 -0.00129 0.00118
Re15 0.00362 -0.00864 0.01147
Re16 -0.00324 -0.00209 0.00081
Re17 -0.00109 -0.00103 0.00220
Re18 -0.00360 0.00058 -0.00054
Re19 -0.00836 -0.01305 0.02809
Re20 -0.00145 0.00074 0.00277
Re21 -0.00350 -0.00182 0.00277
Re22 -0.00019 -0.00141 -0.00101
Re23 0.00781 0.01221 0.01866
Re24 0.00153 -0.00140 0.00536
Re25 -0.00287 0.00142 0.00042
Re26 -0.04090 -0.00181 0.01592
Re27 -0.00168 -0.00128 0.00064
Re28 -0.00101 0.00223 -0.00125
Re29 0.00289 -0.00150 0.00033
Re30 -0.00102 0.00260 -0.00317
Re31 -0.00126 -0.00052 0.00081
Re32 0.00276 0.00040 0.00185
Re33 0.00182 -0.00247 0.00158
Re34 -0.00339 0.00566 -0.00051
Re35 -0.00041 0.00288 -0.00307
Re36 -0.00126 -0.00098 0.00063
Re37 -0.00241 -0.00319 0.00019
Re38 0.01690 -0.03067 0.01501
Re39 -0.00066 -0.00162 0.00034
Re40 -0.00113 -0.00115 -0.00134
Re41 -0.00181 0.00094 -0.00038
Re42 0.00214 0.00074 -0.00256
Re43 0.00122 0.00252 0.01530
Re44 0.00029 0.00214 0.00303
Re45 -0.00160 0.00111 0.00222
Re46 -0.01815 -0.02474 0.04883
Re47 -0.00046 -0.00155 0.00180
Re48 0.00089 -0.00093 0.00017
Au1 0.00129 -0.00026 0.00031
Au2 0.00283 0.00017 -0.00082
Au3 -0.02292 -0.03566 0.00066
Au4 -0.02876 0.01608 0.02057
Au5 -0.00168 0.00043 -0.00027
Au6 -0.00287 0.00041 0.00174
Au7 -0.01568 -0.02781 -0.00016
Au8 -0.00054 -0.00019 -0.00017

Re13 moved by 0.00393 0.00635 -0.01301; energy -668469.936254
Co1 -0.01237 0.01391 -0.01443
Co2 -0.00020 0.00179 -0.00202
Co3 0.00061 -0.00061 0.00139
Co4 0.00034 0.00169 -0.00213
Co5 0.00099 -0.00188 0.00255
Co6 0.00067 -0.00132 0.00176
Co7 0.00053 -0.00061 -0.00141
Co8 -0.00135 -0.00097 -0.00276
Re1 -0.00190 -0.00045 -0.00235
Re2 -0.00056 0.00170 0.00042
Re3 0.01116 -0.00173 -0.00847
Re4 -0.00079 0.00227 -0.00050
Re5 0.00215 -0.00007 -0.00006
Re6 -0.00418 0.00395 0.00159
Re7 -0.00132 0.00050 -0.00225
Re8 -0.00257 0.00309 -0.00261
Re9 0.00001 0.00283 -0.00203
Re10 -0.00347 0.00252 0.00085
Re11 -0.00398 -0.00054 0.00140
Re12 0.00227 -0.00166 -0.00526
Re13 -0.12080 -0.13587 0.22246
Re14 0.00283 -0.00032 0.00044
Re15 -0.00346 0.00872 -0.00907
Re16 0.00369 0.00251 -0.00498
Re17 0.00114 0.00234 -0.00434
Re18 0.00655 -0.00233 0.00172
Re19 0.00721 0.01318 -0.02846
Re20 0.00244 0.00019 -0.00103
Re21 0.00401 0.00155 -0.00180
Re22 0.00106 0.00180 -0.00045
Re23 -0.00799 -0.01224 -0.01928
Re24 0.00003 0.00147 -0.00517
Re25 0.00297 -0.00062 -0.00186
Re26 0.03894 0.00288 -0.01527
Re27 0.00235 0.00066 0.00074
Re28 0.00113 -0.00060 -0.00030
Re29 -0.00286 0.00071 -0.00072
Re30 -0.00009 -0.00215 0.00353
Re31 0.00027 0.00086 -0.00221
Re32 -0.00192 0.00035 -0.00004
Re33 -0.00305 -0.00020 -0.00039
Re34 0.00456 -0.00299 -0.00071
Re35 0.00017 -0.00348 0.00193
Re36 0.00299 0.00053 0.00056
Re37 0.00198 0.00405 -0.00174
Re38 -0.01582 0.02846 -0.01271
Re39 0.00137 0.00124 0.00087
Re40 0.00041 0.00139 0.00023
Re41 0.00129 0.00066 -0.00162
Re42 -0.00160 -0.00166 0.00417
Re43 -0.00284 -0.00360 -0.01454
Re44 -0.00005 -0.00253 -0.00162
Re45 0.00075 -0.00166 -0.00100
Re46 0.01617 0.02225 -0.04479
Re47 0.00016 0.00175 -0.00313
Re48 0.00058 0.00182 -0.00122
Au1 0.00107 0.00047 0.00069
Au2 0.00207 -0.00070 0.00062
Au3 0.02441 0.03732 0.00084
Au4 0.02899 -0.01718 -0.02187
Au5 -0.00063 -0.00068 -0.00076
Au6 -0.00218 0.00008 -0.00156
Au7 0.01735 0.02733 0.00037
Au8 -0.00169 -0.00017 -0.00023

Re14 moved by 0.01500 0.00000 0.00000; energy -668469.936166
Co1 0.00108 -0.00279 -0.00274
Co2 -0.00037 0.00253 -0.00033
Co3 0.00194 -0.00147 0.00072
Co4 0.00406 0.00731 -0.01167
Co5 0.00355 -0.00566 -0.00258
Co6 0.00204 -0.00198 0.00188
Co7 0.00100 -0.00013 0.00140
Co8 0.00041 0.00078 -0.00051
Re1 0.05400 0.01125 -0.02868
Re2 0.01295 -0.00852 -0.00279
Re3 0.01669 -0.00772 0.00732
Re4 0.00270 0.00190 -0.00241
Re5 0.00186 -0.00059 0.00047
Re6 -0.00174 0.00012 0.00155
Re7 0.00052 -0.00132 0.00191
Re8 -0.00058 0.00010 0.00007
Re9 -0.00207 0.00092 -0.00125
Re10 -0.00266 0.00762 -0.00185
Re11 0.00108 0.00373 0.00180
Re12 0.01621 -0.00393 0.00229
Re13 -0.00403 0.00549 -0.00201
Re14 -0.29974 -0.02282 -0.01936
Re15 0.01798 0.00289 0.00434
Re16 0.00350 -0.00072 0.00211
Re17 0.00002 -0.00349 0.00456
Re18 0.00512 -0.00063 -0.00006
Re19 0.00165 -0.00081 -0.00016
Re20 0.00204 0.00620 0.00738
Re21 -0.00078 -0.00046 -0.00001
Re22 0.01519 0.00520 -0.02256
Re23 -0.00768 0.00832 -0.00585
Re24 0.00891 -0.00271 -0.00067
Re25 -0.00545 0.00511 0.00025
Re26 0.01580 -0.00706 0.00069
Re27 0.01028 -0.01322 -0.00357
Re28 0.00122 0.00145 -0.00186
Re29 0.00108 -0.00395 -0.00429
Re30 -0.00116 0.00249 -0.00130
Re31 0.00139 -0.00081 0.00161
Re32 -0.00099 0.00224 0.00168
Re33 -0.00292 -0.00152 0.00070
Re34 0.03483 -0.02438 0.04027
Re35 -0.01440 0.00534 0.00013
Re36 0.01100 -0.01737 0.00093
Re37 -0.00384 -0.00020 0.01420
Re38 0.01361 0.01231 0.00095
Re39 0.02113 0.02437 -0.00069
Re40 0.00111 -0.00112 -0.00086
Re41 0.00174 -0.00016 -0.00041
Re42 -0.00035 0.00193 0.00083
Re43 0.00223 -0.00101 -0.00187
Re44 0.00129 0.00187 -0.00177
Re45 -0.00241 -0.00002 0.00195
Re46 -0.00482 0.00243 -0.00066
Re47 -0.00162 0.00147 -0.00246
Re48 0.00702 0.00687 0.01471
Au1 0.00204 0.00001 0.00016
Au2 0.00284 -0.00035 -0.00002
Au3 0.05536 0.00167 0.01680
Au4 -0.00050 -0.00003 -0.00069
Au5 -0.00094 -0.00030 0.00056
Au6 -0.00277 -0.00216 0.00029
Au7 0.00154 0.00014 0.00137
Au8 0.00177 0.00539 -0.00994

Re14 moved by -0.01500 0.00000 0.00000; energy -668469.936129
Co1 -0.00105 0.00485 0.00101
Co2 -0.00114 -0.00046 -0.00232
Co3 -0.00101 -0.00033 0.00253
Co4 -0.00492 -0.00562 0.00848
Co5 -0.00337 0.00332 0.00429
Co6 -0.00054 -0.00017 0.00072
Co7 0.00067 -0.00010 0.00155
Co8 -0.00206 -0.00054 -0.00243
Re1 -0.04843 -0.01178 0.02642
Re2 -0.01298 0.00768 0.00320
Re3 -0.01666 0.00612 -0.00568
Re4 -0.00348 -0.00116 0.00102
Re5 -0.00230 0.00166 -0.00086
Re6 0.00148 -0.00086 -0.00026
Re7 -0.00243 0.00185 -0.00314
Re8 0.00094 0.00045 0.00110
Re9 0.00150 -0.00200 0.00243
Re10 0.00339 -0.00661 0.00068
Re11 -0.00145 -0.00438 -0.00342
Re12 -0.01505 0.00361 -0.00085
Re13 0.00112 -0.00392 0.00083
Re14 0.30004 0.02048 0.02149
Re15 -0.01876 -0.00323 -0.00226
Re16 -0.00355 0.00056 -0.00440
Re17 -0.00004 0.00457 -0.00654
Re18 -0.00260 -0.00098 0.00101
Re19 -0.00300 0.00066 0.00021
Re20 -0.00114 -0.00534 -0.00563
Re21 0.00127 0.00015 0.00112
Re22 -0.01555 -0.00390 0.02254
Re23 0.00676 -0.00933 0.00417
Re24 -0.00773 0.00287 0.00049
Re25 0.00578 -0.00439 -0.00162
Re26 -0.01575 0.00777 -0.00026
Re27 -0.00956 0.01261 0.00487
Re28 -0.00116 0.00020 0.00034
Re29 -0.00097 0.00316 0.00393
Re30 0.00018 -0.00212 0.00159
Re31 -0.00241 0.00120 -0.00305
Re32 0.00186 -0.00144 0.00017
Re33 0.00176 -0.00119 0.00051
Re34 -0.03167 0.02549 -0.03942
Re35 0.01422 -0.00602 -0.00125
Re36 -0.00941 0.01717 0.00024
Re37 0.00289 0.00186 -0.01600
Re38 -0.01360 -0.01341 0.00102
Re39 -0.02001 -0.02321 0.00186
Re40 -0.00177 0.00135 -0.00033
Re41 -0.00230 0.00182 -0.00117
Re42 0.00085 -0.00278 0.00068
Re43 -0.00375 0.00014 0.00304
Re44 -0.00107 -0.00218 0.00313
Re45 0.00153 -0.00046 -0.00070
Re46 0.00431 -0.00227 -0.00045
Re47 0.00139 -0.00123 0.00106
Re48 -0.00563 -0.00571 -0.01534
Au1 0.00036 0.00029 0.00079
Au2 0.00212 -0.00022 -0.00016
Au3 -0.05900 -0.00126 -0.01750
Au4 -0.00016 -0.00048 -0.00023
Au5 -0.00140 0.00004 -0.00157
Au6 -0.00216 0.00267 -0.00014
Au7 0.00067 0.00019 -0.00099
Au8 -0.00404 -0.00570 0.00942

Re14 moved by -0.00662 0.01346 0.00000; energy -668469.936447
Co1 -0.00023 0.00249 0.00036
Co2 -0.00243 -0.00068 -0.00242
Co3 -0.00051 -0.00009 0.00196
Co4 0.00242 0.00749 -0.01126
Co5 -0.00929 0.02400 0.00632
Co6 -0.00034 0.00005 0.00067
Co7 0.00019 -0.00030 0.00203
Co8 -0.00080 0.00133 -0.00098
Re1 -0.01139 -0.00908 0.01678
Re2 -0.01105 0.01000 0.00300
Re3 -0.01202 0.00239 -0.00334
Re4 -0.00178 0.00023 -0.00027
Re5 -0.00223 0.00090 -0.00076
Re6 0.00211 -0.00063 -0.00040
Re7 -0.00272 0.00260 -0.00402
Re8 0.00224 0.00043 0.00144
Re9 0.00026 -0.00263 0.00136
Re10 0.00406 -0.00312 -0.00133
Re11 0.00400 -0.00106 -0.00074
Re12 -0.01895 0.00281 0.00013
Re13 0.00500 -0.00279 0.00038
Re14 0.11288 -0.22852 0.02445
Re15 -0.00203 0.01780 0.00412
Re16 -0.00117 0.00081 -0.00313
Re17 -0.00363 0.00139 -0.00688
Re18 0.00191 0.00229 0.00304
Re19 -0.00116 0.00118 0.00374
Re20 0.00530 0.00531 0.00643
Re21 0.00018 -0.00085 -0.00057
Re22 -0.01459 0.00571 0.02299
Re23 0.00972 -0.01042 -0.00019
Re24 -0.00660 0.00606 -0.00093
Re25 0.00462 0.00125 -0.00114
Re26 -0.01325 0.01086 0.00185
Re27 -0.01423 0.01390 0.00487
Re28 -0.00273 0.00289 0.00066
Re29 -0.00216 -0.00156 0.00332
Re30 -0.00127 -0.00106 0.00291
Re31 -0.00326 0.00236 -0.00096
Re32 0.00086 -0.00103 0.00037
Re33 0.00142 -0.00255 0.00027
Re34 -0.02101 0.02626 -0.03949
Re35 0.01123 -0.00145 -0.00691
Re36 -0.00770 0.01244 0.00072
Re37 -0.01053 0.03922 -0.02382
Re38 0.00375 0.01584 0.00124
Re39 0.01173 0.02656 -0.00172
Re40 -0.00166 0.00303 -0.00163
Re41 -0.00204 0.00168 -0.00121
Re42 0.00272 0.00068 0.00150
Re43 -0.00227 0.00048 0.00255
Re44 0.00247 0.00236 -0.00020
Re45 0.00091 -0.00086 0.00076
Re46 0.00828 -0.00013 -0.00255
Re47 0.00165 0.00429 0.00417
Re48 -0.00039 0.00373 0.01086
Au1 0.00127 0.00097 0.00165
Au2 0.00237 -0.00070 0.00008
Au3 -0.01707 -0.00317 -0.00552
Au4 0.00002 0.00005 -0.00060
Au5 -0.00291 0.00005 -0.00173
Au6 -0.00186 0.00171 -0.00032
Au7 0.00079 0.00093 -0.00008
Au8 0.00286 0.00587 -0.01188

Re14 moved by 0.00662 -0.01346 0.00000; energy -668469.936549
Co1 0.00024 -0.00030 -0.00200
Co2 0.00088 0.00278 -0.00022
Co3 0.00147 -0.00168 0.00131
Co4 -0.00332 -0.00561 0.00793
Co5 0.00997 -0.02764 -0.00522
Co6 0.00183 -0.00221 0.00188
Co7 0.00147 0.00008 0.00091
Co8 -0.00084 -0.00109 -0.00197
Re1 0.01383 0.00864 -0.01757
Re2 0.01123 -0.01094 -0.00257
Re3 0.01179 -0.00395 0.00475
Re4 0.00091 0.00044 -0.00106
Re5 0.00183 0.00015 0.00034
Re6 -0.00237 -0.00012 0.00167
Re7 0.00095 -0.00210 0.00294
Re8 -0.00189 0.00022 -0.00029
Re9 -0.00085 0.00159 -0.00018
Re10 -0.00353 0.00412 0.00010
Re11 -0.00480 0.00024 -0.00108
Re12 0.02018 -0.00321 0.00131
Re13 -0.00774 0.00453 -0.00149
Re14 -0.11271 0.22451 -0.02288
Re15 0.00125 -0.01836 -0.00211
Re16 0.00126 -0.00096 0.00085
Re17 0.00355 -0.00045 0.00489
Re18 0.00064 -0.00402 -0.00231
Re19 -0.00013 -0.00140 -0.00357
Re20 -0.00449 -0.00438 -0.00464
Re21 0.00027 0.00059 0.00167
Re22 0.01396 -0.00433 -0.02289
Re23 -0.01062 0.00936 -0.00152
Re24 0.00783 -0.00595 0.00076
Re25 -0.00441 -0.00067 -0.00025
Re26 0.01329 -0.01029 -0.00151
Re27 0.01491 -0.01446 -0.00345
Re28 0.00280 -0.00136 -0.00218
Re29 0.00237 0.00085 -0.00370
Re30 0.00039 0.00140 -0.00267
Re31 0.00234 -0.00199 -0.00053
Re32 -0.00011 0.00182 0.00148
Re33 -0.00259 -0.00016 0.00093
Re34 0.02443 -0.02465 0.04018
Re35 -0.01142 0.00066 0.00587
Re36 0.00943 -0.01279 0.00049
Re37 0.00836 -0.03470 0.02098
Re38 -0.00361 -0.01690 0.00079
Re39 -0.01018 -0.02562 0.00287
Re40 0.00097 -0.00275 0.00040
Re41 0.00152 -0.00004 -0.00035
Re42 -0.00221 -0.00151 -0.00001
Re43 0.00083 -0.00144 -0.00152
Re44 -0.00223 -0.00268 0.00156
Re45 -0.00184 0.00037 0.00051
Re46 -0.00886 0.00047 0.00148
Re47 -0.00196 -0.00360 -0.00538
Re48 0.00189 -0.00247 -0.01148
Au1 0.00105 -0.00077 -0.00064
Au2 0.00257 0.00014 -0.00023
Au3 0.01712 0.00336 0.00613
Au4 -0.00072 -0.00054 -0.00033
Au5 0.00049 -0.00031 0.00064
Au6 -0.00312 -0.00112 0.00045
Au7 0.00143 -0.00052 0.00041
Au8 -0.00494 -0.00626 0.01130

Re14 moved by -0.00393 -0.00635 0.01301; energy -668469.936263
Co1 -0.00040 0.00282 0.00046
Co2 -0.00201 0.00084 -0.00287
Co3 0.00051 -0.00021 0.00174
Co4 -0.01032 -0.01676 0.03016
Co5 -0.00276 -0.00299 0.00886
Co6 0.00119 -0.00134 0.00172
Co7 0.00135 -0.00014 0.00077
Co8 -0.00038 0.00055 -0.00279
Re1 -0.02726 -0.00373 0.01640
Re2 0.00142 -0.00296 0.00137
Re3 -0.00716 0.00282 -0.00214
Re4 -0.00413 -0.00004 0.00175
Re5 -0.00032 0.00074 0.00007
Re6 0.00050 -0.00074 -0.00023
Re7 -0.00042 -0.00192 0.00287
Re8 0.00039 0.00018 0.00100
Re9 0.00056 0.00030 0.00051
Re10 0.00029 0.00117 0.00088
Re11 -0.00267 -0.00164 0.00107
Re12 0.00845 -0.00203 -0.00093
Re13 -0.00196 -0.00114 -0.00035
Re14 0.06914 0.12872 -0.24571
Re15 -0.01164 -0.01406 -0.00215
Re16 0.00030 0.00020 0.00031
Re17 0.00572 -0.00053 0.00161
Re18 0.00107 -0.00119 0.00105
Re19 -0.00062 0.00035 0.00103
Re20 0.00280 0.00433 0.01593
Re21 0.00039 0.00086 0.00536
Re22 -0.02023 0.01065 0.01963
Re23 -0.00564 -0.00034 0.00078
Re24 -0.00084 -0.00289 0.00111
Re25 -0.00081 -0.00142 -0.00066
Re26 -0.00069 0.00083 -0.00054
Re27 0.00585 -0.00383 -0.00223
Re28 -0.00002 0.00107 0.00016
Re29 -0.00418 0.00575 0.00265
Re30 0.00021 -0.00095 -0.00052
Re31 0.00009 0.00049 0.00028
Re32 0.00059 0.00085 0.00168
Re33 -0.00024 -0.00082 -0.00034
Re34 0.03102 -0.01970 0.03530
Re35 0.00237 -0.00750 0.00065
Re36 -0.00433 0.00600 0.00011
Re37 0.00825 -0.02130 0.01561
Re38 -0.00769 -0.01331 0.00427
Re39 -0.01370 -0.02165 -0.00042
Re40 0.00056 -0.00253 0.00146
Re41 -0.00005 0.00066 0.00013
Re42 -0.00165 -0.00373 0.00098
Re43 -0.00210 -0.00156 0.00178
Re44 -0.00255 -0.00402 0.00926
Re45 -0.00080 -0.00124 0.00412
Re46 -0.00131 0.00038 0.00041
Re47 0.00042 -0.00361 0.00034
Re48 0.01064 0.01723 0.02316
Au1 0.00074 -0.00002 -0.00002
Au2 0.00218 -0.00008 -0.00002
Au3 -0.00089 0.00026 -0.00042
Au4 -0.00032 -0.00013 0.00030
Au5 -0.00088 0.00016 -0.00013
Au6 -0.00192 -0.00092 -0.00055
Au7 0.00134 -0.00008 -0.00033
Au8 -0.01545 -0.02515 0.04427

Re14 moved by 0.00393 0.00635 -0.01301; energy -668469.936191
Co1 0.00048 -0.00073 -0.00219
Co2 0.00046 0.00131 0.00025
Co3 0.00040 -0.00149 0.00157
Co4 0.00883 0.01775 -0.03170
Co5 0.00275 0.00088 -0.00733
Co6 0.00038 -0.00082 0.00089
Co7 0.00036 -0.00011 0.00215
Co8 -0.00125 -0.00028 -0.00010
Re1 0.02952 0.00343 -0.01720
Re2 -0.00092 0.00175 -0.00093
Re3 0.00732 -0.00460 0.00372
Re4 0.00345 0.00070 -0.00317
Re5 -0.00006 0.00035 -0.00043
Re6 -0.00063 -0.00003 0.00150
Re7 -0.00133 0.00234 -0.00388
Re8 -0.00011 0.00044 0.00014
Re9 -0.00113 -0.00133 0.00068
Re10 0.00033 0.00000 -0.00210
Re11 0.00174 0.00081 -0.00297
Re12 -0.00723 0.00163 0.00242
Re13 -0.00077 0.00287 -0.00079
Re14 -0.07109 -0.13377 0.24951
Re15 0.01096 0.01355 0.00399
Re16 -0.00023 -0.00040 -0.00254
Re17 -0.00594 0.00157 -0.00353
Re18 0.00161 -0.00055 -0.00052
Re19 -0.00067 -0.00059 -0.00082
Re20 -0.00195 -0.00338 -0.01437
Re21 0.00011 -0.00108 -0.00459
Re22 0.02044 -0.00945 -0.02035
Re23 0.00443 -0.00049 -0.00261
Re24 0.00195 0.00282 -0.00102
Re25 0.00104 0.00222 -0.00069
Re26 0.00042 0.00007 0.00086
Re27 -0.00526 0.00328 0.00358
Re28 0.00004 0.00053 -0.00166
Re29 0.00443 -0.00662 -0.00290
Re30 -0.00125 0.00139 0.00082
Re31 -0.00118 -0.00019 -0.00171
Re32 0.00024 -0.00009 0.00016
Re33 -0.00089 -0.00192 0.00156
Re34 -0.02855 0.02202 -0.03580
Re35 -0.00237 0.00662 -0.00190
Re36 0.00594 -0.00641 0.00115
Re37 -0.00897 0.02308 -0.01749
Re38 0.00776 0.01220 -0.00213
Re39 0.01499 0.02241 0.00139
Re40 -0.00123 0.00287 -0.00277
Re41 -0.00049 0.00105 -0.00163
Re42 0.00215 0.00294 0.00041
Re43 0.00052 0.00065 -0.00059
Re44 0.00276 0.00370 -0.00773
Re45 -0.00013 0.00071 -0.00265
Re46 0.00087 -0.00003 -0.00155
Re47 -0.00063 0.00376 -0.00176
Re48 -0.00887 -0.01565 -0.02295
Au1 0.00164 0.00030 0.00099
Au2 0.00275 -0.00045 -0.00016
Au3 0.00145 0.00023 0.00113
Au4 -0.00033 -0.00033 -0.00119
Au5 -0.00148 -0.00043 -0.00090
Au6 -0.00300 0.00143 0.00068
Au7 0.00087 0.00050 0.00068
Au8 0.01450 0.02702 -0.04892

Re15 moved by 0.01500 0.00000 0.00000; energy -668469.936600
Co1 0.00014 -0.00167 0.00029
Co2 -0.00145 -0.00115 0.00008
Co3 0.00055 -0.00151 0.00154
Co4 0.00376 0.00586 0.00713
Co5 0.02691 0.00119 -0.00526
Co6 0.00103 -0.00135 0.00148
Co7 0.00174 -0.00012 0.00079
Co8 0.00020 -0.00007 -0.00148
Re1 -0.00136 0.00364 0.00082
Re2 0.00868 -0.00970 0.00358
Re3 0.01391 -0.00600 -0.00080
Re4 0.00089 -0.00101 -0.00029
Re5 0.00041 -0.00033 -0.00037
Re6 -0.00095 0.00164 0.00183
Re7 0.00111 0.00016 0.00250
Re8 -0.00202 0.00041 -0.00035
Re9 -0.00126 0.00104 -0.00043
Re10 -0.00288 0.00456 -0.00073
Re11 -0.00486 0.00188 -0.00082
Re12 0.01468 -0.00296 0.00051
Re13 0.02229 0.00978 0.01500
Re14 0.01884 0.00688 -0.00329
Re15 -0.24539 0.01237 -0.01847
Re16 0.00202 -0.00259 0.00400
Re17 0.00111 0.00008 0.00092
Re18 0.00466 0.00103 -0.00180
Re19 0.00024 -0.00111 -0.00296
Re20 -0.00061 -0.00051 0.00154
Re21 0.00168 0.00672 -0.00515
Re22 -0.01182 0.00510 -0.00114
Re23 0.01167 -0.01016 -0.02179
Re24 0.00572 0.00134 -0.01243
Re25 0.00083 -0.02036 -0.02104
Re26 0.01756 -0.00682 -0.00305
Re27 0.01580 -0.00717 -0.00040
Re28 -0.00029 -0.00185 -0.00449
Re29 0.00386 -0.00224 -0.00153
Re30 -0.00168 -0.00089 -0.00274
Re31 0.00272 -0.00109 -0.00033
Re32 -0.00172 0.00175 0.00097
Re33 -0.00169 -0.00183 0.00169
Re34 -0.00495 0.01069 0.00472
Re35 0.03506 -0.01184 0.04369
Re36 0.01200 -0.01556 0.00014
Re37 -0.00708 0.00406 -0.00153
Re38 0.01760 0.01676 0.00392
Re39 0.01382 0.01121 -0.00043
Re40 0.00166 -0.00045 -0.00036
Re41 0.00325 0.00119 0.00073
Re42 -0.00060 0.00158 -0.00028
Re43 0.00115 -0.00124 -0.00171
Re44 -0.00073 0.00072 0.00078
Re45 0.00113 0.00273 0.00183
Re46 0.00264 0.00398 -0.00471
Re47 -0.00411 0.00770 0.00123
Re48 0.00883 -0.00304 0.00081
Au1 0.00204 0.00093 -0.00054
Au2 0.00353 -0.00042 0.00015
Au3 0.00579 -0.01959 0.00796
Au4 0.00305 0.00628 0.01114
Au5 -0.00003 -0.00058 -0.00154
Au6 -0.00041 0.00111 0.00027
Au7 0.00223 0.00071 0.00015
Au8 -0.00090 0.00014 0.00004

Re15 moved by -0.01500 0.00000 0.00000; energy -668469.936506
Co1 -0.00007 0.00384 -0.00207
Co2 -0.00004 0.00333 -0.00272
Co3 0.00034 -0.00023 0.00175
Co4 -0.00474 -0.00419 -0.01046
Co5 -0.02527 -0.00331 0.00639
Co6 0.00048 -0.00079 0.00111
Co7 -0.00004 -0.00015 0.00216
Co8 -0.00184 0.00029 -0.00145
Re1 0.00259 -0.00404 -0.00120
Re2 -0.00848 0.00880 -0.00328
Re3 -0.01416 0.00453 0.00235
Re4 -0.00166 0.00164 -0.00099
Re5 -0.00087 0.00144 -0.00007
Re6 0.00073 -0.00236 -0.00053
Re7 -0.00286 0.00034 -0.00359
Re8 0.00235 0.00019 0.00145
Re9 0.00063 -0.00216 0.00165
Re10 0.00353 -0.00353 -0.00047
Re11 0.00407 -0.00261 -0.00108
Re12 -0.01392 0.00260 0.00090
Re13 -0.02828 -0.00816 -0.01723
Re14 -0.01791 -0.00752 0.00462
Re15 0.24593 -0.01062 0.02023
Re16 -0.00190 0.00242 -0.00630
Re17 -0.00126 0.00088 -0.00287
Re18 -0.00186 -0.00248 0.00251
Re19 -0.00153 0.00091 0.00312
Re20 0.00147 0.00150 0.00030
Re21 -0.00125 -0.00691 0.00624
Re22 0.01280 -0.00462 0.00000
Re23 -0.01397 0.01016 0.02127
Re24 -0.00463 -0.00131 0.01269
Re25 0.00002 0.01977 0.01933
Re26 -0.01790 0.00769 0.00358
Re27 -0.01472 0.00649 0.00166
Re28 0.00024 0.00347 0.00294
Re29 -0.00360 0.00145 0.00119
Re30 0.00079 0.00122 0.00300
Re31 -0.00369 0.00142 -0.00112
Re32 0.00256 -0.00097 0.00086
Re33 0.00049 -0.00084 -0.00047
Re34 0.00644 -0.00806 -0.00584
Re35 -0.03319 0.00972 -0.04286
Re36 -0.01015 0.01491 0.00112
Re37 0.00657 -0.00328 -0.00007
Re38 -0.01822 -0.01903 -0.00201
Re39 -0.01305 -0.01147 0.00166
Re40 -0.00234 0.00072 -0.00079
Re41 -0.00381 0.00042 -0.00239
Re42 0.00103 -0.00250 0.00177
Re43 -0.00255 0.00035 0.00275
Re44 0.00092 -0.00103 0.00064
Re45 -0.00200 -0.00324 -0.00062
Re46 -0.00343 -0.00383 0.00381
Re47 0.00383 -0.00736 -0.00263
Re48 -0.00736 0.00409 -0.00181
Au1 0.00031 -0.00064 0.00156
Au2 0.00140 -0.00015 -0.00034
Au3 -0.00513 0.02064 -0.00733
Au4 -0.00362 -0.00681 -0.01213
Au5 -0.00234 0.00034 0.00058
Au6 -0.00457 -0.00054 -0.00013
Au7 -0.00006 -0.00037 0.00018
Au8 -0.00130 -0.00046 -0.00050

Re15 moved by -0.00662 0.01346 0.00000; energy -668469.936044
Co1 0.00060 0.00216 -0.00171
Co2 0.00028 0.00190 -0.00193
Co3 0.00017 -0.00077 0.00143
Co4 0.00299 0.00785 0.00912
Co5 -0.00410 0.00046 0.00466
Co6 0.00004 -0.00100 0.00070
Co7 -0.00013 0.00082 0.00286
Co8 -0.00067 0.00184 -0.00279
Re1 0.00743 -0.00288 -0.00083
Re2 -0.01333 0.01141 -0.00573
Re3 -0.01427 0.00787 0.00245
Re4 -0.00250 0.00133 -0.00129
Re5 -0.00057 0.00328 0.00101
Re6 0.00129 -0.00140 -0.00046
Re7 -0.00208 0.00129 -0.00264
Re8 0.00240 -0.00111 0.00226
Re9 -0.00087 -0.00170 0.00104
Re10 0.00373 0.00440 -0.00213
Re11 0.00744 -0.00065 -0.00002
Re12 -0.01890 0.00235 0.00066
Re13 0.00216 -0.00296 -0.01215
Re14 -0.00500 0.01582 -0.00149
Re15 0.11852 -0.29368 0.02306
Re16 -0.00311 -0.00225 -0.00625
Re17 -0.00190 0.00297 -0.00384
Re18 -0.00059 0.00273 0.00097
Re19 -0.00239 0.00221 -0.00010
Re20 0.00096 0.00064 0.00208
Re21 0.00460 0.00414 -0.00623
Re22 0.01097 -0.00258 0.00495
Re23 -0.00320 0.01361 0.01972
Re24 0.00270 0.00893 -0.01738
Re25 -0.01631 0.05949 0.03060
Re26 -0.01473 0.00343 0.00341
Re27 -0.01374 0.01104 -0.00006
Re28 -0.00373 0.00017 0.00428
Re29 -0.00092 0.00107 0.00016
Re30 0.00201 -0.00022 0.00189
Re31 -0.00183 0.00194 -0.00467
Re32 0.00110 -0.00168 0.00142
Re33 0.00177 -0.00095 -0.00049
Re34 0.01161 -0.00824 -0.00102
Re35 -0.03664 0.01708 -0.04185
Re36 -0.00809 0.01043 0.00002
Re37 0.00607 0.00116 0.00024
Re38 0.00961 0.02669 0.00262
Re39 0.00547 0.01759 0.00020
Re40 -0.00259 0.00062 -0.00058
Re41 -0.00236 0.00126 -0.00104
Re42 0.00323 0.00030 0.00076
Re43 -0.00291 0.00200 0.00333
Re44 0.00107 -0.00137 -0.00064
Re45 0.00115 0.00205 0.00254
Re46 0.00142 -0.00105 0.00064
Re47 0.00360 -0.00266 -0.00041
Re48 -0.00531 0.00626 0.00024
Au1 0.00042 0.00047 0.00119
Au2 0.00150 0.00033 -0.00055
Au3 -0.02707 0.06068 -0.02139
Au4 0.00315 0.00510 0.00923
Au5 -0.00425 0.00077 0.00095
Au6 -0.00537 -0.00084 0.00008
Au7 0.00076 0.00019 -0.00099
Au8 -0.00075 -0.00011 -0.00010

Re15 moved by 0.00662 -0.01346 0.00000; energy -668469.936001
Co1 -0.00052 -0.00008 0.00000
Co2 -0.00176 0.00023 -0.00071
Co3 0.00075 -0.00098 0.00187
Co4 -0.00382 -0.00610 -0.01230
Co5 0.00439 -0.00267 -0.00300
Co6 0.00150 -0.00117 0.00188
Co7 0.00183 -0.00104 0.00006
Co8 -0.00098 -0.00164 -0.00013
Re1 -0.00628 0.00234 0.00045
Re2 0.01368 -0.01247 0.00626
Re3 0.01387 -0.00918 -0.00092
Re4 0.00167 -0.00065 0.00000
Re5 0.00012 -0.00224 -0.00149
Re6 -0.00152 0.00067 0.00177
Re7 0.00022 -0.00072 0.00139
Re8 -0.00205 0.00170 -0.00114
Re9 0.00035 0.00063 0.00018
Re10 -0.00296 -0.00391 0.00114
Re11 -0.00814 -0.00025 -0.00181
Re12 0.01953 -0.00266 0.00074
Re13 -0.00560 0.00463 0.01078
Re14 0.00570 -0.01669 0.00295
Re15 -0.11878 0.29513 -0.02002
Re16 0.00312 0.00195 0.00398
Re17 0.00169 -0.00184 0.00186
Re18 0.00327 -0.00423 -0.00002
Re19 0.00102 -0.00238 0.00015
Re20 -0.00006 0.00036 -0.00023
Re21 -0.00405 -0.00437 0.00724
Re22 -0.00996 0.00300 -0.00608
Re23 0.00101 -0.01380 -0.02034
Re24 -0.00160 -0.00874 0.01750
Re25 0.01879 -0.06340 -0.03389
Re26 0.01445 -0.00258 -0.00303
Re27 0.01466 -0.01180 0.00142
Re28 0.00372 0.00152 -0.00583
Re29 0.00111 -0.00186 -0.00047
Re30 -0.00296 0.00062 -0.00159
Re31 0.00079 -0.00154 0.00328
Re32 -0.00025 0.00241 0.00044
Re33 -0.00292 -0.00180 0.00168
Re34 -0.01026 0.01085 -0.00018
Re35 0.03881 -0.01887 0.04287
Re36 0.00979 -0.01097 0.00119
Re37 -0.00648 -0.00012 -0.00189
Re38 -0.01060 -0.02874 -0.00065
Re39 -0.00475 -0.01773 0.00102
Re40 0.00187 -0.00030 -0.00058
Re41 0.00190 0.00039 -0.00053
Re42 -0.00279 -0.00121 0.00073
Re43 0.00140 -0.00288 -0.00217
Re44 -0.00085 0.00103 0.00202
Re45 -0.00203 -0.00257 -0.00136
Re46 -0.00181 0.00137 -0.00170
Re47 -0.00368 0.00303 -0.00102
Re48 0.00671 -0.00519 -0.00129
Au1 0.00189 -0.00030 -0.00023
Au2 0.00345 -0.00090 0.00043
Au3 0.02576 -0.05611 0.02054
Au4 -0.00390 -0.00554 -0.01025
Au5 0.00199 -0.00103 -0.00203
Au6 0.00048 0.00141 0.00008
Au7 0.00148 0.00020 0.00137
Au8 -0.00140 -0.00023 -0.00035

Re15 moved by -0.00393 -0.00635 0.01301; energy -668469.936130
Co1 -0.00051 0.00177 -0.00016
Co2 -0.00159 0.00372 -0.00290
Co3 0.00085 -0.00096 0.00135
Co4 0.00216 0.00427 0.01083
Co5 -0.01888 -0.00117 0.01030
Co6 0.00073 -0.00081 0.00127
Co7 -0.00010 -0.00141 0.00144
Co8 -0.00196 -0.00187 -0.00087
Re1 -0.00320 -0.00001 -0.00041
Re2 -0.00173 0.00170 0.00000
Re3 0.00251 -0.00330 0.00184
Re4 0.00017 0.00079 -0.00026
Re5 -0.00124 0.00167 0.00112
Re6 0.00033 -0.00096 0.00025
Re7 -0.00001 0.00017 0.00079
Re8 -0.00123 0.00123 -0.00125
Re9 0.00093 -0.00150 0.00203
Re10 -0.00030 -0.00443 0.00316
Re11 -0.00390 -0.00194 -0.00099
Re12 -0.00136 0.00232 -0.00038
Re13 -0.01316 -0.00064 0.00860
Re14 -0.00283 -0.00719 0.00355
Re15 0.04369 0.14723 -0.25284
Re16 0.00495 -0.00067 0.00137
Re17 0.00045 -0.00190 0.00156
Re18 0.00065 -0.00435 0.00254
Re19 0.00063 -0.00168 0.00468
Re20 0.00051 0.00058 0.00416
Re21 -0.00996 -0.01503 0.02706
Re22 -0.00013 0.00361 -0.00375
Re23 -0.02866 0.00999 0.02001
Re24 -0.01406 -0.02776 0.05701
Re25 0.00338 -0.00706 0.00616
Re26 0.00245 0.00019 -0.00265
Re27 -0.00091 -0.00408 0.00094
Re28 -0.00316 0.00506 0.00084
Re29 -0.00290 -0.00064 0.00176
Re30 -0.00085 0.00163 -0.00002
Re31 -0.00202 -0.00082 0.00321
Re32 0.00082 0.00034 0.00004
Re33 -0.00235 -0.00141 0.00167
Re34 0.00250 0.00310 -0.00296
Re35 0.03557 -0.02615 0.03541
Re36 0.00514 -0.00371 -0.00016
Re37 0.00173 -0.00194 -0.00081
Re38 -0.01456 -0.02467 -0.00461
Re39 -0.00841 -0.01402 0.00458
Re40 -0.00027 0.00023 -0.00002
Re41 0.00189 -0.00010 0.00061
Re42 0.00007 0.00019 0.00236
Re43 -0.00017 0.00009 0.00162
Re44 0.00018 0.00073 0.00493
Re45 -0.00046 -0.00049 0.00637
Re46 -0.00228 -0.00132 0.00357
Re47 -0.00124 -0.00283 -0.00140
Re48 0.00081 -0.00037 -0.00135
Au1 0.00084 -0.00045 0.00042
Au2 0.00303 -0.00113 0.00079
Au3 0.01900 -0.03557 0.01168
Au4 0.00924 0.01462 0.02606
Au5 -0.00044 -0.00036 -0.00009
Au6 0.00045 0.00051 -0.00077
Au7 0.00089 -0.00031 0.00067
Au8 -0.00170 -0.00074 0.00008

Re15 moved by 0.00393 0.00635 -0.01301; energy -668469.936276
Co1 0.00066 0.00024 -0.00152
Co2 0.00003 -0.00152 0.00027
Co3 0.00006 -0.00082 0.00194
Co4 -0.00307 -0.00246 -0.01379
Co5 0.01949 -0.00104 -0.00875
Co6 0.00078 -0.00134 0.00130
Co7 0.00173 0.00125 0.00161
Co8 0.00021 0.00189 -0.00205
Re1 0.00431 -0.00043 0.00006
Re2 0.00214 -0.00275 0.00034
Re3 -0.00244 0.00164 -0.00039
Re4 -0.00091 -0.00015 -0.00105
Re5 0.00084 -0.00059 -0.00155
Re6 -0.00051 0.00025 0.00102
Re7 -0.00171 0.00031 -0.00194
Re8 0.00162 -0.00069 0.00239
Re9 -0.00160 0.00039 -0.00077
Re10 0.00110 0.00512 -0.00426
Re11 0.00300 0.00113 -0.00090
Re12 0.00236 -0.00260 0.00184
Re13 0.01011 0.00248 -0.00971
Re14 0.00368 0.00608 -0.00217
Re15 -0.04191 -0.14491 0.25162
Re16 -0.00508 0.00049 -0.00360
Re17 -0.00061 0.00304 -0.00360
Re18 0.00279 0.00350 -0.00312
Re19 -0.00189 0.00156 -0.00461
Re20 0.00032 0.00031 -0.00272
Re21 0.01064 0.01496 -0.02652
Re22 0.00097 -0.00301 0.00254
Re23 0.02659 -0.01019 -0.02135
Re24 0.01357 0.02555 -0.05157
Re25 -0.00312 0.00768 -0.00740
Re26 -0.00262 0.00066 0.00300
Re27 0.00160 0.00357 0.00034
Re28 0.00328 -0.00362 -0.00234
Re29 0.00321 -0.00010 -0.00216
Re30 -0.00015 -0.00116 0.00024
Re31 0.00102 0.00123 -0.00470
Re32 -0.00001 0.00044 0.00183
Re33 0.00116 -0.00135 -0.00043
Re34 -0.00123 -0.00041 0.00172
Re35 -0.03421 0.02453 -0.03588
Re36 -0.00325 0.00313 0.00148
Re37 -0.00222 0.00287 -0.00079
Re38 0.01382 0.02231 0.00622
Re39 0.00922 0.01395 -0.00325
Re40 -0.00044 0.00010 -0.00115
Re41 -0.00245 0.00175 -0.00219
Re42 0.00048 -0.00094 -0.00085
Re43 -0.00136 -0.00094 -0.00054
Re44 0.00002 -0.00112 -0.00314
Re45 -0.00050 -0.00008 -0.00513
Re46 0.00141 0.00155 -0.00451
Re47 0.00100 0.00312 -0.00008
Re48 0.00070 0.00131 0.00045
Au1 0.00148 0.00067 0.00060
Au2 0.00198 0.00056 -0.00080
Au3 -0.01921 0.03711 -0.01091
Au4 -0.01042 -0.01588 -0.02784
Au5 -0.00199 0.00014 -0.00087
Au6 -0.00533 0.00007 0.00089
Au7 0.00130 0.00067 -0.00030
Au8 -0.00045 0.00047 -0.00055

Re17 moved by 0.01500 0.00000 0.00000; energy -668469.936188
Co1 0.00062 0.00107 -0.00140
Co2 -0.00046 0.00053 -0.00065
Co3 0.00171 -0.00064 0.00255
Co4 -0.00047 0.00108 -0.00159
Co5 0.00093 -0.00010 0.00150
Co6 0.00019 -0.00406 -0.00010
Co7 0.00511 0.00550 -0.00899
Co8 0.00068 -0.00024 -0.00265
Re1 -0.00086 0.00096 0.00123
Re2 0.00198 -0.00343 -0.00589
Re3 0.00251 -0.00053 -0.00057
Re4 0.01787 -0.00474 0.00572
Re5 0.01427 -0.00398 0.00155
Re6 0.04217 0.00738 -0.02413
Re7 0.01408 -0.00351 0.00039
Re8 0.00685 0.00604 0.00248
Re9 0.01935 -0.01542 0.02812
Re10 -0.00189 0.00012 -0.00011
Re11 -0.00151 -0.00046 -0.00165
Re12 0.00177 -0.00137 0.00319
Re13 -0.00199 0.00392 -0.00043
Re14 0.00026 -0.00485 0.00558
Re15 0.00113 -0.00129 0.00138
Re16 0.01769 0.01927 -0.00228
Re17 -0.30007 0.00217 -0.00205
Re18 -0.00167 -0.00494 0.01682
Re19 0.00524 0.00632 0.01867
Re20 -0.00173 0.00232 0.00097
Re21 0.02858 -0.00302 -0.03253
Re22 0.00031 0.00045 -0.00210
Re23 0.00084 0.00246 -0.00244
Re24 0.00324 -0.00053 -0.00266
Re25 -0.00156 0.00135 -0.00244
Re26 0.00176 -0.00111 0.00063
Re27 0.00177 -0.00154 -0.00026
Re28 0.00931 -0.01015 -0.00616
Re29 0.01450 -0.01022 -0.00029
Re30 -0.00682 0.00418 0.00073
Re31 0.01090 -0.01715 -0.00107
Re32 -0.01331 0.00571 0.00244
Re33 -0.00534 0.00518 -0.00121
Re34 -0.00177 0.00279 -0.00186
Re35 -0.00059 0.00197 0.00071
Re36 0.00261 -0.00021 0.00486
Re37 0.00383 0.00087 -0.00401
Re38 0.00125 -0.00218 0.00059
Re39 0.00330 -0.00087 0.00268
Re40 0.01347 -0.00258 0.00262
Re41 0.01337 0.01165 -0.00033
Re42 -0.00148 0.00550 0.00062
Re43 0.00770 -0.00408 -0.00049
Re44 -0.00608 0.00817 -0.00630
Re45 -0.00558 0.00191 0.00034
Re46 -0.00111 0.00047 -0.00016
Re47 0.00209 0.00631 0.00639
Re48 0.00353 -0.00040 -0.00023
Au1 0.00194 -0.00111 -0.00035
Au2 0.00284 0.00059 -0.00029
Au3 0.00342 0.00586 -0.01094
Au4 0.00039 -0.00038 0.00038
Au5 0.00466 -0.01833 -0.00816
Au6 -0.00144 -0.00020 0.00135
Au7 0.00088 0.00056 0.00004
Au8 0.06484 0.00099 0.02228

Re17 moved by -0.01500 0.00000 0.00000; energy -668469.936115
Co1 -0.00051 0.00100 -0.00027
Co2 -0.00110 0.00161 -0.00193
Co3 -0.00081 -0.00109 0.00073
Co4 -0.00046 0.00066 -0.00171
Co5 -0.00105 -0.00200 0.00018
Co6 0.00137 0.00192 0.00272
Co7 -0.00349 -0.00574 0.01190
Co8 -0.00233 0.00056 -0.00026
Re1 0.00197 -0.00141 -0.00156
Re2 -0.00149 0.00231 0.00630
Re3 -0.00257 -0.00112 0.00212
Re4 -0.01876 0.00544 -0.00713
Re5 -0.01492 0.00520 -0.00194
Re6 -0.04663 -0.00833 0.02706
Re7 -0.01599 0.00393 -0.00165
Re8 -0.00701 -0.00555 -0.00153
Re9 -0.02158 0.01572 -0.02857
Re10 0.00245 0.00093 -0.00107
Re11 0.00064 -0.00025 -0.00019
Re12 -0.00069 0.00094 -0.00172
Re13 -0.00079 -0.00231 -0.00054
Re14 0.00020 0.00312 -0.00400
Re15 -0.00123 0.00154 0.00084
Re16 -0.01812 -0.02084 0.00004
Re17 0.29923 -0.00019 -0.00082
Re18 0.00482 0.00249 -0.01533
Re19 -0.00656 -0.00670 -0.01885
Re20 0.00264 -0.00129 0.00083
Re21 -0.02632 0.00146 0.03190
Re22 0.00059 0.00006 0.00078
Re23 -0.00171 -0.00343 0.00074
Re24 -0.00191 0.00070 0.00241
Re25 0.00165 -0.00049 0.00116
Re26 -0.00190 0.00189 -0.00031
Re27 -0.00103 0.00088 0.00156
Re28 -0.00928 0.01186 0.00465
Re29 -0.01392 0.00926 -0.00010
Re30 0.00570 -0.00377 -0.00040
Re31 -0.01176 0.01732 -0.00034
Re32 0.01410 -0.00495 -0.00064
Re33 0.00406 -0.00778 0.00242
Re34 0.00293 -0.00007 0.00067
Re35 0.00026 -0.00259 -0.00183
Re36 -0.00081 -0.00028 -0.00367
Re37 -0.00417 0.00006 0.00246
Re38 -0.00110 0.00115 0.00136
Re39 -0.00248 0.00056 -0.00146
Re40 -0.01390 0.00323 -0.00359
Re41 -0.01384 -0.00991 -0.00126
Re42 0.00217 -0.00624 0.00100
Re43 -0.00906 0.00322 0.00154
Re44 0.00638 -0.00850 0.00758
Re45 0.00469 -0.00231 0.00099
Re46 0.00061 -0.00021 -0.00087
Re47 -0.00228 -0.00592 -0.00770
Re48 -0.00201 0.00126 -0.00073
Au1 0.00037 0.00143 0.00143
Au2 0.00210 -0.00115 0.00016
Au3 -0.00269 -0.00549 0.01195
Au4 -0.00103 -0.00002 -0.00124
Au5 -0.00703 0.01880 0.00745
Au6 -0.00348 0.00077 -0.00120
Au7 0.00133 -0.00014 0.00039
Au8 -0.06246 -0.00124 -0.02088

Re17 moved by -0.00662 0.01346 0.00000; energy -668469.936223
Co1 -0.00022 0.00111 -0.00002
Co2 -0.00097 0.00122 -0.00141
Co3 0.00048 0.00021 0.00244
Co4 -0.00095 0.00071 -0.00147
Co5 -0.00303 -0.00212 -0.00051
Co6 0.00158 0.00043 0.00236
Co7 0.00421 0.00669 -0.00821
Co8 -0.00163 0.00067 -0.00098
Re1 0.00262 -0.00077 -0.00222
Re2 -0.00341 -0.00301 0.00590
Re3 -0.00110 0.00013 0.00083
Re4 -0.01531 0.00297 -0.00646
Re5 -0.01432 0.00891 -0.00236
Re6 -0.00374 -0.00540 0.01774
Re7 -0.02126 0.00264 -0.00059
Re8 0.00205 -0.00101 0.00007
Re9 -0.01090 0.01697 -0.02668
Re10 0.00256 -0.00011 -0.00190
Re11 0.00179 -0.00060 0.00002
Re12 -0.00060 0.00228 -0.00271
Re13 0.00123 0.00110 -0.00077
Re14 -0.00338 0.00008 -0.00393
Re15 -0.00093 0.00292 -0.00055
Re16 0.00777 0.02618 -0.00267
Re17 0.13360 -0.25593 -0.01618
Re18 -0.00404 0.03389 -0.02176
Re19 0.00316 0.00957 0.01911
Re20 0.00219 0.00509 0.00382
Re21 -0.02988 0.01441 0.03362
Re22 -0.00004 -0.00043 -0.00146
Re23 0.00116 0.00169 -0.00247
Re24 -0.00108 0.00133 0.00176
Re25 0.00134 -0.00037 0.00066
Re26 -0.00164 0.00139 -0.00003
Re27 -0.00198 0.00284 0.00343
Re28 -0.01423 0.01417 0.00652
Re29 -0.01112 0.01005 0.00035
Re30 0.00549 0.00003 -0.00080
Re31 -0.01016 0.01189 0.00011
Re32 0.01286 -0.00128 -0.00530
Re33 0.00374 -0.00390 0.00065
Re34 0.00154 -0.00109 0.00011
Re35 0.00007 -0.00134 -0.00120
Re36 -0.00068 0.00151 0.00043
Re37 -0.00204 0.00291 -0.00479
Re38 -0.00196 0.00119 0.00102
Re39 -0.00056 0.00077 -0.00036
Re40 -0.00966 0.01249 0.00278
Re41 0.00529 0.01820 0.00007
Re42 0.00671 -0.00453 0.00169
Re43 -0.00831 0.00538 -0.00026
Re44 0.01059 -0.00989 0.00208
Re45 0.00718 0.00000 -0.00059
Re46 0.00132 -0.00057 0.00053
Re47 0.00452 0.00442 0.00563
Re48 -0.00067 0.00101 0.00198
Au1 0.00064 0.00041 0.00140
Au2 0.00115 -0.00119 -0.00021
Au3 0.00431 0.00539 -0.01040
Au4 -0.00094 0.00079 -0.00062
Au5 -0.02838 0.05943 0.02116
Au6 -0.00304 0.00117 -0.00085
Au7 0.00124 0.00027 -0.00015
Au8 -0.02022 -0.00337 -0.00741

Re17 moved by 0.00662 -0.01346 0.00000; energy -668469.936241
Co1 0.00036 0.00101 -0.00167
Co2 -0.00056 0.00090 -0.00119
Co3 0.00042 -0.00196 0.00081
Co4 0.00003 0.00100 -0.00183
Co5 0.00302 0.00006 0.00228
Co6 0.00004 -0.00262 0.00025
Co7 -0.00253 -0.00692 0.01109
Co8 -0.00005 -0.00040 -0.00198
Re1 -0.00150 0.00032 0.00187
Re2 0.00384 0.00182 -0.00543
Re3 0.00112 -0.00179 0.00070
Re4 0.01459 -0.00235 0.00520
Re5 0.01357 -0.00759 0.00196
Re6 0.00247 0.00456 -0.01621
Re7 0.01915 -0.00212 -0.00062
Re8 -0.00172 0.00168 0.00117
Re9 0.00869 -0.01689 0.02643
Re10 -0.00197 0.00116 0.00073
Re11 -0.00263 -0.00020 -0.00185
Re12 0.00161 -0.00264 0.00399
Re13 -0.00403 0.00055 -0.00027
Re14 0.00388 -0.00172 0.00549
Re15 0.00083 -0.00279 0.00285
Re16 -0.00857 -0.02735 0.00044
Re17 -0.13277 0.25619 0.01365
Re18 0.00848 -0.03898 0.02432
Re19 -0.00469 -0.00984 -0.01936
Re20 -0.00123 -0.00454 -0.00213
Re21 0.03242 -0.01575 -0.03442
Re22 0.00097 0.00091 0.00013
Re23 -0.00204 -0.00264 0.00078
Re24 0.00232 -0.00105 -0.00189
Re25 -0.00125 0.00123 -0.00196
Re26 0.00143 -0.00058 0.00033
Re27 0.00271 -0.00337 -0.00211
Re28 0.01433 -0.01267 -0.00815
Re29 0.01157 -0.01090 -0.00070
Re30 -0.00650 0.00057 0.00121
Re31 0.00919 -0.01163 -0.00154
Re32 -0.01209 0.00213 0.00699
Re33 -0.00484 0.00127 0.00058
Re34 -0.00035 0.00380 -0.00128
Re35 -0.00034 0.00074 0.00005
Re36 0.00239 -0.00201 0.00085
Re37 0.00157 -0.00187 0.00328
Re38 0.00208 -0.00220 0.00092
Re39 0.00123 -0.00112 0.00155
Re40 0.00910 -0.01172 -0.00370
Re41 -0.00580 -0.01637 -0.00163
Re42 -0.00616 0.00356 -0.00012
Re43 0.00689 -0.00619 0.00125
Re44 -0.01036 0.00953 -0.00074
Re45 -0.00802 -0.00055 0.00186
Re46 -0.00178 0.00083 -0.00155
Re47 -0.00464 -0.00409 -0.00700
Re48 0.00214 -0.00008 -0.00303
Au1 0.00168 -0.00014 -0.00041
Au2 0.00384 0.00066 0.00006
Au3 -0.00374 -0.00488 0.01137
Au4 0.00029 -0.00129 -0.00018
Au5 0.02417 -0.05559 -0.02044
Au6 -0.00188 -0.00058 0.00106
Au7 0.00099 0.00013 0.00059
Au8 0.01868 0.00336 0.00732

Re17 moved by -0.00393 -0.00635 0.01301; energy -668469.936301
Co1 0.00011 0.00096 -0.00107
Co2 -0.00118 0.00137 -0.00159
Co3 0.00064 -0.00061 0.00105
Co4 0.00015 0.00099 -0.00217
Co5 0.00156 -0.00067 0.00215
Co6 0.00177 -0.00338 -0.00028
Co7 -0.00877 -0.01427 0.03148
Co8 -0.00096 0.00077 -0.00031
Re1 -0.00017 -0.00058 0.00009
Re2 -0.00322 0.00441 0.00196
Re3 -0.00312 -0.00140 0.00286
Re4 -0.00741 0.00269 -0.00266
Re5 -0.00190 -0.00057 0.00148
Re6 -0.02558 -0.00019 0.01872
Re7 0.00770 -0.00129 -0.00313
Re8 -0.00372 -0.00014 0.00095
Re9 0.02071 -0.01522 0.02729
Re10 0.00066 0.00151 -0.00080
Re11 -0.00026 -0.00019 0.00007
Re12 0.00001 -0.00208 0.00247
Re13 -0.00451 -0.00326 0.00104
Re14 0.00681 -0.00275 0.00311
Re15 0.00149 -0.00258 0.00397
Re16 -0.00994 -0.01983 -0.00303
Re17 0.07865 0.10795 -0.24979
Re18 0.00681 -0.02045 0.01645
Re19 0.01328 0.01415 0.02932
Re20 -0.00040 -0.00146 0.00213
Re21 -0.03016 0.01379 0.02863
Re22 0.00125 0.00050 0.00367
Re23 -0.00272 -0.00509 0.00743
Re24 -0.00116 -0.00057 0.00236
Re25 -0.00068 0.00036 -0.00159
Re26 -0.00021 0.00064 0.00060
Re27 0.00089 0.00057 0.00213
Re28 0.00704 -0.00451 -0.00432
Re29 0.00059 -0.00182 0.00084
Re30 -0.00195 -0.00128 0.00016
Re31 -0.00581 0.00666 -0.00204
Re32 0.00164 -0.00456 0.00360
Re33 0.00003 -0.00178 0.00163
Re34 0.00006 0.00256 -0.00199
Re35 -0.00059 0.00051 0.00020
Re36 0.00114 -0.00022 0.00160
Re37 -0.00359 -0.00361 -0.00388
Re38 0.00011 -0.00066 0.00184
Re39 0.00047 0.00013 0.00148
Re40 -0.00447 -0.00881 -0.00258
Re41 -0.00931 -0.01213 0.00184
Re42 -0.00087 -0.00187 0.00046
Re43 -0.00098 -0.00260 0.00219
Re44 -0.00660 -0.00068 0.00232
Re45 0.00019 0.00049 0.00147
Re46 -0.00079 -0.00009 0.00311
Re47 0.00202 0.00627 0.01417
Re48 0.00129 0.00058 0.00169
Au1 0.00129 0.00044 0.00102
Au2 0.00141 -0.00062 -0.00079
Au3 -0.01724 -0.02749 0.05393
Au4 -0.00013 -0.00054 -0.00117
Au5 -0.00122 -0.00019 -0.00178
Au6 -0.00166 0.00030 0.00068
Au7 0.00152 0.00065 0.00091
Au8 -0.00003 0.00078 -0.00162

Re17 moved by 0.00393 0.00635 -0.01301; energy -668469.936288
Co1 -0.00011 0.00111 -0.00062
Co2 -0.00033 0.00076 -0.00098
Co3 0.00026 -0.00115 0.00218
Co4 -0.00111 0.00076 -0.00108
Co5 -0.00161 -0.00143 -0.00040
Co6 -0.00024 0.00127 0.00291
Co7 0.01091 0.01482 -0.03029
Co8 -0.00066 -0.00054 -0.00267
Re1 0.00121 0.00012 -0.00039
Re2 0.00355 -0.00543 -0.00156
Re3 0.00299 -0.00026 -0.00126
Re4 0.00641 -0.00192 0.00127
Re5 0.00167 0.00161 -0.00191
Re6 0.02432 -0.00073 -0.01694
Re7 -0.00975 0.00192 0.00186
Re8 0.00418 0.00076 0.00025
Re9 -0.02231 0.01460 -0.02670
Re10 -0.00009 -0.00048 -0.00039
Re11 -0.00055 -0.00056 -0.00193
Re12 0.00098 0.00181 -0.00118
Re13 0.00165 0.00482 -0.00200
Re14 -0.00620 0.00101 -0.00162
Re15 -0.00151 0.00268 -0.00161
Re16 0.00947 0.01861 0.00091
Re17 -0.07648 -0.10329 0.24556
Re18 -0.00370 0.01775 -0.01479
Re19 -0.01508 -0.01505 -0.03033
Re20 0.00125 0.00259 -0.00030
Re21 0.03155 -0.01483 -0.02818
Re22 -0.00034 -0.00003 -0.00470
Re23 0.00181 0.00413 -0.00930
Re24 0.00256 0.00077 -0.00273
Re25 0.00084 0.00040 0.00030
Re26 0.00000 0.00013 -0.00035
Re27 -0.00006 -0.00118 -0.00084
Re28 -0.00675 0.00601 0.00273
Re29 -0.00057 0.00117 -0.00114
Re30 0.00087 0.00161 0.00023
Re31 0.00490 -0.00648 0.00056
Re32 -0.00114 0.00556 -0.00169
Re33 -0.00123 -0.00097 -0.00037
Re34 0.00110 0.00015 0.00078
Re35 0.00025 -0.00108 -0.00135
Re36 0.00065 -0.00031 -0.00042
Re37 0.00315 0.00454 0.00273
Re38 -0.00001 -0.00038 0.00006
Re39 0.00023 -0.00036 -0.00031
Re40 0.00414 0.00973 0.00172
Re41 0.00878 0.01391 -0.00350
Re42 0.00131 0.00093 0.00115
Re43 -0.00037 0.00192 -0.00144
Re44 0.00721 0.00015 -0.00083
Re45 -0.00118 -0.00109 -0.00018
Re46 0.00036 0.00039 -0.00433
Re47 -0.00222 -0.00591 -0.01538
Re48 0.00022 0.00037 -0.00272
Au1 0.00104 -0.00016 0.00002
Au2 0.00357 0.00006 0.00065
Au3 0.01656 0.02581 -0.04864
Au4 -0.00052 0.00003 0.00034
Au5 -0.00118 0.00002 0.00088
Au6 -0.00332 0.00027 -0.00059
Au7 0.00068 -0.00029 -0.00051
Au8 -0.00203 -0.00114 0.00136

Re19 moved by 0.01500 0.00000 0.00000; energy -668469.936289
Co1 0.00137 0.00041 -0.00143
Co2 -0.00119 0.00070 -0.00140
Co3 0.00946 0.01236 0.00153
Co4 -0.00121 0.00092 -0.00174
Co5 -0.00052 -0.00122 0.00090
Co6 0.00218 -0.00108 0.00105
Co7 0.01005 0.01148 0.00101
Co8 0.01078 -0.00316 -0.01274
Re1 -0.00005 0.00190 0.00008
Re2 0.00179 -0.00188 -0.00056
Re3 0.00220 -0.00053 -0.00001
Re4 0.01319 -0.01308 -0.00761
Re5 0.00948 -0.00425 -0.00494
Re6 0.00022 0.00148 -0.00193
Re7 0.01096 -0.00741 -0.00407
Re8 0.04481 0.01297 -0.00804
Re9 -0.00339 -0.01058 -0.00127
Re10 0.00033 0.00271 -0.00023
Re11 -0.00117 -0.00171 -0.00129
Re12 -0.00132 -0.00514 0.00221
Re13 0.00019 0.00575 -0.00660
Re14 0.00259 -0.00027 0.00180
Re15 0.00084 -0.00139 0.00214
Re16 0.00534 0.00477 -0.01297
Re17 0.00562 0.00798 0.02084
Re18 0.00032 0.00038 0.00174
Re19 -0.28497 0.00316 -0.03707
Re20 0.00145 -0.02578 0.00798
Re21 0.08111 0.01488 0.02549
Re22 -0.00045 0.00290 -0.00032
Re23 -0.00088 0.00191 -0.00074
Re24 0.00911 0.00132 -0.00307
Re25 -0.00035 0.00084 -0.00053
Re26 0.00053 -0.00148 0.00155
Re27 0.00321 -0.00024 0.00342
Re28 0.00931 -0.00267 0.00302
Re29 0.01402 -0.01458 0.00559
Re30 -0.01043 0.00864 -0.00021
Re31 0.01258 -0.00891 -0.00084
Re32 -0.00506 0.00218 -0.00113
Re33 -0.00332 0.00443 0.00003
Re34 -0.00064 0.00122 -0.00038
Re35 -0.00085 0.00118 -0.00078
Re36 0.00831 0.00129 0.00325
Re37 0.00211 0.00633 0.00567
Re38 0.00265 -0.00116 -0.00072
Re39 0.00176 -0.00093 0.00019
Re40 0.00827 -0.00317 0.00048
Re41 0.00806 -0.00315 -0.00181
Re42 -0.01018 0.00791 0.00217
Re43 0.00562 0.00041 -0.00056
Re44 -0.00143 0.00636 0.00158
Re45 -0.00582 0.00212 0.00299
Re46 0.00172 0.00223 -0.00767
Re47 0.00127 0.00194 0.00461
Re48 -0.00085 -0.00308 -0.00063
Au1 0.00075 0.00000 0.00077
Au2 0.00709 -0.00041 -0.00129
Au3 0.00139 -0.00063 0.00078
Au4 0.00024 -0.00087 -0.00095
Au5 -0.00093 -0.00076 -0.00018
Au6 0.02199 -0.01580 0.02280
Au7 0.00071 0.00041 0.00014
Au8 0.00003 -0.00016 -0.00012

Re19 moved by -0.01500 0.00000 0.00000; energy -668469.936243
Co1 -0.00133 0.00164 -0.00030
Co2 -0.00031 0.00143 -0.00120
Co3 -0.00885 -0.01461 0.00171
Co4 0.00027 0.00082 -0.00155
Co5 0.00047 -0.00090 0.00081
Co6 -0.00069 -0.00097 0.00162
Co7 -0.00815 -0.01132 0.00193
Co8 -0.01176 0.00299 0.00923
Re1 0.00108 -0.00232 -0.00044
Re2 -0.00136 0.00084 0.00101
Re3 -0.00226 -0.00109 0.00152
Re4 -0.01425 0.01394 0.00643
Re5 -0.00991 0.00531 0.00451
Re6 -0.00039 -0.00226 0.00328
Re7 -0.01309 0.00807 0.00289
Re8 -0.04863 -0.01250 0.01052
Re9 0.00240 0.01035 0.00270
Re10 0.00035 -0.00167 -0.00103
Re11 0.00041 0.00086 -0.00057
Re12 0.00242 0.00478 -0.00065
Re13 -0.00306 -0.00408 0.00557
Re14 -0.00207 -0.00141 -0.00022
Re15 -0.00092 0.00155 0.00014
Re16 -0.00502 -0.00511 0.01090
Re17 -0.00619 -0.00658 -0.02254
Re18 0.00249 -0.00211 -0.00054
Re19 0.28329 -0.00379 0.03587
Re20 0.00000 0.02537 -0.00584
Re21 -0.07497 -0.01499 -0.02276
Re22 0.00134 -0.00241 -0.00106
Re23 -0.00001 -0.00288 -0.00116
Re24 -0.00768 -0.00104 0.00284
Re25 0.00054 -0.00003 -0.00075
Re26 -0.00078 0.00227 -0.00118
Re27 -0.00246 -0.00038 -0.00216
Re28 -0.00937 0.00436 -0.00457
Re29 -0.01361 0.01362 -0.00573
Re30 0.00942 -0.00821 0.00055
Re31 -0.01341 0.00911 -0.00060
Re32 0.00600 -0.00152 0.00290
Re33 0.00196 -0.00716 0.00121
Re34 0.00176 0.00156 -0.00086
Re35 0.00043 -0.00177 -0.00041
Re36 -0.00653 -0.00188 -0.00207
Re37 -0.00256 -0.00547 -0.00721
Re38 -0.00249 0.00010 0.00262
Re39 -0.00098 0.00068 0.00104
Re40 -0.00904 0.00352 -0.00166
Re41 -0.00858 0.00475 0.00023
Re42 0.01073 -0.00884 -0.00061
Re43 -0.00709 -0.00136 0.00160
Re44 0.00188 -0.00664 -0.00012
Re45 0.00483 -0.00249 -0.00177
Re46 -0.00247 -0.00182 0.00622
Re47 -0.00169 -0.00153 -0.00634
Re48 0.00231 0.00392 -0.00028
Au1 0.00159 0.00026 0.00026
Au2 -0.00214 -0.00015 0.00101
Au3 -0.00070 0.00108 0.00013
Au4 -0.00090 0.00042 0.00003
Au5 -0.00138 0.00046 -0.00087
Au6 -0.02832 0.01746 -0.02430
Au7 0.00150 -0.00003 0.00027
Au8 -0.00211 -0.00019 -0.00024

Re19 moved by -0.00662 0.01346 0.00000; energy -668469.936391
Co1 -0.00060 0.00214 -0.00131
Co2 -0.00071 0.00044 -0.00119
Co3 0.00741 0.01282 0.00232
Co4 -0.00016 0.00024 -0.00152
Co5 0.00003 -0.00140 0.00059
Co6 -0.00334 0.00203 0.00214
Co7 0.00782 0.01221 0.00153
Co8 -0.00859 0.00973 0.00961
Re1 0.00152 -0.00078 0.00021
Re2 -0.00046 0.00205 0.00184
Re3 -0.00192 0.00013 0.00029
Re4 -0.00910 0.00756 0.00461
Re5 -0.01944 0.00668 0.00644
Re6 0.00063 -0.00081 0.00293
Re7 -0.01189 0.00926 0.00288
Re8 -0.01202 -0.00812 0.00238
Re9 -0.00687 0.04007 0.01168
Re10 -0.00008 -0.00100 -0.00005
Re11 0.00135 0.00026 -0.00111
Re12 -0.00032 0.00683 -0.00225
Re13 0.00398 0.00524 -0.00638
Re14 -0.00142 -0.00011 0.00110
Re15 -0.00132 0.00259 -0.00033
Re16 -0.00128 0.00726 -0.01835
Re17 0.00329 0.00982 0.01249
Re18 0.00426 -0.00116 -0.00056
Re19 0.12794 -0.23108 0.02685
Re20 -0.01042 0.06212 -0.01840
Re21 -0.02635 -0.00888 -0.00776
Re22 0.00264 0.00042 -0.00023
Re23 0.00162 0.00027 -0.00159
Re24 -0.00199 -0.00344 -0.00044
Re25 0.00202 0.00074 -0.00071
Re26 -0.00098 0.00301 -0.00224
Re27 -0.00129 0.00018 -0.00078
Re28 -0.01895 0.00581 -0.00676
Re29 -0.00779 0.00651 -0.00463
Re30 0.01127 -0.00610 0.00109
Re31 -0.01324 0.00873 -0.00055
Re32 0.00637 0.00086 0.00099
Re33 0.00336 -0.00559 0.00240
Re34 0.00289 0.00139 -0.00101
Re35 0.00028 -0.00167 -0.00116
Re36 -0.00394 -0.00436 -0.00040
Re37 0.00324 0.00383 0.00511
Re38 -0.00161 0.00064 0.00132
Re39 -0.00116 0.00160 0.00236
Re40 -0.00834 0.00561 0.00030
Re41 -0.00647 0.00736 -0.00173
Re42 0.01275 -0.00607 -0.00100
Re43 -0.00183 0.00608 0.00133
Re44 0.00442 -0.00456 -0.00111
Re45 0.00588 0.00040 0.00045
Re46 -0.00049 0.00370 -0.00743
Re47 0.00194 0.00305 0.00804
Re48 -0.00158 0.00715 0.00151
Au1 0.00130 -0.00032 0.00021
Au2 0.00049 -0.00017 0.00049
Au3 -0.00080 0.00059 0.00047
Au4 -0.00129 0.00058 -0.00058
Au5 -0.00158 0.00058 -0.00005
Au6 -0.02919 0.01683 -0.02510
Au7 0.00156 0.00013 0.00031
Au8 -0.00146 0.00012 0.00041

Re19 moved by 0.00662 -0.01346 0.00000; energy -668469.936444
Co1 0.00071 -0.00007 -0.00040
Co2 -0.00080 0.00170 -0.00140
Co3 -0.00675 -0.01497 0.00092
Co4 -0.00078 0.00150 -0.00177
Co5 -0.00009 -0.00070 0.00114
Co6 0.00486 -0.00413 0.00030
Co7 -0.00587 -0.01195 0.00136
Co8 0.00764 -0.00986 -0.01312
Re1 -0.00048 0.00030 -0.00050
Re2 0.00087 -0.00313 -0.00138
Re3 0.00186 -0.00180 0.00122
Re4 0.00825 -0.00687 -0.00595
Re5 0.01871 -0.00548 -0.00668
Re6 -0.00080 -0.00002 -0.00160
Re7 0.00980 -0.00858 -0.00409
Re8 0.01144 0.00886 -0.00090
Re9 0.00474 -0.03779 -0.00943
Re10 0.00077 0.00203 -0.00116
Re11 -0.00213 -0.00107 -0.00076
Re12 0.00139 -0.00714 0.00364
Re13 -0.00679 -0.00359 0.00527
Re14 0.00195 -0.00154 0.00045
Re15 0.00127 -0.00241 0.00263
Re16 0.00090 -0.00722 0.01636
Re17 -0.00320 -0.00892 -0.01440
Re18 -0.00146 -0.00051 0.00176
Re19 -0.12887 0.23095 -0.02733
Re20 0.01320 -0.06559 0.02160
Re21 0.02829 0.00870 0.00917
Re22 -0.00175 0.00008 -0.00116
Re23 -0.00252 -0.00124 -0.00028
Re24 0.00329 0.00370 0.00035
Re25 -0.00189 0.00005 -0.00064
Re26 0.00079 -0.00218 0.00251
Re27 0.00209 -0.00072 0.00213
Re28 0.01933 -0.00429 0.00542
Re29 0.00792 -0.00722 0.00429
Re30 -0.01235 0.00656 -0.00072
Re31 0.01249 -0.00848 -0.00093
Re32 -0.00554 0.00010 0.00090
Re33 -0.00445 0.00284 -0.00126
Re34 -0.00177 0.00141 -0.00025
Re35 -0.00070 0.00108 0.00000
Re36 0.00575 0.00374 0.00173
Re37 -0.00371 -0.00293 -0.00658
Re38 0.00176 -0.00175 0.00068
Re39 0.00192 -0.00189 -0.00125
Re40 0.00769 -0.00535 -0.00152
Re41 0.00588 -0.00568 0.00013
Re42 -0.01217 0.00515 0.00257
Re43 0.00040 -0.00697 -0.00031
Re44 -0.00427 0.00425 0.00248
Re45 -0.00683 -0.00112 0.00094
Re46 -0.00012 -0.00323 0.00602
Re47 -0.00240 -0.00254 -0.00991
Re48 0.00309 -0.00641 -0.00258
Au1 0.00103 0.00059 0.00081
Au2 0.00443 -0.00039 -0.00065
Au3 0.00150 -0.00016 0.00045
Au4 0.00066 -0.00115 -0.00027
Au5 -0.00076 -0.00076 -0.00096
Au6 0.02267 -0.01553 0.02364
Au7 0.00064 0.00023 0.00009
Au8 -0.00074 -0.00048 -0.00081

Re19 moved by -0.00393 -0.00635 0.01301; energy -668469.936022
Co1 0.00011 0.00129 0.00014
Co2 -0.00084 0.00174 -0.00139
Co3 -0.00465 -0.00964 0.00439
Co4 0.00029 0.00070 -0.00139
Co5 -0.00027 -0.00064 0.00000
Co6 0.00224 -0.00217 -0.00085
Co7 -0.00887 -0.01499 0.00522
Co8 -0.01607 0.00637 0.01446
Re1 0.00034 -0.00178 0.00124
Re2 0.00248 0.00086 0.00385
Re3 -0.00019 -0.00451 0.00413
Re4 -0.00288 0.00199 -0.00164
Re5 0.00437 0.00099 -0.00335
Re6 -0.00321 -0.00122 0.00564
Re7 0.00067 -0.00234 0.00152
Re8 -0.03797 0.00311 0.01634
Re9 -0.00669 -0.00056 0.00737
Re10 -0.00152 0.00063 -0.00142
Re11 -0.00249 0.00101 -0.00086
Re12 0.00172 -0.00405 -0.00080
Re13 -0.01116 -0.01303 0.02642
Re14 -0.00019 0.00201 0.00270
Re15 -0.00247 -0.00181 0.00447
Re16 -0.01376 -0.02947 0.05549
Re17 0.01221 0.01978 0.03103
Re18 0.00350 -0.00352 0.00573
Re19 0.04170 0.11856 -0.28092
Re20 0.01850 -0.03689 0.01824
Re21 0.00542 -0.00694 0.00563
Re22 0.00026 0.00079 0.00012
Re23 -0.00269 -0.00351 -0.00002
Re24 -0.00450 -0.00043 -0.00204
Re25 -0.00021 0.00059 0.00172
Re26 0.00071 -0.00112 0.00224
Re27 0.00168 -0.00077 0.00192
Re28 0.00508 -0.00051 -0.00010
Re29 -0.00284 0.00365 -0.00202
Re30 -0.00180 -0.00033 0.00080
Re31 -0.00093 0.00114 0.00152
Re32 0.00108 -0.00167 0.00169
Re33 -0.00017 -0.00307 -0.00005
Re34 0.00252 0.00208 -0.00110
Re35 0.00036 -0.00263 -0.00134
Re36 0.00213 0.00250 -0.00357
Re37 0.00344 0.00608 0.01526
Re38 -0.00250 -0.00012 0.00376
Re39 -0.00088 0.00104 0.00155
Re40 -0.00033 0.00001 -0.00060
Re41 -0.00183 -0.00153 0.00062
Re42 -0.00011 -0.00235 0.00099
Re43 -0.00288 -0.00405 0.00229
Re44 -0.00155 0.00026 0.00144
Re45 -0.00239 -0.00088 0.00028
Re46 -0.00144 -0.00445 0.02206
Re47 0.00019 -0.00036 0.00977
Re48 0.00234 0.00172 -0.00443
Au1 0.00133 0.00066 -0.00001
Au2 0.00167 -0.00049 -0.00084
Au3 0.00037 0.00095 0.00356
Au4 -0.00026 -0.00074 0.00068
Au5 -0.00108 -0.00062 0.00002
Au6 0.02549 -0.01712 0.02244
Au7 0.00102 0.00004 -0.00048
Au8 -0.00158 -0.00024 0.00048

Re19 moved by 0.00393 0.00635 -0.01301; energy -668469.936222
Co1 -0.00020 0.00076 -0.00186
Co2 -0.00066 0.00036 -0.00116
Co3 0.00539 0.00761 -0.00095
Co4 -0.00124 0.00107 -0.00188
Co5 0.00016 -0.00141 0.00168
Co6 -0.00060 -0.00002 0.00349
Co7 0.01091 0.01545 -0.00209
Co8 0.01481 -0.00650 -0.01769
Re1 0.00068 0.00140 -0.00149
Re2 -0.00209 -0.00193 -0.00344
Re3 0.00014 0.00290 -0.00274
Re4 0.00208 -0.00144 0.00029
Re5 -0.00480 0.00016 0.00296
Re6 0.00274 0.00063 -0.00400
Re7 -0.00241 0.00280 -0.00279
Re8 0.03653 -0.00213 -0.01497
Re9 0.00599 -0.00037 -0.00620
Re10 0.00220 0.00044 0.00008
Re11 0.00171 -0.00190 -0.00104
Re12 -0.00088 0.00384 0.00231
Re13 0.00863 0.01502 -0.02796
Re14 0.00073 -0.00367 -0.00117
Re15 0.00242 0.00201 -0.00230
Re16 0.01191 0.02645 -0.05241
Re17 -0.01172 -0.01771 -0.03135
Re18 -0.00044 0.00167 -0.00441
Re19 -0.04117 -0.11747 0.27745
Re20 -0.01651 0.03632 -0.01612
Re21 -0.00490 0.00668 -0.00456
Re22 0.00064 -0.00030 -0.00137
Re23 0.00205 0.00286 -0.00190
Re24 0.00603 0.00059 0.00200
Re25 0.00040 0.00021 -0.00299
Re26 -0.00097 0.00197 -0.00201
Re27 -0.00096 0.00016 -0.00068
Re28 -0.00509 0.00210 -0.00139
Re29 0.00306 -0.00436 0.00172
Re30 0.00076 0.00076 -0.00052
Re31 -0.00020 -0.00073 -0.00298
Re32 -0.00022 0.00246 0.00019
Re33 -0.00107 0.00034 0.00132
Re34 -0.00144 0.00071 -0.00018
Re35 -0.00078 0.00202 0.00018
Re36 -0.00043 -0.00301 0.00480
Re37 -0.00401 -0.00541 -0.01699
Re38 0.00273 -0.00096 -0.00193
Re39 0.00160 -0.00136 -0.00041
Re40 -0.00044 0.00017 -0.00073
Re41 0.00118 0.00303 -0.00201
Re42 0.00065 0.00146 0.00055
Re43 0.00138 0.00314 -0.00131
Re44 0.00178 -0.00057 0.00002
Re45 0.00153 0.00032 0.00107
Re46 0.00167 0.00588 -0.02568
Re47 -0.00063 0.00042 -0.01176
Re48 -0.00078 -0.00089 0.00344
Au1 0.00106 -0.00042 0.00100
Au2 0.00322 -0.00005 0.00067
Au3 0.00033 -0.00046 -0.00244
Au4 -0.00037 0.00010 -0.00151
Au5 -0.00125 0.00044 -0.00103
Au6 -0.03148 0.01814 -0.02270
Au7 0.00118 0.00033 0.00075
Au8 -0.00055 -0.00011 -0.00086

Re20 moved by 0.01500 0.00000 0.00000; energy -668469.936493
Co1 0.00158 0.00262 -0.00021
Co2 0.00035 -0.00338 -0.00359
Co3 0.02264 0.00301 0.00828
Co4 -0.00031 0.00070 -0.00152
Co5 0.00051 -0.00112 0.00106
Co6 0.00183 -0.00377 -0.00197
Co7 0.00083 0.00028 0.00242
Co8 0.00187 0.00259 -0.00694
Re1 0.00168 -0.00052 0.00189
Re2 -0.00010 -0.00078 -0.00004
Re3 -0.00189 -0.00090 0.00056
Re4 -0.00342 0.00730 -0.00149
Re5 -0.01309 0.00489 0.00195
Re6 0.01005 -0.01587 0.00112
Re7 -0.00701 0.00515 0.00042
Re8 0.01406 -0.00518 0.00095
Re9 0.00874 -0.01137 -0.00200
Re10 0.00446 0.00200 -0.00369
Re11 -0.00015 -0.00345 -0.00488
Re12 -0.00027 0.00158 -0.00139
Re13 0.00124 0.00010 -0.00229
Re14 0.00188 0.00536 0.00710
Re15 -0.00107 0.00014 0.00096
Re16 0.01209 0.00432 -0.02654
Re17 -0.00223 0.00135 -0.00224
Re18 0.00877 0.00082 0.01274
Re19 -0.00033 -0.01233 0.01411
Re20 -0.25055 -0.02215 0.00085
Re21 0.01926 0.02866 0.00058
Re22 0.00450 -0.00145 0.00199
Re23 0.00134 -0.00112 -0.00070
Re24 0.00023 0.00222 -0.00193
Re25 0.00012 -0.00050 0.00059
Re26 -0.00117 0.00188 0.00115
Re27 -0.00137 0.00074 0.00021
Re28 0.02155 -0.01488 0.02814
Re29 -0.00003 0.00191 0.00162
Re30 0.01287 -0.00225 0.00150
Re31 0.05671 0.01090 -0.02650
Re32 0.01390 -0.00719 0.00146
Re33 0.01730 -0.00883 0.00547
Re34 0.00217 0.00210 -0.00180
Re35 0.00155 -0.00143 -0.00079
Re36 0.00024 -0.00101 0.00205
Re37 0.00195 -0.00029 -0.00096
Re38 0.00131 0.00184 -0.00002
Re39 -0.00119 -0.00017 0.00153
Re40 -0.00355 0.00345 -0.00084
Re41 -0.00756 0.00867 -0.00497
Re42 0.00938 -0.00368 0.00056
Re43 -0.00264 0.00283 -0.00104
Re44 0.01229 0.01127 0.00063
Re45 0.01584 0.00147 -0.00203
Re46 0.00147 -0.00209 0.00017
Re47 0.00028 -0.00322 0.00404
Re48 0.00460 0.00117 0.00591
Au1 0.00130 0.00046 0.00044
Au2 0.00373 -0.00009 0.00008
Au3 0.00086 0.00055 0.00033
Au4 0.00272 0.00696 -0.01453
Au5 -0.00128 -0.00194 -0.00066
Au6 -0.00208 0.00076 0.00159
Au7 0.00114 0.00006 0.00007
Au8 0.00009 0.00082 0.00103

Re20 moved by -0.01500 0.00000 0.00000; energy -668469.936550
Co1 -0.00141 -0.00058 -0.00159
Co2 -0.00192 0.00547 0.00100
Co3 -0.02349 -0.00481 -0.00547
Co4 -0.00062 0.00096 -0.00180
Co5 -0.00058 -0.00095 0.00075
Co6 -0.00008 0.00139 0.00455
Co7 0.00087 -0.00056 0.00052
Co8 -0.00359 -0.00231 0.00409
Re1 -0.00069 0.00016 -0.00219
Re2 0.00054 -0.00036 0.00051
Re3 0.00188 -0.00075 0.00088
Re4 0.00269 -0.00664 0.00023
Re5 0.01270 -0.00387 -0.00237
Re6 -0.01034 0.01529 0.00022
Re7 0.00536 -0.00468 -0.00171
Re8 -0.01406 0.00591 0.00012
Re9 -0.00933 0.01032 0.00321
Re10 -0.00377 -0.00080 0.00233
Re11 -0.00077 0.00262 0.00289
Re12 0.00132 -0.00198 0.00287
Re13 -0.00401 0.00157 0.00132
Re14 -0.00129 -0.00712 -0.00543
Re15 0.00101 0.00002 0.00131
Re16 -0.01356 -0.00357 0.02557
Re17 0.00213 -0.00032 0.00017
Re18 -0.00589 -0.00239 -0.01146
Re19 -0.00179 0.01327 -0.01422
Re20 0.24898 0.02223 0.00010
Re21 -0.01829 -0.02744 0.00066
Re22 -0.00373 0.00196 -0.00329
Re23 -0.00224 0.00014 -0.00117
Re24 0.00110 -0.00196 0.00176
Re25 -0.00009 0.00125 -0.00187
Re26 0.00104 -0.00108 -0.00084
Re27 0.00218 -0.00135 0.00107
Re28 -0.01987 0.01535 -0.02804
Re29 0.00060 -0.00265 -0.00182
Re30 -0.01383 0.00267 -0.00117
Re31 -0.05314 -0.01071 0.02339
Re32 -0.01282 0.00788 0.00050
Re33 -0.01834 0.00606 -0.00395
Re34 -0.00098 0.00059 0.00059
Re35 -0.00188 0.00084 -0.00035
Re36 0.00141 0.00054 -0.00093
Re37 -0.00244 0.00119 -0.00064
Re38 -0.00123 -0.00298 0.00208
Re39 0.00192 -0.00012 -0.00033
Re40 0.00282 -0.00325 -0.00037
Re41 0.00688 -0.00691 0.00341
Re42 -0.00892 0.00272 0.00103
Re43 0.00106 -0.00379 0.00198
Re44 -0.01214 -0.01161 0.00075
Re45 -0.01749 -0.00275 0.00321
Re46 -0.00191 0.00234 -0.00130
Re47 -0.00042 0.00362 -0.00550
Re48 -0.00335 -0.00050 -0.00716
Au1 0.00107 -0.00021 0.00059
Au2 0.00130 -0.00041 -0.00030
Au3 -0.00024 -0.00010 0.00056
Au4 -0.00326 -0.00743 0.01388
Au5 -0.00105 0.00164 -0.00041
Au6 -0.00284 -0.00022 -0.00136
Au7 0.00108 0.00032 0.00037
Au8 -0.00226 -0.00116 -0.00141

Re20 moved by -0.00662 0.01346 0.00000; energy -668469.936452
Co1 -0.00254 -0.00057 -0.00216
Co2 -0.00025 0.00281 -0.00013
Co3 -0.00181 -0.00071 -0.00224
Co4 -0.00058 0.00057 -0.00132
Co5 -0.00082 -0.00039 0.00058
Co6 -0.00584 0.02159 0.00892
Co7 0.00050 0.00052 0.00183
Co8 -0.00002 0.00460 -0.00642
Re1 -0.00174 0.00155 -0.00008
Re2 0.00166 -0.00045 0.00104
Re3 0.00184 -0.00230 0.00058
Re4 0.00314 -0.00238 -0.00114
Re5 0.00847 -0.00149 -0.00538
Re6 -0.00792 0.01073 0.00190
Re7 0.00305 0.00114 -0.00124
Re8 -0.01152 0.00991 0.00186
Re9 -0.01322 0.01210 0.00360
Re10 -0.00270 0.00070 0.00047
Re11 -0.00272 -0.00120 0.00331
Re12 -0.00039 -0.00061 0.00218
Re13 -0.00204 0.00092 0.00059
Re14 0.00474 0.00378 0.00721
Re15 -0.00047 -0.00025 0.00092
Re16 -0.01556 0.00773 0.02328
Re17 0.00247 0.00598 0.00077
Re18 -0.00011 0.00583 0.01200
Re19 -0.02499 0.06029 -0.02624
Re20 0.09051 -0.24646 0.00954
Re21 0.02141 0.02934 0.00112
Re22 0.00024 0.00171 -0.00203
Re23 -0.00179 -0.00045 -0.00102
Re24 0.00302 0.00102 -0.00106
Re25 -0.00143 0.00182 -0.00232
Re26 -0.00017 -0.00054 -0.00026
Re27 0.00098 -0.00177 0.00037
Re28 -0.00755 0.02052 -0.02961
Re29 0.00251 -0.00090 -0.00014
Re30 -0.01942 0.00255 -0.00047
Re31 -0.01100 -0.00733 0.01311
Re32 -0.01081 0.01073 0.00256
Re33 -0.01324 0.00168 -0.00189
Re34 -0.00190 0.00340 0.00165
Re35 -0.00211 0.00016 -0.00087
Re36 0.00289 -0.00037 -0.00131
Re37 -0.00094 0.00260 0.00263
Re38 0.00209 0.00186 -0.00079
Re39 0.00192 -0.00084 0.00104
Re40 0.00714 -0.00153 -0.00306
Re41 0.01083 -0.00862 0.00061
Re42 -0.00585 0.00628 0.00070
Re43 0.00521 -0.00292 0.00166
Re44 0.00459 0.01533 0.00130
Re45 -0.00566 0.01453 -0.00041
Re46 -0.00110 0.00397 -0.00336
Re47 -0.00351 -0.00086 -0.00609
Re48 -0.00011 0.00575 0.00666
Au1 0.00104 -0.00020 0.00054
Au2 0.00205 0.00048 0.00081
Au3 0.00016 0.00018 0.00127
Au4 0.00481 0.00543 -0.01484
Au5 -0.00054 0.00080 -0.00053
Au6 -0.00500 0.00024 -0.00164
Au7 0.00099 0.00038 0.00068
Au8 -0.00093 0.00162 0.00072

Re20 moved by 0.00662 -0.01346 0.00000; energy -668469.936436
Co1 0.00265 0.00263 0.00036
Co2 -0.00137 -0.00057 -0.00238
Co3 0.00245 -0.00091 0.00551
Co4 -0.00038 0.00113 -0.00200
Co5 0.00076 -0.00175 0.00120
Co6 0.00814 -0.02545 -0.00689
Co7 0.00122 -0.00075 0.00110
Co8 -0.00158 -0.00433 0.00352
Re1 0.00278 -0.00194 -0.00029
Re2 -0.00122 -0.00061 -0.00061
Re3 -0.00187 0.00064 0.00088
Re4 -0.00398 0.00295 -0.00018
Re5 -0.00872 0.00249 0.00499
Re6 0.00771 -0.01139 -0.00054
Re7 -0.00476 -0.00084 -0.00008
Re8 0.01162 -0.00905 -0.00069
Re9 0.01245 -0.01304 -0.00217
Re10 0.00325 0.00040 -0.00167
Re11 0.00196 0.00052 -0.00518
Re12 0.00156 0.00015 -0.00078
Re13 -0.00069 0.00066 -0.00167
Re14 -0.00421 -0.00550 -0.00558
Re15 0.00042 0.00041 0.00133
Re16 0.01399 -0.00722 -0.02409
Re17 -0.00270 -0.00451 -0.00257
Re18 0.00282 -0.00731 -0.01080
Re19 0.02155 -0.05616 0.02460
Re20 -0.08991 0.24458 -0.00825
Re21 -0.01972 -0.02840 0.00009
Re22 0.00063 -0.00118 0.00079
Re23 0.00092 -0.00055 -0.00085
Re24 -0.00166 -0.00075 0.00084
Re25 0.00157 -0.00102 0.00108
Re26 -0.00005 0.00134 0.00063
Re27 -0.00018 0.00116 0.00093
Re28 0.00951 -0.01983 0.02953
Re29 -0.00232 0.00008 -0.00017
Re30 0.01852 -0.00218 0.00076
Re31 0.01130 0.00745 -0.01493
Re32 0.01185 -0.01019 -0.00067
Re33 0.01199 -0.00434 0.00316
Re34 0.00311 -0.00081 -0.00290
Re35 0.00179 -0.00080 -0.00030
Re36 -0.00113 -0.00014 0.00246
Re37 0.00051 -0.00173 -0.00416
Re38 -0.00206 -0.00294 0.00286
Re39 -0.00125 0.00057 0.00016
Re40 -0.00788 0.00186 0.00186
Re41 -0.01139 0.01025 -0.00216
Re42 0.00623 -0.00720 0.00084
Re43 -0.00669 0.00204 -0.00068
Re44 -0.00436 -0.01561 0.00013
Re45 0.00423 -0.01589 0.00162
Re46 0.00061 -0.00359 0.00216
Re47 0.00328 0.00109 0.00455
Re48 0.00148 -0.00515 -0.00790
Au1 0.00130 0.00047 0.00050
Au2 0.00284 -0.00105 -0.00097
Au3 0.00050 0.00029 -0.00034
Au4 -0.00553 -0.00577 0.01417
Au5 -0.00183 -0.00103 -0.00054
Au6 -0.00003 0.00031 0.00174
Au7 0.00119 0.00001 -0.00026
Au8 -0.00124 -0.00196 -0.00113

Re20 moved by -0.00393 -0.00635 0.01301; energy -668469.936158
Co1 -0.00107 0.00128 -0.00180
Co2 -0.00168 0.00281 -0.00033
Co3 -0.00358 -0.00520 0.00913
Co4 -0.00113 0.00037 -0.00176
Co5 0.00016 -0.00107 0.00065
Co6 -0.00124 -0.00435 0.00827
Co7 0.00043 -0.00084 0.00109
Co8 -0.00714 -0.01039 0.02856
Re1 0.00034 0.00017 0.00117
Re2 0.00085 -0.00096 0.00130
Re3 0.00146 -0.00058 0.00008
Re4 -0.00007 -0.00027 0.00043
Re5 0.00354 -0.00591 0.00024
Re6 -0.00512 0.00612 -0.00179
Re7 -0.00168 -0.00211 -0.00058
Re8 -0.00100 0.00026 0.00009
Re9 0.00375 -0.00350 -0.00099
Re10 -0.00134 -0.00013 0.00181
Re11 -0.00352 0.00470 -0.00046
Re12 0.00157 -0.00128 0.00146
Re13 -0.00371 0.00149 0.00150
Re14 0.00308 0.00216 0.01564
Re15 0.00122 0.00161 0.00565
Re16 -0.01801 0.00490 0.02034
Re17 -0.00020 0.00051 0.00139
Re18 0.00581 0.01164 0.01905
Re19 0.01568 -0.03731 0.01634
Re20 0.07561 0.13548 -0.25698
Re21 -0.02059 -0.02713 -0.00280
Re22 0.00154 0.00070 0.00058
Re23 -0.00044 -0.00018 -0.00126
Re24 -0.00004 -0.00181 0.00195
Re25 0.00206 -0.00170 0.00188
Re26 0.00014 0.00072 0.00076
Re27 0.00142 0.00022 0.00107
Re28 0.01762 -0.01840 0.02267
Re29 0.00123 -0.00190 0.00284
Re30 0.00693 -0.00108 -0.00173
Re31 -0.03778 -0.00558 0.01464
Re32 0.00092 0.00002 0.00160
Re33 -0.00533 0.00209 -0.00296
Re34 0.00011 0.00219 0.00001
Re35 -0.00011 -0.00023 -0.00043
Re36 -0.00014 -0.00021 0.00015
Re37 -0.00023 0.00002 -0.00059
Re38 -0.00291 -0.00502 0.00919
Re39 -0.00092 -0.00040 0.00486
Re40 -0.00151 0.00004 0.00047
Re41 -0.00657 0.00017 0.00014
Re42 -0.00336 -0.00420 0.00202
Re43 -0.00307 -0.00252 0.00089
Re44 -0.00686 -0.01448 0.00359
Re45 -0.00493 -0.00629 0.00167
Re46 -0.00054 -0.00226 0.00180
Re47 0.00520 0.00052 -0.00003
Re48 0.00776 0.00927 0.01862
Au1 0.00140 -0.00022 0.00041
Au2 0.00190 -0.00050 -0.00046
Au3 0.00036 0.00069 0.00034
Au4 -0.01431 -0.02259 0.04993
Au5 -0.00100 -0.00034 -0.00109
Au6 -0.00145 0.00002 0.00044
Au7 0.00072 0.00012 0.00011
Au8 -0.00021 0.00068 -0.00080

Re20 moved by 0.00393 0.00635 -0.01301; energy -668469.936148
Co1 0.00115 0.00082 0.00005
Co2 0.00015 -0.00068 -0.00223
Co3 0.00445 0.00334 -0.00572
Co4 0.00021 0.00138 -0.00154
Co5 -0.00019 -0.00104 0.00114
Co6 0.00272 0.00206 -0.00554
Co7 0.00122 0.00066 0.00190
Co8 0.00606 0.01155 -0.03333
Re1 0.00067 -0.00062 -0.00147
Re2 -0.00047 -0.00012 -0.00089
Re3 -0.00150 -0.00105 0.00141
Re4 -0.00065 0.00096 -0.00175
Re5 -0.00365 0.00680 -0.00076
Re6 0.00478 -0.00669 0.00316
Re7 -0.00014 0.00264 -0.00065
Re8 0.00135 0.00035 0.00111
Re9 -0.00449 0.00254 0.00224
Re10 0.00204 0.00123 -0.00315
Re11 0.00284 -0.00559 -0.00135
Re12 -0.00053 0.00091 -0.00002
Re13 0.00085 0.00018 -0.00245
Re14 -0.00248 -0.00384 -0.01407
Re15 -0.00125 -0.00141 -0.00325
Re16 0.01743 -0.00467 -0.02184
Re17 0.00006 0.00044 -0.00347
Re18 -0.00290 -0.01296 -0.01683
Re19 -0.01756 0.03831 -0.01632
Re20 -0.07485 -0.13460 0.25432
Re21 0.02178 0.02806 0.00393
Re22 -0.00069 -0.00024 -0.00184
Re23 -0.00045 -0.00076 -0.00053
Re24 0.00139 0.00208 -0.00213
Re25 -0.00186 0.00244 -0.00306
Re26 -0.00031 0.00004 -0.00046
Re27 -0.00059 -0.00085 0.00022
Re28 -0.01673 0.01958 -0.02331
Re29 -0.00108 0.00101 -0.00327
Re30 -0.00781 0.00150 0.00209
Re31 0.03808 0.00589 -0.01624
Re32 -0.00019 0.00087 0.00029
Re33 0.00430 -0.00494 0.00426
Re34 0.00105 0.00046 -0.00121
Re35 -0.00017 -0.00035 -0.00070
Re36 0.00195 -0.00031 0.00101
Re37 -0.00026 0.00086 -0.00095
Re38 0.00301 0.00401 -0.00721
Re39 0.00170 0.00023 -0.00406
Re40 0.00086 0.00027 -0.00172
Re41 0.00582 0.00158 -0.00179
Re42 0.00359 0.00306 -0.00028
Re43 0.00168 0.00160 0.00013
Re44 0.00699 0.01400 -0.00207
Re45 0.00356 0.00528 -0.00049
Re46 0.00005 0.00268 -0.00305
Re47 -0.00563 -0.00014 -0.00135
Re48 -0.00679 -0.00912 -0.02030
Au1 0.00093 0.00047 0.00061
Au2 0.00312 -0.00002 0.00028
Au3 0.00026 -0.00022 0.00062
Au4 0.01246 0.02024 -0.04658
Au5 -0.00134 0.00008 0.00004
Au6 -0.00354 0.00053 -0.00027
Au7 0.00149 0.00024 0.00030
Au8 -0.00195 -0.00100 0.00038

Re21 moved by 0.01500 0.00000 0.00000; energy -668469.936111
Co1 -0.00018 0.00202 -0.00128
Co2 -0.00042 0.00257 -0.00162
Co3 0.00111 -0.00154 0.00166
Co4 -0.00082 0.00036 -0.00141
Co5 0.00075 -0.00097 0.00147
Co6 0.00135 -0.00195 0.00000
Co7 0.00408 -0.00110 0.00459
Co8 0.00264 0.00150 0.00263
Re1 0.00299 -0.00167 0.00194
Re2 -0.00203 0.00082 0.00148
Re3 -0.00025 0.00066 -0.00018
Re4 -0.00710 0.00790 0.00530
Re5 -0.00385 0.00357 -0.00014
Re6 0.01319 -0.00356 -0.00112
Re7 -0.00249 0.00643 0.00012
Re8 0.01866 -0.00602 -0.00496
Re9 0.01317 -0.00680 0.00048
Re10 0.00042 -0.00335 -0.00660
Re11 0.00161 -0.00370 -0.00206
Re12 -0.00160 0.00209 0.00338
Re13 0.00114 0.00130 -0.00386
Re14 -0.00074 -0.00139 0.00035
Re15 0.00146 0.00567 -0.00761
Re16 0.00281 0.00315 -0.00063
Re17 0.02648 -0.01994 -0.03762
Re18 0.01068 0.00429 -0.01390
Re19 0.07454 0.00776 0.03241
Re20 0.01906 0.03180 -0.00207
Re21 -0.31183 -0.02689 0.02148
Re22 0.00195 -0.00124 -0.00078
Re23 0.00123 -0.00060 -0.00079
Re24 0.00292 0.00094 -0.00076
Re25 0.00231 -0.00037 -0.00106
Re26 -0.00159 0.00017 0.00017
Re27 -0.00039 -0.00071 0.00098
Re28 -0.00092 0.00044 0.00080
Re29 0.00834 0.01068 0.01541
Re30 0.00972 -0.01757 0.00074
Re31 -0.00319 -0.00149 -0.01252
Re32 0.00962 -0.01146 0.00452
Re33 0.01357 -0.01013 0.00165
Re34 0.00228 0.00024 -0.00099
Re35 0.00288 0.00007 -0.00432
Re36 0.00042 -0.00006 0.00005
Re37 0.00036 -0.00023 -0.00202
Re38 -0.00080 0.00083 0.00072
Re39 0.00082 0.00229 0.00213
Re40 -0.01416 0.00528 -0.00183
Re41 -0.00488 0.00815 0.00016
Re42 0.00949 -0.00352 0.00037
Re43 -0.00663 0.00377 -0.00040
Re44 0.01221 -0.00528 0.00043
Re45 0.01178 0.01088 0.00251
Re46 0.00077 -0.00365 0.00495
Re47 0.00393 0.00117 0.00222
Re48 0.00014 0.00416 0.00174
Au1 0.00114 -0.00007 0.00044
Au2 0.06814 0.00097 -0.02046
Au3 0.00050 -0.00030 -0.00005
Au4 0.00096 0.00079 -0.00171
Au5 -0.00071 -0.00264 -0.00051
Au6 -0.00068 -0.00215 0.00161
Au7 0.00122 0.00024 -0.00036
Au8 0.00242 0.00740 0.01475

Re21 moved by -0.01500 0.00000 0.00000; energy -668469.935996
Co1 0.00023 0.00012 -0.00051
Co2 -0.00118 -0.00041 -0.00091
Co3 -0.00017 -0.00022 0.00158
Co4 -0.00007 0.00142 -0.00190
Co5 -0.00078 -0.00108 0.00026
Co6 0.00013 -0.00010 0.00258
Co7 -0.00266 0.00123 -0.00169
Co8 -0.00429 -0.00130 -0.00551
Re1 -0.00198 0.00126 -0.00218
Re2 0.00243 -0.00189 -0.00109
Re3 0.00019 -0.00229 0.00165
Re4 0.00627 -0.00732 -0.00660
Re5 0.00348 -0.00240 -0.00027
Re6 -0.01333 0.00276 0.00245
Re7 0.00088 -0.00580 -0.00144
Re8 -0.01845 0.00670 0.00634
Re9 -0.01405 0.00586 0.00074
Re10 0.00007 0.00428 0.00538
Re11 -0.00252 0.00295 0.00019
Re12 0.00260 -0.00242 -0.00192
Re13 -0.00390 0.00034 0.00281
Re14 0.00131 -0.00028 0.00117
Re15 -0.00147 -0.00541 0.00984
Re16 -0.00326 -0.00343 -0.00142
Re17 -0.02841 0.02251 0.03770
Re18 -0.00782 -0.00601 0.01502
Re19 -0.08155 -0.00805 -0.03443
Re20 -0.01848 -0.03247 0.00405
Re21 0.31317 0.02703 -0.02009
Re22 -0.00105 0.00173 -0.00052
Re23 -0.00216 -0.00035 -0.00102
Re24 -0.00128 -0.00071 0.00073
Re25 -0.00212 0.00110 -0.00033
Re26 0.00138 0.00063 0.00012
Re27 0.00117 0.00013 0.00041
Re28 0.00095 0.00125 -0.00239
Re29 -0.00692 -0.01219 -0.01465
Re30 -0.01059 0.01772 -0.00046
Re31 0.00277 0.00117 0.01084
Re32 -0.00870 0.01215 -0.00258
Re33 -0.01439 0.00724 -0.00038
Re34 -0.00111 0.00247 -0.00023
Re35 -0.00305 -0.00066 0.00311
Re36 0.00150 -0.00049 0.00115
Re37 -0.00073 0.00107 0.00045
Re38 0.00091 -0.00178 0.00130
Re39 -0.00012 -0.00245 -0.00085
Re40 0.01336 -0.00495 0.00065
Re41 0.00425 -0.00647 -0.00169
Re42 -0.00894 0.00271 0.00113
Re43 0.00504 -0.00462 0.00137
Re44 -0.01136 0.00530 0.00094
Re45 -0.01263 -0.01130 -0.00124
Re46 -0.00119 0.00389 -0.00610
Re47 -0.00425 -0.00090 -0.00377
Re48 0.00133 -0.00333 -0.00280
Au1 0.00118 0.00031 0.00061
Au2 -0.05845 -0.00139 0.01873
Au3 0.00015 0.00077 0.00100
Au4 -0.00167 -0.00127 0.00082
Au5 -0.00164 0.00244 -0.00055
Au6 -0.00431 0.00278 -0.00153
Au7 0.00095 0.00013 0.00078
Au8 -0.00468 -0.00771 -0.01486

Re21 moved by -0.00662 0.01346 0.00000; energy -668469.936617
Co1 -0.00088 -0.00025 0.00015
Co2 -0.00401 0.00019 0.00034
Co3 0.00040 -0.00016 0.00083
Co4 -0.00061 0.00131 -0.00215
Co5 -0.00004 -0.00084 0.00074
Co6 0.00051 0.00016 0.00075
Co7 -0.00945 0.02176 -0.00533
Co8 0.00047 0.00401 0.00506
Re1 -0.00002 0.00018 -0.00145
Re2 0.00113 -0.00226 -0.00074
Re3 -0.00031 -0.00136 0.00150
Re4 0.00903 -0.00888 -0.00316
Re5 0.00769 -0.00073 0.00221
Re6 -0.01923 0.00270 0.00059
Re7 0.00513 -0.00436 -0.00168
Re8 -0.01260 0.00367 0.00397
Re9 -0.01211 0.00971 -0.00085
Re10 -0.00298 0.00011 0.00363
Re11 -0.00125 0.00384 0.00197
Re12 0.00029 -0.00154 -0.00128
Re13 -0.00368 0.00217 -0.00042
Re14 0.00047 -0.00145 0.00146
Re15 0.00549 0.00492 -0.00512
Re16 0.00216 -0.00104 -0.00150
Re17 -0.01527 0.02459 0.03756
Re18 -0.00092 0.00588 -0.01232
Re19 -0.02245 -0.00573 -0.01889
Re20 0.01680 0.02698 0.00155
Re21 0.11440 -0.21243 -0.01973
Re22 -0.00116 0.00109 -0.00057
Re23 -0.00320 0.00243 -0.00278
Re24 0.00165 0.00424 -0.00247
Re25 -0.00069 0.00151 -0.00321
Re26 0.00134 -0.00047 0.00041
Re27 0.00224 -0.00074 -0.00060
Re28 0.00153 0.00479 -0.00371
Re29 -0.00892 0.00424 -0.01501
Re30 -0.00815 0.01207 -0.00107
Re31 -0.01144 0.03742 0.01700
Re32 -0.01325 0.01339 -0.00240
Re33 -0.00951 0.00807 -0.00092
Re34 -0.00100 0.00250 -0.00046
Re35 -0.00060 0.00028 0.00136
Re36 0.00322 -0.00043 0.00356
Re37 -0.00171 0.00168 0.00141
Re38 0.00075 -0.00165 0.00070
Re39 0.00265 0.00192 0.00114
Re40 0.01001 -0.00122 0.00411
Re41 0.00386 -0.00165 0.00001
Re42 -0.00693 0.00545 0.00129
Re43 0.00328 -0.00038 0.00084
Re44 -0.00784 0.01022 0.00091
Re45 0.00447 0.01574 0.00013
Re46 -0.00409 -0.00066 -0.00625
Re47 -0.00254 0.00053 -0.00153
Re48 0.00320 0.00058 0.00096
Au1 0.00119 0.00029 0.00050
Au2 -0.01708 -0.00325 0.00728
Au3 0.00014 0.00105 0.00026
Au4 -0.00020 0.00127 -0.00179
Au5 -0.00141 0.00165 -0.00047
Au6 -0.00267 0.00085 -0.00053
Au7 0.00096 0.00007 0.00042
Au8 0.00368 0.00594 0.01379

Re21 moved by 0.00662 -0.01346 0.00000; energy -668469.936556
Co1 0.00099 0.00241 -0.00193
Co2 0.00253 0.00200 -0.00296
Co3 0.00058 -0.00158 0.00245
Co4 -0.00022 0.00048 -0.00116
Co5 -0.00007 -0.00124 0.00102
Co6 0.00099 -0.00229 0.00179
Co7 0.01032 -0.02040 0.00781
Co8 -0.00221 -0.00371 -0.00790
Re1 0.00101 -0.00046 0.00117
Re2 -0.00070 0.00118 0.00111
Re3 0.00032 -0.00029 0.00002
Re4 -0.00988 0.00952 0.00188
Re5 -0.00809 0.00179 -0.00261
Re6 0.01897 -0.00345 0.00075
Re7 -0.00694 0.00483 0.00045
Re8 0.01308 -0.00314 -0.00286
Re9 0.01132 -0.01053 0.00199
Re10 0.00354 0.00101 -0.00488
Re11 0.00036 -0.00474 -0.00396
Re12 0.00061 0.00128 0.00267
Re13 0.00089 -0.00049 -0.00067
Re14 0.00012 -0.00023 0.00008
Re15 -0.00545 -0.00472 0.00742
Re16 -0.00218 0.00083 -0.00079
Re17 0.01296 -0.02231 -0.03784
Re18 0.00371 -0.00772 0.01358
Re19 0.01957 0.00565 0.01871
Re20 -0.01700 -0.02716 0.00046
Re21 -0.11277 0.21351 0.01989
Re22 0.00202 -0.00055 -0.00074
Re23 0.00226 -0.00329 0.00089
Re24 -0.00015 -0.00377 0.00220
Re25 0.00081 -0.00072 0.00190
Re26 -0.00152 0.00125 -0.00012
Re27 -0.00147 0.00005 0.00194
Re28 -0.00141 -0.00346 0.00229
Re29 0.01033 -0.00572 0.01589
Re30 0.00722 -0.01183 0.00139
Re31 0.01219 -0.04055 -0.01980
Re32 0.01431 -0.01277 0.00451
Re33 0.00857 -0.01089 0.00215
Re34 0.00214 0.00020 -0.00076
Re35 0.00025 -0.00091 -0.00249
Re36 -0.00131 -0.00011 -0.00233
Re37 0.00123 -0.00084 -0.00289
Re38 -0.00062 0.00060 0.00129
Re39 -0.00187 -0.00211 0.00012
Re40 -0.01096 0.00167 -0.00526
Re41 -0.00438 0.00333 -0.00159
Re42 0.00754 -0.00629 0.00028
Re43 -0.00480 -0.00036 0.00015
Re44 0.00852 -0.00985 0.00039
Re45 -0.00540 -0.01622 0.00110
Re46 0.00355 0.00080 0.00511
Re47 0.00236 -0.00023 0.00008
Re48 -0.00178 0.00027 -0.00202
Au1 0.00116 -0.00007 0.00053
Au2 0.02251 0.00301 -0.00764
Au3 0.00049 -0.00057 0.00064
Au4 -0.00048 -0.00173 0.00090
Au5 -0.00089 -0.00194 -0.00058
Au6 -0.00223 -0.00034 0.00077
Au7 0.00125 0.00028 0.00001
Au8 -0.00581 -0.00640 -0.01399

Re21 moved by -0.00393 -0.00635 0.01301; energy -668469.936144
Co1 0.00214 0.00114 -0.00228
Co2 0.00014 0.00091 -0.00138
Co3 0.00045 -0.00034 0.00196
Co4 0.00038 0.00190 -0.00152
Co5 -0.00108 -0.00158 0.00008
Co6 0.00101 -0.00089 0.00204
Co7 0.00911 -0.01517 0.01126
Co8 0.00254 0.00575 0.02077
Re1 0.00152 -0.00003 0.00123
Re2 0.00137 -0.00156 -0.00117
Re3 0.00083 -0.00192 0.00188
Re4 0.00263 0.00207 -0.00337
Re5 -0.00281 -0.00119 -0.00110
Re6 -0.00404 0.00113 0.00020
Re7 -0.00328 0.00120 -0.00038
Re8 0.00338 0.00052 0.00074
Re9 -0.00305 -0.00333 0.00155
Re10 -0.00153 0.00502 0.00060
Re11 -0.00206 0.00041 -0.00017
Re12 0.00163 0.00034 0.00027
Re13 -0.00160 -0.00068 0.00286
Re14 0.00017 -0.00163 0.00492
Re15 -0.00819 -0.01361 0.02883
Re16 -0.00634 -0.00187 0.00147
Re17 -0.03501 0.01904 0.02865
Re18 -0.01442 -0.02366 0.05157
Re19 -0.00656 0.00093 0.00569
Re20 -0.01690 -0.02771 -0.00115
Re21 0.11176 0.10341 -0.25365
Re22 0.00035 0.00058 -0.00080
Re23 0.00065 -0.00405 0.00134
Re24 -0.00639 -0.01089 0.01759
Re25 -0.00154 0.00080 0.00332
Re26 -0.00038 0.00069 -0.00036
Re27 -0.00095 0.00057 0.00195
Re28 0.00062 -0.00383 0.00256
Re29 0.01863 -0.01757 0.01587
Re30 0.00160 -0.00042 -0.00041
Re31 0.00333 -0.00838 0.00639
Re32 0.00031 0.00256 -0.00199
Re33 -0.00435 -0.00155 0.00348
Re34 0.00062 0.00076 -0.00051
Re35 -0.00361 -0.00135 0.00184
Re36 -0.00005 -0.00015 -0.00076
Re37 -0.00085 0.00158 0.00052
Re38 0.00043 0.00053 0.00542
Re39 0.00023 0.00012 0.00576
Re40 0.00008 0.00397 -0.00260
Re41 -0.00016 -0.00344 -0.00163
Re42 0.00052 0.00039 0.00207
Re43 0.00126 -0.00202 0.00064
Re44 -0.00169 -0.00212 0.00332
Re45 -0.00878 -0.01335 0.00317
Re46 0.00577 -0.00087 0.00053
Re47 0.00069 -0.00006 -0.00015
Re48 0.00074 -0.00062 -0.00144
Au1 0.00157 -0.00006 0.00040
Au2 -0.03851 0.00095 0.01102
Au3 -0.00007 -0.00010 0.00116
Au4 -0.00228 -0.00366 0.00151
Au5 -0.00213 0.00191 -0.00111
Au6 -0.00304 0.00081 0.00032
Au7 0.00087 0.00057 0.00046
Au8 0.00429 0.00907 0.02074

Re21 moved by 0.00393 0.00635 -0.01301; energy -668469.936272
Co1 -0.00198 0.00099 0.00050
Co2 -0.00179 0.00126 -0.00114
Co3 0.00043 -0.00145 0.00131
Co4 -0.00123 -0.00008 -0.00177
Co5 0.00113 -0.00053 0.00176
Co6 0.00052 -0.00126 0.00051
Co7 -0.00758 0.01538 -0.00834
Co8 -0.00455 -0.00618 -0.02416
Re1 -0.00044 -0.00042 -0.00150
Re2 -0.00104 0.00053 0.00159
Re3 -0.00090 0.00025 -0.00040
Re4 -0.00333 -0.00147 0.00206
Re5 0.00239 0.00225 0.00065
Re6 0.00386 -0.00191 0.00122
Re7 0.00154 -0.00062 -0.00082
Re8 -0.00299 0.00006 0.00035
Re9 0.00260 0.00226 -0.00035
Re10 0.00225 -0.00412 -0.00178
Re11 0.00126 -0.00124 -0.00166
Re12 -0.00061 -0.00063 0.00109
Re13 -0.00117 0.00242 -0.00397
Re14 0.00034 -0.00008 -0.00318
Re15 0.00824 0.01402 -0.02716
Re16 0.00596 0.00170 -0.00367
Re17 0.03334 -0.01707 -0.02982
Re18 0.01588 0.01949 -0.04516
Re19 0.00519 -0.00120 -0.00552
Re20 0.01678 0.02711 0.00277
Re21 -0.11100 -0.10238 0.25089
Re22 0.00049 -0.00002 -0.00052
Re23 -0.00161 0.00324 -0.00322
Re24 0.00849 0.01262 -0.02016
Re25 0.00176 0.00000 -0.00469
Re26 0.00023 0.00008 0.00070
Re27 0.00174 -0.00129 -0.00060
Re28 -0.00043 0.00509 -0.00395
Re29 -0.01731 0.01613 -0.01560
Re30 -0.00258 0.00084 0.00073
Re31 -0.00425 0.00867 -0.00788
Re32 0.00055 -0.00175 0.00387
Re33 0.00313 -0.00107 -0.00227
Re34 0.00060 0.00194 -0.00071
Re35 0.00348 0.00075 -0.00306
Re36 0.00194 -0.00036 0.00196
Re37 0.00032 -0.00068 -0.00205
Re38 -0.00035 -0.00161 -0.00389
Re39 0.00051 -0.00029 -0.00455
Re40 -0.00086 -0.00363 0.00138
Re41 -0.00037 0.00507 0.00004
Re42 -0.00007 -0.00127 -0.00045
Re43 -0.00277 0.00121 0.00039
Re44 0.00223 0.00227 -0.00189
Re45 0.00802 0.01306 -0.00187
Re46 -0.00649 0.00116 -0.00159
Re47 -0.00091 0.00040 -0.00125
Re48 0.00081 0.00168 0.00050
Au1 0.00076 0.00029 0.00063
Au2 0.04462 -0.00168 -0.01115
Au3 0.00067 0.00063 -0.00012
Au4 0.00153 0.00307 -0.00238
Au5 -0.00021 -0.00209 0.00003
Au6 -0.00186 -0.00031 -0.00010
Au7 0.00132 -0.00021 -0.00005
Au8 -0.00620 -0.00901 -0.02050

Re22 moved by 0.01500 0.00000 0.00000; energy -668469.936545
Co1 0.00041 0.00082 -0.00049
Co2 0.02003 0.00496 -0.00854
Co3 0.00338 0.00211 0.00699
Co4 0.00098 -0.00368 0.00366
Co5 -0.00013 -0.00414 0.00210
Co6 0.00167 -0.00518 0.00323
Co7 0.00064 -0.00049 0.00113
Co8 0.00033 0.00040 -0.00190
Re1 0.01381 -0.00304 -0.00097
Re2 0.02077 0.00068 0.03249
Re3 -0.00573 0.00621 0.00445
Re4 -0.00110 0.00194 -0.00196
Re5 -0.00204 0.00086 -0.00013
Re6 0.00158 -0.00091 0.00268
Re7 -0.00153 0.00223 0.00114
Re8 0.00146 -0.00219 -0.00049
Re9 0.00091 -0.00149 0.00071
Re10 0.01412 -0.00471 -0.00190
Re11 0.01622 -0.00714 -0.00395
Re12 -0.00149 0.00271 0.00142
Re13 0.00695 -0.00174 0.00003
Re14 0.01626 -0.00977 -0.02279
Re15 -0.01236 0.00569 -0.00050
Re16 0.00157 0.00240 0.00056
Re17 -0.00019 -0.00012 -0.00043
Re18 0.00180 -0.00122 -0.00087
Re19 -0.00151 0.00195 0.00060
Re20 0.00461 0.00236 0.00440
Re21 0.00173 -0.00117 0.00041
Re22 -0.24932 -0.02195 -0.00088
Re23 0.01590 0.00175 0.00058
Re24 -0.00467 0.00458 -0.00174
Re25 0.01049 -0.01448 -0.00115
Re26 -0.00351 0.00317 0.00004
Re27 -0.00184 0.00176 0.00079
Re28 -0.00025 0.00003 -0.00002
Re29 -0.00208 0.00045 0.00002
Re30 0.00195 -0.00070 0.00006
Re31 -0.00169 -0.00047 -0.00186
Re32 0.00396 -0.00088 -0.00137
Re33 -0.00028 -0.00439 -0.00399
Re34 0.01418 -0.00468 -0.00090
Re35 0.00883 -0.01020 0.00164
Re36 0.00243 -0.01724 -0.01593
Re37 0.00783 0.00235 -0.01471
Re38 -0.00504 0.00543 0.00313
Re39 0.00377 0.00465 -0.00028
Re40 0.00175 0.00633 -0.00736
Re41 -0.00223 0.00140 -0.00150
Re42 0.00174 -0.00075 -0.00218
Re43 0.00431 0.00166 -0.00688
Re44 0.00118 0.00046 0.00227
Re45 -0.00038 -0.00366 0.00445
Re46 0.01199 0.01164 -0.00091
Re47 0.01638 0.02969 -0.00133
Re48 0.05378 0.00679 0.02014
Au1 0.00242 0.00093 0.00046
Au2 0.00341 -0.00005 -0.00128
Au3 0.00294 0.00685 0.01357
Au4 0.00007 -0.00030 -0.00078
Au5 -0.00058 0.00043 -0.00061
Au6 -0.00164 0.00040 -0.00070
Au7 0.00239 0.00061 -0.00079
Au8 -0.00131 0.00004 -0.00107

Re22 moved by -0.01500 0.00000 0.00000; energy -668469.936507
Co1 -0.00031 0.00128 -0.00125
Co2 -0.02340 -0.00288 0.00647
Co3 -0.00252 -0.00383 -0.00381
Co4 -0.00170 0.00533 -0.00704
Co5 -0.00001 0.00205 -0.00030
Co6 -0.00016 0.00299 -0.00065
Co7 0.00102 0.00018 0.00185
Co8 -0.00197 -0.00011 -0.00104
Re1 -0.01257 0.00266 0.00060
Re2 -0.02209 -0.00053 -0.03341
Re3 0.00547 -0.00774 -0.00302
Re4 0.00034 -0.00127 0.00065
Re5 0.00163 0.00022 -0.00027
Re6 -0.00174 0.00012 -0.00143
Re7 -0.00025 -0.00174 -0.00232
Re8 -0.00113 0.00279 0.00165
Re9 -0.00151 0.00042 0.00051
Re10 -0.01388 0.00584 0.00074
Re11 -0.01685 0.00623 0.00182
Re12 0.00229 -0.00307 0.00011
Re13 -0.00972 0.00330 -0.00112
Re14 -0.01446 0.00694 0.02301
Re15 0.01226 -0.00554 0.00273
Re16 -0.00156 -0.00268 -0.00291
Re17 0.00008 0.00114 -0.00157
Re18 0.00087 -0.00048 0.00193
Re19 0.00028 -0.00205 -0.00037
Re20 -0.00362 -0.00125 -0.00241
Re21 -0.00126 0.00091 0.00068
Re22 0.24882 0.02078 0.00055
Re23 -0.01744 -0.00361 -0.00233
Re24 0.00598 -0.00435 0.00165
Re25 -0.01037 0.01534 -0.00020
Re26 0.00330 -0.00240 0.00031
Re27 0.00257 -0.00232 0.00053
Re28 0.00032 0.00160 -0.00150
Re29 0.00223 -0.00124 -0.00031
Re30 -0.00297 0.00110 0.00028
Re31 0.00051 0.00091 0.00047
Re32 -0.00327 0.00165 0.00325
Re33 -0.00077 0.00174 0.00522
Re34 -0.01271 0.00731 -0.00038
Re35 -0.00901 0.00950 -0.00281
Re36 -0.00155 0.01791 0.01745
Re37 -0.00816 -0.00149 0.01296
Re38 0.00522 -0.00646 -0.00116
Re39 -0.00267 -0.00479 0.00135
Re40 -0.00243 -0.00607 0.00609
Re41 0.00171 0.00027 -0.00009
Re42 -0.00128 -0.00006 0.00374
Re43 -0.00606 -0.00278 0.00811
Re44 -0.00094 -0.00080 -0.00091
Re45 -0.00057 0.00310 -0.00304
Re46 -0.01243 -0.01135 -0.00016
Re47 -0.01605 -0.02781 -0.00021
Re48 -0.04806 -0.00597 -0.01953
Au1 -0.00007 -0.00070 0.00060
Au2 0.00160 -0.00054 0.00105
Au3 -0.00217 -0.00640 -0.01287
Au4 -0.00071 -0.00015 -0.00013
Au5 -0.00179 -0.00067 -0.00044
Au6 -0.00327 0.00011 0.00084
Au7 -0.00018 -0.00020 0.00118
Au8 -0.00088 -0.00041 0.00061

Re22 moved by -0.00662 0.01346 0.00000; energy -668469.936411
Co1 -0.00009 0.00106 -0.00143
Co2 -0.00175 0.00154 0.00176
Co3 0.00147 0.00323 0.00611
Co4 -0.00688 0.02678 -0.01172
Co5 0.00035 0.00091 0.00059
Co6 0.00143 0.00041 -0.00005
Co7 0.00059 0.00005 0.00150
Co8 -0.00097 0.00022 -0.00265
Re1 -0.01729 0.00268 -0.00036
Re2 -0.02299 0.00990 -0.03169
Re3 0.00975 -0.01027 -0.00027
Re4 -0.00086 -0.00054 -0.00015
Re5 0.00178 -0.00128 0.00012
Re6 -0.00082 0.00022 -0.00046
Re7 -0.00145 0.00011 -0.00220
Re8 -0.00055 0.00429 0.00329
Re9 -0.00171 -0.00052 0.00118
Re10 -0.01280 0.00969 -0.00177
Re11 -0.01331 0.00286 0.00150
Re12 0.00739 -0.00289 0.00001
Re13 -0.00859 0.00763 -0.00072
Re14 -0.00167 0.00936 0.02532
Re15 0.00980 -0.00304 0.00625
Re16 0.00197 0.00237 0.00044
Re17 0.00017 0.00019 -0.00120
Re18 -0.00057 0.00098 0.00282
Re19 0.00217 0.00040 0.00182
Re20 -0.00293 0.00041 -0.00020
Re21 -0.00173 0.00047 0.00059
Re22 0.09153 -0.24666 0.00185
Re23 -0.00609 0.01400 0.00094
Re24 0.00505 -0.00014 0.00159
Re25 -0.00701 0.00993 -0.00124
Re26 0.00770 0.00018 0.00104
Re27 0.00318 0.00151 -0.00045
Re28 0.00164 0.00146 -0.00200
Re29 0.00035 -0.00209 0.00027
Re30 -0.00116 0.00159 -0.00291
Re31 0.00241 -0.00004 0.00138
Re32 -0.00016 0.00176 0.00199
Re33 -0.00435 -0.00223 0.00556
Re34 -0.01103 0.01151 -0.00254
Re35 -0.01507 0.01311 -0.00467
Re36 -0.02146 0.06532 0.03174
Re37 -0.00197 0.00860 -0.01706
Re38 0.00418 -0.00195 0.00200
Re39 0.00201 -0.00164 0.00129
Re40 0.00361 0.00439 -0.00676
Re41 0.00078 0.00008 -0.00168
Re42 -0.00137 0.00138 0.00065
Re43 -0.00054 0.00280 -0.00672
Re44 -0.00240 0.00271 -0.00181
Re45 -0.00348 -0.00173 -0.00333
Re46 0.00435 0.01591 -0.00081
Re47 0.01763 0.03028 -0.00006
Re48 -0.00772 -0.00522 -0.01229
Au1 -0.00084 -0.00075 0.00076
Au2 -0.00117 0.00025 0.00197
Au3 0.00517 0.00581 0.01469
Au4 -0.00035 -0.00030 -0.00034
Au5 -0.00120 -0.00028 -0.00057
Au6 -0.00296 0.00100 0.00021
Au7 0.00151 0.00183 -0.00112
Au8 -0.00070 0.00043 -0.00002

Re22 moved by 0.00662 -0.01346 0.00000; energy -668469.936478
Co1 0.00013 0.00107 -0.00031
Co2 -0.00013 0.00066 -0.00429
Co3 -0.00052 -0.00498 -0.00291
Co4 0.00670 -0.02673 0.00898
Co5 -0.00052 -0.00292 0.00122
Co6 0.00003 -0.00250 0.00256
Co7 0.00102 -0.00033 0.00148
Co8 -0.00075 0.00002 -0.00030
Re1 0.01860 -0.00310 0.00000
Re2 0.02148 -0.00997 0.03041
Re3 -0.00991 0.00864 0.00173
Re4 0.00002 0.00116 -0.00119
Re5 -0.00221 0.00237 -0.00053
Re6 0.00069 -0.00110 0.00178
Re7 -0.00022 0.00034 0.00104
Re8 0.00086 -0.00356 -0.00201
Re9 0.00117 -0.00055 0.00002
Re10 0.01322 -0.00845 0.00054
Re11 0.01251 -0.00363 -0.00340
Re12 -0.00646 0.00263 0.00149
Re13 0.00578 -0.00603 -0.00036
Re14 0.00372 -0.01206 -0.02501
Re15 -0.00978 0.00321 -0.00401
Re16 -0.00201 -0.00263 -0.00278
Re17 -0.00030 0.00080 -0.00079
Re18 0.00333 -0.00264 -0.00183
Re19 -0.00338 -0.00051 -0.00163
Re20 0.00376 0.00062 0.00208
Re21 0.00225 -0.00077 0.00050
Re22 -0.08977 0.24372 -0.00247
Re23 0.00482 -0.01591 -0.00272
Re24 -0.00379 0.00025 -0.00164
Re25 0.00725 -0.00919 -0.00007
Re26 -0.00788 0.00070 -0.00075
Re27 -0.00259 -0.00165 0.00165
Re28 -0.00161 0.00022 0.00051
Re29 -0.00021 0.00135 -0.00056
Re30 0.00020 -0.00122 0.00315
Re31 -0.00348 0.00041 -0.00284
Re32 0.00097 -0.00098 -0.00016
Re33 0.00320 -0.00059 -0.00424
Re34 0.01244 -0.00901 0.00135
Re35 0.01472 -0.01373 0.00323
Re36 0.02086 -0.06114 -0.02872
Re37 0.00151 -0.00763 0.01536
Re38 -0.00414 0.00089 -0.00006
Re39 -0.00132 0.00140 0.00002
Re40 -0.00435 -0.00411 0.00548
Re41 -0.00135 0.00161 0.00009
Re42 0.00189 -0.00222 0.00096
Re43 -0.00114 -0.00394 0.00796
Re44 0.00268 -0.00321 0.00323
Re45 0.00268 0.00132 0.00467
Re46 -0.00480 -0.01570 -0.00023
Re47 -0.01672 -0.02885 -0.00152
Re48 0.01044 0.00595 0.01160
Au1 0.00313 0.00098 0.00032
Au2 0.00603 -0.00079 -0.00206
Au3 -0.00458 -0.00527 -0.01403
Au4 -0.00030 -0.00014 -0.00058
Au5 -0.00113 0.00004 -0.00052
Au6 -0.00196 -0.00034 0.00001
Au7 0.00071 -0.00141 0.00150
Au8 -0.00148 -0.00084 -0.00042

Re22 moved by -0.00393 -0.00635 0.01301; energy -668469.936162
Co1 0.00003 0.00110 -0.00116
Co2 -0.01806 0.00064 0.00957
Co3 0.00410 0.00432 0.02319
Co4 0.00733 -0.01581 0.01034
Co5 -0.00118 0.00094 -0.00063
Co6 0.00044 -0.00001 0.00150
Co7 0.00150 0.00067 0.00153
Co8 -0.00109 0.00047 -0.00078
Re1 -0.00156 0.00210 -0.00183
Re2 0.02356 -0.01883 0.02157
Re3 0.00361 0.00162 -0.00085
Re4 0.00062 -0.00074 0.00066
Re5 -0.00170 0.00151 -0.00108
Re6 0.00151 -0.00087 0.00222
Re7 0.00011 -0.00070 -0.00045
Re8 0.00011 0.00048 0.00100
Re9 -0.00026 0.00003 0.00002
Re10 -0.00024 -0.00353 0.00088
Re11 0.00051 -0.00042 -0.00233
Re12 -0.00227 0.00101 0.00094
Re13 -0.00088 0.00088 0.00028
Re14 -0.02465 0.01021 0.01951
Re15 0.00069 0.00396 -0.00135
Re16 -0.00063 -0.00012 0.00451
Re17 -0.00134 -0.00040 0.00186
Re18 0.00072 0.00006 0.00204
Re19 -0.00124 -0.00070 0.00015
Re20 0.00242 -0.00055 0.00163
Re21 0.00039 0.00008 0.00043
Re22 0.07391 0.12714 -0.25943
Re23 -0.00817 -0.01119 -0.00319
Re24 0.00314 -0.00116 0.00059
Re25 0.00187 -0.00121 -0.00198
Re26 -0.00300 -0.00208 0.00025
Re27 0.00109 -0.00417 0.00430
Re28 -0.00144 0.00103 0.00069
Re29 0.00149 -0.00133 -0.00086
Re30 -0.00260 -0.00004 0.00422
Re31 -0.00090 0.00100 -0.00136
Re32 -0.00340 0.00039 0.00288
Re33 -0.00362 0.00295 0.00124
Re34 -0.00202 -0.00085 0.00153
Re35 0.00015 -0.00013 -0.00168
Re36 0.00475 -0.00246 0.00493
Re37 -0.01281 -0.01965 0.04831
Re38 0.00022 -0.00394 -0.00043
Re39 -0.00490 -0.00283 0.00384
Re40 -0.00905 -0.01431 0.02743
Re41 0.00135 0.00167 0.00431
Re42 0.00142 -0.00174 0.00433
Re43 -0.01297 -0.01697 0.03638
Re44 0.00164 -0.00503 0.00327
Re45 0.00435 -0.00023 0.00173
Re46 -0.00656 -0.01250 0.00294
Re47 -0.01653 -0.02463 -0.00441
Re48 -0.00399 0.00246 0.00507
Au1 0.00272 0.00005 -0.00002
Au2 0.00347 -0.00070 -0.00040
Au3 0.00601 0.00811 0.02063
Au4 -0.00072 -0.00001 -0.00036
Au5 -0.00195 -0.00100 -0.00041
Au6 -0.00278 0.00009 0.00031
Au7 -0.00106 -0.00270 0.00168
Au8 -0.00164 -0.00143 0.00028

Re22 moved by 0.00393 0.00635 -0.01301; energy -668469.936134
Co1 0.00006 0.00100 -0.00059
Co2 0.01611 0.00146 -0.01215
Co3 -0.00277 -0.00544 -0.01946
Co4 -0.00806 0.01729 -0.01368
Co5 0.00110 -0.00311 0.00241
Co6 0.00101 -0.00201 0.00101
Co7 0.00011 -0.00101 0.00141
Co8 -0.00055 -0.00020 -0.00216
Re1 0.00262 -0.00251 0.00148
Re2 -0.02448 0.01870 -0.02187
Re3 -0.00375 -0.00325 0.00237
Re4 -0.00133 0.00141 -0.00201
Re5 0.00120 -0.00037 0.00066
Re6 -0.00176 0.00010 -0.00094
Re7 -0.00196 0.00113 -0.00067
Re8 0.00017 0.00013 0.00016
Re9 -0.00037 -0.00108 0.00122
Re10 0.00090 0.00447 -0.00205
Re11 -0.00140 -0.00036 0.00047
Re12 0.00318 -0.00140 0.00052
Re13 -0.00188 0.00081 -0.00144
Re14 0.02636 -0.01262 -0.01868
Re15 -0.00066 -0.00388 0.00361
Re16 0.00060 -0.00017 -0.00683
Re17 0.00125 0.00149 -0.00406
Re18 0.00212 -0.00179 -0.00101
Re19 -0.00010 0.00040 -0.00004
Re20 -0.00145 0.00152 0.00018
Re21 0.00014 -0.00038 0.00066
Re22 -0.07362 -0.12796 0.26210
Re23 0.00691 0.00964 0.00118
Re24 -0.00182 0.00130 -0.00070
Re25 -0.00171 0.00201 0.00055
Re26 0.00291 0.00290 0.00013
Re27 -0.00058 0.00401 -0.00312
Re28 0.00147 0.00066 -0.00217
Re29 -0.00128 0.00051 0.00057
Re30 0.00154 0.00042 -0.00387
Re31 -0.00022 -0.00064 -0.00004
Re32 0.00402 0.00037 -0.00095
Re33 0.00232 -0.00548 -0.00003
Re34 0.00307 0.00355 -0.00278
Re35 -0.00039 -0.00054 0.00058
Re36 -0.00292 0.00188 -0.00383
Re37 0.01386 0.02298 -0.05543
Re38 -0.00011 0.00295 0.00238
Re39 0.00609 0.00259 -0.00271
Re40 0.00820 0.01435 -0.02798
Re41 -0.00179 0.00010 -0.00533
Re42 -0.00093 0.00084 -0.00272
Re43 0.01027 0.01437 -0.03241
Re44 -0.00134 0.00445 -0.00177
Re45 -0.00497 -0.00031 -0.00040
Re46 0.00598 0.01257 -0.00404
Re47 0.01718 0.02648 0.00315
Re48 0.00568 -0.00159 -0.00606
Au1 -0.00044 0.00016 0.00110
Au2 0.00157 0.00011 0.00017
Au3 -0.00564 -0.00808 -0.02047
Au4 0.00006 -0.00044 -0.00054
Au5 -0.00050 0.00076 -0.00077
Au6 -0.00212 0.00053 -0.00016
Au7 0.00336 0.00327 -0.00130
Au8 -0.00050 0.00096 -0.00084

Re26 moved by 0.01500 0.00000 0.00000; energy -668469.936541
Co1 0.00465 0.00390 -0.00544
Co2 -0.00011 0.00182 -0.00076
Co3 0.00048 -0.00100 0.00201
Co4 0.00061 0.00270 -0.00067
Co5 0.02649 0.00158 0.00639
Co6 0.00201 -0.00156 0.00123
Co7 0.00158 -0.00006 0.00207
Co8 -0.00186 -0.00175 -0.00236
Re1 0.00442 -0.02051 0.01803
Re2 0.01326 0.01031 0.00127
Re3 0.01789 0.02880 -0.00084
Re4 0.00073 -0.00235 0.00024
Re5 0.00121 -0.00139 -0.00093
Re6 -0.00069 0.00240 0.00043
Re7 0.00142 -0.00015 -0.00245
Re8 0.00149 0.00374 -0.00074
Re9 -0.00055 0.00015 0.00020
Re10 -0.00372 0.00284 -0.00159
Re11 -0.00297 0.00282 -0.00234
Re12 0.00779 -0.00335 0.00915
Re13 0.05653 0.00732 -0.02742
Re14 0.01591 -0.00782 0.00146
Re15 0.01776 -0.00747 0.00581
Re16 0.00381 0.00064 -0.00323
Re17 0.00177 -0.00030 -0.00093
Re18 0.00026 -0.00184 0.00300
Re19 -0.00004 -0.00077 0.00090
Re20 -0.00064 -0.00014 0.00055
Re21 -0.00125 0.00073 0.00015
Re22 -0.00292 0.00726 -0.00165
Re23 -0.00057 0.00207 0.00165
Re24 0.01453 -0.00187 -0.00027
Re25 -0.00172 0.00375 -0.00083
Re26 -0.25391 0.00054 0.02212
Re27 0.01400 -0.00121 0.00150
Re28 0.00291 -0.00030 0.00145
Re29 0.00005 -0.00346 0.00534
Re30 0.00388 0.00190 0.00244
Re31 0.00252 -0.00105 -0.00107
Re32 0.00225 0.00758 0.00718
Re33 -0.00181 -0.00200 0.00075
Re34 0.01555 0.00393 -0.02894
Re35 -0.00630 0.00790 -0.00608
Re36 0.00955 -0.00475 0.00051
Re37 -0.00669 0.00473 -0.00042
Re38 0.01438 -0.00626 0.00319
Re39 0.00918 -0.01019 -0.00329
Re40 0.00092 0.00018 -0.00263
Re41 0.00071 -0.00118 -0.00646
Re42 -0.00112 0.00171 -0.00029
Re43 0.00126 -0.00069 0.00369
Re44 -0.00047 0.00166 0.00116
Re45 -0.00259 -0.00099 0.00122
Re46 0.00800 -0.00719 0.01974
Re47 -0.01300 0.00549 -0.00006
Re48 0.01092 -0.01417 -0.00070
Au1 0.00195 0.00038 0.00160
Au2 0.00253 -0.00080 0.00016
Au3 0.00156 0.00052 0.00028
Au4 0.00084 -0.00250 -0.00218
Au5 -0.00085 0.00012 -0.00008
Au6 0.00068 0.00831 -0.01743
Au7 0.00584 -0.01807 -0.00587
Au8 -0.00026 -0.00058 0.00108

Re26 moved by -0.01500 0.00000 0.00000; energy -668469.936460
Co1 -0.00462 -0.00178 0.00374
Co2 -0.00143 0.00033 -0.00184
Co3 0.00048 -0.00073 0.00125
Co4 -0.00138 -0.00099 -0.00267
Co5 -0.02844 -0.00377 -0.00516
Co6 -0.00054 -0.00064 0.00130
Co7 0.00005 -0.00017 0.00090
Co8 0.00014 0.00196 -0.00066
Re1 -0.00421 0.02150 -0.01876
Re2 -0.01283 -0.01135 -0.00082
Re3 -0.01731 -0.02897 0.00240
Re4 -0.00147 0.00297 -0.00157
Re5 -0.00166 0.00245 0.00049
Re6 0.00054 -0.00310 0.00085
Re7 -0.00319 0.00063 0.00134
Re8 -0.00120 -0.00320 0.00197
Re9 -0.00005 -0.00126 0.00095
Re10 0.00424 -0.00183 0.00036
Re11 0.00213 -0.00352 0.00047
Re12 -0.00650 0.00298 -0.00750
Re13 -0.05451 -0.00565 0.02479
Re14 -0.01564 0.00625 0.00008
Re15 -0.01770 0.00762 -0.00339
Re16 -0.00365 -0.00076 0.00087
Re17 -0.00189 0.00132 -0.00102
Re18 0.00238 0.00023 -0.00199
Re19 -0.00135 0.00056 -0.00077
Re20 0.00157 0.00108 0.00130
Re21 0.00172 -0.00100 0.00091
Re22 0.00389 -0.00675 0.00037
Re23 0.00006 -0.00300 -0.00329
Re24 -0.01309 0.00207 0.00010
Re25 0.00169 -0.00300 -0.00054
Re26 0.25137 -0.00092 -0.02175
Re27 -0.01370 -0.00025 -0.00034
Re28 -0.00298 0.00192 -0.00295
Re29 0.00019 0.00274 -0.00573
Re30 -0.00501 -0.00178 -0.00234
Re31 -0.00356 0.00149 -0.00045
Re32 -0.00139 -0.00686 -0.00536
Re33 0.00067 -0.00073 0.00047
Re34 -0.01616 -0.00020 0.02927
Re35 0.00585 -0.00840 0.00500
Re36 -0.00777 0.00412 0.00070
Re37 0.00629 -0.00383 -0.00116
Re38 -0.01404 0.00506 -0.00121
Re39 -0.00833 0.00983 0.00442
Re40 -0.00157 0.00012 0.00146
Re41 -0.00135 0.00285 0.00483
Re42 0.00162 -0.00264 0.00183
Re43 -0.00276 -0.00023 -0.00265
Re44 0.00073 -0.00192 0.00028
Re45 0.00171 0.00050 0.00007
Re46 -0.00726 0.00676 -0.01953
Re47 0.01275 -0.00524 -0.00126
Re48 -0.00957 0.01525 -0.00031
Au1 0.00041 -0.00015 -0.00057
Au2 0.00243 0.00024 -0.00032
Au3 -0.00085 0.00000 0.00054
Au4 -0.00146 0.00196 0.00121
Au5 -0.00149 -0.00042 -0.00097
Au6 -0.00547 -0.00772 0.01775
Au7 -0.00368 0.01781 0.00605
Au8 -0.00187 0.00021 -0.00141

Re26 moved by -0.00662 0.01346 0.00000; energy -668469.936064
Co1 -0.00023 0.00582 -0.00505
Co2 -0.00069 0.00211 -0.00065
Co3 0.00002 -0.00052 0.00194
Co4 -0.00212 -0.00110 -0.00252
Co5 -0.00553 -0.00020 -0.00254
Co6 -0.00023 -0.00024 0.00229
Co7 -0.00024 0.00037 0.00107
Co8 0.00050 0.00109 -0.00066
Re1 -0.02955 0.07871 -0.03658
Re2 0.00505 0.01673 0.00092
Re3 0.02196 0.03259 0.00162
Re4 -0.00051 0.00512 -0.00313
Re5 -0.00231 0.00195 0.00099
Re6 0.00265 0.00045 0.00020
Re7 -0.00133 -0.00060 0.00024
Re8 0.00173 0.00195 -0.00105
Re9 -0.00007 -0.00166 0.00014
Re10 0.00772 0.00033 -0.00142
Re11 0.00280 0.00194 0.00186
Re12 -0.00328 0.00756 0.01114
Re13 -0.00662 -0.00224 0.01405
Re14 -0.01346 0.00968 0.00248
Re15 -0.01437 0.00321 -0.00321
Re16 -0.00327 0.00027 -0.00069
Re17 -0.00222 0.00118 -0.00099
Re18 0.00399 -0.00017 -0.00095
Re19 -0.00262 0.00196 -0.00151
Re20 0.00227 0.00050 0.00170
Re21 0.00069 -0.00148 0.00051
Re22 0.00444 -0.00192 -0.00157
Re23 0.00173 -0.00109 -0.00264
Re24 -0.01795 0.00160 0.00062
Re25 0.00787 -0.00188 -0.00040
Re26 0.11174 -0.29477 -0.00228
Re27 -0.00969 0.01031 0.00255
Re28 -0.00032 0.00254 -0.00227
Re29 -0.00266 -0.00238 -0.00552
Re30 -0.00208 0.00465 0.00147
Re31 -0.00202 0.00158 0.00190
Re32 0.00565 0.00495 0.00797
Re33 0.00049 -0.00243 0.00101
Re34 -0.02059 0.01400 0.03006
Re35 0.01046 -0.00985 0.00059
Re36 -0.00541 0.00648 0.00030
Re37 0.00627 0.00089 -0.00194
Re38 -0.01478 0.00804 -0.00119
Re39 -0.01448 0.01304 0.00696
Re40 -0.00185 0.00263 0.00323
Re41 -0.00393 -0.00097 0.00579
Re42 0.00190 -0.00169 0.00131
Re43 -0.00285 0.00130 0.00003
Re44 -0.00005 -0.00100 0.00064
Re45 0.00127 -0.00128 -0.00101
Re46 0.00723 0.01285 -0.01807
Re47 0.00993 -0.00289 -0.00573
Re48 -0.00863 0.01167 0.00056
Au1 0.00030 0.00131 -0.00012
Au2 0.00232 0.00031 0.00002
Au3 -0.00047 0.00036 0.00157
Au4 -0.00021 0.00007 0.00083
Au5 -0.00107 -0.00029 -0.00036
Au6 0.00335 0.00763 -0.01759
Au7 -0.02191 0.05028 0.01567
Au8 -0.00475 0.00062 -0.00255

Re26 moved by 0.00662 -0.01346 0.00000; energy -668469.936023
Co1 0.00033 -0.00380 0.00335
Co2 -0.00084 0.00005 -0.00194
Co3 0.00090 -0.00119 0.00134
Co4 0.00127 0.00282 -0.00079
Co5 0.00519 -0.00177 0.00427
Co6 0.00175 -0.00193 0.00030
Co7 0.00187 -0.00067 0.00184
Co8 -0.00223 -0.00081 -0.00237
Re1 0.02787 -0.07382 0.03399
Re2 -0.00464 -0.01786 -0.00050
Re3 -0.02073 -0.03323 -0.00007
Re4 -0.00024 -0.00434 0.00172
Re5 0.00187 -0.00089 -0.00139
Re6 -0.00278 -0.00118 0.00109
Re7 -0.00043 0.00100 -0.00148
Re8 -0.00147 -0.00141 0.00231
Re9 -0.00052 0.00055 0.00100
Re10 -0.00719 0.00083 0.00025
Re11 -0.00374 -0.00227 -0.00348
Re12 0.00441 -0.00796 -0.00949
Re13 0.00500 0.00360 -0.01535
Re14 0.01377 -0.01113 -0.00081
Re15 0.01428 -0.00305 0.00546
Re16 0.00333 -0.00042 -0.00158
Re17 0.00209 -0.00018 -0.00100
Re18 -0.00125 -0.00153 0.00202
Re19 0.00132 -0.00216 0.00172
Re20 -0.00136 0.00053 0.00014
Re21 -0.00020 0.00121 0.00060
Re22 -0.00356 0.00232 0.00023
Re23 -0.00264 0.00011 0.00082
Re24 0.01953 -0.00144 -0.00081
Re25 -0.00776 0.00276 -0.00097
Re26 -0.11238 0.29442 0.00354
Re27 0.01031 -0.01183 -0.00134
Re28 0.00033 -0.00088 0.00078
Re29 0.00285 0.00152 0.00507
Re30 0.00122 -0.00461 -0.00114
Re31 0.00100 -0.00119 -0.00334
Re32 -0.00490 -0.00417 -0.00620
Re33 -0.00169 -0.00029 0.00021
Re34 0.02003 -0.01059 -0.02958
Re35 -0.01085 0.00925 -0.00168
Re36 0.00716 -0.00708 0.00090
Re37 -0.00671 -0.00027 0.00031
Re38 0.01523 -0.00931 0.00311
Re39 0.01511 -0.01320 -0.00562
Re40 0.00124 -0.00246 -0.00445
Re41 0.00336 0.00278 -0.00736
Re42 -0.00137 0.00073 0.00023
Re43 0.00139 -0.00222 0.00092
Re44 0.00023 0.00071 0.00081
Re45 -0.00216 0.00076 0.00226
Re46 -0.00656 -0.01335 0.01814
Re47 -0.01011 0.00318 0.00445
Re48 0.01004 -0.01064 -0.00159
Au1 0.00207 -0.00092 0.00109
Au2 0.00261 -0.00085 -0.00020
Au3 0.00105 0.00014 -0.00067
Au4 -0.00046 -0.00052 -0.00168
Au5 -0.00130 0.00001 -0.00069
Au6 -0.00839 -0.00695 0.01798
Au7 0.02598 -0.05397 -0.01672
Au8 0.00246 -0.00097 0.00206

Re26 moved by -0.00393 -0.00635 0.01301; energy -668469.936141
Co1 -0.00710 -0.01222 0.02519
Co2 -0.00061 0.00130 -0.00212
Co3 0.00099 -0.00134 0.00053
Co4 -0.00192 0.00085 -0.00329
Co5 -0.00269 -0.00440 0.00903
Co6 0.00061 -0.00123 0.00029
Co7 0.00089 -0.00002 0.00061
Co8 -0.00056 -0.00058 -0.00299
Re1 0.01725 -0.04629 0.02027
Re2 -0.00780 -0.01390 0.00117
Re3 -0.01888 -0.03061 -0.00127
Re4 -0.00022 -0.00253 0.00186
Re5 0.00011 0.00077 -0.00013
Re6 -0.00116 -0.00191 0.00192
Re7 -0.00394 0.00108 0.00257
Re8 -0.00305 -0.00435 0.00890
Re9 -0.00043 0.00016 0.00570
Re10 -0.00056 -0.00003 0.00036
Re11 -0.00092 -0.00009 0.00272
Re12 0.00522 0.00832 0.01223
Re13 -0.03796 -0.00156 0.01579
Re14 -0.00027 -0.00062 0.00003
Re15 -0.00443 0.00382 -0.00182
Re16 -0.00129 -0.00083 0.00102
Re17 0.00052 0.00060 -0.00038
Re18 0.00013 -0.00093 0.00029
Re19 0.00117 -0.00251 0.00213
Re20 0.00096 0.00078 0.00159
Re21 0.00076 0.00036 0.00034
Re22 0.00008 -0.00120 0.00064
Re23 0.00014 -0.00068 0.00258
Re24 0.00800 -0.00161 -0.00162
Re25 -0.00221 -0.00154 -0.00046
Re26 0.08506 0.14554 -0.24535
Re27 -0.00191 -0.00459 0.00206
Re28 0.00057 0.00085 0.00005
Re29 0.00611 -0.00074 0.00280
Re30 0.00339 0.00834 0.01224
Re31 -0.00058 0.00069 -0.00035
Re32 0.00329 0.00419 0.01621
Re33 -0.00100 -0.00177 0.00471
Re34 -0.01753 0.00683 0.02238
Re35 -0.00753 -0.00011 0.00027
Re36 -0.00111 -0.00368 0.00199
Re37 -0.00197 -0.00216 -0.00037
Re38 0.00031 -0.00145 0.00216
Re39 0.00822 -0.00537 -0.00251
Re40 -0.00042 0.00025 -0.00004
Re41 -0.00255 0.00427 0.00129
Re42 -0.00069 -0.00041 0.00060
Re43 -0.00069 -0.00030 0.00123
Re44 -0.00030 0.00024 0.00138
Re45 -0.00009 0.00106 0.00070
Re46 0.00621 -0.01148 0.01465
Re47 0.00277 -0.00518 0.00114
Re48 -0.00403 0.00612 -0.00234
Au1 0.00127 -0.00050 0.00070
Au2 0.00199 -0.00038 -0.00008
Au3 0.00007 -0.00003 0.00027
Au4 -0.00095 0.00073 0.00023
Au5 -0.00161 -0.00076 -0.00033
Au6 -0.01922 -0.02783 0.05951
Au7 0.00137 0.00109 0.00006
Au8 0.00073 -0.00053 0.00108

Re26 moved by 0.00393 0.00635 -0.01301; energy -668469.936223
Co1 0.00785 0.01532 -0.02867
Co2 -0.00090 0.00088 -0.00045
Co3 -0.00011 -0.00037 0.00274
Co4 0.00103 0.00089 0.00001
Co5 0.00253 0.00221 -0.00723
Co6 0.00090 -0.00091 0.00234
Co7 0.00079 -0.00024 0.00237
Co8 -0.00111 0.00084 0.00003
Re1 -0.01694 0.04725 -0.02071
Re2 0.00814 0.01268 -0.00057
Re3 0.01949 0.02994 0.00287
Re4 -0.00058 0.00331 -0.00331
Re5 -0.00054 0.00034 -0.00027
Re6 0.00104 0.00119 -0.00075
Re7 0.00205 -0.00057 -0.00365
Re8 0.00338 0.00495 -0.00768
Re9 -0.00016 -0.00127 -0.00429
Re10 0.00121 0.00113 -0.00159
Re11 0.00007 -0.00072 -0.00469
Re12 -0.00394 -0.00835 -0.00975
Re13 0.03638 0.00322 -0.01702
Re14 0.00090 -0.00106 0.00160
Re15 0.00447 -0.00373 0.00414
Re16 0.00146 0.00071 -0.00342
Re17 -0.00061 0.00043 -0.00156
Re18 0.00267 -0.00074 0.00076
Re19 -0.00245 0.00224 -0.00190
Re20 -0.00009 0.00020 0.00023
Re21 -0.00026 -0.00062 0.00074
Re22 0.00088 0.00178 -0.00200
Re23 -0.00107 -0.00035 -0.00446
Re24 -0.00652 0.00177 0.00150
Re25 0.00241 0.00232 -0.00087
Re26 -0.08489 -0.14487 0.24107
Re27 0.00237 0.00337 -0.00073
Re28 -0.00058 0.00079 -0.00150
Re29 -0.00616 0.00001 -0.00312
Re30 -0.00467 -0.00856 -0.01275
Re31 -0.00048 -0.00036 -0.00108
Re32 -0.00245 -0.00342 -0.01444
Re33 -0.00008 -0.00087 -0.00378
Re34 0.01793 -0.00363 -0.02276
Re35 0.00694 -0.00037 -0.00150
Re36 0.00266 0.00282 -0.00060
Re37 0.00149 0.00308 -0.00120
Re38 -0.00033 0.00048 -0.00019
Re39 -0.00769 0.00517 0.00380
Re40 -0.00027 0.00000 -0.00107
Re41 0.00211 -0.00269 -0.00282
Re42 0.00115 -0.00043 0.00093
Re43 -0.00081 -0.00063 -0.00019
Re44 0.00055 -0.00059 0.00005
Re45 -0.00079 -0.00154 0.00058
Re46 -0.00615 0.01136 -0.01500
Re47 -0.00275 0.00533 -0.00259
Re48 0.00537 -0.00504 0.00137
Au1 0.00106 0.00082 0.00030
Au2 0.00297 -0.00018 -0.00011
Au3 0.00065 0.00053 0.00059
Au4 0.00030 -0.00124 -0.00114
Au5 -0.00071 0.00054 -0.00071
Au6 0.01301 0.02616 -0.05480
Au7 0.00082 -0.00089 0.00036
Au8 -0.00297 0.00015 -0.00151

Re33 moved by 0.01500 0.00000 0.00000; energy -668469.936536
Co1 0.00454 0.00574 0.00514
Co2 0.00189 0.00391 0.00444
Co3 0.02673 0.00117 -0.00582
Co4 0.00033 0.00162 -0.00227
Co5 0.00044 -0.00160 0.00117
Co6 0.00217 -0.00112 0.00099
Co7 0.00158 0.00040 0.00067
Co8 0.00027 -0.00295 0.00012
Re1 0.00172 -0.00129 -0.00167
Re2 -0.00042 -0.00060 0.00023
Re3 0.00095 0.00220 0.00166
Re4 -0.01355 0.00527 -0.00276
Re5 -0.00413 0.00760 0.00222
Re6 0.00834 -0.00447 0.00160
Re7 -0.00716 0.00364 -0.00246
Re8 0.01678 0.00495 -0.00269
Re9 0.01162 0.01105 0.00137
Re10 0.00171 -0.00156 0.00450
Re11 0.00280 0.00006 0.00145
Re12 -0.00020 0.00233 0.00284
Re13 0.00101 -0.00017 0.00255
Re14 -0.00208 0.00025 0.00097
Re15 -0.00115 0.00214 -0.00020
Re16 -0.00552 0.00925 0.00393
Re17 -0.00475 0.00301 -0.00048
Re18 0.01543 -0.00288 -0.00078
Re19 -0.00322 0.00295 0.00124
Re20 0.01819 -0.00474 -0.00173
Re21 0.01414 -0.00326 -0.00111
Re22 0.00067 -0.00389 -0.00603
Re23 0.00111 -0.00248 -0.00199
Re24 -0.00059 0.00215 0.00282
Re25 0.00114 -0.00002 -0.00352
Re26 -0.00134 0.00102 -0.00049
Re27 0.00198 0.00588 -0.00662
Re28 0.00404 0.00420 -0.00364
Re29 0.01509 -0.01470 -0.02232
Re30 0.00330 0.00349 -0.01237
Re31 0.03464 0.00681 0.01580
Re32 0.01718 0.02375 0.00072
Re33 -0.25428 0.01002 -0.00393
Re34 0.00216 0.00066 -0.00037
Re35 0.00164 -0.00120 0.00135
Re36 0.00408 0.00517 -0.00379
Re37 0.00221 -0.00080 -0.00057
Re38 -0.00230 -0.00061 -0.00040
Re39 -0.00040 -0.00006 0.00116
Re40 -0.00258 0.00141 -0.00178
Re41 0.03409 -0.00889 0.04020
Re42 0.01291 -0.01804 0.00215
Re43 0.00164 -0.01852 -0.01608
Re44 0.00847 -0.01191 0.00454
Re45 0.01312 -0.00678 -0.00142
Re46 0.00148 -0.00079 -0.00046
Re47 0.00345 -0.00148 -0.00172
Re48 0.00027 -0.00108 -0.00287
Au1 0.00109 0.00026 0.00038
Au2 0.00748 -0.01713 0.00689
Au3 0.00009 0.00019 0.00081
Au4 0.00125 0.00019 0.00042
Au5 0.00004 0.00070 -0.00179
Au6 -0.00270 0.00073 0.00020
Au7 0.00219 0.00039 0.00013
Au8 -0.00109 -0.00152 -0.00056

Re33 moved by -0.01500 0.00000 0.00000; energy -668469.936446
Co1 -0.00445 -0.00364 -0.00683
Co2 -0.00337 -0.00179 -0.00694
Co3 -0.02400 -0.00290 0.00848
Co4 -0.00137 0.00016 -0.00089
Co5 -0.00048 -0.00054 0.00061
Co6 -0.00058 -0.00106 0.00155
Co7 0.00008 -0.00059 0.00228
Co8 -0.00193 0.00325 -0.00310
Re1 -0.00059 0.00090 0.00140
Re2 0.00079 -0.00045 0.00024
Re3 -0.00096 -0.00380 -0.00015
Re4 0.01277 -0.00467 0.00151
Re5 0.00367 -0.00648 -0.00262
Re6 -0.00850 0.00379 -0.00028
Re7 0.00531 -0.00313 0.00123
Re8 -0.01607 -0.00348 0.00365
Re9 -0.01216 -0.01207 -0.00017
Re10 -0.00105 0.00263 -0.00574
Re11 -0.00368 -0.00090 -0.00342
Re12 0.00120 -0.00276 -0.00143
Re13 -0.00376 0.00182 -0.00352
Re14 0.00261 -0.00193 0.00058
Re15 0.00104 -0.00201 0.00248
Re16 0.00587 -0.00952 -0.00608
Re17 0.00465 -0.00192 -0.00149
Re18 -0.01276 0.00125 0.00187
Re19 0.00207 -0.00314 -0.00117
Re20 -0.01746 0.00586 0.00379
Re21 -0.01383 0.00315 0.00219
Re22 0.00017 0.00427 0.00466
Re23 -0.00204 0.00155 0.00012
Re24 0.00181 -0.00186 -0.00297
Re25 -0.00095 0.00077 0.00223
Re26 0.00114 -0.00020 0.00073
Re27 -0.00125 -0.00645 0.00803
Re28 -0.00427 -0.00266 0.00224
Re29 -0.01661 0.01498 0.02352
Re30 -0.00449 -0.00321 0.01297
Re31 -0.03950 -0.00643 -0.01853
Re32 -0.01705 -0.02441 0.00122
Re33 0.25409 -0.01154 0.00420
Re34 -0.00097 0.00202 -0.00085
Re35 -0.00197 0.00054 -0.00252
Re36 -0.00221 -0.00536 0.00472
Re37 -0.00263 0.00161 -0.00103
Re38 0.00241 -0.00040 0.00231
Re39 0.00106 -0.00014 0.00002
Re40 0.00184 -0.00112 0.00058
Re41 -0.03242 0.00907 -0.03988
Re42 -0.01233 0.01703 -0.00054
Re43 -0.00236 0.01636 0.01670
Re44 -0.00828 0.01167 -0.00321
Re45 -0.01376 0.00616 0.00265
Re46 -0.00192 0.00105 -0.00062
Re47 -0.00353 0.00184 0.00026
Re48 0.00136 0.00190 0.00178
Au1 0.00121 -0.00001 0.00066
Au2 -0.00248 0.01719 -0.00731
Au3 0.00055 0.00028 0.00011
Au4 -0.00197 -0.00062 -0.00135
Au5 -0.00236 -0.00097 0.00076
Au6 -0.00223 -0.00009 -0.00006
Au7 0.00002 -0.00005 0.00030
Au8 -0.00111 0.00120 0.00010

Re33 moved by -0.00662 0.01346 0.00000; energy -668469.936037
Co1 0.00244 0.00668 0.00537
Co2 -0.00030 0.00473 0.00366
Co3 -0.00201 0.00072 0.00512
Co4 -0.00448 0.00078 -0.00001
Co5 -0.00092 0.00020 0.00161
Co6 -0.00040 -0.00067 0.00082
Co7 -0.00009 0.00032 0.00191
Co8 0.00014 0.00103 -0.00205
Re1 -0.00156 0.00160 0.00208
Re2 0.00115 -0.00060 -0.00016
Re3 0.00169 0.00040 0.00268
Re4 0.01041 -0.00158 0.00557
Re5 0.00400 -0.00249 -0.00046
Re6 -0.00680 0.00551 0.00119
Re7 0.00412 0.00037 0.00061
Re8 -0.00440 0.01630 -0.00206
Re9 0.00466 0.01525 0.00315
Re10 -0.00376 -0.00151 -0.00709
Re11 -0.00372 0.00049 -0.00194
Re12 0.00379 0.00068 0.00369
Re13 -0.00268 0.00148 -0.00302
Re14 0.00116 -0.00259 0.00058
Re15 0.00004 -0.00062 0.00169
Re16 0.01100 -0.00969 -0.00160
Re17 0.00789 -0.00035 0.00027
Re18 -0.01926 0.00087 0.00163
Re19 0.00576 -0.00315 -0.00149
Re20 -0.01414 0.00260 0.00361
Re21 -0.01390 0.00707 0.00144
Re22 -0.00242 -0.00010 0.00415
Re23 -0.00050 0.00280 0.00178
Re24 0.00098 -0.00082 -0.00075
Re25 -0.00135 0.00218 -0.00086
Re26 -0.00011 -0.00122 -0.00091
Re27 0.00487 0.00339 -0.00883
Re28 0.00001 -0.00017 -0.00023
Re29 -0.00586 0.01978 0.02302
Re30 0.00394 0.00982 -0.01480
Re31 -0.00277 -0.00305 -0.01302
Re32 0.01613 0.02984 -0.00364
Re33 0.12149 -0.29347 0.03516
Re34 -0.00073 0.00266 -0.00137
Re35 -0.00231 0.00267 -0.00345
Re36 0.00213 0.00366 -0.00138
Re37 -0.00139 0.00204 -0.00346
Re38 0.00239 -0.00228 0.00233
Re39 0.00240 -0.00001 -0.00007
Re40 0.00185 0.00653 -0.00091
Re41 -0.03609 0.01876 -0.03870
Re42 -0.00915 0.01090 -0.00179
Re43 -0.01982 0.05816 0.02559
Re44 -0.01240 0.01445 -0.00526
Re45 -0.01167 0.01013 0.00136
Re46 -0.00200 0.00120 -0.00117
Re47 -0.00112 0.00161 -0.00038
Re48 0.00330 0.00024 0.00231
Au1 0.00120 -0.00007 0.00055
Au2 -0.02399 0.05569 -0.01936
Au3 0.00019 0.00037 -0.00003
Au4 -0.00326 -0.00084 -0.00094
Au5 -0.00104 0.00150 -0.00201
Au6 -0.00218 -0.00031 0.00021
Au7 0.00031 0.00003 -0.00042
Au8 -0.00086 0.00014 0.00047

Re33 moved by 0.00662 -0.01346 0.00000; energy -668469.936021
Co1 -0.00233 -0.00448 -0.00692
Co2 -0.00125 -0.00263 -0.00623
Co3 0.00329 -0.00252 -0.00190
Co4 0.00357 0.00100 -0.00327
Co5 0.00090 -0.00227 0.00014
Co6 0.00204 -0.00147 0.00174
Co7 0.00173 -0.00056 0.00101
Co8 -0.00176 -0.00084 -0.00085
Re1 0.00256 -0.00201 -0.00228
Re2 -0.00067 -0.00045 0.00063
Re3 -0.00169 -0.00202 -0.00117
Re4 -0.01128 0.00223 -0.00682
Re5 -0.00430 0.00364 0.00002
Re6 0.00664 -0.00618 0.00005
Re7 -0.00591 0.00032 -0.00190
Re8 0.00487 -0.01498 0.00311
Re9 -0.00520 -0.01618 -0.00190
Re10 0.00427 0.00243 0.00589
Re11 0.00294 -0.00128 0.00005
Re12 -0.00281 -0.00109 -0.00228
Re13 -0.00013 0.00027 0.00198
Re14 -0.00060 0.00090 0.00095
Re15 -0.00003 0.00080 0.00063
Re16 -0.01085 0.00941 -0.00062
Re17 -0.00788 0.00130 -0.00222
Re18 0.02177 -0.00246 -0.00058
Re19 -0.00697 0.00286 0.00159
Re20 0.01494 -0.00153 -0.00178
Re21 0.01402 -0.00706 -0.00031
Re22 0.00330 0.00064 -0.00550
Re23 -0.00047 -0.00387 -0.00374
Re24 0.00022 0.00111 0.00056
Re25 0.00145 -0.00139 -0.00051
Re26 -0.00006 0.00201 0.00115
Re27 -0.00405 -0.00400 0.01015
Re28 0.00013 0.00183 -0.00132
Re29 0.00441 -0.01973 -0.02205
Re30 -0.00512 -0.00940 0.01532
Re31 0.00084 0.00360 0.01134
Re32 -0.01659 -0.03018 0.00552
Re33 -0.12205 0.29101 -0.03387
Re34 0.00187 0.00009 0.00014
Re35 0.00194 -0.00316 0.00223
Re36 -0.00044 -0.00384 0.00259
Re37 0.00088 -0.00118 0.00193
Re38 -0.00225 0.00126 -0.00038
Re39 -0.00169 -0.00028 0.00123
Re40 -0.00252 -0.00671 -0.00005
Re41 0.03800 -0.01809 0.03923
Re42 0.00962 -0.01180 0.00340
Re43 0.02054 -0.06345 -0.02661
Re44 0.01277 -0.01491 0.00687
Re45 0.01094 -0.01080 -0.00006
Re46 0.00149 -0.00092 0.00008
Re47 0.00091 -0.00130 -0.00103
Re48 -0.00176 0.00065 -0.00331
Au1 0.00113 0.00031 0.00051
Au2 0.02698 -0.05206 0.01758
Au3 0.00047 0.00007 0.00092
Au4 0.00265 0.00038 0.00004
Au5 -0.00129 -0.00179 0.00098
Au6 -0.00271 0.00091 -0.00007
Au7 0.00189 0.00032 0.00090
Au8 -0.00130 -0.00050 -0.00092

Re33 moved by -0.00393 -0.00635 0.01301; energy -668469.936046
Co1 0.00134 0.00262 0.00855
Co2 0.00315 0.00714 0.01781
Co3 -0.01819 -0.00082 0.01175
Co4 0.00037 0.00061 -0.00139
Co5 0.00008 -0.00225 0.00030
Co6 0.00091 -0.00105 0.00153
Co7 0.00082 -0.00062 0.00152
Co8 -0.00185 0.00074 -0.00142
Re1 0.00065 0.00062 0.00071
Re2 0.00053 0.00028 0.00474
Re3 -0.00011 -0.00143 0.00512
Re4 -0.00003 0.00293 -0.00348
Re5 -0.00112 -0.00278 -0.00075
Re6 0.00027 0.00013 0.00164
Re7 0.00138 -0.00090 -0.00054
Re8 -0.00460 -0.00781 0.00481
Re9 -0.00906 -0.01489 0.00139
Re10 0.00495 0.00091 0.00053
Re11 0.00114 -0.00161 -0.00039
Re12 -0.00065 -0.00145 -0.00114
Re13 -0.00079 0.00129 0.00069
Re14 0.00102 -0.00079 -0.00026
Re15 0.00136 -0.00116 0.00257
Re16 0.00217 0.00186 -0.00332
Re17 -0.00316 -0.00101 -0.00165
Re18 -0.00080 0.00078 -0.00014
Re19 -0.00288 0.00139 0.00014
Re20 0.00302 0.00160 -0.00165
Re21 0.00119 -0.00301 0.00353
Re22 -0.00226 0.00499 0.00037
Re23 -0.00220 0.00058 -0.00058
Re24 0.00121 -0.00061 -0.00168
Re25 0.00039 -0.00097 0.00361
Re26 0.00062 0.00129 0.00553
Re27 -0.00781 -0.01212 0.02997
Re28 -0.00339 -0.00012 0.00223
Re29 -0.03090 0.01415 0.02328
Re30 -0.01759 -0.03136 0.05637
Re31 -0.00862 -0.00103 0.00716
Re32 -0.01541 -0.02567 0.00093
Re33 0.05867 0.16367 -0.25881
Re34 0.00065 0.00046 -0.00021
Re35 0.00052 -0.00309 0.00131
Re36 -0.00788 -0.01613 0.01805
Re37 -0.00112 -0.00058 0.00255
Re38 -0.00099 0.00048 -0.00066
Re39 -0.00104 0.00018 0.00131
Re40 -0.00003 -0.00648 0.00179
Re41 0.03700 -0.02565 0.03472
Re42 0.00329 -0.00295 0.00022
Re43 0.00285 -0.00651 0.00665
Re44 -0.00136 0.00320 0.00081
Re45 -0.00169 -0.00409 0.00240
Re46 -0.00052 0.00005 -0.00029
Re47 -0.00365 0.00013 0.00102
Re48 0.00012 0.00151 -0.00095
Au1 0.00102 0.00032 0.00061
Au2 0.02109 -0.03416 0.01011
Au3 0.00081 0.00030 0.00074
Au4 0.00272 -0.00011 -0.00088
Au5 -0.00273 -0.00298 0.00142
Au6 -0.00224 0.00087 -0.00049
Au7 0.00100 -0.00024 0.00109
Au8 -0.00162 0.00136 -0.00086

Re33 moved by 0.00393 0.00635 -0.01301; energy -668469.936118
Co1 -0.00126 -0.00049 -0.00998
Co2 -0.00505 -0.00551 -0.02086
Co3 0.01963 -0.00086 -0.00854
Co4 -0.00142 0.00114 -0.00184
Co5 -0.00021 0.00027 0.00156
Co6 0.00062 -0.00112 0.00099
Co7 0.00081 0.00032 0.00140
Co8 0.00026 -0.00059 -0.00147
Re1 0.00032 -0.00103 -0.00095
Re2 -0.00014 -0.00142 -0.00475
Re3 0.00010 -0.00020 -0.00363
Re4 -0.00077 -0.00223 0.00214
Re5 0.00066 0.00384 0.00031
Re6 -0.00042 -0.00093 -0.00030
Re7 -0.00318 0.00150 -0.00067
Re8 0.00526 0.00904 -0.00366
Re9 0.00865 0.01413 -0.00008
Re10 -0.00458 0.00020 -0.00172
Re11 -0.00202 0.00085 -0.00144
Re12 0.00178 0.00123 0.00263
Re13 -0.00194 0.00034 -0.00172
Re14 -0.00052 -0.00087 0.00187
Re15 -0.00150 0.00130 -0.00029
Re16 -0.00203 -0.00201 0.00103
Re17 0.00302 0.00201 -0.00033
Re18 0.00356 -0.00241 0.00124
Re19 0.00167 -0.00162 0.00002
Re20 -0.00210 -0.00057 0.00346
Re21 -0.00061 0.00274 -0.00246
Re22 0.00326 -0.00474 -0.00166
Re23 0.00134 -0.00155 -0.00121
Re24 0.00002 0.00089 0.00148
Re25 -0.00022 0.00181 -0.00497
Re26 -0.00082 -0.00056 -0.00502
Re27 0.00871 0.01166 -0.02927
Re28 0.00307 0.00171 -0.00360
Re29 0.02963 -0.01396 -0.02291
Re30 0.01486 0.02945 -0.05028
Re31 0.00743 0.00149 -0.00868
Re32 0.01517 0.02471 0.00075
Re33 -0.05851 -0.16521 0.25632
Re34 0.00049 0.00229 -0.00101
Re35 -0.00085 0.00261 -0.00253
Re36 0.01066 0.01698 -0.01933
Re37 0.00072 0.00145 -0.00412
Re38 0.00119 -0.00155 0.00265
Re39 0.00173 -0.00050 -0.00016
Re40 -0.00054 0.00643 -0.00294
Re41 -0.03575 0.02630 -0.03538
Re42 -0.00274 0.00207 0.00142
Re43 -0.00418 0.00550 -0.00581
Re44 0.00159 -0.00348 0.00058
Re45 0.00073 0.00368 -0.00108
Re46 0.00009 0.00021 -0.00079
Re47 0.00358 0.00023 -0.00251
Re48 0.00142 -0.00057 -0.00015
Au1 0.00130 -0.00007 0.00041
Au2 -0.01687 0.03459 -0.01027
Au3 -0.00016 0.00016 0.00014
Au4 -0.00330 -0.00034 -0.00007
Au5 0.00031 0.00257 -0.00243
Au6 -0.00263 -0.00019 0.00061
Au7 0.00129 0.00057 -0.00050
Au8 -0.00059 -0.00166 0.00038

Re37 moved by 0.01500 0.00000 0.00000; energy -668469.936048
Co1 -0.00098 0.00124 -0.00069
Co2 0.00079 0.00075 -0.00144
Co3 0.00118 -0.00204 0.00166
Co4 0.00079 -0.00093 -0.00196
Co5 0.00014 -0.00033 0.00074
Co6 -0.00022 -0.00079 0.00120
Co7 0.00070 0.00026 0.00165
Co8 0.00081 0.00019 -0.00139
Re1 0.01447 -0.01027 0.00296
Re2 0.04631 0.01833 -0.00761
Re3 -0.00253 0.00530 0.00068
Re4 -0.00141 0.00209 -0.00116
Re5 -0.00154 0.00166 0.00016
Re6 0.00821 -0.00017 0.00318
Re7 -0.00162 0.00093 -0.00021
Re8 0.00166 -0.00128 0.00034
Re9 0.00212 -0.00061 0.00328
Re10 0.01461 -0.01573 -0.00747
Re11 0.01493 -0.01650 0.00602
Re12 -0.01061 0.00881 -0.00014
Re13 0.00623 0.00116 -0.00060
Re14 -0.00306 -0.01343 0.00390
Re15 -0.00690 0.00382 0.00305
Re16 -0.00080 0.00284 -0.00021
Re17 0.00397 0.00055 -0.00373
Re18 -0.00080 -0.00540 -0.00013
Re19 0.00172 0.00489 0.00750
Re20 0.00264 0.00076 0.00175
Re21 0.00082 -0.00151 -0.00061
Re22 0.00864 0.00215 -0.01257
Re23 0.00871 -0.00281 -0.00327
Re24 -0.00978 0.00883 0.00061
Re25 0.01416 -0.00921 -0.00440
Re26 -0.00652 0.00436 -0.00190
Re27 -0.00105 -0.01213 -0.00120
Re28 -0.00133 0.00173 0.00001
Re29 -0.00125 0.00075 -0.00108
Re30 -0.00315 -0.00401 0.00079
Re31 -0.00140 0.00174 -0.00103
Re32 0.00128 -0.00115 0.00194
Re33 0.00183 -0.00140 0.00025
Re34 0.01324 -0.00288 0.00460
Re35 0.01125 -0.00459 -0.00562
Re36 0.00066 0.00115 -0.00554
Re37 -0.31046 -0.03478 -0.00015
Re38 -0.00166 0.00577 0.00228
Re39 0.05391 0.01646 0.01116
Re40 0.00263 0.00007 0.00084
Re41 -0.00085 0.00331 -0.00200
Re42 0.00906 -0.00029 -0.00240
Re43 0.00132 0.00500 -0.00595
Re44 0.00177 -0.00004 -0.00190
Re45 0.00106 -0.00133 0.00196
Re46 0.00898 -0.00333 0.00084
Re47 0.00652 0.00495 0.01317
Re48 -0.00108 0.00155 0.00208
Au1 0.00318 0.00060 0.00009
Au2 0.00197 -0.00049 0.00033
Au3 0.02229 0.03655 0.00140
Au4 -0.00060 -0.00021 -0.00050
Au5 0.02632 -0.01709 0.02517
Au6 -0.00223 -0.00076 0.00023
Au7 0.02233 0.03650 -0.00037
Au8 0.02858 -0.01956 -0.02862

Re37 moved by -0.01500 0.00000 0.00000; energy -668469.936095
Co1 0.00108 0.00084 -0.00105
Co2 -0.00235 0.00136 -0.00124
Co3 -0.00027 0.00033 0.00162
Co4 -0.00174 0.00271 -0.00134
Co5 -0.00022 -0.00178 0.00106
Co6 0.00178 -0.00138 0.00139
Co7 0.00096 -0.00049 0.00125
Co8 -0.00244 0.00008 -0.00164
Re1 -0.01316 0.00972 -0.00326
Re2 -0.05033 -0.01972 0.00945
Re3 0.00228 -0.00694 0.00087
Re4 0.00067 -0.00150 -0.00014
Re5 0.00107 -0.00055 -0.00064
Re6 -0.00843 -0.00066 -0.00188
Re7 -0.00020 -0.00041 -0.00102
Re8 -0.00132 0.00191 0.00084
Re9 -0.00276 -0.00043 -0.00212
Re10 -0.01430 0.01703 0.00641
Re11 -0.01552 0.01552 -0.00775
Re12 0.01156 -0.00911 0.00163
Re13 -0.00905 0.00052 -0.00047
Re14 0.00369 0.01092 -0.00204
Re15 0.00674 -0.00346 -0.00094
Re16 0.00083 -0.00308 -0.00213
Re17 -0.00402 0.00065 0.00168
Re18 0.00354 0.00372 0.00132
Re19 -0.00294 -0.00514 -0.00741
Re20 -0.00175 0.00021 0.00012
Re21 -0.00027 0.00123 0.00175
Re22 -0.00734 -0.00184 0.01138
Re23 -0.00958 0.00166 0.00139
Re24 0.01113 -0.00868 -0.00072
Re25 -0.01428 0.01013 0.00307
Re26 0.00647 -0.00373 0.00208
Re27 0.00165 0.01250 0.00276
Re28 0.00134 -0.00008 -0.00150
Re29 0.00148 -0.00155 0.00075
Re30 0.00214 0.00445 -0.00037
Re31 0.00039 -0.00135 -0.00048
Re32 -0.00052 0.00192 -0.00002
Re33 -0.00302 -0.00125 0.00098
Re34 -0.01201 0.00563 -0.00584
Re35 -0.01156 0.00391 0.00446
Re36 0.00111 -0.00161 0.00686
Re37 0.30996 0.03565 -0.00123
Re38 0.00199 -0.00679 -0.00024
Re39 -0.04869 -0.01651 -0.00854
Re40 -0.00339 0.00006 -0.00210
Re41 0.00035 -0.00159 0.00036
Re42 -0.00857 -0.00056 0.00396
Re43 -0.00281 -0.00592 0.00687
Re44 -0.00151 -0.00026 0.00327
Re45 -0.00196 0.00082 -0.00062
Re46 -0.00945 0.00373 -0.00197
Re47 -0.00713 -0.00448 -0.01448
Re48 0.00259 -0.00072 -0.00302
Au1 -0.00086 -0.00034 0.00082
Au2 0.00296 -0.00005 -0.00048
Au3 -0.02211 -0.03747 -0.00050
Au4 -0.00007 -0.00025 -0.00041
Au5 -0.03011 0.01792 -0.02791
Au6 -0.00270 0.00127 -0.00009
Au7 -0.01967 -0.03480 0.00078
Au8 -0.02936 0.01808 0.02642

Re37 moved by -0.00662 0.01346 0.00000; energy -668469.936221
Co1 0.00063 0.00026 -0.00103
Co2 -0.00213 0.00210 -0.00169
Co3 -0.00101 -0.00099 0.00161
Co4 -0.00140 0.00228 -0.00170
Co5 -0.00234 0.00028 0.00090
Co6 0.00126 -0.00199 0.00113
Co7 0.00123 0.00024 0.00129
Co8 -0.00258 0.00084 -0.00084
Re1 -0.01302 0.00939 -0.00306
Re2 -0.01389 -0.00896 0.00402
Re3 0.00599 -0.00491 0.00211
Re4 0.00130 -0.00028 0.00030
Re5 0.00145 -0.00024 -0.00123
Re6 -0.00340 -0.00505 0.00061
Re7 0.00096 0.00018 -0.00017
Re8 -0.00069 0.00261 0.00149
Re9 -0.00223 0.00016 -0.00103
Re10 -0.00839 0.00998 0.00433
Re11 -0.00966 0.00843 -0.00639
Re12 0.01369 -0.00621 0.00165
Re13 -0.00430 0.00787 -0.00061
Re14 0.00153 0.03923 -0.00539
Re15 0.00627 0.00065 -0.00009
Re16 0.00221 0.00024 0.00035
Re17 -0.00142 0.00315 -0.00273
Re18 -0.00242 0.00644 0.00323
Re19 0.00364 0.00366 0.00723
Re20 -0.00119 0.00221 0.00083
Re21 -0.00058 0.00143 0.00250
Re22 -0.00145 0.00845 -0.01248
Re23 -0.00738 0.00579 -0.00194
Re24 0.01281 -0.00570 -0.00098
Re25 -0.01394 0.00994 0.00279
Re26 0.00663 0.00118 0.00072
Re27 -0.00194 0.04441 0.00963
Re28 0.00235 0.00002 -0.00130
Re29 0.00267 -0.00117 0.00073
Re30 -0.00346 0.00812 -0.00375
Re31 0.00065 -0.00051 -0.00043
Re32 -0.00027 0.00260 -0.00091
Re33 -0.00272 -0.00024 -0.00008
Re34 -0.02055 0.00680 -0.00842
Re35 -0.02185 0.00537 0.00676
Re36 0.00188 -0.00159 0.00607
Re37 0.10500 -0.27282 -0.00478
Re38 0.00607 -0.00471 -0.00018
Re39 -0.01345 -0.00708 -0.00355
Re40 -0.00214 0.00381 0.00098
Re41 0.00213 0.00191 -0.00205
Re42 -0.00355 -0.00493 0.00090
Re43 0.00322 0.00370 -0.00711
Re44 -0.00136 -0.00040 0.00245
Re45 -0.00141 0.00187 -0.00052
Re46 -0.00703 0.00621 0.00101
Re47 -0.00147 0.00992 0.01162
Re48 0.00381 0.00035 -0.00320
Au1 0.00055 -0.00015 0.00072
Au2 0.00253 -0.00080 -0.00054
Au3 0.02317 0.03454 0.00165
Au4 -0.00027 -0.00049 -0.00044
Au5 -0.03005 0.01790 -0.02838
Au6 -0.00288 0.00205 0.00096
Au7 0.02402 0.03405 -0.00065
Au8 -0.02982 0.01859 0.02709

Re37 moved by 0.00662 -0.01346 0.00000; energy -668469.936203
Co1 -0.00053 0.00182 -0.00071
Co2 0.00065 0.00002 -0.00090
Co3 0.00192 -0.00074 0.00168
Co4 0.00049 -0.00058 -0.00165
Co5 0.00227 -0.00238 0.00069
Co6 0.00031 -0.00018 0.00146
Co7 0.00042 -0.00048 0.00161
Co8 0.00087 -0.00058 -0.00211
Re1 0.01433 -0.00996 0.00273
Re2 0.01341 0.00769 -0.00322
Re3 -0.00593 0.00320 -0.00072
Re4 -0.00205 0.00085 -0.00160
Re5 -0.00193 0.00135 0.00078
Re6 0.00322 0.00421 0.00078
Re7 -0.00280 0.00033 -0.00113
Re8 0.00098 -0.00200 -0.00031
Re9 0.00163 -0.00112 0.00231
Re10 0.00895 -0.00883 -0.00559
Re11 0.00886 -0.00928 0.00451
Re12 -0.01278 0.00596 -0.00014
Re13 0.00149 -0.00619 -0.00046
Re14 0.00040 -0.04454 0.00810
Re15 -0.00634 -0.00065 0.00245
Re16 -0.00217 -0.00046 -0.00269
Re17 0.00139 -0.00202 0.00062
Re18 0.00520 -0.00814 -0.00216
Re19 -0.00489 -0.00388 -0.00714
Re20 0.00208 -0.00122 0.00102
Re21 0.00107 -0.00172 -0.00149
Re22 0.00214 -0.00772 0.01124
Re23 0.00643 -0.00684 0.00004
Re24 -0.01144 0.00585 0.00087
Re25 0.01386 -0.00903 -0.00411
Re26 -0.00679 -0.00019 -0.00034
Re27 0.00111 -0.04122 -0.00727
Re28 -0.00235 0.00166 -0.00024
Re29 -0.00243 0.00035 -0.00103
Re30 0.00243 -0.00765 0.00405
Re31 -0.00168 0.00087 -0.00103
Re32 0.00107 -0.00182 0.00271
Re33 0.00158 -0.00246 0.00130
Re34 0.02207 -0.00419 0.00737
Re35 0.02122 -0.00586 -0.00770
Re36 -0.00018 0.00102 -0.00475
Re37 -0.10536 0.27346 0.00403
Re38 -0.00607 0.00373 0.00206
Re39 0.01501 0.00700 0.00507
Re40 0.00135 -0.00362 -0.00228
Re41 -0.00264 -0.00020 0.00044
Re42 0.00399 0.00411 0.00076
Re43 -0.00470 -0.00466 0.00803
Re44 0.00165 0.00001 -0.00098
Re45 0.00054 -0.00236 0.00186
Re46 0.00668 -0.00590 -0.00217
Re47 0.00151 -0.00985 -0.01304
Re48 -0.00231 0.00056 0.00227
Au1 0.00179 0.00041 0.00031
Au2 0.00240 0.00026 0.00038
Au3 -0.02348 -0.03507 -0.00078
Au4 -0.00039 0.00004 -0.00047
Au5 0.02615 -0.01738 0.02568
Au6 -0.00207 -0.00142 -0.00082
Au7 -0.02085 -0.03270 0.00103
Au8 0.02923 -0.01971 -0.02926

Re37 moved by -0.00393 -0.00635 0.01301; energy -668469.936179
Co1 -0.00017 0.00153 -0.00075
Co2 -0.00049 0.00151 -0.00028
Co3 0.00081 0.00034 0.00433
Co4 -0.00034 0.00160 -0.00096
Co5 0.00079 -0.00218 -0.00042
Co6 0.00083 -0.00072 0.00082
Co7 0.00069 -0.00032 0.00098
Co8 -0.00128 -0.00096 -0.00118
Re1 -0.00297 0.00287 0.00052
Re2 -0.04178 -0.00077 0.01760
Re3 -0.00116 -0.00233 0.00023
Re4 -0.00163 0.00026 -0.00096
Re5 0.00091 -0.00076 -0.00092
Re6 -0.00065 0.00246 -0.00311
Re7 -0.00140 0.00023 0.00077
Re8 0.00269 0.00163 0.00352
Re9 0.00148 -0.00035 0.00238
Re10 -0.00364 0.00328 -0.00136
Re11 -0.00194 0.00350 -0.00350
Re12 -0.00145 -0.00082 0.00065
Re13 -0.00291 -0.00293 0.00053
Re14 0.01509 -0.03062 0.01570
Re15 -0.00041 -0.00125 0.00096
Re16 -0.00151 -0.00209 -0.00113
Re17 -0.00405 -0.00590 -0.00581
Re18 0.00403 0.00064 -0.00241
Re19 0.00178 0.00404 0.01494
Re20 0.00004 0.00274 0.00227
Re21 -0.00068 0.00129 0.00186
Re22 -0.01525 -0.02746 0.05092
Re23 -0.00172 -0.00266 0.00171
Re24 0.00109 -0.00244 0.00007
Re25 0.00306 -0.00221 0.00012
Re26 0.00014 -0.00275 0.00093
Re27 -0.00990 0.00267 0.01069
Re28 0.00102 0.00029 -0.00136
Re29 -0.00137 -0.00054 -0.00057
Re30 0.00201 -0.00360 0.00025
Re31 -0.00051 -0.00025 0.00079
Re32 0.00057 -0.00143 0.00265
Re33 -0.00051 -0.00435 0.00323
Re34 0.00586 -0.00118 -0.00054
Re35 0.00395 0.00020 -0.00312
Re36 -0.00337 0.00050 0.00872
Re37 0.09710 0.14256 -0.24072
Re38 -0.00209 -0.00067 0.00093
Re39 0.00805 -0.01051 0.01187
Re40 0.00225 0.00240 -0.00835
Re41 -0.00094 0.00008 0.00097
Re42 -0.00484 0.00031 0.00032
Re43 -0.00866 -0.01347 0.02864
Re44 -0.00197 0.00041 0.00332
Re45 -0.00327 -0.00214 0.00262
Re46 -0.00171 -0.00077 -0.00071
Re47 0.01116 0.01794 0.03032
Re48 0.00204 -0.00170 0.00518
Au1 0.00065 0.00015 0.00007
Au2 0.00292 -0.00001 -0.00092
Au3 -0.01794 -0.02792 -0.00127
Au4 0.00005 -0.00036 -0.00010
Au5 0.02768 -0.01847 0.02300
Au6 -0.00279 -0.00010 0.00062
Au7 -0.02254 -0.03710 0.00101
Au8 -0.03091 0.01862 0.02346

Re37 moved by 0.00393 0.00635 -0.01301; energy -668469.936232
Co1 0.00025 0.00055 -0.00095
Co2 -0.00113 0.00058 -0.00229
Co3 0.00015 -0.00204 -0.00094
Co4 -0.00057 0.00003 -0.00235
Co5 -0.00080 0.00003 0.00217
Co6 0.00068 -0.00138 0.00172
Co7 0.00097 0.00009 0.00190
Co8 -0.00030 0.00124 -0.00177
Re1 0.00394 -0.00319 -0.00092
Re2 0.04051 0.00005 -0.01696
Re3 0.00101 0.00070 0.00130
Re4 0.00095 0.00035 -0.00039
Re5 -0.00142 0.00183 0.00047
Re6 0.00040 -0.00323 0.00449
Re7 -0.00037 0.00031 -0.00198
Re8 -0.00244 -0.00103 -0.00240
Re9 -0.00213 -0.00069 -0.00124
Re10 0.00418 -0.00226 0.00014
Re11 0.00115 -0.00426 0.00166
Re12 0.00241 0.00046 0.00078
Re13 0.00012 0.00463 -0.00166
Re14 -0.01373 0.02782 -0.01404
Re15 0.00038 0.00136 0.00135
Re16 0.00158 0.00187 -0.00105
Re17 0.00401 0.00706 0.00353
Re18 -0.00119 -0.00238 0.00357
Re19 -0.00317 -0.00446 -0.01509
Re20 0.00084 -0.00179 -0.00046
Re21 0.00121 -0.00161 -0.00081
Re22 0.01459 0.02521 -0.04695
Re23 0.00076 0.00153 -0.00343
Re24 0.00028 0.00261 -0.00024
Re25 -0.00282 0.00295 -0.00157
Re26 -0.00029 0.00355 -0.00056
Re27 0.01060 -0.00305 -0.00947
Re28 -0.00105 0.00144 -0.00019
Re29 0.00159 -0.00031 0.00022
Re30 -0.00315 0.00407 0.00022
Re31 -0.00055 0.00063 -0.00220
Re32 0.00018 0.00222 -0.00085
Re33 -0.00066 0.00165 -0.00212
Re34 -0.00471 0.00386 -0.00069
Re35 -0.00431 -0.00074 0.00201
Re36 0.00495 -0.00083 -0.00720
Re37 -0.09639 -0.14031 0.23553
Re38 0.00226 -0.00033 0.00107
Re39 -0.00721 0.01020 -0.01067
Re40 -0.00276 -0.00169 0.00588
Re41 0.00061 0.00186 -0.00267
Re42 0.00542 -0.00126 0.00136
Re43 0.00734 0.01279 -0.02808
Re44 0.00223 -0.00080 -0.00199
Re45 0.00237 0.00167 -0.00141
Re46 0.00115 0.00096 -0.00052
Re47 -0.01077 -0.01647 -0.03045
Re48 -0.00032 0.00244 -0.00590
Au1 0.00165 0.00012 0.00093
Au2 0.00207 -0.00058 0.00074
Au3 0.01806 0.02752 0.00194
Au4 -0.00072 -0.00009 -0.00079
Au5 -0.03112 0.01880 -0.02465
Au6 -0.00215 0.00068 -0.00047
Au7 0.02559 0.03886 -0.00006
Au8 0.02974 -0.01979 -0.02453

Re39 moved by 0.01500 0.00000 0.00000; energy -668469.936149
Co1 0.00074 0.00176 -0.00175
Co2 -0.00026 0.00248 -0.00193
Co3 0.00164 -0.00179 0.00144
Co4 0.00068 0.00164 -0.00267
Co5 0.00017 -0.00167 -0.00030
Co6 0.00231 -0.00126 0.00239
Co7 0.00101 -0.00061 0.00095
Co8 0.00446 0.00659 0.00912
Re1 -0.00337 -0.00241 -0.01403
Re2 0.01941 -0.00781 -0.00646
Re3 0.01344 -0.01063 0.00208
Re4 -0.00103 -0.00399 -0.00622
Re5 0.00295 0.00017 -0.00287
Re6 -0.00126 0.00027 -0.00068
Re7 0.00142 -0.00051 -0.00035
Re8 -0.00150 0.00199 0.00202
Re9 -0.00138 -0.00113 0.00092
Re10 -0.00694 0.01061 0.00594
Re11 0.01843 -0.00011 0.02518
Re12 0.01174 -0.01765 0.00108
Re13 -0.00784 0.00541 -0.00143
Re14 0.02061 0.02083 0.00137
Re15 0.01347 0.01243 0.00105
Re16 0.00205 -0.00160 -0.00114
Re17 0.00283 0.00092 0.00022
Re18 0.00085 0.00234 0.00102
Re19 0.00077 -0.00116 -0.00147
Re20 -0.00112 0.00151 -0.00062
Re21 0.00072 0.00262 0.00181
Re22 0.00343 0.00363 -0.00425
Re23 -0.00369 0.00634 0.00009
Re24 0.00937 -0.00455 0.00032
Re25 -0.00277 0.00613 0.00010
Re26 0.00869 -0.01179 0.00604
Re27 0.01501 -0.00580 -0.00114
Re28 0.00139 -0.00064 -0.00050
Re29 0.00129 -0.00147 -0.00043
Re30 -0.00205 0.00180 0.00221
Re31 0.00281 -0.00074 0.00305
Re32 -0.00227 0.00009 0.00017
Re33 -0.00133 0.00056 -0.00028
Re34 -0.00162 0.00274 -0.00035
Re35 -0.00483 0.00217 0.00007
Re36 0.01534 -0.00327 0.00023
Re37 0.04871 0.00976 0.02729
Re38 0.01392 -0.00408 -0.00178
Re39 -0.30283 -0.00017 0.01086
Re40 0.00186 -0.00313 0.00505
Re41 0.00115 0.00006 0.00029
Re42 0.00329 -0.00085 0.00433
Re43 0.00106 -0.00026 -0.00275
Re44 -0.00008 -0.00009 0.00208
Re45 0.00165 0.00527 -0.00603
Re46 -0.01406 0.00507 -0.00171
Re47 0.02432 -0.02059 -0.03509
Re48 0.00688 0.00665 -0.01756
Au1 0.07044 0.00322 -0.02296
Au2 0.00241 -0.00043 -0.00026
Au3 0.00117 -0.00025 0.00101
Au4 -0.00027 0.00006 -0.00024
Au5 0.00059 -0.00188 0.00071
Au6 -0.00257 -0.00166 0.00008
Au7 0.00617 -0.01634 0.00623
Au8 0.00239 0.00523 0.01046

Re39 moved by -0.01500 0.00000 0.00000; energy -668469.936097
Co1 -0.00070 0.00032 0.00007
Co2 -0.00136 -0.00029 -0.00070
Co3 -0.00067 0.00004 0.00185
Co4 -0.00159 0.00009 -0.00059
Co5 -0.00025 -0.00037 0.00200
Co6 -0.00078 -0.00080 0.00013
Co7 0.00061 0.00036 0.00200
Co8 -0.00615 -0.00631 -0.01198
Re1 0.00477 0.00113 0.01337
Re2 -0.01904 0.00670 0.00696
Re3 -0.01312 0.00883 -0.00058
Re4 0.00016 0.00456 0.00488
Re5 -0.00325 0.00090 0.00242
Re6 0.00118 -0.00110 0.00198
Re7 -0.00317 0.00092 -0.00096
Re8 0.00180 -0.00139 -0.00091
Re9 0.00077 0.00014 0.00028
Re10 0.00750 -0.00955 -0.00703
Re11 -0.01769 -0.00159 -0.02558
Re12 -0.01051 0.01694 0.00034
Re13 0.00493 -0.00371 0.00032
Re14 -0.02053 -0.02380 0.00021
Re15 -0.01340 -0.01217 0.00123
Re16 -0.00196 0.00140 -0.00107
Re17 -0.00295 0.00007 -0.00222
Re18 0.00193 -0.00402 0.00002
Re19 -0.00196 0.00093 0.00158
Re20 0.00199 -0.00050 0.00236
Re21 -0.00023 -0.00288 -0.00084
Re22 -0.00300 -0.00324 0.00312
Re23 0.00268 -0.00728 -0.00190
Re24 -0.00795 0.00480 -0.00047
Re25 0.00308 -0.00523 -0.00149
Re26 -0.00882 0.01257 -0.00571
Re27 -0.01442 0.00537 0.00247
Re28 -0.00131 0.00227 -0.00097
Re29 -0.00119 0.00075 0.00007
Re30 0.00094 -0.00130 -0.00188
Re31 -0.00381 0.00111 -0.00433
Re32 0.00307 0.00069 0.00164
Re33 0.00013 -0.00328 0.00148
Re34 0.00279 0.00004 -0.00091
Re35 0.00454 -0.00264 -0.00123
Re36 -0.01357 0.00274 0.00096
Re37 -0.05389 -0.00895 -0.03049
Re38 -0.01345 0.00336 0.00350
Re39 0.30374 0.00018 -0.00860
Re40 -0.00248 0.00336 -0.00620
Re41 -0.00173 0.00158 -0.00190
Re42 -0.00272 0.00008 -0.00281
Re43 -0.00251 -0.00064 0.00379
Re44 0.00028 -0.00021 -0.00062
Re45 -0.00253 -0.00565 0.00725
Re46 0.01346 -0.00478 0.00072
Re47 -0.02647 0.02226 0.03560
Re48 -0.00542 -0.00597 0.01688
Au1 -0.06352 -0.00279 0.02217
Au2 0.00253 -0.00012 0.00012
Au3 -0.00054 0.00069 -0.00021
Au4 -0.00037 -0.00048 -0.00068
Au5 -0.00298 0.00170 -0.00180
Au6 -0.00239 0.00228 0.00006
Au7 -0.00399 0.01754 -0.00618
Au8 -0.00450 -0.00569 -0.01101

Re39 moved by -0.00662 0.01346 0.00000; energy -668469.936228
Co1 -0.00271 0.00024 0.00069
Co2 -0.00289 -0.00090 -0.00031
Co3 -0.00078 0.00018 0.00238
Co4 -0.00110 0.00210 -0.00227
Co5 -0.00026 -0.00011 0.00136
Co6 -0.00041 -0.00043 0.00033
Co7 0.00072 -0.00012 0.00149
Co8 0.00246 0.00617 0.00827
Re1 -0.00801 0.03351 0.01958
Re2 -0.01447 0.00358 0.00522
Re3 -0.00973 0.00945 -0.00025
Re4 -0.00361 0.00064 0.00462
Re5 -0.00103 0.00105 0.00120
Re6 0.00190 -0.00008 0.00229
Re7 -0.00215 0.00137 -0.00373
Re8 0.00105 -0.00189 -0.00074
Re9 0.00171 -0.00065 -0.00009
Re10 0.01102 -0.00929 -0.00193
Re11 -0.02234 0.01110 -0.02754
Re12 -0.00952 0.01213 -0.00044
Re13 0.00432 0.00069 0.00006
Re14 0.01202 0.02537 0.00204
Re15 0.00425 0.01738 0.00086
Re16 -0.00140 0.00079 -0.00110
Re17 -0.00195 0.00094 -0.00115
Re18 0.00389 -0.00052 0.00049
Re19 -0.00200 0.00176 0.00250
Re20 0.00112 -0.00067 0.00085
Re21 0.00216 0.00172 0.00226
Re22 0.00326 -0.00069 -0.00026
Re23 0.00399 -0.00368 -0.00068
Re24 -0.00614 0.00622 0.00071
Re25 0.00656 -0.00386 -0.00137
Re26 -0.01285 0.01439 -0.00628
Re27 -0.01384 0.00779 0.00197
Re28 -0.00164 0.00233 -0.00141
Re29 -0.00046 0.00264 0.00129
Re30 0.00064 -0.00100 -0.00106
Re31 -0.00237 0.00136 -0.00343
Re32 0.00268 -0.00102 0.00229
Re33 -0.00019 -0.00205 0.00145
Re34 0.00270 0.00776 -0.00347
Re35 0.00792 -0.00174 0.00141
Re36 -0.01939 0.00182 0.00061
Re37 -0.00861 -0.00344 -0.01979
Re38 -0.00847 0.01219 -0.00309
Re39 0.13484 -0.25742 0.00395
Re40 -0.00422 -0.00118 -0.00608
Re41 -0.00205 0.00356 -0.00328
Re42 -0.00110 0.00358 0.00313
Re43 -0.00290 0.00115 0.00028
Re44 0.00057 -0.00114 0.00192
Re45 0.00424 0.00436 -0.00620
Re46 0.01034 -0.00116 0.00579
Re47 -0.01535 0.02607 0.03431
Re48 0.00381 0.00865 -0.01770
Au1 -0.01941 -0.00363 0.00872
Au2 0.00204 -0.00008 -0.00031
Au3 -0.00012 0.00102 -0.00035
Au4 -0.00013 -0.00025 -0.00017
Au5 -0.00183 0.00020 -0.00113
Au6 -0.00221 0.00173 0.00008
Au7 -0.02522 0.05501 -0.01928
Au8 0.00265 0.00498 0.01050

Re39 moved by 0.00662 -0.01346 0.00000; energy -668469.936227
Co1 0.00284 0.00188 -0.00246
Co2 0.00133 0.00307 -0.00230
Co3 0.00176 -0.00191 0.00085
Co4 0.00020 -0.00034 -0.00102
Co5 0.00016 -0.00197 0.00033
Co6 0.00191 -0.00167 0.00224
Co7 0.00094 -0.00013 0.00147
Co8 -0.00413 -0.00599 -0.01119
Re1 0.01063 -0.03733 -0.02151
Re2 0.01505 -0.00468 -0.00485
Re3 0.00990 -0.01120 0.00175
Re4 0.00278 0.00004 -0.00588
Re5 0.00059 -0.00003 -0.00162
Re6 -0.00197 -0.00074 -0.00100
Re7 0.00037 -0.00088 0.00248
Re8 -0.00072 0.00249 0.00185
Re9 -0.00231 -0.00045 0.00129
Re10 -0.01049 0.01030 0.00079
Re11 0.02331 -0.01263 0.02730
Re12 0.01064 -0.01274 0.00189
Re13 -0.00711 0.00121 -0.00120
Re14 -0.01253 -0.02811 -0.00049
Re15 -0.00426 -0.01710 0.00142
Re16 0.00143 -0.00094 -0.00114
Re17 0.00188 0.00006 -0.00080
Re18 -0.00114 -0.00116 0.00050
Re19 0.00066 -0.00194 -0.00225
Re20 -0.00022 0.00165 0.00091
Re21 -0.00167 -0.00197 -0.00126
Re22 -0.00237 0.00122 -0.00102
Re23 -0.00484 0.00276 -0.00118
Re24 0.00750 -0.00592 -0.00088
Re25 -0.00638 0.00456 0.00003
Re26 0.01284 -0.01377 0.00676
Re27 0.01426 -0.00813 -0.00064
Re28 0.00168 -0.00069 -0.00007
Re29 0.00058 -0.00346 -0.00170
Re30 -0.00174 0.00148 0.00137
Re31 0.00129 -0.00091 0.00199
Re32 -0.00182 0.00179 -0.00046
Re33 -0.00091 -0.00067 -0.00021
Re34 -0.00151 -0.00540 0.00245
Re35 -0.00810 0.00109 -0.00255
Re36 0.02097 -0.00225 0.00058
Re37 0.00703 0.00435 0.01794
Re38 0.00882 -0.01274 0.00478
Re39 -0.13229 0.25632 -0.00207
Re40 0.00353 0.00135 0.00489
Re41 0.00144 -0.00180 0.00166
Re42 0.00153 -0.00428 -0.00159
Re43 0.00137 -0.00203 0.00068
Re44 -0.00032 0.00081 -0.00046
Re45 -0.00505 -0.00480 0.00741
Re46 -0.01098 0.00157 -0.00672
Re47 0.01318 -0.02473 -0.03398
Re48 -0.00252 -0.00785 0.01708
Au1 0.02231 0.00418 -0.00794
Au2 0.00290 -0.00050 0.00014
Au3 0.00083 -0.00053 0.00124
Au4 -0.00048 -0.00018 -0.00074
Au5 -0.00049 -0.00047 0.00014
Au6 -0.00272 -0.00116 0.00005
Au7 0.02557 -0.05068 0.01799
Au8 -0.00493 -0.00532 -0.01103

Re39 moved by -0.00393 -0.00635 0.01301; energy -668469.936081
Co1 0.00075 0.00097 -0.00018
Co2 0.00294 0.00158 -0.00307
Co3 0.00026 -0.00119 0.00180
Co4 -0.00148 -0.00144 -0.00119
Co5 0.00010 -0.00146 0.00115
Co6 0.00030 -0.00208 0.00157
Co7 0.00090 -0.00026 0.00132
Co8 0.00107 0.00471 0.01110
Re1 0.00551 -0.01348 0.00953
Re2 0.00403 -0.00124 -0.00150
Re3 -0.00308 0.00044 0.00207
Re4 -0.00299 0.00478 0.00133
Re5 -0.00281 0.00008 0.00215
Re6 -0.00062 -0.00045 0.00016
Re7 -0.00192 -0.00031 0.00319
Re8 0.00055 0.00007 -0.00041
Re9 -0.00159 -0.00004 0.00162
Re10 0.00237 0.00106 -0.00406
Re11 0.02797 -0.02432 0.02696
Re12 0.00419 -0.00151 0.00009
Re13 -0.00002 -0.00171 -0.00063
Re14 -0.01681 -0.02741 -0.00292
Re15 -0.00916 -0.01450 0.00460
Re16 -0.00008 0.00032 -0.00045
Re17 0.00127 0.00008 -0.00005
Re18 0.00211 0.00013 0.00124
Re19 -0.00106 0.00109 0.00134
Re20 0.00164 0.00136 0.00688
Re21 0.00039 -0.00121 0.00512
Re22 -0.00328 -0.00067 0.00417
Re23 -0.00124 -0.00469 -0.00171
Re24 0.00073 0.00079 0.00042
Re25 -0.00260 0.00109 -0.00065
Re26 -0.00144 0.00392 -0.00151
Re27 0.00145 -0.00268 0.00127
Re28 0.00026 0.00041 -0.00017
Re29 -0.00202 0.00151 0.00063
Re30 -0.00018 -0.00034 -0.00074
Re31 -0.00016 0.00096 0.00097
Re32 0.00042 0.00096 -0.00040
Re33 0.00005 -0.00233 0.00133
Re34 -0.00035 -0.00346 0.00230
Re35 -0.00280 -0.00217 -0.00127
Re36 -0.00285 0.00188 0.00066
Re37 -0.01217 -0.00208 0.00839
Re38 0.00049 -0.00003 0.00477
Re39 0.08911 0.12930 -0.25778
Re40 0.00526 -0.00064 0.00225
Re41 -0.00034 -0.00113 0.00136
Re42 0.00087 0.00045 -0.00820
Re43 -0.00088 -0.00222 0.00477
Re44 -0.00020 0.00018 0.00255
Re45 -0.00940 -0.01366 0.02839
Re46 0.00009 0.00249 -0.00329
Re47 -0.03765 0.01844 0.02985
Re48 -0.01919 -0.03287 0.06276
Au1 -0.04195 0.00058 0.01296
Au2 0.00262 -0.00015 0.00018
Au3 0.00016 -0.00012 0.00016
Au4 -0.00062 -0.00089 -0.00036
Au5 -0.00176 0.00035 -0.00013
Au6 -0.00291 0.00210 -0.00096
Au7 0.01945 -0.03347 0.01071
Au8 0.00830 0.01413 0.02757

Re39 moved by 0.00393 0.00635 -0.01301; energy -668469.936204
Co1 -0.00078 0.00115 -0.00151
Co2 -0.00441 0.00054 0.00043
Co3 0.00065 -0.00048 0.00156
Co4 0.00046 0.00304 -0.00207
Co5 -0.00014 -0.00067 0.00050
Co6 0.00129 -0.00005 0.00111
Co7 0.00074 -0.00001 0.00164
Co8 -0.00268 -0.00438 -0.01371
Re1 -0.00428 0.01296 -0.01005
Re2 -0.00366 0.00020 0.00188
Re3 0.00301 -0.00199 -0.00062
Re4 0.00223 -0.00433 -0.00255
Re5 0.00249 0.00104 -0.00262
Re6 0.00051 -0.00034 0.00112
Re7 0.00016 0.00093 -0.00451
Re8 -0.00028 0.00056 0.00158
Re9 0.00102 -0.00110 -0.00041
Re10 -0.00168 -0.00004 0.00287
Re11 -0.02726 0.02286 -0.02826
Re12 -0.00310 0.00115 0.00139
Re13 -0.00278 0.00344 -0.00044
Re14 0.01636 0.02435 0.00401
Re15 0.00931 0.01501 -0.00221
Re16 0.00011 -0.00046 -0.00180
Re17 -0.00140 0.00097 -0.00191
Re18 0.00077 -0.00168 -0.00017
Re19 -0.00029 -0.00127 -0.00111
Re20 -0.00080 -0.00042 -0.00475
Re21 0.00006 0.00086 -0.00416
Re22 0.00382 0.00114 -0.00531
Re23 0.00034 0.00363 -0.00018
Re24 0.00059 -0.00056 -0.00046
Re25 0.00281 -0.00033 -0.00065
Re26 0.00136 -0.00312 0.00186
Re27 -0.00056 0.00205 -0.00004
Re28 -0.00017 0.00123 -0.00131
Re29 0.00222 -0.00232 -0.00092
Re30 -0.00092 0.00079 0.00101
Re31 -0.00082 -0.00064 -0.00237
Re32 0.00044 -0.00020 0.00229
Re33 -0.00128 -0.00041 -0.00011
Re34 0.00161 0.00584 -0.00344
Re35 0.00249 0.00153 0.00011
Re36 0.00458 -0.00235 0.00067
Re37 0.01162 0.00299 -0.00997
Re38 -0.00017 -0.00067 -0.00309
Re39 -0.08696 -0.12735 0.25530
Re40 -0.00611 0.00090 -0.00337
Re41 -0.00018 0.00287 -0.00297
Re42 -0.00008 -0.00067 0.00871
Re43 -0.00054 0.00138 -0.00382
Re44 0.00041 -0.00056 -0.00143
Re45 0.00861 0.01337 -0.02759
Re46 -0.00065 -0.00216 0.00219
Re47 0.03590 -0.01695 -0.03077
Re48 0.01898 0.03104 -0.05788
Au1 0.04584 -0.00054 -0.01217
Au2 0.00232 -0.00042 -0.00035
Au3 0.00046 0.00056 0.00071
Au4 0.00001 0.00052 -0.00059
Au5 -0.00051 -0.00066 -0.00083
Au6 -0.00203 -0.00150 0.00107
Au7 -0.01805 0.03507 -0.01055
Au8 -0.01100 -0.01533 -0.02896

Re43 moved by 0.01500 0.00000 0.00000; energy -668469.936545
Co1 0.00144 0.00062 -0.00054
Co2 0.00826 0.00022 0.00923
Co3 0.00869 0.01221 0.00061
Co4 0.01006 0.00033 -0.01311
Co5 -0.00087 -0.00072 0.00034
Co6 0.00624 -0.00340 0.00179
Co7 0.00935 0.01095 0.00244
Co8 -0.00155 0.00007 -0.00133
Re1 -0.00042 0.00043 -0.00009
Re2 0.00128 -0.00141 0.00087
Re3 0.00241 -0.00098 0.00168
Re4 0.00939 -0.00408 0.00399
Re5 0.01278 -0.01376 0.00527
Re6 -0.01040 0.00695 -0.00031
Re7 0.01236 -0.00681 0.00062
Re8 -0.00498 0.00196 -0.00119
Re9 -0.00206 0.00496 -0.00068
Re10 -0.00068 -0.00080 -0.00044
Re11 -0.00068 0.00167 -0.00098
Re12 0.00667 0.00106 0.00349
Re13 -0.00011 0.00729 0.00533
Re14 0.00328 -0.00112 0.00002
Re15 0.00186 -0.00137 0.00168
Re16 0.00811 -0.00277 0.00005
Re17 0.00834 -0.00385 -0.00095
Re18 -0.00933 0.00742 0.00152
Re19 0.00572 0.00177 0.00046
Re20 -0.00132 0.00627 0.00044
Re21 -0.00565 0.00152 0.00186
Re22 0.00567 0.00318 -0.01134
Re23 0.00349 0.00050 0.00893
Re24 -0.00096 -0.00328 -0.00038
Re25 -0.00047 0.00211 -0.00091
Re26 0.00192 -0.00099 0.00017
Re27 0.00345 -0.00007 -0.00112
Re28 0.01282 -0.01264 -0.00599
Re29 0.01032 -0.00576 -0.00512
Re30 -0.00274 0.00231 0.00013
Re31 0.01226 -0.00695 -0.00105
Re32 0.05117 0.01484 -0.01699
Re33 0.00111 -0.02235 -0.00506
Re34 0.00008 0.00391 -0.00030
Re35 -0.00182 -0.00226 -0.00081
Re36 -0.00110 -0.00502 0.00059
Re37 0.00180 0.00584 -0.00667
Re38 0.00283 -0.00073 0.00235
Re39 0.00213 -0.00165 0.00019
Re40 0.00594 0.00658 -0.01740
Re41 0.00594 0.00278 0.01342
Re42 -0.00161 0.00209 0.00285
Re43 -0.25284 -0.00250 0.00262
Re44 0.00161 -0.02228 0.00709
Re45 0.05259 0.01476 0.01836
Re46 -0.00084 0.00261 0.00042
Re47 -0.00093 0.00308 -0.00174
Re48 0.00627 0.00156 -0.00387
Au1 0.00090 -0.00021 0.00053
Au2 0.00367 -0.00277 0.00002
Au3 0.00007 0.00056 0.00012
Au4 0.00077 -0.00071 -0.00037
Au5 -0.00025 -0.00034 -0.00055
Au6 -0.00256 0.00016 0.00012
Au7 0.00185 -0.00072 0.00038
Au8 -0.00072 -0.00020 -0.00070

Re43 moved by -0.01500 0.00000 0.00000; energy -668469.936469
Co1 -0.00134 0.00147 -0.00116
Co2 -0.01045 0.00236 -0.01241
Co3 -0.00750 -0.01350 0.00263
Co4 -0.01037 0.00101 0.00931
Co5 0.00078 -0.00137 0.00138
Co6 -0.00470 0.00126 0.00067
Co7 -0.00796 -0.01165 0.00050
Co8 -0.00013 0.00019 -0.00162
Re1 0.00145 -0.00083 -0.00023
Re2 -0.00093 0.00030 -0.00042
Re3 -0.00248 -0.00066 -0.00025
Re4 -0.01018 0.00470 -0.00532
Re5 -0.01290 0.01456 -0.00553
Re6 0.01013 -0.00768 0.00165
Re7 -0.01390 0.00716 -0.00185
Re8 0.00536 -0.00141 0.00228
Re9 0.00128 -0.00611 0.00198
Re10 0.00118 0.00196 -0.00075
Re11 -0.00023 -0.00244 -0.00085
Re12 -0.00573 -0.00146 -0.00218
Re13 -0.00267 -0.00553 -0.00637
Re14 -0.00270 -0.00061 0.00149
Re15 -0.00184 0.00162 0.00064
Re16 -0.00808 0.00266 -0.00233
Re17 -0.00841 0.00485 -0.00107
Re18 0.01219 -0.00915 -0.00041
Re19 -0.00699 -0.00199 -0.00031
Re20 0.00238 -0.00517 0.00146
Re21 0.00603 -0.00174 -0.00085
Re22 -0.00470 -0.00257 0.00949
Re23 -0.00446 -0.00164 -0.01128
Re24 0.00220 0.00347 0.00028
Re25 0.00061 -0.00135 -0.00044
Re26 -0.00208 0.00177 0.00016
Re27 -0.00263 -0.00055 0.00246
Re28 -0.01301 0.01452 0.00468
Re29 -0.01017 0.00498 0.00477
Re30 0.00172 -0.00189 0.00024
Re31 -0.01354 0.00750 -0.00039
Re32 -0.05462 -0.01418 0.02005
Re33 -0.00288 0.02065 0.00662
Re34 0.00118 -0.00118 -0.00095
Re35 0.00156 0.00156 -0.00036
Re36 0.00296 0.00449 0.00072
Re37 -0.00232 -0.00501 0.00522
Re38 -0.00271 -0.00032 -0.00036
Re39 -0.00144 0.00136 0.00097
Re40 -0.00636 -0.00652 0.01646
Re41 -0.00670 -0.00091 -0.01470
Re42 0.00205 -0.00293 -0.00121
Re43 0.25145 0.00173 -0.00339
Re44 -0.00074 0.02076 -0.00536
Re45 -0.04925 -0.01504 -0.01583
Re46 0.00035 -0.00236 -0.00156
Re47 0.00071 -0.00273 0.00026
Re48 -0.00472 -0.00062 0.00275
Au1 0.00145 0.00047 0.00050
Au2 0.00129 0.00222 -0.00016
Au3 0.00058 -0.00010 0.00077
Au4 -0.00133 0.00026 -0.00048
Au5 -0.00219 0.00005 -0.00043
Au6 -0.00237 0.00039 0.00004
Au7 0.00034 0.00108 0.00006
Au8 -0.00149 -0.00014 0.00029

Re43 moved by -0.00662 0.01346 0.00000; energy -668469.936345
Co1 -0.00149 0.00251 -0.00055
Co2 -0.00555 0.00916 -0.01167
Co3 0.00800 0.01322 0.00031
Co4 -0.00496 0.00801 0.00889
Co5 0.00037 -0.00181 0.00120
Co6 -0.00156 0.00010 0.00106
Co7 0.00763 0.01248 0.00202
Co8 -0.00052 -0.00065 -0.00152
Re1 0.00242 0.00012 -0.00066
Re2 -0.00128 0.00173 -0.00195
Re3 -0.00154 -0.00107 0.00078
Re4 -0.01783 0.00630 -0.00536
Re5 -0.00799 0.00693 -0.00445
Re6 0.01099 -0.00523 0.00115
Re7 -0.01428 0.00773 -0.00181
Re8 0.00600 0.00155 0.00199
Re9 0.00406 -0.00444 0.00311
Re10 0.00229 0.00160 0.00000
Re11 -0.00173 -0.00134 -0.00095
Re12 -0.00122 -0.00340 0.00052
Re13 0.00248 0.00570 0.00516
Re14 -0.00157 -0.00006 0.00019
Re15 -0.00153 0.00283 0.00221
Re16 -0.00670 0.00527 -0.00146
Re17 -0.00708 0.00662 -0.00230
Re18 0.01354 -0.00684 -0.00021
Re19 -0.00265 0.00598 -0.00020
Re20 0.00416 -0.00301 -0.00064
Re21 0.00661 0.00089 0.00031
Re22 0.00020 0.00335 -0.00979
Re23 -0.00148 0.00478 0.00698
Re24 -0.00180 0.00677 0.00296
Re25 0.00031 -0.00004 -0.00043
Re26 -0.00118 0.00265 0.00109
Re27 -0.00178 0.00041 0.00217
Re28 -0.00797 0.00726 0.00318
Re29 -0.01781 0.00670 0.00616
Re30 0.00322 0.00063 0.00015
Re31 -0.01359 0.00757 -0.00011
Re32 -0.01578 -0.00911 0.00708
Re33 -0.01811 0.06341 0.01895
Re34 -0.00046 -0.00064 -0.00050
Re35 0.00232 0.00067 -0.00130
Re36 -0.00118 0.00688 -0.00226
Re37 0.00375 0.00461 -0.00700
Re38 -0.00191 -0.00023 0.00037
Re39 -0.00026 0.00221 -0.00023
Re40 0.00240 0.00836 -0.01893
Re41 0.00277 0.00582 0.01478
Re42 0.00208 -0.00113 -0.00171
Re43 0.10845 -0.24741 0.00736
Re44 -0.01505 0.06126 -0.01875
Re45 -0.01648 -0.00958 -0.00427
Re46 0.00337 0.00083 -0.00029
Re47 0.00298 0.00081 -0.00135
Re48 -0.00071 -0.00274 0.00074
Au1 0.00111 -0.00031 0.00079
Au2 0.00023 0.00399 -0.00027
Au3 0.00071 -0.00005 0.00077
Au4 -0.00097 0.00011 -0.00021
Au5 -0.00200 -0.00004 -0.00106
Au6 -0.00266 0.00015 0.00000
Au7 -0.00028 0.00062 -0.00012
Au8 -0.00154 0.00059 -0.00013

Re43 moved by 0.00662 -0.01346 0.00000; energy -668469.936399
Co1 0.00157 -0.00035 -0.00115
Co2 0.00335 -0.00661 0.00850
Co3 -0.00678 -0.01454 0.00298
Co4 0.00464 -0.00669 -0.01269
Co5 -0.00046 -0.00028 0.00052
Co6 0.00308 -0.00226 0.00162
Co7 -0.00626 -0.01319 0.00092
Co8 -0.00118 0.00091 -0.00144
Re1 -0.00137 -0.00051 0.00031
Re2 0.00165 -0.00280 0.00233
Re3 0.00147 -0.00051 0.00073
Re4 0.01734 -0.00584 0.00423
Re5 0.00753 -0.00582 0.00397
Re6 -0.01120 0.00442 0.00018
Re7 0.01271 -0.00737 0.00059
Re8 -0.00576 -0.00072 -0.00076
Re9 -0.00449 0.00335 -0.00199
Re10 -0.00175 -0.00046 -0.00120
Re11 0.00080 0.00061 -0.00089
Re12 0.00226 0.00300 0.00101
Re13 -0.00530 -0.00392 -0.00615
Re14 0.00210 -0.00170 0.00146
Re15 0.00154 -0.00266 0.00000
Re16 0.00683 -0.00544 -0.00081
Re17 0.00685 -0.00558 0.00032
Re18 -0.01069 0.00514 0.00131
Re19 0.00138 -0.00619 0.00036
Re20 -0.00341 0.00407 0.00238
Re21 -0.00607 -0.00136 0.00078
Re22 0.00080 -0.00279 0.00798
Re23 0.00053 -0.00590 -0.00925
Re24 0.00309 -0.00668 -0.00325
Re25 -0.00017 0.00084 -0.00086
Re26 0.00100 -0.00187 -0.00073
Re27 0.00258 -0.00108 -0.00085
Re28 0.00806 -0.00563 -0.00467
Re29 0.01763 -0.00737 -0.00633
Re30 -0.00425 -0.00018 0.00023
Re31 0.01233 -0.00701 -0.00129
Re32 0.01538 0.00984 -0.00498
Re33 0.01495 -0.06178 -0.01619
Re34 0.00173 0.00333 -0.00073
Re35 -0.00261 -0.00137 0.00010
Re36 0.00299 -0.00734 0.00339
Re37 -0.00423 -0.00378 0.00553
Re38 0.00202 -0.00077 0.00161
Re39 0.00098 -0.00247 0.00141
Re40 -0.00350 -0.00794 0.01803
Re41 -0.00295 -0.00431 -0.01601
Re42 -0.00158 0.00029 0.00336
Re43 -0.11011 0.24682 -0.00887
Re44 0.01741 -0.06611 0.02164
Re45 0.01696 0.00911 0.00586
Re46 -0.00388 -0.00060 -0.00084
Re47 -0.00318 -0.00047 -0.00014
Re48 0.00218 0.00368 -0.00168
Au1 0.00125 0.00056 0.00024
Au2 0.00473 -0.00455 -0.00001
Au3 -0.00005 0.00051 0.00012
Au4 0.00028 -0.00058 -0.00071
Au5 -0.00030 -0.00021 0.00002
Au6 -0.00228 0.00041 0.00016
Au7 0.00247 -0.00025 0.00055
Au8 -0.00064 -0.00105 -0.00023

Re43 moved by -0.00393 -0.00635 0.01301; energy -668469.935987
Co1 0.00010 0.00036 -0.00097
Co2 0.00874 -0.00907 0.01279
Co3 -0.00864 -0.01629 0.00604
Co4 -0.01521 0.00434 0.01269
Co5 -0.00022 -0.00084 0.00040
Co6 -0.00087 -0.00056 -0.00054
Co7 -0.00464 -0.00885 0.00437
Co8 0.00005 0.00004 -0.00115
Re1 0.00022 -0.00075 0.00177
Re2 0.00260 -0.00276 0.00307
Re3 0.00143 -0.00170 0.00163
Re4 0.00248 -0.00029 -0.00243
Re5 -0.00208 0.00421 -0.00171
Re6 -0.00110 -0.00133 0.00096
Re7 -0.00102 -0.00040 0.00196
Re8 0.00116 -0.00116 0.00103
Re9 -0.00077 -0.00187 0.00043
Re10 0.00131 -0.00023 -0.00126
Re11 0.00200 -0.00190 -0.00066
Re12 0.00129 0.00154 -0.00272
Re13 0.00210 0.00476 0.01522
Re14 -0.00233 -0.00021 0.00237
Re15 -0.00206 0.00118 0.00167
Re16 0.00052 -0.00010 -0.00153
Re17 -0.00164 -0.00156 0.00065
Re18 0.00088 -0.00203 0.00111
Re19 -0.00361 -0.00353 0.00171
Re20 -0.00178 -0.00001 0.00212
Re21 -0.00076 -0.00151 -0.00010
Re22 -0.00789 -0.01221 0.03428
Re23 0.00370 0.00608 0.01613
Re24 0.00241 0.00040 -0.00445
Re25 0.00039 -0.00017 0.00139
Re26 0.00225 0.00089 0.00172
Re27 -0.00052 -0.00400 0.00380
Re28 -0.00344 0.00449 -0.00133
Re29 0.00347 -0.00021 -0.00221
Re30 -0.00183 0.00086 0.00375
Re31 0.00054 0.00008 0.00112
Re32 -0.03680 0.00220 0.01621
Re33 -0.00798 -0.00259 0.00595
Re34 -0.00062 0.00281 -0.00104
Re35 -0.00283 0.00145 -0.00018
Re36 0.00278 -0.00430 -0.00151
Re37 -0.00853 -0.01395 0.02649
Re38 -0.00009 0.00198 0.00413
Re39 -0.00301 -0.00211 0.00378
Re40 -0.02060 -0.03253 0.06298
Re41 0.00879 0.01523 0.02154
Re42 0.00262 -0.00291 0.00663
Re43 0.06939 0.12741 -0.28391
Re44 0.02327 -0.04110 0.01861
Re45 0.00076 -0.00597 0.00426
Re46 0.00028 0.00103 -0.00030
Re47 -0.00201 -0.00364 0.00135
Re48 -0.00390 0.00118 -0.00216
Au1 0.00169 0.00040 -0.00031
Au2 0.00303 -0.00112 -0.00087
Au3 0.00049 0.00027 -0.00018
Au4 -0.00054 0.00017 -0.00009
Au5 -0.00074 -0.00011 0.00056
Au6 -0.00270 0.00074 0.00051
Au7 0.00123 0.00019 0.00363
Au8 -0.00121 -0.00039 0.00081

Re43 moved by 0.00393 0.00635 -0.01301; energy -668469.936049
Co1 -0.00004 0.00184 -0.00075
Co2 -0.01069 0.01135 -0.01557
Co3 0.00995 0.01516 -0.00248
Co4 0.01455 -0.00281 -0.01614
Co5 0.00020 -0.00126 0.00130
Co6 0.00230 -0.00150 0.00318
Co7 0.00613 0.00833 -0.00122
Co8 -0.00176 0.00022 -0.00179
Re1 0.00084 0.00034 -0.00205
Re2 -0.00230 0.00179 -0.00279
Re3 -0.00154 0.00007 -0.00018
Re4 -0.00329 0.00084 0.00111
Re5 0.00173 -0.00308 0.00130
Re6 0.00089 0.00060 0.00031
Re7 -0.00087 0.00092 -0.00322
Re8 -0.00086 0.00181 0.00019
Re9 0.00012 0.00081 0.00084
Re10 -0.00079 0.00131 -0.00003
Re11 -0.00297 0.00118 -0.00122
Re12 -0.00033 -0.00187 0.00413
Re13 -0.00503 -0.00325 -0.01648
Re14 0.00300 -0.00154 -0.00091
Re15 0.00209 -0.00104 0.00054
Re16 -0.00052 -0.00020 -0.00087
Re17 0.00142 0.00242 -0.00250
Re18 0.00192 0.00035 -0.00006
Re19 0.00235 0.00331 -0.00155
Re20 0.00267 0.00104 -0.00024
Re21 0.00126 0.00118 0.00121
Re22 0.00971 0.01399 -0.03873
Re23 -0.00484 -0.00750 -0.01861
Re24 -0.00109 -0.00023 0.00428
Re25 -0.00024 0.00100 -0.00269
Re26 -0.00240 -0.00012 -0.00141
Re27 0.00134 0.00340 -0.00257
Re28 0.00347 -0.00291 -0.00013
Re29 -0.00326 -0.00053 0.00191
Re30 0.00050 -0.00024 -0.00317
Re31 -0.00149 0.00021 -0.00260
Re32 0.03586 -0.00110 -0.01403
Re33 0.00672 -0.00021 -0.00465
Re34 0.00185 -0.00012 -0.00030
Re35 0.00258 -0.00219 -0.00100
Re36 -0.00113 0.00404 0.00280
Re37 0.00830 0.01520 -0.02856
Re38 0.00023 -0.00302 -0.00219
Re39 0.00376 0.00184 -0.00270
Re40 0.01787 0.02966 -0.05842
Re41 -0.00862 -0.01266 -0.02150
Re42 -0.00180 0.00189 -0.00475
Re43 -0.06990 -0.12607 0.28105
Re44 -0.02181 0.03909 -0.01680
Re45 -0.00152 0.00540 -0.00295
Re46 -0.00080 -0.00077 -0.00071
Re47 0.00197 0.00435 -0.00293
Re48 0.00566 -0.00034 0.00123
Au1 0.00059 -0.00012 0.00130
Au2 0.00199 0.00049 0.00071
Au3 0.00015 0.00018 0.00090
Au4 -0.00008 -0.00061 -0.00080
Au5 -0.00179 -0.00022 -0.00156
Au6 -0.00222 -0.00019 -0.00036
Au7 0.00099 0.00026 -0.00298
Au8 -0.00098 -0.00017 -0.00116

Re44 moved by 0.01500 0.00000 0.00000; energy -668469.936511
Co1 -0.00091 -0.00049 -0.00226
Co2 0.00015 0.00224 -0.00071
Co3 0.00120 -0.00091 0.00274
Co4 0.00304 0.00398 -0.00716
Co5 -0.00011 -0.00118 0.00136
Co6 0.00163 -0.00111 0.00186
Co7 0.02635 0.00162 0.01032
Co8 -0.00045 0.00011 -0.00124
Re1 0.00146 -0.00087 0.00094
Re2 -0.00032 0.00105 0.00180
Re3 -0.00189 0.00004 0.00061
Re4 0.00691 -0.00664 0.01686
Re5 0.00417 0.00484 0.00195
Re6 0.01380 -0.00226 0.00168
Re7 0.05046 0.00610 -0.02556
Re8 0.01310 -0.00398 0.00291
Re9 0.01808 -0.00696 0.00391
Re10 0.00126 -0.00008 -0.00197
Re11 0.00061 -0.00172 -0.00148
Re12 0.00021 -0.00042 0.00297
Re13 0.00092 -0.00042 -0.00028
Re14 0.00142 0.00232 -0.00032
Re15 -0.00085 0.00074 0.00130
Re16 -0.00394 0.00199 -0.00258
Re17 -0.00639 0.00917 -0.00660
Re18 0.01023 -0.00552 0.00059
Re19 -0.00239 0.00389 -0.00042
Re20 0.01265 0.01149 0.00195
Re21 0.01184 -0.00380 0.00019
Re22 0.00153 -0.00208 0.00026
Re23 -0.00006 -0.00403 0.00363
Re24 0.00209 0.00309 0.00233
Re25 0.00192 0.00085 0.00268
Re26 -0.00067 -0.00008 -0.00073
Re27 -0.00130 -0.00071 0.00129
Re28 -0.00459 0.00751 -0.00263
Re29 -0.01282 0.00444 0.00151
Re30 0.01072 -0.01598 -0.00023
Re31 -0.00668 0.00372 0.00015
Re32 0.01493 -0.00599 0.00330
Re33 0.00785 -0.01131 -0.00340
Re34 0.00413 0.00195 -0.00349
Re35 0.00107 -0.00359 -0.00630
Re36 -0.00102 0.00134 -0.00209
Re37 0.00142 -0.00045 -0.00310
Re38 0.00224 0.00565 0.00713
Re39 0.00018 0.00026 0.00039
Re40 0.02396 -0.00258 -0.03618
Re41 -0.00177 0.00214 -0.00002
Re42 0.00714 0.00127 0.01636
Re43 0.00007 -0.01732 0.01812
Re44 -0.24668 -0.00102 0.02023
Re45 0.01603 0.02759 -0.00055
Re46 0.00377 -0.00060 0.00125
Re47 0.00152 -0.00156 -0.00116
Re48 -0.00007 0.00354 -0.00160
Au1 0.00104 0.00043 0.00092
Au2 0.00840 -0.01691 -0.00616
Au3 0.00018 0.00028 0.00027
Au4 0.00084 0.00065 0.00074
Au5 0.00005 0.00034 -0.00088
Au6 -0.00154 -0.00148 -0.00119
Au7 0.00180 0.00076 0.00018
Au8 0.00208 0.00669 -0.01440

Re44 moved by -0.01500 0.00000 0.00000; energy -668469.936589
Co1 0.00093 0.00253 0.00045
Co2 -0.00155 -0.00012 -0.00176
Co3 -0.00028 -0.00088 0.00053
Co4 -0.00402 -0.00217 0.00397
Co5 0.00007 -0.00092 0.00037
Co6 -0.00015 -0.00100 0.00068
Co7 -0.02658 -0.00191 -0.00788
Co8 -0.00123 0.00006 -0.00173
Re1 -0.00052 0.00046 -0.00126
Re2 0.00078 -0.00209 -0.00135
Re3 0.00182 -0.00167 0.00085
Re4 -0.00645 0.00641 -0.01692
Re5 -0.00413 -0.00368 -0.00226
Re6 -0.01388 0.00151 -0.00035
Re7 -0.04780 -0.00555 0.02287
Re8 -0.01253 0.00446 -0.00178
Re9 -0.01855 0.00575 -0.00250
Re10 -0.00066 0.00115 0.00077
Re11 -0.00146 0.00099 -0.00040
Re12 0.00067 0.00014 -0.00155
Re13 -0.00370 0.00212 -0.00083
Re14 -0.00094 -0.00409 0.00196
Re15 0.00080 -0.00058 0.00097
Re16 0.00400 -0.00222 0.00034
Re17 0.00607 -0.00805 0.00467
Re18 -0.00743 0.00373 0.00049
Re19 0.00092 -0.00416 0.00049
Re20 -0.01177 -0.01048 -0.00019
Re21 -0.01173 0.00284 0.00083
Re22 -0.00057 0.00254 -0.00156
Re23 -0.00077 0.00319 -0.00554
Re24 -0.00088 -0.00322 -0.00260
Re25 -0.00178 -0.00004 -0.00394
Re26 0.00052 0.00083 0.00105
Re27 0.00211 0.00008 -0.00001
Re28 0.00468 -0.00589 0.00114
Re29 0.01294 -0.00524 -0.00179
Re30 -0.01180 0.01649 0.00059
Re31 0.00569 -0.00334 -0.00160
Re32 -0.01436 0.00686 -0.00145
Re33 -0.00891 0.00850 0.00461
Re34 -0.00285 0.00078 0.00217
Re35 -0.00145 0.00300 0.00509
Re36 0.00285 -0.00194 0.00328
Re37 -0.00186 0.00130 0.00161
Re38 -0.00213 -0.00670 -0.00511
Re39 0.00054 -0.00056 0.00081
Re40 -0.02683 0.00426 0.03663
Re41 0.00124 -0.00041 -0.00157
Re42 -0.00651 -0.00212 -0.01470
Re43 -0.00229 0.01768 -0.01751
Re44 0.24550 -0.00078 -0.01948
Re45 -0.01639 -0.02661 0.00204
Re46 -0.00442 0.00083 -0.00236
Re47 -0.00178 0.00190 -0.00027
Re48 0.00156 -0.00251 0.00052
Au1 0.00127 -0.00017 0.00014
Au2 -0.00347 0.01570 0.00577
Au3 0.00049 0.00019 0.00065
Au4 -0.00150 -0.00107 -0.00163
Au5 -0.00234 -0.00061 -0.00018
Au6 -0.00338 0.00198 0.00129
Au7 0.00035 -0.00037 0.00026
Au8 -0.00417 -0.00710 0.01417

Re44 moved by -0.00662 0.01346 0.00000; energy -668469.936112
Co1 0.00099 0.00158 -0.00013
Co2 -0.00469 -0.00005 -0.00295
Co3 -0.00044 -0.00004 0.00164
Co4 -0.00016 0.00401 -0.00625
Co5 -0.00034 -0.00070 0.00073
Co6 -0.00003 -0.00078 0.00209
Co7 -0.00359 0.00178 -0.00236
Co8 -0.00125 -0.00046 -0.00163
Re1 -0.00129 0.00175 -0.00227
Re2 0.00031 -0.00098 -0.00001
Re3 0.00034 -0.00210 0.00071
Re4 0.00613 0.01160 -0.01689
Re5 -0.00023 -0.00051 -0.00222
Re6 -0.01992 0.00088 0.00066
Re7 -0.00380 -0.00286 0.01396
Re8 -0.01248 0.00901 -0.00112
Re9 -0.01499 0.00292 -0.00273
Re10 -0.00128 0.00404 0.00308
Re11 -0.00157 0.00103 -0.00056
Re12 0.00301 -0.00101 -0.00197
Re13 -0.00220 0.00204 0.00214
Re14 0.00152 0.00114 -0.00045
Re15 0.00110 -0.00102 0.00186
Re16 0.00852 -0.00051 -0.00126
Re17 0.01013 -0.00931 0.00038
Re18 -0.00585 0.00579 0.00004
Re19 0.00587 -0.00338 0.00169
Re20 0.00530 0.01612 -0.00119
Re21 -0.00973 0.00865 0.00071
Re22 0.00060 0.00459 -0.00429
Re23 -0.00366 -0.00140 -0.00479
Re24 0.00163 0.00210 0.00071
Re25 -0.00135 0.00190 -0.00022
Re26 0.00178 0.00054 0.00142
Re27 0.00216 -0.00151 -0.00089
Re28 0.00449 -0.00062 -0.00049
Re29 0.01062 -0.00322 -0.00516
Re30 -0.00979 0.01123 0.00196
Re31 0.00515 0.00089 -0.00158
Re32 -0.01133 0.00969 0.00033
Re33 -0.01493 0.01253 0.00741
Re34 -0.00246 0.00183 0.00048
Re35 -0.00436 -0.00203 0.00595
Re36 0.00186 -0.00121 0.00074
Re37 -0.00084 0.00061 0.00085
Re38 0.00454 0.00371 0.00964
Re39 0.00049 -0.00127 0.00062
Re40 -0.03185 0.01805 0.03675
Re41 0.00155 0.00504 -0.00228
Re42 0.00151 0.01075 0.01890
Re43 -0.02169 0.06372 -0.02923
Re44 0.10829 -0.27650 -0.02741
Re45 0.01883 0.03053 0.00329
Re46 -0.00112 0.00130 -0.00087
Re47 -0.00240 0.00151 -0.00060
Re48 0.00372 0.00107 -0.00248
Au1 0.00150 0.00047 0.00011
Au2 -0.02187 0.04965 0.01620
Au3 0.00034 0.00059 0.00074
Au4 -0.00014 0.00107 0.00110
Au5 -0.00339 -0.00076 -0.00043
Au6 -0.00229 0.00052 0.00095
Au7 0.00106 0.00004 0.00089
Au8 0.00394 0.00594 -0.01403

Re44 moved by 0.00662 -0.01346 0.00000; energy -668469.936247
Co1 -0.00098 0.00052 -0.00164
Co2 0.00311 0.00214 0.00035
Co3 0.00137 -0.00169 0.00159
Co4 -0.00074 -0.00231 0.00307
Co5 0.00027 -0.00136 0.00101
Co6 0.00147 -0.00134 0.00049
Co7 0.00487 -0.00197 0.00534
Co8 -0.00045 0.00066 -0.00136
Re1 0.00231 -0.00216 0.00202
Re2 0.00007 -0.00010 0.00051
Re3 -0.00042 0.00047 0.00075
Re4 -0.00573 -0.01182 0.01656
Re5 -0.00017 0.00159 0.00169
Re6 0.01999 -0.00167 0.00065
Re7 0.00302 0.00307 -0.01534
Re8 0.01316 -0.00862 0.00226
Re9 0.01445 -0.00401 0.00396
Re10 0.00193 -0.00313 -0.00433
Re11 0.00076 -0.00179 -0.00131
Re12 -0.00203 0.00064 0.00345
Re13 -0.00053 -0.00037 -0.00320
Re14 -0.00108 -0.00287 0.00211
Re15 -0.00120 0.00119 0.00041
Re16 -0.00850 0.00039 -0.00095
Re17 -0.01032 0.01036 -0.00236
Re18 0.00858 -0.00753 0.00101
Re19 -0.00726 0.00326 -0.00159
Re20 -0.00446 -0.01522 0.00298
Re21 0.01016 -0.00968 0.00032
Re22 0.00040 -0.00393 0.00281
Re23 0.00279 0.00038 0.00285
Re24 -0.00018 -0.00225 -0.00073
Re25 0.00155 -0.00113 -0.00114
Re26 -0.00196 0.00028 -0.00113
Re27 -0.00138 0.00088 0.00218
Re28 -0.00446 0.00219 -0.00102
Re29 -0.01037 0.00239 0.00492
Re30 0.00876 -0.01074 -0.00163
Re31 -0.00617 -0.00075 0.00006
Re32 0.01192 -0.00871 0.00159
Re33 0.01363 -0.01516 -0.00590
Re34 0.00360 0.00090 -0.00171
Re35 0.00409 0.00157 -0.00713
Re36 0.00000 0.00058 0.00043
Re37 0.00041 0.00015 -0.00240
Re38 -0.00450 -0.00476 -0.00767
Re39 0.00023 0.00099 0.00057
Re40 0.02900 -0.01687 -0.03597
Re41 -0.00219 -0.00291 0.00086
Re42 -0.00094 -0.01169 -0.01725
Re43 0.01798 -0.06011 0.02829
Re44 -0.10852 0.27596 0.02868
Re45 -0.01848 -0.03005 -0.00183
Re46 0.00062 -0.00101 -0.00017
Re47 0.00217 -0.00120 -0.00083
Re48 -0.00220 -0.00009 0.00140
Au1 0.00082 -0.00026 0.00091
Au2 0.02874 -0.05431 -0.01780
Au3 0.00032 -0.00010 0.00016
Au4 -0.00052 -0.00147 -0.00197
Au5 0.00100 0.00049 -0.00062
Au6 -0.00269 0.00004 -0.00074
Au7 0.00112 0.00034 -0.00041
Au8 -0.00622 -0.00627 0.01387

Re44 moved by -0.00393 -0.00635 0.01301; energy -668469.936203
Co1 0.00078 -0.00003 -0.00165
Co2 0.00150 0.00082 -0.00004
Co3 0.00038 -0.00152 0.00076
Co4 -0.00741 -0.01172 0.03080
Co5 0.00037 -0.00137 0.00007
Co6 0.00052 -0.00189 0.00069
Co7 -0.00049 -0.00362 0.00827
Co8 -0.00137 -0.00064 -0.00137
Re1 0.00236 -0.00234 0.00188
Re2 -0.00046 -0.00016 0.00083
Re3 -0.00052 0.00058 -0.00025
Re4 0.00850 -0.01196 0.01579
Re5 0.00098 -0.00031 0.00158
Re6 0.00825 -0.00166 -0.00151
Re7 -0.03389 -0.00126 0.01457
Re8 0.00024 -0.00029 0.00222
Re9 -0.00564 0.00161 -0.00172
Re10 0.00006 0.00128 0.00036
Re11 -0.00008 -0.00021 -0.00084
Re12 -0.00104 -0.00009 0.00170
Re13 -0.00113 0.00079 0.00065
Re14 -0.00303 -0.00518 0.00883
Re15 -0.00008 -0.00090 0.00397
Re16 -0.00041 0.00027 0.00003
Re17 -0.00813 -0.00041 -0.00008
Re18 0.00019 -0.00407 0.00217
Re19 -0.00222 -0.00179 -0.00022
Re20 -0.00770 -0.01161 0.00449
Re21 -0.00094 -0.00305 0.00321
Re22 0.00128 -0.00235 0.00260
Re23 0.00494 -0.00142 -0.00085
Re24 0.00409 0.00819 0.01575
Re25 -0.00073 0.00024 0.00071
Re26 -0.00031 0.00064 0.00080
Re27 0.00167 0.00106 0.00041
Re28 0.00055 -0.00033 0.00005
Re29 0.00181 -0.00609 0.00115
Re30 -0.00599 0.00713 -0.00244
Re31 -0.00159 -0.00258 -0.00085
Re32 -0.00102 0.00104 0.00109
Re33 0.00548 -0.00741 -0.00152
Re34 -0.00041 0.00079 0.00157
Re35 -0.00247 0.00354 -0.00101
Re36 0.00084 -0.00093 0.00052
Re37 -0.00299 0.00129 0.00191
Re38 0.00302 0.00371 0.01508
Re39 0.00155 0.00193 0.00395
Re40 -0.02901 0.01176 0.02961
Re41 -0.00198 0.00219 0.00200
Re42 0.00857 0.01143 0.02822
Re43 0.01314 -0.03761 0.01670
Re44 0.08202 0.11143 -0.25682
Re45 -0.01697 -0.02625 -0.00357
Re46 0.00081 0.00042 0.00037
Re47 -0.00020 0.00028 -0.00070
Re48 -0.00111 -0.00220 0.00226
Au1 0.00160 0.00076 0.00045
Au2 0.00249 -0.00050 -0.00050
Au3 0.00007 0.00027 0.00037
Au4 0.00025 0.00077 -0.00099
Au5 -0.00260 -0.00018 -0.00094
Au6 -0.00317 0.00106 0.00057
Au7 0.00110 0.00061 0.00025
Au8 -0.01431 -0.02197 0.04863

Re44 moved by 0.00393 0.00635 -0.01301; energy -668469.936232
Co1 -0.00071 0.00211 -0.00008
Co2 -0.00308 0.00132 -0.00253
Co3 0.00051 -0.00017 0.00252
Co4 0.00707 0.01429 -0.03583
Co5 -0.00047 -0.00072 0.00167
Co6 0.00105 -0.00023 0.00190
Co7 0.00195 0.00321 -0.00514
Co8 -0.00029 0.00088 -0.00158
Re1 -0.00132 0.00186 -0.00208
Re2 0.00091 -0.00095 -0.00038
Re3 0.00048 -0.00223 0.00175
Re4 -0.00875 0.01221 -0.01640
Re5 -0.00146 0.00136 -0.00211
Re6 -0.00818 0.00082 0.00285
Re7 0.03328 0.00175 -0.01598
Re8 -0.00008 0.00095 -0.00109
Re9 0.00524 -0.00277 0.00299
Re10 0.00050 -0.00028 -0.00151
Re11 -0.00072 -0.00053 -0.00097
Re12 0.00207 -0.00026 -0.00027
Re13 -0.00167 0.00085 -0.00175
Re14 0.00355 0.00350 -0.00730
Re15 0.00011 0.00120 -0.00207
Re16 0.00054 -0.00041 -0.00228
Re17 0.00770 0.00160 -0.00204
Re18 0.00244 0.00213 -0.00086
Re19 0.00095 0.00160 0.00037
Re20 0.00849 0.01243 -0.00262
Re21 0.00119 0.00220 -0.00213
Re22 -0.00039 0.00301 -0.00406
Re23 -0.00604 0.00058 -0.00093
Re24 -0.00316 -0.00882 -0.01641
Re25 0.00092 0.00055 -0.00199
Re26 0.00012 0.00013 -0.00050
Re27 -0.00089 -0.00166 0.00089
Re28 -0.00044 0.00203 -0.00160
Re29 -0.00143 0.00515 -0.00154
Re30 0.00484 -0.00651 0.00282
Re31 0.00054 0.00305 -0.00060
Re32 0.00200 -0.00035 0.00079
Re33 -0.00684 0.00475 0.00284
Re34 0.00172 0.00199 -0.00297
Re35 0.00234 -0.00427 -0.00009
Re36 0.00095 0.00043 0.00065
Re37 0.00245 -0.00043 -0.00328
Re38 -0.00288 -0.00470 -0.01314
Re39 -0.00084 -0.00220 -0.00260
Re40 0.02743 -0.01083 -0.02993
Re41 0.00143 -0.00058 -0.00370
Re42 -0.00784 -0.01199 -0.02551
Re43 -0.01526 0.03802 -0.01589
Re44 -0.08159 -0.11210 0.25357
Re45 0.01686 0.02689 0.00501
Re46 -0.00136 -0.00017 -0.00142
Re47 -0.00003 0.00009 -0.00072
Re48 0.00266 0.00323 -0.00333
Au1 0.00076 -0.00052 0.00064
Au2 0.00244 -0.00027 0.00039
Au3 0.00059 0.00019 0.00051
Au4 -0.00089 -0.00117 0.00010
Au5 0.00024 -0.00009 -0.00008
Au6 -0.00178 -0.00055 -0.00041
Au7 0.00106 -0.00024 0.00025
Au8 0.01100 0.01965 -0.04486

Au1 moved by 0.01500 0.00000 0.00000; energy -668469.936369
Co1 -0.00080 -0.00037 -0.00078
Co2 -0.00113 -0.00033 0.00018
Co3 0.00126 -0.00093 0.00148
Co4 0.00003 0.00044 -0.00167
Co5 0.00172 0.00298 0.00083
Co6 0.00079 0.00034 -0.00071
Co7 0.00157 -0.00041 0.00144
Co8 -0.00127 -0.00121 -0.00305
Re1 0.01567 0.02603 -0.00247
Re2 0.06396 0.00806 0.02568
Re3 0.00510 -0.02640 0.01201
Re4 0.00364 0.00805 0.01656
Re5 0.00270 0.00599 -0.01449
Re6 0.02746 -0.01837 -0.03500
Re7 -0.00020 -0.00072 -0.00034
Re8 0.00091 0.00042 0.00138
Re9 0.00025 -0.00022 -0.00033
Re10 0.00427 0.00847 0.01219
Re11 0.00207 0.00544 -0.01079
Re12 0.00108 -0.00054 0.00085
Re13 -0.00153 0.00022 -0.00078
Re14 0.00106 -0.00028 0.00080
Re15 0.00085 -0.00032 0.00082
Re16 0.00120 -0.00306 -0.00131
Re17 0.00074 0.00032 -0.00071
Re18 0.00104 -0.00065 -0.00010
Re19 -0.00107 -0.00015 0.00008
Re20 0.00056 0.00042 0.00118
Re21 0.00022 -0.00013 0.00101
Re22 0.00173 -0.00138 0.00079
Re23 -0.00054 0.00017 -0.00041
Re24 0.00086 -0.00027 -0.00008
Re25 0.01696 0.02914 0.00371
Re26 0.00069 -0.00018 0.00021
Re27 0.00175 0.00068 0.00074
Re28 -0.00031 0.00077 -0.00076
Re29 0.00039 -0.00014 -0.00046
Re30 -0.00072 0.00078 0.00104
Re31 -0.00041 0.00052 -0.00066
Re32 0.00015 0.00041 0.00034
Re33 -0.00065 -0.00136 0.00044
Re34 0.00177 0.00207 -0.00165
Re35 0.00128 0.00081 0.00043
Re36 0.00189 -0.00055 0.00022
Re37 0.00179 0.00073 -0.00061
Re38 0.00580 -0.02676 -0.01015
Re39 0.06504 0.00941 -0.02421
Re40 0.00143 0.00027 -0.00072
Re41 -0.00003 -0.00091 -0.00123
Re42 0.02769 -0.01736 0.03397
Re43 -0.00103 -0.00068 0.00096
Re44 -0.00001 0.00017 0.00133
Re45 0.00016 0.00001 0.00015
Re46 0.00021 0.00008 -0.00152
Re47 0.00103 -0.00166 -0.00287
Re48 0.00168 -0.00001 0.00016
Au1 -0.26828 -0.00783 -0.00423
Au2 0.00247 0.00085 0.00140
Au3 0.00163 -0.00031 0.00032
Au4 -0.00124 -0.00136 -0.00020
Au5 0.00237 0.00079 -0.00235
Au6 -0.00214 -0.00045 -0.00001
Au7 0.00237 -0.00037 0.00037
Au8 0.00207 0.00081 0.00159

Au1 moved by -0.01500 0.00000 0.00000; energy -668469.936384
Co1 0.00085 0.00248 -0.00095
Co2 -0.00040 0.00245 -0.00275
Co3 -0.00035 -0.00081 0.00180
Co4 -0.00095 0.00130 -0.00161
Co5 -0.00178 -0.00506 0.00087
Co6 0.00077 -0.00248 0.00331
Co7 0.00008 0.00018 0.00152
Co8 -0.00039 0.00145 0.00013
Re1 -0.01504 -0.02745 0.00220
Re2 -0.05909 -0.00900 -0.02352
Re3 -0.00501 0.02455 -0.01050
Re4 -0.00438 -0.00740 -0.01775
Re5 -0.00317 -0.00483 0.01409
Re6 -0.02623 0.01651 0.03491
Re7 -0.00160 0.00124 -0.00086
Re8 -0.00060 0.00017 -0.00019
Re9 -0.00081 -0.00085 0.00155
Re10 -0.00385 -0.00751 -0.01345
Re11 -0.00277 -0.00615 0.00892
Re12 -0.00005 0.00021 0.00058
Re13 -0.00125 0.00144 -0.00035
Re14 -0.00062 -0.00135 0.00081
Re15 -0.00089 0.00046 0.00141
Re16 -0.00112 0.00277 -0.00095
Re17 -0.00084 0.00070 -0.00128
Re18 0.00173 -0.00099 0.00115
Re19 -0.00022 -0.00004 0.00008
Re20 0.00033 0.00059 0.00066
Re21 0.00027 -0.00014 0.00009
Re22 -0.00076 0.00182 -0.00205
Re23 -0.00031 -0.00116 -0.00138
Re24 0.00041 0.00042 -0.00008
Re25 -0.01637 -0.02729 -0.00496
Re26 -0.00085 0.00103 0.00009
Re27 -0.00084 -0.00134 0.00060
Re28 0.00037 0.00093 -0.00077
Re29 -0.00025 -0.00071 0.00010
Re30 -0.00030 -0.00037 -0.00076
Re31 -0.00060 -0.00014 -0.00075
Re32 0.00069 0.00034 0.00153
Re33 -0.00053 -0.00137 0.00080
Re34 -0.00063 0.00061 0.00042
Re35 -0.00156 -0.00137 -0.00159
Re36 -0.00002 0.00001 0.00104
Re37 -0.00225 0.00012 -0.00098
Re38 -0.00589 0.02605 0.01215
Re39 -0.06893 -0.00992 0.02715
Re40 -0.00214 0.00001 -0.00048
Re41 -0.00050 0.00266 -0.00033
Re42 -0.02875 0.01754 -0.03388
Re43 -0.00047 -0.00024 0.00007
Re44 0.00021 -0.00048 0.00011
Re45 -0.00105 -0.00052 0.00120
Re46 -0.00072 0.00020 0.00047
Re47 -0.00135 0.00205 0.00150
Re48 -0.00026 0.00094 -0.00118
Au1 0.27087 0.00797 0.00432
Au2 0.00246 -0.00141 -0.00154
Au3 -0.00097 0.00077 0.00057
Au4 0.00059 0.00090 -0.00069
Au5 -0.00458 -0.00101 0.00125
Au6 -0.00281 0.00103 0.00016
Au7 -0.00017 0.00073 0.00004
Au8 -0.00437 -0.00121 -0.00209

Au1 moved by -0.00662 0.01346 0.00000; energy -668469.936372
Co1 -0.00075 0.00355 0.00067
Co2 -0.00210 0.00026 -0.00294
Co3 -0.00019 -0.00032 0.00175
Co4 -0.00106 0.00106 -0.00168
Co5 0.00304 0.00238 0.00094
Co6 0.00196 -0.00030 -0.00066
Co7 0.00034 0.00051 0.00160
Co8 -0.00178 -0.00074 0.00005
Re1 0.01754 0.02612 -0.00336
Re2 -0.02582 -0.00646 -0.01134
Re3 -0.01822 0.05612 -0.02308
Re4 0.00436 0.00767 0.01777
Re5 0.00387 0.00588 -0.01421
Re6 -0.02814 0.01661 0.03536
Re7 -0.00225 0.00067 -0.00031
Re8 0.00019 0.00053 0.00126
Re9 -0.00060 0.00040 0.00010
Re10 0.00517 0.00691 0.01242
Re11 0.00411 0.00528 -0.01138
Re12 -0.00030 0.00115 0.00120
Re13 -0.00222 0.00290 -0.00024
Re14 -0.00020 -0.00026 0.00096
Re15 0.00026 0.00104 0.00127
Re16 -0.00089 0.00188 -0.00110
Re17 -0.00151 0.00034 -0.00129
Re18 0.00168 -0.00120 0.00129
Re19 -0.00058 -0.00059 0.00035
Re20 0.00069 0.00034 0.00044
Re21 0.00008 -0.00006 0.00016
Re22 0.00064 0.00044 -0.00135
Re23 -0.00196 -0.00068 -0.00175
Re24 -0.00003 0.00068 -0.00058
Re25 0.01866 0.02817 0.00286
Re26 -0.00015 0.00186 0.00016
Re27 -0.00018 -0.00007 0.00057
Re28 0.00022 0.00082 -0.00073
Re29 0.00016 -0.00058 -0.00067
Re30 -0.00053 -0.00010 -0.00068
Re31 -0.00024 0.00042 -0.00017
Re32 0.00023 0.00036 0.00120
Re33 -0.00043 -0.00149 0.00087
Re34 0.00080 0.00303 -0.00183
Re35 0.00011 0.00143 0.00022
Re36 0.00090 0.00018 0.00040
Re37 -0.00071 0.00022 -0.00077
Re38 -0.02010 0.06254 0.02571
Re39 -0.02665 -0.00696 0.01205
Re40 -0.00278 -0.00039 -0.00073
Re41 -0.00053 0.00173 -0.00028
Re42 -0.02871 0.01761 -0.03410
Re43 -0.00092 -0.00094 0.00021
Re44 0.00043 0.00017 0.00145
Re45 -0.00024 -0.00028 0.00017
Re46 -0.00277 0.00087 0.00165
Re47 -0.00023 0.00059 0.00015
Re48 0.00016 0.00067 -0.00081
Au1 0.11300 -0.24540 -0.00814
Au2 0.00360 0.00029 0.00140
Au3 -0.00082 0.00110 0.00048
Au4 -0.00080 0.00333 -0.00254
Au5 -0.00189 -0.00121 -0.00045
Au6 -0.00331 0.00019 0.00015
Au7 -0.00001 0.00098 0.00014
Au8 -0.00161 -0.00124 -0.00026

Au1 moved by 0.00662 -0.01346 0.00000; energy -668469.936381
Co1 0.00084 -0.00151 -0.00244
Co2 0.00058 0.00189 0.00038
Co3 0.00110 -0.00141 0.00155
Co4 0.00015 0.00069 -0.00160
Co5 -0.00311 -0.00449 0.00077
Co6 -0.00043 -0.00183 0.00327
Co7 0.00131 -0.00074 0.00135
Co8 0.00012 0.00097 -0.00298
Re1 -0.01725 -0.02740 0.00310
Re2 0.02658 0.00536 0.01181
Re3 0.01992 -0.06180 0.02618
Re4 -0.00524 -0.00696 -0.01901
Re5 -0.00421 -0.00479 0.01380
Re6 0.02956 -0.01833 -0.03555
Re7 0.00045 -0.00015 -0.00088
Re8 0.00017 0.00005 -0.00010
Re9 0.00002 -0.00144 0.00114
Re10 -0.00462 -0.00605 -0.01369
Re11 -0.00497 -0.00590 0.00951
Re12 0.00136 -0.00158 0.00025
Re13 -0.00056 -0.00124 -0.00090
Re14 0.00079 -0.00141 0.00058
Re15 -0.00038 -0.00077 0.00103
Re16 0.00096 -0.00209 -0.00117
Re17 0.00147 0.00073 -0.00069
Re18 0.00108 -0.00048 -0.00024
Re19 -0.00072 0.00039 -0.00019
Re20 0.00019 0.00065 0.00139
Re21 0.00041 -0.00024 0.00094
Re22 0.00027 0.00004 0.00007
Re23 0.00115 -0.00034 -0.00004
Re24 0.00126 -0.00043 0.00045
Re25 -0.01773 -0.02652 -0.00413
Re26 0.00005 -0.00115 0.00022
Re27 0.00093 -0.00059 0.00071
Re28 -0.00013 0.00087 -0.00079
Re29 -0.00005 -0.00026 0.00031
Re30 -0.00048 0.00052 0.00096
Re31 -0.00078 -0.00005 -0.00123
Re32 0.00061 0.00041 0.00068
Re33 -0.00072 -0.00122 0.00037
Re34 0.00035 -0.00036 0.00059
Re35 -0.00040 -0.00200 -0.00139
Re36 0.00088 -0.00074 0.00081
Re37 0.00023 0.00063 -0.00082
Re38 0.01839 -0.05940 -0.02201
Re39 0.02702 0.00672 -0.01086
Re40 0.00200 0.00063 -0.00046
Re41 -0.00001 -0.00005 -0.00130
Re42 0.02760 -0.01762 0.03422
Re43 -0.00056 0.00004 0.00082
Re44 -0.00020 -0.00053 0.00002
Re45 -0.00069 -0.00021 0.00114
Re46 0.00219 -0.00055 -0.00267
Re47 -0.00003 -0.00023 -0.00154
Re48 0.00137 0.00026 -0.00023
Au1 -0.11055 0.24557 0.00854
Au2 0.00134 -0.00087 -0.00155
Au3 0.00148 -0.00065 0.00042
Au4 0.00012 -0.00366 0.00156
Au5 -0.00045 0.00098 -0.00058
Au6 -0.00165 0.00038 0.00001
Au7 0.00221 -0.00060 0.00027
Au8 -0.00057 0.00087 -0.00015

Au1 moved by -0.00393 -0.00635 0.01301; energy -668469.936377
Co1 0.00084 0.00162 -0.00343
Co2 0.00153 0.00133 0.00000
Co3 0.00044 -0.00094 0.00236
Co4 -0.00053 0.00087 -0.00146
Co5 -0.00234 -0.00472 0.00045
Co6 -0.00158 -0.00479 0.00900
Co7 0.00061 -0.00024 0.00219
Co8 -0.00150 0.00220 -0.00013
Re1 -0.01482 -0.02504 0.00173
Re2 0.00207 -0.00088 -0.00082
Re3 0.01351 -0.03307 0.01256
Re4 0.00647 0.01239 0.02823
Re5 -0.01183 -0.01769 0.04983
Re6 -0.02218 0.01379 0.02380
Re7 -0.00098 0.00050 0.00231
Re8 -0.00070 -0.00006 0.00005
Re9 -0.00068 -0.00081 0.00154
Re10 0.01124 0.01740 0.03022
Re11 -0.01589 -0.02562 0.04360
Re12 0.00030 -0.00108 0.00143
Re13 -0.00060 -0.00042 -0.00099
Re14 -0.00019 -0.00037 0.00059
Re15 -0.00151 0.00008 0.00096
Re16 -0.00099 0.00130 -0.00046
Re17 -0.00051 0.00120 -0.00047
Re18 0.00135 -0.00078 0.00066
Re19 -0.00026 -0.00003 -0.00058
Re20 0.00019 0.00060 0.00088
Re21 0.00025 -0.00024 0.00036
Re22 -0.00030 0.00110 -0.00149
Re23 0.00023 -0.00077 -0.00135
Re24 0.00115 0.00060 0.00110
Re25 -0.01612 -0.02536 -0.00384
Re26 0.00056 -0.00017 0.00058
Re27 0.00049 -0.00181 0.00083
Re28 0.00018 0.00095 -0.00062
Re29 0.00028 -0.00007 0.00070
Re30 -0.00043 0.00003 0.00014
Re31 -0.00085 -0.00058 -0.00110
Re32 0.00056 0.00021 0.00124
Re33 -0.00074 -0.00133 0.00063
Re34 -0.00124 -0.00185 0.00113
Re35 0.00058 0.00043 -0.00082
Re36 0.00105 0.00046 0.00186
Re37 -0.00132 0.00042 -0.00142
Re38 -0.00050 -0.00011 -0.00023
Re39 -0.03857 -0.00290 0.01328
Re40 0.00100 0.00023 0.00017
Re41 0.00067 0.00056 -0.00048
Re42 0.02287 -0.01508 0.02427
Re43 -0.00052 0.00015 -0.00023
Re44 0.00034 -0.00070 -0.00003
Re45 -0.00092 -0.00038 0.00118
Re46 0.00075 -0.00013 -0.00164
Re47 -0.00092 0.00078 -0.00064
Re48 0.00046 0.00000 0.00017
Au1 0.07201 0.11050 -0.23800
Au2 0.00333 0.00086 0.00312
Au3 0.00029 -0.00010 0.00033
Au4 0.00030 -0.00293 -0.00053
Au5 -0.00397 -0.00073 -0.00064
Au6 -0.00237 0.00077 -0.00019
Au7 0.00083 0.00006 -0.00002
Au8 -0.00090 0.00039 -0.00189

Au1 moved by 0.00393 0.00635 -0.01301; energy -668469.936337
Co1 -0.00075 0.00044 0.00169
Co2 -0.00300 0.00082 -0.00256
Co3 0.00048 -0.00080 0.00092
Co4 -0.00040 0.00088 -0.00183
Co5 0.00225 0.00259 0.00127
Co6 0.00313 0.00267 -0.00642
Co7 0.00104 0.00001 0.00076
Co8 -0.00018 -0.00190 -0.00280
Re1 0.01552 0.02410 -0.00220
Re2 -0.00154 -0.00041 0.00120
Re3 -0.01291 0.03064 -0.01085
Re4 -0.00751 -0.01212 -0.03006
Re5 0.01242 0.02037 -0.05456
Re6 0.02277 -0.01504 -0.02286
Re7 -0.00076 0.00010 -0.00375
Re8 0.00103 0.00061 0.00103
Re9 0.00015 -0.00021 -0.00047
Re10 -0.01040 -0.01589 -0.03083
Re11 0.01380 0.02280 -0.04176
Re12 0.00071 0.00059 0.00014
Re13 -0.00217 0.00203 -0.00016
Re14 0.00068 -0.00127 0.00099
Re15 0.00144 0.00008 0.00129
Re16 0.00106 -0.00155 -0.00178
Re17 0.00037 -0.00017 -0.00150
Re18 0.00141 -0.00089 0.00037
Re19 -0.00102 -0.00018 0.00073
Re20 0.00066 0.00040 0.00095
Re21 0.00023 -0.00004 0.00075
Re22 0.00116 -0.00058 0.00016
Re23 -0.00114 -0.00021 -0.00047
Re24 0.00015 -0.00037 -0.00119
Re25 0.01661 0.02668 0.00264
Re26 -0.00068 0.00093 -0.00024
Re27 0.00028 0.00115 0.00047
Re28 -0.00013 0.00067 -0.00090
Re29 -0.00009 -0.00065 -0.00098
Re30 -0.00061 0.00036 0.00013
Re31 -0.00018 0.00092 -0.00034
Re32 0.00029 0.00052 0.00063
Re33 -0.00042 -0.00138 0.00061
Re34 0.00232 0.00441 -0.00222
Re35 -0.00089 -0.00104 -0.00032
Re36 0.00077 -0.00096 -0.00057
Re37 0.00077 0.00043 -0.00022
Re38 0.00039 -0.00093 0.00217
Re39 0.03818 0.00285 -0.01183
Re40 -0.00175 0.00003 -0.00134
Re41 -0.00120 0.00110 -0.00108
Re42 -0.02316 0.01475 -0.02316
Re43 -0.00098 -0.00105 0.00124
Re44 -0.00015 0.00036 0.00141
Re45 0.00002 -0.00004 -0.00002
Re46 -0.00119 0.00035 0.00053
Re47 0.00071 -0.00047 -0.00079
Re48 0.00091 0.00084 -0.00104
Au1 -0.06868 -0.10888 0.24021
Au2 0.00159 -0.00146 -0.00331
Au3 0.00035 0.00060 0.00060
Au4 -0.00098 0.00257 -0.00038
Au5 0.00173 0.00049 -0.00040
Au6 -0.00257 -0.00019 0.00036
Au7 0.00140 0.00030 0.00046
Au8 -0.00131 -0.00077 0.00147

Au2 moved by 0.01500 0.00000 0.00000; energy -668469.936430
Co1 -0.00016 -0.00030 0.00078
Co2 -0.00152 -0.00015 -0.00115
Co3 0.00111 -0.00087 0.00129
Co4 -0.00161 -0.00032 -0.00161
Co5 0.00000 0.00005 -0.00072
Co6 0.00241 0.00285 0.00135
Co7 0.00144 -0.00024 0.00154
Co8 0.00182 0.00055 0.00011
Re1 0.00031 0.00016 -0.00015
Re2 0.00092 -0.00056 0.00008
Re3 0.00036 -0.00083 0.00058
Re4 0.00457 0.01068 0.01726
Re5 0.00102 0.00173 0.00096
Re6 0.00162 -0.00085 0.00070
Re7 0.01440 0.02906 0.00244
Re8 0.06246 0.00999 0.02391
Re9 0.00125 0.00009 0.00069
Re10 0.00399 0.00858 0.01954
Re11 -0.00058 0.00021 -0.00117
Re12 0.00047 0.00005 0.00151
Re13 -0.00231 0.00092 -0.00032
Re14 0.00063 -0.00076 0.00059
Re15 0.00103 -0.00048 0.00180
Re16 0.00216 -0.00236 0.00180
Re17 0.00027 -0.00078 -0.00272
Re18 0.00317 -0.00116 0.00052
Re19 0.00396 -0.00003 0.00058
Re20 0.00161 0.00066 0.00068
Re21 0.06123 0.00880 -0.02315
Re22 0.00139 -0.00337 -0.00102
Re23 -0.00008 -0.00302 -0.00087
Re24 0.02507 -0.01590 0.03166
Re25 0.00046 -0.00033 -0.00060
Re26 -0.00002 0.00026 -0.00044
Re27 0.00134 -0.00034 -0.00055
Re28 0.00122 0.00195 -0.00185
Re29 0.00324 0.00768 -0.01390
Re30 0.00042 -0.00057 0.00048
Re31 0.01454 0.02691 -0.00310
Re32 0.00142 -0.00009 0.00136
Re33 0.00446 -0.02740 0.01132
Re34 0.00036 0.00157 -0.00039
Re35 0.00250 0.00613 -0.01662
Re36 0.02745 -0.01774 -0.03242
Re37 -0.00072 0.00026 -0.00051
Re38 0.00106 -0.00064 0.00219
Re39 0.00029 -0.00064 0.00051
Re40 -0.00045 0.00039 -0.00098
Re41 -0.00055 0.00138 0.00006
Re42 0.00046 -0.00078 0.00032
Re43 0.00045 -0.00237 0.00048
Re44 0.00597 -0.02532 -0.00982
Re45 0.00036 -0.00044 0.00043
Re46 0.00155 0.00077 -0.00038
Re47 0.00082 0.00084 -0.00092
Re48 0.00064 0.00020 -0.00095
Au1 0.00117 0.00139 0.00215
Au2 -0.26303 -0.01404 -0.00876
Au3 0.00103 0.00030 0.00052
Au4 0.00006 -0.00096 -0.00045
Au5 -0.00084 -0.00088 -0.00068
Au6 0.00095 0.00150 -0.00201
Au7 0.00180 -0.00011 0.00017
Au8 -0.00081 -0.00132 -0.00215

Au2 moved by -0.01500 0.00000 0.00000; energy -668469.936382
Co1 0.00024 0.00238 -0.00248
Co2 -0.00003 0.00231 -0.00144
Co3 -0.00020 -0.00087 0.00195
Co4 0.00072 0.00206 -0.00167
Co5 -0.00005 -0.00215 0.00248
Co6 -0.00087 -0.00500 0.00121
Co7 0.00021 0.00000 0.00139
Co8 -0.00354 -0.00031 -0.00309
Re1 0.00073 -0.00057 -0.00009
Re2 -0.00051 -0.00052 0.00038
Re3 -0.00043 -0.00083 0.00092
Re4 -0.00563 -0.01015 -0.01863
Re5 -0.00140 -0.00063 -0.00140
Re6 -0.00169 0.00005 0.00061
Re7 -0.01581 -0.02747 -0.00368
Re8 -0.05762 -0.00931 -0.02127
Re9 -0.00174 -0.00116 0.00058
Re10 -0.00329 -0.00756 -0.02058
Re11 -0.00028 -0.00105 -0.00074
Re12 0.00054 -0.00042 -0.00008
Re13 -0.00046 0.00073 -0.00074
Re14 -0.00008 -0.00089 0.00097
Re15 -0.00110 0.00065 0.00049
Re16 -0.00200 0.00211 -0.00394
Re17 -0.00047 0.00184 0.00084
Re18 -0.00046 -0.00048 0.00056
Re19 -0.00527 -0.00018 -0.00050
Re20 -0.00083 0.00035 0.00121
Re21 -0.06536 -0.00927 0.02567
Re22 -0.00043 0.00376 -0.00029
Re23 -0.00084 0.00214 -0.00098
Re24 -0.02525 0.01716 -0.03313
Re25 -0.00030 0.00110 -0.00069
Re26 -0.00013 0.00052 0.00078
Re27 -0.00052 -0.00031 0.00186
Re28 -0.00120 -0.00033 0.00035
Re29 -0.00292 -0.00842 0.01352
Re30 -0.00144 0.00103 -0.00020
Re31 -0.01598 -0.02763 0.00166
Re32 -0.00061 0.00089 0.00048
Re33 -0.00549 0.02449 -0.01014
Re34 0.00083 0.00121 -0.00088
Re35 -0.00287 -0.00668 0.01563
Re36 -0.02425 0.01616 0.03238
Re37 0.00026 0.00059 -0.00103
Re38 -0.00098 -0.00035 -0.00021
Re39 0.00041 0.00037 0.00069
Re40 -0.00027 -0.00009 -0.00014
Re41 0.00006 0.00027 -0.00154
Re42 -0.00001 -0.00010 0.00124
Re43 -0.00193 0.00147 0.00044
Re44 -0.00590 0.02522 0.01122
Re45 -0.00127 -0.00012 0.00085
Re46 -0.00208 -0.00051 -0.00074
Re47 -0.00102 -0.00051 -0.00053
Re48 0.00083 0.00071 -0.00008
Au1 0.00115 -0.00114 -0.00109
Au2 0.26822 0.01361 0.00795
Au3 -0.00038 0.00016 0.00037
Au4 -0.00071 0.00050 -0.00046
Au5 -0.00151 0.00064 -0.00037
Au6 -0.00578 -0.00091 0.00211
Au7 0.00040 0.00048 0.00025
Au8 -0.00140 0.00098 0.00178

Au2 moved by -0.00662 0.01346 0.00000; energy -668469.936378
Co1 -0.00117 0.00041 -0.00264
Co2 -0.00145 0.00356 0.00024
Co3 0.00018 -0.00022 0.00183
Co4 -0.00096 0.00329 -0.00337
Co5 0.00131 -0.00029 -0.00145
Co6 0.00386 0.00218 0.00134
Co7 0.00050 0.00057 0.00139
Co8 -0.00190 -0.00100 -0.00135
Re1 0.00101 -0.00024 0.00033
Re2 -0.00014 -0.00007 0.00133
Re3 -0.00028 -0.00094 0.00103
Re4 0.00684 0.00824 0.01632
Re5 0.00033 0.00243 0.00084
Re6 -0.00057 -0.00011 0.00026
Re7 0.01790 0.02854 0.00267
Re8 -0.02632 -0.00563 -0.01042
Re9 -0.00059 -0.00008 0.00019
Re10 0.00616 0.00742 0.01927
Re11 0.00007 -0.00027 -0.00155
Re12 0.00019 -0.00064 0.00001
Re13 -0.00113 -0.00004 -0.00062
Re14 0.00005 -0.00131 0.00083
Re15 -0.00064 0.00091 0.00020
Re16 -0.00013 0.00012 -0.00227
Re17 0.00054 0.00055 -0.00055
Re18 0.00095 -0.00064 0.00083
Re19 -0.00280 -0.00009 -0.00044
Re20 0.00008 0.00127 0.00122
Re21 -0.02673 -0.00670 0.01169
Re22 0.00027 0.00243 -0.00055
Re23 -0.00018 0.00086 -0.00099
Re24 -0.02616 0.01665 -0.03346
Re25 -0.00065 0.00064 -0.00053
Re26 -0.00057 0.00081 0.00036
Re27 -0.00018 0.00044 0.00119
Re28 0.00017 0.00241 -0.00199
Re29 0.00589 0.00699 -0.01459
Re30 -0.00172 0.00195 -0.00003
Re31 0.01726 0.02556 -0.00316
Re32 0.00020 0.00189 0.00084
Re33 -0.01728 0.05436 -0.02106
Re34 0.00109 0.00088 -0.00029
Re35 0.00431 0.00527 -0.01769
Re36 -0.02626 0.01638 0.03294
Re37 -0.00022 -0.00013 -0.00095
Re38 -0.00083 0.00021 0.00067
Re39 0.00024 0.00021 0.00080
Re40 -0.00211 0.00064 0.00125
Re41 -0.00225 0.00091 -0.00278
Re42 -0.00080 0.00104 0.00094
Re43 -0.00351 0.00357 0.00048
Re44 -0.01805 0.05780 0.02335
Re45 -0.00071 0.00061 0.00094
Re46 -0.00332 -0.00065 -0.00097
Re47 -0.00203 -0.00064 -0.00052
Re48 0.00067 0.00038 0.00003
Au1 0.00218 0.00064 0.00184
Au2 0.10712 -0.24326 -0.00486
Au3 -0.00037 0.00081 0.00043
Au4 -0.00109 -0.00018 -0.00062
Au5 -0.00198 -0.00022 -0.00036
Au6 -0.00287 -0.00101 0.00036
Au7 0.00086 0.00082 0.00004
Au8 -0.00228 -0.00030 0.00172

Au2 moved by 0.00662 -0.01346 0.00000; energy -668469.936455
Co1 0.00126 0.00169 0.00095
Co2 -0.00005 -0.00148 -0.00286
Co3 0.00073 -0.00153 0.00142
Co4 0.00001 -0.00148 0.00006
Co5 -0.00138 -0.00179 0.00320
Co6 -0.00231 -0.00431 0.00122
Co7 0.00115 -0.00080 0.00154
Co8 0.00027 0.00121 -0.00161
Re1 0.00000 -0.00017 -0.00057
Re2 0.00059 -0.00103 -0.00090
Re3 0.00025 -0.00071 0.00048
Re4 -0.00766 -0.00786 -0.01776
Re5 -0.00073 -0.00131 -0.00127
Re6 0.00038 -0.00072 0.00100
Re7 -0.01888 -0.02709 -0.00394
Re8 0.02696 0.00622 0.01154
Re9 -0.00003 -0.00096 0.00100
Re10 -0.00563 -0.00626 -0.02028
Re11 -0.00096 -0.00055 -0.00034
Re12 0.00085 0.00028 0.00142
Re13 -0.00165 0.00170 -0.00044
Re14 0.00047 -0.00036 0.00075
Re15 0.00055 -0.00071 0.00206
Re16 0.00022 -0.00032 0.00009
Re17 -0.00069 0.00048 -0.00136
Re18 0.00187 -0.00100 0.00023
Re19 0.00150 -0.00012 0.00051
Re20 0.00087 -0.00026 0.00058
Re21 0.02696 0.00648 -0.01064
Re22 0.00064 -0.00197 -0.00077
Re23 -0.00072 -0.00179 -0.00086
Re24 0.02589 -0.01562 0.03200
Re25 0.00081 0.00013 -0.00075
Re26 0.00041 -0.00001 -0.00003
Re27 0.00098 -0.00106 0.00013
Re28 -0.00012 -0.00079 0.00048
Re29 -0.00579 -0.00757 0.01423
Re30 0.00074 -0.00161 0.00033
Re31 -0.01908 -0.02604 0.00171
Re32 0.00069 -0.00122 0.00108
Re33 0.01793 -0.06114 0.02370
Re34 0.00014 0.00189 -0.00098
Re35 -0.00451 -0.00589 0.01663
Re36 0.02965 -0.01780 -0.03307
Re37 -0.00025 0.00098 -0.00059
Re38 0.00094 -0.00124 0.00132
Re39 0.00047 -0.00052 0.00038
Re40 0.00134 -0.00031 -0.00234
Re41 0.00181 0.00069 0.00133
Re42 0.00122 -0.00184 0.00063
Re43 0.00201 -0.00447 0.00042
Re44 0.01646 -0.05407 -0.02058
Re45 -0.00025 -0.00100 0.00042
Re46 0.00272 0.00090 -0.00015
Re47 0.00189 0.00100 -0.00092
Re48 0.00080 0.00052 -0.00106
Au1 0.00015 -0.00040 -0.00079
Au2 -0.10231 0.24261 0.00441
Au3 0.00103 -0.00035 0.00047
Au4 0.00044 -0.00028 -0.00028
Au5 -0.00036 -0.00003 -0.00067
Au6 -0.00207 0.00157 -0.00020
Au7 0.00134 -0.00045 0.00036
Au8 0.00005 -0.00006 -0.00210

Au2 moved by -0.00393 -0.00635 0.01301; energy -668469.936212
Co1 0.00224 0.00125 0.00043
Co2 -0.00019 0.00188 -0.00365
Co3 0.00048 -0.00148 0.00237
Co4 0.00056 -0.00131 -0.00236
Co5 -0.00238 -0.00413 0.00863
Co6 -0.00149 -0.00460 0.00120
Co7 0.00068 -0.00050 0.00204
Co8 -0.00022 0.00082 -0.00363
Re1 -0.00017 -0.00079 -0.00030
Re2 -0.00058 0.00005 0.00071
Re3 -0.00037 -0.00116 0.00080
Re4 0.01310 0.02162 0.03319
Re5 0.00011 0.00084 -0.00043
Re6 0.00005 0.00042 0.00156
Re7 -0.01719 -0.02686 -0.00393
Re8 0.00189 -0.00056 0.00032
Re9 -0.00071 -0.00185 0.00071
Re10 0.00964 0.01512 0.03222
Re11 -0.00023 -0.00027 -0.00043
Re12 0.00055 -0.00018 0.00090
Re13 -0.00136 0.00157 -0.00122
Re14 0.00025 -0.00045 0.00104
Re15 -0.00004 -0.00035 0.00185
Re16 -0.00072 0.00095 -0.00267
Re17 -0.00070 0.00086 -0.00124
Re18 0.00034 -0.00135 0.00173
Re19 -0.00284 -0.00009 -0.00101
Re20 0.00019 0.00099 0.00105
Re21 -0.03430 -0.00224 0.01219
Re22 -0.00089 0.00230 -0.00040
Re23 0.00053 -0.00092 -0.00067
Re24 0.02111 -0.01298 0.02217
Re25 0.00026 0.00028 0.00314
Re26 0.00034 0.00047 0.00053
Re27 -0.00071 -0.00068 0.00151
Re28 -0.00167 -0.00209 0.00084
Re29 -0.02008 -0.03356 0.05577
Re30 -0.00075 -0.00069 0.00095
Re31 -0.01531 -0.02348 0.00045
Re32 0.00087 -0.00006 0.00114
Re33 0.01188 -0.03150 0.01099
Re34 0.00059 0.00169 -0.00135
Re35 -0.01327 -0.02332 0.05831
Re36 -0.01949 0.01279 0.02343
Re37 0.00035 0.00048 -0.00166
Re38 0.00108 -0.00116 0.00133
Re39 0.00025 -0.00038 0.00060
Re40 0.00054 -0.00020 -0.00226
Re41 0.00099 0.00025 -0.00089
Re42 0.00075 -0.00001 0.00197
Re43 0.00010 -0.00157 -0.00035
Re44 0.00014 -0.00081 -0.00002
Re45 -0.00138 -0.00077 0.00056
Re46 0.00165 0.00022 0.00020
Re47 -0.00071 0.00052 -0.00042
Re48 0.00084 0.00054 -0.00017
Au1 0.00194 0.00131 0.00373
Au2 0.07121 0.11347 -0.26356
Au3 0.00033 -0.00016 0.00089
Au4 -0.00007 -0.00006 -0.00092
Au5 -0.00102 0.00032 -0.00080
Au6 -0.00560 -0.00027 -0.00006
Au7 0.00103 0.00015 0.00079
Au8 -0.00240 0.00167 0.00217

Au2 moved by 0.00393 0.00635 -0.01301; energy -668469.936163
Co1 -0.00210 0.00085 -0.00212
Co2 -0.00132 0.00024 0.00106
Co3 0.00045 -0.00024 0.00092
Co4 -0.00151 0.00313 -0.00091
Co5 0.00233 0.00207 -0.00689
Co6 0.00302 0.00242 0.00134
Co7 0.00099 0.00029 0.00092
Co8 -0.00147 -0.00058 0.00068
Re1 0.00117 0.00035 0.00003
Re2 0.00103 -0.00115 -0.00035
Re3 0.00031 -0.00052 0.00071
Re4 -0.01361 -0.02056 -0.03394
Re5 -0.00053 0.00022 0.00003
Re6 -0.00019 -0.00118 -0.00022
Re7 0.01575 0.02801 0.00279
Re8 -0.00151 0.00084 0.00068
Re9 0.00014 0.00082 0.00053
Re10 -0.00934 -0.01453 -0.03391
Re11 -0.00055 -0.00041 -0.00138
Re12 0.00046 -0.00021 0.00051
Re13 -0.00144 0.00010 0.00014
Re14 0.00026 -0.00120 0.00054
Re15 -0.00002 0.00062 0.00023
Re16 0.00071 -0.00111 0.00038
Re17 0.00062 0.00012 -0.00074
Re18 0.00235 -0.00038 -0.00054
Re19 0.00146 -0.00012 0.00110
Re20 0.00063 -0.00003 0.00081
Re21 0.03384 0.00230 -0.01102
Re22 0.00180 -0.00188 -0.00089
Re23 -0.00141 -0.00009 -0.00118
Re24 -0.02060 0.01371 -0.02254
Re25 -0.00007 0.00056 -0.00465
Re26 -0.00048 0.00031 -0.00021
Re27 0.00157 0.00007 -0.00035
Re28 0.00164 0.00361 -0.00218
Re29 0.01886 0.03029 -0.05171
Re30 -0.00029 0.00097 -0.00050
Re31 0.01395 0.02332 -0.00208
Re32 -0.00004 0.00075 0.00075
Re33 -0.01234 0.02818 -0.00968
Re34 0.00059 0.00100 0.00006
Re35 0.01403 0.02477 -0.06414
Re36 0.02211 -0.01382 -0.02245
Re37 -0.00080 0.00035 0.00011
Re38 -0.00101 0.00015 0.00058
Re39 0.00043 0.00010 0.00058
Re40 -0.00120 0.00044 0.00105
Re41 -0.00158 0.00144 -0.00068
Re42 -0.00027 -0.00083 -0.00039
Re43 -0.00154 0.00058 0.00131
Re44 -0.00021 0.00042 0.00127
Re45 0.00050 0.00030 0.00076
Re46 -0.00221 0.00001 -0.00129
Re47 0.00046 -0.00018 -0.00102
Re48 0.00062 0.00036 -0.00088
Au1 0.00036 -0.00110 -0.00271
Au2 -0.06535 -0.11274 0.26454
Au3 0.00034 0.00061 0.00002
Au4 -0.00057 -0.00039 0.00002
Au5 -0.00132 -0.00055 -0.00024
Au6 0.00076 0.00086 0.00022
Au7 0.00116 0.00022 -0.00037
Au8 0.00016 -0.00197 -0.00251

Au3 moved by 0.01500 0.00000 0.00000; energy -668469.936374
Co1 0.00253 0.00171 0.00051
Co2 -0.00088 -0.00036 -0.00300
Co3 0.00043 0.00066 0.00334
Co4 -0.00052 -0.00046 -0.00002
Co5 0.00093 -0.00098 0.00111
Co6 0.00141 -0.00124 0.00135
Co7 0.00097 0.00128 -0.00028
Co8 -0.00037 -0.00026 -0.00169
Re1 0.00334 0.00008 -0.00019
Re2 0.00582 -0.02728 -0.01069
Re3 0.05728 0.00883 -0.02250
Re4 0.00120 0.00037 -0.00054
Re5 0.00053 -0.00084 -0.00040
Re6 0.02746 -0.01852 0.03555
Re7 -0.00146 0.00024 -0.00049
Re8 0.00071 0.00047 0.00157
Re9 0.00061 -0.00043 0.00011
Re10 0.00042 0.00099 -0.00137
Re11 0.00014 -0.00191 -0.00169
Re12 0.00224 0.00000 0.00099
Re13 0.01940 0.03541 -0.00429
Re14 0.05956 0.00826 0.02192
Re15 0.00551 -0.02678 0.01176
Re16 0.00341 0.00544 0.01392
Re17 0.00297 0.00653 -0.01661
Re18 0.03018 -0.01714 -0.03266
Re19 0.00040 -0.00087 0.00005
Re20 0.00099 0.00058 0.00120
Re21 0.00043 -0.00026 0.00012
Re22 0.00295 0.00690 0.01010
Re23 0.00262 0.00677 -0.01190
Re24 0.00122 -0.00068 -0.00025
Re25 0.00035 -0.00070 -0.00093
Re26 0.00106 0.00014 0.00009
Re27 0.00062 -0.00037 0.00074
Re28 0.00066 -0.00253 -0.00093
Re29 0.00123 0.00031 -0.00021
Re30 -0.00081 -0.00028 -0.00054
Re31 -0.00080 -0.00006 -0.00100
Re32 0.00057 0.00039 0.00112
Re33 -0.00083 -0.00162 0.00098
Re34 0.00225 -0.00119 0.00217
Re35 0.00037 -0.00025 0.00093
Re36 0.00132 -0.00022 0.00024
Re37 0.02220 0.03792 0.00322
Re38 0.00075 -0.00084 0.00124
Re39 0.00126 -0.00024 0.00065
Re40 -0.00029 0.00039 -0.00084
Re41 -0.00045 0.00112 -0.00068
Re42 -0.00004 -0.00050 0.00110
Re43 -0.00099 -0.00016 0.00080
Re44 -0.00003 -0.00024 0.00034
Re45 -0.00007 -0.00010 0.00040
Re46 0.00106 0.00093 -0.00195
Re47 0.00107 0.00096 0.00068
Re48 0.00182 0.00026 -0.00055
Au1 0.00246 -0.00052 0.00057
Au2 0.00318 -0.00071 -0.00007
Au3 -0.26958 -0.02024 0.00018
Au4 -0.00118 -0.00115 -0.00049
Au5 -0.00207 -0.00108 -0.00053
Au6 -0.00208 -0.00038 0.00016
Au7 0.00220 0.00339 0.00031
Au8 0.00238 0.00101 -0.00224

Au3 moved by -0.01500 0.00000 0.00000; energy -668469.936373
Co1 -0.00253 0.00037 -0.00228
Co2 -0.00066 0.00253 0.00043
Co3 0.00047 -0.00240 -0.00005
Co4 -0.00039 0.00218 -0.00324
Co5 -0.00099 -0.00113 0.00063
Co6 0.00013 -0.00090 0.00122
Co7 0.00070 -0.00151 0.00325
Co8 -0.00128 0.00051 -0.00125
Re1 -0.00231 -0.00049 -0.00020
Re2 -0.00559 0.02646 0.01113
Re3 -0.06174 -0.01068 0.02562
Re4 -0.00203 0.00027 -0.00078
Re5 -0.00095 0.00199 -0.00004
Re6 -0.02912 0.01875 -0.03568
Re7 -0.00034 0.00027 -0.00074
Re8 -0.00042 0.00017 -0.00042
Re9 -0.00117 -0.00063 0.00113
Re10 0.00014 0.00007 0.00020
Re11 -0.00104 0.00122 -0.00013
Re12 -0.00128 -0.00035 0.00048
Re13 -0.02265 -0.03487 0.00324
Re14 -0.05481 -0.00983 -0.01882
Re15 -0.00541 0.02672 -0.00951
Re16 -0.00326 -0.00569 -0.01620
Re17 -0.00313 -0.00544 0.01464
Re18 -0.02602 0.01448 0.03241
Re19 -0.00169 0.00067 0.00013
Re20 -0.00011 0.00041 0.00067
Re21 0.00008 -0.00004 0.00097
Re22 -0.00217 -0.00648 -0.01141
Re23 -0.00337 -0.00770 0.01007
Re24 0.00008 0.00094 0.00008
Re25 -0.00019 0.00146 -0.00040
Re26 -0.00134 0.00066 0.00028
Re27 0.00021 -0.00030 0.00053
Re28 -0.00060 0.00407 -0.00059
Re29 -0.00107 -0.00109 -0.00014
Re30 -0.00021 0.00070 0.00083
Re31 -0.00020 0.00043 -0.00044
Re32 0.00028 0.00038 0.00076
Re33 -0.00037 -0.00108 0.00026
Re34 -0.00097 0.00382 -0.00330
Re35 -0.00064 -0.00039 -0.00201
Re36 0.00045 -0.00033 0.00097
Re37 -0.02221 -0.03587 -0.00474
Re38 -0.00067 -0.00016 0.00070
Re39 -0.00046 -0.00003 0.00058
Re40 -0.00039 -0.00005 -0.00036
Re41 -0.00011 0.00047 -0.00091
Re42 0.00049 -0.00037 0.00044
Re43 -0.00049 -0.00076 0.00027
Re44 0.00028 -0.00010 0.00110
Re45 -0.00085 -0.00042 0.00091
Re46 -0.00157 -0.00069 0.00086
Re47 -0.00127 -0.00060 -0.00212
Re48 -0.00028 0.00063 -0.00047
Au1 -0.00014 0.00077 0.00048
Au2 0.00177 0.00015 -0.00008
Au3 0.27047 0.02075 0.00015
Au4 0.00052 0.00069 -0.00040
Au5 -0.00024 0.00085 -0.00051
Au6 -0.00286 0.00094 0.00000
Au7 -0.00001 -0.00305 0.00008
Au8 -0.00445 -0.00134 0.00175

Au3 moved by -0.00662 0.01346 0.00000; energy -668469.936333
Co1 -0.00081 -0.00041 -0.00068
Co2 -0.00203 0.00013 0.00032
Co3 0.00157 -0.00065 0.00333
Co4 -0.00163 0.00008 -0.00310
Co5 -0.00013 -0.00032 0.00074
Co6 0.00023 -0.00054 0.00122
Co7 0.00205 0.00056 -0.00003
Co8 -0.00139 0.00031 -0.00128
Re1 -0.00076 -0.00043 -0.00019
Re2 -0.01952 0.06128 0.02477
Re3 -0.02526 -0.00836 0.01166
Re4 -0.00361 -0.00019 -0.00092
Re5 -0.00067 0.00080 0.00004
Re6 -0.02834 0.01764 -0.03478
Re7 -0.00085 -0.00038 -0.00060
Re8 -0.00040 0.00134 0.00070
Re9 -0.00031 0.00003 -0.00021
Re10 -0.00181 0.00056 0.00106
Re11 0.00015 -0.00013 -0.00055
Re12 0.00001 0.00021 0.00087
Re13 0.02022 0.03364 -0.00337
Re14 -0.02348 -0.00747 -0.00906
Re15 -0.01953 0.05935 -0.02166
Re16 0.00440 0.00566 0.01378
Re17 0.00372 0.00548 -0.01636
Re18 -0.02419 0.01567 0.03210
Re19 -0.00187 0.00024 0.00060
Re20 0.00050 0.00054 0.00140
Re21 -0.00032 0.00048 0.00051
Re22 0.00528 0.00571 0.00893
Re23 0.00470 0.00518 -0.01198
Re24 -0.00016 0.00102 -0.00033
Re25 -0.00061 0.00318 0.00014
Re26 -0.00037 0.00073 0.00008
Re27 -0.00010 0.00071 0.00071
Re28 -0.00071 0.00311 -0.00080
Re29 -0.00238 -0.00138 -0.00007
Re30 -0.00041 0.00025 0.00072
Re31 -0.00060 -0.00040 -0.00031
Re32 0.00039 0.00023 0.00053
Re33 -0.00053 -0.00112 0.00058
Re34 0.00025 0.00201 -0.00177
Re35 -0.00270 -0.00007 -0.00377
Re36 0.00046 0.00122 0.00078
Re37 0.02361 0.03572 0.00383
Re38 -0.00039 0.00057 0.00101
Re39 -0.00047 0.00048 0.00035
Re40 -0.00011 0.00015 -0.00112
Re41 -0.00001 0.00105 -0.00049
Re42 0.00037 -0.00065 0.00036
Re43 -0.00032 -0.00072 0.00049
Re44 0.00023 0.00023 0.00111
Re45 -0.00068 -0.00043 0.00092
Re46 0.00009 0.00171 -0.00218
Re47 0.00015 0.00149 0.00071
Re48 -0.00019 0.00065 -0.00017
Au1 0.00010 0.00105 0.00030
Au2 0.00222 0.00052 -0.00017
Au3 0.10093 -0.25526 0.00226
Au4 -0.00077 0.00312 0.00136
Au5 -0.00178 0.00336 -0.00224
Au6 -0.00329 0.00030 -0.00012
Au7 0.00341 0.00249 0.00011
Au8 -0.00159 -0.00137 -0.00010

Au3 moved by 0.00662 -0.01346 0.00000; energy -668469.936357
Co1 0.00089 0.00249 -0.00105
Co2 0.00047 0.00201 -0.00290
Co3 -0.00064 -0.00111 -0.00003
Co4 0.00074 0.00165 -0.00016
Co5 0.00006 -0.00178 0.00099
Co6 0.00131 -0.00160 0.00137
Co7 -0.00041 -0.00078 0.00300
Co8 -0.00027 -0.00008 -0.00167
Re1 0.00179 0.00001 -0.00018
Re2 0.01810 -0.05827 -0.02262
Re3 0.02495 0.00678 -0.01016
Re4 0.00271 0.00081 -0.00040
Re5 0.00025 0.00027 -0.00049
Re6 0.02658 -0.01766 0.03472
Re7 -0.00094 0.00090 -0.00063
Re8 0.00071 -0.00073 0.00050
Re9 -0.00029 -0.00107 0.00143
Re10 0.00228 0.00054 -0.00222
Re11 -0.00099 -0.00060 -0.00126
Re12 0.00103 -0.00055 0.00056
Re13 -0.02383 -0.03281 0.00232
Re14 0.02431 0.00574 0.01064
Re15 0.02140 -0.06330 0.02555
Re16 -0.00440 -0.00585 -0.01605
Re17 -0.00377 -0.00451 0.01443
Re18 0.02849 -0.01822 -0.03233
Re19 0.00058 -0.00044 -0.00043
Re20 0.00040 0.00044 0.00043
Re21 0.00080 -0.00075 0.00063
Re22 -0.00436 -0.00533 -0.01019
Re23 -0.00558 -0.00600 0.01015
Re24 0.00149 -0.00086 0.00017
Re25 0.00077 -0.00243 -0.00148
Re26 0.00023 0.00006 0.00022
Re27 0.00084 -0.00125 0.00063
Re28 0.00077 -0.00146 -0.00073
Re29 0.00264 0.00061 -0.00026
Re30 -0.00062 0.00017 -0.00043
Re31 -0.00041 0.00075 -0.00113
Re32 0.00043 0.00053 0.00134
Re33 -0.00066 -0.00161 0.00065
Re34 0.00096 0.00066 0.00060
Re35 0.00250 -0.00060 0.00272
Re36 0.00129 -0.00168 0.00047
Re37 -0.02325 -0.03400 -0.00532
Re38 0.00055 -0.00166 0.00100
Re39 0.00114 -0.00074 0.00079
Re40 -0.00055 0.00017 -0.00009
Re41 -0.00056 0.00056 -0.00111
Re42 0.00010 -0.00019 0.00117
Re43 -0.00115 -0.00019 0.00058
Re44 0.00001 -0.00055 0.00032
Re45 -0.00021 -0.00006 0.00040
Re46 -0.00059 -0.00148 0.00108
Re47 -0.00036 -0.00112 -0.00215
Re48 0.00162 0.00023 -0.00087
Au1 0.00223 -0.00080 0.00074
Au2 0.00272 -0.00109 0.00000
Au3 -0.10042 0.25586 -0.00234
Au4 0.00013 -0.00370 -0.00233
Au5 -0.00057 -0.00348 0.00113
Au6 -0.00164 0.00026 0.00027
Au7 -0.00120 -0.00211 0.00029
Au8 -0.00060 0.00101 -0.00032

Au3 moved by -0.00393 -0.00635 0.01301; energy -668469.936356
Co1 0.00070 0.00204 -0.00342
Co2 -0.00150 0.00301 0.00000
Co3 0.00157 0.00142 0.00565
Co4 0.00149 0.00105 -0.00041
Co5 -0.00047 -0.00157 0.00120
Co6 0.00067 -0.00132 0.00194
Co7 -0.00167 -0.00426 0.00884
Co8 -0.00075 0.00012 -0.00132
Re1 -0.00040 -0.00008 -0.00064
Re2 0.00039 0.00105 -0.00061
Re3 -0.03293 -0.00367 0.01170
Re4 0.00194 0.00016 0.00007
Re5 0.00053 0.00054 0.00043
Re6 0.02171 -0.01424 0.02328
Re7 -0.00082 0.00070 -0.00138
Re8 0.00067 -0.00054 0.00109
Re9 -0.00022 -0.00108 0.00136
Re10 0.00131 0.00065 -0.00153
Re11 -0.00105 0.00006 -0.00115
Re12 -0.00029 -0.00082 0.00165
Re13 -0.02254 -0.03245 0.00179
Re14 -0.00045 -0.00045 0.00039
Re15 0.01408 -0.03361 0.01237
Re16 0.00637 0.00876 0.02150
Re17 -0.01265 -0.01919 0.05217
Re18 -0.02116 0.01129 0.02135
Re19 -0.00026 0.00028 0.00291
Re20 0.00006 0.00114 0.00072
Re21 0.00001 -0.00076 0.00101
Re22 0.00857 0.01419 0.02363
Re23 -0.01729 -0.02767 0.04612
Re24 0.00034 -0.00039 0.00098
Re25 0.00018 -0.00087 -0.00142
Re26 -0.00065 0.00139 0.00055
Re27 -0.00046 -0.00133 0.00050
Re28 -0.00064 0.00270 0.00016
Re29 -0.00076 0.00023 0.00028
Re30 -0.00059 0.00053 0.00025
Re31 -0.00043 0.00079 -0.00141
Re32 0.00057 0.00027 0.00124
Re33 -0.00021 -0.00165 0.00070
Re34 0.00072 0.00214 -0.00158
Re35 0.00113 -0.00114 0.00010
Re36 0.00135 -0.00034 0.00208
Re37 -0.02075 -0.03154 -0.00532
Re38 0.00066 -0.00076 0.00039
Re39 0.00085 -0.00088 0.00031
Re40 -0.00029 0.00040 0.00011
Re41 -0.00049 0.00037 -0.00038
Re42 0.00025 -0.00030 0.00112
Re43 -0.00111 -0.00031 -0.00014
Re44 -0.00001 -0.00014 0.00068
Re45 -0.00081 -0.00027 0.00065
Re46 -0.00218 -0.00292 0.00168
Re47 0.00024 0.00118 -0.00132
Re48 0.00073 0.00073 -0.00013
Au1 0.00096 -0.00003 0.00044
Au2 0.00232 -0.00044 0.00042
Au3 0.08029 0.13347 -0.22862
Au4 0.00025 0.00035 -0.00209
Au5 -0.00025 -0.00311 -0.00066
Au6 -0.00225 0.00043 -0.00041
Au7 -0.00055 -0.00234 0.00024
Au8 -0.00404 -0.00094 -0.00010

Au3 moved by 0.00393 0.00635 -0.01301; energy -668469.936299
Co1 -0.00068 0.00006 0.00167
Co2 -0.00007 -0.00081 -0.00255
Co3 -0.00068 -0.00321 -0.00241
Co4 -0.00233 0.00068 -0.00284
Co5 0.00040 -0.00051 0.00056
Co6 0.00087 -0.00082 0.00065
Co7 0.00333 0.00405 -0.00588
Co8 -0.00088 0.00011 -0.00162
Re1 0.00139 -0.00035 0.00028
Re2 -0.00022 -0.00222 0.00099
Re3 0.03192 0.00226 -0.00998
Re4 -0.00282 0.00046 -0.00136
Re5 -0.00093 0.00053 -0.00086
Re6 -0.02261 0.01389 -0.02233
Re7 -0.00099 -0.00017 0.00014
Re8 -0.00042 0.00117 -0.00001
Re9 -0.00036 0.00011 -0.00030
Re10 -0.00069 0.00038 0.00029
Re11 0.00024 -0.00086 -0.00072
Re12 0.00119 0.00037 -0.00004
Re13 0.01937 0.03358 -0.00308
Re14 0.00105 -0.00153 0.00115
Re15 -0.01334 0.03304 -0.00992
Re16 -0.00653 -0.00932 -0.02429
Re17 0.01362 0.02196 -0.05862
Re18 0.02466 -0.01338 -0.02051
Re19 -0.00100 -0.00042 -0.00297
Re20 0.00083 -0.00020 0.00107
Re21 0.00057 0.00054 -0.00005
Re22 -0.00742 -0.01333 -0.02433
Re23 0.01505 0.02459 -0.04411
Re24 0.00094 0.00046 -0.00098
Re25 0.00001 0.00158 0.00004
Re26 0.00042 -0.00060 -0.00022
Re27 0.00128 0.00069 0.00082
Re28 0.00070 -0.00112 -0.00166
Re29 0.00090 -0.00102 -0.00062
Re30 -0.00045 -0.00012 0.00002
Re31 -0.00057 -0.00043 -0.00003
Re32 0.00023 0.00049 0.00062
Re33 -0.00098 -0.00105 0.00054
Re34 0.00037 0.00061 0.00031
Re35 -0.00150 0.00055 -0.00126
Re36 0.00045 -0.00016 -0.00081
Re37 0.02061 0.03291 0.00390
Re38 -0.00052 -0.00030 0.00160
Re39 -0.00016 0.00061 0.00086
Re40 -0.00042 -0.00014 -0.00129
Re41 0.00001 0.00137 -0.00113
Re42 0.00020 -0.00057 0.00039
Re43 -0.00040 -0.00063 0.00116
Re44 0.00027 -0.00022 0.00076
Re45 -0.00009 -0.00025 0.00067
Re46 0.00158 0.00303 -0.00261
Re47 -0.00046 -0.00082 -0.00014
Re48 0.00078 0.00021 -0.00083
Au1 0.00140 0.00028 0.00063
Au2 0.00262 -0.00012 -0.00058
Au3 -0.07876 -0.13147 0.23066
Au4 -0.00090 -0.00082 0.00118
Au5 -0.00210 0.00297 -0.00039
Au6 -0.00268 0.00015 0.00058
Au7 0.00272 0.00267 0.00015
Au8 0.00195 0.00059 -0.00033

Au7 moved by 0.01500 0.00000 0.00000; energy -668469.936366
Co1 -0.00062 -0.00002 -0.00101
Co2 -0.00027 0.00061 -0.00099
Co3 0.00047 0.00023 0.00026
Co4 0.00001 0.00040 -0.00195
Co5 0.00075 -0.00069 0.00067
Co6 0.00154 -0.00128 0.00126
Co7 0.00057 0.00121 0.00336
Co8 -0.00143 -0.00118 0.00016
Re1 0.00110 -0.00222 0.00008
Re2 0.00096 -0.00043 0.00012
Re3 0.00062 -0.00106 0.00054
Re4 -0.00020 -0.00148 -0.00062
Re5 0.00117 0.00042 0.00003
Re6 0.00014 -0.00017 0.00018
Re7 -0.00099 -0.00018 -0.00064
Re8 0.00044 0.00061 0.00056
Re9 -0.00044 -0.00079 0.00069
Re10 0.00151 -0.00133 0.00088
Re11 0.00010 -0.00018 0.00001
Re12 0.00063 -0.00076 0.00092
Re13 0.01719 0.03445 0.00218
Re14 0.00069 -0.00096 0.00110
Re15 0.00117 0.00026 0.00133
Re16 0.00025 0.00039 -0.00158
Re17 -0.00030 0.00051 -0.00057
Re18 0.00107 -0.00090 0.00107
Re19 -0.00104 0.00022 0.00004
Re20 0.00048 0.00039 0.00044
Re21 0.00038 -0.00024 0.00027
Re22 0.00173 0.00130 -0.00229
Re23 0.00075 0.00027 0.00081
Re24 0.00175 0.00022 -0.00028
Re25 0.00395 0.00057 -0.00007
Re26 0.00459 -0.02385 -0.00997
Re27 0.05937 0.00747 -0.02192
Re28 0.00147 0.00115 -0.00098
Re29 0.00087 -0.00396 0.00044
Re30 0.02469 -0.01488 0.03138
Re31 -0.00101 -0.00022 -0.00026
Re32 0.00069 0.00038 0.00145
Re33 0.00050 -0.00170 0.00063
Re34 0.00058 0.00160 -0.00107
Re35 0.00018 -0.00177 -0.00263
Re36 0.00164 -0.00036 0.00039
Re37 0.02054 0.03516 -0.00490
Re38 0.06600 0.00919 0.02694
Re39 0.00554 -0.02607 0.01118
Re40 0.00310 0.00601 0.01445
Re41 0.00261 0.00662 -0.01431
Re42 0.02994 -0.01962 -0.03527
Re43 0.00002 -0.00161 0.00032
Re44 0.00084 0.00016 0.00114
Re45 -0.00066 0.00007 0.00010
Re46 0.00324 0.00714 0.01005
Re47 0.00307 0.00740 -0.01083
Re48 0.00113 0.00016 -0.00069
Au1 0.00244 -0.00049 0.00027
Au2 0.00317 -0.00020 0.00008
Au3 0.00143 0.00334 0.00041
Au4 0.00315 0.00092 -0.00236
Au5 0.00199 0.00085 0.00115
Au6 -0.00219 -0.00086 -0.00185
Au7 -0.27098 -0.01912 -0.00009
Au8 -0.00209 -0.00109 -0.00021

Au7 moved by -0.01500 0.00000 0.00000; energy -668469.936350
Co1 0.00071 0.00211 -0.00071
Co2 -0.00127 0.00153 -0.00160
Co3 0.00046 -0.00198 0.00304
Co4 -0.00094 0.00135 -0.00133
Co5 -0.00082 -0.00140 0.00106
Co6 0.00001 -0.00087 0.00133
Co7 0.00106 -0.00144 -0.00039
Co8 -0.00022 0.00141 -0.00309
Re1 -0.00008 0.00183 -0.00043
Re2 -0.00066 -0.00063 0.00035
Re3 -0.00067 -0.00063 0.00092
Re4 -0.00058 0.00204 -0.00069
Re5 -0.00158 0.00064 -0.00048
Re6 -0.00030 -0.00060 0.00111
Re7 -0.00079 0.00070 -0.00058
Re8 -0.00011 0.00002 0.00058
Re9 -0.00015 -0.00024 0.00054
Re10 -0.00084 0.00230 -0.00203
Re11 -0.00091 -0.00058 -0.00182
Re12 0.00038 0.00036 0.00053
Re13 -0.01960 -0.03176 -0.00320
Re14 -0.00019 -0.00069 0.00043
Re15 -0.00113 -0.00006 0.00096
Re16 -0.00016 -0.00053 -0.00070
Re17 0.00016 0.00045 -0.00143
Re18 0.00170 -0.00077 -0.00001
Re19 -0.00025 -0.00042 0.00015
Re20 0.00042 0.00059 0.00140
Re21 0.00011 -0.00005 0.00081
Re22 -0.00084 -0.00085 0.00098
Re23 -0.00160 -0.00123 -0.00265
Re24 -0.00039 -0.00003 0.00014
Re25 -0.00380 0.00020 -0.00128
Re26 -0.00493 0.02483 0.01030
Re27 -0.06300 -0.00821 0.02476
Re28 -0.00142 0.00049 -0.00056
Re29 -0.00075 0.00328 -0.00078
Re30 -0.02706 0.01629 -0.03235
Re31 -0.00002 0.00059 -0.00118
Re32 0.00012 0.00039 0.00042
Re33 -0.00168 -0.00101 0.00065
Re34 0.00057 0.00110 -0.00012
Re35 -0.00056 0.00121 0.00153
Re36 0.00009 -0.00013 0.00084
Re37 -0.02146 -0.03547 0.00340
Re38 -0.06131 -0.01000 -0.02324
Re39 -0.00462 0.02552 -0.00997
Re40 -0.00379 -0.00581 -0.01565
Re41 -0.00320 -0.00493 0.01280
Re42 -0.02801 0.01772 0.03540
Re43 -0.00149 0.00071 0.00072
Re44 -0.00062 -0.00049 0.00033
Re45 -0.00023 -0.00059 0.00122
Re46 -0.00388 -0.00693 -0.01107
Re47 -0.00319 -0.00700 0.00942
Re48 0.00037 0.00079 -0.00036
Au1 -0.00010 0.00074 0.00076
Au2 0.00178 -0.00036 -0.00025
Au3 -0.00077 -0.00288 0.00047
Au4 -0.00369 -0.00134 0.00138
Au5 -0.00444 -0.00114 -0.00225
Au6 -0.00278 0.00145 0.00205
Au7 0.27305 0.01972 -0.00038
Au8 -0.00011 0.00071 -0.00020

Au7 moved by -0.00662 0.01346 0.00000; energy -668469.936387
Co1 -0.00057 0.00351 -0.00219
Co2 -0.00136 0.00132 -0.00151
Co3 0.00187 -0.00043 -0.00050
Co4 -0.00107 0.00112 -0.00134
Co5 -0.00034 -0.00022 0.00121
Co6 0.00017 -0.00071 0.00111
Co7 0.00196 0.00055 0.00287
Co8 -0.00174 -0.00096 -0.00317
Re1 -0.00114 0.00362 -0.00083
Re2 -0.00035 -0.00017 0.00052
Re3 -0.00049 -0.00012 0.00076
Re4 -0.00036 0.00077 -0.00081
Re5 -0.00248 0.00025 -0.00021
Re6 -0.00040 -0.00055 0.00114
Re7 -0.00133 0.00001 -0.00059
Re8 -0.00001 -0.00005 0.00046
Re9 -0.00038 -0.00039 0.00059
Re10 0.00035 0.00066 -0.00145
Re11 -0.00298 -0.00024 -0.00215
Re12 -0.00001 0.00063 0.00062
Re13 0.02062 0.03580 0.00270
Re14 0.00007 -0.00011 0.00070
Re15 -0.00007 0.00028 0.00078
Re16 0.00023 -0.00008 -0.00140
Re17 0.00033 0.00070 -0.00050
Re18 0.00142 -0.00122 0.00004
Re19 -0.00028 -0.00020 0.00006
Re20 0.00032 0.00067 0.00109
Re21 0.00025 -0.00018 0.00105
Re22 0.00023 0.00155 -0.00203
Re23 -0.00006 0.00142 0.00055
Re24 0.00017 0.00034 0.00009
Re25 -0.00165 0.00028 -0.00125
Re26 -0.01917 0.05730 0.02309
Re27 -0.02581 -0.00628 0.01168
Re28 -0.00224 0.00019 -0.00067
Re29 -0.00064 0.00184 -0.00060
Re30 -0.02767 0.01719 -0.03305
Re31 -0.00049 -0.00013 -0.00115
Re32 -0.00013 0.00115 0.00111
Re33 -0.00088 -0.00124 0.00023
Re34 -0.00068 0.00098 0.00068
Re35 0.00005 0.00006 0.00025
Re36 0.00067 -0.00037 0.00047
Re37 0.02210 0.03351 -0.00456
Re38 -0.02684 -0.00763 -0.01018
Re39 -0.01623 0.05464 -0.02119
Re40 0.00300 0.00510 0.01321
Re41 0.00348 0.00679 -0.01615
Re42 -0.02865 0.01827 0.03571
Re43 -0.00188 0.00009 0.00034
Re44 0.00032 -0.00021 0.00118
Re45 -0.00016 0.00035 0.00009
Re46 0.00496 0.00645 0.01084
Re47 0.00470 0.00622 -0.01141
Re48 0.00057 0.00137 -0.00015
Au1 0.00011 0.00095 0.00062
Au2 0.00190 0.00019 -0.00002
Au3 0.00274 0.00258 0.00055
Au4 -0.00078 -0.00140 -0.00042
Au5 -0.00168 -0.00119 -0.00070
Au6 -0.00365 0.00016 0.00222
Au7 0.10352 -0.24802 -0.00009
Au8 -0.00146 0.00323 0.00169

Au7 moved by 0.00662 -0.01346 0.00000; energy -668469.936391
Co1 0.00062 -0.00135 0.00042
Co2 -0.00018 0.00082 -0.00107
Co3 -0.00096 -0.00130 0.00379
Co4 0.00013 0.00062 -0.00193
Co5 0.00026 -0.00187 0.00053
Co6 0.00138 -0.00143 0.00147
Co7 -0.00031 -0.00080 0.00011
Co8 0.00010 0.00121 0.00024
Re1 0.00216 -0.00399 0.00044
Re2 0.00082 -0.00092 -0.00013
Re3 0.00039 -0.00142 0.00078
Re4 -0.00044 -0.00015 -0.00051
Re5 0.00214 0.00085 -0.00024
Re6 0.00022 -0.00025 0.00014
Re7 -0.00046 0.00050 -0.00063
Re8 0.00029 0.00067 0.00070
Re9 -0.00020 -0.00069 0.00062
Re10 0.00024 0.00037 0.00030
Re11 0.00226 -0.00055 0.00035
Re12 0.00100 -0.00096 0.00084
Re13 -0.02256 -0.03314 -0.00376
Re14 0.00051 -0.00166 0.00092
Re15 -0.00002 -0.00005 0.00144
Re16 -0.00012 -0.00005 -0.00088
Re17 -0.00049 0.00028 -0.00150
Re18 0.00136 -0.00044 0.00101
Re19 -0.00102 -0.00001 0.00014
Re20 0.00057 0.00032 0.00074
Re21 0.00027 -0.00011 0.00005
Re22 0.00064 -0.00108 0.00073
Re23 -0.00079 -0.00237 -0.00238
Re24 0.00108 -0.00016 -0.00027
Re25 0.00181 0.00050 -0.00008
Re26 0.01724 -0.05260 -0.02135
Re27 0.02632 0.00570 -0.01037
Re28 0.00220 0.00142 -0.00084
Re29 0.00078 -0.00259 0.00024
Re30 0.02518 -0.01594 0.03206
Re31 -0.00053 0.00051 -0.00029
Re32 0.00097 -0.00040 0.00077
Re33 -0.00031 -0.00145 0.00100
Re34 0.00177 0.00177 -0.00185
Re35 -0.00037 -0.00065 -0.00135
Re36 0.00115 -0.00013 0.00077
Re37 -0.02337 -0.03354 0.00307
Re38 0.02728 0.00657 0.01215
Re39 0.01867 -0.05888 0.02400
Re40 -0.00376 -0.00479 -0.01433
Re41 -0.00392 -0.00513 0.01452
Re42 0.03068 -0.01991 -0.03560
Re43 0.00041 -0.00100 0.00070
Re44 -0.00005 -0.00013 0.00026
Re45 -0.00075 -0.00083 0.00123
Re46 -0.00546 -0.00634 -0.01192
Re47 -0.00492 -0.00573 0.01002
Re48 0.00095 -0.00052 -0.00084
Au1 0.00222 -0.00069 0.00042
Au2 0.00304 -0.00076 -0.00014
Au3 -0.00207 -0.00212 0.00033
Au4 0.00013 0.00095 -0.00047
Au5 -0.00066 0.00092 -0.00033
Au6 -0.00133 0.00040 -0.00202
Au7 -0.10150 0.24821 0.00000
Au8 -0.00072 -0.00372 -0.00218

Au7 moved by -0.00393 -0.00635 0.01301; energy -668469.936384
Co1 0.00062 -0.00114 -0.00172
Co2 -0.00054 0.00114 -0.00127
Co3 -0.00247 -0.00428 0.00924
Co4 -0.00037 0.00102 -0.00149
Co5 -0.00011 -0.00169 0.00105
Co6 0.00089 -0.00109 0.00210
Co7 0.00210 0.00195 0.00549
Co8 0.00130 0.00035 -0.00016
Re1 0.00068 -0.00027 -0.00082
Re2 -0.00024 -0.00012 -0.00046
Re3 -0.00078 -0.00083 0.00064
Re4 -0.00131 0.00163 -0.00012
Re5 -0.00095 0.00089 0.00037
Re6 -0.00005 -0.00046 0.00081
Re7 -0.00079 0.00065 -0.00154
Re8 0.00050 0.00030 0.00071
Re9 0.00000 -0.00075 0.00067
Re10 0.00007 0.00150 -0.00145
Re11 0.00083 -0.00078 -0.00128
Re12 0.00082 -0.00013 0.00118
Re13 -0.01995 -0.03066 -0.00344
Re14 0.00119 -0.00090 0.00062
Re15 -0.00057 -0.00119 0.00112
Re16 0.00009 -0.00007 -0.00031
Re17 -0.00028 -0.00001 -0.00095
Re18 0.00164 -0.00064 0.00055
Re19 -0.00071 -0.00014 -0.00048
Re20 0.00037 0.00083 0.00111
Re21 -0.00031 -0.00013 0.00053
Re22 -0.00095 -0.00264 0.00127
Re23 -0.00010 -0.00032 -0.00202
Re24 0.00042 0.00055 0.00095
Re25 -0.00154 0.00005 -0.00150
Re26 0.00096 -0.00100 -0.00090
Re27 -0.03269 -0.00207 0.01243
Re28 0.00168 0.00070 0.00013
Re29 0.00113 -0.00145 0.00053
Re30 0.02076 -0.01312 0.02010
Re31 0.00003 0.00042 -0.00112
Re32 0.00088 0.00036 0.00040
Re33 -0.00104 -0.00187 0.00116
Re34 0.00089 0.00194 -0.00145
Re35 -0.00106 0.00011 -0.00062
Re36 0.00039 -0.00052 0.00164
Re37 -0.02152 -0.03338 0.00278
Re38 0.00160 0.00029 -0.00039
Re39 0.01186 -0.03049 0.01116
Re40 0.00565 0.00983 0.02397
Re41 -0.01130 -0.01913 0.04728
Re42 -0.02287 0.01459 0.02470
Re43 -0.00040 -0.00039 0.00380
Re44 -0.00033 0.00028 0.00057
Re45 -0.00118 -0.00083 0.00136
Re46 0.00858 0.01371 0.02352
Re47 -0.01687 -0.02675 0.04440
Re48 0.00022 -0.00008 0.00027
Au1 0.00121 0.00005 0.00040
Au2 0.00238 -0.00071 0.00029
Au3 -0.00124 -0.00241 0.00046
Au4 -0.00340 -0.00094 -0.00037
Au5 -0.00085 0.00064 -0.00208
Au6 -0.00379 0.00193 0.00235
Au7 0.08126 0.12719 -0.22418
Au8 -0.00046 0.00046 -0.00200

Au7 moved by 0.00393 0.00635 -0.01301; energy -668469.936370
Co1 -0.00057 0.00330 0.00000
Co2 -0.00101 0.00101 -0.00131
Co3 0.00339 0.00254 -0.00595
Co4 -0.00055 0.00073 -0.00179
Co5 0.00006 -0.00040 0.00071
Co6 0.00066 -0.00105 0.00050
Co7 -0.00048 -0.00223 -0.00258
Co8 -0.00289 -0.00012 -0.00277
Re1 0.00038 -0.00021 0.00047
Re2 0.00060 -0.00096 0.00090
Re3 0.00074 -0.00082 0.00087
Re4 0.00053 -0.00105 -0.00117
Re5 0.00051 0.00020 -0.00081
Re6 -0.00011 -0.00033 0.00045
Re7 -0.00098 -0.00014 0.00031
Re8 -0.00023 0.00031 0.00045
Re9 -0.00059 -0.00030 0.00055
Re10 0.00047 -0.00042 0.00022
Re11 -0.00169 0.00002 -0.00060
Re12 0.00022 -0.00020 0.00031
Re13 0.01749 0.03290 0.00253
Re14 -0.00065 -0.00083 0.00096
Re15 0.00052 0.00140 0.00114
Re16 -0.00002 -0.00013 -0.00196
Re17 0.00021 0.00109 -0.00098
Re18 0.00113 -0.00103 0.00048
Re19 -0.00062 -0.00008 0.00063
Re20 0.00054 0.00013 0.00071
Re21 0.00081 -0.00016 0.00059
Re22 0.00177 0.00300 -0.00239
Re23 -0.00077 -0.00066 0.00015
Re24 0.00089 -0.00033 -0.00105
Re25 0.00161 0.00073 0.00012
Re26 -0.00140 0.00175 0.00115
Re27 0.03254 0.00175 -0.01094
Re28 -0.00168 0.00093 -0.00162
Re29 -0.00094 0.00062 -0.00087
Re30 -0.02248 0.01399 -0.01999
Re31 -0.00108 -0.00002 -0.00033
Re32 -0.00011 0.00038 0.00142
Re33 -0.00013 -0.00074 -0.00009
Re34 0.00031 0.00075 0.00020
Re35 0.00076 -0.00076 -0.00053
Re36 0.00130 -0.00005 -0.00027
Re37 0.02070 0.03360 -0.00448
Re38 -0.00149 -0.00154 0.00230
Re39 -0.01057 0.02947 -0.00973
Re40 -0.00654 -0.00990 -0.02568
Re41 0.01174 0.02262 -0.05311
Re42 0.02410 -0.01594 -0.02359
Re43 -0.00105 -0.00046 -0.00300
Re44 0.00060 -0.00067 0.00081
Re45 0.00036 0.00037 -0.00022
Re46 -0.00885 -0.01312 -0.02410
Re47 0.01541 0.02484 -0.04213
Re48 0.00126 0.00084 -0.00112
Au1 0.00113 0.00023 0.00066
Au2 0.00257 0.00015 -0.00046
Au3 0.00187 0.00281 0.00041
Au4 0.00284 0.00051 -0.00055
Au5 -0.00150 -0.00088 0.00104
Au6 -0.00120 -0.00130 -0.00212
Au7 -0.07813 -0.12530 0.22569
Au8 -0.00173 -0.00085 0.00157
```

The force constants are Φ(iα, jβ) = −ΔF(jβ)/Δu(iα), with the forces at rest taken off. In the first cell the force on Co1 changes by -0.15315 eV/Å along its shift, so its spring that way is 0.15315/0.015 = 10.210 eV/Å² from this one sense. The two senses are averaged, and symmetry supplies the other atoms.

An exact Φ is symmetric, and each row sums to zero over the atoms, since moving the whole crystal costs nothing. The raw one is asymmetric by 0.00028 eV/Å² in root mean square and 0.0031 at most, and its sums miss zero by up to 0.00063. Both faults were taken out. That repair, weighted by the masses and applied to a mode's eigenvector, measures the mode's noise, which is taken as no less than the root-mean-square asymmetry divided by the mode's mean mass, weighted by the squared displacements. For the lowest mode its size is 1.1e-05 eV/Å²/amu, which is worth 521.47 × √1.1e-05 = 1.7 cm⁻¹. A mode whose frequency is under its own noise can't be told from zero.

Each site's own block of Φ gives the springs that hold it when all other atoms stand still, and the frequencies at which it would rattle alone:

| Site | Atoms | Principal springs (eV/Å²) | Lone frequencies (cm⁻¹) |
| --- | --- | --- | --- |
| Co1 | 2 | 9.29 11.40 12.75 | 207 229 243 |
| Co2 | 2 | 7.72 12.57 13.35 | 189 241 248 |
| Co3 | 2 | 8.48 12.14 13.74 | 198 237 252 |
| Co7 | 2 | 8.46 11.57 13.63 | 198 231 251 |
| Re1 | 2 | 16.11 19.29 21.57 | 153 168 177 |
| Re2 | 2 | 18.62 19.25 20.68 | 165 168 174 |
| Re3 | 2 | 16.39 20.39 21.62 | 155 173 178 |
| Re4 | 2 | 14.63 20.09 23.75 | 146 171 186 |
| Re6 | 2 | 18.54 20.29 20.84 | 165 172 174 |
| Re7 | 2 | 14.96 19.28 22.15 | 148 168 180 |
| Re8 | 2 | 15.68 19.34 22.61 | 151 168 182 |
| Re9 | 2 | 15.55 17.39 23.90 | 151 159 187 |
| Re11 | 2 | 16.62 18.49 19.69 | 156 164 170 |
| Re12 | 2 | 15.48 18.45 20.63 | 150 164 174 |
| Re13 | 2 | 14.53 19.67 23.58 | 146 170 186 |
| Re14 | 2 | 16.00 19.40 21.05 | 153 168 175 |
| Re15 | 2 | 15.86 19.21 22.11 | 152 167 180 |
| Re17 | 2 | 18.12 19.98 20.47 | 163 171 173 |
| Re19 | 2 | 16.88 17.61 23.30 | 157 160 184 |
| Re20 | 2 | 15.91 18.88 20.15 | 152 166 172 |
| Re21 | 2 | 15.61 19.34 21.95 | 151 168 179 |
| Re22 | 2 | 15.92 19.57 20.02 | 152 169 171 |
| Re26 | 2 | 15.83 18.95 21.93 | 152 166 179 |
| Re33 | 2 | 16.81 17.30 22.89 | 157 159 183 |
| Re37 | 2 | 18.30 18.82 23.45 | 163 166 185 |
| Re39 | 2 | 18.52 19.46 20.59 | 164 169 173 |
| Re43 | 2 | 16.79 18.27 21.49 | 157 163 177 |
| Re44 | 2 | 15.91 19.12 21.82 | 152 167 179 |
| Au1 | 2 | 17.61 18.07 19.63 | 156 158 165 |
| Au2 | 2 | 17.09 18.77 21.11 | 154 161 171 |
| Au3 | 2 | 17.21 17.58 20.44 | 154 156 168 |
| Au7 | 2 | 17.22 17.29 19.98 | 154 155 166 |

#### The modes

Dividing Φ by the square roots of the two masses gives the dynamical matrix, whose eigenvalues are the squared frequencies. Three are the crystal's rigid translations, which leaves 189 optical modes. The matrix was first split by the point group's representations, so that each mode has a label however close two frequencies lie. By symmetry the optical modes are 96Ag, allowed in Raman spectra alone; 93Au, allowed in infrared spectra alone.

For the highest mode the eigenvalue is 0.2563 eV/Å²/amu, and 521.47 × √0.2563 = 264.0 cm⁻¹. The number of atoms that take part is the inverse of the sum of the squares of their shares of the kinetic energy.

| Mode | cm⁻¹ | THz | Symmetry | Allowed in | Atoms taking part | Kinetic energy and motion |
| --- | --- | --- | --- | --- | --- | --- |
| 1 | 83.4 | 2.50 | Ag | Raman | 51.7 | Re 77%, Au 21% |
| 2 | 88.9 | 2.66 | Au | infrared | 46.3 | Re 86% |
| 3 | 89.1 | 2.67 | Ag | Raman | 50.7 | Re 91% |
| 4 | 98.3 | 2.95 | Ag | Raman | 36.5 | Re 75%, Au 24% |
| 5 | 98.3 | 2.95 | Au | infrared | 39.1 | Re 74%, Au 25% |
| 6 | 99.2 | 2.97 | Ag | Raman | 38.8 | Re 76%, Au 22% |
| 7 | 100.0 | 3.00 | Au | infrared | 36.6 | Re 69%, Au 30% |
| 8 | 101.0 | 3.03 | Ag | Raman | 30.6 | Re 69%, Au 30% |
| 9 | 101.2 | 3.03 | Au | infrared | 31.2 | Re 65%, Au 34% |
| 10 | 101.8 | 3.05 | Ag | Raman | 42.7 | Re 71%, Au 27% |
| 11 | 103.3 | 3.10 | Ag | Raman | 27.2 | Re 67%, Au 32% |
| 12 | 104.0 | 3.12 | Ag | Raman | 29.8 | Re 64%, Au 34% |
| 13 | 104.0 | 3.12 | Au | infrared | 34.9 | Re 68%, Au 32% |
| 14 | 104.5 | 3.13 | Au | infrared | 22.2 | Re 65%, Au 34% |
| 15 | 104.6 | 3.14 | Ag | Raman | 28.6 | Re 62%, Au 37% |
| 16 | 105.4 | 3.16 | Au | infrared | 35.9 | Re 86% |
| 17 | 106.9 | 3.20 | Au | infrared | 37.3 | Re 72%, Au 25% |
| 18 | 107.6 | 3.23 | Ag | Raman | 32.5 | Re 67%, Au 31% |
| 19 | 108.0 | 3.24 | Au | infrared | 32.6 | Re 75%, Au 23% |
| 20 | 109.8 | 3.29 | Ag | Raman | 38.9 | Re 69%, Au 29% |
| 21 | 110.6 | 3.32 | Au | infrared | 27.2 | Re 87% |
| 22 | 111.2 | 3.33 | Ag | Raman | 30.6 | Re 80%, Au 17% |
| 23 | 112.1 | 3.36 | Ag | Raman | 31.7 | Re 92% |
| 24 | 113.7 | 3.41 | Au | infrared | 18.8 | Re 84% |
| 25 | 114.1 | 3.42 | Ag | Raman | 39.6 | Re 93% |
| 26 | 117.6 | 3.53 | Ag | Raman | 38.4 | Re 81%, Au 17% |
| 27 | 118.7 | 3.56 | Au | infrared | 44.3 | Re 77%, Au 18% |
| 28 | 119.2 | 3.57 | Au | infrared | 39.5 | Re 82% |
| 29 | 120.5 | 3.61 | Ag | Raman | 38.1 | Re 74%, Au 22% |
| 30 | 120.9 | 3.62 | Au | infrared | 43.0 | Re 72%, Au 24% |
| 31 | 122.5 | 3.67 | Ag | Raman | 35.6 | Re 80%, Au 16% |
| 32 | 123.6 | 3.71 | Au | infrared | 42.5 | Re 81% |
| 33 | 125.9 | 3.77 | Ag | Raman | 47.6 | Re 85% |
| 34 | 126.2 | 3.78 | Au | infrared | 34.0 | Re 79% |
| 35 | 126.7 | 3.80 | Ag | Raman | 31.1 | Re 79%, Au 15% |
| 36 | 130.8 | 3.92 | Ag | Raman | 36.4 | Re 89% |
| 37 | 131.7 | 3.95 | Au | infrared | 37.3 | Re 89% |
| 38 | 132.4 | 3.97 | Au | infrared | 28.6 | Re 94% |
| 39 | 132.9 | 3.98 | Ag | Raman | 32.0 | Re 88% |
| 40 | 133.0 | 3.99 | Ag | Raman | 34.3 | Re 89% |
| 41 | 134.7 | 4.04 | Au | infrared | 28.9 | Re 93% |
| 42 | 135.4 | 4.06 | Au | infrared | 31.4 | Re 89% |
| 43 | 135.5 | 4.06 | Ag | Raman | 31.8 | Re 93% |
| 44 | 136.5 | 4.09 | Au | infrared | 25.8 | Re 98% |
| 45 | 137.1 | 4.11 | Ag | Raman | 31.8 | Re 90% |
| 46 | 138.1 | 4.14 | Ag | Raman | 35.4 | Re 89% |
| 47 | 138.7 | 4.16 | Ag | Raman | 35.4 | Re 96% |
| 48 | 139.4 | 4.18 | Au | infrared | 36.9 | Re 86% |
| 49 | 140.2 | 4.20 | Ag | Raman | 24.4 | Re 82%, Au 15% |
| 50 | 140.4 | 4.21 | Au | infrared | 34.8 | Re 87% |
| 51 | 141.2 | 4.23 | Ag | Raman | 26.3 | Re 93% |
| 52 | 142.0 | 4.26 | Au | infrared | 30.0 | Re 77%, Au 22% |
| 53 | 142.3 | 4.27 | Ag | Raman | 33.9 | Re 80%, Au 18% |
| 54 | 142.5 | 4.27 | Au | infrared | 35.1 | Re 87% |
| 55 | 143.6 | 4.31 | Ag | Raman | 34.0 | Re 91% |
| 56 | 144.5 | 4.33 | Ag | Raman | 34.3 | Re 92% |
| 57 | 144.8 | 4.34 | Au | infrared | 33.3 | Re 95% |
| 58 | 145.5 | 4.36 | Au | infrared | 35.4 | Re 83%, Au 15% |
| 59 | 145.7 | 4.37 | Ag | Raman | 34.1 | Re 92% |
| 60 | 147.1 | 4.41 | Au | infrared | 32.4 | Re 79%, Au 21% |
| 61 | 147.2 | 4.41 | Ag | Raman | 35.1 | Re 83%, Au 17% |
| 62 | 149.1 | 4.47 | Ag | Raman | 37.9 | Re 81%, Au 17% |
| 63 | 149.8 | 4.49 | Ag | Raman | 36.5 | Re 80%, Au 16% |
| 64 | 150.8 | 4.52 | Au | infrared | 25.6 | Re 80%, Au 16% |
| 65 | 151.6 | 4.55 | Au | infrared | 39.4 | Re 80%, Au 18% |
| 66 | 151.7 | 4.55 | Au | infrared | 49.2 | Re 85% |
| 67 | 152.8 | 4.58 | Ag | Raman | 39.3 | Re 89% |
| 68 | 153.9 | 4.61 | Au | infrared | 37.2 | Re 86% |
| 69 | 154.2 | 4.62 | Ag | Raman | 37.4 | Re 90% |
| 70 | 154.4 | 4.63 | Au | infrared | 42.9 | Re 88% |
| 71 | 154.8 | 4.64 | Ag | Raman | 41.7 | Re 82% |
| 72 | 155.7 | 4.67 | Ag | Raman | 33.3 | Re 71%, Au 25% |
| 73 | 155.7 | 4.67 | Au | infrared | 40.1 | Re 83% |
| 74 | 157.7 | 4.73 | Au | infrared | 35.2 | Re 78%, Au 21% |
| 75 | 157.8 | 4.73 | Ag | Raman | 43.3 | Re 89% |
| 76 | 158.8 | 4.76 | Ag | Raman | 43.9 | Re 86% |
| 77 | 159.3 | 4.78 | Ag | Raman | 45.6 | Re 86% |
| 78 | 159.6 | 4.78 | Au | infrared | 44.4 | Re 85% |
| 79 | 159.8 | 4.79 | Au | infrared | 36.1 | Re 87% |
| 80 | 160.2 | 4.80 | Ag | Raman | 37.0 | Re 81%, Au 15% |
| 81 | 162.2 | 4.86 | Ag | Raman | 35.5 | Re 91% |
| 82 | 162.5 | 4.87 | Au | infrared | 36.1 | Re 81%, Au 16% |
| 83 | 164.3 | 4.92 | Au | infrared | 39.0 | Re 81%, Au 18% |
| 84 | 164.7 | 4.94 | Au | infrared | 33.6 | Re 91% |
| 85 | 165.1 | 4.95 | Ag | Raman | 35.2 | Re 86% |
| 86 | 165.6 | 4.97 | Au | infrared | 29.2 | Re 82%, Au 17% |
| 87 | 165.9 | 4.97 | Ag | Raman | 34.8 | Re 76%, Au 19% |
| 88 | 166.3 | 4.99 | Au | infrared | 37.6 | Re 91% |
| 89 | 167.6 | 5.02 | Au | infrared | 35.6 | Re 88% |
| 90 | 167.8 | 5.03 | Ag | Raman | 37.5 | Re 91% |
| 91 | 168.4 | 5.05 | Au | infrared | 40.5 | Re 89% |
| 92 | 169.3 | 5.08 | Ag | Raman | 40.1 | Re 82%, Au 16% |
| 93 | 169.7 | 5.09 | Au | infrared | 38.6 | Re 93% |
| 94 | 170.3 | 5.11 | Ag | Raman | 43.4 | Re 85% |
| 95 | 171.0 | 5.13 | Ag | Raman | 38.2 | Re 87% |
| 96 | 171.5 | 5.14 | Au | infrared | 33.2 | Re 91% |
| 97 | 172.7 | 5.18 | Au | infrared | 38.5 | Re 80%, Au 18% |
| 98 | 173.6 | 5.20 | Ag | Raman | 27.9 | Re 90% |
| 99 | 174.0 | 5.22 | Au | infrared | 30.6 | Re 87% |
| 100 | 174.6 | 5.24 | Ag | Raman | 37.3 | Re 92% |
| 101 | 175.6 | 5.26 | Ag | Raman | 36.1 | Re 92% |
| 102 | 176.0 | 5.28 | Au | infrared | 32.2 | Re 91% |
| 103 | 177.4 | 5.32 | Ag | Raman | 31.6 | Re 84% |
| 104 | 177.8 | 5.33 | Au | infrared | 30.3 | Re 89% |
| 105 | 178.2 | 5.34 | Ag | Raman | 29.0 | Re 88% |
| 106 | 178.5 | 5.35 | Au | infrared | 42.1 | Re 87% |
| 107 | 179.2 | 5.37 | Au | infrared | 41.2 | Re 79% |
| 108 | 179.2 | 5.37 | Ag | Raman | 30.5 | Re 88% |
| 109 | 180.6 | 5.41 | Au | infrared | 37.4 | Re 80%, Au 17% |
| 110 | 181.2 | 5.43 | Ag | Raman | 40.7 | Re 84% |
| 111 | 181.6 | 5.44 | Ag | Raman | 27.4 | Re 94% |
| 112 | 181.8 | 5.45 | Au | infrared | 38.7 | Re 89% |
| 113 | 182.1 | 5.46 | Au | infrared | 31.2 | Re 69%, Au 28% |
| 114 | 183.2 | 5.49 | Au | infrared | 40.9 | Re 92% |
| 115 | 184.1 | 5.52 | Ag | Raman | 38.0 | Re 91% |
| 116 | 184.3 | 5.52 | Au | infrared | 30.7 | Re 62%, Au 35% |
| 117 | 185.0 | 5.55 | Ag | Raman | 31.8 | Re 83% |
| 118 | 185.4 | 5.56 | Au | infrared | 41.3 | Re 92% |
| 119 | 185.6 | 5.56 | Ag | Raman | 28.8 | Re 78%, Au 18% |
| 120 | 187.2 | 5.61 | Ag | Raman | 45.4 | Re 77%, Au 17% |
| 121 | 187.4 | 5.62 | Au | infrared | 42.7 | Re 84% |
| 122 | 188.0 | 5.64 | Au | infrared | 35.1 | Re 80%, Au 16% |
| 123 | 189.1 | 5.67 | Ag | Raman | 40.7 | Re 82%, Au 15% |
| 124 | 189.4 | 5.68 | Au | infrared | 35.5 | Re 87% |
| 125 | 189.5 | 5.68 | Ag | Raman | 43.6 | Re 84% |
| 126 | 190.6 | 5.71 | Au | infrared | 37.7 | Re 76%, Au 20% |
| 127 | 191.7 | 5.75 | Au | infrared | 37.3 | Re 86% |
| 128 | 191.8 | 5.75 | Ag | Raman | 38.6 | Re 82% |
| 129 | 192.5 | 5.77 | Au | infrared | 33.1 | Re 76%, Au 18% |
| 130 | 193.0 | 5.79 | Ag | Raman | 34.3 | Re 90% |
| 131 | 193.2 | 5.79 | Ag | Raman | 41.2 | Re 84% |
| 132 | 194.0 | 5.82 | Au | infrared | 44.9 | Re 83% |
| 133 | 194.3 | 5.82 | Ag | Raman | 38.4 | Re 78%, Au 17% |
| 134 | 196.1 | 5.88 | Au | infrared | 35.7 | Re 80% |
| 135 | 196.9 | 5.90 | Ag | Raman | 37.5 | Re 84% |
| 136 | 197.5 | 5.92 | Au | infrared | 47.5 | Re 77% |
| 137 | 198.3 | 5.94 | Ag | Raman | 38.4 | Re 78%, Au 17% |
| 138 | 198.6 | 5.96 | Au | infrared | 44.0 | Re 78%, Au 16% |
| 139 | 198.8 | 5.96 | Ag | Raman | 31.1 | Re 75%, Au 18% |
| 140 | 198.9 | 5.96 | Au | infrared | 38.6 | Re 79% |
| 141 | 200.2 | 6.00 | Au | infrared | 29.7 | Re 57%, Co 34% |
| 142 | 200.9 | 6.02 | Ag | Raman | 33.3 | Re 65%, Au 21% |
| 143 | 201.0 | 6.03 | Au | infrared | 37.3 | Re 76% |
| 144 | 202.2 | 6.06 | Ag | Raman | 32.7 | Re 62%, Co 24% |
| 145 | 202.9 | 6.08 | Au | infrared | 27.6 | Re 60%, Co 32% |
| 146 | 203.7 | 6.11 | Ag | Raman | 34.4 | Re 76% |
| 147 | 203.9 | 6.11 | Ag | Raman | 36.3 | Re 67%, Au 17%, Co 15% |
| 148 | 204.9 | 6.14 | Ag | Raman | 30.5 | Re 58%, Co 32% |
| 149 | 207.4 | 6.22 | Au | infrared | 25.4 | Re 64%, Co 28% |
| 150 | 207.5 | 6.22 | Ag | Raman | 36.2 | Re 81% |
| 151 | 208.7 | 6.26 | Au | infrared | 37.7 | Re 82% |
| 152 | 210.7 | 6.32 | Ag | Raman | 24.2 | Re 64%, Co 30% |
| 153 | 210.9 | 6.32 | Au | infrared | 13.6 | Re 54%, Co 41% |
| 154 | 211.5 | 6.34 | Ag | Raman | 12.3 | Re 49%, Co 47% |
| 155 | 212.9 | 6.38 | Au | infrared | 41.7 | Re 75%, Co 19% |
| 156 | 213.6 | 6.40 | Ag | Raman | 39.6 | Re 75%, Co 19% |
| 157 | 214.5 | 6.43 | Au | infrared | 39.3 | Re 79% |
| 158 | 215.4 | 6.46 | Au | infrared | 37.4 | Re 70%, Au 22% |
| 159 | 216.3 | 6.48 | Au | infrared | 9.3 | Co 50%, Re 45% |
| 160 | 216.5 | 6.49 | Ag | Raman | 42.1 | Re 68%, Au 16%, Co 16% |
| 161 | 217.4 | 6.52 | Ag | Raman | 8.8 | Co 49%, Re 44% |
| 162 | 218.6 | 6.55 | Au | infrared | 36.2 | Re 88% |
| 163 | 219.2 | 6.57 | Ag | Raman | 36.8 | Re 81% |
| 164 | 221.4 | 6.64 | Ag | Raman | 20.6 | Re 75%, Au 23% |
| 165 | 222.1 | 6.66 | Au | infrared | 31.9 | Re 66%, Co 24% |
| 166 | 222.7 | 6.68 | Ag | Raman | 32.8 | Re 72%, Co 20% |
| 167 | 223.2 | 6.69 | Au | infrared | 33.8 | Re 78% |
| 168 | 223.9 | 6.71 | Au | infrared | 33.0 | Re 78%, Au 20% |
| 169 | 224.1 | 6.72 | Ag | Raman | 31.9 | Re 76%, Au 18% |
| 170 | 225.8 | 6.77 | Ag | Raman | 31.7 | Re 81% |
| 171 | 225.9 | 6.77 | Au | infrared | 21.9 | Re 85% |
| 172 | 226.6 | 6.79 | Au | infrared | 38.9 | Re 90% |
| 173 | 228.5 | 6.85 | Ag | Raman | 21.4 | Re 92% |
| 174 | 234.9 | 7.04 | Ag | Raman | 3.2 | Co 83%, Re 17% |
| 175 | 237.8 | 7.13 | Ag | Raman | 4.4 | Co 83%, Re 17% |
| 176 | 239.2 | 7.17 | Au | infrared | 3.8 | Co 84%, Re 16% |
| 177 | 240.3 | 7.20 | Au | infrared | 3.9 | Co 82%, Re 18% |
| 178 | 245.1 | 7.35 | Ag | Raman | 5.3 | Co 88% |
| 179 | 245.9 | 7.37 | Au | infrared | 4.1 | Co 85% |
| 180 | 247.9 | 7.43 | Ag | Raman | 3.1 | Co 88% |
| 181 | 251.0 | 7.53 | Au | infrared | 5.8 | Co 87% |
| 182 | 251.8 | 7.55 | Ag | Raman | 4.0 | Co 88% |
| 183 | 253.6 | 7.60 | Au | infrared | 6.3 | Co 88% |
| 184 | 255.0 | 7.64 | Ag | Raman | 6.0 | Co 89% |
| 185 | 257.3 | 7.72 | Au | infrared | 3.1 | Co 88% |
| 186 | 259.8 | 7.79 | Ag | Raman | 3.8 | Co 89% |
| 187 | 260.7 | 7.82 | Au | infrared | 4.3 | Co 89% |
| 188 | 260.9 | 7.82 | Ag | Raman | 4.6 | Co 89% |
| 189 | 264.0 | 7.91 | Au | infrared | 4.7 | Co 89% |

The eigenvectors of the lowest and highest modes follow, weighted by mass and of unit length, with one partner of any degenerate set:

| Atom | 83 cm⁻¹ (Ag) | 89 cm⁻¹ (Au) | 89 cm⁻¹ (Ag) | 261 cm⁻¹ (Ag) | 264 cm⁻¹ (Au) |
| --- | --- | --- | --- | --- | --- |
| Co1 | 0.021 0.044 0.009 | 0.024 -0.018 0.017 | -0.018 0.014 0.005 | 0.028 0.065 -0.034 | 0.004 -0.017 -0.070 |
| Co2 | -0.023 -0.036 -0.011 | -0.027 0.020 0.021 | 0.018 -0.014 0.008 | 0.124 0.186 -0.258 | -0.022 -0.040 0.150 |
| Co3 | 0.020 0.033 0.001 | -0.024 0.018 -0.013 | -0.026 0.015 0.007 | 0.040 0.102 -0.544 | -0.038 -0.099 0.544 |
| Co4 | -0.020 -0.033 -0.001 | -0.024 0.018 -0.013 | 0.026 -0.015 -0.007 | -0.040 -0.102 0.544 | -0.038 -0.099 0.544 |
| Co5 | -0.021 -0.044 -0.009 | 0.024 -0.018 0.017 | 0.018 -0.014 -0.005 | -0.028 -0.065 0.034 | 0.004 -0.017 -0.070 |
| Co6 | 0.023 0.036 0.011 | -0.027 0.020 0.021 | -0.018 0.014 -0.008 | -0.124 -0.186 0.258 | -0.022 -0.040 0.150 |
| Co7 | 0.017 0.030 0.000 | -0.040 0.022 -0.027 | -0.023 0.018 0.004 | 0.026 0.021 0.108 | 0.026 0.035 0.325 |
| Co8 | -0.017 -0.030 0.000 | -0.040 0.022 -0.027 | 0.023 -0.018 -0.004 | -0.026 -0.021 -0.108 | 0.026 0.035 0.325 |
| Re1 | -0.053 -0.089 0.025 | -0.047 0.038 0.082 | 0.098 -0.058 -0.049 | 0.003 -0.002 0.012 | -0.005 0.008 0.017 |
| Re2 | -0.078 -0.110 -0.072 | 0.120 -0.061 0.054 | 0.121 -0.076 0.020 | -0.021 -0.048 0.040 | 0.014 0.018 0.007 |
| Re3 | -0.080 -0.117 0.026 | 0.089 -0.055 0.038 | 0.118 -0.080 0.004 | 0.003 -0.003 0.019 | -0.005 -0.011 0.015 |
| Re4 | 0.073 0.117 -0.026 | 0.124 -0.104 0.067 | -0.099 0.087 -0.020 | -0.004 -0.022 -0.002 | -0.005 0.001 0.028 |
| Re5 | 0.078 0.110 0.072 | 0.120 -0.061 0.054 | -0.121 0.076 -0.020 | 0.021 0.048 -0.040 | 0.014 0.018 0.007 |
| Re6 | 0.055 0.091 0.044 | -0.018 0.016 0.036 | -0.050 0.033 -0.002 | 0.011 -0.023 0.008 | -0.004 0.001 0.023 |
| Re7 | 0.060 0.094 0.029 | 0.054 -0.053 0.099 | -0.091 0.072 -0.042 | -0.014 0.055 -0.045 | -0.024 0.024 -0.046 |
| Re8 | 0.054 0.081 0.020 | -0.131 0.084 0.043 | -0.122 0.082 0.005 | -0.017 -0.004 0.022 | 0.008 -0.018 -0.020 |
| Re9 | 0.051 0.072 0.029 | -0.124 0.086 0.032 | -0.117 0.076 0.000 | -0.011 0.020 -0.020 | 0.007 0.007 -0.027 |
| Re10 | -0.051 -0.072 -0.029 | -0.124 0.086 0.032 | 0.117 -0.076 0.000 | 0.011 -0.020 0.020 | 0.007 0.007 -0.027 |
| Re11 | -0.055 -0.100 0.057 | -0.108 0.075 0.052 | 0.123 -0.082 -0.015 | 0.000 0.013 -0.041 | 0.007 -0.008 -0.041 |
| Re12 | -0.064 -0.100 0.020 | 0.083 -0.041 0.042 | 0.133 -0.083 0.011 | -0.007 -0.027 -0.028 | -0.009 0.014 -0.027 |
| Re13 | -0.085 -0.111 -0.001 | -0.098 0.055 -0.107 | 0.087 -0.066 0.042 | 0.000 -0.004 0.010 | 0.005 0.003 0.009 |
| Re14 | -0.059 -0.099 -0.037 | 0.111 -0.091 -0.050 | 0.126 -0.072 -0.025 | 0.027 0.047 -0.078 | 0.030 0.053 -0.041 |
| Re15 | -0.062 -0.101 0.024 | 0.112 -0.052 -0.065 | 0.121 -0.063 -0.004 | -0.013 -0.042 -0.057 | -0.020 -0.038 -0.033 |
| Re16 | 0.062 0.101 -0.024 | 0.112 -0.052 -0.065 | -0.121 0.063 0.004 | 0.013 0.042 0.057 | -0.020 -0.038 -0.033 |
| Re17 | 0.069 0.089 0.060 | 0.102 -0.060 -0.042 | -0.115 0.094 0.006 | 0.010 0.000 -0.009 | 0.018 0.020 -0.013 |
| Re18 | 0.085 0.111 0.001 | -0.098 0.055 -0.107 | -0.087 0.066 -0.042 | 0.000 0.004 -0.010 | 0.005 0.003 0.009 |
| Re19 | 0.056 0.077 0.011 | 0.001 -0.018 -0.081 | -0.100 0.054 0.029 | -0.011 -0.008 0.002 | 0.027 -0.012 -0.021 |
| Re20 | 0.080 0.108 -0.035 | -0.111 0.064 -0.049 | -0.120 0.062 -0.013 | 0.011 -0.007 0.028 | -0.005 0.017 -0.063 |
| Re21 | 0.071 0.124 0.025 | -0.147 0.091 -0.089 | -0.116 0.088 -0.013 | 0.002 0.008 0.021 | -0.016 -0.007 -0.052 |
| Re22 | -0.071 -0.102 -0.048 | -0.099 0.065 -0.025 | 0.122 -0.079 0.010 | -0.029 0.053 0.056 | -0.019 0.019 -0.095 |
| Re23 | -0.080 -0.108 0.035 | -0.111 0.064 -0.049 | 0.120 -0.062 0.013 | -0.011 0.007 -0.028 | -0.005 0.017 -0.063 |
| Re24 | -0.056 -0.077 -0.011 | 0.001 -0.018 -0.081 | 0.100 -0.054 -0.029 | 0.011 0.008 -0.002 | 0.027 -0.012 -0.021 |
| Re25 | -0.055 -0.091 -0.044 | -0.018 0.016 0.036 | 0.050 -0.033 0.002 | -0.011 0.023 -0.008 | -0.004 0.001 0.023 |
| Re26 | -0.080 -0.125 0.011 | 0.109 -0.067 0.061 | 0.112 -0.073 0.006 | 0.001 0.008 0.009 | -0.003 -0.002 0.029 |
| Re27 | -0.073 -0.117 0.026 | 0.124 -0.104 0.067 | 0.099 -0.087 0.020 | 0.004 0.022 0.002 | -0.005 0.001 0.028 |
| Re28 | 0.080 0.117 -0.026 | 0.089 -0.055 0.038 | -0.118 0.080 -0.004 | -0.003 0.003 -0.019 | -0.005 -0.011 0.015 |
| Re29 | 0.080 0.125 -0.011 | 0.109 -0.067 0.061 | -0.112 0.073 -0.006 | -0.001 -0.008 -0.009 | -0.003 -0.002 0.029 |
| Re30 | 0.053 0.089 -0.025 | -0.047 0.038 0.082 | -0.098 0.058 0.049 | -0.003 0.002 -0.012 | -0.005 0.008 0.017 |
| Re31 | 0.064 0.100 -0.020 | 0.083 -0.041 0.042 | -0.133 0.083 -0.011 | 0.007 0.027 0.028 | -0.009 0.014 -0.027 |
| Re32 | 0.055 0.100 -0.057 | -0.108 0.075 0.052 | -0.123 0.082 0.015 | 0.000 -0.013 0.041 | 0.007 -0.008 -0.041 |
| Re33 | 0.067 0.096 0.016 | -0.114 0.068 0.069 | -0.134 0.084 0.032 | -0.027 0.015 0.030 | 0.025 0.000 -0.030 |
| Re34 | -0.067 -0.096 -0.016 | -0.114 0.068 0.069 | 0.134 -0.084 -0.032 | 0.027 -0.015 -0.030 | 0.025 0.000 -0.030 |
| Re35 | -0.054 -0.081 -0.020 | -0.131 0.084 0.043 | 0.122 -0.082 -0.005 | 0.017 0.004 -0.022 | 0.008 -0.018 -0.020 |
| Re36 | -0.060 -0.094 -0.029 | 0.054 -0.053 0.099 | 0.091 -0.072 0.042 | 0.014 -0.055 0.045 | -0.024 0.024 -0.046 |
| Re37 | -0.070 -0.125 -0.005 | -0.025 0.016 -0.034 | 0.056 -0.036 0.004 | 0.006 -0.010 -0.007 | 0.004 -0.007 0.024 |
| Re38 | -0.069 -0.089 -0.060 | 0.102 -0.060 -0.042 | 0.115 -0.094 -0.006 | -0.010 0.000 0.009 | 0.018 0.020 -0.013 |
| Re39 | -0.072 -0.101 0.065 | 0.115 -0.070 -0.027 | 0.123 -0.085 -0.019 | 0.013 0.010 0.010 | -0.027 -0.032 -0.008 |
| Re40 | 0.072 0.101 -0.065 | 0.115 -0.070 -0.027 | -0.123 0.085 0.019 | -0.013 -0.010 -0.010 | -0.027 -0.032 -0.008 |
| Re41 | 0.059 0.099 0.037 | 0.111 -0.091 -0.050 | -0.126 0.072 0.025 | -0.027 -0.047 0.078 | 0.030 0.053 -0.041 |
| Re42 | 0.070 0.125 0.005 | -0.025 0.016 -0.034 | -0.056 0.036 -0.004 | -0.006 0.010 0.007 | 0.004 -0.007 0.024 |
| Re43 | 0.053 0.081 -0.012 | 0.032 -0.003 -0.042 | -0.133 0.096 0.018 | 0.032 -0.056 -0.015 | 0.029 0.002 -0.048 |
| Re44 | 0.068 0.105 -0.039 | -0.143 0.087 -0.068 | -0.120 0.098 -0.016 | 0.012 0.029 -0.095 | -0.002 0.009 -0.095 |
| Re45 | 0.071 0.102 0.048 | -0.099 0.065 -0.025 | -0.122 0.079 -0.010 | 0.029 -0.053 -0.056 | -0.019 0.019 -0.095 |
| Re46 | -0.071 -0.124 -0.025 | -0.147 0.091 -0.089 | 0.116 -0.088 0.013 | -0.002 -0.008 -0.021 | -0.016 -0.007 -0.052 |
| Re47 | -0.068 -0.105 0.039 | -0.143 0.087 -0.068 | 0.120 -0.098 0.016 | -0.012 -0.029 0.095 | -0.002 0.009 -0.095 |
| Re48 | -0.053 -0.081 0.012 | 0.032 -0.003 -0.042 | 0.133 -0.096 -0.018 | -0.032 0.056 0.015 | 0.029 0.002 -0.048 |
| Au1 | -0.104 -0.119 0.032 | 0.105 -0.049 0.051 | 0.103 -0.059 -0.014 | 0.002 0.002 0.004 | 0.002 0.001 -0.015 |
| Au2 | 0.073 0.102 -0.032 | -0.125 0.065 0.045 | -0.083 0.061 -0.004 | 0.002 0.004 0.004 | -0.005 0.005 0.004 |
| Au3 | -0.083 -0.156 0.011 | 0.075 -0.048 -0.042 | 0.078 -0.053 0.004 | -0.011 0.010 -0.005 | -0.005 0.001 -0.007 |
| Au4 | 0.083 0.156 -0.011 | 0.075 -0.048 -0.042 | -0.078 0.053 -0.004 | 0.011 -0.010 0.005 | -0.005 0.001 -0.007 |
| Au5 | 0.104 0.119 -0.032 | 0.105 -0.049 0.051 | -0.103 0.059 0.014 | -0.002 -0.002 -0.004 | 0.002 0.001 -0.015 |
| Au6 | -0.073 -0.102 0.032 | -0.125 0.065 0.045 | 0.083 -0.061 0.004 | -0.002 -0.004 -0.004 | -0.005 0.005 0.004 |
| Au7 | -0.106 -0.146 -0.006 | 0.090 -0.059 -0.051 | 0.068 -0.057 0.025 | 0.009 0.001 -0.002 | -0.003 0.002 -0.008 |
| Au8 | 0.106 0.146 0.006 | 0.090 -0.059 -0.051 | -0.068 0.057 -0.025 | -0.009 -0.001 0.002 | -0.003 0.002 -0.008 |

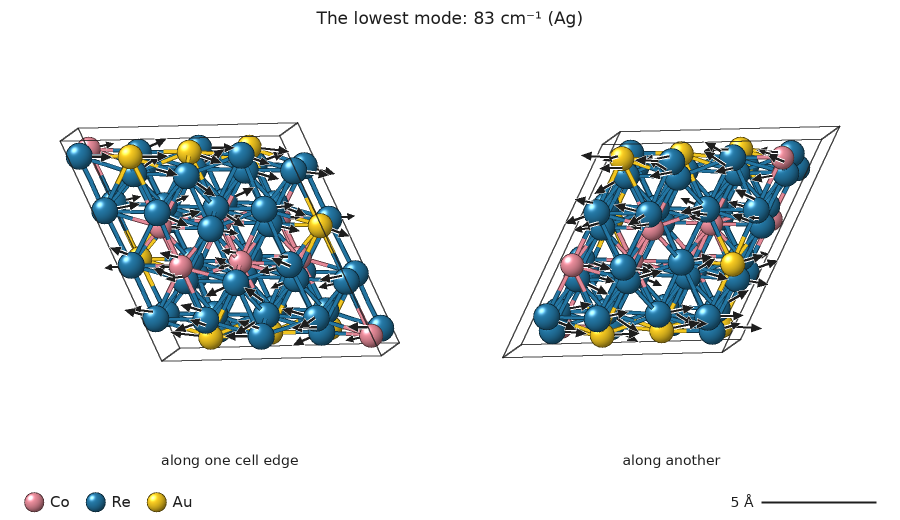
The lowest mode of ordering F1-5 (P-1), at 83 cm⁻¹ (Ag). Its kinetic energy and motion: Re 77%, Au 21%. The arrows give the atoms' displacements, much enlarged and seen along two edges of the cell. Those under 15% of the largest are left out.

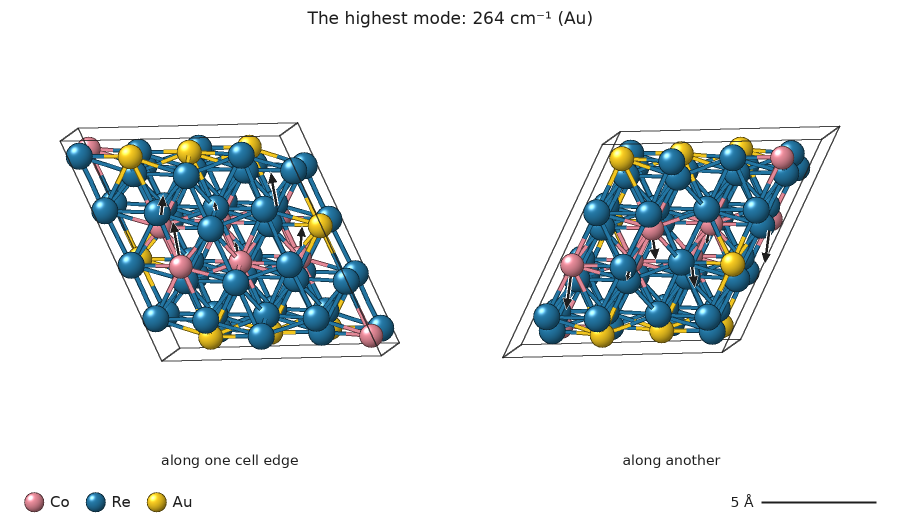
The highest mode of ordering F1-5 (P-1), at 264 cm⁻¹ (Au). Its kinetic energy and motion: Co 89%. The arrows give the atoms' displacements, much enlarged and seen along two edges of the cell. Those under 15% of the largest are left out.

#### Convergence and error bars

To test the settings, a mode was frozen in, by 0.03 Å for the atom that moves most, in both senses. The table has its normal coordinate Q in Å √amu, and the returned forces projected on it, in eV/(Å √amu). The frequency is 521.47 times the root of (F₋ − F₊)/2Q.

| Mode | k-mesh | Cutoff (eV) | Q | F₊ | F₋ | cm⁻¹ |
| --- | --- | --- | --- | --- | --- | --- |
| 83 cm⁻¹ (Ag) | 4×4×4 | 500 | 2.33938 | -0.059603 | 0.059899 | 83.34 |
| 83 cm⁻¹ (Ag) | 7×7×6 | 500 | 2.33938 | -0.059416 | 0.059912 | 83.28 |
| 83 cm⁻¹ (Ag) | 4×4×4 | 650 | 2.33938 | -0.059590 | 0.059889 | 83.33 |
| 264 cm⁻¹ (Au) | 4×4×4 | 500 | 0.41572 | -0.106572 | 0.106572 | 264.03 |
| 264 cm⁻¹ (Au) | 7×7×6 | 500 | 0.41572 | -0.107206 | 0.107206 | 264.81 |
| 264 cm⁻¹ (Au) | 4×4×4 | 650 | 0.41572 | -0.106522 | 0.106522 | 263.97 |

So the mode at 83 cm⁻¹ (Ag) moves by 0.06 for the finer mesh, 0.01 for the higher cutoff, 0.04 for freezing the mode in place of single atoms and 0.02 for the noise in the force constants, which add in quadrature to ±0.1 cm⁻¹.

So the mode at 264 cm⁻¹ (Au) moves by 0.78 for the finer mesh, 0.06 for the higher cutoff, 0.04 for freezing the mode in place of single atoms and 0.01 for the noise in the force constants, which add in quadrature to ±0.8 cm⁻¹.

The error bars are numerical, and rounded up. They leave out the functional's own error, which is usually the larger, and all effects of temperature.

#### Against the learned potential

The search kept no frequencies for this cell, so they can't be compared.

### Ordering F1-1 (Pmmn)

#### The relaxed cell

Frequencies are curvatures of the energy at its minimum, and a low one moves a lot with a small error in the structure. So the cell and the atoms were relaxed again with the settings that give the forces: r²SCAN+rVV10 in our DFT code, with projector-augmented waves up to 500 eV and a mesh of 8×7×4 k-points through Γ. All the runs here are without spin polarisation or spin–orbit coupling, so what follows holds for the unpolarised crystal only. Our DFT code's steps follow, between which the energy can also shift slightly as the basis follows the cell. The aim was forces under 0.004 eV/Å and stresses under 0.01 GPa.

| Step | Energy above the lowest (meV/atom) | Largest force component (eV/Å) | Pressure (GPa) |
| --- | --- | --- | --- |
| 1 | 0.034 | 0.0209 | -0.375 |
| 2 | 0.013 | 0.0304 | -0.012 |
| 3 | 0.000 | 0.0029 | 0.011 |
| 4 | 0.000 | 0.0005 | 0.001 |

The volume went from 14.180 to 14.165 Å³ per atom. The total energy at rest is -10444.8469 eV per atom, which compares only with runs of the same build and settings. The space group is Pmmn and the point group mmm. The primitive cell that it returned, averaged over that symmetry, has these vectors, as rows in Å. They fix the Cartesian axes x, y and z of every tensor below:

```
4.3692  0.0000  0.0000
0.0000  5.4616  0.0000
0.0000  0.0000  9.4977
```

These are also the axes a, b and c to which the modes' labels refer.

| Atom | Fractional coordinates in the primitive cell |
| --- | --- |
| Co1 | 0.00000 0.00000 0.08272 |
| Co2 | 0.50000 0.50000 0.91728 |
| Re1 | 0.00000 0.00000 0.59578 |
| Re2 | 0.50000 0.75537 0.67839 |
| Re3 | 0.50000 0.24463 0.67839 |
| Re4 | 0.00000 0.25537 0.32161 |
| Re5 | 0.00000 0.74463 0.32161 |
| Re6 | 0.50000 0.50000 0.40422 |
| Re7 | 0.00000 0.50000 0.08192 |
| Re8 | 0.50000 0.25541 0.16020 |
| Re9 | 0.50000 0.74459 0.16020 |
| Re10 | 0.00000 0.75541 0.83980 |
| Re11 | 0.00000 0.24459 0.83980 |
| Re12 | 0.50000 0.00000 0.91808 |
| Au1 | 0.00000 0.50000 0.58136 |
| Au2 | 0.50000 0.00000 0.41864 |

On the 8×7×4 k-mesh, r²SCAN+rVV10 gives this structure no gap. The levels are filled as a metal's, with a Gaussian smearing of 0.1 eV, and the frequencies can depend on both that width and the mesh. The response to an electric field wasn't calculated, as that is done here only for gaps above 0.3 eV.

#### Displaced cells and force constants

Each atom that symmetry doesn't relate to an earlier one was moved by 0.015 Å, in as many directions as its site's symmetry needs, and in both senses unless symmetry turns one into the other. That takes 16 cells, where there would be 96 without symmetry. Our DFT code returned these energies in eV (at zero smearing) and forces along x, y and z in eV/Å, with the shifts in Å:

```
at rest; energy -167117.550257
Co1 0.00000 0.00000 -0.00013
Co2 0.00000 0.00000 0.00013
Re1 0.00000 0.00000 -0.00024
Re2 0.00000 0.00011 -0.00035
Re3 0.00000 -0.00011 -0.00035
Re4 0.00000 0.00011 0.00035
Re5 0.00000 -0.00011 0.00035
Re6 0.00000 0.00000 0.00024
Re7 0.00000 0.00000 -0.00047
Re8 0.00000 -0.00021 -0.00017
Re9 0.00000 0.00021 -0.00017
Re10 0.00000 -0.00021 0.00017
Re11 0.00000 0.00021 0.00017
Re12 0.00000 0.00000 0.00047
Au1 0.00000 0.00000 -0.00015
Au2 0.00000 0.00000 0.00015

Co1 moved by 0.00556 0.00695 0.01208; energy -167117.548798
Co1 -0.04433 -0.08031 -0.17216
Co2 0.00199 0.00023 -0.00393
Re1 -0.00036 -0.00080 0.00143
Re2 0.00153 0.00112 0.00033
Re3 0.00153 -0.00169 -0.00163
Re4 0.00083 0.02430 0.02877
Re5 0.00078 -0.00910 0.01176
Re6 0.00333 0.00017 0.00267
Re7 0.00473 0.02784 0.00056
Re8 0.00989 0.02225 0.01829
Re9 0.00942 0.00660 0.01480
Re10 0.00158 0.01094 0.03077
Re11 0.00157 -0.00755 0.02135
Re12 0.00695 0.00602 0.03182
Au1 -0.00024 0.00218 0.01129
Au2 0.00079 -0.00222 0.00389

Co1 moved by -0.00556 -0.00695 -0.01208; energy -167117.548826
Co1 0.04450 0.07878 0.17280
Co2 -0.00206 -0.00031 0.00423
Re1 0.00051 0.00071 -0.00204
Re2 -0.00170 -0.00099 -0.00134
Re3 -0.00171 0.00159 0.00084
Re4 -0.00091 -0.02255 -0.02596
Re5 -0.00096 0.00904 -0.01042
Re6 -0.00314 -0.00002 -0.00189
Re7 -0.00473 -0.02771 -0.00166
Re8 -0.00877 -0.02226 -0.01853
Re9 -0.00922 -0.00597 -0.01550
Re10 -0.00153 -0.01254 -0.03262
Re11 -0.00154 0.00826 -0.02137
Re12 -0.00824 -0.00598 -0.03155
Au1 0.00024 -0.00218 -0.01158
Au2 -0.00076 0.00216 -0.00340

Re1 moved by 0.00556 0.00695 0.01208; energy -167117.548131
Co1 -0.00046 -0.00079 0.00158
Co2 0.00330 0.00015 0.00237
Re1 -0.09516 -0.16280 -0.21659
Re2 0.01509 0.01213 0.02248
Re3 0.01614 0.04673 0.03337
Re4 -0.00089 0.00689 -0.00494
Re5 -0.00090 -0.00099 -0.01104
Re6 0.00588 0.00016 -0.00738
Re7 -0.00243 0.01167 0.04166
Re8 0.00312 0.00603 0.00789
Re9 0.00312 -0.00467 0.00740
Re10 0.01856 -0.01992 0.02398
Re11 0.01860 0.03090 0.04786
Re12 -0.01259 0.00289 0.00928
Au1 0.00082 0.07101 -0.00013
Au2 0.02779 0.00059 0.04220

Re1 moved by -0.00556 -0.00695 -0.01208; energy -167117.548148
Co1 0.00041 0.00072 -0.00188
Co2 -0.00317 -0.00004 -0.00219
Re1 0.09584 0.16086 0.21206
Re2 -0.01522 -0.01233 -0.02253
Re3 -0.01423 -0.04545 -0.03307
Re4 0.00082 -0.00710 0.00516
Re5 0.00082 0.00040 0.01073
Re6 -0.00598 -0.00009 0.00837
Re7 0.00242 -0.01170 -0.04303
Re8 -0.00316 -0.00645 -0.00855
Re9 -0.00316 0.00526 -0.00795
Re10 -0.01850 0.01865 -0.02275
Re11 -0.01845 -0.02784 -0.04323
Re12 0.01255 -0.00285 -0.00788
Au1 -0.00072 -0.07160 0.00002
Au2 -0.03027 -0.00044 -0.04330

Re2 moved by 0.00937 0.01171 0.00000; energy -167117.548239
Co1 0.00278 -0.00052 0.00118
Co2 0.00150 0.01213 -0.01533
Re1 0.02700 0.05023 -0.01740
Re2 -0.16209 -0.20691 -0.00621
Re3 0.03458 0.05255 0.00433
Re4 0.00524 0.00180 -0.00020
Re5 0.00616 -0.00568 -0.00165
Re6 -0.00149 0.00535 -0.00364
Re7 0.00657 0.00286 0.00573
Re8 -0.00292 0.01495 0.00645
Re9 -0.00431 -0.00245 -0.00236
Re10 0.02739 0.01738 0.00140
Re11 -0.01778 0.00921 -0.00226
Re12 0.02850 0.00980 0.02521
Au1 0.04685 0.03121 0.01978
Au2 0.00201 0.00810 -0.01503

Re2 moved by -0.00937 -0.01171 0.00000; energy -167117.548308
Co1 -0.00268 0.00046 -0.00142
Co2 -0.00143 -0.01206 0.01617
Re1 -0.02421 -0.04815 0.01547
Re2 0.16278 0.20461 0.00639
Re3 -0.03440 -0.05127 -0.00509
Re4 -0.00522 -0.00179 0.00076
Re5 -0.00623 0.00565 0.00236
Re6 0.00141 -0.00526 0.00383
Re7 -0.00671 -0.00287 -0.00668
Re8 0.00297 -0.01563 -0.00729
Re9 0.00432 0.00301 0.00185
Re10 -0.02744 -0.01779 0.00050
Re11 0.01763 -0.00859 0.00299
Re12 -0.02848 -0.00933 -0.02283
Au1 -0.05033 -0.03289 -0.02191
Au2 -0.00198 -0.00812 0.01492

Re2 moved by 0.00000 0.00000 0.01500; energy -167117.548147
Co1 0.00000 0.00217 -0.00036
Co2 0.00000 -0.01783 0.02456
Re1 0.00000 -0.01109 0.03409
Re2 0.00000 -0.00982 -0.27456
Re3 0.00000 -0.00631 -0.01194
Re4 0.00000 0.00074 0.00662
Re5 0.00000 -0.00266 0.00991
Re6 0.00000 -0.00645 -0.01019
Re7 0.00000 -0.00016 0.01092
Re8 0.00000 0.01105 0.03382
Re9 0.00000 -0.00018 0.00521
Re10 0.00000 0.00769 0.06430
Re11 0.00000 -0.00235 0.00447
Re12 0.00000 0.03250 0.05166
Au1 0.00000 0.02544 0.01157
Au2 0.00000 -0.02275 0.03994

Re2 moved by 0.00000 0.00000 -0.01500; energy -167117.548262
Co1 0.00000 -0.00229 0.00014
Co2 0.00000 0.01732 -0.02317
Re1 0.00000 0.01203 -0.03510
Re2 0.00000 0.00631 0.27249
Re3 0.00000 0.00577 0.01052
Re4 0.00000 -0.00049 -0.00589
Re5 0.00000 0.00250 -0.00891
Re6 0.00000 0.00617 0.00960
Re7 0.00000 -0.00004 -0.01177
Re8 0.00000 -0.01134 -0.03444
Re9 0.00000 0.00057 -0.00524
Re10 0.00000 -0.00800 -0.06244
Re11 0.00000 0.00305 -0.00408
Re12 0.00000 -0.03030 -0.04663
Au1 0.00000 -0.02605 -0.01237
Au2 0.00000 0.02478 -0.04271

Re7 moved by 0.00556 0.00695 0.01208; energy -167117.548038
Co1 0.00485 0.02759 0.00116
Co2 0.00722 0.00604 0.03144
Re1 -0.00242 0.01157 0.04198
Re2 0.00390 0.00810 0.00860
Re3 0.00389 -0.00469 0.00863
Re4 0.01693 -0.01931 0.02611
Re5 0.01696 0.03197 0.05687
Re6 -0.01257 0.00287 0.00916
Re7 -0.07866 -0.12502 -0.26567
Re8 0.01787 0.01298 0.00493
Re9 0.01875 0.03877 0.03291
Re10 -0.00085 -0.00448 0.01894
Re11 -0.00082 0.01256 0.03512
Re12 0.00376 0.00099 -0.01384
Au1 0.00055 -0.00060 0.00033
Au2 0.00065 0.00065 0.00332

Re7 moved by -0.00556 -0.00695 -0.01208; energy -167117.548024
Co1 -0.00460 -0.02794 -0.00108
Co2 -0.00797 -0.00597 -0.03193
Re1 0.00243 -0.01179 -0.04269
Re2 -0.00398 -0.00808 -0.00961
Re3 -0.00399 0.00472 -0.00971
Re4 -0.01685 0.01891 -0.02395
Re5 -0.01680 -0.02900 -0.05138
Re6 0.01256 -0.00287 -0.00801
Re7 0.07778 0.12304 0.26090
Re8 -0.01794 -0.01377 -0.00494
Re9 -0.01711 -0.03676 -0.03221
Re10 0.00075 0.00419 -0.01953
Re11 0.00079 -0.01365 -0.03787
Re12 -0.00396 -0.00107 0.01539
Au1 -0.00055 0.00053 -0.00060
Au2 -0.00056 -0.00048 -0.00278

Re8 moved by 0.00937 0.01171 0.00000; energy -167117.548468
Co1 0.01516 0.02369 0.00730
Co2 0.00270 0.00327 -0.00942
Re1 0.00522 0.00112 0.00520
Re2 -0.00289 0.01533 0.00857
Re3 -0.00428 -0.00283 -0.00003
Re4 0.02732 0.01788 -0.00505
Re5 -0.01792 0.00893 -0.00160
Re6 0.03142 0.00854 0.02424
Re7 0.03150 0.04414 -0.01293
Re8 -0.13403 -0.19880 -0.00644
Re9 0.03170 0.06377 -0.00233
Re10 0.00824 0.00436 -0.00233
Re11 0.00487 -0.00746 -0.00063
Re12 -0.00147 0.00726 0.00862
Au1 0.00002 0.00069 0.00065
Au2 0.00244 0.01012 -0.01382

Re8 moved by -0.00937 -0.01171 0.00000; energy -167117.548470
Co1 -0.01631 -0.02446 -0.00819
Co2 -0.00254 -0.00321 0.00962
Re1 -0.00537 -0.00105 -0.00567
Re2 0.00300 -0.01524 -0.00891
Re3 0.00435 0.00262 -0.00062
Re4 -0.02751 -0.01727 0.00718
Re5 0.01749 -0.00888 0.00261
Re6 -0.03110 -0.00843 -0.02289
Re7 -0.02895 -0.04214 0.01072
Re8 0.13283 0.19408 0.00486
Re9 -0.03161 -0.06102 0.00206
Re10 -0.00824 -0.00466 0.00260
Re11 -0.00504 0.00785 0.00087
Re12 0.00123 -0.00749 -0.00828
Au1 0.00001 -0.00067 -0.00080
Au2 -0.00223 -0.01003 0.01483

Re8 moved by 0.00000 0.00000 0.01500; energy -167117.548012
Co1 0.00000 0.00328 0.02077
Co2 0.00000 -0.01068 0.03249
Re1 0.00000 0.00051 0.00970
Re2 0.00000 0.00896 0.03354
Re3 0.00000 0.00262 0.00473
Re4 0.00000 -0.00033 0.06477
Re5 0.00000 -0.00351 0.00448
Re6 0.00000 0.02486 0.04498
Re7 0.00000 -0.02951 0.02276
Re8 0.00000 -0.00751 -0.30099
Re9 0.00000 0.00321 -0.01033
Re10 0.00000 0.00289 0.00499
Re11 0.00000 -0.00071 0.00029
Re12 0.00000 0.01769 0.03405
Au1 0.00000 0.00174 0.00009
Au2 0.00000 -0.01351 0.03370

Re8 moved by 0.00000 0.00000 -0.01500; energy -167117.548026
Co1 0.00000 -0.00376 -0.02090
Co2 0.00000 0.01162 -0.03338
Re1 0.00000 -0.00067 -0.01004
Re2 0.00000 -0.00863 -0.03472
Re3 0.00000 -0.00277 -0.00571
Re4 0.00000 0.00079 -0.06198
Re5 0.00000 0.00324 -0.00407
Re6 0.00000 -0.02299 -0.04061
Re7 0.00000 0.03013 -0.02380
Re8 0.00000 0.00701 0.29528
Re9 0.00000 -0.00240 0.01030
Re10 0.00000 -0.00342 -0.00471
Re11 0.00000 0.00121 0.00027
Re12 0.00000 -0.01953 -0.03515
Au1 0.00000 -0.00182 -0.00011
Au2 0.00000 0.01200 -0.03066

Au1 moved by 0.00556 0.00695 0.01208; energy -167117.548363
Co1 -0.00023 0.00218 0.01130
Co2 0.00081 -0.00223 0.00381
Re1 0.00072 0.07145 -0.00049
Re2 0.03018 0.04115 0.02164
Re3 0.02892 -0.00267 -0.00249
Re4 0.00126 0.01954 0.04289
Re5 0.00123 -0.01054 0.02239
Re6 0.02778 0.00054 0.04239
Re7 0.00060 -0.00059 -0.00012
Re8 -0.00007 0.00087 0.00063
Re9 -0.00007 -0.00009 -0.00094
Re10 0.00132 0.02148 0.03342
Re11 0.00131 -0.00863 0.02047
Re12 0.00067 0.00064 0.00369
Au1 -0.09632 -0.13555 -0.19563
Au2 0.00190 0.00244 -0.00297

Au1 moved by -0.00556 -0.00695 -0.01208; energy -167117.548311
Co1 0.00025 -0.00217 -0.01158
Co2 -0.00073 0.00216 -0.00349
Re1 -0.00083 -0.07116 -0.00035
Re2 -0.02745 -0.03980 -0.02150
Re3 -0.02866 0.00229 0.00207
Re4 -0.00110 -0.02098 -0.04568
Re5 -0.00115 0.01073 -0.02214
Re6 -0.03028 -0.00049 -0.04312
Re7 -0.00050 0.00055 -0.00104
Re8 -0.00008 -0.00144 -0.00119
Re9 -0.00007 0.00061 0.00054
Re10 -0.00144 -0.02005 -0.03023
Re11 -0.00146 0.00896 -0.01952
Re12 -0.00054 -0.00049 -0.00242
Au1 0.09602 0.13381 0.19641
Au2 -0.00197 -0.00252 0.00323
```

The force constants are Φ(iα, jβ) = −ΔF(jβ)/Δu(iα), with the forces at rest taken off. In the first cell the force on Co1 changes by -0.19212 eV/Å along its shift, so its spring that way is 0.19212/0.015 = 12.808 eV/Å² from this one sense. The two senses are averaged, and symmetry supplies the other atoms.

An exact Φ is symmetric, and each row sums to zero over the atoms, since moving the whole crystal costs nothing. The raw one is asymmetric by 0.00052 eV/Å² in root mean square and 0.0024 at most, and its sums miss zero by up to 0.00041. Both faults were taken out. That repair, weighted by the masses and applied to a mode's eigenvector, measures the mode's noise, which is taken as no less than the root-mean-square asymmetry divided by the mode's mean mass, weighted by the squared displacements. For the lowest mode its size is 6.53e-06 eV/Å²/amu, which is worth 521.47 × √6.53e-06 = 1.3 cm⁻¹. A mode whose frequency is under its own noise can't be told from zero.

Each site's own block of Φ gives the springs that hold it when all other atoms stand still, and the frequencies at which it would rattle alone:

| Site | Atoms | Principal springs (eV/Å²) | Lone frequencies (cm⁻¹) |
| --- | --- | --- | --- |
| Co1 | 2 | 7.99 11.45 14.28 | 192 230 257 |
| Re1 | 2 | 17.19 17.74 23.30 | 158 161 184 |
| Re2 | 4 | 17.27 17.33 18.53 | 159 159 165 |
| Re7 | 2 | 14.08 17.86 21.80 | 143 161 178 |
| Re8 | 4 | 14.24 16.70 19.95 | 144 156 171 |
| Au1 | 2 | 16.23 17.31 19.39 | 150 155 164 |

#### The modes

Dividing Φ by the square roots of the two masses gives the dynamical matrix, whose eigenvalues are the squared frequencies. Three are the crystal's rigid translations, which leaves 45 optical modes. The matrix was first split by the point group's representations, so that each mode has a label however close two frequencies lie. By symmetry the optical modes are 8Ag + 2B1g + 6B2g + 8B3g, allowed in Raman spectra alone; 7B1u + 7B2u + 5B3u, allowed in infrared spectra alone; 2Au, allowed in neither.

For the highest mode the eigenvalue is 0.2685 eV/Å²/amu, and 521.47 × √0.2685 = 270.2 cm⁻¹. The number of atoms that take part is the inverse of the sum of the squares of their shares of the kinetic energy.

| Mode | cm⁻¹ | THz | Symmetry | Allowed in | Atoms taking part | Kinetic energy and motion |
| --- | --- | --- | --- | --- | --- | --- |
| 1 | 78.5 | 2.35 | B3g | Raman | 13.6 | Re 78%, Au 21% |
| 2 | 87.9 | 2.63 | B2g | Raman | 12.1 | Re 93% |
| 3 | 104.9 | 3.14 | Ag | Raman | 8.1 | Re 60%, Au 38% |
| 4 | 105.3 | 3.16 | B2u | infrared | 14.0 | Re 78%, Au 18% |
| 5 | 106.3 | 3.19 | B3u | infrared | 11.6 | Re 73%, Au 22% |
| 6 | 109.7 | 3.29 | B3g | Raman | 12.9 | Re 89% |
| 7 | 117.7 | 3.53 | B3g | Raman | 9.9 | Re 88% |
| 8 | 119.4 | 3.58 | B2g | Raman | 7.7 | Re 55%, Au 44% |
| 9 | 123.8 | 3.71 | B3u | infrared | 5.8 | Re 97% |
| 10 | 142.3 | 4.27 | B1g | Raman | 7.1 | Re 100% |
| 11 | 144.4 | 4.33 | B2g | Raman | 6.2 | Re 100% |
| 12 | 144.6 | 4.33 | Ag | Raman | 11.0 | Re 99% |
| 13 | 145.7 | 4.37 | Au | silent | 7.3 | Re 100% |
| 14 | 148.2 | 4.44 | Ag | Raman | 9.3 | Re 68%, Au 32% |
| 15 | 151.7 | 4.55 | B2u | infrared | 9.0 | Re 86% |
| 16 | 152.6 | 4.57 | B3g | Raman | 11.3 | Re 81%, Au 18% |
| 17 | 157.0 | 4.71 | B1u | infrared | 4.3 | Au 66%, Re 34% |
| 18 | 161.1 | 4.83 | B1u | infrared | 7.8 | Re 92% |
| 19 | 162.2 | 4.86 | B2g | Raman | 11.6 | Re 74%, Au 19% |
| 20 | 170.5 | 5.11 | B2u | infrared | 10.4 | Re 81%, Au 18% |
| 21 | 171.8 | 5.15 | B2u | infrared | 9.3 | Re 91% |
| 22 | 174.3 | 5.23 | B1u | infrared | 8.5 | Re 92% |
| 23 | 174.5 | 5.23 | B2u | infrared | 5.5 | Re 96% |
| 24 | 179.2 | 5.37 | B3g | Raman | 6.2 | Re 91% |
| 25 | 181.5 | 5.44 | Ag | Raman | 9.4 | Re 100% |
| 26 | 183.2 | 5.49 | B3u | infrared | 4.8 | Au 61%, Re 39% |
| 27 | 183.4 | 5.50 | Ag | Raman | 9.3 | Re 88% |
| 28 | 187.6 | 5.62 | B1u | infrared | 10.0 | Re 100% |
| 29 | 187.7 | 5.63 | B3u | infrared | 7.5 | Re 98% |
| 30 | 188.5 | 5.65 | Au | silent | 7.3 | Re 100% |
| 31 | 189.2 | 5.67 | B1g | Raman | 7.1 | Re 100% |
| 32 | 190.3 | 5.70 | Ag | Raman | 12.3 | Re 86% |
| 33 | 191.7 | 5.75 | B3g | Raman | 9.0 | Re 96% |
| 34 | 195.2 | 5.85 | Ag | Raman | 12.9 | Re 89% |
| 35 | 195.5 | 5.86 | B3u | infrared | 2.5 | Co 89% |
| 36 | 199.1 | 5.97 | B1u | infrared | 8.5 | Re 98% |
| 37 | 200.7 | 6.02 | B2g | Raman | 2.7 | Co 86% |
| 38 | 203.5 | 6.10 | B2g | Raman | 8.2 | Re 66%, Au 30% |
| 39 | 210.8 | 6.32 | B1u | infrared | 8.5 | Re 93% |
| 40 | 216.2 | 6.48 | B2u | infrared | 4.2 | Re 68%, Au 30% |
| 41 | 217.2 | 6.51 | B3g | Raman | 4.2 | Re 64%, Au 36% |
| 42 | 240.2 | 7.20 | B3g | Raman | 2.6 | Co 87% |
| 43 | 243.8 | 7.31 | B2u | infrared | 2.8 | Co 83%, Re 17% |
| 44 | 261.4 | 7.84 | Ag | Raman | 2.5 | Co 89% |
| 45 | 270.2 | 8.10 | B1u | infrared | 2.5 | Co 89% |

The eigenvectors of the lowest and highest modes follow, weighted by mass and of unit length, with one partner of any degenerate set:

| Atom | 79 cm⁻¹ (B3g) | 88 cm⁻¹ (B2g) | 105 cm⁻¹ (Ag) | 261 cm⁻¹ (Ag) | 270 cm⁻¹ (B1u) |
| --- | --- | --- | --- | --- | --- |
| Co1 | 0.000 0.076 0.000 | -0.064 0.000 0.000 | 0.000 0.000 -0.097 | 0.000 0.000 -0.669 | 0.000 0.000 0.667 |
| Co2 | 0.000 -0.076 0.000 | 0.064 0.000 0.000 | 0.000 0.000 0.097 | 0.000 0.000 0.669 | 0.000 0.000 0.667 |
| Re1 | 0.000 -0.246 0.000 | 0.145 0.000 0.000 | 0.000 0.000 0.376 | 0.000 0.000 0.032 | 0.000 0.000 0.042 |
| Re2 | 0.000 -0.248 -0.116 | 0.270 0.000 0.000 | 0.000 -0.180 0.132 | 0.000 0.059 -0.094 | 0.000 0.067 -0.015 |
| Re3 | 0.000 -0.248 0.116 | 0.270 0.000 0.000 | 0.000 0.180 0.132 | 0.000 -0.059 -0.094 | 0.000 -0.067 -0.015 |
| Re4 | 0.000 0.248 -0.116 | -0.270 0.000 0.000 | 0.000 -0.180 -0.132 | 0.000 0.059 0.094 | 0.000 -0.067 -0.015 |
| Re5 | 0.000 0.248 0.116 | -0.270 0.000 0.000 | 0.000 0.180 -0.132 | 0.000 -0.059 0.094 | 0.000 0.067 -0.015 |
| Re6 | 0.000 0.246 0.000 | -0.145 0.000 0.000 | 0.000 0.000 -0.376 | 0.000 0.000 -0.032 | 0.000 0.000 0.042 |
| Re7 | 0.000 0.220 0.000 | -0.320 0.000 0.000 | 0.000 0.000 0.150 | 0.000 0.000 -0.124 | 0.000 0.000 -0.097 |
| Re8 | 0.000 0.233 -0.105 | -0.311 0.000 0.000 | 0.000 -0.137 -0.015 | 0.000 0.061 -0.046 | 0.000 -0.006 -0.130 |
| Re9 | 0.000 0.233 0.105 | -0.311 0.000 0.000 | 0.000 0.137 -0.015 | 0.000 -0.061 -0.046 | 0.000 0.006 -0.130 |
| Re10 | 0.000 -0.233 -0.105 | 0.311 0.000 0.000 | 0.000 -0.137 0.015 | 0.000 0.061 0.046 | 0.000 0.006 -0.130 |
| Re11 | 0.000 -0.233 0.105 | 0.311 0.000 0.000 | 0.000 0.137 0.015 | 0.000 -0.061 0.046 | 0.000 -0.006 -0.130 |
| Re12 | 0.000 -0.220 0.000 | 0.320 0.000 0.000 | 0.000 0.000 -0.150 | 0.000 0.000 0.124 | 0.000 0.000 -0.097 |
| Au1 | 0.000 -0.324 0.000 | 0.181 0.000 0.000 | 0.000 0.000 -0.435 | 0.000 0.000 -0.007 | 0.000 0.000 -0.029 |
| Au2 | 0.000 0.324 0.000 | -0.181 0.000 0.000 | 0.000 0.000 0.435 | 0.000 0.000 0.007 | 0.000 0.000 -0.029 |

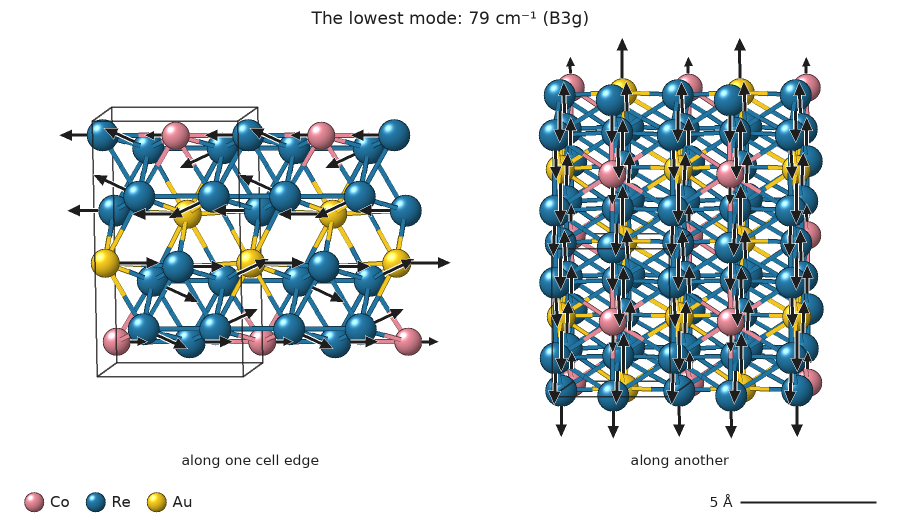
The lowest mode of ordering F1-1 (Pmmn), at 79 cm⁻¹ (B3g). Its kinetic energy and motion: Re 78%, Au 21%. The arrows give the atoms' displacements, much enlarged and seen along two edges of the cell. Those under 15% of the largest are left out.

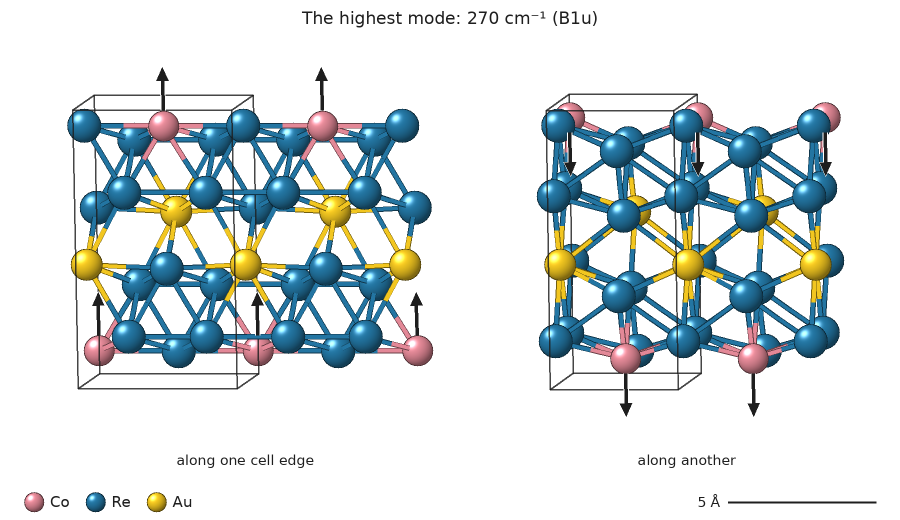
The highest mode of ordering F1-1 (Pmmn), at 270 cm⁻¹ (B1u). Its kinetic energy and motion: Co 89%. The arrows give the atoms' displacements, much enlarged and seen along two edges of the cell. Those under 15% of the largest are left out.

#### Convergence and error bars

To test the settings, a mode was frozen in, by 0.03 Å for the atom that moves most, in both senses. The table has its normal coordinate Q in Å √amu, and the returned forces projected on it, in eV/(Å √amu). The frequency is 521.47 times the root of (F₋ − F₊)/2Q.

| Mode | k-mesh | Cutoff (eV) | Q | F₊ | F₋ | cm⁻¹ |
| --- | --- | --- | --- | --- | --- | --- |
| 79 cm⁻¹ (B3g) | 8×7×4 | 500 | 1.29956 | -0.029448 | 0.029448 | 78.50 |
| 79 cm⁻¹ (B3g) | 12×10×6 | 500 | 1.29956 | -0.029618 | 0.029618 | 78.72 |
| 79 cm⁻¹ (B3g) | 8×7×4 | 650 | 1.29956 | -0.029438 | 0.029438 | 78.48 |
| 270 cm⁻¹ (B1u) | 8×7×4 | 500 | 0.34537 | -0.092700 | 0.092700 | 270.16 |
| 270 cm⁻¹ (B1u) | 12×10×6 | 500 | 0.34537 | -0.091699 | 0.091699 | 268.70 |
| 270 cm⁻¹ (B1u) | 8×7×4 | 650 | 0.34537 | -0.092656 | 0.092656 | 270.10 |

So the mode at 79 cm⁻¹ (B3g) moves by 0.23 for the finer mesh, 0.01 for the higher cutoff, 0.05 for freezing the mode in place of single atoms and 0.01 for the noise in the force constants, which add in quadrature to ±0.3 cm⁻¹.

So the mode at 270 cm⁻¹ (B1u) moves by 1.46 for the finer mesh, 0.06 for the higher cutoff, 0.04 for freezing the mode in place of single atoms and 0.01 for the noise in the force constants, which add in quadrature to ±1.5 cm⁻¹.

The error bars are numerical, and rounded up. They leave out the functional's own error, which is usually the larger, and all effects of temperature.

#### Against the learned potential

The search for structures calculated the same modes in its learned interatomic potential, which is neither PET-MAD nor PET-OMat, and returned the frequencies in the last column.

| Place | DFT (cm⁻¹) | Potential (cm⁻¹) |
| --- | --- | --- |
| 1 | 79 | 78 |
| 2 | 88 | 85 |
| 3 | 105 | 101 |
| 4 | 105 | 105 |
| 5 | 106 | 106 |
| 6 | 110 | 109 |
| 7 | 118 | 111 |
| 8 | 119 | 117 |
| 9 | 124 | 132 |
| 10 | 142 | 139 |
| 11 | 144 | 142 |
| 12 | 145 | 142 |
| 13 | 146 | 142 |
| 14 | 148 | 145 |
| 15 | 152 | 146 |
| 16 | 153 | 148 |
| 17 | 157 | 153 |
| 18 | 161 | 159 |
| 19 | 162 | 161 |
| 20 | 171 | 165 |
| 21 | 172 | 169 |
| 22 | 174 | 171 |
| 23 | 174 | 172 |
| 24 | 179 | 173 |
| 25 | 182 | 175 |
| 26 | 183 | 180 |
| 27 | 183 | 180 |
| 28 | 188 | 184 |
| 29 | 188 | 185 |
| 30 | 189 | 186 |
| 31 | 189 | 187 |
| 32 | 190 | 187 |
| 33 | 192 | 187 |
| 34 | 195 | 191 |
| 35 | 196 | 192 |
| 36 | 199 | 199 |
| 37 | 201 | 203 |
| 38 | 203 | 205 |
| 39 | 211 | 209 |
| 40 | 216 | 210 |
| 41 | 217 | 210 |
| 42 | 240 | 236 |
| 43 | 244 | 236 |
| 44 | 261 | 256 |
| 45 | 270 | 263 |

Paired in order of frequency, the learned potential's 45 optical modes differ from DFT's by 4 cm⁻¹ in root mean square, and by 9 at most. Above 100 cm⁻¹ the potential is 1.8% lower at the median. Its lowest is 78 cm⁻¹ and its highest 263. Each method is on its own relaxed cell.

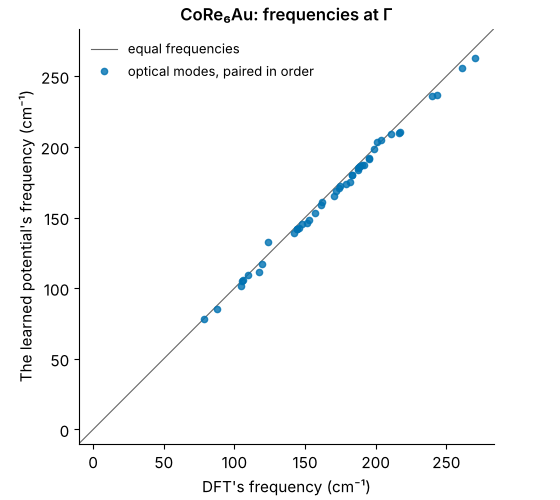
The optical frequencies at Γ of ordering F1-1 (Pmmn), in the learned potential against DFT, paired in order of frequency and not by symmetry. An imaginary frequency is drawn as negative.

### Ordering F1-41 (P1)

#### The relaxed cell

Frequencies are curvatures of the energy at its minimum, and a low one moves a lot with a small error in the structure. So the cell and the atoms were relaxed again with the settings that give the forces: r²SCAN+rVV10 in our DFT code, with projector-augmented waves up to 500 eV and a mesh of 4×4×4 k-points through Γ. All the runs here are without spin polarisation or spin–orbit coupling, so what follows holds for the unpolarised crystal only. Our DFT code's steps follow, between which the energy can also shift slightly as the basis follows the cell. The aim was forces under 0.004 eV/Å and stresses under 0.01 GPa.

| Step | Energy above the lowest (meV/atom) | Largest force component (eV/Å) | Pressure (GPa) |
| --- | --- | --- | --- |
| 1 | 0.066 | 0.0380 | -0.555 |
| 2 | 0.003 | 0.0138 | 0.018 |
| 3 | 0.000 | 0.0047 | 0.001 |
| 4 | 0.000 | 0.0044 | 0.001 |
| 5 | 0.000 | 0.0012 | 0.000 |
| 6 | 0.008 | 0.0012 | -0.001 |

The volume went from 14.179 to 14.156 Å³ per atom. The total energy at rest is -10444.8413 eV per atom, which compares only with runs of the same build and settings. The space group is P1 and the point group 1. The primitive cell that it returned, averaged over that symmetry, has these vectors, as rows in Å. They fix the Cartesian axes x, y and z of every tensor below:

```
10.3236  -0.0019  -0.0005
-4.5531   9.2659  -0.0004
-2.8774  -4.6209   9.4726
```

| Atom | Fractional coordinates in the primitive cell |
| --- | --- |
| Re1 | 0.29592 0.28944 0.58492 |
| Re2 | 0.82889 0.07357 0.66337 |
| Re3 | 0.09023 0.33368 0.66712 |
| Re4 | 0.04165 0.03463 0.33628 |
| Re5 | 0.79658 0.79433 0.33750 |
| Re6 | 0.83143 0.07454 0.41406 |
| Re7 | 0.79757 0.79085 0.08892 |
| Re8 | 0.83002 0.08495 0.16966 |
| Re9 | 0.59157 0.84096 0.17614 |
| Re10 | 0.03223 0.03290 0.82352 |
| Re11 | 0.29140 0.28969 0.82410 |
| Re12 | 0.32841 0.57821 0.90621 |
| Re13 | 0.04353 0.55009 0.58528 |
| Re14 | 0.57926 0.33235 0.66679 |
| Re15 | 0.83221 0.58798 0.66604 |
| Re16 | 0.78686 0.29217 0.32978 |
| Re17 | 0.54323 0.04285 0.33476 |
| Re18 | 0.58046 0.33576 0.41547 |
| Re19 | 0.55033 0.05064 0.09195 |
| Re20 | 0.58937 0.33563 0.17376 |
| Re21 | 0.34142 0.09157 0.17677 |
| Re22 | 0.78589 0.29129 0.83414 |
| Re23 | 0.03878 0.54513 0.83008 |
| Re24 | 0.07383 0.82453 0.90757 |
| Re25 | 0.79041 0.79097 0.58218 |
| Re26 | 0.33295 0.58197 0.66552 |
| Re27 | 0.58317 0.83326 0.66230 |
| Re28 | 0.54240 0.54296 0.33847 |
| Re29 | 0.30059 0.29620 0.33728 |
| Re30 | 0.33664 0.58783 0.41730 |
| Re31 | 0.29717 0.29782 0.09431 |
| Re32 | 0.33414 0.58559 0.17655 |
| Re33 | 0.08425 0.34159 0.17029 |
| Re34 | 0.54173 0.53528 0.82658 |
| Re35 | 0.79023 0.78643 0.82624 |
| Re36 | 0.82724 0.08316 0.91108 |
| Re37 | 0.53795 0.03786 0.58326 |
| Re38 | 0.07791 0.82919 0.66118 |
| Re39 | 0.33424 0.08244 0.66198 |
| Re40 | 0.29149 0.79208 0.33839 |
| Re41 | 0.04192 0.54749 0.33356 |
| Re42 | 0.08349 0.83321 0.41730 |
| Re43 | 0.03727 0.54286 0.08753 |
| Re44 | 0.08121 0.83055 0.17173 |
| Re45 | 0.83852 0.58400 0.16957 |
| Re46 | 0.28362 0.78477 0.82324 |
| Re47 | 0.54308 0.04356 0.82800 |
| Re48 | 0.58786 0.33209 0.91226 |
| Co1 | 0.04132 0.04125 0.58269 |
| Co2 | 0.83334 0.58348 0.41681 |
| Co3 | 0.79172 0.29133 0.08301 |
| Co4 | 0.83308 0.58348 0.91696 |
| Co5 | 0.54095 0.54246 0.58296 |
| Co6 | 0.58299 0.83352 0.41712 |
| Co7 | 0.29217 0.79126 0.58314 |
| Co8 | 0.33406 0.08257 0.41707 |
| Au1 | 0.08298 0.33288 0.41670 |
| Au2 | 0.04132 0.04250 0.08285 |
| Au3 | 0.08411 0.33381 0.91723 |
| Au4 | 0.79295 0.29129 0.58330 |
| Au5 | 0.54047 0.54121 0.08209 |
| Au6 | 0.58354 0.83294 0.91777 |
| Au7 | 0.29202 0.79177 0.08209 |
| Au8 | 0.33274 0.08395 0.91804 |

On the 4×4×4 k-mesh, r²SCAN+rVV10 gives this structure no gap. The levels are filled as a metal's, with a Gaussian smearing of 0.1 eV, and the frequencies can depend on both that width and the mesh. The response to an electric field wasn't calculated, as that is done here only for gaps above 0.3 eV.

#### Displaced cells and force constants

Each atom that symmetry doesn't relate to an earlier one was moved by 0.015 Å, in as many directions as its site's symmetry needs, and in both senses unless symmetry turns one into the other. That takes 384 cells, where there would be 384 without symmetry. Our DFT code returned these energies in eV (at zero smearing) and forces along x, y and z in eV/Å, with the shifts in Å:

```
at rest; energy -668469.840532
Re1 -0.00008 -0.00006 0.00016
Re2 -0.00067 0.00089 0.00007
Re3 0.00049 -0.00012 0.00028
Re4 -0.00093 0.00030 -0.00071
Re5 -0.00061 0.00011 0.00056
Re6 -0.00004 0.00010 -0.00030
Re7 0.00033 0.00060 0.00007
Re8 -0.00005 -0.00023 0.00067
Re9 -0.00038 0.00026 0.00014
Re10 0.00016 -0.00046 0.00027
Re11 -0.00057 0.00043 -0.00044
Re12 0.00103 -0.00068 0.00024
Re13 -0.00012 0.00023 -0.00034
Re14 -0.00015 0.00020 -0.00066
Re15 0.00017 0.00006 0.00044
Re16 0.00086 -0.00048 0.00011
Re17 0.00026 0.00016 0.00007
Re18 -0.00052 -0.00029 -0.00001
Re19 0.00044 -0.00071 -0.00028
Re20 -0.00072 0.00039 -0.00009
Re21 -0.00079 0.00073 0.00015
Re22 0.00078 -0.00057 -0.00010
Re23 -0.00076 0.00043 -0.00008
Re24 0.00045 -0.00029 -0.00035
Re25 0.00060 -0.00054 -0.00034
Re26 0.00087 -0.00012 -0.00031
Re27 -0.00076 0.00055 0.00029
Re28 0.00037 0.00007 0.00008
Re29 0.00059 -0.00025 -0.00012
Re30 0.00012 -0.00016 0.00041
Re31 0.00047 -0.00089 0.00020
Re32 -0.00005 0.00027 -0.00010
Re33 0.00053 -0.00029 -0.00049
Re34 -0.00052 0.00048 0.00020
Re35 0.00036 -0.00079 0.00013
Re36 0.00004 0.00086 -0.00017
Re37 0.00118 0.00000 0.00039
Re38 -0.00018 0.00024 -0.00017
Re39 -0.00017 0.00023 0.00029
Re40 -0.00103 0.00025 -0.00085
Re41 -0.00099 0.00015 0.00063
Re42 0.00044 -0.00052 -0.00022
Re43 0.00001 0.00018 0.00006
Re44 0.00039 -0.00060 -0.00005
Re45 0.00070 -0.00039 -0.00032
Re46 -0.00080 0.00067 0.00045
Re47 0.00026 -0.00093 -0.00014
Re48 -0.00024 -0.00001 0.00054
Co1 -0.00012 -0.00008 -0.00010
Co2 0.00006 0.00031 -0.00011
Co3 -0.00010 -0.00005 0.00013
Co4 0.00014 0.00031 -0.00029
Co5 -0.00042 -0.00004 0.00008
Co6 0.00005 -0.00009 -0.00023
Co7 -0.00007 -0.00052 0.00018
Co8 0.00038 0.00024 0.00033
Au1 -0.00068 0.00020 0.00020
Au2 -0.00017 0.00027 -0.00044
Au3 -0.00024 -0.00026 -0.00006
Au4 -0.00025 0.00007 0.00000
Au5 0.00015 -0.00021 0.00028
Au6 0.00008 -0.00007 -0.00012
Au7 0.00031 0.00021 -0.00016
Au8 0.00012 0.00026 0.00004

Re1 moved by 0.01500 0.00000 0.00000; energy -668469.838384
Re1 -0.28228 0.00394 -0.02481
Re2 -0.00288 0.00653 0.00005
Re3 0.04958 0.01313 -0.01230
Re4 0.00095 0.00220 0.00452
Re5 -0.00136 0.00307 0.00062
Re6 0.00841 0.00209 0.00233
Re7 0.00376 0.00609 0.00559
Re8 0.00259 0.00018 0.00359
Re9 0.00068 -0.00094 -0.00034
Re10 0.00870 -0.00445 -0.00134
Re11 0.00639 0.00727 -0.01500
Re12 0.00081 -0.00018 -0.00281
Re13 0.01236 -0.00791 -0.00443
Re14 0.07548 0.01377 0.02016
Re15 -0.00133 0.00619 0.00164
Re16 0.00008 0.00150 -0.00007
Re17 0.00040 0.00211 0.00027
Re18 0.00747 0.00072 -0.00247
Re19 -0.00007 -0.00043 -0.00009
Re20 0.00039 -0.00132 0.00122
Re21 0.00179 -0.00009 -0.00181
Re22 0.01521 -0.01428 0.00706
Re23 0.01187 -0.01350 -0.00504
Re24 -0.00911 0.00806 0.00037
Re25 0.00684 0.00045 -0.00105
Re26 -0.00333 -0.01236 -0.00189
Re27 -0.00535 0.00242 -0.00120
Re28 -0.00039 0.00205 -0.00014
Re29 0.00140 0.00191 -0.00815
Re30 -0.00151 -0.00523 0.00249
Re31 0.00237 0.00392 -0.00612
Re32 0.00218 0.00083 -0.00109
Re33 0.00156 -0.00177 0.00115
Re34 0.00213 0.00559 0.01889
Re35 0.00857 -0.00394 0.00040
Re36 -0.01043 0.00901 -0.00123
Re37 0.01360 -0.00849 0.00081
Re38 -0.00626 0.00271 0.00291
Re39 0.00138 -0.02376 0.00746
Re40 -0.00173 -0.00107 -0.00113
Re41 -0.00262 0.00012 0.00114
Re42 -0.00093 -0.00386 0.00002
Re43 -0.00090 0.00255 -0.00043
Re44 0.00135 -0.00203 -0.00018
Re45 0.00288 -0.00008 0.00056
Re46 0.00912 -0.00299 -0.00422
Re47 0.00935 -0.00503 0.00381
Re48 -0.00017 0.00269 0.00111
Co1 0.00864 0.01183 -0.00050
Co2 -0.00056 0.00025 -0.00038
Co3 -0.00075 -0.00038 0.00050
Co4 0.00201 -0.00032 0.00029
Co5 0.00899 0.01274 -0.00039
Co6 -0.00062 -0.00029 -0.00036
Co7 0.00154 -0.00071 -0.00021
Co8 0.01285 -0.00229 -0.01059
Au1 0.02289 -0.01650 0.02251
Au2 -0.00055 0.00054 -0.00036
Au3 0.00023 -0.00019 -0.00053
Au4 0.00435 -0.00011 -0.00098
Au5 0.00112 -0.00106 0.00027
Au6 0.00045 -0.00072 -0.00010
Au7 -0.00009 0.00027 0.00063
Au8 0.00046 -0.00044 -0.00060

Re1 moved by -0.01500 0.00000 0.00000; energy -668469.838438
Re1 0.28275 -0.00455 0.02381
Re2 0.00132 -0.00475 0.00009
Re3 -0.05307 -0.01337 0.01422
Re4 -0.00306 -0.00155 -0.00620
Re5 0.00012 -0.00288 0.00046
Re6 -0.00853 -0.00195 -0.00301
Re7 -0.00301 -0.00489 -0.00540
Re8 -0.00274 -0.00060 -0.00230
Re9 -0.00144 0.00149 0.00064
Re10 -0.00830 0.00344 0.00186
Re11 -0.00723 -0.00662 0.01425
Re12 0.00120 -0.00111 0.00336
Re13 -0.01287 0.00849 0.00383
Re14 -0.07050 -0.01305 -0.01984
Re15 0.00186 -0.00599 -0.00073
Re16 0.00153 -0.00247 0.00021
Re17 0.00020 -0.00181 -0.00013
Re18 -0.00838 -0.00121 0.00241
Re19 0.00097 -0.00095 -0.00047
Re20 -0.00185 0.00205 -0.00139
Re21 -0.00333 0.00152 0.00204
Re22 -0.01334 0.01286 -0.00708
Re23 -0.01356 0.01450 0.00499
Re24 0.01000 -0.00867 -0.00106
Re25 -0.00563 -0.00155 0.00039
Re26 0.00453 0.01307 0.00153
Re27 0.00390 -0.00140 0.00166
Re28 0.00111 -0.00192 0.00023
Re29 -0.00049 -0.00229 0.00749
Re30 0.00185 0.00492 -0.00154
Re31 -0.00145 -0.00573 0.00661
Re32 -0.00227 -0.00026 0.00088
Re33 -0.00060 0.00116 -0.00206
Re34 -0.00358 -0.00432 -0.01820
Re35 -0.00784 0.00242 -0.00013
Re36 0.01045 -0.00723 0.00093
Re37 -0.01093 0.00829 -0.00002
Re38 0.00579 -0.00207 -0.00333
Re39 -0.00132 0.02291 -0.00663
Re40 -0.00028 0.00149 -0.00054
Re41 0.00059 0.00024 0.00011
Re42 0.00182 0.00274 -0.00038
Re43 0.00090 -0.00215 0.00052
Re44 -0.00049 0.00083 0.00008
Re45 -0.00148 -0.00071 -0.00115
Re46 -0.01070 0.00426 0.00508
Re47 -0.00890 0.00319 -0.00408
Re48 -0.00029 -0.00273 0.00009
Co1 -0.00923 -0.01248 0.00026
Co2 0.00066 0.00037 0.00014
Co3 0.00056 0.00026 -0.00027
Co4 -0.00170 0.00096 -0.00087
Co5 -0.00960 -0.01247 0.00055
Co6 0.00076 0.00008 -0.00011
Co7 -0.00172 -0.00030 0.00067
Co8 -0.01144 0.00236 0.01070
Au1 -0.02564 0.01798 -0.02379
Au2 0.00021 0.00001 -0.00051
Au3 -0.00078 -0.00037 0.00044
Au4 -0.00487 0.00026 0.00086
Au5 -0.00080 0.00062 0.00030
Au6 -0.00028 0.00052 -0.00015
Au7 0.00071 0.00016 -0.00096
Au8 -0.00023 0.00096 0.00068

Re1 moved by -0.00662 0.01346 0.00000; energy -668469.838590
Re1 0.12858 -0.23142 0.03438
Re2 0.00331 -0.00332 0.00112
Re3 -0.01330 -0.00834 0.00290
Re4 0.00041 0.00284 0.00728
Re5 0.00138 0.00066 0.00090
Re6 -0.00513 -0.00390 -0.00093
Re7 0.00415 0.00451 0.00688
Re8 -0.00189 0.00014 -0.00090
Re9 -0.00132 0.00265 0.00151
Re10 -0.00717 0.00561 -0.00016
Re11 0.00260 0.00865 -0.02038
Re12 0.00259 -0.00038 0.00288
Re13 -0.01176 0.00980 0.00395
Re14 -0.02482 -0.00737 -0.00812
Re15 0.00401 -0.00391 -0.00185
Re16 0.00167 -0.00221 -0.00067
Re17 -0.00033 -0.00117 0.00067
Re18 -0.00359 -0.00389 -0.00011
Re19 0.00247 -0.00031 -0.00037
Re20 -0.00150 0.00302 -0.00183
Re21 -0.00227 0.00192 0.00067
Re22 -0.00842 0.00643 -0.00492
Re23 -0.00860 0.00781 0.00451
Re24 0.01244 -0.00616 -0.00161
Re25 -0.00052 0.00586 0.00055
Re26 -0.00336 0.04144 0.01090
Re27 0.00493 0.00059 -0.00046
Re28 0.00267 0.00060 -0.00070
Re29 0.00128 0.00343 -0.00728
Re30 -0.00082 0.00672 -0.00252
Re31 0.00441 0.00357 -0.00599
Re32 -0.00186 0.00149 -0.00072
Re33 -0.00044 0.00234 -0.00326
Re34 -0.00050 0.00799 0.01022
Re35 -0.00611 0.00526 0.00148
Re36 0.01195 -0.00521 0.00126
Re37 -0.01072 0.00829 0.00059
Re38 0.00649 0.00101 -0.00138
Re39 -0.01359 0.06069 -0.01885
Re40 0.00085 0.00064 -0.00088
Re41 0.00150 0.00006 0.00037
Re42 -0.00183 0.00613 0.00172
Re43 0.00113 -0.00053 0.00045
Re44 -0.00106 0.00119 0.00108
Re45 -0.00091 0.00046 -0.00004
Re46 -0.02017 0.00540 0.00682
Re47 -0.01816 0.00493 -0.00640
Re48 0.00126 -0.00123 -0.00001
Co1 0.00583 0.01282 0.00020
Co2 0.00034 -0.00045 0.00016
Co3 0.00027 -0.00044 -0.00048
Co4 -0.00081 0.00122 -0.00026
Co5 0.00777 0.01345 -0.00026
Co6 0.00020 -0.00063 -0.00005
Co7 -0.00451 0.00290 0.00139
Co8 -0.00792 0.00935 0.01160
Au1 -0.02717 0.01696 -0.02468
Au2 0.00028 0.00010 -0.00044
Au3 -0.00033 -0.00013 -0.00041
Au4 -0.00231 0.00021 0.00041
Au5 -0.00081 0.00025 0.00021
Au6 -0.00060 0.00051 0.00056
Au7 0.00033 -0.00017 -0.00071
Au8 -0.00048 0.00128 -0.00001

Re1 moved by 0.00662 -0.01346 0.00000; energy -668469.838506
Re1 -0.12815 0.23145 -0.03461
Re2 -0.00460 0.00507 -0.00107
Re3 0.01316 0.00825 -0.00204
Re4 -0.00251 -0.00209 -0.00911
Re5 -0.00260 -0.00046 0.00018
Re6 0.00508 0.00403 0.00044
Re7 -0.00341 -0.00329 -0.00670
Re8 0.00177 -0.00048 0.00229
Re9 0.00053 -0.00212 -0.00121
Re10 0.00748 -0.00650 0.00066
Re11 -0.00413 -0.00752 0.01969
Re12 -0.00056 -0.00098 -0.00235
Re13 0.01125 -0.00919 -0.00459
Re14 0.02578 0.00790 0.00717
Re15 -0.00377 0.00407 0.00265
Re16 -0.00006 0.00124 0.00087
Re17 0.00097 0.00145 -0.00050
Re18 0.00257 0.00340 0.00015
Re19 -0.00162 -0.00111 -0.00025
Re20 0.00005 -0.00224 0.00168
Re21 0.00072 -0.00052 -0.00035
Re22 0.00999 -0.00757 0.00469
Re23 0.00713 -0.00691 -0.00473
Re24 -0.01148 0.00549 0.00093
Re25 0.00176 -0.00691 -0.00123
Re26 0.00359 -0.03831 -0.01042
Re27 -0.00648 0.00071 0.00106
Re28 -0.00193 -0.00046 0.00082
Re29 -0.00020 -0.00375 0.00665
Re30 0.00112 -0.00699 0.00329
Re31 -0.00347 -0.00543 0.00645
Re32 0.00173 -0.00096 0.00052
Re33 0.00144 -0.00289 0.00222
Re34 -0.00034 -0.00717 -0.00979
Re35 0.00693 -0.00686 -0.00123
Re36 -0.01195 0.00695 -0.00154
Re37 0.01343 -0.00844 0.00017
Re38 -0.00689 -0.00071 0.00110
Re39 0.01515 -0.06470 0.02071
Re40 -0.00287 -0.00021 -0.00081
Re41 -0.00352 0.00031 0.00086
Re42 0.00275 -0.00735 -0.00222
Re43 -0.00113 0.00087 -0.00031
Re44 0.00186 -0.00240 -0.00128
Re45 0.00229 -0.00123 -0.00059
Re46 0.01827 -0.00397 -0.00576
Re47 0.01903 -0.00691 0.00634
Re48 -0.00172 0.00123 0.00122
Co1 -0.00632 -0.01336 -0.00045
Co2 -0.00025 0.00107 -0.00039
Co3 -0.00045 0.00033 0.00072
Co4 0.00106 -0.00059 -0.00031
Co5 -0.00830 -0.01307 0.00037
Co6 -0.00006 0.00042 -0.00041
Co7 0.00434 -0.00389 -0.00116
Co8 0.00938 -0.00926 -0.01152
Au1 0.02422 -0.01583 0.02344
Au2 -0.00063 0.00043 -0.00044
Au3 -0.00011 -0.00040 0.00029
Au4 0.00178 -0.00006 -0.00040
Au5 0.00113 -0.00069 0.00036
Au6 0.00073 -0.00060 -0.00077
Au7 0.00029 0.00060 0.00038
Au8 0.00074 -0.00088 0.00016

Re1 moved by -0.00395 -0.00634 0.01301; energy -668469.838027
Re1 0.05252 0.13080 -0.28838
Re2 -0.00097 -0.00064 -0.00050
Re3 -0.04187 0.00161 0.01925
Re4 -0.00092 -0.00053 0.00984
Re5 -0.00049 0.00066 0.00097
Re6 0.00062 0.00272 -0.00436
Re7 0.00357 0.00606 0.01633
Re8 0.00134 -0.00050 0.00191
Re9 0.00199 0.00165 0.00375
Re10 -0.00083 -0.00240 0.00282
Re11 -0.02276 -0.03452 0.06670
Re12 -0.00184 -0.00002 0.00494
Re13 0.00176 -0.00250 0.00256
Re14 0.00425 -0.00693 0.00528
Re15 -0.00206 0.00049 0.00134
Re16 0.00154 -0.00335 -0.00096
Re17 -0.00134 0.00016 -0.00048
Re18 -0.00562 -0.00052 -0.00238
Re19 0.00053 -0.00050 0.00197
Re20 -0.00362 -0.00178 0.00334
Re21 -0.00353 0.00109 0.00307
Re22 -0.00045 0.00306 -0.00230
Re23 -0.00220 0.00254 -0.00265
Re24 -0.00037 -0.00205 -0.00011
Re25 -0.00161 -0.00452 0.00099
Re26 -0.00429 -0.00004 0.00723
Re27 -0.00024 -0.00127 0.00151
Re28 -0.00149 -0.00226 0.00198
Re29 -0.00041 -0.00507 0.02356
Re30 0.00135 -0.00379 -0.00212
Re31 -0.00937 -0.01520 0.02797
Re32 -0.00073 -0.00426 0.00372
Re33 0.00128 -0.00233 0.00142
Re34 0.00912 0.01621 0.02572
Re35 0.00018 -0.00100 -0.00064
Re36 -0.00126 0.00024 0.00051
Re37 0.00065 0.00107 0.00185
Re38 -0.00150 -0.00048 -0.00084
Re39 0.02046 -0.03793 0.01641
Re40 -0.00293 0.00196 -0.00045
Re41 0.00149 0.00136 -0.00073
Re42 0.00210 0.00082 -0.00390
Re43 -0.00033 -0.00131 0.00231
Re44 -0.00058 0.00042 0.00064
Re45 -0.00029 0.00217 0.00153
Re46 0.00407 0.00044 -0.00217
Re47 0.00546 -0.00339 0.00054
Re48 0.00229 -0.00121 0.00566
Co1 -0.00482 -0.00763 0.00332
Co2 0.00077 0.00045 0.00030
Co3 -0.00018 0.00021 -0.00029
Co4 -0.00022 0.00042 0.00008
Co5 -0.01099 -0.01626 0.00354
Co6 0.00002 0.00038 -0.00046
Co7 0.00114 -0.00184 -0.00215
Co8 -0.01505 0.00577 0.01503
Au1 0.02761 -0.01736 0.02274
Au2 -0.00024 0.00048 -0.00125
Au3 0.00017 0.00010 0.00120
Au4 -0.00156 0.00029 -0.00071
Au5 0.00008 -0.00018 0.00354
Au6 0.00013 -0.00051 0.00018
Au7 0.00054 0.00060 -0.00110
Au8 -0.00006 -0.00018 0.00135

Re1 moved by 0.00395 0.00634 -0.01301; energy -668469.838276
Re1 -0.05059 -0.12928 0.28470
Re2 -0.00044 0.00239 0.00067
Re3 0.04100 -0.00151 -0.01845
Re4 -0.00117 0.00085 -0.01187
Re5 -0.00074 -0.00048 0.00024
Re6 -0.00076 -0.00252 0.00376
Re7 -0.00300 -0.00505 -0.01640
Re8 -0.00151 0.00007 -0.00064
Re9 -0.00280 -0.00113 -0.00349
Re10 0.00104 0.00133 -0.00213
Re11 0.01959 0.03220 -0.06168
Re12 0.00358 -0.00108 -0.00410
Re13 -0.00196 0.00288 -0.00322
Re14 -0.00443 0.00733 -0.00655
Re15 0.00242 -0.00036 -0.00041
Re16 0.00003 0.00237 0.00115
Re17 0.00196 0.00018 0.00050
Re18 0.00484 -0.00010 0.00243
Re19 0.00037 -0.00090 -0.00251
Re20 0.00222 0.00256 -0.00360
Re21 0.00207 0.00033 -0.00290
Re22 0.00204 -0.00413 0.00211
Re23 0.00062 -0.00171 0.00240
Re24 0.00138 0.00143 -0.00060
Re25 0.00281 0.00345 -0.00170
Re26 0.00589 0.00001 -0.00793
Re27 -0.00129 0.00240 -0.00091
Re28 0.00247 0.00272 -0.00195
Re29 0.00234 0.00575 -0.02646
Re30 -0.00129 0.00364 0.00302
Re31 0.01052 0.01373 -0.02803
Re32 0.00063 0.00489 -0.00403
Re33 -0.00030 0.00180 -0.00250
Re34 -0.00961 -0.01426 -0.02374
Re35 0.00045 -0.00072 0.00078
Re36 0.00134 0.00149 -0.00087
Re37 0.00161 -0.00103 -0.00107
Re38 0.00121 0.00090 0.00055
Re39 -0.01972 0.03683 -0.01554
Re40 0.00095 -0.00161 -0.00129
Re41 -0.00356 -0.00097 0.00193
Re42 -0.00114 -0.00194 0.00347
Re43 0.00034 0.00170 -0.00211
Re44 0.00139 -0.00166 -0.00081
Re45 0.00168 -0.00296 -0.00221
Re46 -0.00569 0.00098 0.00313
Re47 -0.00501 0.00151 -0.00078
Re48 -0.00246 0.00102 -0.00434
Co1 0.00440 0.00719 -0.00337
Co2 -0.00069 0.00021 -0.00052
Co3 -0.00007 -0.00028 0.00050
Co4 0.00058 0.00023 -0.00066
Co5 0.01054 0.01684 -0.00316
Co6 0.00012 -0.00060 0.00003
Co7 -0.00118 0.00073 0.00257
Co8 0.01620 -0.00560 -0.01466
Au1 -0.03004 0.01822 -0.02277
Au2 -0.00011 0.00005 0.00023
Au3 -0.00084 -0.00071 -0.00126
Au4 0.00099 -0.00012 0.00069
Au5 0.00027 -0.00020 -0.00276
Au6 0.00003 0.00042 -0.00039
Au7 0.00014 -0.00022 0.00073
Au8 0.00033 0.00049 -0.00120

Re2 moved by 0.01500 0.00000 0.00000; energy -668469.838827
Re1 -0.00208 0.00332 0.00084
Re2 -0.23966 0.00356 -0.02322
Re3 0.01202 -0.00238 -0.00131
Re4 0.00263 -0.00101 -0.00194
Re5 0.00012 -0.00382 -0.00485
Re6 0.00245 0.00511 -0.00307
Re7 0.00268 -0.00085 -0.00004
Re8 0.00211 0.00705 -0.00663
Re9 -0.00143 0.00003 -0.00016
Re10 0.03021 -0.00435 0.03959
Re11 -0.00567 0.00862 0.00426
Re12 0.00914 -0.00412 0.00052
Re13 -0.00583 0.00358 -0.00134
Re14 0.01210 -0.00344 -0.00225
Re15 0.00840 -0.01015 0.00450
Re16 0.00249 -0.00137 0.00227
Re17 0.00164 -0.00237 0.00501
Re18 -0.00179 0.00173 0.00290
Re19 0.00142 -0.00098 -0.00315
Re20 -0.00184 0.00215 -0.00132
Re21 -0.00279 0.00052 -0.00108
Re22 0.00672 -0.00622 -0.01303
Re23 -0.01319 0.00543 -0.00249
Re24 0.01235 -0.01716 0.00026
Re25 0.00293 -0.01957 -0.01811
Re26 0.01353 0.01195 0.00007
Re27 0.01575 0.02690 0.00073
Re28 0.00150 -0.00202 -0.00117
Re29 0.00211 -0.00116 -0.00001
Re30 -0.00045 0.00233 0.00273
Re31 0.00206 -0.00176 0.00262
Re32 0.00165 0.00368 0.00028
Re33 -0.00032 -0.00018 -0.00008
Re34 -0.00458 0.00315 0.00094
Re35 -0.00144 0.00048 -0.00038
Re36 0.00576 0.00151 -0.01208
Re37 0.03783 0.00635 0.01779
Re38 0.01455 -0.00657 -0.00296
Re39 0.01740 -0.00557 -0.00282
Re40 0.00277 0.00126 0.00177
Re41 0.00042 -0.00066 0.00079
Re42 -0.00016 -0.00159 -0.00229
Re43 0.00053 -0.00018 -0.00088
Re44 -0.00028 -0.00083 0.00069
Re45 -0.00115 0.00055 -0.00044
Re46 -0.00533 0.00725 0.00298
Re47 0.00373 0.00216 -0.00305
Re48 0.01394 -0.00169 -0.00082
Co1 0.02726 0.00094 -0.00802
Co2 0.00082 0.00102 -0.00064
Co3 0.00029 -0.00017 0.00024
Co4 -0.00069 -0.00108 0.00067
Co5 0.00041 0.00048 -0.00093
Co6 0.00308 0.00298 0.00731
Co7 0.00136 -0.00054 -0.00015
Co8 0.00133 -0.00296 0.00179
Au1 -0.00065 0.00065 -0.00005
Au2 0.00064 0.00045 -0.00074
Au3 0.00286 0.00621 0.01373
Au4 0.00511 -0.01808 0.00680
Au5 -0.00005 -0.00032 0.00069
Au6 0.00131 0.00059 -0.00132
Au7 0.00033 0.00037 -0.00037
Au8 0.00166 0.00081 0.00042

Re2 moved by -0.01500 0.00000 0.00000; energy -668469.838646
Re1 0.00213 -0.00343 -0.00057
Re2 0.23869 -0.00012 0.02257
Re3 -0.01071 0.00289 0.00176
Re4 -0.00436 0.00165 0.00051
Re5 -0.00140 0.00392 0.00589
Re6 -0.00242 -0.00456 0.00228
Re7 -0.00202 0.00203 0.00015
Re8 -0.00227 -0.00745 0.00803
Re9 0.00064 0.00051 0.00048
Re10 -0.02766 0.00195 -0.03730
Re11 0.00487 -0.00792 -0.00507
Re12 -0.00717 0.00290 -0.00004
Re13 0.00559 -0.00320 0.00068
Re14 -0.01264 0.00399 0.00091
Re15 -0.00820 0.01041 -0.00369
Re16 -0.00081 0.00037 -0.00203
Re17 -0.00106 0.00272 -0.00490
Re18 0.00071 -0.00223 -0.00296
Re19 -0.00053 -0.00047 0.00258
Re20 0.00036 -0.00144 0.00117
Re21 0.00123 0.00093 0.00134
Re22 -0.00626 0.00585 0.01397
Re23 0.01172 -0.00463 0.00235
Re24 -0.01141 0.01655 -0.00091
Re25 -0.00090 0.01718 0.01701
Re26 -0.01176 -0.01214 -0.00073
Re27 -0.01793 -0.02732 -0.00003
Re28 -0.00083 0.00219 0.00130
Re29 -0.00088 0.00065 -0.00023
Re30 0.00068 -0.00273 -0.00196
Re31 -0.00114 -0.00003 -0.00213
Re32 -0.00171 -0.00304 -0.00040
Re33 0.00138 -0.00035 -0.00097
Re34 0.00358 -0.00216 -0.00055
Re35 0.00220 -0.00213 0.00063
Re36 -0.00586 0.00018 0.01195
Re37 -0.03919 -0.00631 -0.01832
Re38 -0.01466 0.00696 0.00260
Re39 -0.01801 0.00621 0.00365
Re40 -0.00494 -0.00088 -0.00359
Re41 -0.00238 0.00092 0.00049
Re42 0.00121 0.00048 0.00177
Re43 -0.00038 0.00057 0.00102
Re44 0.00104 -0.00031 -0.00078
Re45 0.00257 -0.00135 -0.00022
Re46 0.00371 -0.00589 -0.00203
Re47 -0.00351 -0.00407 0.00289
Re48 -0.01464 0.00167 0.00190
Co1 -0.02562 -0.00108 0.00729
Co2 -0.00082 -0.00037 0.00053
Co3 -0.00046 0.00004 0.00005
Co4 0.00101 0.00177 -0.00132
Co5 -0.00124 -0.00051 0.00108
Co6 -0.00285 -0.00322 -0.00767
Co7 -0.00147 -0.00052 0.00046
Co8 -0.00056 0.00352 -0.00119
Au1 -0.00071 -0.00019 0.00042
Au2 -0.00096 0.00008 -0.00013
Au3 -0.00344 -0.00670 -0.01367
Au4 -0.00559 0.01881 -0.00702
Au5 0.00034 -0.00010 -0.00010
Au6 -0.00113 -0.00075 0.00110
Au7 0.00027 0.00005 0.00004
Au8 -0.00147 -0.00029 -0.00036

Re2 moved by -0.00662 0.01346 0.00000; energy -668469.838235
Re1 0.00598 -0.00330 -0.00105
Re2 0.10645 -0.28088 0.02495
Re3 -0.00858 0.00837 -0.00117
Re4 -0.00202 0.00202 -0.00044
Re5 -0.00368 -0.00029 0.00499
Re6 0.00119 0.00205 -0.00052
Re7 -0.00059 0.00243 -0.00267
Re8 0.00484 0.00407 -0.00899
Re9 0.00021 -0.00045 -0.00032
Re10 -0.03110 0.01509 -0.03649
Re11 0.01022 -0.00901 -0.00142
Re12 -0.00539 0.00596 0.00012
Re13 0.00453 0.00051 0.00048
Re14 -0.01385 0.00862 0.00044
Re15 -0.01316 0.01383 -0.00622
Re16 -0.00091 0.00241 -0.00310
Re17 -0.00374 -0.00169 -0.00650
Re18 -0.00020 -0.00094 -0.00047
Re19 -0.00085 0.00111 -0.00075
Re20 -0.00077 -0.00048 0.00019
Re21 0.00137 -0.00079 0.00142
Re22 0.00761 0.01166 0.01424
Re23 0.00894 -0.00230 0.00550
Re24 -0.00871 0.01119 -0.00232
Re25 -0.02015 0.06228 0.02802
Re26 0.00626 0.01662 0.00256
Re27 0.01855 0.03076 -0.00369
Re28 0.00042 0.00403 0.00338
Re29 -0.00118 0.00072 -0.00066
Re30 0.00329 0.00092 0.00335
Re31 -0.00003 -0.00076 -0.00121
Re32 0.00162 0.00244 0.00148
Re33 0.00038 -0.00196 -0.00071
Re34 0.00778 0.00052 0.00078
Re35 0.00184 0.00304 0.00085
Re36 0.00097 0.01093 -0.01308
Re37 0.00184 -0.00296 -0.01126
Re38 -0.01156 0.00967 0.00115
Re39 -0.01494 0.00278 0.00390
Re40 -0.00459 0.00058 -0.00203
Re41 -0.00222 0.00151 0.00001
Re42 0.00289 -0.00110 0.00241
Re43 -0.00213 0.00178 0.00207
Re44 0.00218 -0.00041 -0.00091
Re45 0.00129 -0.00207 -0.00013
Re46 0.00397 -0.00111 0.00005
Re47 -0.00015 -0.00246 0.00160
Re48 -0.02040 0.00106 0.00138
Co1 -0.00402 0.00233 0.00334
Co2 -0.00391 -0.00015 0.00128
Co3 -0.00054 0.00092 0.00055
Co4 0.00115 0.00056 -0.00067
Co5 -0.00153 0.00039 0.00044
Co6 0.00011 0.00357 0.00493
Co7 -0.00098 -0.00016 -0.00085
Co8 0.00139 0.00114 -0.00036
Au1 -0.00030 0.00007 -0.00019
Au2 -0.00083 0.00015 -0.00099
Au3 0.00452 0.00565 0.01443
Au4 -0.02685 0.05865 -0.01947
Au5 0.00015 -0.00012 -0.00019
Au6 0.00028 0.00126 -0.00144
Au7 0.00020 0.00010 0.00006
Au8 -0.00256 -0.00037 -0.00008

Re2 moved by 0.00662 -0.01346 0.00000; energy -668469.838324
Re1 -0.00599 0.00309 0.00131
Re2 -0.10776 0.28308 -0.02472
Re3 0.00956 -0.00787 0.00172
Re4 0.00017 -0.00140 -0.00094
Re5 0.00244 0.00055 -0.00393
Re6 -0.00140 -0.00153 0.00002
Re7 0.00119 -0.00123 0.00283
Re8 -0.00490 -0.00448 0.01030
Re9 -0.00090 0.00100 0.00064
Re10 0.03374 -0.01700 0.03910
Re11 -0.01122 0.00976 0.00055
Re12 0.00741 -0.00723 0.00029
Re13 -0.00474 0.00009 -0.00120
Re14 0.01316 -0.00797 -0.00175
Re15 0.01359 -0.01378 0.00736
Re16 0.00256 -0.00325 0.00327
Re17 0.00418 0.00189 0.00665
Re18 -0.00092 0.00044 0.00038
Re19 0.00167 -0.00252 0.00010
Re20 -0.00061 0.00124 -0.00030
Re21 -0.00290 0.00224 -0.00114
Re22 -0.00712 -0.01205 -0.01340
Re23 -0.01048 0.00310 -0.00567
Re24 0.00953 -0.01173 0.00165
Re25 0.02370 -0.06799 -0.03078
Re26 -0.00445 -0.01671 -0.00319
Re27 -0.02149 -0.03067 0.00437
Re28 0.00021 -0.00401 -0.00339
Re29 0.00235 -0.00121 0.00042
Re30 -0.00306 -0.00131 -0.00258
Re31 0.00091 -0.00093 0.00164
Re32 -0.00162 -0.00185 -0.00159
Re33 0.00067 0.00143 -0.00036
Re34 -0.00873 0.00035 -0.00034
Re35 -0.00096 -0.00514 -0.00035
Re36 -0.00107 -0.00909 0.01285
Re37 -0.00023 0.00320 0.01181
Re38 0.01137 -0.00939 -0.00144
Re39 0.01443 -0.00224 -0.00327
Re40 0.00255 -0.00013 0.00031
Re41 0.00022 -0.00121 0.00126
Re42 -0.00195 0.00005 -0.00285
Re43 0.00216 -0.00143 -0.00186
Re44 -0.00137 -0.00080 0.00079
Re45 0.00013 0.00124 -0.00055
Re46 -0.00548 0.00254 0.00087
Re47 0.00074 0.00060 -0.00194
Re48 0.01957 -0.00104 -0.00033
Co1 0.00420 -0.00256 -0.00358
Co2 0.00407 0.00084 -0.00151
Co3 0.00039 -0.00096 -0.00030
Co4 -0.00081 0.00006 0.00003
Co5 0.00070 -0.00048 -0.00033
Co6 -0.00003 -0.00375 -0.00532
Co7 0.00092 -0.00088 0.00120
Co8 -0.00059 -0.00069 0.00105
Au1 -0.00103 0.00035 0.00056
Au2 0.00050 0.00038 0.00017
Au3 -0.00491 -0.00619 -0.01428
Au4 0.02440 -0.05421 0.01794
Au5 0.00017 -0.00033 0.00076
Au6 -0.00012 -0.00146 0.00122
Au7 0.00042 0.00029 -0.00037
Au8 0.00286 0.00088 0.00014

Re2 moved by -0.00395 -0.00634 0.01301; energy -668469.838326
Re1 -0.00188 0.00090 0.00030
Re2 0.04210 0.14755 -0.25543
Re3 -0.00089 -0.00323 0.00435
Re4 -0.00422 -0.00042 0.00119
Re5 -0.00406 0.00545 0.00184
Re6 -0.00841 -0.01508 0.01612
Re7 -0.00096 -0.00033 0.00339
Re8 -0.00895 -0.01383 0.03125
Re9 0.00058 0.00174 0.00511
Re10 0.03397 -0.02474 0.03266
Re11 0.00280 0.00235 -0.00239
Re12 0.00213 0.00088 0.00142
Re13 0.00193 -0.00063 -0.00048
Re14 0.00115 -0.00333 0.00215
Re15 -0.00074 0.00260 0.00087
Re16 0.00111 -0.00314 0.00210
Re17 0.00498 0.00032 0.00120
Re18 0.00019 -0.00117 -0.00153
Re19 0.00116 -0.00202 0.00401
Re20 0.00064 -0.00067 0.00118
Re21 -0.00221 0.00145 -0.00102
Re22 -0.02086 0.00767 0.01544
Re23 -0.00073 0.00386 -0.00244
Re24 0.00339 -0.00293 -0.00157
Re25 0.00412 -0.00441 0.00613
Re26 -0.00799 -0.01453 0.00153
Re27 -0.01747 -0.02688 -0.00130
Re28 -0.00130 0.00083 0.00064
Re29 0.00075 -0.00035 -0.00002
Re30 -0.00112 -0.00144 -0.00148
Re31 0.00187 -0.00084 0.00128
Re32 -0.00009 -0.00079 0.00531
Re33 0.00025 -0.00017 0.00471
Re34 -0.00430 -0.00170 -0.00030
Re35 0.00185 -0.00659 0.00253
Re36 -0.01319 -0.02258 0.04722
Re37 -0.00819 0.00055 0.00775
Re38 -0.00162 -0.00332 0.00168
Re39 0.00200 0.00107 -0.00292
Re40 0.00041 -0.00092 0.00015
Re41 -0.00104 -0.00065 0.00096
Re42 0.00013 0.00080 -0.00042
Re43 -0.00054 0.00119 0.00122
Re44 -0.00087 -0.00040 0.00097
Re45 0.00155 -0.00041 -0.00131
Re46 -0.00145 -0.00258 -0.00047
Re47 -0.00377 -0.00192 0.00263
Re48 -0.00222 0.00170 -0.00027
Co1 -0.01880 0.00013 0.01041
Co2 0.00074 0.00015 0.00016
Co3 -0.00002 -0.00134 -0.00082
Co4 -0.00050 0.00208 -0.00155
Co5 0.00001 -0.00013 0.00039
Co6 0.00490 0.00723 0.02127
Co7 -0.00012 -0.00015 0.00104
Co8 -0.00047 0.00097 0.00034
Au1 -0.00055 0.00064 -0.00001
Au2 -0.00024 -0.00023 0.00032
Au3 0.00561 0.00885 0.02025
Au4 0.01798 -0.03488 0.01073
Au5 0.00069 -0.00027 0.00050
Au6 -0.00185 -0.00285 0.00182
Au7 0.00005 0.00056 -0.00021
Au8 0.00257 0.00035 -0.00059

Re2 moved by 0.00395 0.00634 -0.01301; energy -668469.838333
Re1 0.00181 -0.00102 0.00001
Re2 -0.04266 -0.14495 0.25177
Re3 0.00213 0.00351 -0.00369
Re4 0.00252 0.00109 -0.00264
Re5 0.00296 -0.00550 -0.00068
Re6 0.00931 0.01667 -0.01927
Re7 0.00169 0.00155 -0.00332
Re8 0.00896 0.01357 -0.03054
Re9 -0.00139 -0.00129 -0.00529
Re10 -0.03205 0.02287 -0.03128
Re11 -0.00385 -0.00152 0.00146
Re12 -0.00011 -0.00226 -0.00090
Re13 -0.00213 0.00113 -0.00017
Re14 -0.00138 0.00372 -0.00350
Re15 0.00103 -0.00237 -0.00005
Re16 0.00058 0.00232 -0.00192
Re17 -0.00468 0.00007 -0.00102
Re18 -0.00126 0.00065 0.00146
Re19 -0.00028 0.00066 -0.00467
Re20 -0.00215 0.00140 -0.00134
Re21 0.00072 -0.00006 0.00133
Re22 0.02141 -0.00810 -0.01510
Re23 -0.00083 -0.00294 0.00227
Re24 -0.00249 0.00234 0.00097
Re25 -0.00281 0.00316 -0.00687
Re26 0.00988 0.01455 -0.00206
Re27 0.01489 0.02629 0.00167
Re28 0.00206 -0.00067 -0.00044
Re29 0.00048 -0.00017 -0.00023
Re30 0.00150 0.00128 0.00236
Re31 -0.00089 -0.00098 -0.00085
Re32 0.00008 0.00144 -0.00547
Re33 0.00079 -0.00044 -0.00552
Re34 0.00323 0.00268 0.00070
Re35 -0.00090 0.00462 -0.00219
Re36 0.01154 0.02205 -0.04222
Re37 0.01041 -0.00046 -0.00697
Re38 0.00118 0.00393 -0.00200
Re39 -0.00230 -0.00057 0.00349
Re40 -0.00253 0.00140 -0.00182
Re41 -0.00097 0.00099 0.00034
Re42 0.00083 -0.00182 -0.00011
Re43 0.00053 -0.00081 -0.00107
Re44 0.00164 -0.00082 -0.00111
Re45 -0.00019 -0.00037 0.00069
Re46 -0.00014 0.00392 0.00137
Re47 0.00388 0.00001 -0.00276
Re48 0.00173 -0.00170 0.00137
Co1 0.01907 -0.00017 -0.01064
Co2 -0.00074 0.00047 -0.00034
Co3 -0.00024 0.00136 0.00121
Co4 0.00079 -0.00137 0.00089
Co5 -0.00087 -0.00001 -0.00026
Co6 -0.00519 -0.00798 -0.02214
Co7 -0.00004 -0.00093 -0.00073
Co8 0.00129 -0.00056 0.00036
Au1 -0.00074 -0.00013 0.00036
Au2 -0.00001 0.00076 -0.00103
Au3 -0.00581 -0.00889 -0.01973
Au4 -0.01916 0.03598 -0.01067
Au5 -0.00039 -0.00016 0.00006
Au6 0.00193 0.00255 -0.00204
Au7 0.00056 -0.00016 -0.00011
Au8 -0.00228 0.00019 0.00063

Re3 moved by 0.01500 0.00000 0.00000; energy -668469.838448
Re1 0.05355 0.01040 -0.02787
Re2 0.01037 -0.00377 -0.00047
Re3 -0.28455 -0.03335 -0.00925
Re4 0.00042 -0.00421 -0.00486
Re5 0.00115 -0.00029 0.00100
Re6 0.00113 0.00056 -0.00290
Re7 0.00195 0.00077 0.00320
Re8 -0.00114 0.00027 0.00082
Re9 0.00141 0.00569 0.00817
Re10 -0.01341 0.00498 0.00156
Re11 0.03116 -0.02215 0.03754
Re12 0.00954 0.00801 0.01993
Re13 -0.00634 0.00532 0.01019
Re14 0.01819 -0.00601 0.00653
Re15 0.01388 -0.00688 0.00016
Re16 0.00067 -0.00450 0.00510
Re17 0.00364 0.00024 0.00302
Re18 -0.00090 0.00000 0.00045
Re19 0.00269 -0.00111 0.00069
Re20 -0.00247 0.00176 -0.00156
Re21 -0.00135 0.00052 -0.00033
Re22 -0.00577 0.00679 -0.00508
Re23 0.00623 0.01144 -0.01517
Re24 0.01067 -0.01804 -0.00080
Re25 -0.00430 0.00309 0.00097
Re26 0.01916 0.02147 0.00048
Re27 0.01165 0.01297 -0.00119
Re28 0.00196 -0.00136 -0.00012
Re29 0.00403 0.00091 -0.00290
Re30 -0.00009 0.00267 -0.00097
Re31 0.00124 -0.00147 0.00153
Re32 -0.00115 -0.00007 -0.00005
Re33 0.00171 0.00225 -0.00221
Re34 0.00374 0.00395 -0.00080
Re35 -0.00368 0.00638 -0.00013
Re36 0.00868 -0.00208 -0.00072
Re37 -0.00060 0.00519 -0.00041
Re38 0.00914 -0.01182 -0.00378
Re39 0.01306 -0.00646 -0.00035
Re40 0.00047 -0.00024 -0.00061
Re41 0.00037 -0.00182 0.00135
Re42 -0.00169 0.00127 -0.00288
Re43 0.00239 -0.00055 -0.00251
Re44 -0.00102 -0.00073 -0.00024
Re45 0.00015 0.00119 0.00081
Re46 -0.00266 -0.00049 -0.00089
Re47 -0.00258 0.00261 0.00002
Re48 0.01373 -0.00322 0.00207
Co1 0.00540 -0.00359 -0.00450
Co2 0.00050 0.00162 0.00026
Co3 0.00007 -0.00022 -0.00006
Co4 -0.00015 0.00132 0.00021
Co5 0.00028 -0.00058 -0.00016
Co6 -0.00021 -0.00025 -0.00053
Co7 0.00012 -0.00118 0.00087
Co8 0.00027 -0.00315 -0.00065
Au1 0.00260 0.00720 -0.01417
Au2 0.00007 0.00033 0.00007
Au3 0.00461 0.00839 -0.01824
Au4 0.05911 0.00102 0.01884
Au5 0.00066 -0.00042 0.00087
Au6 0.00116 0.00087 0.00156
Au7 0.00066 0.00062 -0.00092
Au8 0.00043 -0.00208 0.00006

Re3 moved by -0.01500 0.00000 0.00000; energy -668469.838337
Re1 -0.04911 -0.01053 0.02637
Re2 -0.01236 0.00528 0.00053
Re3 0.28546 0.03294 0.00982
Re4 -0.00232 0.00482 0.00342
Re5 -0.00236 0.00051 0.00016
Re6 -0.00150 -0.00037 0.00237
Re7 -0.00135 0.00049 -0.00303
Re8 0.00103 -0.00076 0.00058
Re9 -0.00217 -0.00526 -0.00790
Re10 0.01391 -0.00598 -0.00103
Re11 -0.03030 0.02134 -0.03641
Re12 -0.00772 -0.00924 -0.01939
Re13 0.00581 -0.00442 -0.01110
Re14 -0.01850 0.00639 -0.00761
Re15 -0.01393 0.00726 0.00074
Re16 0.00110 0.00367 -0.00488
Re17 -0.00326 0.00010 -0.00291
Re18 -0.00021 -0.00056 -0.00052
Re19 -0.00185 -0.00026 -0.00132
Re20 0.00107 -0.00102 0.00137
Re21 -0.00021 0.00090 0.00069
Re22 0.00739 -0.00793 0.00496
Re23 -0.00898 -0.00993 0.01596
Re24 -0.00993 0.01775 0.00012
Re25 0.00566 -0.00425 -0.00169
Re26 -0.01714 -0.02025 -0.00093
Re27 -0.01330 -0.01200 0.00170
Re28 -0.00125 0.00152 0.00028
Re29 -0.00280 -0.00130 0.00251
Re30 0.00038 -0.00297 0.00173
Re31 -0.00044 -0.00031 -0.00111
Re32 0.00104 0.00062 -0.00020
Re33 -0.00066 -0.00288 0.00117
Re34 -0.00417 -0.00291 0.00137
Re35 0.00454 -0.00801 0.00045
Re36 -0.00874 0.00380 0.00035
Re37 0.00284 -0.00533 0.00113
Re38 -0.00962 0.01240 0.00353
Re39 -0.01316 0.00686 0.00094
Re40 -0.00255 0.00076 -0.00110
Re41 -0.00232 0.00205 -0.00009
Re42 0.00261 -0.00234 0.00249
Re43 -0.00236 0.00093 0.00274
Re44 0.00184 -0.00047 0.00009
Re45 0.00128 -0.00199 -0.00148
Re46 0.00105 0.00181 0.00173
Re47 0.00311 -0.00458 -0.00028
Re48 -0.01427 0.00329 -0.00099
Co1 -0.00535 0.00308 0.00427
Co2 -0.00035 -0.00102 -0.00046
Co3 -0.00024 0.00014 0.00033
Co4 0.00044 -0.00077 -0.00085
Co5 -0.00109 0.00049 0.00026
Co6 0.00031 0.00002 0.00005
Co7 -0.00027 0.00006 -0.00051
Co8 0.00047 0.00358 0.00129
Au1 -0.00408 -0.00674 0.01457
Au2 -0.00040 0.00022 -0.00094
Au3 -0.00499 -0.00900 0.01842
Au4 -0.06418 -0.00096 -0.02040
Au5 -0.00033 -0.00001 -0.00023
Au6 -0.00095 -0.00100 -0.00176
Au7 -0.00006 -0.00023 0.00060
Au8 -0.00018 0.00252 0.00001

Re3 moved by -0.00662 0.01346 0.00000; energy -668469.838721
Re1 -0.01012 -0.00716 0.01594
Re2 -0.00830 0.00955 -0.00059
Re3 0.09567 -0.20336 0.03701
Re4 -0.00425 -0.00076 0.00290
Re5 -0.00330 0.00311 0.00153
Re6 0.00166 0.00162 0.00037
Re7 -0.00164 0.00204 0.00053
Re8 0.00036 -0.00070 0.00036
Re9 0.00414 0.00485 0.00587
Re10 0.01036 -0.00218 -0.00482
Re11 -0.01763 0.02322 -0.03793
Re12 0.00174 0.00651 0.01758
Re13 -0.00381 0.02499 -0.01694
Re14 -0.01275 0.00328 -0.00484
Re15 -0.00910 0.00889 0.00192
Re16 -0.00316 -0.00070 -0.00526
Re17 -0.00088 0.00068 -0.00117
Re18 0.00114 -0.00096 -0.00273
Re19 -0.00042 0.00069 0.00245
Re20 0.00016 -0.00153 0.00077
Re21 0.00115 0.00068 0.00196
Re22 0.01090 -0.00957 0.00186
Re23 -0.01094 0.00354 0.01575
Re24 -0.00796 0.01210 0.00093
Re25 0.00433 -0.00002 -0.00061
Re26 0.01116 0.02347 -0.00393
Re27 0.00448 0.01709 0.00168
Re28 -0.00124 0.00043 -0.00014
Re29 -0.00038 -0.00052 0.00037
Re30 0.00278 0.00127 0.00007
Re31 -0.00104 0.00051 -0.00270
Re32 0.00008 0.00010 -0.00039
Re33 0.00328 0.00185 -0.00142
Re34 0.00190 -0.00042 0.00148
Re35 0.00422 -0.00334 -0.00104
Re36 -0.00709 0.00684 -0.00074
Re37 0.00635 -0.00386 0.00114
Re38 -0.01343 0.01414 0.00375
Re39 -0.01165 0.01078 0.00283
Re40 -0.00265 0.00045 -0.00132
Re41 -0.00245 0.00376 -0.00173
Re42 -0.00004 -0.00091 0.00227
Re43 -0.00087 0.00126 0.00121
Re44 0.00221 -0.00156 -0.00025
Re45 0.00049 -0.00114 -0.00129
Re46 0.00104 0.00750 0.00288
Re47 0.00782 -0.00229 -0.00205
Re48 -0.01948 0.00277 0.00027
Co1 -0.01141 0.02599 0.00818
Co2 -0.00200 -0.00132 -0.00058
Co3 -0.00034 -0.00022 0.00070
Co4 -0.00078 -0.00100 -0.00175
Co5 -0.00053 0.00051 0.00107
Co6 -0.00008 0.00030 -0.00024
Co7 -0.00032 0.00038 0.00083
Co8 0.00101 0.00154 0.00082
Au1 0.00487 0.00727 -0.01801
Au2 -0.00006 0.00005 -0.00073
Au3 0.00515 0.00686 -0.01754
Au4 -0.01936 -0.00169 -0.00744
Au5 0.00014 0.00076 -0.00011
Au6 0.00034 0.00144 0.00106
Au7 0.00048 0.00058 0.00039
Au8 0.00007 0.00152 -0.00044

Re3 moved by 0.00662 -0.01346 0.00000; energy -668469.838973
Re1 0.01136 0.00699 -0.01603
Re2 0.00644 -0.00836 0.00059
Re3 -0.09610 0.20247 -0.03716
Re4 0.00248 0.00147 -0.00440
Re5 0.00210 -0.00301 -0.00042
Re6 -0.00200 -0.00163 -0.00118
Re7 0.00231 -0.00081 -0.00040
Re8 -0.00049 0.00027 0.00102
Re9 -0.00493 -0.00435 -0.00551
Re10 -0.00980 0.00106 0.00539
Re11 0.01888 -0.02370 0.03881
Re12 0.00033 -0.00770 -0.01699
Re13 0.00233 -0.02180 0.01522
Re14 0.01224 -0.00281 0.00346
Re15 0.00918 -0.00859 -0.00107
Re16 0.00486 -0.00031 0.00543
Re17 0.00144 -0.00031 0.00134
Re18 -0.00224 0.00040 0.00267
Re19 0.00133 -0.00211 -0.00296
Re20 -0.00159 0.00228 -0.00100
Re21 -0.00270 0.00084 -0.00164
Re22 -0.00926 0.00839 -0.00200
Re23 0.00810 -0.00203 -0.01483
Re24 0.00883 -0.01252 -0.00159
Re25 -0.00308 -0.00125 -0.00012
Re26 -0.00855 -0.02264 0.00350
Re27 -0.00602 -0.01604 -0.00122
Re28 0.00200 -0.00031 0.00031
Re29 0.00149 0.00004 -0.00064
Re30 -0.00244 -0.00156 0.00067
Re31 0.00197 -0.00229 0.00320
Re32 -0.00019 0.00045 0.00017
Re33 -0.00226 -0.00249 0.00038
Re34 -0.00287 0.00134 -0.00109
Re35 -0.00349 0.00175 0.00132
Re36 0.00703 -0.00512 0.00042
Re37 -0.00396 0.00389 -0.00034
Re38 0.01285 -0.01357 -0.00384
Re39 0.01149 -0.01048 -0.00228
Re40 0.00062 0.00003 -0.00038
Re41 0.00048 -0.00340 0.00291
Re42 0.00108 -0.00023 -0.00273
Re43 0.00094 -0.00098 -0.00109
Re44 -0.00142 0.00038 0.00013
Re45 0.00086 0.00034 0.00065
Re46 -0.00278 -0.00573 -0.00192
Re47 -0.00732 0.00044 0.00180
Re48 0.01906 -0.00279 0.00086
Co1 0.01198 -0.02781 -0.00893
Co2 0.00205 0.00190 0.00031
Co3 0.00013 0.00014 -0.00042
Co4 0.00101 0.00155 0.00109
Co5 -0.00032 -0.00066 -0.00093
Co6 0.00013 -0.00052 -0.00024
Co7 0.00018 -0.00146 -0.00053
Co8 -0.00032 -0.00096 -0.00006
Au1 -0.00606 -0.00694 0.01833
Au2 -0.00029 0.00050 -0.00011
Au3 -0.00574 -0.00727 0.01764
Au4 0.01831 0.00160 0.00718
Au5 0.00020 -0.00121 0.00069
Au6 -0.00014 -0.00160 -0.00125
Au7 0.00016 -0.00016 -0.00068
Au8 0.00013 -0.00099 0.00052

Re3 moved by -0.00395 -0.00634 0.01301; energy -668469.837764
Re1 -0.03008 -0.00487 0.01896
Re2 -0.00409 -0.00342 0.00312
Re3 0.08050 0.14202 -0.32035
Re4 -0.00557 0.00698 -0.00056
Re5 -0.00075 0.00071 0.00109
Re6 0.00009 -0.00032 0.00721
Re7 0.00024 0.00087 0.00154
Re8 0.00050 0.00035 0.00488
Re9 0.00274 0.00580 0.01610
Re10 0.00355 -0.00885 0.00052
Re11 0.02556 -0.02208 0.03432
Re12 0.00820 0.01289 0.03114
Re13 0.00367 -0.01573 0.01429
Re14 -0.00737 0.00272 -0.00307
Re15 0.00010 -0.00111 0.00200
Re16 0.00712 -0.00169 0.00000
Re17 0.00073 0.00037 0.00144
Re18 -0.00115 -0.00079 -0.00004
Re19 0.00090 -0.00115 0.00157
Re20 -0.00068 0.00218 -0.00092
Re21 -0.00022 0.00071 0.00075
Re22 -0.00640 -0.00072 0.00047
Re23 -0.01687 0.00354 0.01993
Re24 -0.00441 0.00663 -0.00267
Re25 0.00008 -0.00210 -0.00070
Re26 -0.00989 -0.01785 -0.00028
Re27 -0.00961 -0.01420 0.00349
Re28 0.00032 0.00011 0.00014
Re29 -0.00384 -0.00050 0.00298
Re30 -0.00267 -0.00462 0.00301
Re31 0.00261 -0.00348 0.00367
Re32 0.00151 0.00221 0.00390
Re33 -0.00226 -0.00481 0.00737
Re34 -0.00066 -0.00127 0.00173
Re35 0.00080 -0.00053 0.00123
Re36 -0.00248 -0.00227 0.00222
Re37 0.00015 -0.00197 0.00029
Re38 0.00375 -0.00307 -0.00260
Re39 -0.00033 -0.00005 -0.00040
Re40 -0.00104 0.00055 -0.00064
Re41 0.00066 -0.00251 0.00343
Re42 0.00158 -0.00230 0.00008
Re43 -0.00328 0.00054 0.00257
Re44 0.00174 -0.00063 -0.00063
Re45 0.00079 -0.00024 0.00041
Re46 -0.00169 -0.00025 0.00048
Re47 -0.00091 -0.00068 0.00085
Re48 0.00949 -0.00166 -0.00183
Co1 -0.00305 -0.00393 0.00808
Co2 0.00114 0.00041 0.00046
Co3 0.00001 0.00018 -0.00063
Co4 -0.00113 0.00034 -0.00115
Co5 -0.00040 0.00003 -0.00068
Co6 0.00007 -0.00022 -0.00010
Co7 -0.00038 -0.00068 -0.00037
Co8 -0.00010 0.00191 0.00141
Au1 -0.02103 -0.03363 0.06887
Au2 -0.00014 0.00017 -0.00057
Au3 -0.01819 -0.02793 0.06209
Au4 -0.00063 -0.00025 0.00011
Au5 0.00068 -0.00007 0.00093
Au6 0.00043 0.00038 -0.00082
Au7 0.00076 0.00104 0.00004
Au8 0.00083 -0.00120 -0.00012

Re3 moved by 0.00395 0.00634 -0.01301; energy -668469.837903
Re1 0.03110 0.00484 -0.01907
Re2 0.00234 0.00485 -0.00315
Re3 -0.08117 -0.14406 0.32012
Re4 0.00387 -0.00646 -0.00079
Re5 -0.00050 -0.00054 0.00004
Re6 -0.00044 0.00022 -0.00801
Re7 0.00041 0.00029 -0.00141
Re8 -0.00061 -0.00075 -0.00388
Re9 -0.00351 -0.00531 -0.01599
Re10 -0.00293 0.00773 -0.00006
Re11 -0.02571 0.02250 -0.03450
Re12 -0.00598 -0.01376 -0.02956
Re13 -0.00412 0.01686 -0.01530
Re14 0.00722 -0.00243 0.00183
Re15 0.00032 0.00113 -0.00114
Re16 -0.00556 0.00085 0.00030
Re17 -0.00018 -0.00005 -0.00128
Re18 0.00013 0.00021 -0.00003
Re19 -0.00008 -0.00026 -0.00213
Re20 -0.00071 -0.00144 0.00070
Re21 -0.00140 0.00077 -0.00044
Re22 0.00774 -0.00026 -0.00071
Re23 0.01489 -0.00237 -0.01957
Re24 0.00513 -0.00703 0.00199
Re25 0.00112 0.00104 0.00002
Re26 0.01219 0.01867 -0.00038
Re27 0.00800 0.01515 -0.00294
Re28 0.00047 0.00006 0.00005
Re29 0.00518 0.00003 -0.00335
Re30 0.00306 0.00451 -0.00225
Re31 -0.00164 0.00159 -0.00307
Re32 -0.00159 -0.00166 -0.00392
Re33 0.00330 0.00421 -0.00843
Re34 -0.00037 0.00219 -0.00138
Re35 -0.00006 -0.00099 -0.00097
Re36 0.00238 0.00377 -0.00228
Re37 0.00232 0.00199 0.00049
Re38 -0.00429 0.00366 0.00233
Re39 -0.00017 0.00059 0.00098
Re40 -0.00103 -0.00003 -0.00101
Re41 -0.00267 0.00293 -0.00229
Re42 -0.00068 0.00125 -0.00052
Re43 0.00320 -0.00020 -0.00230
Re44 -0.00096 -0.00054 0.00051
Re45 0.00062 -0.00057 -0.00109
Re46 0.00010 0.00158 0.00038
Re47 0.00145 -0.00114 -0.00114
Re48 -0.00973 0.00162 0.00298
Co1 0.00279 0.00363 -0.00828
Co2 -0.00105 0.00021 -0.00070
Co3 -0.00018 -0.00032 0.00089
Co4 0.00140 0.00027 0.00056
Co5 -0.00037 -0.00011 0.00080
Co6 0.00002 0.00000 -0.00035
Co7 0.00023 -0.00033 0.00071
Co8 0.00085 -0.00143 -0.00076
Au1 0.02113 0.03659 -0.07358
Au2 -0.00021 0.00038 -0.00032
Au3 0.01626 0.02529 -0.05751
Au4 -0.00001 0.00033 -0.00014
Au5 -0.00036 -0.00040 -0.00028
Au6 -0.00022 -0.00047 0.00062
Au7 -0.00016 -0.00060 -0.00028
Au8 -0.00060 0.00168 0.00021

Re4 moved by 0.01500 0.00000 0.00000; energy -668469.838722
Re1 0.00200 0.00271 0.00226
Re2 0.00276 0.00138 -0.00247
Re3 0.00190 -0.00319 -0.00623
Re4 -0.24707 0.00172 0.02361
Re5 0.01507 0.02699 -0.00124
Re6 0.04763 0.00625 -0.02344
Re7 0.00502 0.00154 0.01273
Re8 0.00575 -0.00657 0.01735
Re9 0.00424 0.00407 0.00255
Re10 0.00118 0.00274 -0.00128
Re11 -0.00132 0.00143 -0.00054
Re12 0.00306 -0.00009 0.00370
Re13 -0.00235 0.00187 -0.00327
Re14 0.00333 -0.00078 0.00123
Re15 0.00184 -0.00140 0.00005
Re16 0.01355 -0.00393 0.00275
Re17 0.01752 -0.00578 0.00326
Re18 -0.00165 0.00360 -0.00039
Re19 0.01353 -0.00232 0.00024
Re20 -0.00496 0.00222 -0.00151
Re21 -0.00623 0.00842 -0.00537
Re22 0.00000 -0.00075 -0.00081
Re23 -0.00224 0.00002 0.00065
Re24 0.00235 -0.00113 -0.00243
Re25 0.00024 0.00277 -0.00171
Re26 0.00155 -0.00059 -0.00210
Re27 0.00020 -0.00062 0.00006
Re28 0.01259 0.01110 0.00096
Re29 0.01187 -0.00241 -0.00025
Re30 -0.00575 0.00248 0.00100
Re31 0.00931 -0.00451 0.00069
Re32 -0.00455 0.00657 -0.00259
Re33 -0.01247 0.00403 0.00198
Re34 0.00256 0.00700 0.00693
Re35 0.00017 -0.00098 0.00025
Re36 0.00084 0.00026 0.00064
Re37 0.00101 -0.00101 0.00252
Re38 0.00084 -0.00221 0.00112
Re39 0.00046 -0.00319 0.00464
Re40 0.01306 -0.00532 0.00084
Re41 0.00650 -0.01021 -0.00314
Re42 0.00293 -0.01868 0.01664
Re43 0.01093 -0.01620 -0.00105
Re44 0.02894 -0.00418 -0.03542
Re45 -0.00004 0.00116 0.00004
Re46 -0.00160 0.00216 0.00209
Re47 -0.00152 0.00004 -0.00029
Re48 0.00188 -0.00142 0.00101
Co1 0.00368 0.00234 -0.00593
Co2 0.00079 0.00023 0.00112
Co3 -0.00076 -0.00181 -0.00105
Co4 0.00140 0.00011 -0.00082
Co5 -0.00012 -0.00006 0.00038
Co6 0.00083 -0.00023 0.00067
Co7 0.00057 0.00054 0.00068
Co8 0.02808 0.00148 0.00850
Au1 0.00494 -0.01494 -0.00533
Au2 0.00262 0.00742 -0.01507
Au3 -0.00032 -0.00016 0.00029
Au4 0.00070 -0.00166 -0.00127
Au5 0.00139 0.00070 0.00148
Au6 0.00034 0.00017 0.00048
Au7 0.00110 0.00069 -0.00042
Au8 -0.00011 0.00010 0.00005

Re4 moved by -0.01500 0.00000 0.00000; energy -668469.838634
Re1 -0.00203 -0.00252 -0.00180
Re2 -0.00423 0.00038 0.00270
Re3 -0.00084 0.00296 0.00683
Re4 0.24664 0.00037 -0.02460
Re5 -0.01684 -0.02826 0.00220
Re6 -0.05219 -0.00608 0.02436
Re7 -0.00457 -0.00032 -0.01265
Re8 -0.00703 0.00699 -0.01725
Re9 -0.00542 -0.00363 -0.00239
Re10 -0.00082 -0.00356 0.00175
Re11 0.00017 -0.00055 -0.00036
Re12 -0.00101 -0.00130 -0.00325
Re13 0.00206 -0.00132 0.00266
Re14 -0.00351 0.00122 -0.00252
Re15 -0.00146 0.00154 0.00083
Re16 -0.01214 0.00311 -0.00251
Re17 -0.01715 0.00627 -0.00331
Re18 0.00084 -0.00412 0.00044
Re19 -0.01279 0.00090 -0.00082
Re20 0.00356 -0.00142 0.00131
Re21 0.00486 -0.00710 0.00559
Re22 0.00155 -0.00033 0.00060
Re23 0.00071 0.00086 -0.00080
Re24 -0.00147 0.00057 0.00167
Re25 0.00097 -0.00394 0.00107
Re26 0.00017 0.00035 0.00146
Re27 -0.00171 0.00167 0.00054
Re28 -0.01186 -0.01097 -0.00073
Re29 -0.01035 0.00264 0.00010
Re30 0.00602 -0.00283 -0.00018
Re31 -0.00841 0.00283 -0.00028
Re32 0.00445 -0.00600 0.00238
Re33 0.01358 -0.00465 -0.00300
Re34 -0.00358 -0.00600 -0.00657
Re35 0.00058 -0.00059 0.00005
Re36 -0.00068 0.00146 -0.00096
Re37 0.00150 0.00092 -0.00171
Re38 -0.00127 0.00274 -0.00145
Re39 -0.00086 0.00349 -0.00400
Re40 -0.01486 0.00571 -0.00253
Re41 -0.00862 0.01063 0.00442
Re42 -0.00126 0.01635 -0.01666
Re43 -0.01082 0.01649 0.00119
Re44 -0.02611 0.00153 0.03357
Re45 0.00146 -0.00201 -0.00067
Re46 -0.00004 -0.00086 -0.00120
Re47 0.00207 -0.00191 0.00006
Re48 -0.00237 0.00135 0.00013
Co1 -0.00387 -0.00256 0.00567
Co2 -0.00069 0.00044 -0.00134
Co3 0.00062 0.00175 0.00137
Co4 -0.00109 0.00052 0.00021
Co5 -0.00067 0.00005 -0.00018
Co6 -0.00067 0.00000 -0.00109
Co7 -0.00086 -0.00157 -0.00042
Co8 -0.02543 -0.00096 -0.00732
Au1 -0.00628 0.01597 0.00596
Au2 -0.00310 -0.00687 0.01400
Au3 -0.00018 -0.00037 -0.00042
Au4 -0.00124 0.00187 0.00134
Au5 -0.00107 -0.00114 -0.00092
Au6 -0.00016 -0.00033 -0.00072
Au7 -0.00051 -0.00026 0.00014
Au8 0.00033 0.00041 0.00002

Re4 moved by -0.00662 0.01346 0.00000; energy -668469.838343
Re1 0.00063 0.00227 0.00061
Re2 -0.00340 0.00179 0.00062
Re3 -0.00419 -0.00193 0.00737
Re4 0.10870 -0.27549 -0.02304
Re5 0.01881 0.02994 0.00472
Re6 -0.00350 -0.00321 0.01478
Re7 0.00160 0.01147 0.01348
Re8 0.00642 0.01224 -0.01664
Re9 -0.00094 -0.00141 -0.00226
Re10 0.00145 0.00096 -0.00050
Re11 0.00013 -0.00047 0.00001
Re12 -0.00023 0.00078 0.00049
Re13 0.00081 -0.00069 -0.00041
Re14 -0.00100 0.00155 -0.00132
Re15 -0.00201 0.00140 0.00082
Re16 -0.01281 0.00833 -0.00171
Re17 -0.01436 0.00372 -0.00359
Re18 0.00620 -0.00369 0.00153
Re19 -0.01976 0.00070 -0.00012
Re20 0.00804 0.00004 -0.00023
Re21 0.00936 -0.00919 0.00158
Re22 0.00251 -0.00106 0.00068
Re23 0.00101 -0.00032 -0.00148
Re24 -0.00040 -0.00072 0.00127
Re25 0.00331 0.00020 -0.00254
Re26 -0.00071 0.00360 0.00387
Re27 -0.00197 0.00190 0.00057
Re28 0.00527 0.01601 -0.00237
Re29 -0.00889 0.00873 -0.00028
Re30 0.00562 0.00151 -0.00018
Re31 -0.00699 0.00582 -0.00014
Re32 0.00475 -0.00116 0.00020
Re33 0.01131 -0.00285 -0.00641
Re34 0.00344 0.00456 0.00897
Re35 0.00064 -0.00209 0.00017
Re36 -0.00199 0.00279 -0.00186
Re37 0.00356 -0.00041 -0.00177
Re38 -0.00014 0.00477 -0.00382
Re39 -0.00329 -0.00052 -0.00296
Re40 -0.01233 0.00865 -0.00107
Re41 -0.01529 0.01455 0.00690
Re42 -0.02091 0.06070 -0.02788
Re43 -0.00935 0.01163 0.00293
Re44 -0.02923 0.01642 0.03286
Re45 0.00241 0.00209 0.00000
Re46 -0.00048 0.00033 0.00027
Re47 0.00063 -0.00230 -0.00025
Re48 -0.00074 0.00136 0.00256
Co1 0.00002 0.00303 -0.00475
Co2 -0.00078 0.00134 -0.00035
Co3 0.00085 0.00067 0.00093
Co4 -0.00038 0.00057 0.00051
Co5 -0.00070 -0.00053 0.00000
Co6 -0.00081 0.00015 0.00059
Co7 -0.00398 -0.00122 -0.00175
Co8 -0.00417 0.00196 -0.00316
Au1 -0.02633 0.05245 0.01690
Au2 0.00528 0.00690 -0.01523
Au3 -0.00030 -0.00029 -0.00022
Au4 0.00012 0.00009 0.00087
Au5 0.00046 0.00123 0.00175
Au6 0.00007 0.00018 -0.00070
Au7 -0.00131 -0.00044 -0.00005
Au8 0.00028 0.00066 0.00019

Re4 moved by 0.00662 -0.01346 0.00000; energy -668469.838278
Re1 -0.00097 -0.00203 -0.00042
Re2 0.00207 -0.00002 -0.00047
Re3 0.00512 0.00157 -0.00680
Re4 -0.11018 0.27655 0.02171
Re5 -0.02133 -0.03069 -0.00374
Re6 0.00239 0.00371 -0.01521
Re7 -0.00105 -0.01019 -0.01350
Re8 -0.00764 -0.01187 0.01701
Re9 0.00020 0.00191 0.00265
Re10 -0.00103 -0.00180 0.00094
Re11 -0.00120 0.00134 -0.00091
Re12 0.00223 -0.00212 0.00006
Re13 -0.00110 0.00125 -0.00018
Re14 0.00071 -0.00115 -0.00002
Re15 0.00235 -0.00127 0.00005
Re16 0.01412 -0.00908 0.00196
Re17 0.01483 -0.00333 0.00371
Re18 -0.00708 0.00302 -0.00149
Re19 0.02034 -0.00211 -0.00045
Re20 -0.00941 0.00066 -0.00001
Re21 -0.01083 0.01060 -0.00132
Re22 -0.00092 -0.00009 -0.00087
Re23 -0.00251 0.00117 0.00133
Re24 0.00126 0.00027 -0.00198
Re25 -0.00214 -0.00132 0.00189
Re26 0.00240 -0.00369 -0.00444
Re27 0.00043 -0.00081 0.00003
Re28 -0.00452 -0.01579 0.00257
Re29 0.01009 -0.00843 0.00011
Re30 -0.00535 -0.00163 0.00108
Re31 0.00796 -0.00755 0.00058
Re32 -0.00479 0.00180 -0.00039
Re33 -0.01031 0.00229 0.00540
Re34 -0.00437 -0.00358 -0.00859
Re35 0.00010 0.00051 0.00013
Re36 0.00204 -0.00109 0.00145
Re37 -0.00116 0.00041 0.00253
Re38 -0.00032 -0.00442 0.00365
Re39 0.00294 0.00102 0.00365
Re40 0.01051 -0.00839 -0.00071
Re41 0.01343 -0.01436 -0.00589
Re42 0.02413 -0.06639 0.02946
Re43 0.00939 -0.01132 -0.00283
Re44 0.03206 -0.01852 -0.03496
Re45 -0.00091 -0.00333 -0.00082
Re46 -0.00107 0.00101 0.00058
Re47 -0.00008 0.00042 0.00003
Re48 0.00021 -0.00141 -0.00148
Co1 -0.00028 -0.00317 0.00444
Co2 0.00088 -0.00073 0.00016
Co3 -0.00096 -0.00078 -0.00062
Co4 0.00064 0.00006 -0.00115
Co5 -0.00007 0.00049 0.00021
Co6 0.00101 -0.00037 -0.00105
Co7 0.00386 0.00023 0.00213
Co8 0.00528 -0.00154 0.00378
Au1 0.02307 -0.04802 -0.01510
Au2 -0.00555 -0.00639 0.01406
Au3 -0.00018 -0.00026 0.00008
Au4 -0.00059 0.00004 -0.00093
Au5 -0.00015 -0.00169 -0.00120
Au6 0.00010 -0.00029 0.00049
Au7 0.00199 0.00086 -0.00024
Au8 -0.00004 -0.00017 -0.00010

Re4 moved by -0.00395 -0.00634 0.01301; energy -668469.838353
Re1 0.00340 0.00830 0.01650
Re2 -0.00217 -0.00009 0.00257
Re3 -0.00163 0.00398 -0.00012
Re4 0.08462 0.11885 -0.24958
Re5 -0.01987 -0.02747 -0.00383
Re6 -0.03473 -0.00169 0.01497
Re7 0.01000 0.00945 0.02085
Re8 0.00703 -0.01152 0.01716
Re9 0.00041 -0.00026 0.00163
Re10 -0.00240 -0.00468 0.00735
Re11 -0.00047 -0.00108 0.00389
Re12 0.00047 -0.00096 0.00126
Re13 -0.00008 -0.00042 -0.00023
Re14 0.00076 0.00056 -0.00029
Re15 0.00007 0.00025 0.00019
Re16 0.00120 -0.00112 0.00173
Re17 -0.00506 0.00223 -0.00208
Re18 -0.00207 -0.00192 -0.00063
Re19 0.00848 -0.00209 -0.00251
Re20 -0.00134 0.00072 0.00109
Re21 -0.00804 0.00032 0.00103
Re22 0.00077 -0.00042 0.00093
Re23 -0.00042 0.00171 -0.00013
Re24 -0.00239 0.00093 0.00212
Re25 -0.00116 -0.00327 0.00233
Re26 0.00064 0.00062 0.00063
Re27 -0.00048 0.00084 0.00013
Re28 -0.00760 -0.01174 0.00381
Re29 -0.00035 -0.00247 0.00261
Re30 -0.00074 -0.00306 0.00036
Re31 -0.00126 -0.00451 0.00147
Re32 0.00019 -0.00082 0.00076
Re33 0.00241 -0.00522 0.00048
Re34 0.00169 0.00439 0.01400
Re35 0.00101 0.00099 0.00434
Re36 0.00141 -0.00086 0.00148
Re37 -0.00017 0.00034 0.00117
Re38 0.00036 -0.00271 0.00309
Re39 0.00554 -0.00093 0.00032
Re40 -0.00204 0.00065 -0.00007
Re41 0.00510 -0.00590 -0.00206
Re42 0.01627 -0.04054 0.01745
Re43 -0.00460 0.00706 -0.00211
Re44 -0.02905 0.00837 0.02757
Re45 -0.00107 0.00097 0.00264
Re46 -0.00146 0.00145 0.00094
Re47 -0.00027 0.00032 -0.00096
Re48 -0.00005 -0.00002 0.00174
Co1 -0.00769 -0.01209 0.03358
Co2 0.00003 -0.00051 -0.00085
Co3 0.00065 -0.00098 -0.00084
Co4 0.00012 0.00030 -0.00067
Co5 -0.00083 -0.00077 0.00010
Co6 0.00011 -0.00098 -0.00075
Co7 0.00236 -0.00069 0.00159
Co8 -0.00093 -0.00279 0.00696
Au1 -0.00078 0.00029 0.00011
Au2 -0.01306 -0.02102 0.04578
Au3 -0.00001 -0.00077 -0.00025
Au4 -0.00091 0.00079 0.00051
Au5 0.00057 0.00066 -0.00019
Au6 0.00037 0.00060 -0.00044
Au7 -0.00063 0.00007 -0.00061
Au8 -0.00021 0.00036 -0.00005

Re4 moved by 0.00395 0.00634 -0.01301; energy -668469.838345
Re1 -0.00325 -0.00764 -0.01561
Re2 0.00068 0.00180 -0.00226
Re3 0.00245 -0.00409 0.00063
Re4 -0.08665 -0.11798 0.25278
Re5 0.01786 0.02656 0.00479
Re6 0.03342 0.00191 -0.01542
Re7 -0.00966 -0.00856 -0.02178
Re8 -0.00769 0.01146 -0.01652
Re9 -0.00112 0.00079 -0.00124
Re10 0.00275 0.00378 -0.00683
Re11 -0.00072 0.00183 -0.00442
Re12 0.00154 -0.00039 -0.00080
Re13 -0.00014 0.00086 -0.00038
Re14 -0.00102 -0.00011 -0.00107
Re15 0.00027 -0.00016 0.00066
Re16 0.00065 0.00012 -0.00149
Re17 0.00544 -0.00180 0.00218
Re18 0.00101 0.00134 0.00059
Re19 -0.00784 0.00073 0.00190
Re20 -0.00017 -0.00002 -0.00126
Re21 0.00676 0.00097 -0.00060
Re22 0.00083 -0.00069 -0.00111
Re23 -0.00108 -0.00086 -0.00004
Re24 0.00334 -0.00155 -0.00296
Re25 0.00229 0.00209 -0.00298
Re26 0.00111 -0.00080 -0.00131
Re27 -0.00108 0.00023 0.00040
Re28 0.00842 0.01203 -0.00371
Re29 0.00178 0.00256 -0.00282
Re30 0.00104 0.00263 0.00046
Re31 0.00237 0.00301 -0.00126
Re32 -0.00031 0.00132 -0.00092
Re33 -0.00156 0.00477 -0.00142
Re34 -0.00270 -0.00348 -0.01365
Re35 -0.00028 -0.00260 -0.00423
Re36 -0.00137 0.00264 -0.00194
Re37 0.00254 -0.00035 -0.00037
Re38 -0.00070 0.00302 -0.00330
Re39 -0.00571 0.00127 0.00022
Re40 -0.00019 -0.00009 -0.00166
Re41 -0.00693 0.00614 0.00325
Re42 -0.01471 0.03813 -0.01770
Re43 0.00471 -0.00688 0.00218
Re44 0.03077 -0.01023 -0.02865
Re45 0.00251 -0.00168 -0.00314
Re46 -0.00016 -0.00007 -0.00002
Re47 0.00079 -0.00217 0.00071
Re48 -0.00040 0.00002 -0.00065
Co1 0.00690 0.01116 -0.03203
Co2 0.00011 0.00109 0.00062
Co3 -0.00085 0.00089 0.00110
Co4 0.00018 0.00031 0.00003
Co5 0.00000 0.00068 0.00008
Co6 -0.00005 0.00077 0.00028
Co7 -0.00247 -0.00035 -0.00124
Co8 0.00185 0.00347 -0.00647
Au1 -0.00055 0.00028 0.00023
Au2 0.01382 0.02359 -0.05081
Au3 -0.00046 0.00023 0.00014
Au4 0.00041 -0.00060 -0.00051
Au5 -0.00028 -0.00113 0.00076
Au6 -0.00023 -0.00073 0.00016
Au7 0.00129 0.00036 0.00029
Au8 0.00044 0.00016 0.00015

Re5 moved by 0.01500 0.00000 0.00000; energy -668469.838679
Re1 -0.00078 0.00183 0.00101
Re2 0.00014 -0.00211 -0.00522
Re3 0.00224 -0.00227 -0.00038
Re4 0.01531 0.03128 -0.00295
Re5 -0.25284 -0.02040 -0.00356
Re6 0.00046 -0.01612 -0.01742
Re7 0.00841 0.00197 -0.01028
Re8 -0.00269 0.00141 0.00150
Re9 0.01974 0.00327 0.03171
Re10 -0.00170 0.00001 -0.00029
Re11 0.00023 0.00278 0.00052
Re12 0.00272 -0.00120 0.00190
Re13 -0.00039 0.00219 0.00121
Re14 0.00157 -0.00077 -0.00069
Re15 0.00153 0.00064 0.00204
Re16 0.01041 -0.01053 0.00244
Re17 0.01435 -0.00611 -0.00096
Re18 -0.00609 0.00463 -0.00162
Re19 0.01133 -0.01622 -0.00087
Re20 -0.01358 0.00631 -0.00153
Re21 -0.00585 0.00730 0.00218
Re22 -0.00084 0.00023 0.00010
Re23 -0.00184 0.00189 -0.00078
Re24 0.00205 -0.00060 -0.00291
Re25 0.00598 0.00089 -0.00690
Re26 0.00208 -0.00114 -0.00013
Re27 0.00277 -0.00092 -0.00220
Re28 0.01684 0.00177 0.00148
Re29 0.01287 0.01137 -0.00003
Re30 -0.00168 0.00293 0.00103
Re31 0.00910 -0.00392 0.00079
Re32 -0.00601 0.00809 0.00433
Re33 -0.00304 0.00265 -0.00026
Re34 -0.00093 0.00013 0.00107
Re35 0.00191 0.00578 -0.00669
Re36 0.00257 -0.00030 0.00006
Re37 0.00013 -0.00069 -0.00093
Re38 0.00005 -0.00304 0.00306
Re39 0.00413 0.00206 0.00372
Re40 0.01667 -0.00637 -0.00371
Re41 0.01199 -0.00602 -0.00015
Re42 0.05568 0.00448 0.02065
Re43 0.01436 -0.00206 -0.00191
Re44 0.00207 0.00293 -0.00227
Re45 0.01776 -0.01046 -0.02287
Re46 -0.00257 0.00086 0.00055
Re47 -0.00004 -0.00156 0.00056
Re48 -0.00037 -0.00054 -0.00120
Co1 0.00277 0.00275 0.00527
Co2 0.00159 -0.00474 0.00490
Co3 -0.00064 -0.00268 0.00103
Co4 0.00038 0.00010 -0.00088
Co5 -0.00052 -0.00030 -0.00038
Co6 0.01953 0.00330 -0.00627
Co7 0.00105 -0.00452 0.00237
Co8 0.00182 0.00056 0.00032
Au1 0.00018 0.00019 -0.00051
Au2 0.00137 0.00083 -0.00147
Au3 -0.00027 -0.00046 0.00004
Au4 0.00045 0.00026 -0.00110
Au5 0.00325 0.00688 0.01420
Au6 0.00073 0.00011 -0.00020
Au7 0.00159 0.00113 -0.00041
Au8 0.00047 0.00029 -0.00008

Re5 moved by -0.01500 0.00000 0.00000; energy -668469.838606
Re1 0.00070 -0.00187 -0.00063
Re2 -0.00138 0.00396 0.00538
Re3 -0.00126 0.00203 0.00094
Re4 -0.01660 -0.02910 0.00141
Re5 0.25006 0.01899 0.00559
Re6 -0.00148 0.01750 0.01712
Re7 -0.00763 -0.00074 0.01020
Re8 0.00254 -0.00182 -0.00015
Re9 -0.02216 -0.00153 -0.03278
Re10 0.00204 -0.00093 0.00081
Re11 -0.00138 -0.00203 -0.00149
Re12 -0.00067 -0.00015 -0.00146
Re13 0.00016 -0.00175 -0.00183
Re14 -0.00190 0.00118 -0.00065
Re15 -0.00117 -0.00052 -0.00118
Re16 -0.00861 0.00951 -0.00223
Re17 -0.01416 0.00655 0.00115
Re18 0.00511 -0.00522 0.00166
Re19 -0.01053 0.01492 0.00026
Re20 0.01215 -0.00561 0.00127
Re21 0.00434 -0.00585 -0.00188
Re22 0.00240 -0.00134 -0.00027
Re23 0.00034 -0.00102 0.00059
Re24 -0.00116 0.00006 0.00222
Re25 -0.00509 -0.00217 0.00645
Re26 -0.00036 0.00088 -0.00046
Re27 -0.00443 0.00202 0.00281
Re28 -0.01684 -0.00250 -0.00119
Re29 -0.01164 -0.01182 -0.00021
Re30 0.00174 -0.00325 -0.00015
Re31 -0.00816 0.00201 -0.00040
Re32 0.00572 -0.00743 -0.00455
Re33 0.00407 -0.00327 -0.00071
Re34 -0.00009 0.00082 -0.00067
Re35 -0.00114 -0.00743 0.00686
Re36 -0.00249 0.00203 -0.00036
Re37 0.00210 0.00076 0.00179
Re38 -0.00046 0.00345 -0.00327
Re39 -0.00441 -0.00146 -0.00299
Re40 -0.01851 0.00673 0.00174
Re41 -0.01367 0.00626 0.00135
Re42 -0.05042 -0.00561 -0.01943
Re43 -0.01414 0.00242 0.00197
Re44 -0.00094 -0.00402 0.00203
Re45 -0.01504 0.00858 0.02082
Re46 0.00099 0.00049 0.00040
Re47 0.00059 -0.00032 -0.00085
Re48 -0.00026 0.00046 0.00225
Co1 -0.00307 -0.00289 -0.00560
Co2 -0.00130 0.00530 -0.00522
Co3 0.00040 0.00259 -0.00072
Co4 -0.00012 0.00055 0.00024
Co5 -0.00030 0.00013 0.00059
Co6 -0.02127 -0.00353 0.00634
Co7 -0.00124 0.00342 -0.00200
Co8 -0.00104 -0.00001 0.00035
Au1 -0.00151 0.00015 0.00088
Au2 -0.00171 -0.00025 0.00059
Au3 -0.00021 -0.00006 -0.00017
Au4 -0.00090 -0.00015 0.00103
Au5 -0.00283 -0.00731 -0.01386
Au6 -0.00060 -0.00024 -0.00004
Au7 -0.00093 -0.00074 0.00012
Au8 -0.00021 0.00022 0.00017

Re5 moved by -0.00662 0.01346 0.00000; energy -668469.838497
Re1 0.00296 0.00102 0.00212
Re2 -0.00447 0.00004 0.00602
Re3 -0.00065 0.00378 0.00257
Re4 0.01741 0.03004 0.00049
Re5 0.09295 -0.24825 -0.00331
Re6 -0.02212 0.06703 0.03085
Re7 -0.00157 0.00677 -0.01245
Re8 0.00224 0.00176 -0.00065
Re9 -0.02386 0.00967 -0.03169
Re10 0.00160 -0.00120 -0.00038
Re11 0.00176 0.00248 0.00142
Re12 0.00035 -0.00054 -0.00052
Re13 -0.00117 -0.00018 -0.00206
Re14 -0.00223 0.00107 -0.00095
Re15 -0.00229 0.00235 -0.00207
Re16 -0.01372 0.01235 -0.00409
Re17 -0.01237 0.01000 -0.00134
Re18 0.00386 -0.00067 0.00169
Re19 -0.00660 0.00917 -0.00039
Re20 0.00842 -0.00275 0.00470
Re21 0.00323 -0.00145 0.00096
Re22 0.00140 -0.00197 0.00023
Re23 -0.00109 -0.00048 0.00018
Re24 -0.00130 0.00157 -0.00040
Re25 -0.00026 0.00304 -0.00711
Re26 -0.00018 -0.00015 -0.00016
Re27 -0.00101 0.00184 0.00159
Re28 -0.00481 0.01478 0.00191
Re29 0.00517 0.01579 -0.00010
Re30 0.00636 -0.00314 -0.00013
Re31 -0.00609 0.00620 -0.00047
Re32 0.00989 -0.00968 -0.00188
Re33 0.00791 -0.00027 0.00088
Re34 -0.00070 -0.00016 -0.00039
Re35 0.00447 0.00386 -0.00671
Re36 -0.00072 0.00279 -0.00347
Re37 0.00394 -0.00022 0.00292
Re38 -0.00294 -0.00091 -0.00386
Re39 -0.00375 -0.00003 -0.00091
Re40 -0.01449 0.00273 0.00160
Re41 -0.01120 0.00977 -0.00044
Re42 -0.00809 -0.00568 -0.01123
Re43 -0.01872 0.00261 0.00062
Re44 0.00259 -0.00119 0.00078
Re45 -0.00221 0.01286 0.02301
Re46 0.00118 -0.00092 0.00096
Re47 0.00180 -0.00054 -0.00156
Re48 -0.00236 0.00170 0.00301
Co1 0.00037 0.00395 0.00470
Co2 -0.00707 0.02631 -0.00885
Co3 0.00066 0.00145 -0.00002
Co4 -0.00033 0.00122 0.00005
Co5 -0.00068 -0.00003 0.00010
Co6 -0.00012 0.00064 0.00218
Co7 0.00063 0.00098 -0.00124
Co8 0.00013 0.00050 -0.00115
Au1 -0.00122 0.00090 -0.00003
Au2 0.00031 0.00202 -0.00161
Au3 -0.00021 -0.00026 -0.00028
Au4 -0.00387 0.00062 0.00199
Au5 0.00512 0.00548 0.01472
Au6 -0.00021 0.00005 -0.00027
Au7 -0.00194 -0.00067 0.00005
Au8 -0.00006 0.00015 -0.00012

Re5 moved by 0.00662 -0.01346 0.00000; energy -668469.838626
Re1 -0.00304 -0.00109 -0.00179
Re2 0.00314 0.00162 -0.00579
Re3 0.00161 -0.00388 -0.00191
Re4 -0.01811 -0.02833 -0.00204
Re5 -0.09341 0.24509 0.00494
Re6 0.01963 -0.06214 -0.02961
Re7 0.00220 -0.00541 0.01248
Re8 -0.00253 -0.00177 0.00186
Re9 0.02121 -0.00818 0.03026
Re10 -0.00131 0.00030 0.00090
Re11 -0.00298 -0.00168 -0.00237
Re12 0.00174 -0.00091 0.00102
Re13 0.00106 0.00056 0.00147
Re14 0.00193 -0.00069 -0.00037
Re15 0.00267 -0.00237 0.00295
Re16 0.01534 -0.01328 0.00405
Re17 0.01273 -0.00947 0.00146
Re18 -0.00489 -0.00004 -0.00161
Re19 0.00749 -0.01059 -0.00019
Re20 -0.00973 0.00347 -0.00493
Re21 -0.00485 0.00284 -0.00067
Re22 0.00014 0.00088 -0.00040
Re23 -0.00048 0.00133 -0.00038
Re24 0.00224 -0.00213 -0.00023
Re25 0.00128 -0.00437 0.00665
Re26 0.00197 -0.00009 -0.00046
Re27 -0.00055 -0.00072 -0.00106
Re28 0.00510 -0.01552 -0.00165
Re29 -0.00397 -0.01636 -0.00011
Re30 -0.00616 0.00289 0.00099
Re31 0.00697 -0.00806 0.00088
Re32 -0.01001 0.01023 0.00169
Re33 -0.00685 -0.00024 -0.00192
Re34 -0.00032 0.00108 0.00081
Re35 -0.00375 -0.00549 0.00690
Re36 0.00085 -0.00108 0.00308
Re37 -0.00163 0.00023 -0.00213
Re38 0.00270 0.00148 0.00356
Re39 0.00332 0.00055 0.00152
Re40 0.01244 -0.00223 -0.00333
Re41 0.00942 -0.00968 0.00174
Re42 0.01028 0.00445 0.01113
Re43 0.01899 -0.00229 -0.00051
Re44 -0.00181 0.00002 -0.00082
Re45 0.00522 -0.01462 -0.02504
Re46 -0.00278 0.00228 0.00000
Re47 -0.00129 -0.00129 0.00131
Re48 0.00185 -0.00173 -0.00203
Co1 -0.00055 -0.00411 -0.00496
Co2 0.00793 -0.02739 0.00916
Co3 -0.00095 -0.00148 0.00035
Co4 0.00061 -0.00066 -0.00066
Co5 -0.00018 -0.00010 0.00011
Co6 -0.00015 -0.00078 -0.00254
Co7 -0.00086 -0.00197 0.00153
Co8 0.00057 0.00000 0.00181
Au1 -0.00011 -0.00042 0.00047
Au2 -0.00064 -0.00143 0.00071
Au3 -0.00030 -0.00026 0.00015
Au4 0.00327 -0.00047 -0.00192
Au5 -0.00488 -0.00581 -0.01439
Au6 0.00037 -0.00018 -0.00001
Au7 0.00251 0.00106 -0.00032
Au8 0.00029 0.00037 0.00019

Re5 moved by -0.00395 -0.00634 0.01301; energy -668469.838409
Re1 -0.00111 -0.00111 -0.00060
Re2 -0.00396 0.00481 0.00059
Re3 0.00055 0.00022 0.00072
Re4 -0.01782 -0.02354 -0.00327
Re5 0.06972 0.11922 -0.24473
Re6 0.00442 -0.00376 0.00417
Re7 -0.00861 -0.01783 0.03724
Re8 0.00082 -0.00358 0.00374
Re9 0.02221 -0.01748 0.02272
Re10 0.00171 0.00034 0.00630
Re11 -0.00078 0.00037 0.00461
Re12 0.00199 -0.00072 0.00157
Re13 0.00057 -0.00045 0.00005
Re14 -0.00014 0.00015 -0.00051
Re15 0.00145 -0.00397 0.00241
Re16 0.00034 0.00049 -0.00079
Re17 -0.00081 -0.00379 0.00148
Re18 0.00209 -0.00199 0.00024
Re19 0.00210 -0.00215 -0.00184
Re20 0.00062 0.00356 -0.00249
Re21 -0.00070 -0.00230 -0.00085
Re22 0.00091 -0.00066 -0.00051
Re23 0.00067 0.00003 0.00093
Re24 0.00139 -0.00180 0.00268
Re25 -0.01060 -0.01596 0.03347
Re26 0.00065 0.00051 -0.00070
Re27 -0.00493 0.00082 0.00234
Re28 -0.00765 -0.01030 -0.00218
Re29 -0.00589 -0.01375 0.00301
Re30 -0.00232 0.00109 0.00048
Re31 0.00042 -0.00026 0.00128
Re32 0.00343 0.00230 -0.00156
Re33 -0.00225 -0.00281 -0.00110
Re34 -0.00113 0.00002 0.00406
Re35 -0.00804 -0.01481 0.02861
Re36 -0.00165 -0.00008 0.00331
Re37 0.00089 0.00065 -0.00060
Re38 0.00460 -0.00058 0.00099
Re39 0.00178 -0.00044 0.00091
Re40 -0.00066 0.00101 -0.00272
Re41 -0.00338 -0.00203 0.00296
Re42 -0.00469 0.00193 0.00578
Re43 -0.00260 0.00181 -0.00018
Re44 -0.00369 -0.00305 0.00421
Re45 -0.02439 0.01192 0.01694
Re46 -0.00222 0.00165 -0.00041
Re47 -0.00156 -0.00081 0.00132
Re48 -0.00045 0.00086 0.00215
Co1 0.00309 0.00499 0.02102
Co2 0.00820 -0.01606 0.01114
Co3 -0.00099 0.00167 -0.00129
Co4 0.00020 -0.00044 -0.00060
Co5 0.00017 0.00069 0.00024
Co6 -0.01654 -0.00025 0.01017
Co7 -0.00073 0.00032 0.00037
Co8 -0.00002 0.00047 0.00104
Au1 -0.00085 0.00003 0.00084
Au2 -0.00264 -0.00272 0.00092
Au3 0.00020 -0.00011 -0.00003
Au4 0.00110 -0.00029 -0.00027
Au5 0.00626 0.00835 0.02102
Au6 -0.00045 -0.00078 -0.00016
Au7 0.00195 -0.00014 -0.00071
Au8 -0.00028 0.00056 0.00006

Re5 moved by 0.00395 0.00634 -0.01301; energy -668469.838396
Re1 0.00089 0.00087 0.00086
Re2 0.00248 -0.00283 -0.00048
Re3 0.00040 -0.00044 -0.00016
Re4 0.01693 0.02572 0.00210
Re5 -0.07149 -0.11999 0.24938
Re6 -0.00446 0.00384 -0.00493
Re7 0.01069 0.02122 -0.04218
Re8 -0.00120 0.00354 -0.00254
Re9 -0.02429 0.01893 -0.02315
Re10 -0.00131 -0.00118 -0.00524
Re11 -0.00040 0.00039 -0.00555
Re12 -0.00002 -0.00061 -0.00111
Re13 -0.00087 0.00083 -0.00064
Re14 -0.00013 0.00022 -0.00082
Re15 -0.00104 0.00390 -0.00147
Re16 0.00143 -0.00151 0.00107
Re17 0.00138 0.00403 -0.00129
Re18 -0.00310 0.00131 -0.00026
Re19 -0.00125 0.00078 0.00113
Re20 -0.00196 -0.00292 0.00229
Re21 -0.00088 0.00379 0.00117
Re22 0.00068 -0.00047 0.00032
Re23 -0.00210 0.00088 -0.00114
Re24 -0.00050 0.00116 -0.00333
Re25 0.01064 0.01320 -0.03129
Re26 0.00104 -0.00074 0.00011
Re27 0.00319 0.00029 -0.00169
Re28 0.00797 0.00988 0.00220
Re29 0.00697 0.01304 -0.00328
Re30 0.00247 -0.00144 0.00033
Re31 0.00053 -0.00153 -0.00094
Re32 -0.00360 -0.00174 0.00139
Re33 0.00338 0.00227 0.00015
Re34 0.00011 0.00099 -0.00386
Re35 0.00860 0.01301 -0.02768
Re36 0.00167 0.00174 -0.00362
Re37 0.00142 -0.00066 0.00140
Re38 -0.00471 0.00099 -0.00130
Re39 -0.00208 0.00092 -0.00036
Re40 -0.00148 -0.00054 0.00102
Re41 0.00126 0.00233 -0.00171
Re42 0.00573 -0.00297 -0.00626
Re43 0.00262 -0.00147 0.00026
Re44 0.00490 0.00187 -0.00440
Re45 0.02708 -0.01349 -0.01832
Re46 0.00055 -0.00024 0.00135
Re47 0.00207 -0.00102 -0.00154
Re48 0.00001 -0.00093 -0.00111
Co1 -0.00290 -0.00449 -0.02079
Co2 -0.00792 0.01643 -0.01144
Co3 0.00080 -0.00184 0.00162
Co4 0.00013 0.00096 -0.00009
Co5 -0.00103 -0.00088 -0.00007
Co6 0.01626 0.00002 -0.01065
Co7 0.00050 -0.00126 -0.00007
Co8 0.00078 0.00005 -0.00037
Au1 -0.00048 0.00042 -0.00045
Au2 0.00238 0.00345 -0.00182
Au3 -0.00068 -0.00042 -0.00009
Au4 -0.00151 0.00041 0.00021
Au5 -0.00621 -0.00920 -0.02117
Au6 0.00052 0.00065 -0.00022
Au7 -0.00137 0.00051 0.00044
Au8 0.00051 -0.00003 0.00003

Re6 moved by 0.01500 0.00000 0.00000; energy -668469.838619
Re1 0.00846 -0.00158 0.00277
Re2 0.00169 0.00357 -0.00796
Re3 0.00174 0.00261 0.00241
Re4 0.05126 0.02169 -0.01505
Re5 0.00067 -0.02335 -0.00523
Re6 -0.25930 -0.02396 0.02254
Re7 -0.00028 0.00197 -0.00282
Re8 0.00785 -0.00057 -0.01018
Re9 0.00550 0.00876 0.01538
Re10 0.00181 -0.00184 0.00056
Re11 0.00128 -0.00003 0.00106
Re12 0.00292 0.00401 0.00734
Re13 -0.00224 -0.00420 -0.00139
Re14 -0.00106 0.00243 -0.00080
Re15 -0.00161 0.00015 -0.00014
Re16 -0.00499 -0.00432 0.00019
Re17 0.03770 0.01274 0.01045
Re18 0.01132 -0.00645 0.00231
Re19 -0.00101 0.00001 0.00165
Re20 0.01031 -0.00453 0.00578
Re21 0.01375 -0.01412 0.00710
Re22 0.00339 0.00008 -0.00236
Re23 0.00059 -0.00067 -0.00104
Re24 -0.00040 0.00144 -0.00027
Re25 -0.00155 -0.00397 -0.00078
Re26 0.00078 0.00222 0.00077
Re27 -0.00095 0.00278 0.00053
Re28 -0.00584 0.00165 -0.00198
Re29 -0.00051 0.00528 -0.00047
Re30 0.00758 0.00162 0.00097
Re31 -0.01067 0.00786 -0.00182
Re32 0.00821 -0.00407 0.00009
Re33 0.00911 -0.00228 -0.00203
Re34 0.00066 -0.00047 0.00041
Re35 0.00284 -0.00093 -0.00075
Re36 0.00204 0.00835 -0.00712
Re37 0.00828 0.00185 -0.00273
Re38 -0.00105 -0.00048 0.00038
Re39 -0.00095 0.00233 -0.00016
Re40 -0.00319 0.00638 -0.00024
Re41 -0.00705 0.00313 0.00243
Re42 0.01430 -0.00995 0.00036
Re43 -0.01091 0.00802 0.00079
Re44 0.01412 -0.01600 -0.00703
Re45 0.01098 -0.00425 -0.00502
Re46 0.00173 0.00084 0.00120
Re47 0.00189 -0.00230 -0.00058
Re48 -0.00086 0.00057 0.00104
Co1 0.01494 -0.00456 0.01278
Co2 0.00139 0.00015 0.00037
Co3 0.00092 -0.00022 0.00007
Co4 -0.00039 0.00003 -0.00077
Co5 -0.00125 0.00002 0.00049
Co6 0.01040 0.01458 0.00011
Co7 -0.00093 -0.00058 0.00041
Co8 0.00456 -0.00178 0.00096
Au1 0.01464 0.02855 -0.00098
Au2 0.00067 0.00008 -0.00069
Au3 -0.00042 -0.00020 0.00045
Au4 0.02452 -0.01726 -0.02464
Au5 0.00075 -0.00045 0.00084
Au6 0.00086 -0.00098 -0.00048
Au7 0.00135 0.00050 0.00067
Au8 -0.00036 0.00010 -0.00017

Re6 moved by -0.01500 0.00000 0.00000; energy -668469.838557
Re1 -0.00848 0.00147 -0.00247
Re2 -0.00318 -0.00169 0.00840
Re3 -0.00089 -0.00274 -0.00159
Re4 -0.04858 -0.02078 0.01255
Re5 -0.00126 0.02222 0.00617
Re6 0.25883 0.02294 -0.02260
Re7 0.00095 -0.00084 0.00281
Re8 -0.00830 0.00038 0.01138
Re9 -0.00596 -0.00836 -0.01520
Re10 -0.00139 0.00093 -0.00003
Re11 -0.00240 0.00086 -0.00187
Re12 -0.00091 -0.00537 -0.00690
Re13 0.00205 0.00470 0.00063
Re14 0.00065 -0.00203 -0.00048
Re15 0.00192 0.00003 0.00103
Re16 0.00649 0.00395 -0.00025
Re17 -0.04095 -0.01239 -0.01131
Re18 -0.01263 0.00603 -0.00239
Re19 0.00184 -0.00135 -0.00225
Re20 -0.01183 0.00529 -0.00598
Re21 -0.01556 0.01582 -0.00701
Re22 -0.00187 -0.00119 0.00221
Re23 -0.00218 0.00149 0.00080
Re24 0.00128 -0.00200 -0.00036
Re25 0.00274 0.00285 0.00000
Re26 0.00094 -0.00245 -0.00129
Re27 -0.00060 -0.00170 0.00009
Re28 0.00650 -0.00143 0.00222
Re29 0.00185 -0.00568 0.00016
Re30 -0.00730 -0.00193 -0.00017
Re31 0.01173 -0.00973 0.00223
Re32 -0.00829 0.00460 -0.00026
Re33 -0.00811 0.00178 0.00108
Re34 -0.00172 0.00144 -0.00002
Re35 -0.00211 -0.00066 0.00099
Re36 -0.00197 -0.00659 0.00679
Re37 -0.00598 -0.00189 0.00357
Re38 0.00076 0.00086 -0.00073
Re39 0.00069 -0.00189 0.00075
Re40 0.00086 -0.00600 -0.00153
Re41 0.00518 -0.00294 -0.00103
Re42 -0.01318 0.00873 -0.00082
Re43 0.01088 -0.00765 -0.00073
Re44 -0.01310 0.01460 0.00675
Re45 -0.00965 0.00351 0.00436
Re46 -0.00331 0.00050 -0.00032
Re47 -0.00136 0.00045 0.00033
Re48 0.00044 -0.00058 0.00002
Co1 -0.01441 0.00400 -0.01240
Co2 -0.00132 0.00057 -0.00065
Co3 -0.00111 0.00009 0.00018
Co4 0.00067 0.00056 0.00019
Co5 0.00041 -0.00009 -0.00031
Co6 -0.01044 -0.01525 -0.00052
Co7 0.00078 -0.00047 -0.00003
Co8 -0.00390 0.00226 -0.00019
Au1 -0.01562 -0.02706 0.00134
Au2 -0.00091 0.00048 -0.00021
Au3 -0.00005 -0.00034 -0.00057
Au4 -0.02631 0.01851 0.02623
Au5 -0.00045 0.00004 -0.00028
Au6 -0.00067 0.00080 0.00022
Au7 -0.00080 -0.00012 -0.00102
Au8 0.00058 0.00041 0.00027

Re6 moved by -0.00662 0.01346 0.00000; energy -668469.838581
Re1 -0.00198 -0.00244 0.00073
Re2 0.00248 0.00380 -0.00934
Re3 0.00025 0.00064 0.00023
Re4 -0.01675 -0.00966 0.00469
Re5 -0.01507 0.06500 0.02179
Re6 0.09285 -0.24325 -0.03995
Re7 0.00200 -0.00005 0.00127
Re8 -0.00154 0.00702 -0.00599
Re9 0.00519 0.00920 0.02204
Re10 -0.00178 0.00167 -0.00131
Re11 -0.00175 0.00132 -0.00068
Re12 0.00555 0.00402 0.00774
Re13 -0.00276 0.00679 0.00299
Re14 0.00035 -0.00095 -0.00038
Re15 0.00230 -0.00046 0.00040
Re16 0.00430 0.02604 -0.00219
Re17 -0.00596 -0.00624 -0.00028
Re18 -0.01270 0.00793 -0.00310
Re19 0.00171 0.00046 -0.00386
Re20 -0.01945 0.00638 -0.00801
Re21 -0.01055 0.00804 -0.00538
Re22 -0.00139 -0.00122 0.00097
Re23 -0.00199 0.00286 0.00222
Re24 0.00158 -0.00063 -0.00023
Re25 -0.00237 0.00658 -0.00266
Re26 0.00322 0.00111 0.00118
Re27 0.00144 0.00132 0.00083
Re28 0.00718 0.00212 0.00125
Re29 0.00664 -0.00425 0.00179
Re30 -0.00174 0.00658 -0.00094
Re31 0.01345 -0.00642 0.00214
Re32 -0.00674 0.00633 0.00020
Re33 -0.00641 0.00582 -0.00284
Re34 -0.00094 0.00283 0.00116
Re35 -0.00120 -0.00022 -0.00003
Re36 0.00453 0.00457 -0.00669
Re37 -0.00269 -0.00411 0.00176
Re38 0.00182 0.00123 -0.00037
Re39 -0.00042 -0.00124 0.00000
Re40 0.00247 -0.00450 -0.00250
Re41 0.00399 0.00088 0.00032
Re42 -0.01206 0.00794 -0.00153
Re43 0.01208 -0.00564 -0.00094
Re44 -0.00854 0.00689 0.00487
Re45 -0.01864 0.00554 0.00578
Re46 -0.00278 0.00205 0.00076
Re47 -0.00025 0.00147 -0.00067
Re48 0.00138 0.00026 0.00065
Co1 -0.01027 0.01020 -0.01224
Co2 -0.00370 0.00311 -0.00163
Co3 -0.00111 0.00011 -0.00012
Co4 0.00026 -0.00014 0.00005
Co5 0.00008 -0.00092 -0.00009
Co6 0.00821 0.01567 -0.00063
Co7 -0.00019 -0.00120 0.00036
Co8 -0.00085 0.00139 0.00018
Au1 0.01843 0.02872 -0.00085
Au2 -0.00076 0.00017 -0.00073
Au3 -0.00009 -0.00040 0.00028
Au4 -0.02727 0.01811 0.02622
Au5 -0.00019 0.00120 0.00067
Au6 -0.00103 0.00052 0.00004
Au7 -0.00015 0.00041 0.00024
Au8 0.00032 -0.00037 0.00035

Re6 moved by 0.00662 -0.01346 0.00000; energy -668469.838592
Re1 0.00186 0.00236 -0.00048
Re2 -0.00404 -0.00171 0.00982
Re3 0.00057 -0.00064 0.00053
Re4 0.01620 0.01056 -0.00639
Re5 0.01595 -0.06944 -0.02200
Re6 -0.09347 0.24307 0.03983
Re7 -0.00128 0.00122 -0.00127
Re8 0.00160 -0.00760 0.00732
Re9 -0.00647 -0.00835 -0.02202
Re10 0.00216 -0.00260 0.00195
Re11 0.00062 -0.00051 -0.00023
Re12 -0.00349 -0.00539 -0.00721
Re13 0.00254 -0.00631 -0.00361
Re14 -0.00075 0.00137 -0.00093
Re15 -0.00200 0.00067 0.00052
Re16 -0.00375 -0.02425 0.00153
Re17 0.00559 0.00672 0.00033
Re18 0.01143 -0.00833 0.00303
Re19 -0.00092 -0.00185 0.00323
Re20 0.01775 -0.00550 0.00766
Re21 0.00899 -0.00655 0.00563
Re22 0.00293 0.00017 -0.00120
Re23 0.00046 -0.00197 -0.00236
Re24 -0.00069 0.00001 -0.00049
Re25 0.00363 -0.00786 0.00207
Re26 -0.00146 -0.00134 -0.00172
Re27 -0.00300 -0.00024 -0.00021
Re28 -0.00649 -0.00224 -0.00119
Re29 -0.00562 0.00379 -0.00194
Re30 0.00215 -0.00687 0.00176
Re31 -0.01243 0.00459 -0.00175
Re32 0.00664 -0.00577 -0.00039
Re33 0.00756 -0.00640 0.00189
Re34 -0.00012 -0.00183 -0.00080
Re35 0.00195 -0.00135 0.00029
Re36 -0.00449 -0.00275 0.00629
Re37 0.00508 0.00406 -0.00112
Re38 -0.00214 -0.00083 0.00007
Re39 0.00016 0.00165 0.00058
Re40 -0.00447 0.00495 0.00089
Re41 -0.00603 -0.00042 0.00094
Re42 0.01325 -0.00912 0.00106
Re43 -0.01213 0.00602 0.00101
Re44 0.00926 -0.00801 -0.00495
Re45 0.02039 -0.00648 -0.00663
Re46 0.00117 -0.00073 0.00012
Re47 0.00074 -0.00334 0.00040
Re48 -0.00186 -0.00029 0.00049
Co1 0.01075 -0.01072 0.01258
Co2 0.00380 -0.00241 0.00153
Co3 0.00092 -0.00014 0.00041
Co4 0.00003 0.00075 -0.00063
Co5 -0.00091 0.00084 0.00027
Co6 -0.00841 -0.01609 0.00017
Co7 0.00006 0.00012 0.00002
Co8 0.00151 -0.00089 0.00040
Au1 -0.01895 -0.02736 0.00122
Au2 0.00042 0.00036 -0.00013
Au3 -0.00039 -0.00014 -0.00040
Au4 0.02516 -0.01708 -0.02454
Au5 0.00051 -0.00173 -0.00014
Au6 0.00122 -0.00070 -0.00030
Au7 0.00083 0.00002 -0.00056
Au8 -0.00010 0.00087 -0.00026

Re6 moved by -0.00395 -0.00634 0.01301; energy -668469.838458
Re1 -0.00081 0.00223 -0.00451
Re2 -0.00608 -0.00367 0.02611
Re3 -0.00224 -0.00189 0.00631
Re4 -0.03653 -0.00072 0.01404
Re5 -0.00867 0.00091 0.00359
Re6 0.09728 0.09571 -0.25485
Re7 -0.00422 0.00223 0.00545
Re8 -0.01412 -0.01919 0.03547
Re9 0.01272 0.02004 0.03397
Re10 0.00209 -0.00265 0.00336
Re11 0.00144 -0.00022 0.00042
Re12 0.00432 0.00486 0.01557
Re13 0.00116 0.00168 -0.00474
Re14 -0.00074 0.00232 -0.00128
Re15 -0.00252 -0.00037 -0.00076
Re16 0.01232 -0.01943 0.01194
Re17 0.00387 -0.00632 0.00611
Re18 -0.00349 0.00073 0.00266
Re19 0.00146 -0.00406 0.00445
Re20 0.00250 -0.00090 -0.00049
Re21 -0.00226 0.00481 -0.00284
Re22 -0.00063 -0.00069 0.00214
Re23 -0.00129 0.00124 0.00062
Re24 0.00064 -0.00044 0.00187
Re25 0.00307 -0.00582 -0.00243
Re26 0.00056 -0.00148 0.00013
Re27 -0.00329 -0.00443 0.00044
Re28 0.00094 -0.00181 0.00103
Re29 -0.00115 -0.00142 -0.00058
Re30 -0.00237 -0.00375 0.00388
Re31 -0.00148 -0.00202 0.00032
Re32 0.00069 0.00136 0.00113
Re33 -0.00031 -0.00274 0.00178
Re34 0.00243 0.00163 0.00284
Re35 0.00020 -0.00408 0.00330
Re36 -0.00888 -0.01445 0.03030
Re37 -0.00328 -0.00025 -0.00113
Re38 0.00068 -0.00106 -0.00005
Re39 0.00204 -0.00105 0.00025
Re40 -0.00247 -0.00015 -0.00044
Re41 -0.00187 -0.00083 -0.00011
Re42 0.00135 -0.00098 0.00249
Re43 0.00022 -0.00110 0.00080
Re44 -0.00240 0.00331 0.00027
Re45 0.00503 -0.00148 -0.00146
Re46 -0.00078 0.00363 0.00397
Re47 -0.00321 -0.00299 0.00341
Re48 -0.00123 -0.00096 0.00208
Co1 0.01283 -0.01221 0.01690
Co2 0.00029 -0.00049 -0.00121
Co3 0.00026 0.00075 0.00080
Co4 0.00069 0.00050 -0.00123
Co5 -0.00094 0.00062 0.00002
Co6 -0.01219 -0.01954 0.00255
Co7 0.00078 -0.00048 -0.00038
Co8 -0.00031 0.00078 -0.00169
Au1 -0.01359 -0.02114 0.00025
Au2 -0.00050 0.00016 0.00056
Au3 -0.00046 -0.00054 -0.00060
Au4 -0.02831 0.01852 0.02365
Au5 -0.00011 -0.00078 0.00115
Au6 0.00075 0.00030 0.00277
Au7 -0.00021 -0.00041 0.00022
Au8 0.00032 0.00069 -0.00059

Re6 moved by 0.00395 0.00634 -0.01301; energy -668469.838266
Re1 0.00073 -0.00242 0.00479
Re2 0.00393 0.00423 -0.02327
Re3 0.00342 0.00201 -0.00538
Re4 0.03638 0.00114 -0.01575
Re5 0.00757 -0.00088 -0.00247
Re6 -0.09816 -0.09779 0.25705
Re7 0.00521 -0.00127 -0.00554
Re8 0.01542 0.02141 -0.03903
Re9 -0.01414 -0.02053 -0.03532
Re10 -0.00165 0.00167 -0.00265
Re11 -0.00251 0.00107 -0.00125
Re12 -0.00216 -0.00606 -0.01490
Re13 -0.00148 -0.00112 0.00407
Re14 0.00033 -0.00189 -0.00001
Re15 0.00284 0.00060 0.00168
Re16 -0.01138 0.01948 -0.01190
Re17 -0.00348 0.00682 -0.00594
Re18 0.00253 -0.00136 -0.00267
Re19 -0.00093 0.00287 -0.00535
Re20 -0.00386 0.00168 0.00033
Re21 0.00067 -0.00342 0.00313
Re22 0.00212 -0.00038 -0.00223
Re23 -0.00028 -0.00033 -0.00074
Re24 0.00025 -0.00017 -0.00258
Re25 -0.00167 0.00456 0.00157
Re26 0.00118 0.00121 -0.00081
Re27 0.00151 0.00508 0.00023
Re28 -0.00021 0.00198 -0.00092
Re29 0.00240 0.00088 0.00030
Re30 0.00269 0.00357 -0.00293
Re31 0.00246 0.00020 0.00011
Re32 -0.00071 -0.00066 -0.00118
Re33 0.00148 0.00236 -0.00295
Re34 -0.00349 -0.00064 -0.00240
Re35 0.00053 0.00248 -0.00292
Re36 0.00877 0.01583 -0.03014
Re37 0.00542 0.00035 0.00184
Re38 -0.00101 0.00144 -0.00017
Re39 -0.00226 0.00151 0.00038
Re40 0.00040 0.00059 -0.00130
Re41 -0.00011 0.00116 0.00141
Re42 -0.00056 0.00002 -0.00292
Re43 -0.00016 0.00145 -0.00068
Re44 0.00315 -0.00441 -0.00041
Re45 -0.00375 0.00066 0.00082
Re46 -0.00083 -0.00224 -0.00302
Re47 0.00370 0.00110 -0.00356
Re48 0.00073 0.00093 -0.00102
Co1 -0.01259 0.01197 -0.01681
Co2 -0.00023 0.00116 0.00096
Co3 -0.00048 -0.00068 -0.00052
Co4 -0.00046 0.00014 0.00069
Co5 0.00006 -0.00070 0.00011
Co6 0.01185 0.01872 -0.00327
Co7 -0.00089 -0.00059 0.00070
Co8 0.00114 -0.00033 0.00229
Au1 0.01270 0.02229 0.00028
Au2 0.00030 0.00046 -0.00147
Au3 -0.00002 0.00002 0.00062
Au4 0.02701 -0.01762 -0.02327
Au5 0.00044 0.00030 -0.00060
Au6 -0.00058 -0.00051 -0.00322
Au7 0.00076 0.00080 -0.00057
Au8 -0.00008 -0.00022 0.00069

Re7 moved by 0.01500 0.00000 0.00000; energy -668469.838342
Re1 0.00333 0.00580 0.00783
Re2 0.00165 0.00109 -0.00067
Re3 0.00214 -0.00150 0.00001
Re4 0.00362 0.00427 0.01408
Re5 0.00750 0.00193 -0.00722
Re6 -0.00065 0.00162 -0.00513
Re7 -0.29178 -0.04664 -0.03526
Re8 -0.00441 -0.00594 0.00069
Re9 0.03319 0.01816 -0.00360
Re10 -0.00029 0.00250 -0.00133
Re11 -0.00156 0.00360 0.00124
Re12 0.00896 -0.00011 0.00258
Re13 -0.00089 0.00086 -0.00026
Re14 0.00110 -0.00114 -0.00109
Re15 0.00241 -0.00033 -0.00141
Re16 0.01215 -0.00507 -0.00470
Re17 0.01374 -0.01512 -0.00638
Re18 -0.01080 0.00816 0.00076
Re19 0.01365 -0.01042 -0.00418
Re20 -0.00802 0.00444 0.00163
Re21 -0.00214 0.00732 0.00175
Re22 0.00021 -0.00126 -0.00033
Re23 -0.00134 0.00279 0.00062
Re24 0.00833 -0.00126 -0.00396
Re25 0.00245 0.00430 -0.00718
Re26 0.00344 0.00041 0.00264
Re27 -0.00055 -0.00120 0.00164
Re28 0.00937 -0.00304 -0.00244
Re29 0.00990 -0.00333 0.00067
Re30 -0.01068 0.00819 -0.00019
Re31 0.00779 -0.00064 -0.00012
Re32 -0.00276 0.00609 -0.00073
Re33 -0.00488 0.00309 -0.00290
Re34 0.00195 0.00068 -0.00007
Re35 0.00422 0.00078 -0.00147
Re36 -0.00259 -0.00368 0.00118
Re37 0.00059 0.00132 -0.00024
Re38 0.00117 -0.00129 0.00106
Re39 0.00204 0.00049 0.00133
Re40 0.01455 -0.01450 0.00605
Re41 0.01059 -0.00462 0.00557
Re42 -0.00253 0.00164 0.00124
Re43 0.01426 -0.01038 0.00097
Re44 0.06944 0.01590 0.01741
Re45 0.00089 -0.01980 0.00623
Re46 -0.00231 0.00225 0.00053
Re47 -0.00144 -0.00026 0.00028
Re48 -0.00228 -0.00298 0.00042
Co1 0.00050 -0.00133 0.00021
Co2 0.00122 -0.00130 -0.00031
Co3 0.00020 -0.00006 -0.00005
Co4 0.01563 -0.00373 -0.01045
Co5 -0.00077 0.00030 -0.00025
Co6 0.00122 -0.00055 -0.00057
Co7 -0.00076 -0.00051 0.00039
Co8 0.00249 0.00025 0.00032
Au1 -0.00045 -0.00095 -0.00009
Au2 0.01895 0.03441 -0.00013
Au3 -0.00065 -0.00028 -0.00009
Au4 -0.00097 0.00004 0.00065
Au5 0.02246 0.03501 0.00097
Au6 0.02580 -0.01558 0.02305
Au7 0.00271 0.00071 -0.00128
Au8 -0.00029 0.00037 0.00008

Re7 moved by -0.01500 0.00000 0.00000; energy -668469.838339
Re1 -0.00343 -0.00596 -0.00753
Re2 -0.00304 0.00077 0.00080
Re3 -0.00115 0.00129 0.00057
Re4 -0.00597 -0.00340 -0.01524
Re5 -0.00854 -0.00175 0.00835
Re6 0.00058 -0.00143 0.00462
Re7 0.29234 0.04767 0.03441
Re8 0.00414 0.00625 0.00081
Re9 -0.03759 -0.01789 0.00512
Re10 0.00065 -0.00338 0.00180
Re11 0.00043 -0.00281 -0.00221
Re12 -0.00693 -0.00126 -0.00216
Re13 0.00065 -0.00038 -0.00038
Re14 -0.00138 0.00157 -0.00023
Re15 -0.00205 0.00047 0.00222
Re16 -0.01053 0.00405 0.00492
Re17 -0.01350 0.01570 0.00665
Re18 0.00990 -0.00885 -0.00077
Re19 -0.01309 0.00914 0.00364
Re20 0.00652 -0.00355 -0.00194
Re21 0.00081 -0.00584 -0.00138
Re22 0.00144 0.00008 0.00013
Re23 -0.00012 -0.00193 -0.00080
Re24 -0.00735 0.00073 0.00322
Re25 -0.00127 -0.00541 0.00648
Re26 -0.00172 -0.00064 -0.00330
Re27 -0.00104 0.00229 -0.00099
Re28 -0.00869 0.00304 0.00258
Re29 -0.00871 0.00299 -0.00097
Re30 0.01093 -0.00846 0.00104
Re31 -0.00692 -0.00118 0.00055
Re32 0.00250 -0.00555 0.00059
Re33 0.00609 -0.00383 0.00177
Re34 -0.00319 0.00045 0.00018
Re35 -0.00369 -0.00233 0.00149
Re36 0.00271 0.00540 -0.00142
Re37 0.00179 -0.00130 0.00097
Re38 -0.00155 0.00176 -0.00136
Re39 -0.00241 -0.00004 -0.00072
Re40 -0.01639 0.01478 -0.00758
Re41 -0.01264 0.00499 -0.00435
Re42 0.00351 -0.00277 -0.00155
Re43 -0.01402 0.01059 -0.00083
Re44 -0.06348 -0.01685 -0.01589
Re45 0.00080 0.01775 -0.00653
Re46 0.00066 -0.00092 0.00034
Re47 0.00193 -0.00156 -0.00054
Re48 0.00176 0.00286 0.00075
Co1 -0.00073 0.00119 -0.00043
Co2 -0.00112 0.00195 0.00007
Co3 -0.00042 0.00001 0.00040
Co4 -0.01465 0.00391 0.00931
Co5 -0.00004 -0.00039 0.00036
Co6 -0.00116 0.00032 0.00004
Co7 0.00063 -0.00056 -0.00005
Co8 -0.00169 0.00027 0.00028
Au1 -0.00091 0.00127 0.00047
Au2 -0.01893 -0.03262 -0.00070
Au3 0.00018 -0.00026 -0.00004
Au4 0.00046 0.00011 -0.00066
Au5 -0.02275 -0.03688 -0.00036
Au6 -0.02706 0.01649 -0.02490
Au7 -0.00209 -0.00029 0.00085
Au8 0.00053 0.00015 0.00000

Re7 moved by -0.00662 0.01346 0.00000; energy -668469.838460
Re1 0.00339 0.00366 0.00712
Re2 -0.00300 0.00203 -0.00038
Re3 -0.00015 0.00200 0.00147
Re4 -0.00217 0.00981 0.00784
Re5 -0.00314 0.00616 -0.01245
Re6 0.00149 -0.00063 0.00407
Re7 0.08688 -0.26267 0.03012
Re8 0.00301 0.03199 0.00625
Re9 -0.00826 -0.00764 0.00079
Re10 0.00292 0.00030 -0.00192
Re11 0.00176 0.00081 0.00153
Re12 -0.00288 -0.00535 -0.00018
Re13 0.00198 0.00017 0.00054
Re14 -0.00166 0.00201 0.00067
Re15 -0.00184 0.00048 0.00120
Re16 -0.01981 0.00481 0.00644
Re17 -0.00820 0.00903 0.00539
Re18 0.01141 -0.00606 -0.00091
Re19 -0.01308 0.00847 0.00342
Re20 0.00623 0.00145 -0.00182
Re21 0.00535 -0.00368 -0.00089
Re22 0.00326 -0.00050 -0.00038
Re23 -0.00098 -0.00047 -0.00004
Re24 -0.00157 -0.00379 -0.00068
Re25 0.00563 0.00472 -0.00750
Re26 -0.00113 -0.00007 -0.00255
Re27 -0.00116 0.00308 -0.00164
Re28 -0.00633 0.00637 0.00009
Re29 -0.00682 0.00532 0.00144
Re30 0.01259 -0.00633 0.00114
Re31 -0.00219 0.00617 0.00036
Re32 0.00542 -0.00364 0.00102
Re33 0.00623 0.00015 0.00081
Re34 0.00028 0.00440 0.00175
Re35 -0.00130 0.00225 -0.00101
Re36 -0.00258 0.00854 -0.00424
Re37 0.00235 -0.00049 0.00095
Re38 -0.00146 0.00253 -0.00137
Re39 -0.00209 0.00165 -0.00004
Re40 -0.01067 0.00841 -0.00616
Re41 -0.02113 0.00644 -0.00689
Re42 0.00526 -0.00150 -0.00166
Re43 -0.01409 0.00913 -0.00080
Re44 -0.02058 -0.00682 -0.00757
Re45 -0.00440 0.05371 -0.01288
Re46 0.00101 -0.00068 -0.00023
Re47 0.00299 -0.00159 -0.00032
Re48 -0.00476 0.00619 0.00381
Co1 -0.00174 -0.00055 -0.00044
Co2 -0.00125 0.00208 0.00006
Co3 -0.00266 0.00166 0.00090
Co4 -0.00992 0.01270 0.00982
Co5 0.00007 0.00023 0.00053
Co6 -0.00124 0.00091 -0.00040
Co7 0.00012 -0.00130 -0.00030
Co8 -0.00122 0.00083 0.00072
Au1 -0.00099 0.00152 0.00131
Au2 0.02173 0.03371 -0.00084
Au3 -0.00014 -0.00058 0.00000
Au4 0.00008 -0.00060 -0.00068
Au5 0.02202 0.03202 0.00058
Au6 -0.02649 0.01753 -0.02543
Au7 -0.00068 -0.00030 0.00047
Au8 0.00027 -0.00017 -0.00002

Re7 moved by 0.00662 -0.01346 0.00000; energy -668469.838486
Re1 -0.00348 -0.00380 -0.00677
Re2 0.00165 -0.00023 0.00051
Re3 0.00105 -0.00221 -0.00091
Re4 0.00038 -0.00930 -0.00935
Re5 0.00149 -0.00561 0.01382
Re6 -0.00158 0.00074 -0.00460
Re7 -0.08600 0.26392 -0.03035
Re8 -0.00435 -0.02946 -0.00401
Re9 0.00679 0.00807 -0.00021
Re10 -0.00255 -0.00120 0.00239
Re11 -0.00289 0.00000 -0.00248
Re12 0.00495 0.00394 0.00076
Re13 -0.00228 0.00029 -0.00126
Re14 0.00135 -0.00161 -0.00210
Re15 0.00218 -0.00040 -0.00030
Re16 0.02114 -0.00563 -0.00602
Re17 0.00864 -0.00855 -0.00530
Re18 -0.01226 0.00538 0.00090
Re19 0.01368 -0.00972 -0.00396
Re20 -0.00767 -0.00092 0.00176
Re21 -0.00699 0.00518 0.00111
Re22 -0.00167 -0.00068 0.00020
Re23 -0.00043 0.00127 -0.00013
Re24 0.00249 0.00330 0.00005
Re25 -0.00444 -0.00584 0.00677
Re26 0.00287 -0.00008 0.00201
Re27 -0.00038 -0.00196 0.00218
Re28 0.00693 -0.00627 -0.00001
Re29 0.00808 -0.00575 -0.00175
Re30 -0.01239 0.00606 -0.00028
Re31 0.00311 -0.00790 0.00007
Re32 -0.00536 0.00410 -0.00133
Re33 -0.00513 -0.00057 -0.00172
Re34 -0.00143 -0.00330 -0.00168
Re35 0.00185 -0.00366 0.00093
Re36 0.00264 -0.00680 0.00382
Re37 0.00000 0.00046 -0.00015
Re38 0.00113 -0.00202 0.00108
Re39 0.00171 -0.00116 0.00064
Re40 0.00856 -0.00790 0.00440
Re41 0.01945 -0.00623 0.00835
Re42 -0.00427 0.00043 0.00135
Re43 0.01436 -0.00889 0.00093
Re44 0.02264 0.00582 0.00783
Re45 0.00750 -0.05878 0.01358
Re46 -0.00268 0.00203 0.00113
Re47 -0.00246 -0.00022 0.00004
Re48 0.00428 -0.00632 -0.00279
Co1 0.00152 0.00038 0.00024
Co2 0.00138 -0.00151 -0.00033
Co3 0.00245 -0.00171 -0.00078
Co4 0.01090 -0.01246 -0.01097
Co5 -0.00089 -0.00031 -0.00042
Co6 0.00141 -0.00111 -0.00004
Co7 -0.00026 0.00023 0.00066
Co8 0.00194 -0.00033 -0.00007
Au1 -0.00039 -0.00105 -0.00094
Au2 -0.02110 -0.03208 -0.00001
Au3 -0.00032 0.00005 -0.00013
Au4 -0.00059 0.00075 0.00067
Au5 -0.02267 -0.03333 0.00001
Au6 0.02512 -0.01689 0.02360
Au7 0.00130 0.00073 -0.00077
Au8 -0.00005 0.00067 0.00009

Re7 moved by -0.00395 -0.00634 0.01301; energy -668469.838485
Re1 0.00145 0.00421 0.01530
Re2 -0.00077 -0.00241 0.00257
Re3 0.00265 0.00133 0.00301
Re4 0.00870 0.01299 0.02261
Re5 -0.01298 -0.02118 0.04181
Re6 -0.00303 -0.00021 0.00488
Re7 0.06781 0.16186 -0.21960
Re8 -0.00916 0.00058 0.01020
Re9 -0.03368 0.00015 0.01576
Re10 -0.00136 -0.00221 0.00297
Re11 -0.00138 -0.00103 -0.00072
Re12 0.00165 0.00159 -0.00349
Re13 -0.00006 0.00033 0.00134
Re14 -0.00194 0.00166 0.00035
Re15 -0.00262 0.00134 0.00295
Re16 0.00474 -0.00059 -0.00295
Re17 -0.00249 0.00297 -0.00171
Re18 -0.00052 -0.00253 0.00017
Re19 0.00352 -0.00284 0.00165
Re20 -0.00134 -0.00128 0.00006
Re21 -0.00327 0.00070 -0.00026
Re22 -0.00129 0.00114 0.00035
Re23 -0.00248 -0.00023 0.00005
Re24 -0.00486 0.00118 -0.00051
Re25 -0.00806 -0.01342 0.02784
Re26 0.00301 -0.00037 0.00152
Re27 0.00020 -0.00142 0.00210
Re28 -0.00101 -0.00216 0.00252
Re29 -0.00008 -0.00083 -0.00004
Re30 -0.00176 -0.00042 0.00072
Re31 -0.00119 -0.00460 0.00127
Re32 -0.00096 -0.00105 -0.00058
Re33 0.00063 -0.00285 -0.00002
Re34 -0.00061 -0.00175 0.00058
Re35 -0.00025 -0.00465 0.00239
Re36 0.00316 -0.00308 -0.00068
Re37 0.00096 -0.00088 0.00212
Re38 -0.00274 -0.00100 0.00191
Re39 -0.00089 0.00244 0.00148
Re40 -0.00183 0.00337 -0.00288
Re41 0.00501 -0.00279 0.00132
Re42 0.00099 -0.00243 0.00608
Re43 -0.00129 0.00236 0.00234
Re44 0.00583 -0.00999 0.00821
Re45 0.01727 -0.03617 0.01437
Re46 0.00038 -0.00162 -0.00053
Re47 0.00227 -0.00127 -0.00078
Re48 0.00176 0.00130 -0.00301
Co1 0.00052 0.00137 0.00265
Co2 0.00018 0.00061 0.00054
Co3 0.00077 -0.00076 -0.00145
Co4 -0.01625 0.00537 0.01250
Co5 -0.00056 -0.00012 0.00013
Co6 0.00090 0.00080 0.00063
Co7 0.00038 -0.00033 -0.00009
Co8 -0.00024 -0.00063 0.00098
Au1 -0.00108 -0.00067 0.00088
Au2 -0.02116 -0.03483 -0.00044
Au3 -0.00053 0.00013 -0.00011
Au4 -0.00019 0.00058 -0.00077
Au5 -0.01818 -0.02826 -0.00105
Au6 0.02678 -0.01775 0.02057
Au7 -0.00024 0.00030 -0.00038
Au8 0.00079 -0.00003 0.00033

Re7 moved by 0.00395 0.00634 -0.01301; energy -668469.838452
Re1 -0.00167 -0.00454 -0.01523
Re2 -0.00058 0.00420 -0.00258
Re3 -0.00176 -0.00155 -0.00245
Re4 -0.01001 -0.01129 -0.02280
Re5 0.01017 0.01893 -0.03591
Re6 0.00271 0.00053 -0.00516
Re7 -0.06558 -0.15950 0.21635
Re8 0.00885 -0.00089 -0.00884
Re9 0.03145 0.00071 -0.01517
Re10 0.00191 0.00158 -0.00255
Re11 0.00026 0.00185 -0.00009
Re12 0.00030 -0.00293 0.00403
Re13 -0.00015 0.00014 -0.00198
Re14 0.00169 -0.00130 -0.00172
Re15 0.00303 -0.00127 -0.00218
Re16 -0.00306 -0.00029 0.00320
Re17 0.00296 -0.00265 0.00184
Re18 -0.00043 0.00189 -0.00023
Re19 -0.00258 0.00141 -0.00236
Re20 -0.00003 0.00194 -0.00020
Re21 0.00174 0.00077 0.00061
Re22 0.00291 -0.00237 -0.00060
Re23 0.00102 0.00109 -0.00031
Re24 0.00593 -0.00181 -0.00007
Re25 0.00947 0.01264 -0.02904
Re26 -0.00133 0.00016 -0.00222
Re27 -0.00183 0.00256 -0.00161
Re28 0.00164 0.00218 -0.00225
Re29 0.00121 0.00025 -0.00037
Re30 0.00199 0.00006 0.00007
Re31 0.00211 0.00281 -0.00088
Re32 0.00079 0.00158 0.00040
Re33 0.00046 0.00231 -0.00091
Re34 -0.00050 0.00268 -0.00066
Re35 0.00138 0.00369 -0.00402
Re36 -0.00322 0.00489 0.00047
Re37 0.00139 0.00090 -0.00131
Re38 0.00237 0.00146 -0.00232
Re39 0.00050 -0.00197 -0.00094
Re40 -0.00022 -0.00283 0.00115
Re41 -0.00704 0.00307 -0.00004
Re42 0.00015 0.00124 -0.00625
Re43 0.00118 -0.00191 -0.00234
Re44 -0.00497 0.00873 -0.00817
Re45 -0.01486 0.03394 -0.01469
Re46 -0.00206 0.00295 0.00145
Re47 -0.00183 -0.00051 0.00050
Re48 -0.00216 -0.00141 0.00414
Co1 -0.00070 -0.00147 -0.00273
Co2 -0.00006 -0.00008 -0.00079
Co3 -0.00090 0.00062 0.00174
Co4 0.01697 -0.00504 -0.01336
Co5 -0.00027 0.00002 -0.00004
Co6 -0.00088 -0.00105 -0.00108
Co7 -0.00056 -0.00067 0.00042
Co8 0.00105 0.00115 -0.00034
Au1 -0.00029 0.00109 -0.00050
Au2 0.02153 0.03665 0.00016
Au3 0.00005 -0.00068 0.00000
Au4 -0.00027 -0.00047 0.00074
Au5 0.01795 0.02700 0.00142
Au6 -0.02762 0.01810 -0.02121
Au7 0.00084 0.00013 0.00004
Au8 -0.00056 0.00056 -0.00025

Re8 moved by 0.01500 0.00000 0.00000; energy -668469.838237
Re1 0.00258 -0.00079 0.00230
Re2 0.00152 0.00741 -0.00647
Re3 -0.00058 -0.00016 0.00052
Re4 0.00604 0.01095 0.01563
Re5 -0.00322 0.00150 0.00161
Re6 0.00810 0.00226 -0.01373
Re7 -0.00375 0.00232 -0.01078
Re8 -0.30181 -0.04075 -0.00849
Re9 0.01886 0.02468 0.00197
Re10 0.00293 -0.00101 -0.00277
Re11 0.00053 -0.00134 -0.00030
Re12 0.00051 0.00234 0.00024
Re13 0.00040 0.00012 -0.00123
Re14 -0.00079 0.00218 -0.00166
Re15 -0.00178 0.00140 0.00171
Re16 0.01952 -0.01498 -0.03085
Re17 0.00269 0.00438 -0.00209
Re18 0.01303 -0.00293 -0.00022
Re19 0.06691 0.00951 0.03269
Re20 0.01462 -0.00769 -0.00084
Re21 0.01717 -0.00638 -0.00629
Re22 0.00286 -0.00079 0.00043
Re23 0.00076 -0.00114 -0.00085
Re24 -0.00081 0.00109 -0.00150
Re25 0.00359 -0.00119 -0.00067
Re26 0.00208 0.00262 0.00133
Re27 -0.00137 0.00081 0.00087
Re28 -0.00268 0.00258 0.00069
Re29 -0.00599 0.00614 0.00523
Re30 0.00829 -0.00202 0.00131
Re31 -0.00118 0.00543 0.00071
Re32 0.01391 0.01282 -0.00123
Re33 0.01267 -0.00444 -0.00146
Re34 0.00035 -0.00146 -0.00004
Re35 -0.00005 -0.00450 -0.00490
Re36 0.00442 0.00078 0.00161
Re37 0.00308 -0.00057 -0.00356
Re38 -0.00105 -0.00088 0.00014
Re39 -0.00176 -0.00013 0.00097
Re40 -0.00472 0.00646 0.00014
Re41 -0.01378 0.00608 -0.00007
Re42 0.01065 -0.01621 -0.00088
Re43 -0.00472 0.00555 0.00009
Re44 0.01541 -0.00945 0.00049
Re45 0.00960 -0.01166 0.00367
Re46 0.00249 0.00164 0.00213
Re47 0.00098 -0.00485 0.00470
Re48 -0.00133 0.00186 0.00201
Co1 0.00076 -0.00042 0.00093
Co2 -0.00074 -0.00250 0.00134
Co3 0.00404 -0.00435 0.00430
Co4 0.00075 0.00163 -0.00131
Co5 -0.00005 -0.00019 -0.00009
Co6 0.00109 0.00066 -0.00120
Co7 0.00023 -0.00089 -0.00035
Co8 0.00034 0.00177 -0.00045
Au1 0.00451 0.01016 0.02259
Au2 0.06492 0.00262 -0.02112
Au3 -0.00018 0.00014 -0.00036
Au4 0.00088 -0.00029 -0.00096
Au5 0.00037 -0.00051 -0.00094
Au6 0.00436 0.00685 0.01301
Au7 0.00138 -0.00003 0.00050
Au8 0.00218 -0.00226 0.00179

Re8 moved by -0.01500 0.00000 0.00000; energy -668469.838288
Re1 -0.00275 0.00066 -0.00189
Re2 -0.00286 -0.00559 0.00650
Re3 0.00159 -0.00004 -0.00004
Re4 -0.00674 -0.01099 -0.01596
Re5 0.00201 -0.00125 -0.00047
Re6 -0.00804 -0.00217 0.01325
Re7 0.00478 -0.00167 0.01063
Re8 0.30266 0.04077 0.01089
Re9 -0.01989 -0.02572 -0.00162
Re10 -0.00246 0.00006 0.00330
Re11 -0.00162 0.00221 -0.00057
Re12 0.00150 -0.00374 0.00021
Re13 -0.00054 0.00030 0.00055
Re14 0.00045 -0.00179 0.00031
Re15 0.00210 -0.00125 -0.00086
Re16 -0.01945 0.01552 0.03287
Re17 -0.00279 -0.00410 0.00249
Re18 -0.01404 0.00224 0.00017
Re19 -0.07160 -0.01082 -0.03540
Re20 -0.01628 0.00850 0.00071
Re21 -0.01873 0.00777 0.00674
Re22 -0.00131 -0.00032 -0.00060
Re23 -0.00223 0.00199 0.00070
Re24 0.00177 -0.00168 0.00083
Re25 -0.00236 0.00009 -0.00010
Re26 -0.00033 -0.00282 -0.00197
Re27 -0.00015 0.00031 -0.00028
Re28 0.00341 -0.00234 -0.00053
Re29 0.00710 -0.00659 -0.00535
Re30 -0.00789 0.00171 -0.00054
Re31 0.00226 -0.00710 -0.00038
Re32 -0.01387 -0.01217 0.00103
Re33 -0.01097 0.00429 0.00039
Re34 -0.00145 0.00247 0.00045
Re35 0.00069 0.00284 0.00518
Re36 -0.00407 0.00095 -0.00195
Re37 -0.00067 0.00057 0.00437
Re38 0.00067 0.00140 -0.00048
Re39 0.00137 0.00058 -0.00039
Re40 0.00248 -0.00592 -0.00180
Re41 0.01164 -0.00567 0.00139
Re42 -0.00957 0.01488 0.00040
Re43 0.00459 -0.00517 -0.00004
Re44 -0.01422 0.00808 -0.00058
Re45 -0.00813 0.01085 -0.00425
Re46 -0.00412 -0.00035 -0.00127
Re47 -0.00041 0.00296 -0.00500
Re48 0.00083 -0.00183 -0.00096
Co1 -0.00097 0.00032 -0.00115
Co2 0.00089 0.00308 -0.00163
Co3 -0.00453 0.00447 -0.00409
Co4 -0.00049 -0.00102 0.00074
Co5 -0.00079 0.00008 0.00025
Co6 -0.00105 -0.00087 0.00077
Co7 -0.00041 -0.00018 0.00071
Co8 0.00039 -0.00123 0.00103
Au1 -0.00606 -0.00971 -0.02197
Au2 -0.06070 -0.00198 0.01864
Au3 -0.00030 -0.00064 0.00021
Au4 -0.00140 0.00044 0.00096
Au5 -0.00007 0.00013 0.00148
Au6 -0.00407 -0.00704 -0.01335
Au7 -0.00085 0.00040 -0.00089
Au8 -0.00199 0.00284 -0.00176

Re8 moved by -0.00662 0.01346 0.00000; energy -668469.838848
Re1 -0.00092 0.00079 -0.00072
Re2 0.00491 0.00548 -0.00565
Re3 0.00145 -0.00034 0.00071
Re4 -0.00926 0.00418 -0.01645
Re5 0.00205 0.00179 -0.00186
Re6 -0.00403 0.00611 -0.01185
Re7 -0.00255 0.02630 0.01700
Re8 0.09708 -0.20243 -0.03544
Re9 0.01061 0.02510 0.00349
Re10 -0.00041 0.00047 0.00226
Re11 -0.00215 0.00201 -0.00031
Re12 0.00351 -0.00032 -0.00033
Re13 -0.00081 0.00225 0.00204
Re14 -0.00011 -0.00106 0.00035
Re15 0.00085 -0.00216 -0.00006
Re16 -0.00765 0.01693 0.03443
Re17 0.00454 -0.00133 0.00115
Re18 -0.01864 0.00197 -0.00124
Re19 -0.01840 -0.00725 -0.01904
Re20 -0.01358 0.01209 -0.00136
Re21 -0.01326 0.00434 0.00420
Re22 -0.00227 0.00206 -0.00183
Re23 -0.00238 0.00102 0.00044
Re24 0.00266 -0.00056 0.00079
Re25 -0.00095 0.00000 -0.00321
Re26 0.00286 0.00268 0.00073
Re27 -0.00128 -0.00103 0.00078
Re28 0.00755 -0.00006 0.00142
Re29 0.01070 -0.00824 -0.00106
Re30 -0.00631 0.00571 0.00092
Re31 0.00622 -0.00515 0.00015
Re32 0.00471 0.01792 -0.00137
Re33 -0.00471 0.01193 -0.00134
Re34 -0.00203 0.00410 0.00200
Re35 -0.00301 -0.00027 0.00518
Re36 -0.00057 0.00401 -0.00088
Re37 -0.00081 0.00244 0.00035
Re38 0.00173 0.00017 -0.00097
Re39 0.00170 -0.00079 0.00029
Re40 0.00301 -0.00156 -0.00083
Re41 0.00837 -0.00172 0.00511
Re42 -0.00807 0.01079 -0.00014
Re43 0.00393 -0.00031 0.00043
Re44 -0.01051 0.00849 -0.00087
Re45 -0.01422 0.01201 -0.00468
Re46 -0.00197 0.00043 0.00015
Re47 -0.00210 -0.00255 -0.00385
Re48 -0.00066 -0.00101 -0.00220
Co1 -0.00024 0.00099 -0.00078
Co2 0.00113 0.00250 -0.00152
Co3 -0.01121 0.02815 -0.00655
Co4 -0.00240 -0.00113 0.00103
Co5 -0.00062 -0.00035 -0.00026
Co6 -0.00006 0.00032 -0.00031
Co7 -0.00057 -0.00039 0.00027
Co8 -0.00070 -0.00121 0.00159
Au1 0.00575 0.00727 0.02051
Au2 -0.02045 -0.00329 0.00694
Au3 0.00002 0.00034 -0.00024
Au4 -0.00066 0.00093 0.00019
Au5 0.00016 0.00120 0.00006
Au6 0.00506 0.00718 0.01476
Au7 0.00080 0.00109 -0.00138
Au8 -0.00082 0.00094 -0.00119

Re8 moved by 0.00662 -0.01346 0.00000; energy -668469.838838
Re1 0.00073 -0.00081 0.00103
Re2 -0.00617 -0.00373 0.00576
Re3 -0.00043 0.00013 -0.00021
Re4 0.00854 -0.00426 0.01613
Re5 -0.00316 -0.00194 0.00313
Re6 0.00395 -0.00611 0.01156
Re7 0.00464 -0.02800 -0.01800
Re8 -0.09622 0.20314 0.03655
Re9 -0.01225 -0.02578 -0.00320
Re10 0.00069 -0.00145 -0.00169
Re11 0.00102 -0.00114 -0.00055
Re12 -0.00151 -0.00107 0.00079
Re13 0.00059 -0.00181 -0.00258
Re14 -0.00015 0.00145 -0.00167
Re15 -0.00052 0.00229 0.00090
Re16 0.00749 -0.01658 -0.03255
Re17 -0.00409 0.00173 -0.00104
Re18 0.01747 -0.00255 0.00125
Re19 0.01765 0.00589 0.01804
Re20 0.01197 -0.01114 0.00113
Re21 0.01191 -0.00302 -0.00400
Re22 0.00379 -0.00310 0.00164
Re23 0.00085 -0.00013 -0.00059
Re24 -0.00170 -0.00003 -0.00148
Re25 0.00213 -0.00105 0.00256
Re26 -0.00111 -0.00288 -0.00138
Re27 -0.00023 0.00210 -0.00019
Re28 -0.00682 0.00015 -0.00121
Re29 -0.00953 0.00780 0.00092
Re30 0.00669 -0.00601 -0.00010
Re31 -0.00533 0.00328 0.00023
Re32 -0.00477 -0.01732 0.00116
Re33 0.00636 -0.01178 0.00015
Re34 0.00094 -0.00322 -0.00170
Re35 0.00373 -0.00126 -0.00494
Re36 0.00085 -0.00210 0.00027
Re37 0.00316 -0.00243 0.00043
Re38 -0.00213 0.00025 0.00064
Re39 -0.00206 0.00127 0.00027
Re40 -0.00508 0.00211 -0.00091
Re41 -0.01058 0.00220 -0.00373
Re42 0.00906 -0.01204 -0.00034
Re43 -0.00399 0.00086 -0.00039
Re44 0.01157 -0.00979 0.00079
Re45 0.01574 -0.01291 0.00426
Re46 0.00042 0.00088 0.00075
Re47 0.00262 0.00059 0.00353
Re48 0.00006 0.00108 0.00322
Co1 -0.00004 -0.00114 0.00060
Co2 -0.00093 -0.00197 0.00123
Co3 0.01027 -0.02664 0.00630
Co4 0.00274 0.00179 -0.00166
Co5 -0.00020 0.00023 0.00042
Co6 0.00011 -0.00052 -0.00012
Co7 0.00043 -0.00069 0.00011
Co8 0.00149 0.00178 -0.00100
Au1 -0.00704 -0.00705 -0.01999
Au2 0.02064 0.00409 -0.00806
Au3 -0.00046 -0.00086 0.00009
Au4 0.00014 -0.00076 -0.00026
Au5 0.00015 -0.00167 0.00041
Au6 -0.00503 -0.00722 -0.01510
Au7 -0.00016 -0.00064 0.00106
Au8 0.00109 -0.00046 0.00135

Re8 moved by -0.00395 -0.00634 0.01301; energy -668469.838414
Re1 0.00164 -0.00040 0.00151
Re2 -0.01064 -0.01667 0.02842
Re3 0.00066 -0.00027 0.00437
Re4 0.01572 -0.01604 0.01680
Re5 0.00022 -0.00246 0.00426
Re6 -0.01195 -0.01613 0.04312
Re7 0.00410 -0.00831 0.00881
Re8 0.08854 0.07661 -0.25906
Re9 -0.01691 -0.02598 -0.00458
Re10 -0.00177 -0.00123 0.00254
Re11 -0.00011 0.00034 0.00013
Re12 0.00133 -0.00079 0.00196
Re13 -0.00149 0.00132 0.00110
Re14 0.00069 -0.00132 0.00043
Re15 0.00162 -0.00086 -0.00106
Re16 -0.02694 0.01362 0.02766
Re17 -0.00534 -0.00220 0.00364
Re18 -0.00509 0.00187 -0.00123
Re19 -0.00728 0.00075 0.00712
Re20 -0.00289 -0.00265 0.00041
Re21 0.00200 -0.00044 -0.00045
Re22 0.00145 -0.00328 0.00212
Re23 -0.00071 0.00134 0.00041
Re24 -0.00046 -0.00024 -0.00035
Re25 -0.00146 0.00011 0.00424
Re26 0.00057 -0.00067 0.00504
Re27 -0.00047 0.00099 0.00490
Re28 -0.00245 -0.00207 -0.00061
Re29 0.00478 0.00064 -0.00297
Re30 0.00019 0.00057 0.00057
Re31 -0.00256 0.00003 -0.00010
Re32 -0.00763 -0.01285 0.00383
Re33 -0.00191 -0.00199 0.00373
Re34 -0.00189 0.00211 0.00193
Re35 -0.00252 0.00388 0.00238
Re36 -0.00222 -0.00058 0.00214
Re37 0.00084 -0.00192 0.00421
Re38 -0.00164 0.00077 0.00101
Re39 -0.00065 0.00020 -0.00019
Re40 -0.00092 -0.00313 -0.00094
Re41 -0.00146 0.00360 -0.00148
Re42 0.00379 -0.00111 -0.00184
Re43 0.00162 -0.00246 -0.00041
Re44 -0.00306 0.00015 0.00135
Re45 0.00026 0.00094 -0.00320
Re46 0.00054 0.00074 0.00220
Re47 0.00602 -0.00200 0.00143
Re48 0.00088 0.00024 0.00078
Co1 -0.00072 -0.00127 -0.00037
Co2 -0.00076 0.00270 -0.00184
Co3 0.00813 -0.01749 0.01061
Co4 0.00094 0.00020 0.00044
Co5 -0.00053 0.00030 -0.00040
Co6 -0.00117 -0.00152 0.00036
Co7 0.00019 -0.00024 0.00019
Co8 0.00200 0.00053 -0.00137
Au1 0.00891 0.01568 0.02981
Au2 -0.04034 0.00082 0.01107
Au3 -0.00056 -0.00111 0.00054
Au4 -0.00165 0.00001 0.00101
Au5 0.00002 -0.00080 0.00092
Au6 0.01126 0.01878 0.03241
Au7 -0.00042 -0.00025 0.00017
Au8 -0.00033 0.00090 0.00035

Re8 moved by 0.00395 0.00634 -0.01301; energy -668469.838446
Re1 -0.00173 0.00025 -0.00117
Re2 0.00936 0.01870 -0.02885
Re3 0.00032 0.00000 -0.00349
Re4 -0.01663 0.01604 -0.01779
Re5 -0.00122 0.00231 -0.00299
Re6 0.01060 0.01381 -0.03871
Re7 -0.00320 0.00930 -0.00860
Re8 -0.08830 -0.07514 0.25711
Re9 0.01538 0.02514 0.00449
Re10 0.00222 0.00033 -0.00204
Re11 -0.00099 0.00053 -0.00099
Re12 0.00081 -0.00038 -0.00152
Re13 0.00117 -0.00078 -0.00173
Re14 -0.00105 0.00168 -0.00174
Re15 -0.00134 0.00104 0.00193
Re16 0.02739 -0.01372 -0.02676
Re17 0.00543 0.00259 -0.00339
Re18 0.00399 -0.00242 0.00128
Re19 0.00803 -0.00218 -0.00760
Re20 0.00164 0.00338 -0.00063
Re21 -0.00349 0.00187 0.00067
Re22 0.00011 0.00231 -0.00236
Re23 -0.00080 -0.00042 -0.00059
Re24 0.00141 -0.00034 -0.00038
Re25 0.00272 -0.00112 -0.00501
Re26 0.00119 0.00046 -0.00560
Re27 -0.00112 0.00000 -0.00475
Re28 0.00313 0.00219 0.00072
Re29 -0.00347 -0.00115 0.00281
Re30 0.00007 -0.00088 0.00033
Re31 0.00356 -0.00179 0.00048
Re32 0.00765 0.01356 -0.00385
Re33 0.00325 0.00186 -0.00480
Re34 0.00082 -0.00116 -0.00154
Re35 0.00336 -0.00562 -0.00206
Re36 0.00285 0.00337 -0.00438
Re37 0.00155 0.00196 -0.00347
Re38 0.00128 -0.00039 -0.00130
Re39 0.00033 0.00025 0.00076
Re40 -0.00112 0.00357 -0.00081
Re41 -0.00061 -0.00323 0.00279
Re42 -0.00285 0.00006 0.00140
Re43 -0.00165 0.00289 0.00049
Re44 0.00377 -0.00123 -0.00151
Re45 0.00111 -0.00164 0.00257
Re46 -0.00215 0.00060 -0.00128
Re47 -0.00574 0.00014 -0.00167
Re48 -0.00129 -0.00023 0.00021
Co1 0.00058 0.00115 0.00027
Co2 0.00092 -0.00204 0.00156
Co3 -0.00866 0.01791 -0.01049
Co4 -0.00076 0.00044 -0.00098
Co5 -0.00035 -0.00042 0.00057
Co6 0.00112 0.00114 -0.00082
Co7 -0.00033 -0.00084 0.00017
Co8 -0.00119 -0.00001 0.00198
Au1 -0.00989 -0.01469 -0.02863
Au2 0.04126 -0.00053 -0.01204
Au3 0.00014 0.00067 -0.00071
Au4 0.00112 0.00019 -0.00088
Au5 0.00028 0.00036 -0.00039
Au6 -0.01166 -0.01989 -0.03361
Au7 0.00103 0.00064 -0.00050
Au8 0.00063 -0.00044 -0.00020

Re9 moved by 0.01500 0.00000 0.00000; energy -668469.838390
Re1 0.00096 -0.00055 0.00301
Re2 -0.00170 0.00100 0.00090
Re3 0.00228 0.00575 0.00729
Re4 0.00414 0.00208 0.00255
Re5 0.02108 -0.01536 0.02729
Re6 0.00567 0.00953 0.02162
Re7 0.03757 0.00957 -0.02312
Re8 0.01950 0.02263 -0.00118
Re9 -0.27821 -0.00644 -0.00873
Re10 0.00227 -0.00146 0.00051
Re11 0.00070 0.00026 -0.00152
Re12 0.00467 -0.00077 -0.00404
Re13 0.00228 -0.00054 0.00021
Re14 -0.00271 0.00009 0.00019
Re15 -0.00020 -0.00011 -0.00039
Re16 -0.00101 0.00112 -0.00070
Re17 0.01977 -0.00124 -0.02700
Re18 0.00920 -0.01671 -0.00007
Re19 -0.00237 -0.00555 0.01604
Re20 0.00796 -0.01109 -0.00514
Re21 0.01343 -0.00763 -0.00143
Re22 0.00207 -0.00162 -0.00004
Re23 0.00242 -0.00014 0.00221
Re24 -0.00105 0.00071 0.00107
Re25 0.00166 -0.00123 0.00239
Re26 -0.00004 -0.00097 -0.00092
Re27 0.00101 0.00352 -0.00069
Re28 -0.01186 0.00436 0.00205
Re29 -0.00277 0.00648 -0.00121
Re30 0.00824 -0.00403 -0.00145
Re31 -0.00569 0.00276 0.00081
Re32 0.01347 -0.00123 0.00387
Re33 0.01371 0.01280 -0.00052
Re34 0.00167 -0.00276 -0.00454
Re35 0.00349 0.00014 -0.00205
Re36 -0.00051 0.00319 -0.00063
Re37 0.00333 0.00046 -0.00279
Re38 -0.00196 0.00156 -0.00156
Re39 -0.00079 0.00183 0.00154
Re40 -0.00760 0.00974 -0.00756
Re41 -0.00477 0.00321 0.00003
Re42 0.01430 -0.00272 0.00044
Re43 -0.00254 0.00563 -0.00102
Re44 0.01874 -0.00675 0.00745
Re45 0.01385 -0.00635 0.00109
Re46 -0.00111 -0.00362 0.00551
Re47 0.00136 -0.00136 -0.00022
Re48 -0.00142 0.00171 -0.00202
Co1 0.00071 -0.00028 0.00047
Co2 -0.00054 -0.00234 -0.00156
Co3 0.00020 -0.00003 0.00080
Co4 0.00055 -0.00297 -0.00182
Co5 -0.00012 -0.00060 0.00051
Co6 0.00438 0.00568 -0.00979
Co7 0.00031 -0.00072 -0.00004
Co8 0.00150 0.00190 0.00139
Au1 0.00044 0.00117 0.00132
Au2 0.00075 0.00038 -0.00076
Au3 -0.00032 -0.00034 -0.00040
Au4 0.00044 -0.00005 -0.00069
Au5 0.00548 -0.01972 -0.00729
Au6 0.00273 0.00590 -0.01101
Au7 0.06012 0.00210 0.02022
Au8 0.00083 0.00001 0.00106

Re9 moved by -0.01500 0.00000 0.00000; energy -668469.838489
Re1 -0.00116 0.00047 -0.00266
Re2 0.00037 0.00077 -0.00084
Re3 -0.00129 -0.00611 -0.00679
Re4 -0.00553 -0.00140 -0.00385
Re5 -0.02081 0.01427 -0.02464
Re6 -0.00579 -0.00908 -0.02189
Re7 -0.03322 -0.00842 0.02177
Re8 -0.01924 -0.02187 0.00257
Re9 0.27922 0.00610 0.00989
Re10 -0.00194 0.00053 0.00007
Re11 -0.00178 0.00067 0.00064
Re12 -0.00277 -0.00066 0.00456
Re13 -0.00251 0.00105 -0.00090
Re14 0.00240 0.00030 -0.00157
Re15 0.00055 0.00022 0.00126
Re16 0.00262 -0.00206 0.00085
Re17 -0.02110 0.00263 0.02859
Re18 -0.01031 0.01634 0.00004
Re19 0.00267 0.00524 -0.01683
Re20 -0.00928 0.01170 0.00488
Re21 -0.01529 0.00925 0.00171
Re22 -0.00056 0.00052 -0.00013
Re23 -0.00405 0.00105 -0.00239
Re24 0.00185 -0.00128 -0.00177
Re25 -0.00058 0.00015 -0.00307
Re26 0.00181 0.00071 0.00034
Re27 -0.00259 -0.00247 0.00110
Re28 0.01261 -0.00418 -0.00178
Re29 0.00400 -0.00696 0.00101
Re30 -0.00803 0.00355 0.00230
Re31 0.00677 -0.00452 -0.00042
Re32 -0.01388 0.00138 -0.00438
Re33 -0.01277 -0.01344 -0.00051
Re34 -0.00275 0.00373 0.00495
Re35 -0.00273 -0.00164 0.00224
Re36 0.00060 -0.00145 0.00026
Re37 -0.00098 -0.00045 0.00372
Re38 0.00160 -0.00108 0.00118
Re39 0.00048 -0.00134 -0.00100
Re40 0.00533 -0.00919 0.00601
Re41 0.00273 -0.00298 0.00124
Re42 -0.01316 0.00171 -0.00085
Re43 0.00235 -0.00535 0.00106
Re44 -0.01777 0.00557 -0.00740
Re45 -0.01226 0.00537 -0.00171
Re46 -0.00040 0.00502 -0.00465
Re47 -0.00080 -0.00054 -0.00008
Re48 0.00103 -0.00181 0.00313
Co1 -0.00099 0.00014 -0.00068
Co2 0.00061 0.00296 0.00129
Co3 -0.00039 -0.00012 -0.00059
Co4 -0.00028 0.00351 0.00118
Co5 -0.00067 0.00052 -0.00035
Co6 -0.00426 -0.00587 0.00940
Co7 -0.00045 -0.00032 0.00042
Co8 -0.00069 -0.00145 -0.00078
Au1 -0.00180 -0.00075 -0.00090
Au2 -0.00106 0.00018 -0.00020
Au3 -0.00017 -0.00023 0.00025
Au4 -0.00095 0.00017 0.00066
Au5 -0.00524 0.01859 0.00753
Au6 -0.00268 -0.00601 0.01071
Au7 -0.06398 -0.00180 -0.02230
Au8 -0.00062 0.00050 -0.00093

Re9 moved by -0.00662 0.01346 0.00000; energy -668469.838420
Re1 -0.00162 0.00202 0.00088
Re2 -0.00043 0.00003 0.00074
Re3 0.00458 0.00424 0.00778
Re4 0.00040 -0.00045 -0.00158
Re5 -0.00692 0.01609 -0.02349
Re6 0.00521 0.00858 0.01965
Re7 0.00132 -0.00328 0.01442
Re8 0.01454 0.02702 -0.00023
Re9 0.11648 -0.26178 -0.00731
Re10 -0.00169 -0.00012 -0.00002
Re11 -0.00191 0.00242 0.00170
Re12 -0.00069 0.00280 -0.00321
Re13 -0.00102 0.00247 0.00394
Re14 0.00216 -0.00108 -0.00203
Re15 0.00204 0.00082 0.00169
Re16 0.00098 0.00615 0.00077
Re17 -0.02477 0.01356 0.02976
Re18 -0.00910 0.01133 0.00114
Re19 -0.01457 0.04412 -0.02616
Re20 -0.01273 0.01338 0.00603
Re21 -0.01144 0.01089 0.00145
Re22 -0.00150 0.00046 0.00031
Re23 -0.00223 0.00142 -0.00075
Re24 0.00196 -0.00161 -0.00218
Re25 -0.00077 0.00168 -0.00324
Re26 0.00123 -0.00026 -0.00170
Re27 0.00118 0.00378 -0.00136
Re28 0.00971 -0.00208 -0.00673
Re29 0.00510 -0.00322 -0.00071
Re30 -0.00673 0.00516 -0.00105
Re31 0.00638 -0.00004 0.00009
Re32 -0.00734 0.01040 0.00311
Re33 0.00495 0.01703 -0.00148
Re34 -0.00404 -0.00155 0.00438
Re35 -0.00130 -0.00069 0.00082
Re36 0.00301 0.00208 -0.00029
Re37 0.00007 0.00007 0.00323
Re38 0.00058 -0.00203 0.00046
Re39 -0.00031 -0.00045 -0.00065
Re40 0.00896 -0.00961 0.00153
Re41 0.00696 -0.00084 -0.00056
Re42 -0.01871 0.00076 -0.00059
Re43 0.00556 -0.00353 0.00115
Re44 -0.01436 0.00252 -0.00570
Re45 -0.01316 0.00931 -0.00169
Re46 -0.00421 0.00090 -0.00561
Re47 -0.00045 0.00148 -0.00167
Re48 0.00134 -0.00092 0.00231
Co1 -0.00093 0.00086 -0.00113
Co2 0.00134 0.00134 0.00075
Co3 -0.00015 0.00014 -0.00031
Co4 0.00039 0.00158 0.00056
Co5 -0.00048 0.00012 0.00006
Co6 0.00403 0.00679 -0.01137
Co7 -0.00087 -0.00035 0.00105
Co8 -0.00239 -0.00182 -0.00128
Au1 -0.00021 0.00186 0.00146
Au2 -0.00037 0.00065 0.00040
Au3 0.00013 -0.00042 -0.00020
Au4 -0.00078 0.00068 0.00105
Au5 -0.02552 0.05660 0.02176
Au6 0.00356 0.00498 -0.01087
Au7 -0.01895 -0.00282 -0.00854
Au8 -0.00148 0.00039 -0.00074

Re9 moved by 0.00662 -0.01346 0.00000; energy -668469.838340
Re1 0.00150 -0.00213 -0.00063
Re2 -0.00091 0.00178 -0.00069
Re3 -0.00367 -0.00456 -0.00734
Re4 -0.00225 0.00102 0.00019
Re5 0.00725 -0.01694 0.02606
Re6 -0.00510 -0.00831 -0.02004
Re7 0.00017 0.00446 -0.01470
Re8 -0.01360 -0.02647 0.00162
Re9 -0.11800 0.26249 0.00877
Re10 0.00204 -0.00084 0.00059
Re11 0.00086 -0.00164 -0.00261
Re12 0.00275 -0.00428 0.00377
Re13 0.00082 -0.00204 -0.00454
Re14 -0.00249 0.00148 0.00067
Re15 -0.00171 -0.00064 -0.00085
Re16 0.00048 -0.00656 -0.00037
Re17 0.02330 -0.01226 -0.02801
Re18 0.00817 -0.01179 -0.00113
Re19 0.01358 -0.04162 0.02403
Re20 0.01131 -0.01263 -0.00609
Re21 0.00969 -0.00933 -0.00119
Re22 0.00309 -0.00160 -0.00051
Re23 0.00073 -0.00047 0.00059
Re24 -0.00116 0.00105 0.00148
Re25 0.00200 -0.00276 0.00269
Re26 0.00049 0.00002 0.00114
Re27 -0.00272 -0.00273 0.00178
Re28 -0.00896 0.00221 0.00704
Re29 -0.00402 0.00268 0.00043
Re30 0.00700 -0.00566 0.00185
Re31 -0.00547 -0.00197 0.00026
Re32 0.00708 -0.01026 -0.00357
Re33 -0.00394 -0.01768 0.00048
Re34 0.00306 0.00261 -0.00400
Re35 0.00196 -0.00087 -0.00053
Re36 -0.00289 -0.00034 -0.00012
Re37 0.00237 -0.00012 -0.00246
Re38 -0.00095 0.00254 -0.00084
Re39 -0.00009 0.00091 0.00122
Re40 -0.01110 0.01018 -0.00319
Re41 -0.00905 0.00121 0.00186
Re42 0.01994 -0.00186 0.00014
Re43 -0.00561 0.00400 -0.00104
Re44 0.01511 -0.00372 0.00561
Re45 0.01489 -0.01035 0.00111
Re46 0.00267 0.00040 0.00655
Re47 0.00099 -0.00333 0.00134
Re48 -0.00174 0.00083 -0.00122
Co1 0.00063 -0.00107 0.00089
Co2 -0.00128 -0.00069 -0.00104
Co3 0.00000 -0.00026 0.00050
Co4 -0.00015 -0.00092 -0.00111
Co5 -0.00035 -0.00019 0.00011
Co6 -0.00398 -0.00696 0.01098
Co7 0.00070 -0.00067 -0.00069
Co8 0.00317 0.00229 0.00189
Au1 -0.00113 -0.00144 -0.00104
Au2 -0.00001 -0.00015 -0.00130
Au3 -0.00064 -0.00014 0.00006
Au4 0.00028 -0.00056 -0.00105
Au5 0.02769 -0.06121 -0.02304
Au6 -0.00331 -0.00516 0.01053
Au7 0.01889 0.00295 0.00788
Au8 0.00163 0.00012 0.00079

Re9 moved by -0.00395 -0.00634 0.01301; energy -668469.838354
Re1 -0.00028 0.00030 0.00251
Re2 -0.00059 0.00062 0.00420
Re3 0.00466 0.00392 0.01580
Re4 -0.00172 -0.00151 -0.00035
Re5 0.02128 -0.01709 0.02380
Re6 0.00834 0.01992 0.03291
Re7 -0.01989 -0.00311 0.01716
Re8 -0.01392 -0.01885 -0.00017
Re9 0.06654 0.11313 -0.24767
Re10 0.00044 -0.00028 0.00091
Re11 -0.00039 0.00044 0.00059
Re12 -0.00159 -0.00595 -0.00365
Re13 -0.00020 0.00043 0.00066
Re14 0.00122 0.00025 -0.00201
Re15 0.00080 0.00006 0.00156
Re16 0.00127 -0.00245 0.00096
Re17 -0.02516 0.01345 0.02823
Re18 -0.00525 0.00688 -0.00266
Re19 0.01280 -0.02283 0.01753
Re20 0.00363 -0.00429 -0.00207
Re21 -0.00101 -0.00151 0.00176
Re22 0.00098 -0.00015 0.00011
Re23 -0.00048 0.00117 0.00167
Re24 0.00086 -0.00090 -0.00150
Re25 0.00112 -0.00296 0.00192
Re26 0.00088 0.00065 0.00429
Re27 -0.00412 -0.00406 0.00841
Re28 0.00377 -0.00536 0.00148
Re29 0.00023 0.00028 0.00078
Re30 -0.00098 -0.00045 0.00324
Re31 -0.00045 -0.00276 -0.00016
Re32 -0.00686 -0.00946 -0.00273
Re33 -0.00741 -0.01373 0.00292
Re34 -0.00505 0.00571 0.00230
Re35 -0.00296 -0.00063 0.00278
Re36 -0.00279 -0.00476 0.00105
Re37 -0.00064 -0.00075 0.00188
Re38 0.00053 0.00100 -0.00057
Re39 -0.00006 0.00045 0.00148
Re40 -0.00622 -0.00003 0.00130
Re41 -0.00084 -0.00026 0.00175
Re42 0.00776 -0.00176 -0.00147
Re43 -0.00083 -0.00162 -0.00023
Re44 -0.00646 0.00278 -0.00325
Re45 -0.00173 -0.00096 0.00117
Re46 0.00527 -0.00058 0.00245
Re47 0.00147 -0.00404 0.00200
Re48 -0.00043 -0.00054 0.00085
Co1 0.00072 0.00032 0.00112
Co2 0.00087 -0.00161 -0.00108
Co3 -0.00047 0.00014 -0.00032
Co4 -0.00021 0.00178 0.00105
Co5 -0.00043 0.00038 -0.00056
Co6 -0.00962 -0.01637 0.03241
Co7 0.00027 -0.00057 -0.00027
Co8 -0.00220 -0.00001 -0.00127
Au1 -0.00055 0.00020 -0.00027
Au2 -0.00047 0.00036 -0.00128
Au3 0.00018 0.00060 0.00047
Au4 -0.00054 0.00077 0.00082
Au5 0.00061 0.00086 -0.00151
Au6 -0.01510 -0.02541 0.04759
Au7 0.00113 0.00023 -0.00139
Au8 0.00027 0.00052 0.00058

Re9 moved by 0.00395 0.00634 -0.01301; energy -668469.838468
Re1 0.00010 -0.00045 -0.00217
Re2 -0.00077 0.00110 -0.00394
Re3 -0.00370 -0.00419 -0.01547
Re4 -0.00020 0.00207 -0.00106
Re5 -0.02155 0.01688 -0.02213
Re6 -0.00793 -0.01894 -0.03234
Re7 0.02153 0.00446 -0.01756
Re8 0.01450 0.01934 0.00142
Re9 -0.06946 -0.11641 0.25020
Re10 -0.00009 -0.00062 -0.00030
Re11 -0.00076 0.00040 -0.00146
Re12 0.00359 0.00454 0.00370
Re13 -0.00004 0.00003 -0.00131
Re14 -0.00155 0.00017 0.00066
Re15 -0.00048 0.00007 -0.00070
Re16 0.00043 0.00145 -0.00078
Re17 0.02480 -0.01239 -0.02750
Re18 0.00407 -0.00727 0.00267
Re19 -0.01234 0.02247 -0.01861
Re20 -0.00524 0.00519 0.00197
Re21 -0.00043 0.00277 -0.00146
Re22 0.00059 -0.00093 -0.00024
Re23 -0.00105 -0.00033 -0.00180
Re24 0.00004 0.00033 0.00079
Re25 0.00013 0.00177 -0.00239
Re26 0.00090 -0.00089 -0.00518
Re27 0.00255 0.00511 -0.00777
Re28 -0.00267 0.00528 -0.00135
Re29 0.00097 -0.00071 -0.00103
Re30 0.00113 -0.00003 -0.00211
Re31 0.00145 0.00103 0.00049
Re32 0.00635 0.00935 0.00214
Re33 0.00840 0.01317 -0.00384
Re34 0.00410 -0.00481 -0.00183
Re35 0.00378 -0.00094 -0.00261
Re36 0.00293 0.00662 -0.00150
Re37 0.00289 0.00075 -0.00096
Re38 -0.00087 -0.00050 0.00023
Re39 -0.00029 -0.00001 -0.00091
Re40 0.00380 0.00073 -0.00307
Re41 -0.00110 0.00056 -0.00050
Re42 -0.00668 0.00069 0.00106
Re43 0.00088 0.00206 0.00026
Re44 0.00750 -0.00411 0.00327
Re45 0.00294 0.00021 -0.00182
Re46 -0.00695 0.00199 -0.00150
Re47 -0.00096 0.00225 -0.00235
Re48 -0.00003 0.00053 0.00024
Co1 -0.00092 -0.00050 -0.00128
Co2 -0.00071 0.00220 0.00083
Co3 0.00027 -0.00016 0.00054
Co4 0.00049 -0.00118 -0.00166
Co5 -0.00041 -0.00044 0.00070
Co6 0.00922 0.01537 -0.03112
Co7 -0.00041 -0.00050 0.00061
Co8 0.00291 0.00049 0.00187
Au1 -0.00081 0.00020 0.00071
Au2 0.00017 0.00020 0.00034
Au3 -0.00065 -0.00113 -0.00056
Au4 -0.00001 -0.00061 -0.00075
Au5 -0.00024 -0.00139 0.00192
Au6 0.01657 0.02741 -0.05216
Au7 -0.00059 0.00022 0.00096
Au8 -0.00007 -0.00002 -0.00051

Re10 moved by 0.01500 0.00000 0.00000; energy -668469.838251
Re1 0.00848 -0.00402 -0.00028
Re2 0.02728 -0.02029 0.03529
Re3 -0.01323 0.00440 0.00205
Re4 0.00008 0.00218 -0.00240
Re5 -0.00249 0.00082 0.00213
Re6 0.00161 -0.00131 0.00166
Re7 -0.00014 0.00342 -0.00056
Re8 0.00263 0.00045 -0.00044
Re9 0.00173 -0.00078 0.00056
Re10 -0.28981 0.00578 -0.01390
Re11 0.01432 -0.00311 0.00319
Re12 -0.00541 0.00290 0.00121
Re13 0.01070 -0.01775 -0.00115
Re14 -0.00480 0.00259 -0.00058
Re15 -0.00142 0.00161 -0.00023
Re16 0.00007 -0.00066 -0.00046
Re17 -0.00131 0.00182 -0.00169
Re18 0.00170 -0.00123 -0.00018
Re19 -0.00071 -0.00007 0.00083
Re20 0.00270 -0.00040 0.00261
Re21 -0.00108 -0.00338 0.00591
Re22 0.01563 -0.00522 0.00075
Re23 0.00760 -0.01299 -0.00543
Re24 -0.00226 -0.00448 0.01577
Re25 0.00596 0.00654 0.01638
Re26 -0.00183 0.00707 -0.00186
Re27 0.00227 0.00377 0.00294
Re28 0.00239 0.00615 0.00675
Re29 0.00002 -0.00082 -0.00113
Re30 0.00167 -0.00086 0.00288
Re31 0.00395 -0.00162 -0.00366
Re32 0.00089 0.00001 -0.00130
Re33 0.00263 -0.00347 -0.00537
Re34 0.01320 0.01352 0.00036
Re35 0.02072 0.01885 -0.00113
Re36 0.03659 0.01212 -0.02342
Re37 0.01599 -0.00330 0.00095
Re38 0.02035 0.00128 -0.02631
Re39 -0.00744 0.01005 -0.00513
Re40 -0.00228 0.00192 0.00030
Re41 -0.00367 -0.00036 0.00190
Re42 0.00362 -0.00065 -0.00381
Re43 -0.00159 0.00244 -0.00264
Re44 0.00159 -0.00167 0.00007
Re45 0.00271 -0.00121 -0.00011
Re46 0.01223 -0.00735 -0.00232
Re47 0.01740 -0.00842 0.00753
Re48 -0.00336 0.00462 -0.00062
Co1 0.00457 0.00614 -0.01005
Co2 0.00191 0.00004 -0.00093
Co3 0.00028 -0.00328 -0.00129
Co4 0.00065 0.00002 0.00066
Co5 0.00042 0.00044 0.00088
Co6 0.00126 -0.00080 -0.00005
Co7 0.00051 0.00085 0.00105
Co8 0.00060 0.00016 0.00010
Au1 -0.00054 0.00003 0.00022
Au2 0.00277 0.00582 -0.01100
Au3 0.00529 -0.01833 -0.00717
Au4 -0.00052 -0.00196 -0.00006
Au5 0.00005 -0.00008 -0.00006
Au6 0.00111 -0.00013 -0.00001
Au7 0.00071 -0.00020 0.00084
Au8 0.06506 0.00240 0.02096

Re10 moved by -0.01500 0.00000 0.00000; energy -668469.838464
Re1 -0.00852 0.00395 0.00060
Re2 -0.03059 0.02353 -0.03708
Re3 0.01409 -0.00464 -0.00154
Re4 -0.00192 -0.00156 0.00110
Re5 0.00125 -0.00059 -0.00091
Re6 -0.00159 0.00150 -0.00225
Re7 0.00080 -0.00223 0.00073
Re8 -0.00276 -0.00097 0.00184
Re9 -0.00249 0.00130 -0.00032
Re10 0.28951 -0.00634 0.01371
Re11 -0.01502 0.00427 -0.00379
Re12 0.00727 -0.00421 -0.00071
Re13 -0.01072 0.01790 0.00052
Re14 0.00450 -0.00207 -0.00076
Re15 0.00179 -0.00141 0.00113
Re16 0.00161 -0.00023 0.00067
Re17 0.00183 -0.00149 0.00187
Re18 -0.00269 0.00058 0.00023
Re19 0.00168 -0.00138 -0.00139
Re20 -0.00402 0.00114 -0.00275
Re21 -0.00057 0.00478 -0.00558
Re22 -0.01418 0.00430 -0.00098
Re23 -0.00911 0.01382 0.00531
Re24 0.00347 0.00296 -0.01620
Re25 -0.00470 -0.00789 -0.01743
Re26 0.00346 -0.00724 0.00122
Re27 -0.00424 -0.00278 -0.00254
Re28 -0.00165 -0.00590 -0.00651
Re29 0.00114 0.00035 0.00086
Re30 -0.00142 0.00052 -0.00207
Re31 -0.00286 -0.00011 0.00412
Re32 -0.00101 0.00050 0.00110
Re33 -0.00151 0.00287 0.00434
Re34 -0.01407 -0.01245 0.00003
Re35 -0.02038 -0.02176 0.00142
Re36 -0.04058 -0.01035 0.02464
Re37 -0.01371 0.00326 -0.00015
Re38 -0.01920 -0.00169 0.02444
Re39 0.00713 -0.00958 0.00554
Re40 0.00018 -0.00146 -0.00196
Re41 0.00168 0.00067 -0.00055
Re42 -0.00271 -0.00040 0.00322
Re43 0.00150 -0.00201 0.00273
Re44 -0.00086 0.00052 -0.00014
Re45 -0.00126 0.00041 -0.00055
Re46 -0.01340 0.00850 0.00324
Re47 -0.01697 0.00650 -0.00789
Re48 0.00301 -0.00453 0.00178
Co1 -0.00483 -0.00627 0.00975
Co2 -0.00180 0.00067 0.00075
Co3 -0.00048 0.00324 0.00159
Co4 -0.00039 0.00067 -0.00122
Co5 -0.00124 -0.00053 -0.00072
Co6 -0.00111 0.00061 -0.00042
Co7 -0.00070 -0.00185 -0.00064
Co8 0.00014 0.00033 0.00053
Au1 -0.00085 0.00035 0.00017
Au2 -0.00306 -0.00533 0.01024
Au3 -0.00572 0.01855 0.00737
Au4 0.00001 0.00215 0.00006
Au5 0.00025 -0.00030 0.00064
Au6 -0.00098 -0.00003 -0.00012
Au7 -0.00007 0.00061 -0.00120
Au8 -0.06038 -0.00175 -0.01913

Re10 moved by -0.00662 0.01346 0.00000; energy -668469.838387
Re1 -0.00733 0.00606 -0.00053
Re2 -0.01730 0.02574 -0.03511
Re3 0.01136 -0.00125 -0.00726
Re4 0.00146 0.00226 -0.00205
Re5 0.00064 -0.00075 0.00058
Re6 -0.00201 0.00225 -0.00309
Re7 0.00314 0.00139 0.00024
Re8 -0.00168 0.00017 0.00056
Re9 -0.00220 0.00065 -0.00020
Re10 0.13404 -0.26993 0.00216
Re11 -0.00867 0.01187 0.00281
Re12 0.00722 0.00078 -0.00006
Re13 -0.01004 0.01307 0.00174
Re14 0.00790 -0.00112 -0.00257
Re15 0.00187 0.00691 0.00430
Re16 0.00293 -0.00036 0.00059
Re17 0.00103 -0.00195 0.00081
Re18 -0.00123 0.00140 0.00364
Re19 0.00201 -0.00126 -0.00162
Re20 -0.00216 0.00144 -0.00129
Re21 -0.00425 0.00124 -0.00562
Re22 -0.01503 0.00803 -0.00043
Re23 -0.01349 0.01577 0.00581
Re24 -0.01298 0.04027 -0.02517
Re25 0.00378 0.00720 0.01665
Re26 0.00522 -0.00365 -0.00069
Re27 0.00158 -0.00054 0.00034
Re28 0.00497 0.00410 0.00673
Re29 0.00082 -0.00030 -0.00153
Re30 -0.00213 0.00165 0.00044
Re31 -0.00066 0.00290 -0.00226
Re32 -0.00175 0.00282 0.00219
Re33 -0.00309 -0.00183 0.00468
Re34 0.00311 0.01714 0.00023
Re35 0.01262 0.02564 -0.00046
Re36 -0.00375 -0.00421 0.01651
Re37 -0.01964 0.00244 0.00036
Re38 -0.02170 0.00984 0.02596
Re39 0.01122 -0.00961 0.00136
Re40 -0.00053 -0.00089 -0.00140
Re41 0.00138 -0.00063 -0.00075
Re42 -0.00147 0.00015 0.00211
Re43 0.00155 -0.00072 0.00188
Re44 -0.00055 0.00192 -0.00138
Re45 -0.00157 0.00071 -0.00002
Re46 -0.01122 0.01086 0.00273
Re47 -0.01322 0.00295 -0.00588
Re48 0.00639 -0.00379 0.00122
Co1 0.00272 0.00703 -0.01052
Co2 -0.00153 0.00075 0.00049
Co3 0.00035 0.00099 0.00075
Co4 -0.00030 0.00104 -0.00106
Co5 -0.00039 0.00148 0.00076
Co6 -0.00095 0.00098 -0.00110
Co7 -0.00194 -0.00241 -0.00087
Co8 -0.00028 0.00038 0.00109
Au1 -0.00065 -0.00016 0.00043
Au2 0.00353 0.00564 -0.01167
Au3 -0.02803 0.05842 0.02197
Au4 0.00050 0.00106 -0.00017
Au5 0.00062 -0.00014 0.00009
Au6 -0.00035 0.00043 0.00085
Au7 -0.00119 0.00055 -0.00130
Au8 -0.01869 -0.00288 -0.00698

Re10 moved by 0.00662 -0.01346 0.00000; energy -668469.838172
Re1 0.00724 -0.00609 0.00088
Re2 0.01387 -0.02290 0.03352
Re3 -0.01052 0.00114 0.00772
Re4 -0.00331 -0.00163 0.00073
Re5 -0.00185 0.00096 0.00062
Re6 0.00190 -0.00204 0.00238
Re7 -0.00254 -0.00021 -0.00001
Re8 0.00165 -0.00065 0.00076
Re9 0.00143 -0.00011 0.00045
Re10 -0.13223 0.26876 -0.00253
Re11 0.00781 -0.01060 -0.00347
Re12 -0.00522 -0.00187 0.00061
Re13 0.00989 -0.01282 -0.00242
Re14 -0.00810 0.00149 0.00121
Re15 -0.00146 -0.00717 -0.00363
Re16 -0.00124 -0.00062 -0.00036
Re17 -0.00050 0.00226 -0.00063
Re18 0.00022 -0.00198 -0.00367
Re19 -0.00104 -0.00018 0.00109
Re20 0.00073 -0.00074 0.00112
Re21 0.00263 0.00026 0.00590
Re22 0.01631 -0.00893 0.00018
Re23 0.01216 -0.01505 -0.00608
Re24 0.01556 -0.04474 0.02612
Re25 -0.00270 -0.00846 -0.01769
Re26 -0.00343 0.00352 0.00009
Re27 -0.00313 0.00170 0.00021
Re28 -0.00414 -0.00388 -0.00646
Re29 0.00039 -0.00021 0.00125
Re30 0.00230 -0.00197 0.00043
Re31 0.00158 -0.00456 0.00270
Re32 0.00160 -0.00216 -0.00236
Re33 0.00414 0.00116 -0.00566
Re34 -0.00407 -0.01613 0.00014
Re35 -0.01288 -0.02832 0.00073
Re36 0.00276 0.00602 -0.01647
Re37 0.02182 -0.00241 0.00047
Re38 0.02307 -0.01014 -0.02797
Re39 -0.01161 0.01007 -0.00086
Re40 -0.00147 0.00135 -0.00029
Re41 -0.00336 0.00091 0.00207
Re42 0.00229 -0.00113 -0.00251
Re43 -0.00162 0.00114 -0.00176
Re44 0.00132 -0.00310 0.00131
Re45 0.00297 -0.00148 -0.00063
Re46 0.00989 -0.00971 -0.00181
Re47 0.01388 -0.00481 0.00563
Re48 -0.00689 0.00371 -0.00011
Co1 -0.00297 -0.00725 0.01027
Co2 0.00161 -0.00008 -0.00072
Co3 -0.00052 -0.00116 -0.00056
Co4 0.00053 -0.00039 0.00053
Co5 -0.00042 -0.00156 -0.00058
Co6 0.00112 -0.00115 0.00068
Co7 0.00178 0.00138 0.00127
Co8 0.00105 0.00009 -0.00044
Au1 -0.00072 0.00056 -0.00005
Au2 -0.00400 -0.00505 0.01092
Au3 0.02568 -0.05485 -0.02028
Au4 -0.00099 -0.00092 0.00020
Au5 -0.00028 -0.00026 0.00049
Au6 0.00056 -0.00053 -0.00106
Au7 0.00188 -0.00013 0.00103
Au8 0.01959 0.00366 0.00737

Re10 moved by -0.00395 -0.00634 0.01301; energy -668469.838409
Re1 -0.00195 -0.00201 0.00210
Re2 0.02576 -0.02014 0.03113
Re3 0.00273 -0.00595 0.00149
Re4 -0.00383 -0.00284 0.00679
Re5 -0.00080 -0.00064 0.00499
Re6 0.00036 -0.00165 0.00233
Re7 -0.00218 -0.00392 0.00139
Re8 -0.00323 -0.00014 0.00309
Re9 -0.00034 0.00035 0.00061
Re10 0.06312 0.12182 -0.24601
Re11 -0.00664 -0.00696 -0.00247
Re12 0.00021 -0.00243 0.00008
Re13 -0.00518 0.00753 -0.00080
Re14 -0.00034 0.00077 0.00021
Re15 0.00118 -0.00357 0.00045
Re16 0.00098 -0.00094 0.00071
Re17 0.00088 0.00080 -0.00011
Re18 -0.00054 0.00009 0.00086
Re19 0.00087 -0.00095 -0.00074
Re20 -0.00040 0.00087 0.00098
Re21 0.00527 -0.00013 0.00211
Re22 -0.00045 -0.00118 0.00085
Re23 0.00463 -0.00494 -0.00257
Re24 0.01256 -0.02359 0.01933
Re25 0.01101 0.01698 0.02650
Re26 0.00089 0.00068 0.00087
Re27 -0.00243 -0.00054 0.00167
Re28 0.00281 0.00392 0.01491
Re29 0.00056 0.00058 0.00440
Re30 0.00065 0.00008 0.00198
Re31 -0.00135 -0.00511 -0.00274
Re32 0.00008 0.00055 0.00069
Re33 -0.00391 0.00486 0.00187
Re34 -0.00820 -0.01263 0.00320
Re35 -0.01517 -0.02046 -0.00144
Re36 -0.02216 -0.00319 0.01599
Re37 0.00934 -0.00186 -0.00094
Re38 -0.02355 0.01110 0.02324
Re39 -0.00533 -0.00040 0.00242
Re40 -0.00112 0.00079 -0.00027
Re41 -0.00048 0.00079 -0.00074
Re42 -0.00110 -0.00178 0.00189
Re43 0.00020 -0.00083 0.00019
Re44 0.00138 -0.00347 0.00190
Re45 0.00106 -0.00047 0.00015
Re46 -0.00031 -0.00174 0.00173
Re47 -0.00748 0.00292 -0.00362
Re48 -0.00068 -0.00182 0.00048
Co1 -0.00911 -0.01675 0.03041
Co2 0.00014 0.00102 0.00029
Co3 -0.00050 0.00151 0.00153
Co4 -0.00002 0.00041 -0.00041
Co5 -0.00007 0.00033 -0.00093
Co6 0.00026 0.00015 0.00045
Co7 -0.00206 -0.00083 -0.00132
Co8 0.00095 0.00020 -0.00020
Au1 -0.00085 0.00045 0.00012
Au2 -0.01648 -0.02645 0.05128
Au3 0.00008 0.00104 -0.00116
Au4 0.00007 -0.00095 -0.00078
Au5 0.00031 0.00016 0.00091
Au6 -0.00022 -0.00021 -0.00082
Au7 0.00062 0.00054 0.00039
Au8 -0.00051 0.00023 -0.00086

Re10 moved by 0.00395 0.00634 -0.01301; energy -668469.838449
Re1 0.00197 0.00211 -0.00205
Re2 -0.02830 0.02240 -0.03166
Re3 -0.00208 0.00595 -0.00086
Re4 0.00200 0.00343 -0.00825
Re5 -0.00042 0.00092 -0.00401
Re6 -0.00049 0.00193 -0.00316
Re7 0.00278 0.00500 -0.00112
Re8 0.00300 -0.00032 -0.00165
Re9 -0.00045 0.00014 -0.00040
Re10 -0.06043 -0.11914 0.24442
Re11 0.00593 0.00844 0.00193
Re12 0.00176 0.00103 0.00047
Re13 0.00512 -0.00723 0.00008
Re14 -0.00004 -0.00044 -0.00150
Re15 -0.00088 0.00389 0.00045
Re16 0.00077 -0.00001 -0.00047
Re17 -0.00037 -0.00049 0.00028
Re18 -0.00049 -0.00065 -0.00095
Re19 -0.00002 -0.00048 0.00018
Re20 -0.00101 -0.00007 -0.00118
Re21 -0.00676 0.00156 -0.00184
Re22 0.00223 -0.00003 -0.00100
Re23 -0.00594 0.00568 0.00233
Re24 -0.01135 0.02193 -0.01956
Re25 -0.01022 -0.01885 -0.02832
Re26 0.00080 -0.00103 -0.00149
Re27 0.00102 0.00167 -0.00108
Re28 -0.00206 -0.00373 -0.01453
Re29 0.00061 -0.00112 -0.00437
Re30 -0.00035 -0.00034 -0.00118
Re31 0.00232 0.00337 0.00356
Re32 -0.00012 0.00003 -0.00091
Re33 0.00488 -0.00540 -0.00295
Re34 0.00727 0.01365 -0.00290
Re35 0.01526 0.01792 0.00179
Re36 0.02110 0.00479 -0.01578
Re37 -0.00716 0.00188 0.00167
Re38 0.02400 -0.01136 -0.02424
Re39 0.00531 0.00069 -0.00183
Re40 -0.00095 -0.00029 -0.00141
Re41 -0.00152 -0.00048 0.00203
Re42 0.00210 0.00075 -0.00250
Re43 -0.00024 0.00118 -0.00006
Re44 -0.00058 0.00219 -0.00190
Re45 0.00035 -0.00037 -0.00086
Re46 -0.00139 0.00324 -0.00082
Re47 0.00778 -0.00465 0.00329
Re48 0.00015 0.00173 0.00067
Co1 0.00939 0.01740 -0.03231
Co2 0.00000 -0.00042 -0.00055
Co3 0.00029 -0.00159 -0.00126
Co4 0.00030 0.00015 -0.00013
Co5 -0.00076 -0.00043 0.00104
Co6 -0.00019 -0.00032 -0.00094
Co7 0.00195 -0.00022 0.00173
Co8 -0.00022 0.00031 0.00086
Au1 -0.00050 -0.00008 0.00029
Au2 0.01484 0.02494 -0.04786
Au3 -0.00060 -0.00148 0.00119
Au4 -0.00060 0.00114 0.00081
Au5 -0.00002 -0.00060 -0.00035
Au6 0.00034 0.00005 0.00065
Au7 0.00005 -0.00012 -0.00069
Au8 0.00084 0.00027 0.00113

Re11 moved by 0.01500 0.00000 0.00000; energy -668469.838213
Re1 0.00675 0.00712 -0.01893
Re2 -0.00607 0.01029 0.00679
Re3 0.03019 -0.00465 0.03579
Re4 -0.00165 0.00068 -0.00058
Re5 0.00018 0.00314 0.00212
Re6 0.00177 -0.00030 0.00228
Re7 -0.00066 0.00273 -0.00011
Re8 0.00101 -0.00146 0.00089
Re9 0.00088 -0.00070 0.00026
Re10 0.01469 -0.00266 -0.00336
Re11 -0.29080 0.00978 0.00121
Re12 0.00059 -0.01008 -0.01950
Re13 0.01112 -0.01647 -0.00097
Re14 0.00584 0.00527 -0.00387
Re15 -0.00448 0.00676 0.00211
Re16 -0.00125 -0.00020 -0.00084
Re17 -0.00055 0.00190 -0.00073
Re18 0.00053 -0.00104 -0.00309
Re19 -0.00018 0.00079 0.00120
Re20 0.00131 -0.00223 0.00490
Re21 0.00037 0.00011 0.00134
Re22 0.01940 -0.00561 -0.00626
Re23 0.01274 -0.00911 0.00073
Re24 -0.00630 0.00392 -0.00102
Re25 0.00857 -0.00421 0.00099
Re26 -0.00170 0.00204 0.00005
Re27 -0.00524 0.00339 0.00044
Re28 -0.00043 -0.00043 0.00107
Re29 0.00236 0.00587 -0.00686
Re30 0.00275 -0.00110 0.00012
Re31 0.00423 -0.00030 0.00305
Re32 0.00011 -0.00391 -0.00554
Re33 0.00405 -0.00059 -0.00283
Re34 0.01720 0.02156 0.00169
Re35 0.01397 0.01055 -0.00070
Re36 -0.00232 0.00623 0.00043
Re37 0.01687 -0.00359 -0.00129
Re38 -0.01307 0.00610 -0.00150
Re39 0.02068 -0.01571 -0.02576
Re40 -0.00309 0.00169 0.00042
Re41 -0.00203 0.00003 0.00141
Re42 0.00223 -0.00142 -0.00287
Re43 -0.00155 0.00103 -0.00141
Re44 0.00245 -0.00146 -0.00056
Re45 0.00385 0.00047 0.00168
Re46 0.00946 -0.00983 0.00583
Re47 0.01382 -0.00575 -0.00123
Re48 0.03520 0.00699 0.02104
Co1 0.00444 0.00528 0.00951
Co2 0.00045 -0.00038 -0.00030
Co3 0.00028 -0.00278 0.00150
Co4 0.00128 0.00048 0.00035
Co5 0.00090 -0.00013 -0.00032
Co6 0.00014 -0.00024 -0.00015
Co7 -0.00094 -0.00279 0.00147
Co8 0.00124 -0.00048 -0.00068
Au1 0.00023 -0.00001 0.00099
Au2 -0.00020 0.00050 -0.00022
Au3 0.05670 -0.00011 -0.01871
Au4 0.00115 0.00090 0.00026
Au5 0.00280 0.00572 0.01142
Au6 0.00085 -0.00013 -0.00108
Au7 0.00102 -0.00023 -0.00076
Au8 0.00586 -0.02122 0.00869

Re11 moved by -0.01500 0.00000 0.00000; energy -668469.838483
Re1 -0.00687 -0.00706 0.01881
Re2 0.00446 -0.00842 -0.00681
Re3 -0.03128 0.00583 -0.03694
Re4 -0.00017 -0.00007 -0.00079
Re5 -0.00144 -0.00293 -0.00089
Re6 -0.00191 0.00053 -0.00298
Re7 0.00133 -0.00148 0.00033
Re8 -0.00114 0.00102 0.00042
Re9 -0.00161 0.00117 -0.00001
Re10 -0.01465 0.00129 0.00415
Re11 0.29175 -0.01039 -0.00253
Re12 0.00084 0.00973 0.02027
Re13 -0.01139 0.01701 0.00031
Re14 -0.00583 -0.00471 0.00237
Re15 0.00487 -0.00668 -0.00127
Re16 0.00296 -0.00076 0.00111
Re17 0.00111 -0.00154 0.00089
Re18 -0.00156 0.00045 0.00305
Re19 0.00108 -0.00226 -0.00177
Re20 -0.00278 0.00300 -0.00510
Re21 -0.00190 0.00139 -0.00105
Re22 -0.01754 0.00437 0.00589
Re23 -0.01461 0.01016 -0.00089
Re24 0.00723 -0.00445 0.00037
Re25 -0.00739 0.00299 -0.00165
Re26 0.00337 -0.00224 -0.00067
Re27 0.00363 -0.00233 0.00016
Re28 0.00118 0.00056 -0.00093
Re29 -0.00114 -0.00647 0.00670
Re30 -0.00255 0.00079 0.00073
Re31 -0.00347 -0.00153 -0.00261
Re32 -0.00009 0.00450 0.00535
Re33 -0.00311 0.00003 0.00187
Re34 -0.01768 -0.01929 -0.00127
Re35 -0.01326 -0.01223 0.00096
Re36 0.00213 -0.00457 -0.00070
Re37 -0.01419 0.00358 0.00205
Re38 0.01266 -0.00554 0.00107
Re39 -0.01964 0.01497 0.02473
Re40 0.00102 -0.00121 -0.00208
Re41 0.00004 0.00024 -0.00013
Re42 -0.00143 0.00039 0.00245
Re43 0.00148 -0.00065 0.00152
Re44 -0.00167 0.00027 0.00044
Re45 -0.00244 -0.00122 -0.00225
Re46 -0.01093 0.01098 -0.00486
Re47 -0.01304 0.00373 0.00096
Re48 -0.03216 -0.00690 -0.01842
Co1 -0.00468 -0.00539 -0.00973
Co2 -0.00031 0.00101 0.00006
Co3 -0.00049 0.00262 -0.00121
Co4 -0.00102 0.00015 -0.00089
Co5 -0.00173 0.00004 0.00047
Co6 -0.00002 0.00006 -0.00031
Co7 0.00076 0.00175 -0.00104
Co8 -0.00052 0.00099 0.00133
Au1 -0.00158 0.00039 -0.00058
Au2 -0.00015 0.00000 -0.00064
Au3 -0.06163 -0.00050 0.02032
Au4 -0.00165 -0.00078 -0.00024
Au5 -0.00259 -0.00608 -0.01078
Au6 -0.00068 -0.00007 0.00086
Au7 -0.00038 0.00064 0.00039
Au8 -0.00563 0.02110 -0.00834

Re11 moved by -0.00662 0.01346 0.00000; energy -668469.838333
Re1 0.00326 0.00797 -0.01883
Re2 0.00902 -0.00891 -0.00150
Re3 -0.03374 0.01668 -0.03898
Re4 0.00028 -0.00033 -0.00217
Re5 0.00118 0.00191 0.00215
Re6 -0.00122 0.00098 -0.00188
Re7 0.00366 0.00150 0.00046
Re8 -0.00211 0.00110 0.00035
Re9 -0.00111 0.00263 0.00100
Re10 -0.00965 0.00979 -0.00224
Re11 0.13697 -0.27118 0.01329
Re12 -0.01218 0.05117 0.03004
Re13 -0.00873 0.01087 -0.00018
Re14 0.00166 -0.00088 -0.00038
Re15 0.00395 -0.00321 0.00084
Re16 0.00309 -0.00168 0.00192
Re17 -0.00026 -0.00106 0.00082
Re18 -0.00196 0.00170 0.00006
Re19 0.00178 -0.00158 -0.00175
Re20 -0.00411 -0.00197 -0.00528
Re21 -0.00263 0.00302 -0.00229
Re22 -0.01404 0.00115 0.00521
Re23 -0.01197 0.01196 -0.00132
Re24 0.00661 -0.00096 0.00065
Re25 -0.00678 0.00505 0.00001
Re26 0.00265 0.00539 -0.00223
Re27 0.00668 0.00064 0.00128
Re28 0.00064 0.00034 0.00153
Re29 0.00466 0.00463 -0.00714
Re30 -0.00074 0.00151 -0.00339
Re31 -0.00179 0.00137 0.00456
Re32 -0.00383 0.00062 0.00579
Re33 -0.00118 0.00029 0.00016
Re34 0.00773 0.02665 0.00158
Re35 0.00574 0.01695 -0.00022
Re36 0.00624 -0.00289 -0.00074
Re37 -0.01875 0.00249 0.00117
Re38 0.01128 -0.00224 0.00564
Re39 -0.00631 0.01623 0.02247
Re40 -0.00035 -0.00218 -0.00155
Re41 0.00133 0.00071 -0.00067
Re42 -0.00144 0.00194 0.00363
Re43 0.00210 -0.00104 0.00243
Re44 -0.00148 0.00014 0.00024
Re45 -0.00127 0.00004 -0.00100
Re46 -0.01533 0.01322 -0.00660
Re47 -0.01337 0.00695 0.00142
Re48 0.00150 -0.00414 -0.01238
Co1 0.00311 0.00693 0.01055
Co2 -0.00015 0.00062 -0.00036
Co3 0.00033 0.00103 -0.00073
Co4 -0.00069 0.00014 -0.00134
Co5 -0.00032 0.00104 -0.00108
Co6 -0.00052 -0.00021 -0.00068
Co7 0.00093 0.00016 -0.00038
Co8 -0.00067 0.00171 0.00173
Au1 -0.00146 0.00092 -0.00039
Au2 0.00005 0.00039 -0.00024
Au3 -0.01812 -0.00293 0.00693
Au4 -0.00267 -0.00096 0.00002
Au5 0.00367 0.00526 0.01122
Au6 -0.00069 0.00047 0.00029
Au7 -0.00210 0.00105 0.00090
Au8 -0.02637 0.06102 -0.02241

Re11 moved by 0.00662 -0.01346 0.00000; energy -668469.838161
Re1 -0.00320 -0.00807 0.01887
Re2 -0.01047 0.01081 0.00156
Re3 0.03239 -0.01569 0.03758
Re4 -0.00215 0.00094 0.00084
Re5 -0.00243 -0.00170 -0.00088
Re6 0.00120 -0.00083 0.00132
Re7 -0.00297 -0.00028 -0.00027
Re8 0.00203 -0.00158 0.00096
Re9 0.00036 -0.00207 -0.00070
Re10 0.00991 -0.01117 0.00303
Re11 -0.13797 0.27175 -0.01515
Re12 0.01218 -0.04827 -0.02798
Re13 0.00862 -0.01045 -0.00046
Re14 -0.00207 0.00125 -0.00091
Re15 -0.00374 0.00332 0.00003
Re16 -0.00140 0.00072 -0.00167
Re17 0.00072 0.00139 -0.00066
Re18 0.00101 -0.00229 -0.00002
Re19 -0.00084 0.00010 0.00116
Re20 0.00271 0.00284 0.00514
Re21 0.00114 -0.00167 0.00262
Re22 0.01572 -0.00228 -0.00542
Re23 0.01021 -0.01104 0.00115
Re24 -0.00578 0.00021 -0.00126
Re25 0.00804 -0.00630 -0.00068
Re26 -0.00107 -0.00506 0.00147
Re27 -0.00834 0.00057 -0.00073
Re28 0.00007 -0.00019 -0.00137
Re29 -0.00352 -0.00517 0.00698
Re30 0.00100 -0.00187 0.00413
Re31 0.00269 -0.00330 -0.00414
Re32 0.00383 -0.00012 -0.00600
Re33 0.00225 -0.00081 -0.00114
Re34 -0.00776 -0.02472 -0.00118
Re35 -0.00502 -0.01873 0.00047
Re36 -0.00630 0.00474 0.00043
Re37 0.02156 -0.00256 -0.00037
Re38 -0.01174 0.00278 -0.00614
Re39 0.00740 -0.01672 -0.02334
Re40 -0.00173 0.00270 -0.00009
Re41 -0.00334 -0.00036 0.00199
Re42 0.00235 -0.00300 -0.00421
Re43 -0.00218 0.00144 -0.00235
Re44 0.00230 -0.00136 -0.00038
Re45 0.00258 -0.00080 0.00039
Re46 0.01381 -0.01188 0.00744
Re47 0.01422 -0.00914 -0.00170
Re48 -0.00122 0.00424 0.01380
Co1 -0.00341 -0.00712 -0.01086
Co2 0.00026 0.00002 0.00010
Co3 -0.00053 -0.00111 0.00095
Co4 0.00091 0.00044 0.00079
Co5 -0.00051 -0.00112 0.00121
Co6 0.00061 0.00005 0.00021
Co7 -0.00113 -0.00117 0.00079
Co8 0.00137 -0.00126 -0.00103
Au1 0.00010 -0.00054 0.00075
Au2 -0.00043 0.00013 -0.00061
Au3 0.01689 0.00203 -0.00666
Au4 0.00210 0.00109 -0.00002
Au5 -0.00327 -0.00571 -0.01053
Au6 0.00086 -0.00058 -0.00042
Au7 0.00264 -0.00062 -0.00116
Au8 0.02851 -0.06478 0.02436

Re11 moved by -0.00395 -0.00634 0.01301; energy -668469.838347
Re1 -0.01656 -0.03142 0.06273
Re2 0.00122 0.00219 -0.00259
Re3 0.03280 -0.02617 0.03468
Re4 -0.00122 0.00087 0.00412
Re5 -0.00094 0.00012 0.00565
Re6 0.00091 0.00029 0.00060
Re7 0.00070 0.00178 0.00144
Re8 0.00051 -0.00010 0.00138
Re9 -0.00158 0.00121 0.00120
Re10 0.00078 -0.00010 0.00436
Re11 0.07277 0.13690 -0.26161
Re12 0.00319 -0.01259 0.00902
Re13 0.00345 -0.00150 -0.00161
Re14 -0.00416 -0.00292 0.00229
Re15 -0.00037 -0.00304 -0.00006
Re16 -0.00044 0.00035 -0.00166
Re17 0.00159 -0.00053 0.00082
Re18 0.00038 -0.00182 0.00461
Re19 0.00081 -0.00125 -0.00005
Re20 0.00436 -0.00002 0.00182
Re21 -0.00038 -0.00134 0.00271
Re22 0.00440 -0.00010 -0.00169
Re23 -0.00360 0.00002 0.00084
Re24 0.00265 -0.00236 -0.00067
Re25 0.00101 -0.00070 -0.00006
Re26 0.00125 -0.00436 0.00253
Re27 -0.00410 -0.00189 -0.00023
Re28 0.00046 -0.00026 0.00216
Re29 -0.00962 -0.01543 0.02823
Re30 -0.00128 -0.00147 0.00569
Re31 0.00174 -0.00003 -0.00907
Re32 -0.00275 0.00570 0.00199
Re33 -0.00151 -0.00125 0.00238
Re34 -0.01448 -0.02301 -0.00410
Re35 -0.00885 -0.01529 0.00387
Re36 -0.00265 0.00050 -0.00047
Re37 -0.00197 0.00280 0.00003
Re38 -0.00074 0.00262 -0.00263
Re39 -0.03227 0.01464 0.02532
Re40 -0.00051 0.00015 -0.00198
Re41 -0.00292 -0.00025 0.00193
Re42 0.00069 0.00025 0.00107
Re43 -0.00044 0.00090 -0.00159
Re44 0.00005 -0.00047 0.00066
Re45 0.00336 -0.00140 0.00082
Re46 -0.00363 0.00396 -0.00095
Re47 0.00244 -0.00300 0.00090
Re48 -0.01501 -0.00178 0.01040
Co1 0.00237 0.00251 0.01170
Co2 0.00021 0.00002 -0.00033
Co3 -0.00068 0.00043 0.00073
Co4 -0.00032 0.00009 -0.00029
Co5 -0.00160 -0.00124 0.00099
Co6 0.00001 0.00024 -0.00037
Co7 -0.00097 0.00298 -0.00151
Co8 -0.00042 -0.00093 0.00079
Au1 -0.00057 -0.00079 0.00047
Au2 -0.00075 -0.00062 -0.00019
Au3 -0.04111 0.00146 0.01063
Au4 0.00243 0.00023 -0.00107
Au5 0.01025 0.01653 0.03029
Au6 -0.00007 -0.00022 -0.00017
Au7 0.00100 0.00001 0.00028
Au8 0.02069 -0.04011 0.01282

Re11 moved by 0.00395 0.00634 -0.01301; energy -668469.838119
Re1 0.01829 0.03403 -0.06854
Re2 -0.00265 -0.00037 0.00275
Re3 -0.03350 0.02677 -0.03463
Re4 -0.00061 -0.00018 -0.00585
Re5 -0.00023 0.00016 -0.00440
Re6 -0.00104 -0.00007 -0.00127
Re7 -0.00010 -0.00074 -0.00131
Re8 -0.00067 -0.00035 -0.00005
Re9 0.00078 -0.00069 -0.00093
Re10 -0.00066 -0.00114 -0.00351
Re11 -0.07537 -0.13849 0.26460
Re12 -0.00130 0.01134 -0.00847
Re13 -0.00382 0.00201 0.00089
Re14 0.00424 0.00340 -0.00370
Re15 0.00072 0.00316 0.00096
Re16 0.00208 -0.00126 0.00187
Re17 -0.00098 0.00088 -0.00070
Re18 -0.00143 0.00118 -0.00458
Re19 0.00008 -0.00021 -0.00050
Re20 -0.00563 0.00079 -0.00206
Re21 -0.00118 0.00271 -0.00234
Re22 -0.00281 -0.00111 0.00146
Re23 0.00213 0.00078 -0.00097
Re24 -0.00172 0.00172 -0.00002
Re25 0.00018 -0.00039 -0.00076
Re26 0.00034 0.00454 -0.00327
Re27 0.00258 0.00302 0.00084
Re28 0.00033 0.00044 -0.00167
Re29 0.01061 0.01474 -0.02798
Re30 0.00151 0.00111 -0.00479
Re31 -0.00118 -0.00235 0.01055
Re32 0.00261 -0.00497 -0.00226
Re33 0.00249 0.00060 -0.00332
Re34 0.01430 0.02541 0.00495
Re35 0.00939 0.01337 -0.00371
Re36 0.00265 0.00122 0.00014
Re37 0.00436 -0.00287 0.00073
Re38 0.00049 -0.00222 0.00224
Re39 0.03317 -0.01520 -0.02531
Re40 -0.00152 0.00029 0.00027
Re41 0.00093 0.00060 -0.00067
Re42 0.00026 -0.00132 -0.00156
Re43 0.00038 -0.00050 0.00177
Re44 0.00075 -0.00076 -0.00078
Re45 -0.00194 0.00060 -0.00147
Re46 0.00201 -0.00257 0.00192
Re47 -0.00203 0.00112 -0.00111
Re48 0.01476 0.00164 -0.00912
Co1 -0.00266 -0.00276 -0.01226
Co2 -0.00009 0.00064 0.00010
Co3 0.00041 -0.00046 -0.00053
Co4 0.00062 0.00054 -0.00022
Co5 0.00086 0.00131 -0.00085
Co6 0.00011 -0.00041 -0.00010
Co7 0.00087 -0.00409 0.00193
Co8 0.00121 0.00133 -0.00024
Au1 -0.00086 0.00120 -0.00023
Au2 0.00035 0.00108 -0.00063
Au3 0.03915 -0.00180 -0.01051
Au4 -0.00298 -0.00011 0.00112
Au5 -0.00943 -0.01612 -0.02875
Au6 0.00024 0.00011 -0.00003
Au7 -0.00029 0.00036 -0.00069
Au8 -0.01957 0.03935 -0.01247

Re12 moved by 0.01500 0.00000 0.00000; energy -668469.838440
Re1 -0.00021 0.00154 -0.00226
Re2 0.00748 -0.00226 0.00235
Re3 0.00931 0.00488 0.01355
Re4 0.00109 -0.00006 -0.00092
Re5 0.00110 0.00017 0.00229
Re6 0.00188 0.00605 0.00698
Re7 0.00829 0.00015 0.00305
Re8 -0.00054 0.00234 0.00209
Re9 0.00330 0.00009 -0.00172
Re10 -0.00621 0.00338 -0.00064
Re11 -0.00055 -0.01363 -0.00470
Re12 -0.28388 -0.03476 -0.00315
Re13 -0.00108 0.00020 0.00312
Re14 0.01287 -0.01560 -0.00891
Re15 0.01281 -0.01570 0.00722
Re16 0.00323 -0.00040 0.00124
Re17 0.00127 -0.00104 -0.00153
Re18 -0.00108 0.00165 0.00047
Re19 -0.00238 -0.00560 -0.00049
Re20 -0.00176 0.00136 0.00075
Re21 -0.00190 0.00175 -0.00101
Re22 -0.00058 0.00515 0.00009
Re23 0.03567 0.01774 0.00740
Re24 0.01515 -0.00860 0.00211
Re25 -0.00947 0.00685 -0.00120
Re26 0.00775 0.00389 -0.01253
Re27 0.00757 -0.00234 -0.00121
Re28 0.00090 -0.00127 0.00152
Re29 0.00265 0.00002 -0.00126
Re30 0.00229 0.00536 -0.00678
Re31 -0.00229 -0.00641 0.00026
Re32 0.00415 0.00048 0.00183
Re33 0.00053 0.00220 -0.00175
Re34 0.03778 0.01828 -0.00666
Re35 -0.00124 0.00498 -0.00131
Re36 0.00745 0.00122 -0.00045
Re37 -0.01014 0.00861 0.00182
Re38 0.01129 -0.00315 0.00462
Re39 0.01138 -0.00394 -0.00516
Re40 0.00070 0.00072 -0.00282
Re41 0.00054 -0.00043 0.00022
Re42 -0.00019 -0.00042 -0.00006
Re43 0.00853 0.00073 -0.00332
Re44 -0.00120 0.00125 -0.00051
Re45 -0.00106 0.00170 0.00038
Re46 -0.00282 -0.01381 0.00411
Re47 -0.00576 0.00265 0.00119
Re48 0.01366 -0.00777 -0.00169
Co1 0.00117 -0.00088 0.00072
Co2 -0.00102 0.00063 -0.00042
Co3 -0.00098 0.00001 0.00014
Co4 0.00237 -0.00118 -0.00036
Co5 0.00114 -0.00051 -0.00009
Co6 0.00005 0.00013 -0.00036
Co7 0.00175 -0.00126 -0.00017
Co8 -0.00080 0.00045 0.00045
Au1 -0.00045 -0.00072 0.00023
Au2 -0.00026 0.00021 -0.00034
Au3 0.01940 0.03347 -0.00085
Au4 0.00108 0.00040 0.00089
Au5 0.03097 -0.01850 0.02927
Au6 0.02130 0.03703 0.00106
Au7 0.02773 -0.01703 -0.02694
Au8 0.00029 -0.00044 0.00014

Re12 moved by -0.01500 0.00000 0.00000; energy -668469.838351
Re1 0.00018 -0.00177 0.00249
Re2 -0.00882 0.00399 -0.00215
Re3 -0.00795 -0.00517 -0.01295
Re4 -0.00297 0.00069 -0.00055
Re5 -0.00230 0.00005 -0.00112
Re6 -0.00195 -0.00590 -0.00748
Re7 -0.00760 0.00106 -0.00289
Re8 0.00045 -0.00277 -0.00070
Re9 -0.00414 0.00028 0.00209
Re10 0.00647 -0.00425 0.00127
Re11 -0.00029 0.01364 0.00351
Re12 0.28602 0.03342 0.00265
Re13 0.00078 0.00035 -0.00388
Re14 -0.01300 0.01574 0.00741
Re15 -0.01271 0.01609 -0.00655
Re16 -0.00150 -0.00057 -0.00106
Re17 -0.00083 0.00138 0.00159
Re18 0.00004 -0.00220 -0.00042
Re19 0.00329 0.00423 -0.00017
Re20 0.00041 -0.00063 -0.00096
Re21 0.00028 -0.00024 0.00133
Re22 0.00201 -0.00641 -0.00037
Re23 -0.04119 -0.01706 -0.00857
Re24 -0.01450 0.00818 -0.00279
Re25 0.01078 -0.00800 0.00049
Re26 -0.00643 -0.00405 0.01189
Re27 -0.00912 0.00350 0.00184
Re28 -0.00009 0.00139 -0.00141
Re29 -0.00149 -0.00053 0.00095
Re30 -0.00197 -0.00565 0.00772
Re31 0.00318 0.00460 0.00006
Re32 -0.00417 0.00019 -0.00196
Re33 0.00053 -0.00281 0.00079
Re34 -0.03497 -0.01705 0.00597
Re35 0.00218 -0.00647 0.00147
Re36 -0.00743 0.00055 0.00015
Re37 0.01243 -0.00858 -0.00108
Re38 -0.01173 0.00360 -0.00492
Re39 -0.01172 0.00446 0.00574
Re40 -0.00282 -0.00020 0.00117
Re41 -0.00253 0.00070 0.00103
Re42 0.00109 -0.00063 -0.00036
Re43 -0.00857 -0.00038 0.00347
Re44 0.00193 -0.00243 0.00044
Re45 0.00253 -0.00252 -0.00102
Re46 0.00102 0.01599 -0.00352
Re47 0.00641 -0.00458 -0.00136
Re48 -0.01392 0.00759 0.00279
Co1 -0.00146 0.00077 -0.00093
Co2 0.00110 0.00002 0.00019
Co3 0.00080 -0.00013 0.00013
Co4 -0.00210 0.00180 -0.00007
Co5 -0.00193 0.00045 0.00031
Co6 0.00004 -0.00031 -0.00005
Co7 -0.00186 0.00017 0.00054
Co8 0.00159 0.00002 0.00021
Au1 -0.00093 0.00111 0.00016
Au2 -0.00009 0.00035 -0.00052
Au3 -0.02032 -0.03531 0.00076
Au4 -0.00165 -0.00029 -0.00088
Au5 -0.02924 0.01696 -0.02696
Au6 -0.02067 -0.03587 -0.00125
Au7 -0.02852 0.01852 0.02829
Au8 -0.00006 0.00093 -0.00003

Re12 moved by -0.00662 0.01346 0.00000; energy -668469.838236
Re1 0.00053 -0.00033 0.00209
Re2 -0.00747 0.00731 0.00222
Re3 0.00426 0.00876 0.01585
Re4 -0.00129 0.00220 0.00005
Re5 -0.00182 0.00001 -0.00044
Re6 0.00336 0.00420 0.00679
Re7 -0.00265 -0.00357 -0.00094
Re8 0.00290 0.00037 0.00153
Re9 -0.00214 0.00373 -0.00274
Re10 0.00621 0.00064 0.00124
Re11 -0.00847 0.04976 0.00774
Re12 0.09599 -0.29210 -0.00236
Re13 0.00040 0.00102 -0.00433
Re14 -0.00916 0.00893 0.00466
Re15 -0.00774 0.00804 -0.00434
Re16 -0.00069 0.00036 -0.00036
Re17 -0.00053 0.00220 0.00285
Re18 -0.00002 -0.00053 0.00038
Re19 -0.00337 0.00727 0.00207
Re20 0.00146 -0.00008 -0.00066
Re21 0.00062 0.00025 0.00066
Re22 0.00699 -0.00459 -0.00183
Re23 -0.01057 -0.00660 -0.00266
Re24 -0.01462 0.00830 -0.00316
Re25 0.01216 -0.00599 0.00038
Re26 0.00173 0.00805 -0.01354
Re27 -0.00646 0.00759 -0.00291
Re28 -0.00017 0.00169 -0.00231
Re29 -0.00095 0.00044 0.00112
Re30 0.00427 0.00474 -0.00563
Re31 -0.00308 0.00705 -0.00296
Re32 -0.00177 0.00350 0.00170
Re33 0.00322 0.00053 -0.00140
Re34 -0.00776 -0.00699 0.00335
Re35 0.00662 -0.00511 0.00214
Re36 -0.00318 0.00770 -0.00004
Re37 0.01365 -0.00598 -0.00090
Re38 -0.02014 0.00508 -0.00702
Re39 -0.01976 0.00617 0.00751
Re40 -0.00244 0.00018 0.00028
Re41 -0.00187 0.00200 -0.00009
Re42 0.00213 -0.00002 -0.00042
Re43 -0.00245 -0.00403 0.00049
Re44 0.00162 -0.00135 0.00057
Re45 0.00184 -0.00115 -0.00090
Re46 -0.00625 0.05368 -0.00780
Re47 0.00625 0.00020 -0.00027
Re48 -0.01407 0.00768 0.00288
Co1 -0.00085 0.00118 0.00018
Co2 0.00052 -0.00063 0.00031
Co3 0.00039 -0.00087 0.00013
Co4 0.00075 0.00097 -0.00036
Co5 -0.00238 0.00050 -0.00030
Co6 0.00036 -0.00026 -0.00003
Co7 -0.00100 0.00035 -0.00013
Co8 0.00141 -0.00070 -0.00003
Au1 -0.00152 0.00033 0.00006
Au2 -0.00016 0.00021 -0.00049
Au3 0.02185 0.03370 -0.00046
Au4 -0.00125 -0.00017 0.00025
Au5 -0.02839 0.01703 -0.02622
Au6 0.02409 0.03666 0.00073
Au7 -0.02879 0.01820 0.02779
Au8 -0.00037 0.00229 -0.00001

Re12 moved by 0.00662 -0.01346 0.00000; energy -668469.838275
Re1 -0.00048 0.00013 -0.00185
Re2 0.00602 -0.00554 -0.00206
Re3 -0.00362 -0.00862 -0.01539
Re4 -0.00059 -0.00156 -0.00153
Re5 0.00062 0.00016 0.00151
Re6 -0.00336 -0.00408 -0.00730
Re7 0.00333 0.00481 0.00097
Re8 -0.00299 -0.00081 -0.00014
Re9 0.00125 -0.00338 0.00306
Re10 -0.00577 -0.00178 -0.00078
Re11 0.00919 -0.05298 -0.00997
Re12 -0.09405 0.29087 0.00253
Re13 -0.00076 -0.00051 0.00355
Re14 0.00876 -0.00855 -0.00599
Re15 0.00816 -0.00789 0.00522
Re16 0.00239 -0.00134 0.00054
Re17 0.00101 -0.00181 -0.00266
Re18 -0.00101 -0.00002 -0.00041
Re19 0.00425 -0.00862 -0.00263
Re20 -0.00283 0.00080 0.00049
Re21 -0.00224 0.00125 -0.00031
Re22 -0.00522 0.00342 0.00176
Re23 0.00812 0.00722 0.00226
Re24 0.01525 -0.00869 0.00249
Re25 -0.01087 0.00488 -0.00110
Re26 0.00033 -0.00862 0.01284
Re27 0.00503 -0.00646 0.00349
Re28 0.00091 -0.00160 0.00251
Re29 0.00213 -0.00093 -0.00143
Re30 -0.00401 -0.00500 0.00659
Re31 0.00402 -0.00887 0.00340
Re32 0.00181 -0.00281 -0.00186
Re33 -0.00218 -0.00114 0.00046
Re34 0.00755 0.00819 -0.00323
Re35 -0.00604 0.00353 -0.00174
Re36 0.00320 -0.00594 -0.00026
Re37 -0.01132 0.00596 0.00163
Re38 0.01941 -0.00449 0.00651
Re39 0.01968 -0.00579 -0.00709
Re40 0.00033 0.00036 -0.00203
Re41 -0.00015 -0.00172 0.00134
Re42 -0.00124 -0.00104 0.00005
Re43 0.00242 0.00436 -0.00048
Re44 -0.00087 0.00018 -0.00068
Re45 -0.00040 0.00032 0.00026
Re46 0.00301 -0.04833 0.00739
Re47 -0.00579 -0.00191 -0.00005
Re48 0.01379 -0.00789 -0.00179
Co1 0.00058 -0.00139 -0.00031
Co2 -0.00044 0.00125 -0.00054
Co3 -0.00057 0.00076 0.00014
Co4 -0.00047 -0.00034 -0.00029
Co5 0.00149 -0.00057 0.00047
Co6 -0.00027 0.00007 -0.00039
Co7 0.00086 -0.00136 0.00059
Co8 -0.00061 0.00117 0.00069
Au1 0.00014 0.00006 0.00033
Au2 -0.00019 0.00035 -0.00036
Au3 -0.02333 -0.03525 0.00036
Au4 0.00080 0.00032 -0.00023
Au5 0.03033 -0.01829 0.02856
Au6 -0.02291 -0.03577 -0.00095
Au7 0.02781 -0.01693 -0.02641
Au8 0.00059 -0.00178 0.00023

Re12 moved by -0.00395 -0.00634 0.01301; energy -668469.838349
Re1 -0.00276 0.00041 0.00449
Re2 -0.00107 -0.00056 -0.00068
Re3 0.01126 0.01801 0.03379
Re4 0.00130 0.00131 0.00179
Re5 0.00066 0.00007 0.00201
Re6 0.00370 0.00564 0.01523
Re7 0.00011 0.00332 -0.00378
Re8 -0.00119 -0.00224 0.00104
Re9 -0.00512 -0.00666 -0.00478
Re10 0.00116 -0.00277 0.00032
Re11 -0.01351 0.00211 0.01038
Re12 0.08760 0.14831 -0.24186
Re13 0.00252 -0.00296 0.00401
Re14 -0.00423 0.00338 -0.00016
Re15 -0.00117 0.00383 -0.00192
Re16 0.00130 0.00225 0.00351
Re17 -0.00032 0.00176 0.00186
Re18 -0.00030 -0.00112 0.00148
Re19 0.00336 -0.00022 -0.00415
Re20 -0.00021 -0.00041 -0.00065
Re21 -0.00261 0.00106 -0.00034
Re22 -0.00200 -0.00166 0.00087
Re23 0.00611 -0.00823 0.01013
Re24 -0.00403 0.00179 0.00073
Re25 -0.00125 -0.00112 -0.00018
Re26 -0.01672 -0.02599 0.05042
Re27 -0.00217 -0.00142 0.00332
Re28 0.00120 -0.00137 0.00280
Re29 -0.00019 -0.00368 0.00294
Re30 -0.00908 -0.01581 0.02889
Re31 0.00378 -0.00445 -0.00087
Re32 0.00140 0.00359 -0.00784
Re33 -0.00052 -0.00180 0.00186
Re34 -0.03276 0.00156 0.01383
Re35 -0.00084 -0.00171 0.00012
Re36 -0.00265 -0.00193 0.00082
Re37 0.00175 -0.00184 0.00032
Re38 0.00337 -0.00129 -0.00081
Re39 0.00390 0.00080 -0.00236
Re40 -0.00254 -0.00034 0.00117
Re41 -0.00418 -0.00183 0.00418
Re42 -0.00021 -0.00069 0.00168
Re43 -0.00468 0.00126 -0.00086
Re44 -0.00042 0.00023 -0.00056
Re45 0.00160 -0.00211 -0.00119
Re46 0.01781 -0.03602 0.01625
Re47 -0.00021 -0.00304 -0.00034
Re48 0.00409 -0.00206 0.00161
Co1 -0.00100 -0.00100 0.00008
Co2 -0.00008 0.00111 -0.00123
Co3 0.00059 -0.00012 0.00024
Co4 -0.00128 0.00030 -0.00143
Co5 0.00012 0.00058 0.00100
Co6 0.00005 -0.00009 -0.00068
Co7 -0.00004 0.00017 0.00114
Co8 0.00095 0.00023 -0.00030
Au1 -0.00022 0.00085 0.00400
Au2 -0.00052 0.00054 -0.00022
Au3 -0.02417 -0.03930 -0.00007
Au4 -0.00034 -0.00045 0.00039
Au5 0.03153 -0.01948 0.02535
Au6 -0.01654 -0.02801 -0.00165
Au7 -0.03039 0.01936 0.02510
Au8 0.00028 -0.00007 -0.00025

Re12 moved by 0.00395 0.00634 -0.01301; energy -668469.838243
Re1 0.00289 -0.00067 -0.00449
Re2 -0.00022 0.00248 0.00095
Re3 -0.01100 -0.01924 -0.03454
Re4 -0.00314 -0.00065 -0.00318
Re5 -0.00180 0.00011 -0.00085
Re6 -0.00367 -0.00533 -0.01554
Re7 0.00066 -0.00217 0.00385
Re8 0.00109 0.00179 0.00017
Re9 0.00426 0.00703 0.00540
Re10 -0.00084 0.00180 0.00017
Re11 0.01252 -0.00142 -0.01123
Re12 -0.08635 -0.15139 0.24628
Re13 -0.00304 0.00356 -0.00495
Re14 0.00393 -0.00294 -0.00117
Re15 0.00142 -0.00370 0.00276
Re16 0.00043 -0.00318 -0.00325
Re17 0.00078 -0.00137 -0.00167
Re18 -0.00074 0.00052 -0.00155
Re19 -0.00256 -0.00114 0.00351
Re20 -0.00116 0.00108 0.00050
Re21 0.00100 0.00049 0.00066
Re22 0.00357 0.00051 -0.00112
Re23 -0.00790 0.00908 -0.01022
Re24 0.00501 -0.00243 -0.00128
Re25 0.00251 -0.00002 -0.00046
Re26 0.02027 0.02850 -0.05655
Re27 0.00073 0.00263 -0.00285
Re28 -0.00038 0.00151 -0.00255
Re29 0.00138 0.00315 -0.00310
Re30 0.00917 0.01518 -0.02759
Re31 -0.00272 0.00261 0.00116
Re32 -0.00175 -0.00342 0.00891
Re33 0.00142 0.00092 -0.00270
Re34 0.03313 -0.00087 -0.01351
Re35 0.00167 0.00014 0.00009
Re36 0.00269 0.00367 -0.00109
Re37 0.00056 0.00189 0.00050
Re38 -0.00370 0.00181 0.00046
Re39 -0.00426 -0.00039 0.00291
Re40 0.00041 0.00089 -0.00281
Re41 0.00214 0.00214 -0.00281
Re42 0.00108 -0.00036 -0.00215
Re43 0.00460 -0.00081 0.00084
Re44 0.00107 -0.00139 0.00050
Re45 -0.00012 0.00132 0.00056
Re46 -0.02049 0.03871 -0.01552
Re47 0.00070 0.00125 0.00002
Re48 -0.00470 0.00207 -0.00043
Co1 0.00075 0.00074 -0.00028
Co2 0.00027 -0.00053 0.00104
Co3 -0.00077 0.00000 -0.00002
Co4 0.00164 0.00030 0.00083
Co5 -0.00082 -0.00060 -0.00082
Co6 0.00006 -0.00009 0.00031
Co7 -0.00010 -0.00108 -0.00076
Co8 -0.00024 0.00027 0.00099
Au1 -0.00119 -0.00050 -0.00378
Au2 0.00016 0.00000 -0.00066
Au3 0.02279 0.03734 -0.00059
Au4 -0.00020 0.00057 -0.00039
Au5 -0.03006 0.01848 -0.02416
Au6 0.01725 0.02876 0.00165
Au7 0.03000 -0.01819 -0.02482
Au8 -0.00008 0.00062 0.00037

Re13 moved by 0.01500 0.00000 0.00000; energy -668469.838595
Re1 0.01271 -0.00677 0.00294
Re2 -0.00647 0.00334 0.00175
Re3 -0.00553 -0.00686 -0.00007
Re4 -0.00313 0.00027 -0.00136
Re5 -0.00092 -0.00124 0.00063
Re6 -0.00219 -0.00392 -0.00133
Re7 -0.00043 0.00257 0.00084
Re8 0.00044 -0.00077 -0.00095
Re9 0.00202 0.00041 0.00085
Re10 0.01093 -0.00633 -0.00526
Re11 0.01074 -0.00371 0.00516
Re12 0.00011 -0.00051 0.00328
Re13 -0.25581 -0.01918 0.02432
Re14 -0.00192 0.00601 -0.00143
Re15 0.04430 0.01575 -0.01122
Re16 0.00274 0.00217 0.00155
Re17 0.00017 0.00228 0.00059
Re18 0.00670 -0.00198 0.00281
Re19 0.00197 0.00345 0.00716
Re20 0.00151 -0.00044 0.00134
Re21 0.00104 -0.00040 -0.00014
Re22 0.00959 -0.00384 -0.00079
Re23 0.00556 0.00107 -0.01087
Re24 0.00087 0.00190 -0.00341
Re25 0.01302 -0.00789 -0.00090
Re26 0.03886 0.01323 0.01213
Re27 -0.00231 0.00687 0.00083
Re28 -0.00032 0.00225 -0.00039
Re29 -0.00017 0.00224 -0.00041
Re30 0.00741 0.00124 -0.00305
Re31 -0.00056 -0.00042 0.00065
Re32 0.00197 -0.00070 -0.00031
Re33 0.00296 0.00027 -0.00352
Re34 0.01340 -0.01435 0.00577
Re35 0.01464 -0.01441 -0.00818
Re36 -0.01052 0.00955 0.00072
Re37 0.00820 0.00259 0.00049
Re38 0.00235 -0.02081 -0.00557
Re39 -0.00666 0.00127 -0.00249
Re40 -0.00161 0.00279 0.00006
Re41 0.00223 0.00320 -0.00732
Re42 -0.00141 -0.00366 -0.00010
Re43 0.00283 0.00621 -0.00676
Re44 0.00250 -0.00059 -0.00046
Re45 0.00142 -0.00168 -0.00032
Re46 0.00670 0.00945 0.01448
Re47 0.00855 -0.00512 0.00033
Re48 -0.01069 0.00859 -0.00041
Co1 0.00130 -0.00056 0.00057
Co2 0.01473 -0.00281 0.01201
Co3 -0.00018 0.00020 0.00101
Co4 0.00106 -0.00016 -0.00005
Co5 0.00377 -0.00179 0.00043
Co6 -0.00071 -0.00037 0.00007
Co7 0.01077 0.01489 -0.00067
Co8 -0.00020 -0.00016 0.00068
Au1 0.02562 -0.01867 -0.02458
Au2 -0.00038 -0.00016 -0.00085
Au3 -0.00027 -0.00081 0.00005
Au4 0.01447 0.02764 -0.00097
Au5 -0.00031 -0.00032 -0.00029
Au6 0.00096 0.00050 0.00082
Au7 0.00117 -0.00074 -0.00057
Au8 0.00041 -0.00009 0.00071

Re13 moved by -0.01500 0.00000 0.00000; energy -668469.838626
Re1 -0.01252 0.00648 -0.00255
Re2 0.00495 -0.00137 -0.00176
Re3 0.00663 0.00596 0.00087
Re4 0.00128 0.00030 -0.00008
Re5 -0.00037 0.00152 0.00048
Re6 0.00210 0.00411 0.00084
Re7 0.00111 -0.00141 -0.00074
Re8 -0.00050 0.00033 0.00236
Re9 -0.00277 0.00010 -0.00057
Re10 -0.01048 0.00536 0.00583
Re11 -0.01177 0.00456 -0.00603
Re12 0.00197 -0.00089 -0.00275
Re13 0.25604 0.02074 -0.02563
Re14 0.00141 -0.00566 0.00013
Re15 -0.04838 -0.01594 0.01326
Re16 -0.00086 -0.00318 -0.00154
Re17 0.00035 -0.00198 -0.00052
Re18 -0.00784 0.00136 -0.00283
Re19 -0.00106 -0.00481 -0.00771
Re20 -0.00298 0.00120 -0.00159
Re21 -0.00259 0.00188 0.00048
Re22 -0.00796 0.00256 0.00057
Re23 -0.00666 -0.00048 0.01083
Re24 -0.00003 -0.00238 0.00289
Re25 -0.01206 0.00695 0.00028
Re26 -0.03356 -0.01341 -0.01174
Re27 0.00100 -0.00567 -0.00017
Re28 0.00096 -0.00209 0.00052
Re29 0.00145 -0.00273 0.00008
Re30 -0.00708 -0.00157 0.00381
Re31 0.00148 -0.00140 -0.00021
Re32 -0.00206 0.00123 0.00009
Re33 -0.00187 -0.00087 0.00244
Re34 -0.01415 0.01507 -0.00518
Re35 -0.01413 0.01300 0.00859
Re36 0.01061 -0.00783 -0.00101
Re37 -0.00577 -0.00265 0.00028
Re38 -0.00331 0.02266 0.00541
Re39 0.00633 -0.00087 0.00296
Re40 -0.00044 -0.00223 -0.00181
Re41 -0.00414 -0.00302 0.00830
Re42 0.00230 0.00269 -0.00022
Re43 -0.00292 -0.00592 0.00696
Re44 -0.00170 -0.00060 0.00040
Re45 -0.00012 0.00092 -0.00033
Re46 -0.00861 -0.00796 -0.01347
Re47 -0.00799 0.00330 -0.00059
Re48 0.01006 -0.00852 0.00150
Co1 -0.00151 0.00033 -0.00070
Co2 -0.01537 0.00384 -0.01281
Co3 -0.00001 -0.00030 -0.00079
Co4 -0.00086 0.00076 -0.00055
Co5 -0.00451 0.00169 -0.00040
Co6 0.00079 0.00017 -0.00053
Co7 -0.01077 -0.01545 0.00101
Co8 0.00101 0.00064 -0.00004
Au1 -0.02572 0.01796 0.02341
Au2 0.00003 0.00073 -0.00003
Au3 -0.00022 0.00033 -0.00018
Au4 -0.01536 -0.02857 0.00101
Au5 0.00062 -0.00012 0.00085
Au6 -0.00073 -0.00062 -0.00104
Au7 -0.00056 0.00117 0.00027
Au8 -0.00018 0.00056 -0.00061

Re13 moved by -0.00662 0.01346 0.00000; energy -668469.838627
Re1 -0.01284 0.00866 -0.00317
Re2 0.00488 0.00149 0.00014
Re3 0.00810 0.02687 -0.00219
Re4 0.00149 0.00001 -0.00081
Re5 0.00126 0.00124 0.00061
Re6 -0.00308 0.00645 0.00263
Re7 0.00123 -0.00007 0.00012
Re8 -0.00033 0.00200 0.00341
Re9 -0.00213 0.00210 0.00075
Re10 -0.02072 0.00725 0.00809
Re11 -0.02038 0.00547 -0.00759
Re12 0.00138 -0.00002 -0.00411
Re13 0.09512 -0.24408 -0.04242
Re14 0.00599 -0.00455 0.00102
Re15 -0.01561 -0.00729 0.00722
Re16 0.00120 0.00030 0.00039
Re17 0.00239 0.00124 0.00082
Re18 -0.00286 -0.00305 0.00046
Re19 0.00474 0.00387 0.00726
Re20 -0.00188 0.00194 -0.00040
Re21 -0.00133 0.00279 0.00122
Re22 -0.00627 0.00528 -0.00213
Re23 -0.00416 0.00929 -0.00501
Re24 0.00183 -0.00224 0.00097
Re25 -0.01097 0.00690 -0.00032
Re26 -0.00400 -0.00877 -0.00117
Re27 0.00247 -0.00374 -0.00141
Re28 -0.00006 -0.00130 -0.00011
Re29 0.00168 -0.00140 0.00038
Re30 -0.00380 -0.00426 0.00226
Re31 0.00237 -0.00073 -0.00008
Re32 -0.00104 0.00229 -0.00093
Re33 -0.00098 -0.00114 0.00141
Re34 -0.00908 0.00771 -0.00461
Re35 -0.00878 0.00668 0.00562
Re36 0.01229 -0.00522 -0.00118
Re37 -0.00108 0.00622 -0.00046
Re38 -0.01908 0.06942 0.02226
Re39 0.00743 0.00306 0.00221
Re40 0.00117 0.00088 -0.00003
Re41 0.00215 0.00486 -0.00922
Re42 -0.00304 0.00578 -0.00343
Re43 0.00328 0.00371 -0.00734
Re44 -0.00100 0.00057 -0.00029
Re45 -0.00092 0.00149 -0.00182
Re46 0.00484 0.00830 0.02248
Re47 -0.00641 0.00529 -0.00035
Re48 0.01173 -0.00569 0.00138
Co1 -0.00407 0.00301 -0.00169
Co2 -0.01027 0.01021 -0.01279
Co3 0.00027 0.00007 0.00000
Co4 -0.00077 0.00079 -0.00022
Co5 -0.00137 0.00080 -0.00018
Co6 -0.00001 -0.00054 -0.00027
Co7 0.00821 0.01424 -0.00079
Co8 0.00075 -0.00048 0.00030
Au1 -0.02612 0.01655 0.02326
Au2 -0.00057 0.00000 0.00000
Au3 -0.00012 -0.00001 -0.00089
Au4 0.01809 0.02774 -0.00062
Au5 0.00025 -0.00075 0.00075
Au6 -0.00058 0.00008 0.00019
Au7 -0.00083 0.00057 -0.00007
Au8 -0.00004 0.00184 0.00048

Re13 moved by 0.00662 -0.01346 0.00000; energy -668469.838514
Re1 0.01300 -0.00894 0.00356
Re2 -0.00623 0.00017 0.00001
Re3 -0.00600 -0.02987 0.00359
Re4 -0.00332 0.00052 -0.00067
Re5 -0.00252 -0.00096 0.00047
Re6 0.00301 -0.00627 -0.00327
Re7 -0.00056 0.00126 0.00007
Re8 0.00024 -0.00247 -0.00212
Re9 0.00140 -0.00157 -0.00046
Re10 0.02073 -0.00807 -0.00731
Re11 0.01960 -0.00474 0.00690
Re12 0.00069 -0.00132 0.00463
Re13 -0.09470 0.24490 0.04126
Re14 -0.00619 0.00492 -0.00249
Re15 0.01466 0.00717 -0.00601
Re16 0.00066 -0.00147 -0.00046
Re17 -0.00193 -0.00092 -0.00075
Re18 0.00178 0.00241 -0.00044
Re19 -0.00384 -0.00524 -0.00784
Re20 0.00043 -0.00112 0.00025
Re21 -0.00020 -0.00134 -0.00084
Re22 0.00776 -0.00648 0.00191
Re23 0.00258 -0.00835 0.00471
Re24 -0.00105 0.00169 -0.00155
Re25 0.01187 -0.00786 -0.00028
Re26 0.00668 0.00842 0.00066
Re27 -0.00411 0.00490 0.00187
Re28 0.00071 0.00150 0.00027
Re29 -0.00043 0.00092 -0.00067
Re30 0.00403 0.00395 -0.00129
Re31 -0.00144 -0.00109 0.00044
Re32 0.00098 -0.00175 0.00072
Re33 0.00210 0.00045 -0.00238
Re34 0.00806 -0.00686 0.00503
Re35 0.00959 -0.00831 -0.00541
Re36 -0.01216 0.00694 0.00089
Re37 0.00338 -0.00631 0.00122
Re38 0.01645 -0.06415 -0.02120
Re39 -0.00780 -0.00228 -0.00155
Re40 -0.00318 -0.00034 -0.00170
Re41 -0.00398 -0.00485 0.01015
Re42 0.00389 -0.00662 0.00291
Re43 -0.00337 -0.00342 0.00751
Re44 0.00181 -0.00179 0.00020
Re45 0.00229 -0.00225 0.00109
Re46 -0.00593 -0.00733 -0.02126
Re47 0.00701 -0.00715 0.00008
Re48 -0.01237 0.00577 -0.00028
Co1 0.00382 -0.00321 0.00136
Co2 0.00970 -0.00928 0.01205
Co3 -0.00045 -0.00015 0.00023
Co4 0.00105 -0.00016 -0.00036
Co5 0.00060 -0.00090 0.00040
Co6 0.00008 0.00037 -0.00018
Co7 -0.00810 -0.01510 0.00113
Co8 0.00002 0.00096 0.00034
Au1 0.02635 -0.01704 -0.02454
Au2 0.00021 0.00056 -0.00088
Au3 -0.00034 -0.00058 0.00077
Au4 -0.01945 -0.02858 0.00067
Au5 0.00008 0.00033 -0.00020
Au6 0.00066 -0.00024 -0.00042
Au7 0.00145 -0.00012 -0.00022
Au8 0.00026 -0.00125 -0.00033

Re13 moved by -0.00395 -0.00634 0.01301; energy -668469.838192
Re1 -0.00353 0.00131 0.00343
Re2 -0.00148 -0.00015 -0.00104
Re3 0.00957 -0.02196 0.01420
Re4 -0.00358 -0.00099 -0.00177
Re5 -0.00007 -0.00079 0.00067
Re6 0.00159 0.00170 -0.00448
Re7 0.00032 0.00089 0.00180
Re8 -0.00089 0.00081 0.00221
Re9 -0.00019 0.00363 0.00276
Re10 0.00421 0.00036 -0.00062
Re11 0.00300 -0.00017 -0.00116
Re12 0.00451 -0.00349 0.00528
Re13 0.09783 0.09616 -0.25673
Re14 -0.00108 -0.00161 -0.00131
Re15 -0.03543 0.00110 0.01371
Re16 -0.00118 -0.00089 0.00523
Re17 -0.00029 -0.00104 0.00204
Re18 -0.00064 0.00185 -0.00533
Re19 0.00374 0.00369 0.01322
Re20 0.00171 -0.00092 0.00154
Re21 0.00193 0.00186 0.00301
Re22 -0.00043 -0.00221 0.00237
Re23 -0.01337 -0.02342 0.03747
Re24 -0.00558 0.00067 0.00820
Re25 0.00072 -0.00149 0.00201
Re26 0.00584 -0.00529 0.00683
Re27 -0.00197 0.00033 0.00092
Re28 0.00210 -0.00133 0.00010
Re29 0.00015 0.00240 -0.00102
Re30 -0.00390 -0.00047 -0.00222
Re31 -0.00080 -0.00156 0.00176
Re32 -0.00319 -0.00213 0.00337
Re33 -0.00217 -0.00005 0.00292
Re34 -0.00352 0.00443 -0.00268
Re35 -0.00304 0.00190 0.00105
Re36 0.00038 -0.00126 0.00027
Re37 -0.00109 -0.00365 0.00297
Re38 -0.00784 0.00053 0.00203
Re39 -0.00001 -0.00174 0.00071
Re40 -0.00289 -0.00422 -0.00065
Re41 -0.00687 -0.00632 0.02295
Re42 0.00297 -0.00472 -0.00174
Re43 -0.00835 -0.01337 0.02993
Re44 0.00066 -0.00419 0.00253
Re45 0.00257 -0.00229 0.00245
Re46 0.01233 0.02278 0.03623
Re47 0.00030 -0.00042 0.00132
Re48 -0.00169 -0.00095 0.00051
Co1 0.00071 -0.00051 -0.00151
Co2 0.01172 -0.01156 0.01606
Co3 -0.00027 -0.00068 -0.00156
Co4 0.00018 0.00034 0.00005
Co5 -0.00090 -0.00005 -0.00163
Co6 0.00069 -0.00002 -0.00061
Co7 -0.01181 -0.01948 0.00468
Co8 -0.00025 0.00097 0.00031
Au1 -0.02760 0.01869 0.02296
Au2 0.00006 0.00076 -0.00105
Au3 -0.00018 0.00047 0.00095
Au4 -0.01396 -0.02205 0.00029
Au5 0.00033 0.00009 -0.00063
Au6 -0.00064 -0.00113 0.00048
Au7 0.00049 0.00097 0.00325
Au8 0.00006 -0.00012 0.00072

Re13 moved by 0.00395 0.00634 -0.01301; energy -668469.838561
Re1 0.00335 -0.00137 -0.00306
Re2 0.00013 0.00192 0.00115
Re3 -0.00795 0.02071 -0.01343
Re4 0.00175 0.00150 0.00030
Re5 -0.00118 0.00106 0.00036
Re6 -0.00156 -0.00160 0.00393
Re7 0.00033 0.00034 -0.00166
Re8 0.00083 -0.00131 -0.00092
Re9 -0.00057 -0.00316 -0.00250
Re10 -0.00377 -0.00125 0.00111
Re11 -0.00412 0.00102 0.00025
Re12 -0.00210 0.00193 -0.00454
Re13 -0.09719 -0.09357 0.25344
Re14 0.00067 0.00206 -0.00003
Re15 0.03397 -0.00073 -0.01254
Re16 0.00271 -0.00040 -0.00544
Re17 0.00080 0.00137 -0.00183
Re18 -0.00051 -0.00235 0.00533
Re19 -0.00293 -0.00520 -0.01403
Re20 -0.00324 0.00171 -0.00181
Re21 -0.00351 -0.00039 -0.00272
Re22 0.00192 0.00084 -0.00237
Re23 0.01038 0.02171 -0.03292
Re24 0.00617 -0.00099 -0.00861
Re25 0.00053 0.00032 -0.00270
Re26 -0.00387 0.00491 -0.00748
Re27 0.00050 0.00079 -0.00032
Re28 -0.00148 0.00149 0.00002
Re29 0.00116 -0.00293 0.00067
Re30 0.00438 0.00004 0.00314
Re31 0.00174 -0.00027 -0.00131
Re32 0.00311 0.00271 -0.00364
Re33 0.00334 -0.00060 -0.00407
Re34 0.00249 -0.00339 0.00308
Re35 0.00382 -0.00361 -0.00080
Re36 -0.00034 0.00302 -0.00061
Re37 0.00336 0.00352 -0.00234
Re38 0.00737 0.00007 -0.00232
Re39 -0.00035 0.00217 -0.00010
Re40 0.00111 0.00517 -0.00114
Re41 0.00558 0.00788 -0.02453
Re42 -0.00227 0.00384 0.00140
Re43 0.00855 0.01398 -0.03026
Re44 0.00013 0.00298 -0.00271
Re45 -0.00132 0.00159 -0.00323
Re46 -0.01336 -0.02041 -0.03378
Re47 0.00015 -0.00153 -0.00167
Re48 0.00113 0.00094 0.00055
Co1 -0.00089 0.00028 0.00135
Co2 -0.01193 0.01224 -0.01654
Co3 0.00007 0.00057 0.00172
Co4 -0.00005 0.00025 -0.00064
Co5 -0.00002 0.00001 0.00183
Co6 -0.00062 -0.00016 0.00019
Co7 0.01209 0.01908 -0.00399
Co8 0.00107 -0.00049 0.00037
Au1 0.02702 -0.01907 -0.02292
Au2 -0.00037 -0.00022 0.00016
Au3 -0.00030 -0.00115 -0.00103
Au4 0.01300 0.02146 -0.00035
Au5 -0.00006 -0.00050 0.00117
Au6 0.00086 0.00099 -0.00067
Au7 0.00014 -0.00053 -0.00337
Au8 0.00014 0.00069 -0.00060

Re14 moved by 0.01500 0.00000 0.00000; energy -668469.838146
Re1 0.07021 0.00755 0.03003
Re2 0.01188 -0.00816 0.00093
Re3 0.01875 -0.00498 -0.00489
Re4 0.00246 0.00102 0.00167
Re5 0.00113 -0.00135 0.00037
Re6 -0.00082 0.00027 -0.00110
Re7 0.00159 -0.00047 -0.00217
Re8 -0.00070 -0.00048 0.00137
Re9 -0.00294 0.00160 0.00159
Re10 -0.00452 0.00619 0.00192
Re11 0.00507 0.00528 -0.00099
Re12 0.01392 -0.00430 -0.00227
Re13 -0.00168 0.00624 0.00101
Re14 -0.32746 -0.01737 0.02982
Re15 0.01623 0.00239 -0.00068
Re16 0.00412 -0.00055 -0.00319
Re17 0.00015 -0.00395 -0.00561
Re18 0.00343 0.00110 -0.00201
Re19 0.00261 -0.00150 -0.00055
Re20 0.00054 0.00555 -0.00887
Re21 -0.00126 0.00230 0.00002
Re22 0.02273 0.00192 0.02428
Re23 -0.00659 0.00886 0.00645
Re24 0.00896 -0.00361 0.00005
Re25 -0.00495 0.00361 -0.00174
Re26 0.01511 -0.00573 -0.00102
Re27 0.00777 -0.01108 0.00289
Re28 0.00150 -0.00001 0.00037
Re29 0.00173 -0.00354 0.00579
Re30 -0.00182 0.00212 0.00332
Re31 0.00269 -0.00052 -0.00329
Re32 -0.00043 0.00201 -0.00086
Re33 -0.00107 -0.00019 -0.00074
Re34 0.03063 -0.02302 -0.03803
Re35 -0.01326 0.00401 -0.00086
Re36 0.01053 -0.01683 0.00064
Re37 -0.00039 -0.00426 -0.01229
Re38 0.01142 0.01094 0.00135
Re39 0.01898 0.02785 -0.00313
Re40 0.00128 -0.00250 -0.00173
Re41 0.00078 -0.00099 0.00013
Re42 -0.00036 0.00316 0.00217
Re43 0.00274 -0.00124 0.00240
Re44 0.00029 0.00158 0.00173
Re45 -0.00053 -0.00067 -0.00163
Re46 -0.00542 0.00271 0.00067
Re47 -0.00024 -0.00083 0.00045
Re48 0.00636 0.00785 -0.01590
Co1 0.00049 -0.00050 0.00007
Co2 -0.00065 -0.00059 0.00068
Co3 0.00115 -0.00023 0.00104
Co4 0.00423 0.00579 0.00600
Co5 0.00134 -0.00009 0.00303
Co6 0.00043 0.00134 -0.00055
Co7 0.00069 -0.00160 -0.00058
Co8 0.00351 0.00197 0.00399
Au1 0.00130 -0.00212 0.00175
Au2 0.00003 0.00017 -0.00096
Au3 -0.00009 0.00010 0.00051
Au4 0.06325 0.00011 -0.02037
Au5 0.00049 -0.00087 -0.00028
Au6 0.00082 -0.00287 -0.00043
Au7 0.00015 0.00015 -0.00037
Au8 0.00168 0.00125 -0.00139

Re14 moved by -0.01500 0.00000 0.00000; energy -668469.838005
Re1 -0.07578 -0.00779 -0.03183
Re2 -0.01286 0.00980 -0.00074
Re3 -0.01793 0.00484 0.00559
Re4 -0.00438 -0.00044 -0.00317
Re5 -0.00234 0.00157 0.00075
Re6 0.00089 -0.00011 0.00046
Re7 -0.00088 0.00167 0.00231
Re8 0.00055 0.00008 0.00003
Re9 0.00217 -0.00107 -0.00135
Re10 0.00477 -0.00707 -0.00137
Re11 -0.00660 -0.00461 0.00032
Re12 -0.01195 0.00295 0.00281
Re13 0.00165 -0.00569 -0.00178
Re14 0.32758 0.01855 -0.03090
Re15 -0.01532 -0.00179 0.00144
Re16 -0.00227 -0.00040 0.00336
Re17 0.00028 0.00415 0.00577
Re18 -0.00412 -0.00164 0.00198
Re19 -0.00172 0.00003 -0.00009
Re20 -0.00194 -0.00472 0.00868
Re21 -0.00030 -0.00076 0.00033
Re22 -0.01961 -0.00419 -0.02315
Re23 0.00512 -0.00806 -0.00657
Re24 -0.00798 0.00311 -0.00079
Re25 0.00605 -0.00464 0.00103
Re26 -0.01366 0.00563 0.00040
Re27 -0.00923 0.01216 -0.00230
Re28 -0.00082 0.00017 -0.00021
Re29 -0.00045 0.00301 -0.00608
Re30 0.00204 -0.00241 -0.00249
Re31 -0.00174 -0.00129 0.00374
Re32 0.00032 -0.00146 0.00062
Re33 0.00210 -0.00036 -0.00028
Re34 -0.03357 0.02567 0.04051
Re35 0.01392 -0.00557 0.00117
Re36 -0.01032 0.01835 -0.00102
Re37 0.00338 0.00347 0.01284
Re38 -0.01172 -0.01041 -0.00167
Re39 -0.01978 -0.02895 0.00376
Re40 -0.00341 0.00304 0.00001
Re41 -0.00275 0.00127 0.00117
Re42 0.00124 -0.00429 -0.00265
Re43 -0.00270 0.00157 -0.00220
Re44 0.00049 -0.00270 -0.00184
Re45 0.00194 -0.00015 0.00096
Re46 0.00385 -0.00124 0.00027
Re47 0.00073 -0.00095 -0.00076
Re48 -0.00686 -0.00800 0.01715
Co1 -0.00072 0.00031 -0.00030
Co2 0.00081 0.00128 -0.00095
Co3 -0.00135 0.00016 -0.00077
Co4 -0.00390 -0.00510 -0.00638
Co5 -0.00235 0.00033 -0.00295
Co6 -0.00040 -0.00151 0.00014
Co7 -0.00088 0.00065 0.00094
Co8 -0.00279 -0.00153 -0.00333
Au1 -0.00271 0.00257 -0.00143
Au2 -0.00040 0.00038 0.00010
Au3 -0.00040 -0.00061 -0.00066
Au4 -0.05910 0.00010 0.01871
Au5 -0.00019 0.00043 0.00091
Au6 -0.00068 0.00276 0.00019
Au7 0.00046 0.00026 0.00007
Au8 -0.00148 -0.00076 0.00147

Re14 moved by -0.00662 0.01346 0.00000; energy -668469.838654
Re1 -0.02098 -0.00511 -0.01819
Re2 -0.00936 0.01147 -0.00171
Re3 -0.01312 0.00236 0.00367
Re4 -0.00330 0.00088 -0.00128
Re5 -0.00227 0.00122 0.00056
Re6 0.00240 -0.00018 0.00274
Re7 -0.00146 0.00229 0.00287
Re8 0.00200 -0.00052 -0.00082
Re9 0.00067 -0.00166 -0.00118
Re10 0.00434 -0.00365 0.00067
Re11 0.00137 -0.00065 -0.00152
Re12 -0.01885 0.00277 0.00128
Re13 0.00588 -0.00461 -0.00232
Re14 0.12836 -0.22142 -0.00230
Re15 -0.00376 0.01725 -0.00083
Re16 0.00039 0.00029 0.00189
Re17 -0.00243 0.00008 0.00447
Re18 0.00060 0.00494 -0.00385
Re19 -0.00038 0.00030 -0.00276
Re20 0.00427 0.00428 -0.00627
Re21 -0.00028 0.00002 0.00010
Re22 -0.02060 0.00874 -0.02420
Re23 0.00831 -0.00903 -0.00244
Re24 -0.00712 0.00557 0.00094
Re25 0.00437 -0.00055 0.00079
Re26 -0.01002 0.00917 -0.00096
Re27 -0.01388 0.01387 -0.00245
Re28 -0.00265 0.00278 -0.00149
Re29 -0.00325 -0.00152 -0.00571
Re30 -0.00050 -0.00170 -0.00198
Re31 -0.00175 0.00043 0.00065
Re32 -0.00002 -0.00018 0.00036
Re33 0.00225 -0.00152 -0.00007
Re34 -0.02409 0.02603 0.04066
Re35 0.01151 -0.00139 0.00530
Re36 -0.00768 0.01192 -0.00141
Re37 -0.00869 0.03552 0.01733
Re38 0.00452 0.01534 -0.00053
Re39 0.01348 0.02578 0.00039
Re40 -0.00209 0.00349 0.00176
Re41 -0.00260 0.00152 0.00101
Re42 0.00283 -0.00042 0.00108
Re43 -0.00160 0.00102 -0.00194
Re44 0.00271 0.00085 0.00111
Re45 0.00162 -0.00123 -0.00046
Re46 0.00739 0.00000 0.00274
Re47 0.00171 0.00380 -0.00311
Re48 0.00148 0.00641 -0.01289
Co1 -0.00019 0.00053 -0.00085
Co2 0.00002 0.00058 -0.00013
Co3 -0.00060 0.00009 0.00011
Co4 0.00304 0.00676 0.00568
Co5 -0.00915 0.02127 -0.00620
Co6 -0.00318 -0.00075 0.00151
Co7 -0.00041 0.00062 -0.00036
Co8 0.00173 0.00356 0.00490
Au1 -0.00087 0.00082 -0.00058
Au2 -0.00024 0.00016 -0.00030
Au3 -0.00136 -0.00082 -0.00032
Au4 -0.01859 -0.00268 0.00761
Au5 -0.00024 0.00091 0.00028
Au6 -0.00035 0.00175 0.00038
Au7 0.00032 0.00026 -0.00014
Au8 0.00035 0.00188 -0.00132

Re14 moved by 0.00662 -0.01346 0.00000; energy -668469.838563
Re1 0.01932 0.00510 0.01822
Re2 0.00822 -0.00975 0.00185
Re3 0.01418 -0.00259 -0.00320
Re4 0.00151 -0.00030 -0.00018
Re5 0.00100 -0.00095 0.00056
Re6 -0.00236 0.00034 -0.00335
Re7 0.00206 -0.00108 -0.00263
Re8 -0.00212 0.00000 0.00218
Re9 -0.00140 0.00217 0.00139
Re10 -0.00394 0.00275 -0.00013
Re11 -0.00245 0.00144 0.00061
Re12 0.02067 -0.00409 -0.00075
Re13 -0.00605 0.00498 0.00164
Re14 -0.12816 0.22340 -0.00011
Re15 0.00463 -0.01631 0.00151
Re16 0.00127 -0.00128 -0.00167
Re17 0.00292 0.00033 -0.00437
Re18 -0.00144 -0.00528 0.00357
Re19 0.00121 -0.00171 0.00221
Re20 -0.00560 -0.00351 0.00616
Re21 -0.00126 0.00141 0.00023
Re22 0.02393 -0.01092 0.02556
Re23 -0.00985 0.00989 0.00232
Re24 0.00810 -0.00608 -0.00159
Re25 -0.00320 -0.00039 -0.00153
Re26 0.01152 -0.00917 0.00025
Re27 0.01251 -0.01285 0.00322
Re28 0.00334 -0.00250 0.00160
Re29 0.00440 0.00089 0.00543
Re30 0.00061 0.00147 0.00272
Re31 0.00263 -0.00219 -0.00028
Re32 0.00001 0.00074 -0.00056
Re33 -0.00120 0.00094 -0.00095
Re34 0.02085 -0.02382 -0.03845
Re35 -0.01096 -0.00001 -0.00497
Re36 0.00784 -0.01028 0.00110
Re37 0.01283 -0.03908 -0.01786
Re38 -0.00491 -0.01482 0.00014
Re39 -0.01480 -0.02647 0.00031
Re40 -0.00003 -0.00309 -0.00357
Re41 0.00058 -0.00123 0.00028
Re42 -0.00199 -0.00069 -0.00155
Re43 0.00160 -0.00056 0.00209
Re44 -0.00189 -0.00197 -0.00122
Re45 -0.00018 0.00041 -0.00021
Re46 -0.00892 0.00133 -0.00179
Re47 -0.00117 -0.00597 0.00295
Re48 -0.00204 -0.00667 0.01427
Co1 0.00000 -0.00068 0.00064
Co2 0.00019 0.00010 -0.00013
Co3 0.00035 -0.00018 0.00019
Co4 -0.00278 -0.00613 -0.00619
Co5 0.00758 -0.01982 0.00581
Co6 0.00333 0.00060 -0.00201
Co7 0.00022 -0.00165 0.00069
Co8 -0.00099 -0.00307 -0.00418
Au1 -0.00045 -0.00047 0.00106
Au2 -0.00009 0.00038 -0.00056
Au3 0.00093 0.00032 0.00016
Au4 0.01860 0.00316 -0.00786
Au5 0.00052 -0.00134 0.00029
Au6 0.00056 -0.00193 -0.00063
Au7 0.00032 0.00013 -0.00017
Au8 -0.00014 -0.00138 0.00140

Re14 moved by -0.00395 -0.00634 0.01301; energy -668469.838131
Re1 -0.00765 -0.00015 0.00586
Re2 -0.00375 0.00057 0.00310
Re3 0.00440 0.00002 0.00002
Re4 0.00021 -0.00013 -0.00060
Re5 -0.00072 0.00002 0.00066
Re6 -0.00084 0.00031 -0.00195
Re7 0.00017 0.00149 0.00133
Re8 -0.00158 0.00054 0.00216
Re9 0.00106 -0.00038 -0.00150
Re10 0.00047 -0.00388 -0.00070
Re11 -0.00709 -0.00250 0.00204
Re12 -0.00287 0.00112 0.00019
Re13 -0.00277 0.00105 -0.00023
Re14 0.12022 0.12635 -0.25759
Re15 -0.00424 -0.00677 0.00380
Re16 -0.00280 -0.00109 0.00247
Re17 -0.00137 0.00459 0.00103
Re18 -0.00793 -0.01146 0.01784
Re19 -0.00107 -0.00061 0.00371
Re20 -0.00783 -0.01202 0.02625
Re21 -0.00063 0.00119 0.00413
Re22 0.02935 -0.02336 0.02413
Re23 0.00166 0.00201 -0.00333
Re24 0.00014 -0.00056 0.00079
Re25 0.00319 -0.00215 -0.00049
Re26 -0.00230 -0.00289 0.00096
Re27 -0.00077 0.00309 -0.00202
Re28 0.00213 -0.00340 0.00222
Re29 0.00598 -0.00092 0.00048
Re30 0.00128 0.00010 -0.00037
Re31 0.00033 -0.00232 0.00391
Re32 0.00097 -0.00089 0.00091
Re33 0.00021 0.00014 -0.00117
Re34 -0.03932 0.02114 0.03332
Re35 0.00115 0.00196 -0.00198
Re36 0.00230 0.00007 -0.00071
Re37 0.00298 -0.00830 0.00787
Re38 -0.00870 -0.01304 0.00134
Re39 -0.01630 -0.02619 -0.00029
Re40 -0.00279 0.00112 -0.00047
Re41 -0.00110 -0.00067 0.00080
Re42 0.00023 -0.00185 -0.00108
Re43 0.00063 0.00080 0.00125
Re44 0.00057 -0.00027 0.00418
Re45 0.00101 0.00009 0.00397
Re46 -0.00327 -0.00127 0.00006
Re47 0.00054 -0.00500 0.00324
Re48 -0.02197 -0.02966 0.06075
Co1 -0.00036 -0.00017 -0.00002
Co2 0.00109 0.00149 -0.00056
Co3 -0.00104 -0.00067 -0.00011
Co4 0.00071 0.00160 0.00847
Co5 0.00763 -0.01517 0.00927
Co6 0.00097 -0.00046 -0.00034
Co7 -0.00025 -0.00029 0.00043
Co8 0.00311 0.00471 0.01987
Au1 -0.00150 0.00095 0.00059
Au2 -0.00030 0.00068 -0.00007
Au3 0.00148 -0.00013 -0.00084
Au4 -0.04019 0.00231 0.01055
Au5 -0.00025 -0.00067 0.00112
Au6 -0.00122 0.00255 -0.00048
Au7 0.00053 0.00005 -0.00015
Au8 -0.00195 -0.00281 0.00199

Re14 moved by 0.00395 0.00634 -0.01301; energy -668469.838342
Re1 0.00747 0.00000 -0.00563
Re2 0.00236 0.00134 -0.00298
Re3 -0.00343 -0.00027 0.00047
Re4 -0.00208 0.00076 -0.00078
Re5 -0.00058 0.00026 0.00047
Re6 0.00088 -0.00013 0.00134
Re7 0.00042 -0.00024 -0.00115
Re8 0.00148 -0.00108 -0.00081
Re9 -0.00190 0.00094 0.00178
Re10 -0.00016 0.00293 0.00122
Re11 0.00562 0.00332 -0.00289
Re12 0.00484 -0.00241 0.00041
Re13 0.00264 -0.00057 -0.00042
Re14 -0.12013 -0.12400 0.25242
Re15 0.00494 0.00748 -0.00302
Re16 0.00467 0.00013 -0.00233
Re17 0.00203 -0.00441 -0.00087
Re18 0.00767 0.01236 -0.02019
Re19 0.00200 -0.00077 -0.00433
Re20 0.00651 0.01299 -0.02704
Re21 -0.00098 0.00023 -0.00424
Re22 -0.02621 0.02135 -0.02359
Re23 -0.00308 -0.00115 0.00315
Re24 0.00073 -0.00002 -0.00141
Re25 -0.00205 0.00119 -0.00017
Re26 0.00415 0.00266 -0.00159
Re27 -0.00071 -0.00199 0.00259
Re28 -0.00148 0.00371 -0.00214
Re29 -0.00500 0.00043 -0.00072
Re30 -0.00102 -0.00035 0.00113
Re31 0.00060 0.00058 -0.00351
Re32 -0.00110 0.00144 -0.00115
Re33 0.00087 -0.00075 0.00020
Re34 0.03660 -0.01907 -0.03206
Re35 -0.00046 -0.00346 0.00224
Re36 -0.00217 0.00165 0.00039
Re37 -0.00051 0.00820 -0.00722
Re38 0.00852 0.01380 -0.00167
Re39 0.01492 0.02503 0.00069
Re40 0.00077 -0.00069 -0.00121
Re41 -0.00083 0.00095 0.00047
Re42 0.00073 0.00093 0.00069
Re43 -0.00056 -0.00051 -0.00106
Re44 0.00020 -0.00088 -0.00432
Re45 0.00036 -0.00093 -0.00444
Re46 0.00167 0.00257 0.00083
Re47 0.00008 0.00278 -0.00338
Re48 0.02008 0.02704 -0.05387
Co1 0.00008 -0.00004 -0.00020
Co2 -0.00091 -0.00080 0.00032
Co3 0.00096 0.00055 0.00048
Co4 -0.00044 -0.00099 -0.00877
Co5 -0.00865 0.01554 -0.00919
Co6 -0.00099 0.00030 -0.00006
Co7 0.00009 -0.00078 -0.00010
Co8 -0.00266 -0.00483 -0.01970
Au1 0.00019 -0.00062 -0.00014
Au2 -0.00005 -0.00014 -0.00081
Au3 -0.00189 -0.00039 0.00067
Au4 0.04090 -0.00239 -0.01057
Au5 0.00047 0.00030 -0.00039
Au6 0.00136 -0.00262 0.00020
Au7 0.00010 0.00035 -0.00017
Au8 0.00210 0.00320 -0.00187

Re15 moved by 0.01500 0.00000 0.00000; energy -668469.838492
Re1 -0.00174 0.00345 -0.00123
Re2 0.00761 -0.00996 -0.00375
Re3 0.01450 -0.00352 0.00274
Re4 0.00070 -0.00130 -0.00110
Re5 0.00076 -0.00202 0.00138
Re6 -0.00177 0.00158 -0.00320
Re7 0.00254 -0.00054 -0.00303
Re8 -0.00198 -0.00042 0.00168
Re9 -0.00072 0.00219 0.00170
Re10 -0.00139 0.00058 0.00148
Re11 -0.00522 0.00237 -0.00151
Re12 0.01376 -0.00327 0.00138
Re13 0.04844 0.00616 -0.02412
Re14 0.01541 0.00288 0.00028
Re15 -0.26170 0.00968 -0.00031
Re16 0.00222 -0.00343 -0.00572
Re17 0.00111 -0.00036 -0.00105
Re18 0.00182 0.00318 0.00365
Re19 0.00204 -0.00032 0.00303
Re20 -0.00126 0.00103 -0.00026
Re21 0.00108 0.00626 0.00646
Re22 -0.01199 0.00332 0.00160
Re23 0.01796 -0.01565 0.02777
Re24 0.00498 0.00424 0.01657
Re25 0.00173 -0.01673 0.01639
Re26 0.01900 -0.00583 0.00239
Re27 0.01232 -0.00542 0.00183
Re28 0.00043 -0.00379 0.00428
Re29 0.00445 -0.00130 0.00160
Re30 -0.00022 -0.00093 0.00288
Re31 0.00279 -0.00193 0.00012
Re32 -0.00242 0.00123 -0.00046
Re33 -0.00014 -0.00076 -0.00114
Re34 -0.00671 0.01007 -0.00571
Re35 0.02987 -0.00973 -0.03665
Re36 0.01154 -0.01516 -0.00132
Re37 -0.00525 0.00310 0.00206
Re38 0.01689 0.02467 -0.00085
Re39 0.01111 0.01107 0.00111
Re40 0.00010 -0.00099 -0.00169
Re41 0.00193 0.00020 -0.00163
Re42 -0.00053 0.00226 -0.00119
Re43 0.00145 -0.00078 0.00192
Re44 -0.00004 0.00012 0.00048
Re45 0.00120 0.00264 -0.00185
Re46 0.00406 0.00518 0.00241
Re47 -0.00387 0.00614 -0.00209
Re48 0.00855 -0.00495 -0.00046
Co1 0.00049 -0.00015 0.00088
Co2 0.00287 0.00302 -0.00393
Co3 -0.00008 -0.00030 0.00039
Co4 0.00482 0.00554 -0.00657
Co5 0.02421 0.00295 0.00853
Co6 0.00103 0.00115 0.00054
Co7 0.00085 -0.00048 0.00063
Co8 0.00058 0.00014 0.00014
Au1 0.00034 -0.00146 -0.00093
Au2 0.00091 0.00087 -0.00064
Au3 -0.00002 -0.00200 0.00001
Au4 0.00525 -0.01545 -0.00655
Au5 -0.00001 -0.00014 0.00019
Au6 0.00157 0.00031 -0.00091
Au7 0.00031 0.00015 -0.00010
Au8 0.00149 0.00134 0.00144

Re15 moved by -0.01500 0.00000 0.00000; energy -668469.838655
Re1 0.00145 -0.00365 0.00144
Re2 -0.00898 0.01168 0.00382
Re3 -0.01331 0.00317 -0.00219
Re4 -0.00260 0.00193 -0.00029
Re5 -0.00195 0.00218 -0.00027
Re6 0.00176 -0.00148 0.00257
Re7 -0.00191 0.00175 0.00325
Re8 0.00189 -0.00005 -0.00037
Re9 0.00003 -0.00163 -0.00140
Re10 0.00182 -0.00156 -0.00097
Re11 0.00413 -0.00161 0.00065
Re12 -0.01175 0.00192 -0.00086
Re13 -0.04424 -0.00564 0.02206
Re14 -0.01615 -0.00328 -0.00173
Re15 0.26011 -0.01049 0.00029
Re16 -0.00061 0.00249 0.00587
Re17 -0.00057 0.00073 0.00118
Re18 -0.00289 -0.00406 -0.00391
Re19 -0.00120 -0.00107 -0.00352
Re20 -0.00015 -0.00029 0.00009
Re21 -0.00263 -0.00485 -0.00607
Re22 0.01354 -0.00451 -0.00173
Re23 -0.01764 0.01535 -0.02635
Re24 -0.00389 -0.00469 -0.01703
Re25 -0.00119 0.01686 -0.01746
Re26 -0.01723 0.00547 -0.00285
Re27 -0.01414 0.00667 -0.00132
Re28 0.00036 0.00407 -0.00419
Re29 -0.00343 0.00076 -0.00187
Re30 0.00033 0.00070 -0.00211
Re31 -0.00188 0.00018 0.00025
Re32 0.00233 -0.00067 0.00023
Re33 0.00122 0.00011 0.00015
Re34 0.00552 -0.00907 0.00616
Re35 -0.03126 0.00954 0.03866
Re36 -0.01159 0.01711 0.00104
Re37 0.00771 -0.00316 -0.00128
Re38 -0.01665 -0.02285 0.00064
Re39 -0.01150 -0.01058 -0.00059
Re40 -0.00219 0.00150 -0.00001
Re41 -0.00386 0.00011 0.00282
Re42 0.00144 -0.00318 0.00069
Re43 -0.00150 0.00113 -0.00181
Re44 0.00087 -0.00131 -0.00058
Re45 0.00015 -0.00348 0.00119
Re46 -0.00524 -0.00371 -0.00138
Re47 0.00446 -0.00805 0.00184
Re48 -0.00909 0.00484 0.00156
Co1 -0.00074 -0.00005 -0.00109
Co2 -0.00276 -0.00236 0.00377
Co3 -0.00009 0.00020 -0.00012
Co4 -0.00457 -0.00494 0.00608
Co5 -0.02684 -0.00308 -0.00897
Co6 -0.00079 -0.00139 -0.00089
Co7 -0.00107 -0.00052 -0.00029
Co8 0.00014 0.00026 0.00049
Au1 -0.00169 0.00179 0.00127
Au2 -0.00128 -0.00030 -0.00020
Au3 -0.00045 0.00142 -0.00018
Au4 -0.00579 0.01490 0.00627
Au5 0.00033 -0.00028 0.00039
Au6 -0.00135 -0.00048 0.00066
Au7 0.00031 0.00029 -0.00018
Au8 -0.00125 -0.00079 -0.00134

Re15 moved by -0.00662 0.01346 0.00000; energy -668469.838121
Re1 0.00605 -0.00289 0.00220
Re2 -0.01366 0.01501 0.00613
Re3 -0.01182 0.00686 -0.00114
Re4 -0.00298 0.00170 -0.00038
Re5 -0.00065 0.00371 -0.00251
Re6 0.00084 -0.00117 0.00020
Re7 -0.00101 0.00133 0.00282
Re8 0.00198 -0.00179 -0.00122
Re9 -0.00038 0.00008 -0.00025
Re10 0.00225 0.00698 0.00012
Re11 0.00750 -0.00073 -0.00148
Re12 -0.01879 0.00143 -0.00021
Re13 -0.00579 -0.00276 0.01492
Re14 -0.00531 0.01616 0.00066
Re15 0.12373 -0.28677 -0.03681
Re16 -0.00342 -0.00223 0.00643
Re17 -0.00168 0.00366 0.00285
Re18 0.00034 0.00355 0.00191
Re19 -0.00091 0.00064 0.00008
Re20 0.00071 -0.00017 0.00060
Re21 0.00327 0.00430 0.00873
Re22 0.01140 -0.00185 -0.00580
Re23 -0.00829 0.01969 -0.02546
Re24 0.00570 0.01065 0.01948
Re25 -0.01868 0.05978 -0.02707
Re26 -0.01337 0.00265 -0.00279
Re27 -0.01184 0.01062 0.00022
Re28 -0.00258 -0.00076 -0.00388
Re29 0.00007 0.00045 -0.00083
Re30 0.00276 -0.00049 -0.00238
Re31 -0.00054 0.00005 0.00308
Re32 0.00061 -0.00099 0.00012
Re33 0.00258 -0.00015 0.00052
Re34 0.00963 -0.00933 0.00139
Re35 -0.03666 0.01950 0.03883
Re36 -0.00926 0.01109 0.00244
Re37 0.00671 0.00088 -0.00088
Re38 0.01496 0.02958 0.00286
Re39 0.00474 0.01502 -0.00141
Re40 -0.00221 0.00168 -0.00016
Re41 -0.00381 0.00102 0.00156
Re42 0.00337 0.00000 -0.00206
Re43 -0.00164 0.00174 -0.00258
Re44 0.00059 -0.00151 0.00070
Re45 0.00222 0.00084 -0.00222
Re46 -0.00022 0.00035 -0.00033
Re47 0.00429 -0.00362 0.00007
Re48 -0.00726 0.00577 -0.00053
Co1 -0.00074 0.00067 -0.00024
Co2 0.00073 0.00331 -0.00410
Co3 -0.00025 0.00026 0.00011
Co4 0.00300 0.00601 -0.00559
Co5 -0.00323 0.00094 -0.00393
Co6 -0.00386 -0.00098 -0.00205
Co7 -0.00127 -0.00020 0.00060
Co8 -0.00019 -0.00094 -0.00048
Au1 -0.00051 0.00053 0.00094
Au2 -0.00040 0.00022 0.00031
Au3 -0.00032 0.00059 -0.00055
Au4 -0.02449 0.04783 0.01642
Au5 0.00001 0.00010 0.00054
Au6 -0.00256 -0.00071 0.00026
Au7 0.00036 0.00101 -0.00037
Au8 0.00015 0.00185 0.00160

Re15 moved by 0.00662 -0.01346 0.00000; energy -668469.838259
Re1 -0.00629 0.00284 -0.00192
Re2 0.01211 -0.01309 -0.00581
Re3 0.01313 -0.00733 0.00171
Re4 0.00111 -0.00110 -0.00103
Re5 -0.00051 -0.00337 0.00350
Re6 -0.00083 0.00126 -0.00084
Re7 0.00168 -0.00021 -0.00268
Re8 -0.00210 0.00133 0.00254
Re9 -0.00042 0.00044 0.00058
Re10 -0.00187 -0.00749 0.00058
Re11 -0.00868 0.00162 0.00062
Re12 0.02099 -0.00278 0.00071
Re13 0.00664 0.00293 -0.01573
Re14 0.00484 -0.01652 -0.00210
Re15 -0.12442 0.28695 0.03745
Re16 0.00516 0.00142 -0.00622
Re17 0.00228 -0.00347 -0.00275
Re18 -0.00122 -0.00448 -0.00193
Re19 0.00182 -0.00207 -0.00071
Re20 -0.00219 0.00089 -0.00077
Re21 -0.00490 -0.00286 -0.00839
Re22 -0.00972 0.00061 0.00573
Re23 0.00848 -0.01980 0.02652
Re24 -0.00469 -0.01120 -0.01993
Re25 0.01781 -0.05658 0.02450
Re26 0.01510 -0.00293 0.00215
Re27 0.01008 -0.00932 0.00038
Re28 0.00334 0.00086 0.00395
Re29 0.00111 -0.00091 0.00061
Re30 -0.00256 0.00016 0.00323
Re31 0.00152 -0.00185 -0.00265
Re32 -0.00073 0.00154 -0.00037
Re33 -0.00153 -0.00039 -0.00154
Re34 -0.01070 0.01031 -0.00097
Re35 0.03510 -0.02019 -0.03654
Re36 0.00926 -0.00921 -0.00272
Re37 -0.00430 -0.00112 0.00157
Re38 -0.01419 -0.02802 -0.00315
Re39 -0.00514 -0.01464 0.00197
Re40 0.00018 -0.00121 -0.00154
Re41 0.00177 -0.00071 -0.00031
Re42 -0.00243 -0.00096 0.00157
Re43 0.00170 -0.00139 0.00278
Re44 0.00022 0.00035 -0.00079
Re45 -0.00088 -0.00167 0.00158
Re46 -0.00139 0.00101 0.00121
Re47 -0.00381 0.00168 -0.00034
Re48 0.00671 -0.00589 0.00159
Co1 0.00052 -0.00080 0.00002
Co2 -0.00061 -0.00267 0.00391
Co3 0.00004 -0.00034 0.00017
Co4 -0.00275 -0.00549 0.00517
Co5 0.00209 -0.00099 0.00409
Co6 0.00394 0.00075 0.00157
Co7 0.00101 -0.00084 -0.00023
Co8 0.00090 0.00138 0.00109
Au1 -0.00090 -0.00012 -0.00050
Au2 0.00006 0.00035 -0.00112
Au3 -0.00019 -0.00112 0.00040
Au4 0.02594 -0.05172 -0.01795
Au5 0.00030 -0.00051 0.00003
Au6 0.00268 0.00056 -0.00050
Au7 0.00026 -0.00060 0.00007
Au8 0.00009 -0.00130 -0.00150

Re15 moved by -0.00395 -0.00634 0.01301; energy -668469.838612
Re1 -0.00120 -0.00203 0.00018
Re2 0.00493 -0.00538 -0.00172
Re3 -0.00052 -0.00055 0.00191
Re4 -0.00108 0.00064 -0.00089
Re5 0.00017 -0.00223 0.00303
Re6 -0.00009 -0.00035 -0.00072
Re7 -0.00170 0.00072 0.00240
Re8 0.00101 0.00069 -0.00006
Re9 -0.00091 0.00029 0.00093
Re10 -0.00063 -0.00091 0.00128
Re11 -0.00069 0.00119 0.00105
Re12 0.01048 -0.00216 -0.00139
Re13 -0.02897 -0.00002 0.01363
Re14 -0.00631 -0.01098 0.00045
Re15 0.06389 0.09355 -0.23097
Re16 -0.00151 0.00296 -0.00013
Re17 -0.00008 0.00106 0.00132
Re18 0.00272 0.00574 0.01361
Re19 -0.00004 -0.00057 0.00142
Re20 -0.00056 -0.00055 0.00258
Re21 0.00216 0.00491 0.01300
Re22 0.00232 -0.00626 0.00145
Re23 0.02142 -0.01742 0.02400
Re24 0.01163 0.01695 0.03411
Re25 0.01288 -0.03251 0.01373
Re26 -0.00477 0.00165 -0.00232
Re27 -0.00169 0.00036 0.00070
Re28 0.00522 -0.00007 0.00024
Re29 0.00171 0.00022 0.00119
Re30 -0.00123 0.00001 0.00074
Re31 0.00058 -0.00096 0.00163
Re32 -0.00042 0.00132 -0.00116
Re33 0.00041 -0.00028 0.00015
Re34 -0.00775 -0.00131 0.00113
Re35 -0.03192 0.01692 0.03358
Re36 -0.00557 0.00855 -0.00228
Re37 0.00026 -0.00218 -0.00002
Re38 -0.01439 -0.02316 -0.00398
Re39 -0.00747 -0.01102 0.00278
Re40 -0.00091 0.00054 -0.00068
Re41 -0.00193 -0.00018 0.00192
Re42 -0.00113 -0.00268 0.00248
Re43 0.00070 -0.00127 0.00154
Re44 0.00099 -0.00006 0.00211
Re45 -0.00212 -0.00446 0.00762
Re46 -0.00130 -0.00107 0.00138
Re47 0.00104 -0.00157 0.00103
Re48 -0.00129 -0.00085 0.00342
Co1 0.00007 -0.00021 -0.00097
Co2 -0.00588 -0.01045 0.02722
Co3 0.00002 -0.00004 -0.00020
Co4 -0.00757 -0.01070 0.01968
Co5 -0.00252 -0.00355 0.00660
Co6 0.00210 -0.00052 0.00094
Co7 -0.00024 -0.00101 -0.00044
Co8 0.00005 -0.00016 0.00077
Au1 -0.00132 0.00081 0.00080
Au2 -0.00030 0.00069 -0.00007
Au3 0.00038 -0.00140 -0.00040
Au4 -0.00030 -0.00004 -0.00076
Au5 0.00013 -0.00029 0.00023
Au6 -0.00193 0.00007 -0.00015
Au7 0.00066 0.00076 0.00001
Au8 0.00034 0.00079 -0.00064

Re15 moved by 0.00395 0.00634 -0.01301; energy -668469.838589
Re1 0.00106 0.00196 0.00013
Re2 -0.00651 0.00728 0.00195
Re3 0.00132 0.00034 -0.00140
Re4 -0.00078 0.00001 -0.00049
Re5 -0.00141 0.00260 -0.00207
Re6 0.00004 0.00056 0.00009
Re7 0.00228 0.00047 -0.00208
Re8 -0.00111 -0.00112 0.00137
Re9 0.00018 0.00017 -0.00067
Re10 0.00098 -0.00017 -0.00089
Re11 -0.00039 -0.00027 -0.00191
Re12 -0.00818 0.00075 0.00193
Re13 0.03003 0.00051 -0.01462
Re14 0.00560 0.01049 -0.00201
Re15 -0.06448 -0.09531 0.23029
Re16 0.00334 -0.00401 0.00040
Re17 0.00057 -0.00075 -0.00114
Re18 -0.00407 -0.00702 -0.01426
Re19 0.00094 -0.00084 -0.00197
Re20 -0.00081 0.00138 -0.00308
Re21 -0.00372 -0.00344 -0.01276
Re22 -0.00052 0.00494 -0.00172
Re23 -0.02201 0.01787 -0.02337
Re24 -0.01033 -0.01698 -0.03355
Re25 -0.01226 0.03276 -0.01468
Re26 0.00669 -0.00197 0.00174
Re27 0.00024 0.00068 -0.00012
Re28 -0.00466 0.00031 -0.00003
Re29 -0.00055 -0.00075 -0.00142
Re30 0.00146 -0.00034 0.00008
Re31 0.00031 -0.00082 -0.00123
Re32 0.00034 -0.00078 0.00092
Re33 0.00063 -0.00034 -0.00119
Re34 0.00637 0.00242 -0.00084
Re35 0.03170 -0.01763 -0.03242
Re36 0.00548 -0.00661 0.00200
Re37 0.00216 0.00226 0.00078
Re38 0.01479 0.02484 0.00373
Re39 0.00706 0.01141 -0.00222
Re40 -0.00112 -0.00004 -0.00099
Re41 0.00006 0.00052 -0.00080
Re42 0.00209 0.00174 -0.00297
Re43 -0.00065 0.00154 -0.00126
Re44 -0.00020 -0.00113 -0.00215
Re45 0.00350 0.00367 -0.00828
Re46 -0.00043 0.00239 -0.00055
Re47 -0.00044 -0.00024 -0.00129
Re48 0.00066 0.00058 -0.00205
Co1 -0.00034 0.00015 0.00079
Co2 0.00659 0.01192 -0.02925
Co3 -0.00025 -0.00005 0.00045
Co4 0.00737 0.01043 -0.01844
Co5 0.00157 0.00338 -0.00644
Co6 -0.00201 0.00033 -0.00138
Co7 0.00016 0.00000 0.00082
Co8 0.00072 0.00066 -0.00009
Au1 -0.00005 -0.00045 -0.00041
Au2 -0.00007 -0.00011 -0.00071
Au3 -0.00086 0.00083 0.00027
Au4 -0.00020 0.00000 0.00073
Au5 0.00018 -0.00014 0.00032
Au6 0.00203 -0.00021 -0.00010
Au7 0.00002 -0.00035 -0.00025
Au8 -0.00009 -0.00027 0.00072

Re16 moved by 0.01500 0.00000 0.00000; energy -668469.838365
Re1 -0.00075 0.00053 0.00112
Re2 0.00096 -0.00019 0.00033
Re3 0.00024 -0.00474 0.00530
Re4 0.01209 -0.00849 -0.00075
Re5 0.00893 -0.01138 -0.00280
Re6 -0.00560 0.00143 0.01256
Re7 0.01168 -0.01672 -0.00040
Re8 0.02026 0.00033 -0.02481
Re9 -0.00217 -0.00034 -0.00021
Re10 -0.00062 0.00149 0.00113
Re11 -0.00269 0.00191 -0.00181
Re12 0.00340 -0.00126 0.00122
Re13 0.00183 0.00143 -0.00141
Re14 0.00303 0.00125 -0.00343
Re15 0.00159 -0.00401 -0.00391
Re16 -0.29953 -0.02121 -0.02559
Re17 0.01818 0.01691 0.00107
Re18 0.04251 0.00869 -0.02253
Re19 0.00714 0.01070 0.02113
Re20 0.03049 -0.02452 0.03678
Re21 0.00580 0.00590 0.00038
Re22 0.00137 0.00196 -0.00231
Re23 -0.00053 0.00118 -0.00032
Re24 0.00221 -0.00065 0.00295
Re25 -0.00095 0.00114 -0.00269
Re26 0.00492 -0.00011 0.00205
Re27 0.00056 -0.00038 0.00063
Re28 0.01435 -0.00626 0.00000
Re29 0.01963 -0.00468 0.00630
Re30 -0.00095 0.00580 -0.00048
Re31 0.01535 -0.00414 0.00314
Re32 -0.00415 0.00297 -0.00016
Re33 -0.00545 0.00892 -0.00743
Re34 -0.00110 0.00030 -0.00008
Re35 -0.00139 -0.00057 0.00017
Re36 0.00255 -0.00010 -0.00294
Re37 0.00075 0.00293 -0.00084
Re38 0.00119 0.00009 0.00037
Re39 0.00159 -0.00152 -0.00001
Re40 0.01107 0.01185 -0.00190
Re41 0.01500 0.00357 0.00144
Re42 -0.00480 0.00385 0.00111
Re43 0.00868 -0.00386 -0.00153
Re44 -0.00474 0.00598 -0.00091
Re45 -0.01334 0.00550 0.00039
Re46 0.00014 0.00564 0.00849
Re47 -0.00052 -0.00095 0.00094
Re48 0.00151 -0.00083 0.00365
Co1 0.00017 0.00152 0.00007
Co2 0.00424 -0.00222 -0.00482
Co3 0.00554 0.00531 -0.00757
Co4 0.00041 0.00002 0.00060
Co5 -0.00004 -0.00330 -0.00105
Co6 0.00029 -0.00087 0.00001
Co7 -0.00065 -0.00123 -0.00079
Co8 0.00076 0.00002 -0.00011
Au1 0.06324 -0.00005 0.02140
Au2 0.00027 0.00075 -0.00112
Au3 -0.00046 -0.00024 -0.00010
Au4 0.00240 0.00629 -0.01189
Au5 0.00086 -0.00273 0.00064
Au6 0.00068 0.00029 -0.00089
Au7 0.00207 0.00138 0.00164
Au8 0.00045 -0.00023 0.00061

Re16 moved by -0.01500 0.00000 0.00000; energy -668469.838197
Re1 0.00069 -0.00069 -0.00078
Re2 -0.00235 0.00206 -0.00019
Re3 0.00067 0.00441 -0.00473
Re4 -0.01360 0.00890 -0.00071
Re5 -0.01009 0.01164 0.00392
Re6 0.00587 -0.00190 -0.01292
Re7 -0.01099 0.01775 0.00053
Re8 -0.01872 -0.00195 0.02492
Re9 0.00146 0.00088 0.00052
Re10 0.00092 -0.00241 -0.00055
Re11 0.00153 -0.00103 0.00095
Re12 -0.00133 -0.00016 -0.00068
Re13 -0.00177 -0.00096 0.00083
Re14 -0.00335 -0.00091 0.00219
Re15 -0.00123 0.00416 0.00482
Re16 0.30057 0.02093 0.02581
Re17 -0.01806 -0.01788 -0.00100
Re18 -0.04769 -0.00935 0.02427
Re19 -0.00616 -0.01226 -0.02187
Re20 -0.03391 0.02708 -0.03903
Re21 -0.00787 -0.00462 -0.00024
Re22 0.00020 -0.00306 0.00226
Re23 -0.00096 -0.00028 0.00008
Re24 -0.00128 0.00004 -0.00369
Re25 0.00213 -0.00218 0.00199
Re26 -0.00303 -0.00014 -0.00264
Re27 -0.00206 0.00145 -0.00005
Re28 -0.01395 0.00648 0.00018
Re29 -0.01860 0.00428 -0.00672
Re30 0.00142 -0.00603 0.00138
Re31 -0.01450 0.00231 -0.00278
Re32 0.00407 -0.00231 -0.00004
Re33 0.00660 -0.00952 0.00637
Re34 0.00004 0.00069 0.00044
Re35 0.00209 -0.00099 0.00015
Re36 -0.00245 0.00178 0.00247
Re37 0.00160 -0.00300 0.00171
Re38 -0.00158 0.00039 -0.00070
Re39 -0.00192 0.00198 0.00059
Re40 -0.01302 -0.01126 0.00022
Re41 -0.01645 -0.00286 -0.00005
Re42 0.00557 -0.00483 -0.00151
Re43 -0.00860 0.00430 0.00168
Re44 0.00545 -0.00711 0.00079
Re45 0.01465 -0.00624 -0.00110
Re46 -0.00174 -0.00422 -0.00762
Re47 0.00103 -0.00092 -0.00119
Re48 -0.00190 0.00078 -0.00258
Co1 -0.00047 -0.00166 -0.00031
Co2 -0.00438 0.00310 0.00465
Co3 -0.00570 -0.00538 0.00767
Co4 -0.00016 0.00060 -0.00120
Co5 -0.00075 0.00324 0.00121
Co6 -0.00018 0.00075 -0.00044
Co7 0.00051 0.00025 0.00119
Co8 0.00001 0.00047 0.00080
Au1 -0.06002 0.00044 -0.01931
Au2 -0.00062 -0.00017 0.00027
Au3 -0.00002 -0.00029 -0.00006
Au4 -0.00284 -0.00624 0.01186
Au5 -0.00058 0.00235 -0.00006
Au6 -0.00051 -0.00043 0.00062
Au7 -0.00147 -0.00099 -0.00198
Au8 -0.00024 0.00072 -0.00059

Re16 moved by -0.00662 0.01346 0.00000; energy -668469.838782
Re1 0.00207 -0.00119 -0.00308
Re2 -0.00220 0.00381 -0.00187
Re3 -0.00308 -0.00005 -0.00531
Re4 -0.00965 0.01124 0.00118
Re5 -0.01375 0.01361 0.00434
Re6 -0.00057 0.02124 -0.01533
Re7 -0.00879 0.01140 0.00045
Re8 -0.02137 0.00874 0.02579
Re9 0.00191 0.00736 0.00212
Re10 0.00034 -0.00128 -0.00062
Re11 0.00063 -0.00128 0.00058
Re12 0.00002 0.00045 0.00306
Re13 0.00160 0.00186 0.00183
Re14 -0.00160 0.00047 0.00030
Re15 -0.00314 -0.00131 0.00367
Re16 0.11445 -0.20824 0.01300
Re17 0.00504 0.02058 -0.00306
Re18 -0.00892 -0.00745 0.01475
Re19 0.00409 0.00480 0.01784
Re20 -0.02527 0.02598 -0.04103
Re21 0.00139 -0.00009 0.00208
Re22 0.00285 0.00204 -0.00130
Re23 -0.00016 -0.00007 -0.00082
Re24 -0.00154 0.00143 -0.00008
Re25 -0.00061 -0.00113 0.00195
Re26 -0.00044 0.00021 -0.00134
Re27 -0.00215 0.00125 -0.00015
Re28 -0.01037 0.01025 0.00188
Re29 -0.01361 0.00146 -0.00416
Re30 0.00526 -0.00483 0.00174
Re31 -0.02069 0.00214 -0.00097
Re32 0.00794 -0.00057 -0.00253
Re33 0.00996 -0.01010 0.00233
Re34 0.00164 0.00059 0.00218
Re35 0.00265 -0.00244 -0.00059
Re36 -0.00199 0.00207 0.00172
Re37 0.00365 0.00106 0.00028
Re38 -0.00312 0.00323 0.00072
Re39 -0.00196 0.00113 0.00018
Re40 0.00398 0.01641 0.00080
Re41 -0.00395 0.01706 0.00101
Re42 0.00427 -0.00092 -0.00099
Re43 -0.00770 0.00607 -0.00144
Re44 0.00486 -0.00366 -0.00062
Re45 0.01149 -0.00177 -0.00486
Re46 0.00341 0.00509 0.00645
Re47 0.00063 -0.00142 0.00039
Re48 -0.00181 0.00173 -0.00349
Co1 -0.00202 -0.00174 -0.00052
Co2 -0.01098 0.02710 0.00853
Co3 0.00249 0.00728 -0.00708
Co4 0.00033 0.00033 -0.00084
Co5 0.00016 0.00135 0.00098
Co6 -0.00014 0.00026 0.00075
Co7 0.00006 -0.00039 -0.00048
Co8 0.00030 0.00062 0.00092
Au1 -0.01878 -0.00138 -0.00746
Au2 -0.00175 -0.00039 -0.00017
Au3 -0.00043 -0.00025 0.00015
Au4 0.00444 0.00558 -0.01364
Au5 -0.00006 0.00132 -0.00068
Au6 0.00013 0.00027 -0.00016
Au7 0.00053 0.00155 0.00113
Au8 0.00000 0.00154 -0.00041

Re16 moved by 0.00662 -0.01346 0.00000; energy -668469.838723
Re1 -0.00214 0.00105 0.00342
Re2 0.00082 -0.00207 0.00211
Re3 0.00407 -0.00010 0.00592
Re4 0.00800 -0.01073 -0.00261
Re5 0.01262 -0.01333 -0.00343
Re6 0.00179 -0.02394 0.01572
Re7 0.00940 -0.01022 -0.00029
Re8 0.02318 -0.01031 -0.02594
Re9 -0.00254 -0.00729 -0.00191
Re10 0.00005 0.00036 0.00116
Re11 -0.00173 0.00217 -0.00140
Re12 0.00196 -0.00181 -0.00264
Re13 -0.00162 -0.00123 -0.00214
Re14 0.00136 -0.00008 -0.00160
Re15 0.00342 0.00134 -0.00272
Re16 -0.11227 0.20830 -0.01180
Re17 -0.00523 -0.02123 0.00308
Re18 0.00666 0.00681 -0.01438
Re19 -0.00333 -0.00639 -0.01862
Re20 0.02157 -0.02394 0.03891
Re21 -0.00289 0.00156 -0.00176
Re22 -0.00127 -0.00313 0.00125
Re23 -0.00133 0.00092 0.00061
Re24 0.00239 -0.00201 -0.00060
Re25 0.00166 0.00015 -0.00259
Re26 0.00214 -0.00049 0.00070
Re27 0.00060 -0.00014 0.00074
Re28 0.01081 -0.00991 -0.00165
Re29 0.01489 -0.00194 0.00399
Re30 -0.00493 0.00443 -0.00093
Re31 0.02138 -0.00390 0.00134
Re32 -0.00794 0.00108 0.00232
Re33 -0.00890 0.00951 -0.00339
Re34 -0.00270 0.00027 -0.00180
Re35 -0.00191 0.00087 0.00087
Re36 0.00205 -0.00029 -0.00210
Re37 -0.00135 -0.00112 0.00057
Re38 0.00272 -0.00263 -0.00102
Re39 0.00156 -0.00062 0.00038
Re40 -0.00605 -0.01583 -0.00242
Re41 0.00254 -0.01603 0.00044
Re42 -0.00338 0.00004 0.00062
Re43 0.00776 -0.00561 0.00151
Re44 -0.00400 0.00245 0.00051
Re45 -0.01020 0.00114 0.00412
Re46 -0.00496 -0.00376 -0.00564
Re47 -0.00009 -0.00045 -0.00063
Re48 0.00130 -0.00174 0.00442
Co1 0.00183 0.00162 0.00036
Co2 0.01031 -0.02495 -0.00813
Co3 -0.00269 -0.00742 0.00730
Co4 -0.00004 0.00028 0.00022
Co5 -0.00089 -0.00152 -0.00091
Co6 0.00021 -0.00043 -0.00116
Co7 -0.00017 -0.00061 0.00088
Co8 0.00048 -0.00007 -0.00026
Au1 0.01799 0.00204 0.00816
Au2 0.00146 0.00097 -0.00067
Au3 -0.00004 -0.00030 -0.00030
Au4 -0.00505 -0.00542 0.01364
Au5 0.00040 -0.00177 0.00126
Au6 0.00001 -0.00043 -0.00012
Au7 0.00005 -0.00114 -0.00146
Au8 0.00021 -0.00103 0.00048

Re16 moved by -0.00395 -0.00634 0.01301; energy -668469.838338
Re1 -0.00084 -0.00064 -0.00023
Re2 0.00113 -0.00217 0.00246
Re3 0.00666 -0.00105 0.00021
Re4 -0.00059 -0.00136 0.00041
Re5 0.00323 -0.00379 -0.00146
Re6 0.00355 -0.01346 0.01236
Re7 -0.00482 0.00751 -0.00230
Re8 -0.02599 0.01316 0.02788
Re9 -0.00125 -0.00264 0.00017
Re10 -0.00004 -0.00076 0.00085
Re11 -0.00099 0.00188 -0.00161
Re12 0.00139 -0.00091 0.00216
Re13 -0.00029 0.00014 0.00571
Re14 -0.00385 -0.00012 0.00196
Re15 -0.00404 0.00631 0.00095
Re16 0.06777 0.11035 -0.27250
Re17 -0.00851 -0.01551 -0.00080
Re18 -0.02612 -0.00313 0.01644
Re19 0.01030 0.01763 0.03481
Re20 0.03132 -0.02202 0.03560
Re21 -0.00311 -0.00109 -0.00010
Re22 -0.00157 -0.00535 0.00851
Re23 -0.00058 0.00113 0.00437
Re24 0.00038 0.00015 0.00133
Re25 0.00171 -0.00163 -0.00034
Re26 0.00144 -0.00013 0.00108
Re27 -0.00052 0.00054 0.00023
Re28 -0.00085 -0.00007 -0.00035
Re29 -0.00666 0.00167 -0.00218
Re30 -0.00086 -0.00153 0.00009
Re31 0.01139 -0.00248 -0.00134
Re32 -0.00101 0.00137 0.00177
Re33 -0.00562 -0.00149 -0.00022
Re34 0.00022 0.00088 0.00093
Re35 0.00141 -0.00081 -0.00028
Re36 -0.00178 0.00054 0.00177
Re37 -0.00110 -0.00414 0.00312
Re38 -0.00035 0.00098 0.00044
Re39 -0.00030 0.00026 0.00061
Re40 -0.00894 -0.01309 0.00084
Re41 -0.00938 -0.01277 0.00192
Re42 -0.00044 -0.00166 -0.00047
Re43 -0.00012 -0.00089 0.00365
Re44 0.00100 -0.00013 0.00094
Re45 0.00281 -0.00834 0.00072
Re46 0.00234 0.00601 0.01533
Re47 0.00059 -0.00003 0.00216
Re48 0.00028 -0.00230 0.00278
Co1 0.00078 -0.00012 0.00075
Co2 -0.00244 -0.00374 0.00726
Co3 -0.00803 -0.01322 0.02295
Co4 -0.00012 0.00069 -0.00059
Co5 -0.00090 0.00147 0.00081
Co6 -0.00012 0.00030 -0.00109
Co7 -0.00005 -0.00026 0.00084
Co8 0.00066 0.00084 -0.00026
Au1 -0.00100 0.00027 -0.00033
Au2 -0.00147 0.00048 -0.00076
Au3 -0.00014 -0.00030 -0.00012
Au4 -0.01825 -0.03019 0.05952
Au5 0.00105 -0.00232 0.00038
Au6 0.00060 0.00065 0.00036
Au7 0.00028 0.00006 -0.00096
Au8 0.00075 0.00037 0.00088

Re16 moved by 0.00395 0.00634 -0.01301; energy -668469.838234
Re1 0.00070 0.00049 0.00057
Re2 -0.00245 0.00387 -0.00221
Re3 -0.00556 0.00075 0.00028
Re4 -0.00135 0.00211 -0.00179
Re5 -0.00428 0.00392 0.00253
Re6 -0.00333 0.01278 -0.01255
Re7 0.00563 -0.00649 0.00243
Re8 0.02660 -0.01435 -0.02715
Re9 0.00048 0.00326 0.00018
Re10 0.00036 -0.00014 -0.00029
Re11 -0.00018 -0.00101 0.00077
Re12 0.00071 -0.00048 -0.00169
Re13 0.00022 0.00056 -0.00603
Re14 0.00345 0.00051 -0.00319
Re15 0.00426 -0.00607 -0.00011
Re16 -0.06355 -0.10790 0.27042
Re17 0.00844 0.01483 0.00106
Re18 0.02391 0.00244 -0.01599
Re19 -0.00978 -0.01976 -0.03655
Re20 -0.03405 0.02324 -0.03648
Re21 0.00164 0.00263 0.00047
Re22 0.00312 0.00424 -0.00864
Re23 -0.00094 -0.00027 -0.00422
Re24 0.00049 -0.00073 -0.00206
Re25 -0.00050 0.00057 -0.00034
Re26 0.00028 -0.00008 -0.00169
Re27 -0.00101 0.00052 0.00031
Re28 0.00164 0.00014 0.00052
Re29 0.00764 -0.00206 0.00187
Re30 0.00108 0.00113 0.00075
Re31 -0.01071 0.00075 0.00170
Re32 0.00092 -0.00088 -0.00198
Re33 0.00695 0.00077 -0.00069
Re34 -0.00124 0.00008 -0.00052
Re35 -0.00067 -0.00078 0.00057
Re36 0.00195 0.00118 -0.00231
Re37 0.00334 0.00395 -0.00229
Re38 0.00002 -0.00048 -0.00076
Re39 -0.00009 0.00021 -0.00008
Re40 0.00689 0.01363 -0.00245
Re41 0.00798 0.01375 -0.00026
Re42 0.00130 0.00059 0.00007
Re43 0.00025 0.00147 -0.00390
Re44 -0.00025 -0.00114 -0.00104
Re45 -0.00170 0.00783 -0.00130
Re46 -0.00390 -0.00462 -0.01422
Re47 -0.00006 -0.00183 -0.00248
Re48 -0.00077 0.00236 -0.00188
Co1 -0.00102 -0.00003 -0.00095
Co2 0.00254 0.00440 -0.00732
Co3 0.00838 0.01391 -0.02447
Co4 0.00041 -0.00009 0.00003
Co5 0.00009 -0.00156 -0.00067
Co6 0.00024 -0.00056 0.00064
Co7 -0.00010 -0.00076 -0.00052
Co8 0.00003 -0.00038 0.00092
Au1 -0.00028 0.00012 0.00085
Au2 0.00116 0.00009 -0.00010
Au3 -0.00033 -0.00022 0.00000
Au4 0.01643 0.02799 -0.05500
Au5 -0.00076 0.00194 0.00020
Au6 -0.00042 -0.00083 -0.00068
Au7 0.00033 0.00034 0.00061
Au8 -0.00056 0.00014 -0.00088

Re17 moved by 0.01500 0.00000 0.00000; energy -668469.838721
Re1 -0.00002 -0.00070 -0.00203
Re2 0.00064 -0.00290 0.00425
Re3 0.00397 0.00034 0.00210
Re4 0.01644 -0.00746 -0.00539
Re5 0.01375 -0.00691 0.00020
Re6 0.04129 0.01293 0.02294
Re7 0.01395 -0.00208 -0.00025
Re8 0.00293 0.00599 -0.00180
Re9 0.02093 -0.01717 -0.03148
Re10 -0.00141 -0.00039 0.00058
Re11 -0.00138 -0.00055 0.00033
Re12 0.00203 -0.00102 -0.00024
Re13 -0.00019 0.00263 0.00018
Re14 -0.00021 -0.00277 -0.00411
Re15 0.00104 -0.00176 -0.00054
Re16 0.01923 0.01480 0.00294
Re17 -0.24732 -0.01940 -0.01877
Re18 -0.00433 -0.00638 -0.01092
Re19 0.00764 0.00041 -0.01315
Re20 -0.00395 0.00307 -0.00101
Re21 0.01955 0.00098 0.03038
Re22 -0.00005 -0.00027 0.00000
Re23 0.00041 0.00306 0.00169
Re24 0.00279 -0.00096 0.00250
Re25 -0.00059 0.00139 0.00181
Re26 0.00168 -0.00110 0.00006
Re27 0.00065 0.00062 0.00097
Re28 0.00903 -0.01073 0.00258
Re29 0.01388 -0.00565 -0.00197
Re30 -0.00537 0.00382 -0.00008
Re31 0.01241 -0.01758 0.00037
Re32 -0.01318 0.00632 -0.00143
Re33 -0.00322 0.00573 0.00093
Re34 -0.00254 0.00199 0.00082
Re35 -0.00056 0.00070 -0.00112
Re36 0.00095 0.00008 -0.00283
Re37 0.00342 -0.00008 -0.00499
Re38 0.00137 -0.00063 -0.00033
Re39 0.00396 -0.00142 -0.00113
Re40 0.01612 0.00179 0.00139
Re41 0.01109 0.01149 -0.00049
Re42 -0.00173 0.00337 0.00108
Re43 0.00926 -0.00268 0.00024
Re44 -0.00681 0.00722 0.00292
Re45 -0.00223 0.00204 -0.00032
Re46 -0.00158 0.00095 0.00048
Re47 0.00210 0.00471 -0.00518
Re48 0.00248 -0.00107 0.00039
Co1 -0.00005 -0.00400 0.00111
Co2 0.00011 0.00023 -0.00105
Co3 0.00091 0.00012 -0.00127
Co4 0.00028 0.00025 -0.00011
Co5 0.00038 0.00125 -0.00109
Co6 0.00232 -0.00176 0.00335
Co7 -0.00007 -0.00010 0.00052
Co8 0.02663 0.00379 -0.00721
Au1 0.00077 0.00068 0.00008
Au2 0.00096 0.00087 0.00015
Au3 -0.00019 -0.00029 -0.00017
Au4 0.00335 0.00855 0.01604
Au5 0.00007 -0.00260 0.00053
Au6 0.00076 0.00000 -0.00054
Au7 0.00436 0.00762 0.01659
Au8 0.00110 0.00061 0.00052

Re17 moved by -0.01500 0.00000 0.00000; energy -668469.838639
Re1 -0.00023 0.00065 0.00238
Re2 -0.00205 0.00460 -0.00405
Re3 -0.00293 -0.00047 -0.00144
Re4 -0.01823 0.00805 0.00375
Re5 -0.01477 0.00705 0.00088
Re6 -0.03737 -0.01284 -0.02202
Re7 -0.01329 0.00332 0.00038
Re8 -0.00255 -0.00631 0.00297
Re9 -0.01993 0.01631 0.03008
Re10 0.00174 -0.00054 0.00002
Re11 0.00027 0.00135 -0.00121
Re12 -0.00007 -0.00034 0.00073
Re13 0.00000 -0.00210 -0.00081
Re14 -0.00007 0.00327 0.00281
Re15 -0.00064 0.00182 0.00145
Re16 -0.01702 -0.01444 -0.00277
Re17 0.24580 0.01879 0.01993
Re18 0.00284 0.00674 0.01122
Re19 -0.00679 -0.00175 0.01238
Re20 0.00255 -0.00233 0.00088
Re21 -0.02282 0.00171 -0.03161
Re22 0.00162 -0.00089 -0.00018
Re23 -0.00195 -0.00222 -0.00182
Re24 -0.00188 0.00038 -0.00329
Re25 0.00181 -0.00250 -0.00249
Re26 0.00001 0.00088 -0.00067
Re27 -0.00218 0.00048 -0.00043
Re28 -0.00832 0.01089 -0.00241
Re29 -0.01308 0.00525 0.00176
Re30 0.00573 -0.00417 0.00095
Re31 -0.01159 0.01599 0.00001
Re32 0.01317 -0.00580 0.00121
Re33 0.00440 -0.00639 -0.00195
Re34 0.00151 -0.00103 -0.00040
Re35 0.00133 -0.00224 0.00140
Re36 -0.00090 0.00168 0.00245
Re37 -0.00118 -0.00018 0.00612
Re38 -0.00175 0.00112 -0.00001
Re39 -0.00446 0.00187 0.00170
Re40 -0.01880 -0.00204 -0.00301
Re41 -0.01324 -0.01128 0.00181
Re42 0.00252 -0.00448 -0.00141
Re43 -0.00929 0.00300 -0.00015
Re44 0.00752 -0.00835 -0.00310
Re45 0.00362 -0.00293 -0.00031
Re46 -0.00004 0.00036 0.00042
Re47 -0.00153 -0.00656 0.00483
Re48 -0.00299 0.00108 0.00071
Co1 -0.00023 0.00381 -0.00130
Co2 0.00000 0.00034 0.00084
Co3 -0.00108 -0.00020 0.00149
Co4 0.00002 0.00036 -0.00052
Co5 -0.00113 -0.00138 0.00120
Co6 -0.00194 0.00139 -0.00379
Co7 -0.00009 -0.00099 -0.00012
Co8 -0.02764 -0.00327 0.00839
Au1 -0.00209 -0.00027 0.00039
Au2 -0.00127 -0.00036 -0.00101
Au3 -0.00029 -0.00023 0.00003
Au4 -0.00395 -0.00831 -0.01600
Au5 0.00022 0.00211 0.00007
Au6 -0.00057 -0.00012 0.00024
Au7 -0.00358 -0.00725 -0.01715
Au8 -0.00089 -0.00009 -0.00045

Re17 moved by -0.00662 0.01346 0.00000; energy -668469.838640
Re1 0.00163 -0.00022 0.00145
Re2 -0.00352 -0.00033 -0.00372
Re3 -0.00101 0.00024 -0.00001
Re4 -0.01401 0.00460 0.00217
Re5 -0.01246 0.01002 -0.00167
Re6 -0.00553 -0.00657 -0.01385
Re7 -0.01944 0.00380 -0.00013
Re8 0.00254 -0.00261 0.00056
Re9 -0.01012 0.01918 0.03169
Re10 0.00234 -0.00186 0.00060
Re11 0.00135 0.00040 -0.00126
Re12 -0.00052 0.00094 0.00243
Re13 0.00187 0.00125 -0.00019
Re14 -0.00379 -0.00042 0.00352
Re15 -0.00065 0.00420 0.00334
Re16 0.00891 0.02221 0.00179
Re17 0.09164 -0.22708 -0.01743
Re18 -0.00945 0.03727 0.01940
Re19 -0.00115 0.00767 -0.01311
Re20 0.00434 0.00495 -0.00106
Re21 -0.02505 0.01068 -0.02884
Re22 0.00100 -0.00080 0.00026
Re23 0.00132 0.00237 0.00174
Re24 -0.00060 0.00119 -0.00155
Re25 -0.00012 -0.00084 -0.00233
Re26 -0.00056 -0.00004 -0.00031
Re27 -0.00354 0.00323 -0.00104
Re28 -0.01329 0.01314 -0.00337
Re29 -0.01155 0.00960 -0.00010
Re30 0.00378 0.00052 0.00080
Re31 -0.00922 0.01151 -0.00183
Re32 0.01027 -0.00249 0.00411
Re33 0.00455 -0.00199 -0.00042
Re34 -0.00005 -0.00121 0.00048
Re35 0.00001 -0.00197 0.00057
Re36 -0.00218 0.00297 -0.00060
Re37 0.00050 0.00323 -0.00504
Re38 -0.00170 0.00025 0.00037
Re39 -0.00060 0.00166 0.00065
Re40 -0.00740 0.01579 0.00104
Re41 0.00425 0.01572 -0.00042
Re42 0.00649 -0.00339 -0.00116
Re43 -0.00709 0.00707 0.00060
Re44 0.01290 -0.00929 -0.00055
Re45 0.00842 -0.00190 0.00116
Re46 -0.00063 0.00037 0.00044
Re47 0.00484 0.00252 -0.00561
Re48 -0.00145 0.00130 -0.00241
Co1 0.00054 0.00147 -0.00085
Co2 -0.00040 0.00096 -0.00013
Co3 -0.00027 0.00126 -0.00102
Co4 -0.00020 0.00002 -0.00088
Co5 -0.00334 -0.00143 0.00121
Co6 -0.00738 0.02425 -0.00722
Co7 0.00032 -0.00025 0.00021
Co8 -0.00360 0.00130 0.00571
Au1 -0.00079 0.00065 -0.00082
Au2 -0.00223 -0.00052 -0.00047
Au3 -0.00031 -0.00064 0.00009
Au4 0.00549 0.00665 0.01556
Au5 0.00051 0.00097 0.00051
Au6 0.00019 0.00093 0.00052
Au7 0.00556 0.00709 0.01698
Au8 -0.00035 0.00045 -0.00056

Re17 moved by 0.00662 -0.01346 0.00000; energy -668469.838768
Re1 -0.00179 0.00009 -0.00109
Re2 0.00224 0.00218 0.00390
Re3 0.00191 -0.00046 0.00056
Re4 0.01209 -0.00398 -0.00360
Re5 0.01147 -0.01003 0.00281
Re6 0.00660 0.00666 0.01364
Re7 0.02022 -0.00257 0.00024
Re8 -0.00265 0.00213 0.00078
Re9 0.01137 -0.01970 -0.03292
Re10 -0.00202 0.00095 -0.00005
Re11 -0.00247 0.00049 0.00040
Re12 0.00258 -0.00230 -0.00202
Re13 -0.00203 -0.00071 -0.00039
Re14 0.00342 0.00074 -0.00478
Re15 0.00106 -0.00402 -0.00236
Re16 -0.00633 -0.02204 -0.00165
Re17 -0.09146 0.22539 0.01862
Re18 0.00686 -0.03452 -0.01798
Re19 0.00201 -0.00899 0.01233
Re20 -0.00582 -0.00373 0.00073
Re21 0.02164 -0.00833 0.02753
Re22 0.00054 -0.00034 -0.00046
Re23 -0.00288 -0.00151 -0.00187
Re24 0.00156 -0.00186 0.00087
Re25 0.00144 -0.00031 0.00172
Re26 0.00231 -0.00022 -0.00031
Re27 0.00206 -0.00226 0.00161
Re28 0.01384 -0.01292 0.00329
Re29 0.01251 -0.00985 -0.00016
Re30 -0.00345 -0.00102 0.00012
Re31 0.01013 -0.01321 0.00218
Re32 -0.01023 0.00294 -0.00433
Re33 -0.00351 0.00133 -0.00057
Re34 -0.00099 0.00218 -0.00005
Re35 0.00065 0.00038 -0.00034
Re36 0.00231 -0.00123 0.00030
Re37 0.00174 -0.00349 0.00620
Re38 0.00136 0.00020 -0.00069
Re39 0.00024 -0.00117 -0.00011
Re40 0.00488 -0.01617 -0.00269
Re41 -0.00628 -0.01544 0.00171
Re42 -0.00563 0.00240 0.00077
Re43 0.00705 -0.00673 -0.00050
Re44 -0.01215 0.00808 0.00040
Re45 -0.00711 0.00115 -0.00181
Re46 -0.00098 0.00095 0.00046
Re47 -0.00433 -0.00434 0.00527
Re48 0.00098 -0.00135 0.00344
Co1 -0.00087 -0.00155 0.00058
Co2 0.00053 -0.00032 -0.00005
Co3 0.00008 -0.00134 0.00124
Co4 0.00048 0.00062 0.00027
Co5 0.00250 0.00129 -0.00104
Co6 0.00828 -0.02605 0.00730
Co7 -0.00052 -0.00082 0.00019
Co8 0.00410 -0.00063 -0.00507
Au1 -0.00063 -0.00029 0.00122
Au2 0.00184 0.00103 -0.00038
Au3 -0.00017 0.00012 -0.00024
Au4 -0.00586 -0.00656 -0.01557
Au5 -0.00025 -0.00138 0.00007
Au6 -0.00002 -0.00108 -0.00076
Au7 -0.00502 -0.00656 -0.01753
Au8 0.00060 0.00009 0.00059

Re17 moved by -0.00395 -0.00634 0.01301; energy -668469.838325
Re1 -0.00078 0.00092 0.00053
Re2 0.00447 -0.00101 0.00024
Re3 0.00212 -0.00042 0.00176
Re4 -0.00011 -0.00018 -0.00221
Re5 -0.00269 -0.00314 0.00203
Re6 -0.00617 0.00140 0.00658
Re7 -0.00234 0.00273 -0.00206
Re8 -0.00433 -0.00189 0.00474
Re9 -0.02834 0.01465 0.02744
Re10 -0.00171 0.00012 -0.00069
Re11 -0.00177 0.00132 0.00030
Re12 -0.00006 0.00068 0.00173
Re13 -0.00056 -0.00041 0.00195
Re14 -0.00342 0.00384 -0.00064
Re15 -0.00078 0.00120 0.00160
Re16 -0.00998 -0.01970 -0.00381
Re17 0.05596 0.08929 -0.27774
Re18 0.00317 -0.00505 0.00731
Re19 -0.01141 -0.01908 0.04297
Re20 -0.00164 -0.00446 0.00331
Re21 0.02505 -0.01625 0.02590
Re22 0.00070 -0.00113 0.00462
Re23 -0.00090 0.00035 0.00469
Re24 0.00211 -0.00091 0.00098
Re25 0.00159 -0.00047 -0.00072
Re26 0.00199 0.00059 -0.00057
Re27 0.00105 -0.00304 0.00201
Re28 0.00075 0.00067 -0.00112
Re29 -0.00029 -0.00360 0.00097
Re30 0.00271 -0.00335 0.00094
Re31 0.00437 -0.00410 -0.00041
Re32 -0.00067 0.00463 -0.00278
Re33 -0.00036 -0.00358 -0.00103
Re34 0.00076 -0.00055 -0.00066
Re35 0.00094 -0.00186 0.00159
Re36 0.00163 -0.00086 0.00449
Re37 -0.00336 -0.00708 0.02282
Re38 -0.00001 0.00109 -0.00042
Re39 -0.00460 0.00001 0.00250
Re40 -0.00664 -0.00854 -0.00368
Re41 -0.00858 -0.00966 0.00384
Re42 -0.00280 0.00090 -0.00018
Re43 0.00152 0.00002 0.00091
Re44 0.00362 0.00108 -0.00175
Re45 -0.00258 -0.00204 -0.00050
Re46 -0.00144 -0.00075 0.00360
Re47 -0.00985 -0.01553 0.02644
Re48 -0.00211 -0.00002 0.00444
Co1 -0.00059 0.00092 0.00013
Co2 0.00022 -0.00003 0.00037
Co3 -0.00153 -0.00195 0.00103
Co4 -0.00001 0.00034 -0.00039
Co5 0.00029 -0.00032 0.00031
Co6 0.00775 -0.01747 0.01147
Co7 -0.00001 -0.00090 0.00037
Co8 -0.01829 0.00118 0.01170
Au1 -0.00123 -0.00049 0.00074
Au2 0.00151 0.00034 -0.00130
Au3 -0.00024 0.00019 -0.00003
Au4 0.01323 0.02106 0.03734
Au5 -0.00078 0.00139 -0.00037
Au6 -0.00115 -0.00144 -0.00001
Au7 0.00716 0.01118 0.02614
Au8 -0.00059 -0.00086 0.00026

Re17 moved by 0.00395 0.00634 -0.01301; energy -668469.838299
Re1 0.00058 -0.00115 -0.00011
Re2 -0.00556 0.00276 -0.00014
Re3 -0.00113 0.00019 -0.00118
Re4 -0.00176 0.00080 0.00081
Re5 0.00128 0.00333 -0.00086
Re6 0.00631 -0.00139 -0.00721
Re7 0.00310 -0.00159 0.00211
Re8 0.00466 0.00149 -0.00352
Re9 0.02897 -0.01492 -0.02788
Re10 0.00196 -0.00101 0.00127
Re11 0.00065 -0.00036 -0.00122
Re12 0.00217 -0.00210 -0.00128
Re13 0.00023 0.00075 -0.00262
Re14 0.00299 -0.00324 -0.00069
Re15 0.00114 -0.00108 -0.00070
Re16 0.01249 0.01999 0.00428
Re17 -0.05653 -0.09065 0.28154
Re18 -0.00441 0.00471 -0.00738
Re19 0.01364 0.02000 -0.04890
Re20 0.00002 0.00562 -0.00357
Re21 -0.02781 0.01859 -0.02634
Re22 0.00091 0.00007 -0.00430
Re23 -0.00065 0.00053 -0.00494
Re24 -0.00131 0.00032 -0.00170
Re25 -0.00041 -0.00068 0.00004
Re26 -0.00022 -0.00088 -0.00003
Re27 -0.00251 0.00395 -0.00134
Re28 0.00000 -0.00052 0.00131
Re29 0.00153 0.00296 -0.00121
Re30 -0.00239 0.00294 -0.00007
Re31 -0.00353 0.00238 0.00074
Re32 0.00067 -0.00418 0.00255
Re33 0.00145 0.00303 0.00005
Re34 -0.00174 0.00148 0.00110
Re35 -0.00015 0.00029 -0.00129
Re36 -0.00154 0.00252 -0.00478
Re37 0.00481 0.00570 -0.01984
Re38 -0.00040 -0.00057 0.00010
Re39 0.00404 0.00042 -0.00181
Re40 0.00423 0.00857 0.00198
Re41 0.00645 0.00975 -0.00262
Re42 0.00360 -0.00192 -0.00020
Re43 -0.00151 0.00030 -0.00095
Re44 -0.00295 -0.00225 0.00161
Re45 0.00402 0.00127 -0.00011
Re46 -0.00014 0.00212 -0.00287
Re47 0.01019 0.01339 -0.02609
Re48 0.00158 -0.00001 -0.00333
Co1 0.00028 -0.00095 -0.00039
Co2 -0.00006 0.00064 -0.00059
Co3 0.00146 0.00207 -0.00072
Co4 0.00032 0.00029 -0.00021
Co5 -0.00099 0.00022 -0.00020
Co6 -0.00739 0.01689 -0.01186
Co7 -0.00021 -0.00023 -0.00001
Co8 0.01864 -0.00060 -0.01098
Au1 -0.00014 0.00090 -0.00034
Au2 -0.00193 0.00017 0.00046
Au3 -0.00024 -0.00071 -0.00009
Au4 -0.01304 -0.01981 -0.03643
Au5 0.00106 -0.00189 0.00096
Au6 0.00135 0.00122 -0.00040
Au7 -0.00686 -0.01128 -0.02727
Au8 0.00072 0.00138 -0.00033

Re18 moved by 0.01500 0.00000 0.00000; energy -668469.838323
Re1 0.00779 0.00037 -0.00320
Re2 -0.00191 0.00066 0.00044
Re3 0.00020 0.00159 0.00029
Re4 -0.00230 0.00709 0.00045
Re5 -0.00619 0.00217 0.00294
Re6 0.01212 -0.00755 -0.00386
Re7 -0.01010 0.00875 0.00081
Re8 0.01364 -0.01382 -0.00709
Re9 0.00941 -0.00458 -0.00463
Re10 0.00236 -0.00019 0.00103
Re11 0.00049 -0.00070 0.00036
Re12 0.00046 -0.00041 0.00045
Re13 0.00716 0.00124 0.00229
Re14 0.00374 0.00313 -0.00688
Re15 0.00259 0.00204 0.00620
Re16 0.04796 0.01309 -0.00914
Re17 -0.00315 -0.01108 -0.00206
Re18 -0.28329 0.00475 -0.03919
Re19 0.00127 0.00081 -0.00276
Re20 0.00522 0.00574 -0.01175
Re21 0.00572 0.00768 0.02120
Re22 0.00048 -0.00195 0.00142
Re23 0.00178 0.00063 0.00297
Re24 0.00240 0.00563 0.00644
Re25 -0.00093 -0.00400 -0.00084
Re26 0.00072 0.00203 -0.00021
Re27 -0.00149 -0.00078 0.00009
Re28 0.00147 -0.02450 0.00717
Re29 0.07489 0.01349 0.02309
Re30 0.01257 -0.00852 0.00111
Re31 -0.00055 -0.00033 0.00325
Re32 0.00934 -0.00365 0.00373
Re33 0.01469 -0.01390 0.00564
Re34 0.00221 -0.00011 -0.00168
Re35 0.00163 -0.00159 -0.00027
Re36 -0.00049 0.00295 0.00001
Re37 -0.00049 -0.00479 0.00189
Re38 -0.00134 0.00286 -0.00025
Re39 -0.00084 0.00295 0.00126
Re40 -0.00660 0.00168 -0.00318
Re41 -0.00340 0.00637 -0.00031
Re42 0.00674 0.00050 -0.00101
Re43 -0.00980 0.00847 0.00017
Re44 0.00897 -0.00388 0.00079
Re45 0.00894 -0.00469 -0.00083
Re46 0.00120 -0.00038 -0.00043
Re47 0.00237 -0.00093 -0.00093
Re48 0.00102 0.00408 -0.00572
Co1 -0.00064 -0.00030 -0.00011
Co2 0.00910 0.01389 0.00049
Co3 0.00117 -0.00031 -0.00040
Co4 0.00002 0.00064 -0.00081
Co5 0.00967 -0.00268 -0.01027
Co6 0.00126 -0.00026 -0.00060
Co7 -0.00046 -0.00091 -0.00008
Co8 0.00874 0.01135 -0.00077
Au1 0.00388 0.00026 -0.00067
Au2 0.00085 0.00048 -0.00044
Au3 -0.00031 -0.00060 -0.00009
Au4 0.02613 -0.01762 0.02405
Au5 0.00062 -0.00081 -0.00017
Au6 -0.00032 -0.00019 0.00006
Au7 0.00049 -0.00056 0.00029
Au8 0.00114 -0.00082 0.00027

Re18 moved by -0.01500 0.00000 0.00000; energy -668469.838490
Re1 -0.00806 -0.00056 0.00358
Re2 0.00058 0.00108 -0.00028
Re3 0.00089 -0.00184 0.00031
Re4 0.00019 -0.00650 -0.00187
Re5 0.00501 -0.00206 -0.00171
Re6 -0.01183 0.00756 0.00318
Re7 0.01061 -0.00745 -0.00069
Re8 -0.01344 0.01312 0.00830
Re9 -0.01010 0.00508 0.00491
Re10 -0.00203 -0.00072 -0.00051
Re11 -0.00160 0.00158 -0.00126
Re12 0.00158 -0.00097 0.00001
Re13 -0.00739 -0.00074 -0.00293
Re14 -0.00380 -0.00284 0.00588
Re15 -0.00211 -0.00200 -0.00502
Re16 -0.04225 -0.01388 0.00805
Re17 0.00402 0.01062 0.00198
Re18 0.28282 -0.00499 0.04055
Re19 -0.00043 -0.00219 0.00216
Re20 -0.00689 -0.00485 0.01140
Re21 -0.00681 -0.00664 -0.02120
Re22 0.00116 0.00081 -0.00166
Re23 -0.00326 0.00023 -0.00307
Re24 -0.00152 -0.00626 -0.00714
Re25 0.00216 0.00299 0.00006
Re26 0.00094 -0.00225 -0.00033
Re27 -0.00011 0.00194 0.00050
Re28 -0.00137 0.02608 -0.00734
Re29 -0.07942 -0.01411 -0.02497
Re30 -0.01249 0.00837 -0.00032
Re31 0.00148 -0.00139 -0.00299
Re32 -0.00931 0.00416 -0.00387
Re33 -0.01387 0.01346 -0.00682
Re34 -0.00331 0.00111 0.00216
Re35 -0.00100 0.00000 0.00050
Re36 0.00057 -0.00121 -0.00030
Re37 0.00279 0.00479 -0.00122
Re38 0.00098 -0.00236 -0.00001
Re39 0.00048 -0.00251 -0.00060
Re40 0.00440 -0.00105 0.00156
Re41 0.00157 -0.00607 0.00157
Re42 -0.00584 -0.00151 0.00054
Re43 0.00980 -0.00810 -0.00008
Re44 -0.00809 0.00254 -0.00091
Re45 -0.00751 0.00399 0.00019
Re46 -0.00281 0.00169 0.00133
Re47 -0.00183 -0.00095 0.00066
Re48 -0.00139 -0.00407 0.00675
Co1 0.00043 0.00014 -0.00008
Co2 -0.00870 -0.01277 -0.00069
Co3 -0.00134 0.00023 0.00065
Co4 0.00024 -0.00004 0.00026
Co5 -0.01114 0.00299 0.01099
Co6 -0.00111 -0.00002 0.00006
Co7 0.00027 -0.00013 0.00046
Co8 -0.00821 -0.01125 0.00142
Au1 -0.00526 0.00012 0.00119
Au2 -0.00130 0.00005 -0.00050
Au3 -0.00018 0.00009 -0.00004
Au4 -0.02525 0.01664 -0.02239
Au5 -0.00032 0.00036 0.00075
Au6 0.00047 0.00003 -0.00031
Au7 0.00011 0.00104 -0.00060
Au8 -0.00092 0.00133 -0.00021

Re18 moved by -0.00662 0.01346 0.00000; energy -668469.838629
Re1 -0.00270 -0.00352 0.00009
Re2 0.00168 0.00112 -0.00038
Re3 0.00094 -0.00142 -0.00042
Re4 0.00312 -0.00434 -0.00262
Re5 0.00627 0.00116 0.00004
Re6 -0.01075 0.00871 0.00324
Re7 0.01243 -0.00489 -0.00120
Re8 -0.00828 0.00679 0.00613
Re9 -0.01933 0.00659 0.00706
Re10 -0.00161 0.00070 0.00071
Re11 -0.00170 0.00260 -0.00176
Re12 0.00301 -0.00022 0.00014
Re13 -0.00484 -0.00363 -0.00152
Re14 -0.00054 0.00452 -0.00685
Re15 0.00247 0.00469 0.00848
Re16 -0.01054 -0.00962 0.00178
Re17 -0.00331 0.03634 0.00971
Re18 0.12856 -0.23055 0.03054
Re19 0.00060 -0.00108 0.00169
Re20 -0.00198 0.00816 -0.01682
Re21 0.00232 0.01114 0.01322
Re22 0.00025 0.00191 -0.00246
Re23 -0.00172 0.00040 -0.00186
Re24 0.00332 0.00218 0.00574
Re25 -0.00180 0.00547 0.00239
Re26 0.00019 -0.00150 0.00040
Re27 0.00090 0.00142 0.00019
Re28 -0.01325 0.06491 -0.02123
Re29 -0.02748 -0.00819 -0.00872
Re30 -0.01201 0.00807 -0.00036
Re31 0.00302 -0.00119 -0.00250
Re32 -0.01986 0.00615 -0.00671
Re33 -0.00755 0.00610 -0.00506
Re34 -0.00221 0.00163 0.00062
Re35 -0.00112 0.00117 0.00221
Re36 0.00103 0.00018 0.00017
Re37 -0.00011 0.00649 -0.00274
Re38 0.00214 0.00032 -0.00048
Re39 0.00189 0.00070 0.00007
Re40 0.00534 0.00086 -0.00039
Re41 0.00228 -0.00424 0.00267
Re42 -0.00074 0.00587 0.00030
Re43 0.01201 -0.00589 0.00020
Re44 -0.00781 0.00446 0.00037
Re45 -0.00542 0.00606 -0.00074
Re46 -0.00152 0.00289 0.00201
Re47 -0.00175 0.00058 -0.00035
Re48 0.00530 0.00406 -0.00566
Co1 -0.00014 -0.00058 -0.00007
Co2 0.00747 0.01368 0.00145
Co3 -0.00098 0.00076 -0.00037
Co4 0.00069 0.00061 0.00032
Co5 -0.00785 0.00962 0.01127
Co6 -0.00398 0.00330 0.00062
Co7 -0.00018 -0.00103 0.00040
Co8 0.00710 0.01195 -0.00027
Au1 -0.00247 0.00013 0.00071
Au2 -0.00051 0.00044 0.00012
Au3 -0.00067 -0.00047 -0.00017
Au4 -0.02603 0.01602 -0.02318
Au5 -0.00068 0.00079 0.00009
Au6 0.00020 -0.00066 -0.00039
Au7 0.00013 0.00081 0.00018
Au8 -0.00122 0.00050 -0.00006

Re18 moved by 0.00662 -0.01346 0.00000; energy -668469.838480
Re1 0.00255 0.00333 0.00014
Re2 -0.00298 0.00058 0.00056
Re3 0.00012 0.00120 0.00100
Re4 -0.00491 0.00496 0.00129
Re5 -0.00751 -0.00068 0.00101
Re6 0.01101 -0.00871 -0.00387
Re7 -0.01197 0.00619 0.00132
Re8 0.00829 -0.00732 -0.00478
Re9 0.01893 -0.00622 -0.00697
Re10 0.00194 -0.00165 -0.00016
Re11 0.00056 -0.00174 0.00084
Re12 -0.00094 -0.00116 0.00040
Re13 0.00458 0.00417 0.00073
Re14 0.00034 -0.00426 0.00583
Re15 -0.00194 -0.00475 -0.00721
Re16 0.01304 0.00858 -0.00187
Re17 0.00530 -0.03923 -0.01059
Re18 -0.12977 0.22972 -0.02986
Re19 0.00023 -0.00024 -0.00226
Re20 0.00105 -0.00764 0.01633
Re21 -0.00407 -0.00956 -0.01297
Re22 0.00133 -0.00308 0.00234
Re23 0.00023 0.00037 0.00166
Re24 -0.00245 -0.00283 -0.00651
Re25 0.00297 -0.00639 -0.00301
Re26 0.00146 0.00128 -0.00101
Re27 -0.00248 -0.00028 0.00043
Re28 0.01203 -0.06028 0.02001
Re29 0.02712 0.00761 0.00815
Re30 0.01200 -0.00830 0.00119
Re31 -0.00211 -0.00063 0.00277
Re32 0.01947 -0.00548 0.00632
Re33 0.00865 -0.00676 0.00409
Re34 0.00111 -0.00058 -0.00026
Re35 0.00179 -0.00272 -0.00187
Re36 -0.00096 0.00160 -0.00053
Re37 0.00246 -0.00654 0.00357
Re38 -0.00247 0.00017 0.00022
Re39 -0.00226 -0.00024 0.00056
Re40 -0.00741 -0.00054 -0.00135
Re41 -0.00440 0.00457 -0.00132
Re42 0.00160 -0.00694 -0.00075
Re43 -0.01196 0.00620 -0.00014
Re44 0.00857 -0.00568 -0.00045
Re45 0.00696 -0.00685 0.00012
Re46 -0.00008 -0.00156 -0.00113
Re47 0.00228 -0.00243 0.00010
Re48 -0.00571 -0.00406 0.00680
Co1 -0.00008 0.00041 -0.00012
Co2 -0.00711 -0.01265 -0.00164
Co3 0.00073 -0.00085 0.00060
Co4 -0.00041 0.00001 -0.00086
Co5 0.00636 -0.00934 -0.01055
Co6 0.00410 -0.00353 -0.00094
Co7 0.00000 -0.00001 -0.00003
Co8 -0.00665 -0.01192 0.00096
Au1 0.00112 0.00027 -0.00032
Au2 0.00018 0.00010 -0.00101
Au3 0.00018 -0.00004 0.00004
Au4 0.02710 -0.01663 0.02480
Au5 0.00096 -0.00112 0.00042
Au6 -0.00003 0.00051 0.00015
Au7 0.00051 -0.00046 -0.00052
Au8 0.00144 0.00002 0.00012

Re18 moved by -0.00395 -0.00634 0.01301; energy -668469.838411
Re1 -0.00479 0.00020 -0.00191
Re2 0.00140 0.00167 -0.00016
Re3 0.00092 -0.00272 -0.00043
Re4 -0.00261 0.00057 -0.00044
Re5 -0.00268 -0.00038 -0.00007
Re6 0.00146 -0.00239 0.00204
Re7 0.00007 -0.00113 0.00045
Re8 -0.00269 0.00154 -0.00020
Re9 0.00400 0.00055 -0.00310
Re10 -0.00022 0.00231 0.00224
Re11 -0.00318 -0.00132 0.00300
Re12 0.00073 -0.00046 0.00211
Re13 0.00117 0.00323 -0.00484
Re14 -0.00381 -0.00824 0.02293
Re15 0.00138 0.00046 0.01100
Re16 -0.03424 0.00139 0.01525
Re17 -0.00556 0.00075 0.00718
Re18 0.03654 0.11740 -0.27756
Re19 -0.00272 -0.00135 0.00490
Re20 -0.01298 -0.02760 0.05111
Re21 0.01118 0.01913 0.03138
Re22 0.00218 -0.00256 0.00267
Re23 0.00096 -0.00003 0.00228
Re24 0.00389 0.00480 0.01442
Re25 0.00193 0.00077 -0.00477
Re26 -0.00058 0.00025 -0.00104
Re27 -0.00306 0.00155 0.00018
Re28 0.01675 -0.03544 0.01721
Re29 0.00575 -0.00631 0.00489
Re30 0.00017 0.00025 0.00315
Re31 0.00331 -0.00369 0.00749
Re32 0.00483 -0.00119 0.00091
Re33 -0.00242 0.00404 -0.00237
Re34 -0.00408 0.00116 0.00357
Re35 -0.00122 0.00078 0.00137
Re36 -0.00018 -0.00056 0.00072
Re37 0.00250 -0.00387 -0.00144
Re38 -0.00037 0.00084 0.00188
Re39 -0.00249 -0.00306 0.00122
Re40 -0.00049 -0.00159 -0.00038
Re41 -0.00051 -0.00174 -0.00022
Re42 -0.00180 -0.00402 0.00129
Re43 -0.00143 -0.00033 0.00053
Re44 0.00043 -0.00051 0.00045
Re45 -0.00042 -0.00243 0.00084
Re46 0.00141 0.00215 0.00376
Re47 0.00026 -0.00479 0.00302
Re48 -0.00906 -0.01273 0.02712
Co1 0.00066 -0.00027 0.00008
Co2 -0.00461 -0.00753 0.00247
Co3 0.00037 0.00014 0.00094
Co4 -0.00022 0.00017 -0.00206
Co5 -0.01583 0.00643 0.01615
Co6 0.00150 -0.00140 -0.00233
Co7 -0.00003 0.00001 0.00011
Co8 -0.00923 -0.01545 0.00520
Au1 -0.00134 0.00006 -0.00059
Au2 -0.00072 0.00001 0.00028
Au3 0.00008 -0.00021 -0.00071
Au4 0.02869 -0.01779 0.02258
Au5 0.00020 -0.00051 0.00136
Au6 0.00017 0.00056 -0.00063
Au7 0.00031 -0.00044 0.00031
Au8 0.00039 0.00092 0.00321

Re18 moved by 0.00395 0.00634 -0.01301; energy -668469.838115
Re1 0.00444 -0.00026 0.00210
Re2 -0.00266 0.00005 0.00036
Re3 0.00014 0.00246 0.00100
Re4 0.00073 0.00003 -0.00100
Re5 0.00138 0.00069 0.00116
Re6 -0.00158 0.00261 -0.00258
Re7 0.00049 0.00238 -0.00030
Re8 0.00259 -0.00192 0.00156
Re9 -0.00473 -0.00012 0.00334
Re10 0.00053 -0.00321 -0.00168
Re11 0.00206 0.00218 -0.00381
Re12 0.00129 -0.00090 -0.00163
Re13 -0.00131 -0.00280 0.00413
Re14 0.00281 0.00760 -0.02172
Re15 -0.00087 -0.00010 -0.00954
Re16 0.03767 -0.00271 -0.01525
Re17 0.00620 -0.00053 -0.00703
Re18 -0.03934 -0.11930 0.28112
Re19 0.00389 -0.00025 -0.00578
Re20 0.01345 0.03119 -0.05664
Re21 -0.01333 -0.01866 -0.03263
Re22 -0.00048 0.00133 -0.00277
Re23 -0.00239 0.00087 -0.00237
Re24 -0.00292 -0.00527 -0.01487
Re25 -0.00084 -0.00175 0.00405
Re26 0.00226 -0.00048 0.00054
Re27 0.00148 -0.00036 0.00043
Re28 -0.01715 0.03719 -0.01736
Re29 -0.00460 0.00577 -0.00508
Re30 0.00018 -0.00061 -0.00232
Re31 -0.00266 0.00204 -0.00733
Re32 -0.00485 0.00181 -0.00111
Re33 0.00342 -0.00469 0.00135
Re34 0.00289 -0.00013 -0.00299
Re35 0.00190 -0.00229 -0.00105
Re36 0.00028 0.00226 -0.00109
Re37 0.00005 0.00372 0.00216
Re38 0.00004 -0.00032 -0.00224
Re39 0.00189 0.00316 -0.00055
Re40 -0.00159 0.00204 -0.00135
Re41 -0.00139 0.00204 0.00146
Re42 0.00270 0.00298 -0.00167
Re43 0.00149 0.00066 -0.00038
Re44 0.00039 -0.00062 -0.00049
Re45 0.00193 0.00180 -0.00165
Re46 -0.00298 -0.00080 -0.00283
Re47 0.00025 0.00292 -0.00318
Re48 0.00836 0.01241 -0.02554
Co1 -0.00087 0.00009 -0.00030
Co2 0.00488 0.00839 -0.00290
Co3 -0.00043 -0.00021 -0.00069
Co4 0.00049 0.00044 0.00157
Co5 0.01466 -0.00618 -0.01570
Co6 -0.00151 0.00128 0.00181
Co7 -0.00015 -0.00102 0.00022
Co8 0.00961 0.01523 -0.00479
Au1 0.00004 0.00031 0.00099
Au2 0.00031 0.00051 -0.00119
Au3 -0.00051 -0.00036 0.00060
Au4 -0.02816 0.01745 -0.02216
Au5 0.00007 0.00024 -0.00087
Au6 -0.00006 -0.00068 0.00043
Au7 0.00032 0.00078 -0.00066
Au8 -0.00018 -0.00043 -0.00332

Re19 moved by 0.01500 0.00000 0.00000; energy -668469.838293
Re1 -0.00059 0.00195 0.00105
Re2 0.00030 -0.00003 0.00076
Re3 0.00275 0.00003 0.00163
Re4 0.01231 -0.01566 0.00504
Re5 0.01030 -0.00233 0.00456
Re6 -0.00140 0.00080 0.00105
Re7 0.01379 -0.00781 0.00357
Re8 0.07190 0.01369 0.02051
Re9 -0.00276 -0.01718 0.00584
Re10 -0.00106 0.00066 0.00096
Re11 -0.00122 0.00160 0.00035
Re12 -0.00184 -0.00633 0.00008
Re13 0.00139 0.00577 0.00660
Re14 0.00201 0.00038 -0.00167
Re15 0.00180 -0.00065 0.00003
Re16 0.00722 0.00705 0.01740
Re17 0.00764 0.00195 -0.01133
Re18 0.00032 0.00037 -0.00323
Re19 -0.30420 0.00501 -0.00915
Re20 -0.00117 -0.01786 -0.00476
Re21 0.04078 0.01844 -0.00424
Re22 0.00019 0.00224 0.00004
Re23 -0.00145 0.00302 0.00176
Re24 0.00885 -0.00017 0.00155
Re25 0.00028 -0.00055 -0.00007
Re26 0.00234 -0.00065 -0.00182
Re27 0.00098 0.00074 -0.00239
Re28 0.01030 -0.00393 -0.00442
Re29 0.01314 -0.01393 -0.00781
Re30 -0.00973 0.00717 0.00140
Re31 0.01467 -0.01012 -0.00407
Re32 -0.00642 0.00438 0.00137
Re33 -0.00060 0.00681 0.00087
Re34 -0.00217 0.00107 -0.00133
Re35 -0.00097 0.00129 -0.00027
Re36 0.00846 0.00270 -0.00366
Re37 0.00285 0.00467 -0.00481
Re38 0.00152 0.00066 0.00200
Re39 -0.00007 -0.00150 0.00154
Re40 0.00782 -0.00284 -0.00261
Re41 0.00732 -0.00326 0.00163
Re42 -0.01043 0.00733 -0.00080
Re43 0.00682 0.00042 -0.00049
Re44 -0.00193 0.00536 -0.00056
Re45 -0.00489 0.00138 -0.00207
Re46 0.00312 -0.00053 -0.00344
Re47 0.00502 0.00056 -0.00485
Re48 -0.00275 -0.00530 0.00150
Co1 -0.00094 0.00034 -0.00054
Co2 0.00169 -0.00104 0.00091
Co3 0.01053 0.01392 -0.00205
Co4 -0.00028 -0.00013 -0.00044
Co5 -0.00165 -0.00007 0.00018
Co6 0.00167 -0.00095 -0.00049
Co7 -0.00007 -0.00003 0.00064
Co8 0.00156 -0.00050 0.00011
Au1 0.00086 0.00043 0.00091
Au2 0.00382 0.00031 -0.00096
Au3 -0.00022 0.00000 -0.00012
Au4 0.00013 -0.00061 -0.00021
Au5 0.00036 -0.00082 0.00005
Au6 0.02756 -0.01945 -0.02715
Au7 0.01664 0.02785 -0.00025
Au8 0.02778 -0.01614 0.02613

Re19 moved by -0.01500 0.00000 0.00000; energy -668469.838202
Re1 0.00046 -0.00210 -0.00079
Re2 -0.00165 0.00182 -0.00059
Re3 -0.00179 -0.00026 -0.00101
Re4 -0.01401 0.01608 -0.00629
Re5 -0.01155 0.00264 -0.00351
Re6 0.00144 -0.00073 -0.00159
Re7 -0.01295 0.00887 -0.00346
Re8 -0.06660 -0.01417 -0.01750
Re9 0.00229 0.01668 -0.00512
Re10 0.00133 -0.00156 -0.00044
Re11 0.00005 -0.00071 -0.00124
Re12 0.00384 0.00495 0.00048
Re13 -0.00164 -0.00527 -0.00740
Re14 -0.00232 0.00003 0.00038
Re15 -0.00144 0.00079 0.00088
Re16 -0.00608 -0.00776 -0.01701
Re17 -0.00679 -0.00163 0.01141
Re18 -0.00137 -0.00088 0.00327
Re19 0.30477 -0.00536 0.00874
Re20 -0.00064 0.01957 0.00493
Re21 -0.04651 -0.01730 0.00584
Re22 0.00141 -0.00333 -0.00029
Re23 -0.00007 -0.00217 -0.00197
Re24 -0.00801 -0.00046 -0.00225
Re25 0.00091 -0.00052 -0.00063
Re26 -0.00052 0.00043 0.00129
Re27 -0.00245 0.00033 0.00291
Re28 -0.00962 0.00402 0.00458
Re29 -0.01221 0.01368 0.00769
Re30 0.01007 -0.00754 -0.00055
Re31 -0.01402 0.00850 0.00445
Re32 0.00625 -0.00373 -0.00169
Re33 0.00194 -0.00733 -0.00177
Re34 0.00120 -0.00014 0.00174
Re35 0.00175 -0.00294 0.00053
Re36 -0.00832 -0.00091 0.00326
Re37 -0.00056 -0.00476 0.00554
Re38 -0.00193 -0.00018 -0.00240
Re39 -0.00039 0.00200 -0.00092
Re40 -0.00987 0.00325 0.00087
Re41 -0.00937 0.00363 -0.00036
Re42 0.01127 -0.00836 0.00042
Re43 -0.00685 -0.00015 0.00058
Re44 0.00263 -0.00658 0.00046
Re45 0.00638 -0.00227 0.00135
Re46 -0.00472 0.00194 0.00423
Re47 -0.00467 -0.00260 0.00438
Re48 0.00233 0.00533 -0.00032
Co1 0.00072 -0.00052 0.00033
Co2 -0.00151 0.00157 -0.00113
Co3 -0.01054 -0.01355 0.00224
Co4 0.00057 0.00072 -0.00017
Co5 0.00080 0.00001 -0.00004
Co6 -0.00159 0.00080 0.00001
Co7 -0.00007 -0.00100 -0.00033
Co8 -0.00082 0.00096 0.00050
Au1 -0.00215 0.00000 -0.00048
Au2 -0.00412 0.00025 -0.00004
Au3 -0.00026 -0.00051 -0.00002
Au4 -0.00063 0.00076 0.00020
Au5 -0.00006 0.00040 0.00049
Au6 -0.02611 0.01815 0.02518
Au7 -0.01651 -0.02862 -0.00006
Au8 -0.02913 0.01774 -0.02782

Re19 moved by -0.00662 0.01346 0.00000; energy -668469.838205
Re1 0.00041 -0.00046 0.00028
Re2 -0.00132 0.00300 -0.00084
Re3 -0.00090 0.00105 -0.00026
Re4 -0.00825 0.00800 -0.00477
Re5 -0.01929 0.00419 -0.00546
Re6 0.00127 0.00118 -0.00351
Re7 -0.01426 0.00900 -0.00404
Re8 -0.02084 -0.00849 -0.00431
Re9 -0.00325 0.04625 -0.00680
Re10 0.00125 -0.00118 -0.00023
Re11 0.00106 -0.00023 -0.00100
Re12 -0.00214 0.00757 0.00228
Re13 0.00290 0.00421 0.00538
Re14 -0.00180 0.00078 0.00000
Re15 -0.00020 0.00190 0.00166
Re16 0.00841 0.00671 0.02032
Re17 -0.00209 0.00836 -0.01055
Re18 0.00041 -0.00032 0.00140
Re19 0.13952 -0.26190 -0.00775
Re20 -0.01905 0.06152 0.01374
Re21 -0.01341 -0.00915 0.00491
Re22 0.00344 0.00027 -0.00024
Re23 0.00219 0.00084 0.00112
Re24 -0.00273 -0.00461 -0.00037
Re25 0.00212 -0.00010 -0.00057
Re26 0.00018 0.00132 0.00259
Re27 -0.00205 -0.00020 0.00187
Re28 -0.01795 0.00616 0.00691
Re29 -0.00787 0.00719 0.00457
Re30 0.01175 -0.00588 -0.00055
Re31 -0.01269 0.00813 0.00345
Re32 0.00578 0.00039 -0.00081
Re33 0.00466 -0.00422 -0.00259
Re34 0.00178 -0.00026 0.00117
Re35 0.00153 -0.00121 0.00080
Re36 -0.00379 -0.00429 0.00063
Re37 0.00489 0.00365 -0.00540
Re38 -0.00155 0.00059 -0.00133
Re39 -0.00099 0.00226 -0.00202
Re40 -0.00811 0.00713 -0.00325
Re41 -0.00848 0.00603 0.00181
Re42 0.01258 -0.00561 0.00022
Re43 -0.00287 0.00661 0.00021
Re44 0.00644 -0.00496 0.00195
Re45 0.00805 0.00177 0.00079
Re46 -0.00297 0.00400 -0.00222
Re47 -0.00128 0.00330 -0.00308
Re48 -0.00245 0.00791 -0.00236
Co1 0.00050 -0.00102 0.00017
Co2 -0.00081 0.00263 0.00070
Co3 0.00817 0.01559 -0.00115
Co4 0.00057 -0.00026 -0.00017
Co5 0.00015 -0.00081 0.00000
Co6 -0.00123 0.00025 -0.00041
Co7 0.00053 -0.00055 0.00048
Co8 -0.00143 0.00064 0.00004
Au1 -0.00186 0.00018 0.00066
Au2 -0.00176 0.00034 -0.00039
Au3 -0.00053 -0.00020 0.00001
Au4 -0.00103 0.00035 -0.00017
Au5 -0.00085 0.00228 -0.00032
Au6 -0.02650 0.01752 0.02498
Au7 0.01814 0.02727 0.00010
Au8 -0.03008 0.01759 -0.02826

Re19 moved by 0.00662 -0.01346 0.00000; energy -668469.838415
Re1 -0.00052 0.00030 0.00003
Re2 0.00000 -0.00121 0.00102
Re3 0.00187 -0.00124 0.00088
Re4 0.00625 -0.00738 0.00334
Re5 0.01831 -0.00403 0.00669
Re6 -0.00121 -0.00106 0.00303
Re7 0.01509 -0.00793 0.00412
Re8 0.02198 0.00798 0.00590
Re9 0.00420 -0.04966 0.00841
Re10 -0.00098 0.00030 0.00076
Re11 -0.00223 0.00112 0.00010
Re12 0.00418 -0.00896 -0.00181
Re13 -0.00317 -0.00367 -0.00612
Re14 0.00147 -0.00040 -0.00131
Re15 0.00055 -0.00177 -0.00069
Re16 -0.00634 -0.00808 -0.01987
Re17 0.00232 -0.00769 0.01066
Re18 -0.00154 -0.00025 -0.00138
Re19 -0.13826 0.26153 0.00740
Re20 0.01569 -0.05638 -0.01241
Re21 0.01103 0.01025 -0.00416
Re22 -0.00186 -0.00136 0.00001
Re23 -0.00372 0.00001 -0.00134
Re24 0.00358 0.00395 -0.00028
Re25 -0.00093 -0.00097 -0.00017
Re26 0.00160 -0.00160 -0.00324
Re27 0.00060 0.00122 -0.00125
Re28 0.01827 -0.00589 -0.00655
Re29 0.00907 -0.00764 -0.00486
Re30 -0.01138 0.00551 0.00139
Re31 0.01334 -0.00972 -0.00308
Re32 -0.00578 -0.00001 0.00064
Re33 -0.00364 0.00363 0.00152
Re34 -0.00276 0.00119 -0.00078
Re35 -0.00073 -0.00043 -0.00052
Re36 0.00384 0.00610 -0.00087
Re37 -0.00255 -0.00374 0.00611
Re38 0.00118 -0.00006 0.00105
Re39 0.00059 -0.00174 0.00251
Re40 0.00588 -0.00662 0.00152
Re41 0.00653 -0.00570 -0.00055
Re42 -0.01168 0.00458 -0.00059
Re43 0.00277 -0.00629 -0.00013
Re44 -0.00545 0.00371 -0.00215
Re45 -0.00669 -0.00234 -0.00136
Re46 0.00145 -0.00266 0.00300
Re47 0.00177 -0.00545 0.00267
Re48 0.00200 -0.00783 0.00340
Co1 -0.00071 0.00087 -0.00039
Co2 0.00096 -0.00200 -0.00098
Co3 -0.00805 -0.01532 0.00137
Co4 -0.00027 0.00087 -0.00043
Co5 -0.00101 0.00074 0.00014
Co6 0.00132 -0.00049 -0.00011
Co7 -0.00068 -0.00048 -0.00016
Co8 0.00225 -0.00016 0.00059
Au1 0.00041 0.00021 -0.00027
Au2 0.00139 0.00021 -0.00047
Au3 0.00004 -0.00033 -0.00015
Au4 0.00054 -0.00019 0.00016
Au5 0.00113 -0.00269 0.00075
Au6 0.02834 -0.01859 -0.02703
Au7 -0.01834 -0.02786 -0.00041
Au8 0.02869 -0.01641 0.02669

Re19 moved by -0.00395 -0.00634 0.01301; energy -668469.838389
Re1 0.00013 -0.00081 0.00198
Re2 -0.00329 -0.00129 0.00293
Re3 0.00093 0.00229 0.00351
Re4 -0.00323 0.00456 -0.00332
Re5 0.00258 -0.00103 -0.00028
Re6 0.00187 -0.00347 0.00492
Re7 -0.00249 0.00247 0.00218
Re8 0.00690 -0.00631 0.00875
Re9 0.01733 -0.03226 0.01524
Re10 0.00112 -0.00147 -0.00039
Re11 0.00022 -0.00053 -0.00033
Re12 0.00374 0.00027 -0.00339
Re13 0.00413 0.00617 0.01420
Re14 -0.00061 -0.00264 0.00222
Re15 0.00241 0.00130 0.00349
Re16 0.01324 0.01990 0.03773
Re17 -0.01399 -0.02348 0.04683
Re18 -0.00363 0.00037 0.00610
Re19 0.07137 0.11011 -0.25424
Re20 -0.00982 0.00433 0.00856
Re21 -0.03885 0.00253 0.01438
Re22 -0.00074 -0.00246 0.00085
Re23 -0.00290 -0.00207 -0.00020
Re24 -0.00016 0.00258 -0.00377
Re25 -0.00008 -0.00073 0.00182
Re26 -0.00049 0.00155 0.00115
Re27 -0.00245 0.00077 0.00276
Re28 0.00441 0.00074 -0.00241
Re29 -0.00327 0.00178 0.00001
Re30 0.00035 -0.00150 0.00036
Re31 0.00282 -0.00272 0.00082
Re32 -0.00068 -0.00160 -0.00033
Re33 -0.00067 -0.00146 0.00024
Re34 -0.00212 0.00049 -0.00126
Re35 -0.00026 -0.00044 -0.00094
Re36 -0.00489 0.00108 -0.00114
Re37 -0.00762 -0.01451 0.02664
Re38 0.00115 0.00013 0.00128
Re39 0.00080 -0.00106 0.00292
Re40 -0.00198 -0.00132 0.00181
Re41 -0.00095 0.00001 0.00133
Re42 -0.00088 -0.00178 0.00010
Re43 -0.00191 -0.00328 0.00088
Re44 -0.00017 -0.00174 -0.00076
Re45 0.00088 -0.00269 0.00016
Re46 -0.00450 -0.00615 -0.00277
Re47 0.00042 -0.00262 0.00519
Re48 0.00175 -0.00351 -0.00078
Co1 -0.00057 0.00068 -0.00103
Co2 -0.00059 -0.00068 -0.00029
Co3 -0.01239 -0.01895 0.00645
Co4 -0.00056 0.00113 -0.00001
Co5 0.00030 0.00017 -0.00050
Co6 0.00011 0.00108 0.00050
Co7 -0.00067 -0.00095 -0.00142
Co8 0.00090 0.00030 0.00100
Au1 -0.00105 -0.00053 0.00042
Au2 -0.00039 0.00009 -0.00110
Au3 0.00033 -0.00075 -0.00006
Au4 -0.00006 0.00059 0.00421
Au5 0.00036 -0.00091 0.00017
Au6 -0.02970 0.01921 0.02300
Au7 -0.01271 -0.02098 0.00008
Au8 0.03080 -0.01797 0.02357

Re19 moved by 0.00395 0.00634 -0.01301; energy -668469.838411
Re1 -0.00026 0.00069 -0.00164
Re2 0.00198 0.00309 -0.00289
Re3 0.00003 -0.00257 -0.00298
Re4 0.00142 -0.00392 0.00194
Re5 -0.00385 0.00118 0.00142
Re6 -0.00168 0.00350 -0.00522
Re7 0.00306 -0.00121 -0.00216
Re8 -0.00706 0.00588 -0.00748
Re9 -0.01705 0.03142 -0.01473
Re10 -0.00088 0.00055 0.00095
Re11 -0.00140 0.00146 -0.00058
Re12 -0.00164 -0.00167 0.00393
Re13 -0.00447 -0.00584 -0.01516
Re14 0.00029 0.00308 -0.00362
Re15 -0.00210 -0.00120 -0.00266
Re16 -0.01085 -0.01972 -0.03593
Re17 0.01289 0.02126 -0.04171
Re18 0.00236 -0.00078 -0.00587
Re19 -0.06915 -0.10945 0.25047
Re20 0.00838 -0.00344 -0.00868
Re21 0.03570 -0.00080 -0.01382
Re22 0.00249 0.00165 -0.00116
Re23 0.00142 0.00296 0.00014
Re24 0.00096 -0.00315 0.00314
Re25 0.00129 -0.00032 -0.00251
Re26 0.00231 -0.00187 -0.00182
Re27 0.00101 0.00022 -0.00225
Re28 -0.00365 -0.00053 0.00258
Re29 0.00443 -0.00234 -0.00023
Re30 -0.00005 0.00113 0.00040
Re31 -0.00181 0.00089 -0.00057
Re32 0.00062 0.00210 0.00017
Re33 0.00176 0.00090 -0.00116
Re34 0.00113 0.00037 0.00168
Re35 0.00112 -0.00117 0.00121
Re36 0.00513 0.00055 0.00087
Re37 0.01018 0.01479 -0.02636
Re38 -0.00160 0.00036 -0.00168
Re39 -0.00127 0.00155 -0.00241
Re40 -0.00017 0.00172 -0.00340
Re41 -0.00114 0.00012 -0.00017
Re42 0.00171 0.00080 -0.00058
Re43 0.00187 0.00359 -0.00090
Re44 0.00091 0.00053 0.00070
Re45 0.00053 0.00196 -0.00073
Re46 0.00288 0.00749 0.00331
Re47 0.00051 0.00146 -0.00736
Re48 -0.00235 0.00361 0.00193
Co1 0.00030 -0.00079 0.00078
Co2 0.00072 0.00137 0.00007
Co3 0.01267 0.01964 -0.00584
Co4 0.00086 -0.00053 -0.00057
Co5 -0.00108 -0.00027 0.00061
Co6 -0.00001 -0.00142 -0.00095
Co7 0.00051 -0.00010 0.00170
Co8 -0.00026 0.00014 -0.00035
Au1 -0.00027 0.00095 -0.00001
Au2 -0.00003 0.00045 0.00020
Au3 -0.00081 0.00023 -0.00006
Au4 -0.00042 -0.00041 -0.00405
Au5 -0.00004 0.00043 0.00037
Au6 0.03075 -0.02017 -0.02379
Au7 0.01288 0.02064 -0.00052
Au8 -0.03167 0.01894 -0.02400

Re20 moved by 0.01500 0.00000 0.00000; energy -668469.838606
Re1 0.00105 -0.00038 -0.00302
Re2 -0.00179 0.00028 0.00102
Re3 -0.00128 -0.00001 -0.00021
Re4 -0.00521 0.00796 0.00107
Re5 -0.01345 0.00391 0.00008
Re6 0.01108 -0.01528 -0.00071
Re7 -0.00700 0.00477 -0.00088
Re8 0.01555 -0.00690 -0.00052
Re9 0.00815 -0.00883 0.00335
Re10 0.00350 -0.00042 0.00163
Re11 0.00152 -0.00237 0.00455
Re12 -0.00008 0.00121 0.00137
Re13 0.00215 0.00003 0.00318
Re14 0.00107 0.00637 -0.00558
Re15 -0.00040 0.00142 0.00110
Re16 0.03409 -0.01147 0.04356
Re17 -0.00298 0.00423 0.00013
Re18 0.00542 0.00089 -0.01258
Re19 0.00047 -0.02087 -0.02058
Re20 -0.25598 0.01347 -0.02310
Re21 0.01621 0.01733 0.00250
Re22 0.00496 -0.00193 -0.00199
Re23 0.00062 -0.00139 0.00036
Re24 -0.00057 0.00177 -0.00184
Re25 0.00244 -0.00169 -0.00267
Re26 0.00026 0.00133 -0.00157
Re27 -0.00270 0.00194 0.00041
Re28 0.01307 -0.00939 -0.02225
Re29 0.00330 0.00355 -0.00495
Re30 0.01351 -0.00301 0.00066
Re31 0.03527 0.00728 0.02213
Re32 0.01412 -0.00504 -0.00250
Re33 0.01937 -0.00796 -0.00419
Re34 -0.00015 0.00045 0.00188
Re35 0.00211 -0.00174 0.00047
Re36 -0.00106 0.00019 -0.00272
Re37 0.00446 -0.00133 0.00089
Re38 0.00114 0.00305 0.00096
Re39 -0.00110 -0.00026 0.00108
Re40 -0.00554 0.00208 -0.00037
Re41 -0.00688 0.00997 0.00560
Re42 0.00875 -0.00446 0.00127
Re43 -0.00137 0.00489 0.00144
Re44 0.01348 0.00966 -0.00210
Re45 0.02023 0.00644 -0.00190
Re46 -0.00008 -0.00051 0.00021
Re47 -0.00024 -0.00340 -0.00334
Re48 0.00235 0.00010 -0.00172
Co1 0.00009 -0.00067 -0.00038
Co2 0.00447 0.00658 0.00906
Co3 0.02637 0.00210 -0.00648
Co4 0.00064 0.00069 0.00035
Co5 0.00042 0.00001 -0.00047
Co6 -0.00081 -0.00240 0.00117
Co7 0.00042 -0.00087 0.00007
Co8 0.00144 0.00014 -0.00001
Au1 0.00126 0.00124 0.00044
Au2 0.00074 0.00059 -0.00047
Au3 0.00045 -0.00182 0.00102
Au4 0.00085 -0.00010 0.00032
Au5 0.00596 -0.01884 0.00723
Au6 0.00121 -0.00030 -0.00114
Au7 0.00109 0.00080 -0.00125
Au8 0.00353 0.00693 0.01095

Re20 moved by -0.01500 0.00000 0.00000; energy -668469.838611
Re1 -0.00119 0.00025 0.00335
Re2 0.00041 0.00154 -0.00091
Re3 0.00226 -0.00022 0.00073
Re4 0.00329 -0.00731 -0.00245
Re5 0.01228 -0.00366 0.00122
Re6 -0.01106 0.01529 0.00014
Re7 0.00754 -0.00358 0.00097
Re8 -0.01534 0.00638 0.00179
Re9 -0.00908 0.00949 -0.00319
Re10 -0.00322 -0.00051 -0.00116
Re11 -0.00257 0.00322 -0.00548
Re12 0.00208 -0.00250 -0.00087
Re13 -0.00234 0.00039 -0.00372
Re14 -0.00141 -0.00585 0.00424
Re15 0.00071 -0.00128 -0.00017
Re16 -0.03031 0.00907 -0.04141
Re17 0.00351 -0.00390 0.00004
Re18 -0.00668 -0.00166 0.01294
Re19 0.00100 0.01811 0.01958
Re20 0.25632 -0.01136 0.02259
Re21 -0.01844 -0.01702 -0.00224
Re22 -0.00328 0.00083 0.00179
Re23 -0.00210 0.00224 -0.00049
Re24 0.00143 -0.00245 0.00109
Re25 -0.00117 0.00063 0.00198
Re26 0.00144 -0.00163 0.00095
Re27 0.00119 -0.00083 0.00013
Re28 -0.01386 0.01055 0.02382
Re29 -0.00248 -0.00420 0.00493
Re30 -0.01343 0.00267 0.00011
Re31 -0.03840 -0.00917 -0.02301
Re32 -0.01440 0.00578 0.00233
Re33 -0.01841 0.00744 0.00332
Re34 -0.00091 0.00046 -0.00148
Re35 -0.00137 0.00017 -0.00017
Re36 0.00125 0.00144 0.00235
Re37 -0.00203 0.00130 -0.00013
Re38 -0.00147 -0.00258 -0.00141
Re39 0.00073 0.00074 -0.00051
Re40 0.00347 -0.00155 -0.00135
Re41 0.00510 -0.00972 -0.00424
Re42 -0.00781 0.00357 -0.00170
Re43 0.00161 -0.00448 -0.00141
Re44 -0.01265 -0.01090 0.00199
Re45 -0.01834 -0.00625 0.00105
Re46 -0.00156 0.00188 0.00070
Re47 0.00067 0.00149 0.00304
Re48 -0.00280 0.00008 0.00247
Co1 -0.00036 0.00050 0.00019
Co2 -0.00446 -0.00601 -0.00932
Co3 -0.02493 -0.00221 0.00614
Co4 -0.00037 0.00000 -0.00099
Co5 -0.00121 -0.00013 0.00063
Co6 0.00096 0.00224 -0.00168
Co7 -0.00060 -0.00018 0.00031
Co8 -0.00066 0.00032 0.00068
Au1 -0.00268 -0.00083 -0.00007
Au2 -0.00110 -0.00009 -0.00048
Au3 -0.00095 0.00137 -0.00122
Au4 -0.00135 0.00022 -0.00035
Au5 -0.00566 0.01907 -0.00695
Au6 -0.00109 0.00017 0.00097
Au7 -0.00045 -0.00034 0.00093
Au8 -0.00323 -0.00652 -0.01095

Re20 moved by -0.00662 0.01346 0.00000; energy -668469.838247
Re1 -0.00212 0.00197 -0.00028
Re2 0.00142 0.00108 -0.00099
Re3 0.00253 -0.00145 0.00210
Re4 0.00262 -0.00254 -0.00036
Re5 0.01044 -0.00205 0.00564
Re6 -0.00934 0.01055 -0.00094
Re7 0.00712 0.00183 0.00128
Re8 -0.01403 0.01067 -0.00019
Re9 -0.01440 0.01227 -0.00537
Re10 -0.00197 0.00026 0.00030
Re11 -0.00382 -0.00196 -0.00553
Re12 0.00236 -0.00146 -0.00074
Re13 -0.00188 0.00149 -0.00289
Re14 0.00394 0.00370 -0.00706
Re15 0.00099 -0.00078 -0.00077
Re16 -0.03531 0.01710 -0.04141
Re17 0.00417 0.00365 -0.00163
Re18 0.00149 0.00935 -0.01822
Re19 -0.01514 0.05630 0.03124
Re20 0.12344 -0.29034 0.02357
Re21 0.00811 0.02725 0.00159
Re22 0.00082 0.00006 0.00058
Re23 -0.00282 0.00154 -0.00025
Re24 0.00351 -0.00002 -0.00081
Re25 -0.00122 0.00185 0.00241
Re26 0.00039 -0.00105 0.00036
Re27 0.00006 -0.00153 0.00060
Re28 -0.00447 0.01430 0.02234
Re29 0.00262 -0.00056 0.00138
Re30 -0.01831 0.00231 0.00011
Re31 -0.00057 -0.00423 -0.01460
Re32 -0.01362 0.00886 0.00257
Re33 -0.01465 0.00343 0.00286
Re34 -0.00203 0.00340 -0.00301
Re35 -0.00179 0.00010 0.00009
Re36 0.00253 0.00077 0.00145
Re37 -0.00028 0.00164 -0.00326
Re38 0.00148 0.00229 0.00201
Re39 0.00058 0.00035 0.00130
Re40 0.00716 -0.00034 -0.00008
Re41 0.00971 -0.01001 0.00016
Re42 -0.00614 0.00544 0.00053
Re43 0.00709 -0.00259 -0.00119
Re44 0.00518 0.01677 -0.00086
Re45 -0.00518 0.01777 -0.00200
Re46 -0.00118 0.00359 0.00186
Re47 -0.00337 -0.00155 0.00429
Re48 -0.00279 0.00356 0.00098
Co1 -0.00048 0.00018 -0.00034
Co2 0.00443 0.00748 0.01010
Co3 -0.00412 0.00129 0.00391
Co4 -0.00027 0.00010 0.00062
Co5 -0.00143 0.00078 0.00146
Co6 0.00113 0.00103 -0.00134
Co7 -0.00091 -0.00019 -0.00026
Co8 0.00046 0.00212 -0.00106
Au1 -0.00337 -0.00108 0.00010
Au2 -0.00056 0.00037 -0.00164
Au3 -0.00033 0.00003 -0.00102
Au4 -0.00102 0.00064 -0.00071
Au5 -0.02753 0.05762 -0.02009
Au6 -0.00303 0.00035 0.00140
Au7 -0.00029 0.00073 0.00027
Au8 0.00397 0.00550 0.00945

Re20 moved by 0.00662 -0.01346 0.00000; energy -668469.838075
Re1 0.00189 -0.00208 0.00048
Re2 -0.00277 0.00066 0.00109
Re3 -0.00152 0.00122 -0.00157
Re4 -0.00440 0.00321 -0.00105
Re5 -0.01161 0.00226 -0.00435
Re6 0.00924 -0.01048 0.00034
Re7 -0.00647 -0.00039 -0.00127
Re8 0.01412 -0.01128 0.00159
Re9 0.01365 -0.01178 0.00575
Re10 0.00237 -0.00120 0.00024
Re11 0.00268 0.00270 0.00463
Re12 -0.00039 0.00017 0.00124
Re13 0.00158 -0.00100 0.00218
Re14 -0.00419 -0.00323 0.00567
Re15 -0.00068 0.00089 0.00166
Re16 0.03940 -0.01913 0.04375
Re17 -0.00355 -0.00383 0.00197
Re18 -0.00267 -0.00999 0.01847
Re19 0.01821 -0.06229 -0.03379
Re20 -0.12471 0.29204 -0.02304
Re21 -0.01065 -0.02675 -0.00128
Re22 0.00077 -0.00122 -0.00078
Re23 0.00131 -0.00064 0.00012
Re24 -0.00267 -0.00064 0.00005
Re25 0.00238 -0.00289 -0.00296
Re26 0.00142 0.00081 -0.00095
Re27 -0.00157 0.00260 -0.00004
Re28 0.00382 -0.01333 -0.02091
Re29 -0.00136 0.00009 -0.00159
Re30 0.01824 -0.00261 0.00065
Re31 0.00056 0.00250 0.01477
Re32 0.01319 -0.00800 -0.00279
Re33 0.01569 -0.00397 -0.00384
Re34 0.00092 -0.00233 0.00338
Re35 0.00250 -0.00164 0.00020
Re36 -0.00240 0.00094 -0.00180
Re37 0.00266 -0.00163 0.00409
Re38 -0.00183 -0.00181 -0.00247
Re39 -0.00091 0.00013 -0.00073
Re40 -0.00914 0.00074 -0.00159
Re41 -0.01159 0.01026 0.00113
Re42 0.00702 -0.00633 -0.00098
Re43 -0.00693 0.00281 0.00125
Re44 -0.00439 -0.01791 0.00075
Re45 0.00677 -0.01766 0.00121
Re46 -0.00042 -0.00229 -0.00100
Re47 0.00383 -0.00027 -0.00460
Re48 0.00216 -0.00336 -0.00001
Co1 0.00024 -0.00036 0.00015
Co2 -0.00425 -0.00688 -0.01022
Co3 0.00423 -0.00148 -0.00369
Co4 0.00059 0.00057 -0.00126
Co5 0.00065 -0.00085 -0.00133
Co6 -0.00098 -0.00123 0.00085
Co7 0.00076 -0.00089 0.00063
Co8 0.00030 -0.00167 0.00173
Au1 0.00204 0.00149 0.00030
Au2 0.00026 0.00019 0.00075
Au3 -0.00013 -0.00055 0.00092
Au4 0.00051 -0.00050 0.00073
Au5 0.02586 -0.05403 0.01896
Au6 0.00326 -0.00049 -0.00169
Au7 0.00090 -0.00040 -0.00066
Au8 -0.00382 -0.00497 -0.00943

Re20 moved by -0.00395 -0.00634 0.01301; energy -668469.838252
Re1 0.00149 -0.00197 0.00506
Re2 -0.00223 0.00077 0.00091
Re3 -0.00087 0.00066 -0.00145
Re4 -0.00181 -0.00267 -0.00126
Re5 -0.00100 0.00346 -0.00225
Re6 0.00427 -0.00275 -0.00109
Re7 0.00208 -0.00280 0.00000
Re8 -0.00142 -0.00374 0.00118
Re9 -0.00216 0.00263 -0.00035
Re10 0.00190 -0.00086 0.00136
Re11 0.00426 -0.00005 0.00143
Re12 0.00162 -0.00132 -0.00027
Re13 0.00094 0.00001 0.00147
Re14 -0.01018 -0.01395 0.02394
Re15 -0.00013 0.00038 0.00395
Re16 0.03697 -0.02715 0.03555
Re17 -0.00075 -0.00494 0.00353
Re18 -0.01529 -0.02763 0.05803
Re19 0.00425 -0.00898 0.00639
Re20 0.04264 0.14564 -0.24989
Re21 -0.01490 -0.02223 -0.00511
Re22 -0.00330 -0.00035 0.00225
Re23 0.00008 0.00078 -0.00009
Re24 0.00055 0.00057 0.00147
Re25 0.00106 0.00027 0.00102
Re26 0.00189 -0.00132 0.00124
Re27 -0.00025 0.00065 -0.00021
Re28 -0.02758 0.01022 0.01991
Re29 -0.00115 -0.00250 0.00442
Re30 -0.00207 0.00241 -0.00093
Re31 -0.01174 -0.00304 0.00922
Re32 0.00183 -0.00237 0.00055
Re33 0.00315 -0.00062 -0.00303
Re34 0.00052 -0.00262 0.00320
Re35 0.00026 -0.00067 0.00031
Re36 -0.00025 0.00182 -0.00004
Re37 -0.00052 -0.00039 0.00437
Re38 0.00020 0.00061 0.00534
Re39 -0.00029 0.00045 0.00315
Re40 -0.00468 -0.00096 -0.00080
Re41 0.00142 0.00183 -0.00214
Re42 -0.00004 -0.00217 -0.00048
Re43 -0.00451 -0.00006 0.00003
Re44 -0.00797 -0.01378 0.00362
Re45 -0.00211 -0.00591 0.00135
Re46 -0.00183 0.00183 0.00198
Re47 -0.00279 0.00290 0.00102
Re48 0.00065 -0.00104 0.00353
Co1 0.00025 -0.00027 -0.00020
Co2 0.00240 0.00370 0.01159
Co3 -0.01943 -0.00005 0.01001
Co4 0.00018 0.00027 -0.00047
Co5 -0.00121 -0.00147 0.00000
Co6 -0.00078 0.00252 -0.00169
Co7 -0.00037 -0.00034 0.00027
Co8 -0.00100 -0.00227 0.00093
Au1 0.00219 0.00032 -0.00069
Au2 -0.00020 -0.00014 -0.00006
Au3 -0.00083 0.00052 0.00035
Au4 0.00005 -0.00082 0.00093
Au5 0.01886 -0.03417 0.01101
Au6 0.00078 -0.00016 0.00033
Au7 0.00002 -0.00027 -0.00001
Au8 0.00889 0.01359 0.02631

Re20 moved by 0.00395 0.00634 -0.01301; energy -668469.838496
Re1 -0.00161 0.00192 -0.00481
Re2 0.00086 0.00096 -0.00074
Re3 0.00191 -0.00096 0.00199
Re4 -0.00007 0.00323 -0.00020
Re5 -0.00030 -0.00312 0.00348
Re6 -0.00426 0.00288 0.00057
Re7 -0.00146 0.00412 0.00009
Re8 0.00122 0.00341 0.00012
Re9 0.00143 -0.00211 0.00054
Re10 -0.00162 -0.00008 -0.00085
Re11 -0.00555 0.00094 -0.00231
Re12 0.00041 0.00005 0.00074
Re13 -0.00111 0.00040 -0.00208
Re14 0.01004 0.01457 -0.02584
Re15 0.00044 -0.00031 -0.00273
Re16 -0.03360 0.02516 -0.03467
Re17 0.00147 0.00496 -0.00328
Re18 0.01247 0.02460 -0.05251
Re19 -0.00332 0.00741 -0.00689
Re20 -0.04222 -0.14266 0.24608
Re21 0.01254 0.02245 0.00503
Re22 0.00504 -0.00076 -0.00253
Re23 -0.00152 0.00008 -0.00008
Re24 0.00040 -0.00109 -0.00218
Re25 0.00006 -0.00127 -0.00160
Re26 -0.00022 0.00105 -0.00179
Re27 -0.00128 0.00045 0.00079
Re28 0.02707 -0.00929 -0.01927
Re29 0.00196 0.00194 -0.00450
Re30 0.00228 -0.00265 0.00177
Re31 0.01252 0.00131 -0.00868
Re32 -0.00181 0.00292 -0.00084
Re33 -0.00210 0.00010 0.00202
Re34 -0.00164 0.00373 -0.00287
Re35 0.00044 -0.00083 -0.00001
Re36 0.00036 -0.00004 -0.00037
Re37 0.00293 0.00042 -0.00362
Re38 -0.00060 -0.00020 -0.00576
Re39 -0.00011 -0.00007 -0.00295
Re40 0.00255 0.00138 -0.00093
Re41 -0.00329 -0.00156 0.00342
Re42 0.00096 0.00119 0.00018
Re43 0.00465 0.00041 0.00007
Re44 0.00883 0.01273 -0.00365
Re45 0.00383 0.00573 -0.00221
Re46 0.00025 -0.00051 -0.00105
Re47 0.00340 -0.00494 -0.00128
Re48 -0.00054 0.00186 -0.00391
Co1 -0.00050 0.00009 0.00001
Co2 -0.00229 -0.00309 -0.01150
Co3 0.01990 -0.00018 -0.00994
Co4 0.00014 0.00042 -0.00017
Co5 0.00035 0.00144 0.00026
Co6 0.00085 -0.00262 0.00118
Co7 0.00020 -0.00072 0.00009
Co8 0.00168 0.00257 -0.00025
Au1 -0.00348 0.00010 0.00105
Au2 -0.00014 0.00066 -0.00085
Au3 0.00043 -0.00109 -0.00042
Au4 -0.00050 0.00094 -0.00080
Au5 -0.01942 0.03479 -0.01058
Au6 -0.00072 0.00005 -0.00051
Au7 0.00059 0.00067 -0.00032
Au8 -0.00918 -0.01392 -0.02709

Re21 moved by 0.01500 0.00000 0.00000; energy -668469.838199
Re1 0.00245 -0.00046 -0.00245
Re2 -0.00268 0.00228 -0.00156
Re3 -0.00006 0.00176 0.00167
Re4 -0.00652 0.00885 -0.00669
Re5 -0.00573 0.00208 0.00008
Re6 0.01473 -0.00355 0.00068
Re7 -0.00130 0.00670 -0.00032
Re8 0.01798 -0.00548 0.00680
Re9 0.01412 -0.00454 0.00186
Re10 -0.00005 -0.00439 0.00519
Re11 0.00059 -0.00114 -0.00037
Re12 -0.00004 0.00034 -0.00166
Re13 0.00170 0.00048 0.00351
Re14 -0.00063 0.00053 -0.00046
Re15 0.00201 0.00549 0.00701
Re16 0.00789 0.00535 0.00233
Re17 0.02223 -0.01611 0.03022
Re18 0.00579 0.00643 0.01941
Re19 0.04619 0.00721 -0.02705
Re20 0.01684 0.01996 -0.00140
Re21 -0.30003 0.00841 -0.00187
Re22 0.00280 -0.00200 0.00005
Re23 -0.00065 -0.00007 -0.00095
Re24 0.00420 -0.00086 -0.00360
Re25 0.00330 -0.00157 0.00013
Re26 -0.00154 -0.00013 0.00038
Re27 -0.00160 0.00032 -0.00060
Re28 -0.00143 0.00271 -0.00008
Re29 0.02785 -0.00345 -0.03281
Re30 0.01064 -0.01616 0.00019
Re31 -0.00049 -0.00877 0.01887
Re32 0.01009 -0.01063 -0.00503
Re33 0.01366 -0.00882 -0.00158
Re34 0.00073 -0.00115 0.00010
Re35 0.00327 -0.00109 0.00246
Re36 -0.00149 0.00208 0.00148
Re37 0.00292 -0.00130 0.00322
Re38 -0.00043 0.00061 -0.00161
Re39 0.00075 0.00316 -0.00163
Re40 -0.01477 0.00495 0.00077
Re41 -0.00592 0.00659 -0.00086
Re42 0.00886 -0.00452 -0.00134
Re43 -0.00703 0.00395 0.00106
Re44 0.01518 -0.00279 0.00184
Re45 0.01392 0.01018 0.00072
Re46 0.00114 -0.00224 -0.00525
Re47 0.00294 -0.00068 -0.00178
Re48 -0.00115 0.00306 0.00089
Co1 0.00010 0.00001 0.00003
Co2 0.00155 0.00054 0.00075
Co3 0.00048 0.00024 -0.00013
Co4 0.00007 -0.00005 -0.00096
Co5 0.00108 -0.00046 -0.00119
Co6 -0.00063 -0.00309 -0.00153
Co7 0.00046 -0.00113 0.00076
Co8 0.00467 0.00694 -0.00974
Au1 -0.00007 0.00105 0.00026
Au2 0.05873 -0.00006 0.01885
Au3 0.00057 -0.00048 0.00052
Au4 0.00054 -0.00022 0.00137
Au5 0.00098 -0.00050 0.00107
Au6 0.00054 -0.00163 -0.00123
Au7 0.00666 -0.01890 -0.00823
Au8 0.00304 0.00620 -0.01056

Re21 moved by -0.01500 0.00000 0.00000; energy -668469.838371
Re1 -0.00266 0.00037 0.00285
Re2 0.00134 -0.00051 0.00167
Re3 0.00108 -0.00196 -0.00115
Re4 0.00456 -0.00821 0.00542
Re5 0.00446 -0.00191 0.00103
Re6 -0.01459 0.00381 -0.00124
Re7 0.00166 -0.00560 0.00036
Re8 -0.01793 0.00492 -0.00537
Re9 -0.01461 0.00489 -0.00160
Re10 0.00046 0.00352 -0.00468
Re11 -0.00167 0.00194 -0.00048
Re12 0.00214 -0.00177 0.00213
Re13 -0.00193 -0.00005 -0.00413
Re14 0.00033 -0.00009 -0.00088
Re15 -0.00171 -0.00545 -0.00623
Re16 -0.00578 -0.00613 -0.00195
Re17 -0.02014 0.01509 -0.02842
Re18 -0.00673 -0.00683 -0.01910
Re19 -0.04109 -0.00844 0.02485
Re20 -0.01781 -0.01797 0.00123
Re21 0.29932 -0.00804 0.00296
Re22 -0.00124 0.00086 -0.00024
Re23 -0.00081 0.00096 0.00079
Re24 -0.00348 0.00024 0.00291
Re25 -0.00214 0.00054 -0.00088
Re26 0.00331 -0.00011 -0.00104
Re27 0.00010 0.00072 0.00116
Re28 0.00212 -0.00258 0.00027
Re29 -0.02848 0.00428 0.03426
Re30 -0.01048 0.01599 0.00059
Re31 0.00093 0.00794 -0.01874
Re32 -0.01010 0.01106 0.00479
Re33 -0.01300 0.00841 0.00060
Re34 -0.00180 0.00213 0.00033
Re35 -0.00266 -0.00048 -0.00223
Re36 0.00148 -0.00032 -0.00179
Re37 -0.00059 0.00135 -0.00248
Re38 0.00008 -0.00014 0.00128
Re39 -0.00113 -0.00272 0.00208
Re40 0.01268 -0.00443 -0.00241
Re41 0.00398 -0.00637 0.00215
Re42 -0.00805 0.00337 0.00089
Re43 0.00714 -0.00359 -0.00096
Re44 -0.01471 0.00118 -0.00216
Re45 -0.01252 -0.01100 -0.00137
Re46 -0.00280 0.00363 0.00616
Re47 -0.00240 -0.00119 0.00147
Re48 0.00069 -0.00300 0.00010
Co1 -0.00033 -0.00016 -0.00022
Co2 -0.00142 0.00007 -0.00097
Co3 -0.00072 -0.00031 0.00034
Co4 0.00017 0.00059 0.00033
Co5 -0.00190 0.00031 0.00132
Co6 0.00069 0.00292 0.00104
Co7 -0.00059 0.00009 -0.00039
Co8 -0.00386 -0.00643 0.01046
Au1 -0.00130 -0.00067 0.00012
Au2 -0.06353 0.00054 -0.02148
Au3 -0.00102 -0.00005 -0.00060
Au4 -0.00107 0.00035 -0.00137
Au5 -0.00068 0.00001 -0.00053
Au6 -0.00036 0.00142 0.00095
Au7 -0.00600 0.01861 0.00760
Au8 -0.00287 -0.00560 0.01058

Re21 moved by -0.00662 0.01346 0.00000; energy -668469.838298
Re1 -0.00191 0.00095 0.00190
Re2 0.00002 -0.00132 0.00071
Re3 0.00056 -0.00109 -0.00050
Re4 0.00845 -0.00990 0.00063
Re5 0.00749 0.00002 -0.00021
Re6 -0.01975 0.00240 -0.00022
Re7 0.00680 -0.00357 0.00123
Re8 -0.01432 0.00262 -0.00488
Re9 -0.01411 0.00859 -0.00204
Re10 -0.00335 -0.00005 -0.00453
Re11 -0.00164 0.00319 -0.00174
Re12 0.00244 -0.00124 0.00162
Re13 -0.00190 0.00166 -0.00043
Re14 0.00142 0.00005 0.00015
Re15 0.00427 0.00366 0.00627
Re16 0.00251 -0.00152 -0.00064
Re17 -0.00863 0.01585 -0.02572
Re18 0.00326 0.01035 0.01976
Re19 -0.00225 -0.00593 0.01673
Re20 0.00748 0.02704 -0.00109
Re21 0.13854 -0.26711 -0.01015
Re22 -0.00122 0.00027 -0.00027
Re23 -0.00247 0.00374 0.00291
Re24 -0.00191 0.00179 -0.00436
Re25 -0.00023 0.00070 0.00238
Re26 0.00316 -0.00092 -0.00178
Re27 0.00121 0.00077 0.00129
Re28 0.00251 0.00452 0.00363
Re29 -0.03149 0.01604 0.03603
Re30 -0.00916 0.01033 0.00093
Re31 -0.01267 0.04917 -0.02971
Re32 -0.01544 0.01424 0.00648
Re33 -0.01112 0.00970 0.00129
Re34 -0.00259 0.00195 -0.00016
Re35 -0.00008 -0.00038 -0.00080
Re36 0.00221 -0.00008 -0.00235
Re37 -0.00016 0.00234 -0.00332
Re38 -0.00023 -0.00013 -0.00101
Re39 0.00149 0.00213 -0.00148
Re40 0.01173 -0.00106 -0.00678
Re41 0.00299 -0.00264 0.00010
Re42 -0.00777 0.00514 -0.00105
Re43 0.00721 0.00049 -0.00125
Re44 -0.00907 0.01177 0.00164
Re45 0.00541 0.01608 0.00081
Re46 -0.00426 -0.00160 0.00570
Re47 -0.00129 0.00008 -0.00001
Re48 0.00278 0.00024 0.00086
Co1 -0.00063 0.00006 0.00027
Co2 0.00023 0.00159 0.00104
Co3 -0.00077 -0.00011 0.00123
Co4 -0.00030 0.00030 -0.00150
Co5 -0.00124 0.00037 0.00051
Co6 0.00080 0.00155 0.00079
Co7 -0.00039 -0.00023 0.00034
Co8 0.00465 0.00808 -0.00960
Au1 -0.00195 -0.00079 0.00011
Au2 -0.01945 -0.00247 -0.00754
Au3 -0.00268 0.00005 -0.00137
Au4 -0.00081 0.00098 -0.00101
Au5 -0.00067 0.00064 -0.00005
Au6 -0.00029 0.00032 0.00085
Au7 -0.02561 0.05484 0.01974
Au8 0.00418 0.00545 -0.01032

Re21 moved by 0.00662 -0.01346 0.00000; energy -668469.838234
Re1 0.00179 -0.00114 -0.00164
Re2 -0.00140 0.00312 -0.00061
Re3 0.00039 0.00087 0.00105
Re4 -0.01036 0.01056 -0.00195
Re5 -0.00880 0.00028 0.00137
Re6 0.02005 -0.00223 -0.00040
Re7 -0.00630 0.00491 -0.00110
Re8 0.01420 -0.00309 0.00618
Re9 0.01371 -0.00834 0.00229
Re10 0.00375 -0.00092 0.00506
Re11 0.00051 -0.00228 0.00083
Re12 -0.00032 -0.00019 -0.00114
Re13 0.00174 -0.00123 -0.00030
Re14 -0.00175 0.00037 -0.00148
Re15 -0.00406 -0.00357 -0.00544
Re16 -0.00090 0.00055 0.00077
Re17 0.01071 -0.01661 0.02729
Re18 -0.00406 -0.01081 -0.01942
Re19 0.00417 0.00461 -0.01755
Re20 -0.00809 -0.02539 0.00091
Re21 -0.14045 0.26835 0.01120
Re22 0.00283 -0.00141 0.00011
Re23 0.00101 -0.00299 -0.00309
Re24 0.00284 -0.00255 0.00364
Re25 0.00144 -0.00179 -0.00301
Re26 -0.00141 0.00067 0.00112
Re27 -0.00273 0.00036 -0.00077
Re28 -0.00186 -0.00390 -0.00332
Re29 0.03059 -0.01539 -0.03436
Re30 0.00942 -0.01059 -0.00012
Re31 0.01164 -0.04677 0.02854
Re32 0.01535 -0.01361 -0.00661
Re33 0.01190 -0.01023 -0.00225
Re34 0.00153 -0.00100 0.00059
Re35 0.00082 -0.00114 0.00103
Re36 -0.00222 0.00183 0.00206
Re37 0.00257 -0.00237 0.00424
Re38 -0.00015 0.00061 0.00068
Re39 -0.00185 -0.00170 0.00191
Re40 -0.01382 0.00151 0.00524
Re41 -0.00508 0.00289 0.00119
Re42 0.00863 -0.00632 0.00065
Re43 -0.00723 -0.00033 0.00126
Re44 0.00978 -0.01351 -0.00200
Re45 -0.00399 -0.01698 -0.00148
Re46 0.00266 0.00306 -0.00482
Re47 0.00174 -0.00192 -0.00028
Re48 -0.00321 -0.00023 0.00018
Co1 0.00038 -0.00019 -0.00046
Co2 -0.00009 -0.00096 -0.00124
Co3 0.00049 -0.00002 -0.00099
Co4 0.00052 0.00026 0.00086
Co5 0.00044 -0.00049 -0.00034
Co6 -0.00078 -0.00168 -0.00128
Co7 0.00023 -0.00080 0.00005
Co8 -0.00394 -0.00758 0.01034
Au1 0.00054 0.00116 0.00028
Au2 0.01839 0.00264 0.00633
Au3 0.00212 -0.00057 0.00118
Au4 0.00028 -0.00086 0.00097
Au5 0.00098 -0.00102 0.00052
Au6 0.00045 -0.00048 -0.00103
Au7 0.02811 -0.05844 -0.02180
Au8 -0.00385 -0.00498 0.01034

Re21 moved by -0.00395 -0.00634 0.01301; energy -668469.838384
Re1 -0.00214 -0.00069 0.00300
Re2 -0.00110 0.00201 -0.00063
Re3 0.00028 0.00097 0.00119
Re4 -0.00770 0.00029 0.00042
Re5 -0.00025 0.00094 0.00149
Re6 0.00869 -0.00163 -0.00305
Re7 -0.00071 -0.00055 -0.00052
Re8 -0.00732 0.00199 -0.00124
Re9 -0.00204 -0.00089 0.00184
Re10 0.00688 -0.00190 0.00220
Re11 0.00043 -0.00195 0.00201
Re12 -0.00012 -0.00096 -0.00033
Re13 -0.00038 0.00028 0.00112
Re14 -0.00083 -0.00001 0.00300
Re15 0.00274 0.00669 0.01432
Re16 -0.00300 -0.00071 0.00017
Re17 0.02221 -0.01435 0.02648
Re18 0.01346 0.01365 0.03042
Re19 -0.02242 0.00041 0.01748
Re20 -0.01026 -0.01807 -0.00234
Re21 0.07157 0.10989 -0.24542
Re22 0.00149 -0.00038 0.00034
Re23 -0.00035 0.00113 0.00148
Re24 -0.00322 -0.00523 -0.00228
Re25 0.00113 -0.00098 0.00169
Re26 0.00144 0.00064 -0.00051
Re27 -0.00064 0.00055 0.00113
Re28 -0.00020 -0.00232 0.00158
Re29 -0.03109 0.01520 0.02749
Re30 -0.00522 0.00677 -0.00046
Re31 0.00948 -0.02510 0.01831
Re32 0.00706 -0.00550 -0.00352
Re33 0.00173 -0.00206 -0.00034
Re34 -0.00058 0.00064 0.00083
Re35 0.00043 -0.00045 0.00117
Re36 -0.00050 0.00053 0.00005
Re37 0.00049 -0.00189 0.00251
Re38 0.00026 0.00012 0.00347
Re39 -0.00239 -0.00449 0.00861
Re40 0.00059 -0.00508 0.00131
Re41 -0.00001 -0.00023 0.00208
Re42 0.00081 -0.00172 0.00224
Re43 -0.00159 -0.00120 -0.00001
Re44 -0.00545 -0.01189 -0.00039
Re45 -0.00772 -0.01246 0.00082
Re46 -0.00433 0.00545 0.00179
Re47 -0.00255 -0.00148 0.00218
Re48 -0.00334 -0.00395 0.00139
Co1 0.00052 -0.00003 -0.00079
Co2 0.00016 0.00077 -0.00068
Co3 0.00014 -0.00022 -0.00038
Co4 0.00045 0.00041 0.00107
Co5 -0.00045 0.00058 0.00137
Co6 0.00121 -0.00244 -0.00188
Co7 -0.00059 -0.00010 -0.00024
Co8 -0.01056 -0.01638 0.03137
Au1 -0.00205 -0.00008 -0.00065
Au2 0.00021 0.00097 -0.00165
Au3 0.00068 -0.00007 0.00096
Au4 0.00071 0.00013 0.00057
Au5 0.00038 -0.00046 -0.00049
Au6 0.00022 0.00031 0.00057
Au7 0.00008 0.00078 -0.00144
Au8 -0.01485 -0.02422 0.04771

Re21 moved by 0.00395 0.00634 -0.01301; energy -668469.838470
Re1 0.00187 0.00057 -0.00246
Re2 -0.00024 -0.00021 0.00075
Re3 0.00071 -0.00124 -0.00063
Re4 0.00544 0.00054 -0.00191
Re5 -0.00090 -0.00060 -0.00035
Re6 -0.00848 0.00171 0.00246
Re7 0.00136 0.00185 0.00060
Re8 0.00745 -0.00259 0.00267
Re9 0.00111 0.00144 -0.00155
Re10 -0.00667 0.00102 -0.00161
Re11 -0.00159 0.00290 -0.00302
Re12 0.00218 -0.00039 0.00083
Re13 0.00015 0.00018 -0.00174
Re14 0.00048 0.00041 -0.00419
Re15 -0.00246 -0.00663 -0.01367
Re16 0.00452 -0.00025 -0.00002
Re17 -0.02067 0.01427 -0.02576
Re18 -0.01396 -0.01349 -0.02928
Re19 0.02438 -0.00166 -0.01855
Re20 0.00930 0.01972 0.00204
Re21 -0.07516 -0.11204 0.24789
Re22 0.00012 -0.00076 -0.00047
Re23 -0.00117 -0.00025 -0.00162
Re24 0.00403 0.00454 0.00127
Re25 0.00005 -0.00012 -0.00233
Re26 0.00031 -0.00084 -0.00014
Re27 -0.00092 0.00056 -0.00056
Re28 0.00096 0.00228 -0.00142
Re29 0.03130 -0.01492 -0.02706
Re30 0.00536 -0.00691 0.00131
Re31 -0.00893 0.02451 -0.01848
Re32 -0.00738 0.00623 0.00336
Re33 -0.00053 0.00132 -0.00067
Re34 -0.00047 0.00034 -0.00037
Re35 0.00030 -0.00115 -0.00088
Re36 0.00056 0.00124 -0.00040
Re37 0.00191 0.00177 -0.00154
Re38 -0.00062 0.00038 -0.00409
Re39 0.00205 0.00493 -0.00800
Re40 -0.00232 0.00532 -0.00308
Re41 -0.00195 0.00058 -0.00083
Re42 -0.00003 0.00045 -0.00240
Re43 0.00168 0.00161 0.00009
Re44 0.00581 0.01000 -0.00013
Re45 0.00918 0.01167 -0.00142
Re46 0.00284 -0.00418 -0.00085
Re47 0.00319 -0.00037 -0.00256
Re48 0.00294 0.00405 -0.00038
Co1 -0.00072 -0.00013 0.00057
Co2 -0.00004 -0.00016 0.00052
Co3 -0.00029 0.00015 0.00060
Co4 -0.00020 0.00019 -0.00169
Co5 -0.00039 -0.00066 -0.00118
Co6 -0.00108 0.00221 0.00138
Co7 0.00041 -0.00093 0.00060
Co8 0.01079 0.01602 -0.02894
Au1 0.00064 0.00047 0.00102
Au2 -0.00070 -0.00044 0.00060
Au3 -0.00118 -0.00047 -0.00109
Au4 -0.00119 0.00001 -0.00051
Au5 -0.00007 0.00008 0.00099
Au6 -0.00006 -0.00048 -0.00083
Au7 0.00060 -0.00047 0.00097
Au8 0.01639 0.02685 -0.05188

Re22 moved by 0.01500 0.00000 0.00000; energy -668469.838097
Re1 0.01417 -0.00331 0.00148
Re2 0.00637 0.01198 -0.01732
Re3 -0.00611 0.00788 -0.00600
Re4 -0.00172 0.00182 -0.00024
Re5 -0.00225 0.00001 0.00015
Re6 0.00259 -0.00101 -0.00166
Re7 -0.00029 0.00306 -0.00134
Re8 0.00201 -0.00259 0.00093
Re9 0.00094 -0.00164 -0.00016
Re10 0.01525 -0.01071 -0.00168
Re11 0.01786 -0.00708 0.00558
Re12 -0.00019 0.00554 -0.00032
Re13 0.00871 -0.00325 -0.00072
Re14 0.02027 -0.01355 0.02989
Re15 -0.01265 0.00563 0.00082
Re16 0.00145 0.00215 -0.00120
Re17 -0.00055 0.00003 -0.00035
Re18 -0.00079 -0.00106 0.00105
Re19 -0.00020 0.00192 -0.00103
Re20 0.00336 0.00239 -0.00261
Re21 0.00124 -0.00053 0.00093
Re22 -0.31543 -0.02951 -0.00676
Re23 0.01266 -0.00306 0.00178
Re24 -0.00514 0.00624 0.00001
Re25 0.01006 -0.01551 0.00045
Re26 -0.00254 0.00293 -0.00147
Re27 -0.00247 0.00175 -0.00150
Re28 -0.00029 -0.00085 0.00006
Re29 -0.00089 0.00097 -0.00164
Re30 0.00259 -0.00102 -0.00002
Re31 -0.00140 0.00008 0.00089
Re32 0.00295 0.00040 0.00378
Re33 0.00031 -0.00473 0.00675
Re34 0.01469 -0.00726 0.00204
Re35 0.00938 -0.01216 -0.00392
Re36 -0.00012 -0.00529 0.01431
Re37 0.01023 -0.00014 0.00977
Re38 -0.00375 0.00709 -0.00071
Re39 -0.00023 0.00383 0.00296
Re40 0.00049 0.00685 0.00627
Re41 -0.00193 0.00013 0.00139
Re42 0.00240 -0.00110 0.00244
Re43 0.00442 0.00103 0.00085
Re44 0.00234 -0.00043 -0.00122
Re45 0.00067 -0.00335 -0.00502
Re46 0.01269 0.01285 0.00137
Re47 0.01985 0.03195 0.00143
Re48 0.08040 0.00806 -0.03374
Co1 0.00022 0.00147 0.00082
Co2 0.00080 0.00022 0.00020
Co3 0.00444 0.00214 -0.00386
Co4 0.00287 -0.00429 -0.00345
Co5 -0.00148 -0.00240 -0.00064
Co6 0.00072 -0.00077 -0.00074
Co7 0.00092 0.00043 0.00068
Co8 0.00130 -0.00050 0.00116
Au1 -0.00052 -0.00015 0.00035
Au2 -0.00005 0.00040 0.00078
Au3 0.06067 0.00105 0.01773
Au4 0.00381 0.00867 -0.01818
Au5 0.00254 -0.00323 -0.00206
Au6 0.00045 -0.00080 0.00101
Au7 0.00036 0.00036 0.00030
Au8 0.00152 -0.00002 -0.00084

Re22 moved by -0.01500 0.00000 0.00000; energy -668469.838210
Re1 -0.01438 0.00318 -0.00114
Re2 -0.00662 -0.01082 0.01639
Re3 0.00705 -0.00812 0.00651
Re4 -0.00017 -0.00124 -0.00118
Re5 0.00099 0.00021 0.00097
Re6 -0.00268 0.00121 0.00099
Re7 0.00095 -0.00183 0.00150
Re8 -0.00216 0.00212 0.00043
Re9 -0.00168 0.00218 0.00046
Re10 -0.01455 0.00958 0.00226
Re11 -0.01908 0.00793 -0.00663
Re12 0.00240 -0.00680 0.00087
Re13 -0.00885 0.00375 0.00008
Re14 -0.02207 0.01526 -0.03302
Re15 0.01288 -0.00536 -0.00006
Re16 0.00028 -0.00302 0.00132
Re17 0.00111 0.00034 0.00056
Re18 -0.00012 0.00048 -0.00106
Re19 0.00102 -0.00339 0.00048
Re20 -0.00487 -0.00172 0.00251
Re21 -0.00280 0.00200 -0.00065
Re22 0.31812 0.02915 0.00563
Re23 -0.01337 0.00443 -0.00186
Re24 0.00588 -0.00677 -0.00063
Re25 -0.00870 0.01413 -0.00110
Re26 0.00433 -0.00305 0.00088
Re27 0.00090 -0.00061 0.00206
Re28 0.00096 0.00103 0.00009
Re29 0.00207 -0.00146 0.00143
Re30 -0.00230 0.00064 0.00092
Re31 0.00244 -0.00189 -0.00047
Re32 -0.00289 0.00013 -0.00395
Re33 0.00061 0.00411 -0.00773
Re34 -0.01602 0.00830 -0.00175
Re35 -0.00858 0.01060 0.00418
Re36 0.00093 0.00617 -0.01443
Re37 -0.00773 0.00003 -0.00918
Re38 0.00324 -0.00658 0.00035
Re39 -0.00063 -0.00343 -0.00263
Re40 -0.00260 -0.00630 -0.00787
Re41 -0.00007 0.00020 -0.00010
Re42 -0.00148 0.00006 -0.00290
Re43 -0.00399 -0.00066 -0.00076
Re44 -0.00158 -0.00074 0.00109
Re45 0.00078 0.00259 0.00451
Re46 -0.01423 -0.01150 -0.00047
Re47 -0.01962 -0.03541 -0.00174
Re48 -0.08701 -0.00801 0.03717
Co1 -0.00055 -0.00156 -0.00096
Co2 -0.00071 0.00039 -0.00041
Co3 -0.00460 -0.00221 0.00408
Co4 -0.00281 0.00506 0.00285
Co5 0.00069 0.00225 0.00085
Co6 -0.00056 0.00063 0.00032
Co7 -0.00111 -0.00149 -0.00030
Co8 -0.00053 0.00101 -0.00054
Au1 -0.00085 0.00053 0.00003
Au2 -0.00030 0.00015 -0.00170
Au3 -0.05659 -0.00148 -0.01636
Au4 -0.00444 -0.00850 0.01792
Au5 -0.00229 0.00288 0.00270
Au6 -0.00035 0.00070 -0.00123
Au7 0.00027 0.00011 -0.00059
Au8 -0.00140 0.00044 0.00099

Re22 moved by -0.00662 0.01346 0.00000; energy -668469.838620
Re1 -0.01861 0.00241 0.00010
Re2 -0.00841 0.00470 0.01791
Re3 0.00998 -0.00934 0.00199
Re4 -0.00075 -0.00095 -0.00113
Re5 0.00079 -0.00091 0.00035
Re6 -0.00064 0.00023 0.00010
Re7 -0.00006 -0.00062 0.00227
Re8 -0.00119 0.00321 -0.00114
Re9 -0.00191 0.00167 0.00065
Re10 -0.01053 0.01033 0.00235
Re11 -0.01310 0.00317 -0.00417
Re12 0.00675 -0.00488 0.00026
Re13 -0.00680 0.00626 -0.00043
Re14 -0.00766 0.01832 -0.03223
Re15 0.00921 -0.00179 -0.00431
Re16 0.00286 0.00209 -0.00184
Re17 0.00093 0.00016 -0.00028
Re18 -0.00158 0.00192 -0.00200
Re19 0.00318 0.00014 -0.00032
Re20 -0.00375 -0.00052 0.00089
Re21 -0.00296 0.00151 -0.00029
Re22 0.11424 -0.22378 0.02496
Re23 -0.00576 0.01306 0.00074
Re24 0.00431 -0.00057 -0.00089
Re25 -0.00691 0.00990 -0.00101
Re26 0.00825 -0.00038 -0.00176
Re27 0.00167 0.00181 0.00228
Re28 0.00198 0.00015 0.00094
Re29 0.00095 -0.00212 0.00055
Re30 -0.00091 0.00119 0.00374
Re31 0.00347 -0.00118 -0.00121
Re32 -0.00044 0.00109 -0.00243
Re33 -0.00186 -0.00051 -0.00657
Re34 -0.01295 0.01180 0.00069
Re35 -0.01411 0.01077 0.00476
Re36 -0.01621 0.04960 -0.02493
Re37 -0.00429 0.00406 0.00890
Re38 0.00339 -0.00235 -0.00040
Re39 0.00390 -0.00030 -0.00083
Re40 0.00457 0.00538 0.00577
Re41 -0.00061 -0.00128 0.00063
Re42 -0.00183 0.00154 -0.00072
Re43 -0.00043 0.00534 0.00309
Re44 -0.00245 0.00165 0.00212
Re45 -0.00173 -0.00164 0.00428
Re46 0.00297 0.01763 0.00157
Re47 0.01714 0.02621 -0.00228
Re48 -0.02344 -0.00574 0.01894
Co1 -0.00146 -0.00149 -0.00116
Co2 -0.00059 0.00055 0.00021
Co3 0.00001 0.00528 -0.00446
Co4 -0.01000 0.02699 0.00547
Co5 0.00076 0.00162 0.00103
Co6 -0.00007 0.00098 0.00033
Co7 -0.00015 0.00015 0.00071
Co8 -0.00074 0.00139 0.00033
Au1 -0.00077 0.00051 0.00053
Au2 -0.00254 0.00034 -0.00204
Au3 -0.01879 -0.00345 -0.00642
Au4 0.00564 0.00580 -0.01717
Au5 -0.00046 0.00041 0.00157
Au6 -0.00017 0.00101 0.00024
Au7 0.00045 0.00041 0.00004
Au8 0.00019 0.00105 0.00118

Re22 moved by 0.00662 -0.01346 0.00000; energy -668469.838665
Re1 0.01833 -0.00248 0.00021
Re2 0.00814 -0.00362 -0.01896
Re3 -0.00904 0.00918 -0.00148
Re4 -0.00106 0.00155 -0.00031
Re5 -0.00204 0.00116 0.00080
Re6 0.00055 0.00007 -0.00069
Re7 0.00060 0.00193 -0.00206
Re8 0.00107 -0.00382 0.00258
Re9 0.00116 -0.00114 -0.00040
Re10 0.01115 -0.01138 -0.00183
Re11 0.01215 -0.00247 0.00336
Re12 -0.00477 0.00347 0.00025
Re13 0.00668 -0.00576 -0.00024
Re14 0.00554 -0.01675 0.02922
Re15 -0.00907 0.00207 0.00505
Re16 -0.00113 -0.00301 0.00199
Re17 -0.00036 0.00021 0.00049
Re18 0.00060 -0.00252 0.00187
Re19 -0.00236 -0.00160 -0.00024
Re20 0.00236 0.00123 -0.00107
Re21 0.00139 -0.00002 0.00060
Re22 -0.11241 0.22506 -0.02522
Re23 0.00484 -0.01143 -0.00074
Re24 -0.00351 0.00024 0.00027
Re25 0.00821 -0.01118 0.00038
Re26 -0.00651 0.00011 0.00111
Re27 -0.00311 -0.00105 -0.00188
Re28 -0.00131 -0.00008 -0.00080
Re29 0.00023 0.00161 -0.00077
Re30 0.00117 -0.00154 -0.00294
Re31 -0.00244 -0.00062 0.00162
Re32 0.00035 -0.00059 0.00219
Re33 0.00287 0.00002 0.00565
Re34 0.01174 -0.01062 -0.00026
Re35 0.01495 -0.01247 -0.00464
Re36 0.01833 -0.05205 0.02609
Re37 0.00684 -0.00432 -0.00835
Re38 -0.00377 0.00291 0.00011
Re39 -0.00435 0.00078 0.00143
Re40 -0.00659 -0.00489 -0.00742
Re41 -0.00138 0.00155 0.00066
Re42 0.00272 -0.00257 0.00033
Re43 0.00064 -0.00475 -0.00274
Re44 0.00319 -0.00274 -0.00221
Re45 0.00312 0.00076 -0.00488
Re46 -0.00456 -0.01629 -0.00066
Re47 -0.01765 -0.02928 0.00202
Re48 0.02125 0.00580 -0.01741
Co1 0.00121 0.00143 0.00101
Co2 0.00073 0.00004 -0.00044
Co3 -0.00028 -0.00532 0.00470
Co4 0.00957 -0.02470 -0.00557
Co5 -0.00151 -0.00181 -0.00079
Co6 0.00015 -0.00114 -0.00080
Co7 -0.00002 -0.00119 -0.00033
Co8 0.00151 -0.00083 0.00037
Au1 -0.00059 -0.00013 -0.00012
Au2 0.00229 0.00020 0.00124
Au3 0.01886 0.00323 0.00652
Au4 -0.00609 -0.00584 0.01704
Au5 0.00080 -0.00090 -0.00108
Au6 0.00030 -0.00122 -0.00040
Au7 0.00022 0.00003 -0.00033
Au8 0.00009 -0.00054 -0.00111

Re22 moved by -0.00395 -0.00634 0.01301; energy -668469.838370
Re1 0.00793 -0.00129 -0.00160
Re2 -0.01126 0.00100 0.01441
Re3 -0.00513 0.00013 0.00157
Re4 -0.00126 0.00064 0.00032
Re5 -0.00036 0.00102 0.00069
Re6 -0.00294 0.00067 0.00170
Re7 0.00057 -0.00033 -0.00004
Re8 -0.00006 -0.00230 0.00317
Re9 -0.00023 0.00089 0.00040
Re10 -0.00103 -0.00068 0.00140
Re11 -0.00865 0.00522 -0.00352
Re12 -0.00092 -0.00326 0.00079
Re13 -0.00156 -0.00302 0.00092
Re14 0.01312 -0.01494 0.02184
Re15 0.00321 -0.00638 0.00211
Re16 -0.00236 -0.00510 0.00847
Re17 0.00044 0.00066 0.00503
Re18 0.00147 -0.00260 0.00266
Re19 -0.00046 -0.00245 0.00117
Re20 -0.00291 -0.00035 0.00254
Re21 -0.00061 0.00084 0.00035
Re22 0.09141 0.14047 -0.24070
Re23 -0.00315 -0.00323 0.00127
Re24 -0.00030 -0.00297 -0.00019
Re25 -0.00418 0.00397 -0.00221
Re26 -0.00040 -0.00113 0.00116
Re27 -0.00104 0.00111 0.00387
Re28 0.00133 0.00038 0.00047
Re29 0.00125 0.00041 -0.00015
Re30 0.00013 -0.00022 0.00100
Re31 0.00052 -0.00186 0.00027
Re32 0.00041 0.00034 0.00050
Re33 0.00491 -0.00028 0.00148
Re34 -0.00029 -0.00029 -0.00072
Re35 0.00639 -0.00296 -0.00312
Re36 0.01275 -0.03294 0.01548
Re37 0.00545 0.00789 0.01054
Re38 -0.00037 -0.00090 0.00057
Re39 0.00044 -0.00007 0.00403
Re40 0.00161 0.00443 0.01464
Re41 -0.00181 -0.00043 0.00510
Re42 0.00088 -0.00005 0.00012
Re43 0.00579 0.00795 0.01330
Re44 0.00030 -0.00024 0.00051
Re45 -0.00268 0.00442 0.00264
Re46 -0.00915 -0.01268 0.00113
Re47 -0.01756 -0.03190 -0.00237
Re48 -0.05214 -0.00458 0.02188
Co1 -0.00086 -0.00006 -0.00145
Co2 0.00037 -0.00016 -0.00091
Co3 -0.00856 -0.01399 0.02758
Co4 -0.00152 -0.00312 0.00749
Co5 0.00022 -0.00149 -0.00151
Co6 0.00037 -0.00005 -0.00123
Co7 0.00013 -0.00040 -0.00052
Co8 0.00048 -0.00004 -0.00062
Au1 -0.00121 0.00015 -0.00005
Au2 0.00098 0.00013 0.00035
Au3 0.00072 0.00033 -0.00001
Au4 -0.01667 -0.02490 0.05463
Au5 -0.00104 0.00145 0.00150
Au6 -0.00014 -0.00041 -0.00032
Au7 -0.00012 -0.00053 -0.00002
Au8 -0.00065 0.00008 0.00022

Re22 moved by 0.00395 0.00634 -0.01301; energy -668469.838270
Re1 -0.00829 0.00123 0.00186
Re2 0.01044 0.00047 -0.01495
Re3 0.00634 -0.00051 -0.00096
Re4 -0.00061 0.00000 -0.00172
Re5 -0.00087 -0.00081 0.00045
Re6 0.00294 -0.00046 -0.00242
Re7 0.00008 0.00152 0.00021
Re8 -0.00005 0.00171 -0.00168
Re9 -0.00052 -0.00042 -0.00017
Re10 0.00129 -0.00015 -0.00086
Re11 0.00738 -0.00428 0.00255
Re12 0.00289 0.00188 -0.00028
Re13 0.00154 0.00383 -0.00175
Re14 -0.01424 0.01586 -0.02410
Re15 -0.00310 0.00670 -0.00119
Re16 0.00404 0.00416 -0.00831
Re17 0.00012 -0.00028 -0.00509
Re18 -0.00254 0.00210 -0.00280
Re19 0.00129 0.00098 -0.00162
Re20 0.00136 0.00106 -0.00259
Re21 -0.00100 0.00062 -0.00008
Re22 -0.08953 -0.14190 0.24511
Re23 0.00201 0.00465 -0.00147
Re24 0.00122 0.00237 -0.00048
Re25 0.00548 -0.00519 0.00153
Re26 0.00210 0.00083 -0.00173
Re27 -0.00048 0.00004 -0.00324
Re28 -0.00058 -0.00023 -0.00031
Re29 -0.00008 -0.00094 -0.00008
Re30 0.00016 -0.00007 -0.00021
Re31 0.00039 0.00006 0.00015
Re32 -0.00046 0.00022 -0.00078
Re33 -0.00371 -0.00035 -0.00252
Re34 -0.00065 0.00116 0.00106
Re35 -0.00552 0.00134 0.00334
Re36 -0.01215 0.03363 -0.01569
Re37 -0.00323 -0.00828 -0.01079
Re38 -0.00001 0.00128 -0.00086
Re39 -0.00077 0.00060 -0.00337
Re40 -0.00366 -0.00395 -0.01623
Re41 -0.00025 0.00065 -0.00353
Re42 0.00004 -0.00096 -0.00057
Re43 -0.00533 -0.00709 -0.01237
Re44 0.00047 -0.00090 -0.00068
Re45 0.00394 -0.00508 -0.00328
Re46 0.00764 0.01418 -0.00037
Re47 0.01750 0.02899 0.00202
Re48 0.05005 0.00459 -0.02065
Co1 0.00058 -0.00008 0.00126
Co2 -0.00021 0.00074 0.00069
Co3 0.00776 0.01282 -0.02558
Co4 0.00185 0.00387 -0.00815
Co5 -0.00104 0.00137 0.00168
Co6 -0.00024 -0.00015 0.00074
Co7 -0.00032 -0.00069 0.00087
Co8 0.00027 0.00056 0.00123
Au1 -0.00017 0.00023 0.00048
Au2 -0.00127 0.00043 -0.00121
Au3 -0.00106 -0.00078 -0.00013
Au4 0.01761 0.02714 -0.05917
Au5 0.00133 -0.00184 -0.00093
Au6 0.00030 0.00020 0.00013
Au7 0.00072 0.00091 -0.00029
Au8 0.00082 0.00040 -0.00011

Re23 moved by 0.01500 0.00000 0.00000; energy -668469.838756
Re1 0.01272 -0.00255 0.00118
Re2 -0.01315 0.00559 -0.00140
Re3 0.00866 -0.00741 -0.01968
Re4 -0.00241 0.00153 -0.00016
Re5 -0.00169 -0.00078 0.00140
Re6 0.00131 -0.00057 -0.00077
Re7 -0.00035 0.00002 -0.00242
Re8 0.00144 -0.00130 0.00064
Re9 0.00289 0.00021 0.00146
Re10 0.00863 -0.01069 0.00397
Re11 0.01324 -0.00533 -0.00234
Re12 0.04148 0.00782 0.02475
Re13 0.00612 -0.00054 -0.01261
Re14 -0.00609 0.00747 0.00376
Re15 0.01704 0.00003 0.02977
Re16 0.00106 0.00026 0.00076
Re17 0.00143 0.00308 0.00173
Re18 0.00202 -0.00015 0.00270
Re19 -0.00025 0.00230 -0.00152
Re20 0.00062 -0.00126 0.00044
Re21 -0.00067 -0.00119 -0.00028
Re22 0.01361 -0.00048 0.00121
Re23 -0.23804 -0.00092 -0.03832
Re24 0.00228 -0.01808 -0.01686
Re25 0.01040 -0.01476 -0.00075
Re26 0.00195 0.00358 -0.00288
Re27 -0.00457 0.00653 0.00147
Re28 -0.00167 -0.00031 -0.00015
Re29 -0.00003 0.00142 -0.00188
Re30 0.00227 -0.00022 -0.00268
Re31 -0.00098 0.00066 0.00170
Re32 0.00160 -0.00291 0.00522
Re33 0.00049 -0.00032 0.00121
Re34 0.01690 -0.00762 -0.00454
Re35 0.01611 -0.00601 -0.00054
Re36 -0.00635 0.00422 -0.00016
Re37 0.01008 -0.00319 0.00056
Re38 -0.00255 0.00422 0.00071
Re39 -0.00403 0.00224 0.00048
Re40 -0.00189 0.00009 0.00025
Re41 0.00159 0.00560 -0.00456
Re42 0.00355 -0.00123 -0.00035
Re43 0.00319 -0.00064 -0.00046
Re44 -0.00026 -0.00305 -0.00322
Re45 0.00418 -0.00168 -0.00235
Re46 0.01639 0.02152 0.00411
Re47 0.01330 0.00944 -0.00193
Re48 -0.00116 0.00366 0.00070
Co1 -0.00100 -0.00209 0.00120
Co2 0.00144 0.00001 0.00069
Co3 0.00049 0.00038 0.00007
Co4 0.02948 0.00300 -0.00656
Co5 0.00068 0.00170 -0.00077
Co6 0.00007 -0.00050 -0.00073
Co7 0.00046 -0.00019 -0.00033
Co8 0.00079 -0.00010 -0.00004
Au1 -0.00003 0.00082 -0.00101
Au2 0.00082 0.00004 -0.00168
Au3 0.00619 -0.01824 0.00678
Au4 0.00313 0.00977 0.02076
Au5 0.00048 -0.00196 0.00145
Au6 0.00111 0.00051 -0.00048
Au7 0.00479 0.00793 0.01433
Au8 0.00068 0.00064 -0.00105

Re23 moved by -0.01500 0.00000 0.00000; energy -668469.838753
Re1 -0.01271 0.00249 -0.00083
Re2 0.01175 -0.00381 0.00146
Re3 -0.00654 0.00633 0.01907
Re4 0.00054 -0.00094 -0.00124
Re5 0.00049 0.00097 -0.00028
Re6 -0.00146 0.00079 0.00022
Re7 0.00087 0.00124 0.00258
Re8 -0.00155 0.00084 0.00067
Re9 -0.00358 0.00033 -0.00112
Re10 -0.00809 0.00968 -0.00335
Re11 -0.01413 0.00594 0.00146
Re12 -0.03537 -0.00911 -0.02301
Re13 -0.00609 0.00098 0.01178
Re14 0.00562 -0.00700 -0.00520
Re15 -0.01857 0.00122 -0.03058
Re16 0.00062 -0.00125 -0.00053
Re17 -0.00093 -0.00276 -0.00154
Re18 -0.00301 -0.00045 -0.00285
Re19 0.00113 -0.00362 0.00099
Re20 -0.00210 0.00200 -0.00064
Re21 -0.00083 0.00262 0.00058
Re22 -0.01242 -0.00146 -0.00123
Re23 0.23478 0.00061 0.03803
Re24 -0.00206 0.01891 0.01662
Re25 -0.00930 0.01381 0.00008
Re26 0.00028 -0.00371 0.00212
Re27 0.00306 -0.00544 -0.00093
Re28 0.00241 0.00045 0.00035
Re29 0.00128 -0.00186 0.00164
Re30 -0.00204 -0.00013 0.00343
Re31 0.00194 -0.00252 -0.00129
Re32 -0.00175 0.00346 -0.00538
Re33 0.00060 -0.00023 -0.00224
Re34 -0.01783 0.00856 0.00479
Re35 -0.01566 0.00447 0.00085
Re36 0.00649 -0.00246 -0.00015
Re37 -0.00771 0.00307 0.00023
Re38 0.00210 -0.00368 -0.00105
Re39 0.00362 -0.00177 0.00012
Re40 -0.00017 0.00040 -0.00193
Re41 -0.00361 -0.00532 0.00586
Re42 -0.00264 0.00022 -0.00004
Re43 -0.00325 0.00073 0.00081
Re44 0.00110 0.00194 0.00316
Re45 -0.00287 0.00090 0.00173
Re46 -0.01740 -0.01891 -0.00321
Re47 -0.01278 -0.01131 0.00170
Re48 0.00041 -0.00373 0.00044
Co1 0.00066 0.00191 -0.00134
Co2 -0.00138 0.00059 -0.00087
Co3 -0.00070 -0.00053 0.00023
Co4 -0.03097 -0.00245 0.00649
Co5 -0.00142 -0.00182 0.00098
Co6 0.00007 0.00031 0.00028
Co7 -0.00062 -0.00085 0.00065
Co8 0.00001 0.00059 0.00067
Au1 -0.00135 -0.00042 0.00142
Au2 -0.00111 0.00049 0.00074
Au3 -0.00664 0.01707 -0.00662
Au4 -0.00341 -0.00960 -0.02092
Au5 -0.00015 0.00144 -0.00081
Au6 -0.00092 -0.00061 0.00034
Au7 -0.00426 -0.00742 -0.01452
Au8 -0.00046 -0.00016 0.00113

Re23 moved by -0.00662 0.01346 0.00000; energy -668469.838329
Re1 -0.01809 0.00223 -0.00132
Re2 0.00931 -0.00167 0.00529
Re3 0.00727 0.01000 0.01794
Re4 -0.00066 -0.00116 -0.00018
Re5 0.00117 0.00025 0.00003
Re6 -0.00160 0.00234 0.00134
Re7 0.00270 0.00102 0.00121
Re8 -0.00211 0.00012 0.00111
Re9 -0.00236 0.00097 0.00052
Re10 -0.01554 0.01356 -0.00593
Re11 -0.01506 0.01004 0.00093
Re12 0.00017 -0.00372 -0.01401
Re13 -0.00203 0.00967 -0.01370
Re14 0.00994 -0.00869 -0.00153
Re15 -0.02252 0.01362 -0.02996
Re16 0.00140 -0.00100 0.00067
Re17 0.00209 0.00196 0.00150
Re18 -0.00141 -0.00030 -0.00158
Re19 0.00308 -0.00042 -0.00084
Re20 -0.00294 0.00138 -0.00033
Re21 -0.00127 0.00474 0.00249
Re22 -0.00835 0.00936 -0.00050
Re23 0.10263 -0.28515 -0.01065
Re24 -0.02256 0.06745 0.03401
Re25 -0.00853 0.01039 -0.00094
Re26 0.00333 -0.00185 0.00196
Re27 0.00299 -0.00029 0.00128
Re28 0.00210 -0.00083 0.00144
Re29 0.00057 -0.00116 0.00071
Re30 -0.00204 0.00182 -0.00032
Re31 0.00217 -0.00129 -0.00092
Re32 -0.00338 -0.00189 -0.00509
Re33 -0.00076 0.00337 -0.00455
Re34 -0.01466 0.00450 0.00411
Re35 -0.01377 0.00870 -0.00172
Re36 0.00746 0.00210 0.00060
Re37 -0.00532 0.00600 0.00145
Re38 0.00284 0.00335 -0.00358
Re39 0.00751 -0.00059 0.00091
Re40 -0.00070 -0.00051 -0.00070
Re41 0.00338 0.00417 -0.00570
Re42 -0.00064 0.00043 -0.00339
Re43 -0.00252 0.00283 0.00185
Re44 -0.00354 -0.00156 0.00402
Re45 0.00051 0.00087 0.00073
Re46 0.01308 0.02830 0.00079
Re47 0.00563 0.01663 -0.00153
Re48 0.00696 -0.00202 0.00038
Co1 0.00105 0.00108 -0.00121
Co2 -0.00078 0.00121 -0.00094
Co3 -0.00026 -0.00014 0.00068
Co4 -0.00682 0.00129 0.00375
Co5 -0.00165 -0.00211 0.00111
Co6 -0.00028 0.00023 -0.00041
Co7 0.00026 0.00058 -0.00096
Co8 0.00008 0.00070 0.00005
Au1 -0.00099 0.00040 0.00130
Au2 -0.00339 0.00063 0.00157
Au3 -0.02470 0.05000 -0.01680
Au4 0.00686 0.01000 0.02243
Au5 0.00026 -0.00007 -0.00070
Au6 -0.00035 -0.00015 -0.00144
Au7 0.00542 0.00676 0.01252
Au8 -0.00062 0.00152 0.00076

Re23 moved by 0.00662 -0.01346 0.00000; energy -668469.838206
Re1 0.01825 -0.00236 0.00164
Re2 -0.01070 0.00345 -0.00527
Re3 -0.00521 -0.01106 -0.01841
Re4 -0.00121 0.00179 -0.00124
Re5 -0.00240 0.00002 0.00111
Re6 0.00156 -0.00214 -0.00202
Re7 -0.00208 0.00015 -0.00107
Re8 0.00202 -0.00059 0.00023
Re9 0.00156 -0.00044 -0.00024
Re10 0.01589 -0.01442 0.00633
Re11 0.01430 -0.00944 -0.00178
Re12 0.00281 0.00221 0.01473
Re13 0.00196 -0.00931 0.01286
Re14 -0.01041 0.00915 0.00012
Re15 0.02101 -0.01272 0.02906
Re16 0.00028 0.00001 -0.00044
Re17 -0.00161 -0.00166 -0.00134
Re18 0.00044 -0.00038 0.00159
Re19 -0.00218 -0.00093 0.00032
Re20 0.00151 -0.00064 0.00012
Re21 -0.00027 -0.00321 -0.00210
Re22 0.00984 -0.01141 0.00043
Re23 -0.10445 0.28497 0.00964
Re24 0.02093 -0.06305 -0.03260
Re25 0.00973 -0.01137 0.00029
Re26 -0.00160 0.00163 -0.00255
Re27 -0.00458 0.00134 -0.00070
Re28 -0.00139 0.00098 -0.00123
Re29 0.00059 0.00069 -0.00096
Re30 0.00233 -0.00218 0.00118
Re31 -0.00121 -0.00057 0.00132
Re32 0.00327 0.00257 0.00491
Re33 0.00189 -0.00408 0.00358
Re34 0.01360 -0.00360 -0.00374
Re35 0.01431 -0.01008 0.00188
Re36 -0.00741 -0.00058 -0.00085
Re37 0.00769 -0.00613 -0.00065
Re38 -0.00339 -0.00231 0.00302
Re39 -0.00796 0.00117 -0.00037
Re40 -0.00139 0.00099 -0.00099
Re41 -0.00549 -0.00387 0.00704
Re42 0.00158 -0.00149 0.00293
Re43 0.00271 -0.00278 -0.00172
Re44 0.00436 0.00036 -0.00405
Re45 0.00087 -0.00163 -0.00136
Re46 -0.01354 -0.02610 0.00004
Re47 -0.00509 -0.01857 0.00128
Re48 -0.00757 0.00213 0.00078
Co1 -0.00138 -0.00121 0.00107
Co2 0.00090 -0.00060 0.00070
Co3 0.00001 0.00000 -0.00038
Co4 0.00685 -0.00053 -0.00435
Co5 0.00088 0.00200 -0.00089
Co6 0.00040 -0.00039 -0.00006
Co7 -0.00040 -0.00159 0.00130
Co8 0.00069 -0.00019 0.00060
Au1 -0.00039 -0.00003 -0.00087
Au2 0.00296 -0.00008 -0.00238
Au3 0.02613 -0.05446 0.01818
Au4 -0.00748 -0.00970 -0.02270
Au5 0.00004 -0.00037 0.00122
Au6 0.00044 0.00001 0.00121
Au7 -0.00468 -0.00646 -0.01279
Au8 0.00086 -0.00090 -0.00061

Re23 moved by -0.00395 -0.00634 0.01301; energy -668469.838507
Re1 -0.00182 0.00235 -0.00231
Re2 -0.00159 0.00422 -0.00264
Re3 -0.01907 0.00601 0.02024
Re4 0.00029 -0.00066 -0.00158
Re5 -0.00153 0.00048 0.00126
Re6 -0.00070 0.00115 0.00046
Re7 0.00010 0.00098 0.00128
Re8 -0.00045 0.00025 0.00085
Re9 0.00103 0.00029 0.00186
Re10 -0.00099 0.00116 -0.00072
Re11 0.00058 -0.00234 0.00056
Re12 -0.00942 -0.00226 0.00845
Re13 -0.01071 -0.01211 0.03704
Re14 0.00338 0.00149 -0.00372
Re15 0.02480 -0.01901 0.02397
Re16 0.00034 -0.00136 0.00324
Re17 0.00033 0.00041 0.00512
Re18 0.00131 -0.00078 0.00232
Re19 0.00109 -0.00029 0.00187
Re20 0.00003 0.00067 -0.00014
Re21 -0.00133 0.00230 0.00184
Re22 0.00041 -0.00447 0.00218
Re23 0.02807 0.10842 -0.25283
Re24 0.00605 -0.00649 0.00669
Re25 0.00479 -0.00300 -0.00096
Re26 -0.00163 -0.00207 0.00153
Re27 -0.00081 -0.00290 -0.00027
Re28 0.00007 0.00017 -0.00049
Re29 0.00130 -0.00247 0.00135
Re30 0.00064 -0.00203 0.00526
Re31 0.00149 -0.00171 -0.00071
Re32 0.00532 0.00037 0.00129
Re33 0.00161 -0.00369 0.00265
Re34 0.00149 0.00016 -0.00191
Re35 -0.00172 -0.00383 0.00118
Re36 0.00110 -0.00203 -0.00033
Re37 0.00076 -0.00013 0.00139
Re38 -0.00053 -0.00494 0.00473
Re39 -0.00295 -0.00097 0.00042
Re40 -0.00113 0.00097 0.00375
Re41 -0.01147 -0.01691 0.02866
Re42 -0.00229 -0.00032 0.00391
Re43 0.00018 -0.00136 0.00549
Re44 -0.00363 0.00372 0.00149
Re45 -0.00246 -0.00049 0.00158
Re46 -0.01534 -0.02372 -0.00321
Re47 -0.00762 -0.01225 0.00299
Re48 -0.00540 0.00056 0.00078
Co1 -0.00080 0.00166 -0.00178
Co2 -0.00002 -0.00053 -0.00003
Co3 -0.00047 -0.00023 0.00059
Co4 -0.02017 0.00048 0.01119
Co5 0.00139 0.00047 -0.00139
Co6 0.00045 0.00007 -0.00043
Co7 -0.00112 -0.00245 0.00098
Co8 0.00035 0.00037 0.00014
Au1 -0.00165 -0.00086 0.00031
Au2 0.00061 0.00002 -0.00007
Au3 0.01861 -0.03446 0.01028
Au4 0.00896 0.01538 0.02930
Au5 -0.00014 0.00064 0.00052
Au6 -0.00020 -0.00014 0.00079
Au7 0.01215 0.01846 0.03348
Au8 0.00008 -0.00040 0.00027

Re23 moved by 0.00395 0.00634 -0.01301; energy -668469.838431
Re1 0.00173 -0.00252 0.00266
Re2 0.00030 -0.00249 0.00273
Re3 0.02095 -0.00681 -0.02012
Re4 -0.00210 0.00120 0.00015
Re5 0.00032 -0.00019 -0.00016
Re6 0.00071 -0.00102 -0.00108
Re7 0.00053 0.00013 -0.00107
Re8 0.00036 -0.00076 0.00049
Re9 -0.00176 0.00024 -0.00157
Re10 0.00138 -0.00215 0.00131
Re11 -0.00177 0.00322 -0.00137
Re12 0.01169 0.00087 -0.00816
Re13 0.01199 0.01479 -0.04256
Re14 -0.00383 -0.00104 0.00232
Re15 -0.02583 0.02000 -0.02378
Re16 0.00141 0.00043 -0.00335
Re17 0.00015 -0.00011 -0.00499
Re18 -0.00243 0.00023 -0.00239
Re19 -0.00031 -0.00122 -0.00243
Re20 -0.00153 0.00008 -0.00006
Re21 -0.00023 -0.00081 -0.00153
Re22 0.00094 0.00278 -0.00227
Re23 -0.03092 -0.10883 0.25597
Re24 -0.00512 0.00604 -0.00757
Re25 -0.00363 0.00192 0.00023
Re26 0.00379 0.00178 -0.00226
Re27 -0.00071 0.00404 0.00089
Re28 0.00062 0.00001 0.00067
Re29 -0.00003 0.00205 -0.00171
Re30 -0.00039 0.00165 -0.00442
Re31 -0.00056 -0.00017 0.00117
Re32 -0.00522 0.00014 -0.00150
Re33 -0.00053 0.00296 -0.00362
Re34 -0.00263 0.00081 0.00238
Re35 0.00255 0.00207 -0.00088
Re36 -0.00106 0.00369 0.00001
Re37 0.00158 0.00012 -0.00072
Re38 -0.00003 0.00580 -0.00517
Re39 0.00264 0.00144 0.00020
Re40 -0.00087 -0.00037 -0.00503
Re41 0.00940 0.01700 -0.02690
Re42 0.00314 -0.00076 -0.00433
Re43 -0.00089 0.00065 -0.00349
Re44 0.00429 -0.00475 -0.00160
Re45 0.00370 -0.00029 -0.00220
Re46 0.01446 0.02633 0.00455
Re47 0.00807 0.01029 -0.00334
Re48 0.00476 -0.00062 0.00031
Co1 0.00050 -0.00187 0.00162
Co2 0.00008 0.00113 -0.00027
Co3 0.00022 0.00007 -0.00031
Co4 0.01990 0.00024 -0.01162
Co5 -0.00228 -0.00059 0.00159
Co6 -0.00035 -0.00023 -0.00003
Co7 0.00107 0.00157 -0.00063
Co8 0.00045 0.00014 0.00052
Au1 0.00031 0.00122 -0.00001
Au2 -0.00087 0.00050 -0.00084
Au3 -0.01832 0.03296 -0.01030
Au4 -0.00980 -0.01581 -0.03009
Au5 0.00038 -0.00103 -0.00001
Au6 0.00036 0.00002 -0.00101
Au7 -0.01088 -0.01708 -0.03283
Au8 0.00016 0.00093 -0.00017

Re24 moved by 0.01500 0.00000 0.00000; energy -668469.838330
Re1 -0.00962 0.00858 0.00043
Re2 0.01115 -0.00342 0.00500
Re3 0.01077 -0.00438 -0.00418
Re4 0.00096 0.00032 -0.00338
Re5 0.00099 -0.00105 0.00155
Re6 -0.00086 0.00094 0.00008
Re7 0.00813 0.00216 -0.00298
Re8 -0.00137 0.00159 0.00007
Re9 -0.00180 0.00127 0.00068
Re10 -0.00270 -0.01734 0.00453
Re11 -0.00726 0.00392 0.00184
Re12 0.01596 -0.01011 -0.00500
Re13 0.00031 0.00203 -0.00614
Re14 0.00828 -0.00417 -0.00053
Re15 0.00483 0.00795 0.01819
Re16 0.00259 -0.00182 -0.00009
Re17 0.00263 0.00010 0.00276
Re18 0.00140 0.00390 0.00657
Re19 0.00889 -0.00005 0.00194
Re20 -0.00170 0.00336 0.00117
Re21 0.00306 -0.00007 -0.00316
Re22 -0.00473 0.00112 -0.00179
Re23 0.00169 -0.02331 -0.00443
Re24 -0.30177 0.01477 -0.00676
Re25 -0.00142 0.00174 0.00091
Re26 0.01425 -0.01528 -0.00671
Re27 0.01335 -0.01424 0.00642
Re28 0.00260 0.00031 0.00127
Re29 0.00136 -0.00125 -0.00159
Re30 -0.00097 0.00143 0.00029
Re31 -0.00191 -0.00605 0.00002
Re32 -0.00094 0.00155 0.00053
Re33 -0.00101 0.00075 -0.00159
Re34 -0.00169 0.00773 0.00222
Re35 0.06127 0.01142 0.01499
Re36 0.01362 -0.00731 0.00321
Re37 -0.00984 0.00846 -0.00020
Re38 0.00842 -0.00069 -0.01000
Re39 0.00926 -0.00284 -0.00176
Re40 -0.00040 -0.00182 0.00038
Re41 0.00133 0.00040 0.00004
Re42 0.00184 0.00462 -0.00580
Re43 -0.00259 -0.00507 0.00068
Re44 0.00431 0.00068 -0.00391
Re45 -0.00003 0.00179 -0.00046
Re46 0.04472 0.01962 -0.00680
Re47 -0.00259 0.00475 -0.00036
Re48 0.00687 0.00105 0.00020
Co1 0.00110 -0.00201 -0.00023
Co2 0.00084 -0.00080 -0.00003
Co3 -0.00055 -0.00020 0.00026
Co4 0.01071 0.01435 -0.00179
Co5 0.00199 0.00013 0.00056
Co6 -0.00067 0.00006 -0.00021
Co7 0.00125 -0.00145 0.00008
Co8 0.00021 0.00083 0.00107
Au1 -0.00121 -0.00009 0.00064
Au2 0.02710 -0.01831 -0.02591
Au3 0.00025 -0.00168 -0.00008
Au4 0.00015 -0.00099 0.00030
Au5 -0.00008 -0.00007 0.00033
Au6 0.00282 0.00003 -0.00048
Au7 0.02951 -0.01691 0.02697
Au8 0.01694 0.02905 0.00017

Re24 moved by -0.01500 0.00000 0.00000; energy -668469.838202
Re1 0.00948 -0.00870 -0.00018
Re2 -0.01260 0.00522 -0.00479
Re3 -0.00983 0.00422 0.00476
Re4 -0.00286 0.00029 0.00206
Re5 -0.00222 0.00131 -0.00045
Re6 0.00082 -0.00076 -0.00068
Re7 -0.00754 -0.00102 0.00315
Re8 0.00122 -0.00199 0.00126
Re9 0.00111 -0.00078 -0.00037
Re10 0.00304 0.01728 -0.00444
Re11 0.00627 -0.00324 -0.00260
Re12 -0.01369 0.00862 0.00555
Re13 -0.00059 -0.00161 0.00536
Re14 -0.00866 0.00448 -0.00079
Re15 -0.00404 -0.00799 -0.01760
Re16 -0.00091 0.00084 0.00028
Re17 -0.00205 0.00021 -0.00256
Re18 -0.00250 -0.00445 -0.00654
Re19 -0.00798 -0.00131 -0.00250
Re20 0.00030 -0.00255 -0.00129
Re21 -0.00461 0.00146 0.00362
Re22 0.00629 -0.00218 0.00170
Re23 -0.00264 0.02302 0.00397
Re24 0.30208 -0.01614 0.00598
Re25 0.00264 -0.00282 -0.00164
Re26 -0.01226 0.01485 0.00600
Re27 -0.01517 0.01562 -0.00602
Re28 -0.00189 -0.00015 -0.00116
Re29 -0.00022 0.00075 0.00130
Re30 0.00121 -0.00178 0.00060
Re31 0.00290 0.00426 0.00030
Re32 0.00092 -0.00103 -0.00073
Re33 0.00199 -0.00131 0.00058
Re34 0.00040 -0.00681 -0.00191
Re35 -0.06546 -0.01321 -0.01634
Re36 -0.01386 0.00923 -0.00353
Re37 0.01233 -0.00856 0.00094
Re38 -0.00913 0.00133 0.00970
Re39 -0.00969 0.00351 0.00240
Re40 -0.00156 0.00229 -0.00211
Re41 -0.00329 -0.00016 0.00122
Re42 -0.00093 -0.00560 0.00537
Re43 0.00253 0.00541 -0.00067
Re44 -0.00334 -0.00173 0.00400
Re45 0.00140 -0.00262 -0.00011
Re46 -0.04200 -0.01797 0.00633
Re47 0.00327 -0.00662 0.00011
Re48 -0.00734 -0.00098 0.00086
Co1 -0.00132 0.00181 0.00005
Co2 -0.00072 0.00140 -0.00018
Co3 0.00029 0.00012 0.00001
Co4 -0.01060 -0.01420 0.00122
Co5 -0.00282 -0.00025 -0.00033
Co6 0.00076 -0.00024 -0.00024
Co7 -0.00137 0.00042 0.00035
Co8 0.00055 -0.00035 -0.00036
Au1 -0.00015 0.00046 -0.00026
Au2 -0.02870 0.02004 0.02674
Au3 -0.00072 0.00117 -0.00006
Au4 -0.00068 0.00119 -0.00030
Au5 0.00038 -0.00037 0.00024
Au6 -0.00270 -0.00018 0.00038
Au7 -0.02732 0.01622 -0.02552
Au8 -0.01621 -0.02737 -0.00011

Re24 moved by -0.00662 0.01346 0.00000; energy -668469.838174
Re1 0.01163 -0.00599 -0.00056
Re2 -0.02122 0.00690 -0.00749
Re3 -0.01998 0.00615 0.00651
Re4 -0.00258 -0.00053 0.00110
Re5 -0.00164 0.00235 -0.00069
Re6 0.00190 0.00016 0.00010
Re7 -0.00401 -0.00412 0.00070
Re8 0.00174 -0.00064 0.00153
Re9 0.00119 -0.00110 -0.00090
Re10 -0.00267 0.05000 -0.00707
Re11 0.00616 0.00016 -0.00180
Re12 -0.01292 0.00819 0.00483
Re13 0.00163 -0.00158 0.00311
Re14 -0.00700 0.00643 0.00020
Re15 0.00201 0.00961 0.01749
Re16 -0.00021 0.00166 0.00129
Re17 -0.00137 0.00137 -0.00137
Re18 0.00394 0.00300 0.00646
Re19 -0.00315 -0.00517 -0.00036
Re20 0.00163 0.00033 0.00145
Re21 -0.00301 0.00300 -0.00253
Re22 0.00911 0.00103 0.00085
Re23 -0.01715 0.06527 0.01725
Re24 0.14694 -0.27118 -0.01028
Re25 0.00230 -0.00033 -0.00318
Re26 -0.00715 0.00846 0.00357
Re27 -0.00895 0.00837 -0.00420
Re28 -0.00126 0.00155 -0.00081
Re29 -0.00023 0.00129 0.00235
Re30 0.00092 -0.00076 0.00090
Re31 -0.00278 0.00690 0.00227
Re32 0.00211 -0.00040 -0.00051
Re33 0.00280 -0.00094 0.00080
Re34 0.00378 -0.00366 -0.00165
Re35 -0.01919 -0.00994 -0.00556
Re36 -0.01546 0.01001 -0.00451
Re37 0.01398 -0.00564 0.00064
Re38 -0.00430 0.00776 -0.01056
Re39 -0.00782 0.00710 -0.00044
Re40 -0.00185 0.00251 -0.00302
Re41 -0.00308 0.00056 0.00051
Re42 0.00446 0.00318 -0.00635
Re43 -0.00204 0.00857 -0.00359
Re44 -0.00086 0.00439 -0.00402
Re45 0.00354 0.00013 -0.00047
Re46 -0.01470 -0.00941 0.00561
Re47 0.00653 -0.00505 0.00159
Re48 -0.00382 0.00642 0.00075
Co1 -0.00126 0.00076 -0.00013
Co2 -0.00126 0.00038 -0.00012
Co3 0.00050 -0.00068 0.00009
Co4 0.00827 0.01512 -0.00176
Co5 -0.00258 0.00061 0.00115
Co6 0.00043 -0.00097 -0.00029
Co7 -0.00157 0.00040 -0.00001
Co8 0.00102 0.00061 0.00046
Au1 -0.00068 -0.00016 -0.00033
Au2 -0.02862 0.01891 0.02620
Au3 -0.00200 0.00320 -0.00049
Au4 -0.00083 0.00187 0.00073
Au5 -0.00007 -0.00022 0.00023
Au6 -0.00049 -0.00020 -0.00012
Au7 -0.02749 0.01569 -0.02578
Au8 0.01872 0.02827 0.00024

Re24 moved by 0.00662 -0.01346 0.00000; energy -668469.838272
Re1 -0.01181 0.00590 0.00083
Re2 0.01951 -0.00497 0.00753
Re3 0.02122 -0.00648 -0.00613
Re4 0.00063 0.00123 -0.00254
Re5 0.00037 -0.00211 0.00179
Re6 -0.00193 0.00004 -0.00064
Re7 0.00469 0.00525 -0.00068
Re8 -0.00189 0.00024 -0.00020
Re9 -0.00188 0.00158 0.00119
Re10 0.00148 -0.04700 0.00621
Re11 -0.00731 0.00080 0.00087
Re12 0.01521 -0.00966 -0.00430
Re13 -0.00181 0.00207 -0.00384
Re14 0.00651 -0.00606 -0.00153
Re15 -0.00211 -0.00916 -0.01686
Re16 0.00195 -0.00264 -0.00112
Re17 0.00190 -0.00113 0.00142
Re18 -0.00501 -0.00356 -0.00641
Re19 0.00403 0.00383 -0.00029
Re20 -0.00304 0.00046 -0.00155
Re21 0.00136 -0.00152 0.00301
Re22 -0.00744 -0.00244 -0.00111
Re23 0.01796 -0.06934 -0.01911
Re24 -0.14702 0.27030 0.00959
Re25 -0.00105 -0.00081 0.00244
Re26 0.00887 -0.00873 -0.00408
Re27 0.00739 -0.00717 0.00480
Re28 0.00198 -0.00144 0.00096
Re29 0.00142 -0.00175 -0.00253
Re30 -0.00068 0.00044 -0.00008
Re31 0.00372 -0.00867 -0.00188
Re32 -0.00214 0.00094 0.00034
Re33 -0.00182 0.00039 -0.00183
Re34 -0.00471 0.00460 0.00214
Re35 0.01887 0.00830 0.00550
Re36 0.01523 -0.00812 0.00421
Re37 -0.01150 0.00553 0.00008
Re38 0.00408 -0.00745 0.01030
Re39 0.00755 -0.00656 0.00110
Re40 -0.00016 -0.00205 0.00140
Re41 0.00108 -0.00024 0.00077
Re42 -0.00355 -0.00416 0.00593
Re43 0.00203 -0.00832 0.00375
Re44 0.00172 -0.00535 0.00412
Re45 -0.00216 -0.00099 -0.00011
Re46 0.01416 0.01102 -0.00518
Re47 -0.00615 0.00323 -0.00172
Re48 0.00342 -0.00638 0.00032
Co1 0.00102 -0.00089 -0.00003
Co2 0.00138 0.00022 -0.00009
Co3 -0.00074 0.00058 0.00018
Co4 -0.00833 -0.01486 0.00123
Co5 0.00186 -0.00071 -0.00099
Co6 -0.00036 0.00079 -0.00018
Co7 0.00135 -0.00145 0.00040
Co8 -0.00026 -0.00013 0.00024
Au1 -0.00068 0.00052 0.00072
Au2 0.02662 -0.01749 -0.02525
Au3 0.00154 -0.00378 0.00049
Au4 0.00032 -0.00181 -0.00076
Au5 0.00038 -0.00021 0.00034
Au6 0.00065 0.00004 -0.00012
Au7 0.02972 -0.01591 0.02714
Au8 -0.01764 -0.02678 -0.00016

Re24 moved by -0.00395 -0.00634 0.01301; energy -668469.838489
Re1 -0.00053 -0.00224 0.00034
Re2 0.00384 -0.00151 -0.00063
Re3 0.00494 -0.00007 -0.00256
Re4 -0.00288 0.00145 0.00209
Re5 -0.00313 -0.00157 0.00246
Re6 -0.00051 -0.00020 0.00165
Re7 -0.00451 0.00021 -0.00094
Re8 -0.00136 -0.00025 0.00056
Re9 0.00087 -0.00075 -0.00096
Re10 0.01589 -0.03248 0.01605
Re11 -0.00117 -0.00046 -0.00108
Re12 0.00277 -0.00215 0.00149
Re13 -0.00378 0.00003 0.00810
Re14 -0.00055 0.00076 0.00083
Re15 0.01134 0.01749 0.03417
Re16 0.00346 0.00080 0.00303
Re17 0.00248 -0.00034 0.00164
Re18 0.00240 0.00512 0.01475
Re19 -0.00016 0.00188 -0.00393
Re20 -0.00264 -0.00202 -0.00047
Re21 -0.00439 -0.00523 -0.00198
Re22 -0.00025 -0.00260 0.00025
Re23 -0.00806 0.00467 0.00827
Re24 0.06730 0.10672 -0.24502
Re25 0.00160 -0.00269 0.00565
Re26 -0.00249 0.00248 -0.00098
Re27 -0.00253 0.00446 -0.00224
Re28 0.00020 0.00250 0.00209
Re29 -0.00069 0.00135 0.00126
Re30 0.00029 -0.00075 0.00190
Re31 0.00308 0.00087 -0.00269
Re32 0.00090 -0.00077 -0.00055
Re33 -0.00066 0.00004 -0.00121
Re34 -0.00243 -0.00039 0.00046
Re35 0.00711 -0.00700 0.00837
Re36 -0.00202 0.00207 0.00121
Re37 -0.00002 -0.00076 0.00063
Re38 -0.01104 -0.01738 0.03604
Re39 -0.00110 -0.00140 0.00241
Re40 -0.00038 -0.00154 0.00143
Re41 -0.00118 -0.00243 0.00345
Re42 -0.00769 -0.01384 0.02755
Re43 0.00209 -0.00437 -0.00014
Re44 0.00018 -0.00341 0.00797
Re45 -0.00095 -0.00186 0.00053
Re46 -0.03541 0.00061 0.01588
Re47 -0.00003 -0.00262 -0.00089
Re48 -0.00127 -0.00398 0.00155
Co1 -0.00023 0.00126 0.00043
Co2 0.00019 0.00106 0.00244
Co3 -0.00078 0.00065 0.00012
Co4 -0.01247 -0.01919 0.00535
Co5 -0.00123 -0.00115 -0.00007
Co6 0.00011 0.00021 -0.00058
Co7 0.00075 0.00010 0.00097
Co8 -0.00012 -0.00055 -0.00119
Au1 -0.00036 0.00050 -0.00045
Au2 -0.03035 0.02049 0.02252
Au3 -0.00010 -0.00081 -0.00080
Au4 -0.00049 -0.00034 0.00037
Au5 0.00075 -0.00052 0.00060
Au6 -0.00036 -0.00004 -0.00063
Au7 0.03093 -0.01792 0.02280
Au8 -0.01316 -0.02023 0.00033

Re24 moved by 0.00395 0.00634 -0.01301; energy -668469.838413
Re1 0.00028 0.00214 0.00000
Re2 -0.00517 0.00335 0.00076
Re3 -0.00397 -0.00021 0.00309
Re4 0.00097 -0.00075 -0.00342
Re5 0.00189 0.00176 -0.00127
Re6 0.00042 0.00037 -0.00225
Re7 0.00501 0.00106 0.00098
Re8 0.00114 -0.00018 0.00081
Re9 -0.00152 0.00128 0.00123
Re10 -0.01648 0.03281 -0.01576
Re11 0.00001 0.00136 0.00016
Re12 -0.00077 0.00081 -0.00084
Re13 0.00373 0.00028 -0.00906
Re14 0.00035 -0.00023 -0.00202
Re15 -0.01170 -0.01857 -0.03486
Re16 -0.00167 -0.00176 -0.00278
Re17 -0.00188 0.00066 -0.00143
Re18 -0.00332 -0.00547 -0.01447
Re19 0.00111 -0.00329 0.00330
Re20 0.00117 0.00278 0.00023
Re21 0.00283 0.00670 0.00262
Re22 0.00181 0.00144 -0.00050
Re23 0.00647 -0.00379 -0.00842
Re24 -0.06765 -0.10930 0.24724
Re25 -0.00063 0.00175 -0.00658
Re26 0.00431 -0.00266 0.00038
Re27 0.00097 -0.00339 0.00280
Re28 0.00052 -0.00232 -0.00191
Re29 0.00184 -0.00177 -0.00145
Re30 -0.00003 0.00041 -0.00110
Re31 -0.00218 -0.00262 0.00304
Re32 -0.00092 0.00125 0.00037
Re33 0.00165 -0.00054 0.00021
Re34 0.00134 0.00136 -0.00011
Re35 -0.00644 0.00540 -0.00816
Re36 0.00216 -0.00042 -0.00144
Re37 0.00245 0.00075 0.00018
Re38 0.01218 0.02037 -0.04110
Re39 0.00081 0.00198 -0.00192
Re40 -0.00156 0.00201 -0.00305
Re41 -0.00081 0.00271 -0.00207
Re42 0.00842 0.01256 -0.02752
Re43 -0.00193 0.00460 0.00017
Re44 0.00021 0.00146 -0.00615
Re45 0.00214 0.00079 -0.00108
Re46 0.03549 0.00048 -0.01524
Re47 0.00061 0.00074 0.00060
Re48 0.00084 0.00398 -0.00036
Co1 -0.00001 -0.00132 -0.00062
Co2 -0.00009 -0.00047 -0.00276
Co3 0.00054 -0.00074 0.00012
Co4 0.01229 0.01908 -0.00629
Co5 0.00035 0.00103 0.00023
Co6 0.00002 -0.00044 0.00017
Co7 -0.00081 -0.00111 -0.00064
Co8 0.00086 0.00102 0.00191
Au1 -0.00105 -0.00010 0.00087
Au2 0.02911 -0.01914 -0.02281
Au3 -0.00040 0.00035 0.00069
Au4 -0.00003 0.00044 -0.00039
Au5 -0.00045 0.00008 -0.00004
Au6 0.00055 -0.00011 0.00042
Au7 -0.02921 0.01787 -0.02259
Au8 0.01384 0.02145 -0.00013

Re25 moved by 0.01500 0.00000 0.00000; energy -668469.838628
Re1 0.00617 0.00172 0.00038
Re2 0.00088 -0.02198 -0.00666
Re3 -0.00448 0.00154 -0.00105
Re4 -0.00128 0.00318 -0.00143
Re5 0.00498 0.00202 -0.00934
Re6 -0.00216 -0.00431 -0.00034
Re7 0.00218 0.00708 -0.00628
Re8 0.00292 -0.00046 -0.00094
Re9 0.00070 -0.00075 0.00058
Re10 0.00537 0.00587 0.01729
Re11 0.00741 -0.00389 0.00033
Re12 -0.00915 0.00722 -0.00115
Re13 0.01258 -0.00643 0.00039
Re14 -0.00572 0.00175 0.00138
Re15 0.00188 -0.02006 0.00600
Re16 -0.00065 -0.00255 -0.00006
Re17 -0.00097 -0.00124 0.00015
Re18 -0.00209 -0.00372 -0.00053
Re19 0.00012 0.00083 -0.00045
Re20 0.00112 -0.00071 0.00051
Re21 0.00192 0.00112 0.00181
Re22 0.01020 -0.00439 -0.00468
Re23 0.00912 -0.00493 0.00515
Re24 -0.00161 0.00058 0.00078
Re25 -0.25131 -0.00250 -0.00587
Re26 -0.00096 0.00528 -0.00074
Re27 0.04971 0.01735 -0.01719
Re28 0.00428 0.00191 0.01047
Re29 -0.00034 0.00207 0.00085
Re30 0.00618 0.00098 0.00327
Re31 0.00212 0.00435 0.00583
Re32 0.00221 0.00009 0.00142
Re33 0.00255 -0.00142 -0.00041
Re34 0.00801 -0.00250 -0.00018
Re35 0.00729 0.00135 -0.01363
Re36 -0.00201 0.00391 -0.00075
Re37 0.01456 -0.00764 -0.00025
Re38 0.05289 0.01265 0.01753
Re39 -0.00181 0.00627 0.00061
Re40 -0.00122 0.00248 -0.00098
Re41 -0.00164 0.00262 0.00086
Re42 0.00585 0.00060 -0.00355
Re43 -0.00082 0.00079 0.00006
Re44 0.00206 -0.00219 -0.00043
Re45 0.00375 -0.00049 -0.00076
Re46 0.01322 -0.01273 0.00633
Re47 0.01232 -0.01536 -0.00532
Re48 -0.01071 0.00819 0.00109
Co1 0.00773 0.01153 -0.00073
Co2 0.01042 -0.00095 -0.01189
Co3 -0.00081 0.00010 -0.00005
Co4 0.00139 0.00009 -0.00066
Co5 0.00841 0.01258 0.00137
Co6 0.00951 -0.00052 0.01025
Co7 0.00516 -0.00277 0.00030
Co8 -0.00036 0.00011 0.00040
Au1 -0.00077 0.00010 0.00022
Au2 0.00063 -0.00062 -0.00020
Au3 0.00020 -0.00042 0.00064
Au4 0.00098 -0.00241 0.00025
Au5 -0.00010 0.00012 0.00012
Au6 0.00097 -0.00063 -0.00023
Au7 -0.00017 0.00000 0.00010
Au8 0.00118 0.00012 0.00001

Re25 moved by -0.01500 0.00000 0.00000; energy -668469.838654
Re1 -0.00631 -0.00186 -0.00006
Re2 -0.00295 0.02498 0.00710
Re3 0.00549 -0.00183 0.00154
Re4 -0.00055 -0.00254 -0.00001
Re5 -0.00609 -0.00168 0.00996
Re6 0.00213 0.00449 -0.00020
Re7 -0.00154 -0.00596 0.00644
Re8 -0.00303 0.00004 0.00232
Re9 -0.00155 0.00123 -0.00027
Re10 -0.00529 -0.00660 -0.01651
Re11 -0.00855 0.00478 -0.00125
Re12 0.01109 -0.00849 0.00167
Re13 -0.01251 0.00670 -0.00104
Re14 0.00528 -0.00127 -0.00280
Re15 -0.00103 0.01917 -0.00477
Re16 0.00243 0.00149 0.00029
Re17 0.00142 0.00168 0.00000
Re18 0.00100 0.00312 0.00056
Re19 0.00075 -0.00225 -0.00017
Re20 -0.00249 0.00154 -0.00065
Re21 -0.00351 0.00032 -0.00148
Re22 -0.00857 0.00324 0.00448
Re23 -0.01059 0.00574 -0.00534
Re24 0.00244 -0.00117 -0.00142
Re25 0.25259 0.00130 0.00341
Re26 0.00249 -0.00560 0.00023
Re27 -0.05553 -0.01640 0.01903
Re28 -0.00358 -0.00191 -0.01087
Re29 0.00154 -0.00259 -0.00116
Re30 -0.00599 -0.00132 -0.00257
Re31 -0.00113 -0.00610 -0.00532
Re32 -0.00232 0.00050 -0.00167
Re33 -0.00150 0.00083 -0.00060
Re34 -0.00898 0.00342 0.00054
Re35 -0.00627 -0.00318 0.01416
Re36 0.00204 -0.00218 0.00049
Re37 -0.01237 0.00778 0.00102
Re38 -0.04900 -0.01201 -0.01670
Re39 0.00160 -0.00569 0.00001
Re40 -0.00092 -0.00198 -0.00068
Re41 -0.00027 -0.00230 0.00041
Re42 -0.00486 -0.00159 0.00300
Re43 0.00079 -0.00043 0.00004
Re44 -0.00129 0.00100 0.00031
Re45 -0.00231 -0.00033 0.00006
Re46 -0.01451 0.01380 -0.00521
Re47 -0.01204 0.01373 0.00522
Re48 0.01031 -0.00825 0.00004
Co1 -0.00769 -0.01124 0.00049
Co2 -0.00970 0.00118 0.01113
Co3 0.00059 -0.00020 0.00030
Co4 -0.00115 0.00055 0.00010
Co5 -0.00950 -0.01315 -0.00122
Co6 -0.01006 0.00079 -0.01130
Co7 -0.00532 0.00170 -0.00005
Co8 0.00110 0.00041 0.00024
Au1 -0.00059 0.00027 0.00017
Au2 -0.00099 0.00117 -0.00065
Au3 -0.00066 -0.00012 -0.00075
Au4 -0.00149 0.00255 -0.00023
Au5 0.00040 -0.00055 0.00043
Au6 -0.00092 0.00046 0.00005
Au7 0.00081 0.00041 -0.00043
Au8 -0.00085 0.00042 0.00013

Re25 moved by -0.00662 0.01346 0.00000; energy -668469.838521
Re1 -0.00192 0.00597 -0.00045
Re2 -0.01913 0.07059 0.02277
Re3 0.00593 0.00149 0.00134
Re4 0.00227 0.00130 -0.00119
Re5 -0.00163 0.00372 -0.00793
Re6 -0.00215 0.00780 -0.00386
Re7 0.00387 0.00509 -0.00563
Re8 -0.00194 0.00012 0.00198
Re9 -0.00152 0.00262 -0.00178
Re10 0.00451 0.00773 0.01885
Re11 -0.00726 0.00641 0.00006
Re12 0.01210 -0.00629 0.00128
Re13 -0.01217 0.00712 -0.00159
Re14 0.00598 0.00118 -0.00134
Re15 -0.01462 0.05735 -0.01481
Re16 0.00303 0.00046 -0.00046
Re17 0.00252 0.00145 0.00096
Re18 -0.00298 0.00556 0.00266
Re19 0.00055 -0.00096 -0.00023
Re20 -0.00253 0.00273 0.00102
Re21 -0.00292 0.00135 -0.00092
Re22 -0.01677 0.00518 0.00466
Re23 -0.01773 0.00727 -0.00652
Re24 0.00339 0.00058 -0.00186
Re25 0.11013 -0.24855 -0.00627
Re26 0.00473 -0.00356 0.00160
Re27 -0.01865 -0.01018 0.00581
Re28 -0.00022 0.00488 0.00835
Re29 0.00394 0.00045 0.00049
Re30 -0.00179 -0.00366 -0.00030
Re31 0.00452 0.00359 0.00665
Re32 -0.00106 0.00056 -0.00024
Re33 -0.00030 0.00202 0.00060
Re34 -0.00731 0.00614 -0.00047
Re35 0.00237 0.00414 -0.01510
Re36 0.00256 0.00045 0.00047
Re37 -0.01285 0.00753 0.00093
Re38 -0.01456 -0.00753 -0.00551
Re39 0.00392 -0.00397 -0.00180
Re40 -0.00210 -0.00066 -0.00111
Re41 -0.00231 -0.00182 0.00063
Re42 -0.00054 -0.00351 0.00051
Re43 0.00179 0.00051 0.00050
Re44 -0.00047 0.00160 -0.00069
Re45 -0.00149 -0.00015 -0.00093
Re46 -0.00946 0.00648 -0.00380
Re47 -0.00701 0.00601 0.00364
Re48 0.01139 -0.00536 0.00032
Co1 0.00644 0.01323 -0.00107
Co2 -0.00421 0.00872 0.01026
Co3 0.00046 -0.00061 0.00002
Co4 -0.00125 0.00155 -0.00044
Co5 0.00734 0.01326 0.00083
Co6 -0.00517 0.00704 -0.01087
Co7 -0.00234 0.00070 0.00018
Co8 0.00040 -0.00048 0.00034
Au1 -0.00068 0.00008 0.00020
Au2 -0.00158 0.00070 -0.00032
Au3 -0.00061 0.00054 -0.00012
Au4 -0.00251 0.00433 -0.00038
Au5 0.00054 -0.00049 0.00045
Au6 -0.00068 0.00025 -0.00048
Au7 0.00023 -0.00041 -0.00044
Au8 -0.00051 0.00037 0.00057

Re25 moved by 0.00662 -0.01346 0.00000; energy -668469.838480
Re1 0.00178 -0.00611 0.00078
Re2 0.01553 -0.06419 -0.02109
Re3 -0.00506 -0.00149 -0.00073
Re4 -0.00408 -0.00065 -0.00028
Re5 0.00051 -0.00339 0.00860
Re6 0.00208 -0.00751 0.00312
Re7 -0.00320 -0.00400 0.00585
Re8 0.00183 -0.00059 -0.00062
Re9 0.00071 -0.00209 0.00201
Re10 -0.00375 -0.00881 -0.01801
Re11 0.00624 -0.00559 -0.00095
Re12 -0.01016 0.00496 -0.00077
Re13 0.01222 -0.00689 0.00094
Re14 -0.00627 -0.00096 0.00002
Re15 0.01681 -0.06149 0.01716
Re16 -0.00130 -0.00151 0.00066
Re17 -0.00203 -0.00103 -0.00084
Re18 0.00194 -0.00623 -0.00279
Re19 0.00031 -0.00045 -0.00033
Re20 0.00116 -0.00197 -0.00125
Re21 0.00136 0.00014 0.00123
Re22 0.01811 -0.00619 -0.00469
Re23 0.01661 -0.00660 0.00652
Re24 -0.00250 -0.00115 0.00125
Re25 -0.10861 0.24689 0.00307
Re26 -0.00288 0.00331 -0.00231
Re27 0.01573 0.01130 -0.00496
Re28 0.00089 -0.00482 -0.00867
Re29 -0.00278 -0.00098 -0.00080
Re30 0.00206 0.00331 0.00121
Re31 -0.00358 -0.00534 -0.00616
Re32 0.00097 0.00008 0.00007
Re33 0.00134 -0.00264 -0.00159
Re34 0.00622 -0.00520 0.00087
Re35 -0.00195 -0.00558 0.01568
Re36 -0.00256 0.00133 -0.00072
Re37 0.01506 -0.00741 -0.00011
Re38 0.01543 0.00811 0.00543
Re39 -0.00446 0.00452 0.00229
Re40 -0.00007 0.00118 -0.00056
Re41 0.00041 0.00212 0.00064
Re42 0.00145 0.00251 -0.00089
Re43 -0.00180 -0.00014 -0.00042
Re44 0.00128 -0.00279 0.00060
Re45 0.00291 -0.00071 0.00034
Re46 0.00787 -0.00510 0.00473
Re47 0.00761 -0.00793 -0.00393
Re48 -0.01186 0.00535 0.00078
Co1 -0.00638 -0.01292 0.00088
Co2 0.00491 -0.00849 -0.01100
Co3 -0.00069 0.00051 0.00022
Co4 0.00151 -0.00099 -0.00013
Co5 -0.00845 -0.01378 -0.00068
Co6 0.00461 -0.00680 0.00982
Co7 0.00222 -0.00177 0.00029
Co8 0.00033 0.00100 0.00029
Au1 -0.00068 0.00030 0.00018
Au2 0.00123 -0.00015 -0.00054
Au3 0.00012 -0.00096 0.00006
Au4 0.00199 -0.00419 0.00027
Au5 -0.00024 0.00007 0.00011
Au6 0.00088 -0.00038 0.00024
Au7 0.00040 0.00083 0.00012
Au8 0.00071 0.00013 -0.00051

Re25 moved by -0.00395 -0.00634 0.01301; energy -668469.838265
Re1 -0.00275 -0.00321 0.00177
Re2 -0.00867 0.00105 0.00503
Re3 0.00139 -0.00126 0.00059
Re4 -0.00335 -0.00404 0.00075
Re5 -0.00805 -0.01131 0.03348
Re6 0.00156 -0.00378 -0.00188
Re7 -0.00803 -0.01421 0.02736
Re8 -0.00081 -0.00318 0.00391
Re9 0.00192 -0.00204 0.00280
Re10 0.01075 0.01700 0.02792
Re11 -0.00002 0.00049 0.00001
Re12 -0.00020 -0.00136 0.00050
Re13 -0.00082 -0.00025 0.00198
Re14 -0.00164 -0.00052 -0.00158
Re15 0.02216 -0.03717 0.01564
Re16 -0.00144 0.00115 0.00041
Re17 0.00158 -0.00075 -0.00074
Re18 0.00101 0.00093 -0.00440
Re19 0.00077 -0.00136 0.00195
Re20 -0.00267 0.00138 0.00056
Re21 -0.00061 0.00307 0.00339
Re22 0.00528 -0.00175 -0.00196
Re23 0.00228 -0.00111 -0.00057
Re24 0.00128 -0.00338 0.00541
Re25 0.06414 0.11155 -0.27412
Re26 0.00086 -0.00180 -0.00045
Re27 -0.03578 0.00034 0.01625
Re28 0.00496 0.00688 0.01773
Re29 0.00123 0.00010 0.00051
Re30 0.00105 0.00172 -0.00318
Re31 0.00344 0.00432 0.01573
Re32 0.00161 -0.00102 0.00086
Re33 0.00303 0.00065 0.00104
Re34 -0.00230 -0.00221 0.00099
Re35 -0.01783 -0.02282 0.05169
Re36 -0.00184 0.00087 0.00334
Re37 0.00227 0.00020 0.00281
Re38 0.00134 -0.00660 0.00276
Re39 -0.00264 -0.00049 0.00100
Re40 0.00125 -0.00178 -0.00092
Re41 -0.00213 0.00112 0.00083
Re42 -0.00421 0.00003 -0.00104
Re43 -0.00054 -0.00028 0.00153
Re44 -0.00238 -0.00178 0.00282
Re45 -0.00164 0.00012 0.00084
Re46 -0.00186 0.00415 -0.00146
Re47 -0.00227 0.00306 -0.00054
Re48 -0.00080 -0.00118 0.00148
Co1 -0.00871 -0.01431 0.00428
Co2 -0.01434 0.00373 0.01345
Co3 -0.00024 0.00019 -0.00074
Co4 0.00014 -0.00019 0.00023
Co5 -0.00661 -0.00962 0.00228
Co6 0.00993 -0.00993 0.01514
Co7 -0.00173 0.00024 -0.00156
Co8 0.00146 0.00019 0.00079
Au1 -0.00107 0.00056 0.00044
Au2 0.00061 0.00058 0.00275
Au3 -0.00018 -0.00124 0.00039
Au4 -0.00022 -0.00045 -0.00081
Au5 0.00003 -0.00033 -0.00029
Au6 0.00029 0.00002 0.00071
Au7 0.00108 0.00047 -0.00054
Au8 -0.00030 0.00055 0.00066

Re25 moved by 0.00395 0.00634 -0.01301; energy -668469.838296
Re1 0.00263 0.00305 -0.00145
Re2 0.00724 0.00058 -0.00495
Re3 -0.00043 0.00106 0.00003
Re4 0.00171 0.00505 -0.00226
Re5 0.00774 0.01278 -0.03541
Re6 -0.00178 0.00419 0.00136
Re7 0.00889 0.01584 -0.02774
Re8 0.00071 0.00273 -0.00267
Re9 -0.00280 0.00265 -0.00267
Re10 -0.00967 -0.01694 -0.02573
Re11 -0.00114 0.00027 -0.00105
Re12 0.00222 0.00003 -0.00005
Re13 0.00052 0.00071 -0.00267
Re14 0.00135 0.00086 0.00028
Re15 -0.02062 0.03571 -0.01441
Re16 0.00320 -0.00222 -0.00022
Re17 -0.00112 0.00112 0.00082
Re18 -0.00198 -0.00157 0.00436
Re19 0.00010 -0.00001 -0.00253
Re20 0.00132 -0.00067 -0.00080
Re21 -0.00094 -0.00161 -0.00311
Re22 -0.00366 0.00069 0.00179
Re23 -0.00388 0.00195 0.00039
Re24 -0.00007 0.00261 -0.00580
Re25 -0.06216 -0.11077 0.26998
Re26 0.00082 0.00156 -0.00010
Re27 0.03249 0.00113 -0.01539
Re28 -0.00450 -0.00719 -0.01820
Re29 -0.00006 -0.00059 -0.00070
Re30 -0.00088 -0.00200 0.00397
Re31 -0.00263 -0.00629 -0.01548
Re32 -0.00177 0.00160 -0.00109
Re33 -0.00196 -0.00123 -0.00205
Re34 0.00111 0.00299 -0.00042
Re35 0.01680 0.01835 -0.04624
Re36 0.00158 0.00101 -0.00343
Re37 0.00021 -0.00026 -0.00205
Re38 -0.00162 0.00701 -0.00306
Re39 0.00226 0.00100 -0.00038
Re40 -0.00344 0.00231 -0.00079
Re41 0.00020 -0.00082 0.00034
Re42 0.00537 -0.00114 0.00065
Re43 0.00059 0.00063 -0.00137
Re44 0.00317 0.00057 -0.00303
Re45 0.00317 -0.00099 -0.00155
Re46 0.00031 -0.00275 0.00240
Re47 0.00276 -0.00498 0.00031
Re48 0.00034 0.00113 -0.00043
Co1 0.00890 0.01478 -0.00422
Co2 0.01471 -0.00330 -0.01382
Co3 0.00009 -0.00028 0.00097
Co4 0.00017 0.00067 -0.00082
Co5 0.00563 0.00924 -0.00191
Co6 -0.01027 0.00987 -0.01578
Co7 0.00149 -0.00123 0.00200
Co8 -0.00076 0.00032 -0.00013
Au1 -0.00027 -0.00018 -0.00006
Au2 -0.00094 0.00004 -0.00339
Au3 -0.00030 0.00079 -0.00047
Au4 -0.00023 0.00054 0.00081
Au5 0.00027 -0.00010 0.00068
Au6 -0.00030 -0.00023 -0.00090
Au7 -0.00049 -0.00002 0.00018
Au8 0.00059 -0.00001 -0.00055

Re26 moved by 0.01500 0.00000 0.00000; energy -668469.838847
Re1 -0.00369 -0.00637 -0.00989
Re2 0.01202 0.01310 -0.00049
Re3 0.01837 0.01914 0.00285
Re4 -0.00027 -0.00106 -0.00147
Re5 0.00062 -0.00049 0.00041
Re6 -0.00013 0.00262 0.00055
Re7 0.00289 -0.00036 0.00295
Re8 0.00115 0.00261 0.00203
Re9 -0.00129 0.00023 -0.00017
Re10 -0.00247 0.00310 0.00124
Re11 -0.00306 0.00125 -0.00032
Re12 0.00808 0.00352 -0.01678
Re13 0.03420 0.01211 0.02133
Re14 0.01437 -0.00479 -0.00243
Re15 0.01825 -0.00688 -0.00392
Re16 0.00480 -0.00001 0.00217
Re17 0.00111 -0.00104 0.00102
Re18 -0.00057 -0.00109 -0.00210
Re19 0.00192 -0.00080 -0.00151
Re20 -0.00131 -0.00045 0.00054
Re21 -0.00323 0.00209 0.00072
Re22 -0.00268 0.00596 0.00063
Re23 -0.00018 0.00356 -0.00138
Re24 0.01370 -0.00274 -0.00141
Re25 -0.00108 0.00288 0.00077
Re26 -0.22877 -0.03188 -0.01219
Re27 0.01508 0.00364 0.00237
Re28 0.00405 -0.00120 -0.00122
Re29 0.00090 -0.00407 -0.00308
Re30 0.00175 0.00152 -0.00503
Re31 0.00277 -0.00158 -0.00068
Re32 0.00180 0.00583 -0.00547
Re33 -0.00002 -0.00024 -0.00076
Re34 0.01231 0.00099 0.02600
Re35 -0.00660 0.00627 0.00460
Re36 0.00896 -0.00196 0.00023
Re37 -0.00394 0.00419 -0.00050
Re38 0.01266 -0.00800 -0.00060
Re39 0.00888 -0.01017 0.00331
Re40 0.00058 0.00057 -0.00019
Re41 0.00033 -0.00401 0.00493
Re42 -0.00098 0.00124 0.00190
Re43 0.00153 -0.00027 -0.00276
Re44 -0.00036 0.00111 -0.00139
Re45 -0.00128 -0.00060 -0.00003
Re46 0.01718 -0.01466 -0.02828
Re47 -0.01263 0.00441 -0.00130
Re48 0.00987 -0.01523 0.00046
Co1 -0.00045 0.00039 -0.00109
Co2 0.00048 -0.00364 0.00128
Co3 -0.00022 -0.00023 -0.00037
Co4 0.00160 0.00193 -0.00084
Co5 0.02940 0.00522 -0.00961
Co6 0.00036 0.00001 -0.00009
Co7 0.00209 -0.00293 0.00436
Co8 0.00135 0.00153 -0.00101
Au1 0.00282 0.00786 0.01501
Au2 -0.00034 0.00016 -0.00013
Au3 0.00094 0.00076 -0.00133
Au4 0.00070 0.00045 -0.00017
Au5 0.00075 0.00042 0.00089
Au6 0.00393 0.00781 0.01756
Au7 0.00061 0.00021 -0.00026
Au8 0.00037 -0.00194 0.00013

Re26 moved by -0.01500 0.00000 0.00000; energy -668469.838752
Re1 0.00415 0.00525 0.00991
Re2 -0.01327 -0.01125 0.00056
Re3 -0.01793 -0.02065 -0.00213
Re4 -0.00165 0.00172 0.00001
Re5 -0.00182 0.00071 0.00071
Re6 0.00003 -0.00251 -0.00120
Re7 -0.00227 0.00157 -0.00268
Re8 -0.00126 -0.00300 -0.00073
Re9 0.00056 0.00031 0.00045
Re10 0.00282 -0.00394 -0.00070
Re11 0.00200 -0.00041 -0.00064
Re12 -0.00610 -0.00500 0.01738
Re13 -0.03822 -0.01156 -0.02343
Re14 -0.01441 0.00508 0.00108
Re15 -0.01798 0.00706 0.00510
Re16 -0.00314 -0.00103 -0.00207
Re17 -0.00055 0.00134 -0.00087
Re18 -0.00035 0.00043 0.00199
Re19 -0.00094 -0.00062 0.00094
Re20 -0.00014 0.00127 -0.00070
Re21 0.00162 -0.00062 -0.00043
Re22 0.00419 -0.00712 -0.00078
Re23 -0.00185 -0.00275 0.00129
Re24 -0.01281 0.00210 0.00073
Re25 0.00237 -0.00391 -0.00154
Re26 0.23251 0.03240 0.01077
Re27 -0.01602 -0.00178 -0.00192
Re28 -0.00318 0.00136 0.00141
Re29 0.00028 0.00346 0.00276
Re30 -0.00140 -0.00161 0.00555
Re31 -0.00183 -0.00029 0.00108
Re32 -0.00191 -0.00524 0.00539
Re33 0.00105 -0.00033 -0.00019
Re34 -0.01171 -0.00102 -0.02435
Re35 0.00744 -0.00793 -0.00433
Re36 -0.00888 0.00376 -0.00054
Re37 0.00619 -0.00418 0.00123
Re38 -0.01328 0.00855 0.00030
Re39 -0.00926 0.01067 -0.00272
Re40 -0.00266 -0.00010 -0.00148
Re41 -0.00226 0.00437 -0.00370
Re42 0.00184 -0.00225 -0.00233
Re43 -0.00144 0.00058 0.00294
Re44 0.00111 -0.00230 0.00126
Re45 0.00265 -0.00018 -0.00066
Re46 -0.02047 0.01736 0.03078
Re47 0.01312 -0.00624 0.00106
Re48 -0.01028 0.01500 0.00066
Co1 0.00022 -0.00052 0.00085
Co2 -0.00033 0.00430 -0.00150
Co3 -0.00003 0.00014 0.00064
Co4 -0.00142 -0.00124 0.00019
Co5 -0.02844 -0.00527 0.00922
Co6 -0.00026 -0.00015 -0.00040
Co7 -0.00252 0.00212 -0.00405
Co8 -0.00064 -0.00101 0.00172
Au1 -0.00408 -0.00757 -0.01464
Au2 -0.00001 0.00039 -0.00071
Au3 -0.00145 -0.00133 0.00127
Au4 -0.00127 -0.00033 0.00009
Au5 -0.00041 -0.00085 -0.00032
Au6 -0.00391 -0.00792 -0.01752
Au7 -0.00001 0.00018 0.00000
Au8 -0.00013 0.00252 -0.00008

Re26 moved by -0.00662 0.01346 0.00000; energy -668469.838750
Re1 -0.00889 0.03509 0.01703
Re2 0.00456 0.01751 -0.00077
Re3 0.01068 0.02282 0.00177
Re4 -0.00169 0.00432 0.00183
Re5 -0.00207 -0.00008 0.00076
Re6 0.00206 0.00117 -0.00038
Re7 -0.00036 0.00132 -0.00117
Re8 0.00187 0.00254 0.00215
Re9 -0.00072 -0.00023 0.00060
Re10 0.00779 -0.00248 0.00246
Re11 0.00257 0.00598 -0.00145
Re12 0.00142 0.00748 -0.01433
Re13 -0.00466 -0.00765 -0.01337
Re14 -0.01152 0.00894 -0.00105
Re15 -0.01286 0.00342 0.00292
Re16 -0.00085 -0.00035 -0.00067
Re17 -0.00100 0.00035 -0.00002
Re18 0.00146 -0.00041 0.00160
Re19 -0.00069 0.00055 0.00251
Re20 0.00086 0.00046 -0.00133
Re21 0.00028 -0.00067 0.00026
Re22 0.00501 -0.00237 -0.00010
Re23 0.00214 -0.00107 -0.00056
Re24 -0.01900 0.00275 -0.00033
Re25 0.00625 -0.00310 -0.00163
Re26 0.07404 -0.22311 -0.02258
Re27 -0.00514 0.01653 0.00234
Re28 -0.00016 0.00146 0.00111
Re29 -0.00304 -0.00113 0.00405
Re30 0.00009 0.00303 -0.00498
Re31 -0.00053 0.00047 -0.00287
Re32 0.00437 0.00478 -0.00605
Re33 0.00150 -0.00153 -0.00024
Re34 -0.01405 0.00918 -0.02122
Re35 0.01158 -0.00975 -0.00130
Re36 -0.00566 0.00741 0.00050
Re37 0.00491 0.00013 0.00096
Re38 -0.01118 0.01180 -0.00247
Re39 -0.01343 0.01263 -0.00307
Re40 -0.00388 0.00291 -0.00240
Re41 -0.00378 -0.00091 -0.00226
Re42 -0.00018 -0.00102 -0.00174
Re43 -0.00185 0.00206 -0.00032
Re44 -0.00008 -0.00154 0.00093
Re45 0.00266 -0.00174 -0.00026
Re46 -0.01051 0.02003 0.03356
Re47 0.00888 -0.00327 0.00347
Re48 -0.00891 0.01111 -0.00029
Co1 -0.00029 0.00035 -0.00052
Co2 0.00052 0.00206 -0.00131
Co3 -0.00026 -0.00009 0.00052
Co4 -0.00263 -0.00131 0.00129
Co5 -0.00539 0.00033 0.00587
Co6 0.00033 -0.00010 -0.00019
Co7 -0.00825 0.02564 -0.00863
Co8 -0.00280 -0.00133 0.00162
Au1 0.00496 0.00709 0.01573
Au2 -0.00047 0.00048 -0.00095
Au3 -0.00035 0.00107 -0.00119
Au4 -0.00016 0.00064 -0.00077
Au5 0.00018 0.00011 -0.00055
Au6 0.00548 0.00667 0.01702
Au7 0.00035 0.00102 0.00014
Au8 0.00045 0.00152 0.00031

Re26 moved by 0.00662 -0.01346 0.00000; energy -668469.838813
Re1 0.01047 -0.03857 -0.01816
Re2 -0.00591 -0.01570 0.00086
Re3 -0.01075 -0.02414 -0.00108
Re4 -0.00023 -0.00379 -0.00338
Re5 0.00081 0.00034 0.00035
Re6 -0.00220 -0.00107 -0.00030
Re7 0.00097 -0.00001 0.00134
Re8 -0.00196 -0.00295 -0.00084
Re9 -0.00002 0.00076 -0.00032
Re10 -0.00738 0.00149 -0.00193
Re11 -0.00352 -0.00562 0.00072
Re12 0.00055 -0.00893 0.01496
Re13 0.00336 0.00822 0.01231
Re14 0.01137 -0.00875 -0.00025
Re15 0.01326 -0.00332 -0.00202
Re16 0.00263 -0.00062 0.00089
Re17 0.00151 0.00000 0.00016
Re18 -0.00247 -0.00018 -0.00168
Re19 0.00155 -0.00197 -0.00300
Re20 -0.00231 0.00026 0.00114
Re21 -0.00184 0.00212 0.00002
Re22 -0.00339 0.00125 -0.00012
Re23 -0.00367 0.00198 0.00040
Re24 0.01972 -0.00330 -0.00031
Re25 -0.00504 0.00196 0.00091
Re26 -0.07161 0.22475 0.02117
Re27 0.00408 -0.01454 -0.00187
Re28 0.00088 -0.00133 -0.00089
Re29 0.00428 0.00070 -0.00434
Re30 0.00026 -0.00311 0.00554
Re31 0.00140 -0.00227 0.00330
Re32 -0.00442 -0.00422 0.00592
Re33 -0.00044 0.00095 -0.00072
Re34 0.01474 -0.00892 0.02292
Re35 -0.01078 0.00814 0.00160
Re36 0.00577 -0.00561 -0.00082
Re37 -0.00258 0.00003 -0.00025
Re38 0.01055 -0.01105 0.00211
Re39 0.01318 -0.01222 0.00389
Re40 0.00177 -0.00232 0.00071
Re41 0.00171 0.00114 0.00354
Re42 0.00096 0.00005 0.00126
Re43 0.00186 -0.00172 0.00041
Re44 0.00089 0.00035 -0.00102
Re45 -0.00125 0.00095 -0.00040
Re46 0.00703 -0.01766 -0.03121
Re47 -0.00847 0.00152 -0.00367
Re48 0.00839 -0.01128 0.00140
Co1 0.00002 -0.00054 0.00028
Co2 -0.00032 -0.00152 0.00115
Co3 0.00005 -0.00003 -0.00024
Co4 0.00288 0.00198 -0.00196
Co5 0.00479 -0.00062 -0.00569
Co6 -0.00018 -0.00007 -0.00029
Co7 0.00730 -0.02504 0.00844
Co8 0.00359 0.00186 -0.00097
Au1 -0.00647 -0.00665 -0.01538
Au2 0.00012 0.00005 0.00009
Au3 -0.00016 -0.00163 0.00109
Au4 -0.00030 -0.00045 0.00077
Au5 0.00012 -0.00056 0.00116
Au6 -0.00523 -0.00695 -0.01702
Au7 0.00025 -0.00059 -0.00045
Au8 -0.00019 -0.00102 -0.00023

Re26 moved by -0.00395 -0.00634 0.01301; energy -668469.838197
Re1 0.00501 -0.00520 0.00832
Re2 -0.00869 -0.00963 0.00404
Re3 -0.01295 -0.02445 -0.00302
Re4 -0.00246 0.00230 0.00049
Re5 -0.00033 0.00069 0.00027
Re6 -0.00007 0.00025 0.00096
Re7 0.00206 -0.00022 0.00156
Re8 -0.00009 -0.00109 0.00594
Re9 -0.00035 -0.00114 0.00395
Re10 -0.00351 -0.00220 -0.00095
Re11 -0.00039 -0.00455 0.00225
Re12 -0.01392 -0.02582 0.05961
Re13 -0.00505 0.00268 0.00753
Re14 -0.00219 -0.00246 0.00101
Re15 0.00008 0.00048 -0.00058
Re16 0.00184 -0.00077 0.00149
Re17 0.00076 0.00082 -0.00044
Re18 -0.00132 0.00088 -0.00031
Re19 -0.00110 0.00093 0.00113
Re20 -0.00229 0.00077 0.00144
Re21 0.00043 -0.00032 -0.00071
Re22 -0.00058 -0.00472 -0.00025
Re23 -0.00494 0.00080 0.00261
Re24 -0.00221 0.00042 -0.00166
Re25 -0.00164 0.00072 0.00021
Re26 0.06598 0.09548 -0.28845
Re27 -0.00529 -0.00860 -0.00189
Re28 -0.00318 -0.00031 0.00181
Re29 -0.00292 0.00388 -0.00050
Re30 -0.00326 -0.00606 0.02008
Re31 -0.00117 -0.00089 0.00473
Re32 -0.00936 -0.01475 0.02826
Re33 0.00003 -0.00035 0.00430
Re34 0.02200 -0.01674 0.02213
Re35 0.00393 0.00166 -0.00270
Re36 0.00023 0.00101 0.00068
Re37 0.00306 -0.00241 0.00085
Re38 -0.00205 -0.00305 0.00148
Re39 -0.00021 0.00101 -0.00092
Re40 0.00043 -0.00271 0.00082
Re41 0.00490 -0.00137 0.00012
Re42 0.00149 -0.00031 -0.00078
Re43 0.00057 -0.00171 0.00478
Re44 0.00124 -0.00166 0.00118
Re45 -0.00091 0.00057 -0.00105
Re46 -0.03119 0.01743 0.02654
Re47 0.00007 0.00397 -0.00246
Re48 0.00346 -0.00208 -0.00117
Co1 0.00026 -0.00064 0.00059
Co2 -0.00064 0.00089 0.00016
Co3 -0.00005 0.00003 -0.00021
Co4 0.00268 0.00029 -0.00200
Co5 -0.01895 -0.00077 0.01223
Co6 -0.00018 -0.00009 -0.00062
Co7 0.00773 -0.01814 0.01224
Co8 0.00138 0.00032 0.00092
Au1 0.01132 0.01937 0.03574
Au2 0.00013 0.00026 -0.00031
Au3 -0.00193 -0.00329 0.00134
Au4 -0.00061 -0.00062 0.00024
Au5 -0.00051 -0.00182 0.00100
Au6 0.00677 0.01223 0.02658
Au7 -0.00056 -0.00101 0.00008
Au8 -0.00079 0.00183 -0.00075

Re26 moved by 0.00395 0.00634 -0.01301; energy -668469.838288
Re1 -0.00485 0.00490 -0.00802
Re2 0.00747 0.01160 -0.00390
Re3 0.01304 0.02301 0.00341
Re4 0.00059 -0.00171 -0.00193
Re5 -0.00083 -0.00050 0.00084
Re6 0.00008 0.00004 -0.00154
Re7 -0.00129 0.00138 -0.00136
Re8 -0.00001 0.00069 -0.00454
Re9 -0.00045 0.00164 -0.00344
Re10 0.00381 0.00130 0.00148
Re11 -0.00053 0.00496 -0.00302
Re12 0.01437 0.02185 -0.05333
Re13 0.00459 -0.00206 -0.00819
Re14 0.00182 0.00300 -0.00233
Re15 0.00030 -0.00037 0.00142
Re16 -0.00013 -0.00020 -0.00128
Re17 -0.00028 -0.00044 0.00056
Re18 0.00032 -0.00136 0.00017
Re19 0.00190 -0.00227 -0.00167
Re20 0.00084 -0.00013 -0.00159
Re21 -0.00209 0.00184 0.00101
Re22 0.00219 0.00351 0.00000
Re23 0.00292 0.00010 -0.00266
Re24 0.00305 -0.00099 0.00106
Re25 0.00290 -0.00182 -0.00093
Re26 -0.06280 -0.09385 0.28381
Re27 0.00408 0.01019 0.00243
Re28 0.00412 0.00050 -0.00174
Re29 0.00425 -0.00458 0.00024
Re30 0.00438 0.00719 -0.02150
Re31 0.00218 -0.00091 -0.00436
Re32 0.00944 0.01554 -0.02912
Re33 0.00101 -0.00027 -0.00578
Re34 -0.02189 0.01696 -0.02104
Re35 -0.00304 -0.00331 0.00298
Re36 -0.00018 0.00067 -0.00089
Re37 -0.00076 0.00248 -0.00008
Re38 0.00187 0.00350 -0.00181
Re39 -0.00017 -0.00053 0.00146
Re40 -0.00257 0.00336 -0.00258
Re41 -0.00712 0.00170 0.00122
Re42 -0.00061 -0.00066 0.00029
Re43 -0.00058 0.00214 -0.00470
Re44 -0.00052 0.00044 -0.00130
Re45 0.00237 -0.00138 0.00036
Re46 0.02821 -0.01529 -0.02496
Re47 0.00035 -0.00575 0.00218
Re48 -0.00390 0.00201 0.00230
Co1 -0.00053 0.00045 -0.00083
Co2 0.00085 -0.00040 -0.00033
Co3 -0.00015 -0.00016 0.00047
Co4 -0.00233 0.00039 0.00136
Co5 0.01850 0.00059 -0.01212
Co6 0.00033 -0.00002 0.00018
Co7 -0.00808 0.01751 -0.01198
Co8 -0.00076 0.00019 -0.00022
Au1 -0.01338 -0.02010 -0.03628
Au2 -0.00049 0.00028 -0.00056
Au3 0.00129 0.00255 -0.00145
Au4 0.00009 0.00074 -0.00024
Au5 0.00093 0.00137 -0.00026
Au6 -0.00628 -0.01182 -0.02597
Au7 0.00111 0.00152 -0.00025
Au8 0.00103 -0.00124 0.00080

Re27 moved by 0.01500 0.00000 0.00000; energy -668469.838672
Re1 -0.00468 0.00404 0.00133
Re2 0.01645 0.03231 0.00149
Re3 0.01297 0.01186 -0.00023
Re4 0.00001 -0.00055 -0.00051
Re5 0.00302 0.00168 -0.00236
Re6 -0.00020 0.00252 -0.00199
Re7 0.00052 0.00028 0.00117
Re8 -0.00068 -0.00113 0.00039
Re9 0.00141 0.00327 -0.00162
Re10 0.00364 0.00380 0.00143
Re11 -0.00495 0.00659 -0.00261
Re12 0.00935 -0.00301 -0.00003
Re13 -0.00186 0.00307 -0.00091
Re14 0.00838 -0.01033 -0.00324
Re15 0.01353 -0.00567 0.00057
Re16 0.00215 -0.00138 0.00035
Re17 0.00169 -0.00226 0.00137
Re18 -0.00118 0.00124 -0.00212
Re19 0.00216 -0.00136 -0.00204
Re20 -0.00265 0.00035 -0.00013
Re21 -0.00163 0.00252 0.00093
Re22 -0.00091 0.00125 -0.00004
Re23 -0.00459 0.00274 -0.00018
Re24 0.01477 -0.00236 0.00098
Re25 0.05536 0.00610 -0.02135
Re26 0.01614 0.00197 0.00019
Re27 -0.25138 -0.02971 0.00498
Re28 0.00061 -0.00275 -0.00456
Re29 0.00252 -0.00002 -0.00152
Re30 0.00509 0.00349 0.00773
Re31 0.00249 -0.00119 0.00308
Re32 -0.00151 0.00066 0.00068
Re33 0.00280 0.00628 0.00698
Re34 -0.01348 0.00700 0.00144
Re35 0.01483 -0.01152 0.02421
Re36 0.00658 0.00262 0.01012
Re37 -0.00152 -0.01194 0.01399
Re38 0.01649 -0.00550 0.00314
Re39 0.01381 -0.00530 0.00201
Re40 -0.00045 -0.00257 0.00391
Re41 0.00174 -0.00169 0.00227
Re42 0.00008 -0.00178 0.00146
Re43 0.00255 -0.00101 0.00005
Re44 -0.00207 0.00062 -0.00003
Re45 -0.00022 -0.00095 -0.00082
Re46 -0.00648 0.00746 -0.00445
Re47 0.02096 0.00140 -0.02817
Re48 0.00999 -0.01605 -0.00015
Co1 0.00102 -0.00017 -0.00010
Co2 0.00144 -0.00378 -0.00207
Co3 0.00107 -0.00038 0.00008
Co4 0.00001 -0.00289 -0.00144
Co5 0.00114 -0.00391 -0.00455
Co6 0.00352 0.00280 -0.00664
Co7 0.02340 0.00331 0.00707
Co8 0.00192 0.00130 0.00158
Au1 -0.00094 0.00034 0.00053
Au2 -0.00019 0.00009 0.00044
Au3 0.00123 0.00051 0.00087
Au4 0.00069 0.00029 0.00074
Au5 0.00036 -0.00027 0.00074
Au6 0.00279 0.00656 -0.01407
Au7 0.00012 -0.00014 -0.00035
Au8 0.00078 0.00124 -0.00004

Re27 moved by -0.01500 0.00000 0.00000; energy -668469.838643
Re1 0.00456 -0.00413 -0.00106
Re2 -0.01723 -0.02884 -0.00125
Re3 -0.01199 -0.01209 0.00081
Re4 -0.00190 0.00119 -0.00092
Re5 -0.00418 -0.00135 0.00334
Re6 0.00016 -0.00226 0.00132
Re7 0.00003 0.00090 -0.00101
Re8 0.00054 0.00065 0.00088
Re9 -0.00219 -0.00284 0.00200
Re10 -0.00287 -0.00465 -0.00070
Re11 0.00392 -0.00578 0.00175
Re12 -0.00734 0.00158 0.00049
Re13 0.00146 -0.00263 0.00017
Re14 -0.00863 0.01071 0.00193
Re15 -0.01293 0.00576 0.00033
Re16 -0.00047 0.00040 -0.00014
Re17 -0.00113 0.00258 -0.00123
Re18 0.00019 -0.00186 0.00202
Re19 -0.00127 -0.00008 0.00154
Re20 0.00124 0.00045 -0.00008
Re21 0.00007 -0.00104 -0.00062
Re22 0.00245 -0.00242 -0.00015
Re23 0.00305 -0.00194 -0.00003
Re24 -0.01376 0.00183 -0.00160
Re25 -0.04988 -0.00730 0.01895
Re26 -0.01496 -0.00303 -0.00089
Re27 0.24806 0.02934 -0.00507
Re28 0.00007 0.00283 0.00463
Re29 -0.00132 -0.00048 0.00134
Re30 -0.00507 -0.00407 -0.00718
Re31 -0.00155 -0.00057 -0.00267
Re32 0.00145 -0.00013 -0.00087
Re33 -0.00174 -0.00686 -0.00790
Re34 0.01246 -0.00608 -0.00102
Re35 -0.01270 0.00871 -0.02252
Re36 -0.00637 -0.00084 -0.01029
Re37 0.00310 0.01297 -0.01359
Re38 -0.01664 0.00588 -0.00319
Re39 -0.01450 0.00589 -0.00142
Re40 -0.00156 0.00315 -0.00560
Re41 -0.00383 0.00197 -0.00100
Re42 0.00068 0.00083 -0.00197
Re43 -0.00252 0.00138 0.00002
Re44 0.00284 -0.00180 -0.00011
Re45 0.00165 0.00011 0.00022
Re46 0.00471 -0.00602 0.00542
Re47 -0.02206 -0.00201 0.02930
Re48 -0.01062 0.01612 0.00123
Co1 -0.00129 0.00007 -0.00014
Co2 -0.00135 0.00435 0.00185
Co3 -0.00131 0.00026 0.00021
Co4 0.00021 0.00353 0.00078
Co5 -0.00171 0.00366 0.00473
Co6 -0.00345 -0.00294 0.00625
Co7 -0.02553 -0.00441 -0.00725
Co8 -0.00104 -0.00082 -0.00086
Au1 -0.00043 -0.00001 -0.00017
Au2 -0.00015 0.00045 -0.00128
Au3 -0.00170 -0.00101 -0.00098
Au4 -0.00119 -0.00021 -0.00074
Au5 -0.00004 -0.00016 -0.00017
Au6 -0.00251 -0.00671 0.01403
Au7 0.00051 0.00056 0.00004
Au8 -0.00052 -0.00075 0.00009

Re27 moved by -0.00662 0.01346 0.00000; energy -668469.838665
Re1 0.00369 -0.00112 -0.00142
Re2 0.01680 0.03066 0.00021
Re3 0.00617 0.01663 -0.00052
Re4 -0.00237 0.00154 -0.00039
Re5 -0.00356 0.00009 0.00198
Re6 0.00206 0.00084 -0.00302
Re7 -0.00135 0.00249 -0.00204
Re8 0.00041 -0.00131 0.00062
Re9 0.00148 0.00346 -0.00072
Re10 0.00167 -0.00201 -0.00034
Re11 0.00394 -0.00105 -0.00061
Re12 -0.00532 0.00606 0.00027
Re13 0.00622 -0.00256 0.00058
Re14 -0.01440 0.01312 0.00411
Re15 -0.01097 0.00980 0.00211
Re16 -0.00052 0.00019 -0.00009
Re17 -0.00025 0.00408 -0.00282
Re18 -0.00137 -0.00077 0.00158
Re19 -0.00012 -0.00112 0.00056
Re20 0.00139 -0.00104 -0.00032
Re21 -0.00062 0.00006 -0.00018
Re22 0.00252 0.00076 0.00176
Re23 0.00631 0.00126 -0.00110
Re24 -0.01912 0.00182 -0.00032
Re25 -0.00679 -0.00691 0.01096
Re26 -0.00377 0.01505 -0.00141
Re27 0.08297 -0.23445 0.00325
Re28 -0.00247 -0.00129 0.00476
Re29 -0.00306 0.00227 0.00157
Re30 0.00075 0.00348 0.00685
Re31 -0.00108 0.00091 0.00011
Re32 0.00006 -0.00136 0.00091
Re33 0.00547 0.00440 0.00676
Re34 0.00894 -0.00276 -0.00377
Re35 -0.00153 0.01231 -0.02558
Re36 -0.00147 0.00704 0.01133
Re37 -0.01404 0.05491 -0.02551
Re38 -0.01389 0.00299 -0.00340
Re39 -0.01288 0.00911 0.00040
Re40 -0.00372 -0.00001 -0.00514
Re41 -0.00190 0.00225 -0.00061
Re42 0.00247 -0.00036 -0.00237
Re43 -0.00069 0.00102 0.00215
Re44 0.00128 -0.00266 -0.00026
Re45 0.00275 -0.00058 0.00069
Re46 0.00988 -0.00878 0.00240
Re47 -0.02181 0.00958 0.02712
Re48 -0.00842 0.01145 0.00182
Co1 0.00031 0.00029 0.00102
Co2 0.00043 0.00189 0.00154
Co3 -0.00058 0.00040 0.00009
Co4 0.00086 0.00228 0.00012
Co5 -0.00726 0.02481 0.00822
Co6 0.00111 0.00352 -0.00598
Co7 -0.00307 -0.00041 -0.00276
Co8 -0.00424 -0.00054 -0.00157
Au1 -0.00018 0.00034 0.00058
Au2 -0.00009 0.00095 -0.00043
Au3 0.00007 0.00107 0.00102
Au4 -0.00071 0.00103 0.00000
Au5 0.00013 -0.00030 -0.00011
Au6 0.00467 0.00538 -0.01435
Au7 0.00047 0.00037 -0.00014
Au8 -0.00163 -0.00062 -0.00018

Re27 moved by 0.00662 -0.01346 0.00000; energy -668469.838698
Re1 -0.00382 0.00091 0.00163
Re2 -0.01703 -0.02772 0.00003
Re3 -0.00524 -0.01694 0.00106
Re4 0.00053 -0.00093 -0.00104
Re5 0.00226 0.00016 -0.00089
Re6 -0.00211 -0.00058 0.00241
Re7 0.00199 -0.00129 0.00228
Re8 -0.00057 0.00082 0.00068
Re9 -0.00231 -0.00300 0.00108
Re10 -0.00134 0.00107 0.00079
Re11 -0.00511 0.00181 -0.00029
Re12 0.00728 -0.00745 0.00022
Re13 -0.00649 0.00308 -0.00131
Re14 0.01396 -0.01263 -0.00513
Re15 0.01155 -0.00985 -0.00129
Re16 0.00227 -0.00117 0.00032
Re17 0.00086 -0.00361 0.00281
Re18 0.00048 0.00010 -0.00172
Re19 0.00103 -0.00044 -0.00109
Re20 -0.00281 0.00183 0.00012
Re21 -0.00102 0.00140 0.00051
Re22 -0.00108 -0.00153 -0.00185
Re23 -0.00781 -0.00033 0.00097
Re24 0.02025 -0.00240 -0.00033
Re25 0.00931 0.00559 -0.01197
Re26 0.00508 -0.01621 0.00072
Re27 -0.08423 0.23309 -0.00345
Re28 0.00327 0.00151 -0.00464
Re29 0.00429 -0.00289 -0.00178
Re30 -0.00067 -0.00409 -0.00635
Re31 0.00207 -0.00271 0.00025
Re32 -0.00018 0.00194 -0.00108
Re33 -0.00448 -0.00493 -0.00764
Re34 -0.00981 0.00364 0.00420
Re35 0.00385 -0.01492 0.02716
Re36 0.00160 -0.00517 -0.01144
Re37 0.01427 -0.05101 0.02464
Re38 0.01354 -0.00250 0.00307
Re39 0.01235 -0.00844 0.00027
Re40 0.00163 0.00037 0.00334
Re41 -0.00008 -0.00194 0.00191
Re42 -0.00163 -0.00068 0.00195
Re43 0.00076 -0.00068 -0.00201
Re44 -0.00052 0.00150 0.00009
Re45 -0.00136 -0.00016 -0.00133
Re46 -0.01154 0.01012 -0.00146
Re47 0.02058 -0.01047 -0.02581
Re48 0.00791 -0.01145 -0.00074
Co1 -0.00061 -0.00045 -0.00124
Co2 -0.00037 -0.00122 -0.00168
Co3 0.00039 -0.00048 0.00024
Co4 -0.00069 -0.00159 -0.00079
Co5 0.00722 -0.02659 -0.00857
Co6 -0.00093 -0.00378 0.00563
Co7 0.00255 -0.00053 0.00310
Co8 0.00497 0.00099 0.00222
Au1 -0.00124 0.00001 -0.00022
Au2 -0.00025 -0.00044 -0.00045
Au3 -0.00053 -0.00156 -0.00111
Au4 0.00022 -0.00080 -0.00007
Au5 0.00016 -0.00012 0.00070
Au6 -0.00459 -0.00546 0.01433
Au7 0.00014 0.00007 -0.00019
Au8 0.00181 0.00110 0.00022

Re27 moved by -0.00395 -0.00634 0.01301; energy -668469.838322
Re1 -0.00094 -0.00282 0.00047
Re2 -0.01587 -0.03041 -0.00381
Re3 -0.00940 -0.01297 0.00418
Re4 -0.00088 0.00031 -0.00104
Re5 -0.00304 -0.00036 0.00262
Re6 -0.00073 -0.00074 0.00216
Re7 0.00216 -0.00146 0.00221
Re8 0.00047 0.00139 0.00619
Re9 -0.00287 -0.00458 0.00834
Re10 0.00028 -0.00052 0.00268
Re11 -0.00047 -0.00075 0.00063
Re12 -0.00135 -0.00669 0.00130
Re13 -0.00187 -0.00118 -0.00045
Re14 0.00469 -0.00251 -0.00402
Re15 0.00060 -0.00126 0.00071
Re16 0.00120 -0.00063 0.00003
Re17 0.00045 -0.00144 0.00211
Re18 0.00006 -0.00101 -0.00014
Re19 -0.00242 0.00014 0.00222
Re20 -0.00067 0.00146 -0.00027
Re21 -0.00124 0.00081 0.00085
Re22 -0.00086 -0.00075 0.00269
Re23 -0.00123 0.00047 0.00088
Re24 0.00852 -0.00203 -0.00264
Re25 -0.03546 -0.00324 0.01353
Re26 -0.00266 -0.00603 -0.00020
Re27 0.08186 0.12990 -0.25891
Re28 -0.00178 0.00467 0.00060
Re29 0.00054 0.00082 0.00150
Re30 0.00634 0.01183 0.01881
Re31 0.00047 -0.00092 0.00041
Re32 0.00003 -0.00052 0.00442
Re33 0.00189 0.00319 0.01528
Re34 0.00220 -0.00621 0.00138
Re35 0.01456 -0.01587 0.02412
Re36 0.00886 0.01099 0.01725
Re37 0.01217 -0.03623 0.01608
Re38 -0.00401 0.00257 -0.00170
Re39 -0.00045 0.00057 0.00102
Re40 0.00485 -0.00048 -0.00011
Re41 -0.00001 0.00014 0.00137
Re42 -0.00073 -0.00004 0.00012
Re43 0.00015 0.00055 0.00117
Re44 0.00020 0.00090 -0.00095
Re45 0.00099 -0.00019 0.00047
Re46 -0.00922 0.00108 0.00120
Re47 -0.02442 0.00653 0.02363
Re48 -0.00458 0.00620 -0.00154
Co1 -0.00104 -0.00068 -0.00023
Co2 -0.00079 0.00160 0.00045
Co3 -0.00017 0.00002 -0.00015
Co4 0.00076 -0.00032 -0.00122
Co5 -0.00214 -0.00575 0.00767
Co6 -0.00741 -0.01240 0.03082
Co7 -0.00336 -0.00399 0.00721
Co8 0.00219 0.00041 0.00094
Au1 -0.00088 -0.00052 -0.00052
Au2 0.00016 0.00039 -0.00072
Au3 0.00008 0.00059 -0.00051
Au4 -0.00020 -0.00051 -0.00014
Au5 0.00014 -0.00050 0.00041
Au6 -0.01354 -0.02155 0.04951
Au7 -0.00016 0.00028 0.00000
Au8 0.00000 0.00025 -0.00038

Re27 moved by 0.00395 0.00634 -0.01301; energy -668469.838242
Re1 0.00073 0.00277 -0.00018
Re2 0.01528 0.03337 0.00397
Re3 0.01023 0.01256 -0.00348
Re4 -0.00093 0.00034 -0.00031
Re5 0.00195 0.00061 -0.00163
Re6 0.00069 0.00099 -0.00286
Re7 -0.00147 0.00260 -0.00195
Re8 -0.00063 -0.00187 -0.00471
Re9 0.00217 0.00514 -0.00808
Re10 0.00001 -0.00046 -0.00225
Re11 -0.00064 0.00167 -0.00158
Re12 0.00323 0.00499 -0.00064
Re13 0.00168 0.00160 -0.00023
Re14 -0.00517 0.00297 0.00274
Re15 -0.00028 0.00143 0.00020
Re16 0.00053 -0.00026 0.00024
Re17 0.00004 0.00188 -0.00208
Re18 -0.00109 0.00044 0.00003
Re19 0.00324 -0.00155 -0.00268
Re20 -0.00077 -0.00067 0.00007
Re21 -0.00032 0.00063 -0.00057
Re22 0.00233 -0.00044 -0.00295
Re23 -0.00025 0.00047 -0.00108
Re24 -0.00738 0.00139 0.00201
Re25 0.03791 0.00219 -0.01430
Re26 0.00411 0.00517 -0.00037
Re27 -0.08338 -0.12903 0.25500
Re28 0.00265 -0.00465 -0.00039
Re29 0.00062 -0.00139 -0.00173
Re30 -0.00654 -0.01293 -0.01875
Re31 0.00050 -0.00092 0.00001
Re32 -0.00006 0.00119 -0.00500
Re33 -0.00085 -0.00366 -0.01629
Re34 -0.00309 0.00703 -0.00105
Re35 -0.01314 0.01390 -0.02309
Re36 -0.00851 -0.00898 -0.01646
Re37 -0.01040 0.03735 -0.01544
Re38 0.00377 -0.00222 0.00138
Re39 0.00023 -0.00013 -0.00043
Re40 -0.00709 0.00106 -0.00151
Re41 -0.00203 0.00008 -0.00007
Re42 0.00161 -0.00097 -0.00057
Re43 -0.00017 -0.00022 -0.00107
Re44 0.00058 -0.00208 0.00083
Re45 0.00040 -0.00061 -0.00115
Re46 0.00737 0.00041 -0.00035
Re47 0.02418 -0.00784 -0.02305
Re48 0.00404 -0.00609 0.00268
Co1 0.00086 0.00054 0.00005
Co2 0.00093 -0.00102 -0.00066
Co3 -0.00006 -0.00010 0.00049
Co4 -0.00049 0.00096 0.00061
Co5 0.00123 0.00558 -0.00735
Co6 0.00810 0.01316 -0.03306
Co7 0.00311 0.00282 -0.00672
Co8 -0.00144 0.00007 -0.00027
Au1 -0.00046 0.00093 0.00091
Au2 -0.00048 0.00012 -0.00009
Au3 -0.00053 -0.00106 0.00039
Au4 -0.00031 0.00074 0.00012
Au5 0.00014 0.00008 0.00015
Au6 0.01251 0.01951 -0.04553
Au7 0.00079 0.00012 -0.00033
Au8 0.00023 0.00027 0.00046

Re28 moved by 0.01500 0.00000 0.00000; energy -668469.838756
Re1 -0.00085 0.00209 -0.00127
Re2 0.00048 0.00159 -0.00121
Re3 0.00210 -0.00114 0.00018
Re4 0.01133 0.01179 -0.00061
Re5 0.01656 0.00326 -0.00194
Re6 -0.00626 0.00468 0.00075
Re7 0.00935 -0.00230 -0.00018
Re8 -0.00312 0.00626 -0.00032
Re9 -0.01261 0.00466 0.00229
Re10 0.00217 0.00563 0.00660
Re11 -0.00136 0.00035 -0.00066
Re12 0.00157 -0.00103 0.00114
Re13 -0.00068 -0.00055 0.00122
Re14 0.00097 -0.00254 0.00043
Re15 0.00016 -0.00325 0.00456
Re16 0.01515 -0.00537 0.00065
Re17 0.00892 -0.01068 -0.00216
Re18 0.00132 -0.01426 0.01357
Re19 0.01044 -0.01607 -0.00009
Re20 0.01356 0.00188 -0.02722
Re21 -0.00255 0.00227 -0.00025
Re22 0.00014 0.00095 0.00157
Re23 -0.00279 0.00137 -0.00054
Re24 0.00269 -0.00100 -0.00017
Re25 0.00463 0.00090 0.00706
Re26 0.00442 0.00101 -0.00276
Re27 -0.00045 -0.00250 -0.00363
Re28 -0.24551 -0.02162 -0.00373
Re29 0.01891 0.02487 -0.00172
Re30 0.04940 0.01201 -0.02417
Re31 0.00789 0.00101 0.01594
Re32 0.01931 -0.01371 0.02952
Re33 0.00063 0.00284 0.00014
Re34 0.00116 0.00296 -0.00163
Re35 -0.00125 -0.00048 0.00124
Re36 0.00109 0.00024 0.00213
Re37 -0.00015 0.00185 -0.00224
Re38 0.00402 -0.00140 0.00196
Re39 0.00176 -0.00026 0.00064
Re40 0.01293 -0.00707 -0.00067
Re41 0.01579 -0.00737 0.00525
Re42 -0.00169 0.00263 -0.00184
Re43 0.01254 -0.00252 0.00028
Re44 -0.00247 0.00275 -0.00012
Re45 -0.00651 0.00670 -0.00376
Re46 -0.00112 0.00006 0.00003
Re47 -0.00149 -0.00086 -0.00022
Re48 0.00228 -0.00043 -0.00197
Co1 -0.00010 -0.00026 0.00002
Co2 0.02543 0.00469 0.00821
Co3 0.00131 0.00145 0.00069
Co4 0.00056 0.00021 -0.00053
Co5 0.00252 0.00260 -0.00561
Co6 0.00107 -0.00191 -0.00377
Co7 0.00084 -0.00498 -0.00174
Co8 0.00029 0.00077 0.00125
Au1 0.00039 0.00030 0.00071
Au2 0.00078 0.00102 0.00069
Au3 -0.00030 0.00006 -0.00001
Au4 0.00032 0.00055 0.00145
Au5 0.00270 0.00635 -0.01305
Au6 0.00024 0.00009 -0.00003
Au7 0.00048 -0.00206 -0.00033
Au8 0.00068 0.00088 0.00001

Re28 moved by -0.01500 0.00000 0.00000; energy -668469.838596
Re1 0.00065 -0.00230 0.00161
Re2 -0.00185 0.00021 0.00129
Re3 -0.00111 0.00090 0.00037
Re4 -0.01312 -0.01113 -0.00073
Re5 -0.01712 -0.00223 0.00316
Re6 0.00608 -0.00449 -0.00130
Re7 -0.00870 0.00360 0.00027
Re8 0.00296 -0.00676 0.00161
Re9 0.01186 -0.00411 -0.00197
Re10 -0.00187 -0.00651 -0.00616
Re11 0.00025 0.00051 -0.00025
Re12 0.00058 -0.00032 -0.00065
Re13 0.00060 0.00094 -0.00180
Re14 -0.00134 0.00299 -0.00173
Re15 0.00009 0.00330 -0.00366
Re16 -0.01315 0.00432 -0.00035
Re17 -0.00843 0.01102 0.00230
Re18 -0.00153 0.01252 -0.01335
Re19 -0.00948 0.01450 -0.00053
Re20 -0.01338 -0.00210 0.02571
Re21 0.00101 -0.00085 0.00065
Re22 0.00138 -0.00211 -0.00175
Re23 0.00128 -0.00051 0.00040
Re24 -0.00179 0.00040 -0.00049
Re25 -0.00324 -0.00173 -0.00751
Re26 -0.00281 -0.00138 0.00230
Re27 -0.00099 0.00364 0.00431
Re28 0.24847 0.02265 0.00492
Re29 -0.01823 -0.02682 0.00135
Re30 -0.05354 -0.01219 0.02659
Re31 -0.00707 -0.00287 -0.01573
Re32 -0.02102 0.01553 -0.03131
Re33 0.00000 -0.00349 -0.00122
Re34 -0.00215 -0.00190 0.00195
Re35 0.00195 -0.00110 -0.00098
Re36 -0.00098 0.00143 -0.00249
Re37 0.00249 -0.00183 0.00299
Re38 -0.00423 0.00187 -0.00231
Re39 -0.00209 0.00071 -0.00004
Re40 -0.01524 0.00765 -0.00111
Re41 -0.01791 0.00775 -0.00426
Re42 0.00273 -0.00363 0.00149
Re43 -0.01261 0.00286 -0.00018
Re44 0.00331 -0.00390 0.00002
Re45 0.00809 -0.00760 0.00304
Re46 -0.00049 0.00134 0.00085
Re47 0.00197 -0.00099 0.00002
Re48 -0.00278 0.00042 0.00296
Co1 -0.00012 0.00017 -0.00018
Co2 -0.02355 -0.00399 -0.00798
Co3 -0.00159 -0.00151 -0.00037
Co4 -0.00033 0.00041 -0.00008
Co5 -0.00326 -0.00273 0.00570
Co6 -0.00119 0.00197 0.00331
Co7 -0.00098 0.00399 0.00212
Co8 0.00044 -0.00024 -0.00059
Au1 -0.00183 0.00003 -0.00026
Au2 -0.00117 -0.00052 -0.00160
Au3 -0.00020 -0.00060 -0.00018
Au4 -0.00086 -0.00039 -0.00152
Au5 -0.00250 -0.00675 0.01340
Au6 -0.00010 -0.00022 -0.00021
Au7 0.00016 0.00254 0.00005
Au8 -0.00040 -0.00036 0.00007

Re28 moved by -0.00662 0.01346 0.00000; energy -668469.838573
Re1 0.00200 0.00032 -0.00051
Re2 -0.00310 0.00377 0.00234
Re3 -0.00152 0.00008 -0.00018
Re4 0.00359 0.01599 0.00011
Re5 -0.00589 0.01545 -0.00031
Re6 0.00404 0.00102 -0.00084
Re7 -0.00635 0.00691 -0.00048
Re8 0.00352 -0.00210 0.00003
Re9 0.00879 -0.00189 -0.00528
Re10 0.00469 0.00352 0.00626
Re11 -0.00065 0.00051 -0.00084
Re12 -0.00039 0.00053 -0.00151
Re13 0.00213 0.00011 -0.00205
Re14 -0.00075 0.00398 -0.00353
Re15 -0.00337 -0.00100 -0.00382
Re16 -0.01101 0.00881 0.00159
Re17 -0.01318 0.01318 0.00264
Re18 -0.02277 0.05489 -0.02449
Re19 -0.00753 0.01026 0.00124
Re20 -0.01476 0.00855 0.02282
Re21 0.00244 0.00518 0.00124
Re22 0.00023 -0.00155 -0.00093
Re23 -0.00020 -0.00107 -0.00042
Re24 -0.00035 0.00162 0.00290
Re25 0.00064 0.00474 0.00715
Re26 -0.00186 0.00017 0.00044
Re27 -0.00342 -0.00078 0.00483
Re28 0.08951 -0.24223 0.00456
Re29 0.01974 0.02700 0.00092
Re30 -0.01100 -0.00786 0.01563
Re31 -0.00088 0.00716 0.01395
Re32 -0.00858 0.01860 -0.03193
Re33 0.00272 -0.00173 -0.00040
Re34 0.00152 0.00298 -0.00138
Re35 0.00154 -0.00143 0.00072
Re36 -0.00217 0.00271 0.00000
Re37 0.00086 -0.00006 0.00204
Re38 -0.00072 0.00175 -0.00100
Re39 -0.00179 0.00022 -0.00006
Re40 -0.01372 0.01101 0.00116
Re41 -0.01331 0.00371 -0.00201
Re42 0.00697 -0.00280 0.00104
Re43 -0.01887 0.00326 0.00033
Re44 0.00839 -0.00242 -0.00185
Re45 0.01215 -0.00927 0.00048
Re46 0.00059 0.00102 0.00123
Re47 0.00205 -0.00245 -0.00013
Re48 -0.00096 0.00041 0.00196
Co1 -0.00015 -0.00017 0.00017
Co2 -0.00275 0.00023 -0.00476
Co3 -0.00248 -0.00173 -0.00117
Co4 -0.00024 0.00039 0.00040
Co5 0.00082 0.00430 -0.00457
Co6 -0.00680 0.02422 0.00917
Co7 0.00062 0.00111 0.00113
Co8 -0.00008 0.00105 0.00037
Au1 -0.00101 0.00090 0.00106
Au2 -0.00019 0.00193 0.00046
Au3 -0.00001 0.00037 -0.00011
Au4 -0.00273 0.00012 -0.00168
Au5 0.00509 0.00537 -0.01425
Au6 0.00005 -0.00027 -0.00028
Au7 0.00071 0.00142 -0.00018
Au8 0.00011 -0.00002 0.00060

Re28 moved by 0.00662 -0.01346 0.00000; energy -668469.838613
Re1 -0.00224 -0.00055 0.00090
Re2 0.00171 -0.00181 -0.00220
Re3 0.00248 -0.00028 0.00074
Re4 -0.00545 -0.01543 -0.00152
Re5 0.00512 -0.01431 0.00147
Re6 -0.00417 -0.00065 0.00036
Re7 0.00706 -0.00566 0.00061
Re8 -0.00358 0.00169 0.00130
Re9 -0.00967 0.00250 0.00554
Re10 -0.00434 -0.00442 -0.00579
Re11 -0.00047 0.00035 -0.00006
Re12 0.00244 -0.00190 0.00196
Re13 -0.00233 0.00035 0.00144
Re14 0.00044 -0.00366 0.00231
Re15 0.00372 0.00120 0.00482
Re16 0.01291 -0.01002 -0.00138
Re17 0.01387 -0.01292 -0.00272
Re18 0.02388 -0.05980 0.02622
Re19 0.00839 -0.01176 -0.00188
Re20 0.01501 -0.00853 -0.02449
Re21 -0.00388 -0.00420 -0.00110
Re22 0.00136 0.00040 0.00070
Re23 -0.00132 0.00191 0.00026
Re24 0.00121 -0.00219 -0.00363
Re25 0.00068 -0.00550 -0.00760
Re26 0.00362 -0.00043 -0.00107
Re27 0.00183 0.00178 -0.00423
Re28 -0.08852 0.24518 -0.00363
Re29 -0.01973 -0.02868 -0.00130
Re30 0.00998 0.00776 -0.01445
Re31 0.00185 -0.00910 -0.01370
Re32 0.00660 -0.01701 0.03039
Re33 -0.00170 0.00118 -0.00058
Re34 -0.00247 -0.00193 0.00169
Re35 -0.00079 -0.00016 -0.00045
Re36 0.00222 -0.00101 -0.00029
Re37 0.00137 0.00014 -0.00122
Re38 0.00038 -0.00129 0.00062
Re39 0.00141 0.00026 0.00066
Re40 0.01144 -0.01031 -0.00289
Re41 0.01138 -0.00345 0.00325
Re42 -0.00604 0.00172 -0.00142
Re43 0.01874 -0.00291 -0.00026
Re44 -0.00756 0.00117 0.00175
Re45 -0.01065 0.00852 -0.00118
Re46 -0.00220 0.00030 -0.00031
Re47 -0.00155 0.00059 -0.00009
Re48 0.00044 -0.00035 -0.00086
Co1 -0.00005 0.00006 -0.00034
Co2 0.00309 0.00026 0.00450
Co3 0.00225 0.00167 0.00151
Co4 0.00052 0.00020 -0.00100
Co5 -0.00167 -0.00440 0.00463
Co6 0.00613 -0.02268 -0.00907
Co7 -0.00070 -0.00225 -0.00083
Co8 0.00079 -0.00057 0.00030
Au1 -0.00030 -0.00049 -0.00067
Au2 -0.00020 -0.00143 -0.00136
Au3 -0.00050 -0.00087 -0.00004
Au4 0.00229 0.00003 0.00174
Au5 -0.00472 -0.00589 0.01461
Au6 0.00010 0.00012 0.00003
Au7 -0.00005 -0.00103 -0.00011
Au8 0.00012 0.00053 -0.00056

Re28 moved by -0.00395 -0.00634 0.01301; energy -668469.838311
Re1 -0.00091 -0.00216 0.00271
Re2 -0.00116 0.00202 0.00112
Re3 0.00048 -0.00004 0.00037
Re4 -0.00803 -0.01444 0.00184
Re5 -0.00455 -0.00565 0.00150
Re6 -0.00088 -0.00218 0.00006
Re7 -0.00283 -0.00186 0.00155
Re8 0.00021 -0.00090 0.00167
Re9 0.00255 -0.00651 0.00082
Re10 0.00283 0.00400 0.01540
Re11 0.00072 0.00225 0.00282
Re12 0.00271 -0.00276 0.00280
Re13 -0.00127 0.00026 -0.00045
Re14 -0.00016 -0.00173 0.00188
Re15 0.00560 0.00011 0.00081
Re16 -0.00030 -0.00096 -0.00050
Re17 0.00480 -0.00307 -0.00178
Re18 0.01639 -0.03840 0.01665
Re19 -0.00432 0.00579 -0.00261
Re20 -0.01969 0.00627 0.01978
Re21 -0.00156 0.00111 0.00293
Re22 0.00133 0.00002 0.00032
Re23 -0.00030 0.00187 0.00024
Re24 0.00082 -0.00121 0.00019
Re25 0.00829 0.00961 0.02006
Re26 -0.00073 -0.00043 0.00223
Re27 -0.00373 0.00524 0.00052
Re28 0.07111 0.12750 -0.25644
Re29 -0.02066 -0.02534 -0.00384
Re30 -0.03639 -0.00621 0.01485
Re31 0.00799 0.01024 0.02264
Re32 0.01734 -0.01619 0.02389
Re33 0.00203 -0.00145 0.00216
Re34 -0.00325 -0.00455 0.00918
Re35 -0.00062 -0.00147 0.00365
Re36 -0.00023 0.00119 0.00142
Re37 0.00182 -0.00135 0.00125
Re38 0.00107 0.00083 0.00102
Re39 -0.00031 0.00051 0.00009
Re40 0.00017 -0.00049 -0.00057
Re41 -0.00583 0.00378 -0.00263
Re42 -0.00185 -0.00262 0.00011
Re43 0.00743 -0.00211 -0.00256
Re44 -0.00126 -0.00062 0.00093
Re45 -0.00568 -0.00139 0.00097
Re46 -0.00044 0.00017 0.00150
Re47 0.00183 -0.00062 -0.00086
Re48 -0.00294 0.00065 0.00270
Co1 -0.00069 -0.00066 -0.00021
Co2 -0.00402 -0.00384 0.00715
Co3 -0.00139 0.00010 -0.00044
Co4 -0.00008 0.00051 -0.00091
Co5 -0.00846 -0.01204 0.03213
Co6 -0.00216 -0.00302 0.00630
Co7 -0.00110 0.00100 0.00098
Co8 0.00016 -0.00082 -0.00022
Au1 -0.00123 -0.00011 -0.00041
Au2 0.00065 0.00125 -0.00090
Au3 0.00010 0.00009 -0.00012
Au4 0.00093 -0.00016 0.00031
Au5 -0.01158 -0.01921 0.04477
Au6 0.00021 -0.00038 -0.00018
Au7 0.00072 -0.00022 -0.00066
Au8 0.00028 0.00080 -0.00001

Re28 moved by 0.00395 0.00634 -0.01301; energy -668469.838289
Re1 0.00069 0.00195 -0.00236
Re2 -0.00019 -0.00018 -0.00102
Re3 0.00046 -0.00022 0.00016
Re4 0.00628 0.01522 -0.00332
Re5 0.00381 0.00640 -0.00029
Re6 0.00082 0.00236 -0.00066
Re7 0.00370 0.00332 -0.00165
Re8 -0.00037 0.00039 -0.00033
Re9 -0.00361 0.00722 -0.00041
Re10 -0.00252 -0.00493 -0.01481
Re11 -0.00186 -0.00141 -0.00386
Re12 -0.00069 0.00146 -0.00245
Re13 0.00102 0.00020 -0.00015
Re14 -0.00014 0.00200 -0.00303
Re15 -0.00505 -0.00006 0.00003
Re16 0.00193 0.00002 0.00067
Re17 -0.00410 0.00331 0.00186
Re18 -0.01682 0.03665 -0.01653
Re19 0.00536 -0.00741 0.00196
Re20 0.01890 -0.00594 -0.02072
Re21 0.00004 0.00043 -0.00251
Re22 0.00024 -0.00113 -0.00048
Re23 -0.00125 -0.00101 -0.00038
Re24 0.00008 0.00060 -0.00090
Re25 -0.00655 -0.00987 -0.02015
Re26 0.00237 0.00017 -0.00270
Re27 0.00201 -0.00402 -0.00003
Re28 -0.07023 -0.12728 0.26119
Re29 0.02113 0.02366 0.00358
Re30 0.03539 0.00593 -0.01387
Re31 -0.00721 -0.01232 -0.02346
Re32 -0.01823 0.01717 -0.02487
Re33 -0.00096 0.00094 -0.00304
Re34 0.00224 0.00551 -0.00874
Re35 0.00127 -0.00024 -0.00299
Re36 0.00031 0.00057 -0.00175
Re37 0.00052 0.00134 -0.00045
Re38 -0.00138 -0.00031 -0.00140
Re39 -0.00005 -0.00009 0.00044
Re40 -0.00215 0.00086 -0.00114
Re41 0.00370 -0.00332 0.00384
Re42 0.00266 0.00158 -0.00054
Re43 -0.00759 0.00248 0.00260
Re44 0.00200 -0.00064 -0.00097
Re45 0.00733 0.00053 -0.00153
Re46 -0.00111 0.00117 -0.00059
Re47 -0.00131 -0.00124 0.00060
Re48 0.00254 -0.00066 -0.00175
Co1 0.00045 0.00049 0.00001
Co2 0.00422 0.00459 -0.00752
Co3 0.00117 -0.00021 0.00071
Co4 0.00032 0.00015 0.00031
Co5 0.00702 0.01101 -0.03018
Co6 0.00229 0.00301 -0.00692
Co7 0.00094 -0.00203 -0.00063
Co8 0.00060 0.00127 0.00083
Au1 -0.00021 0.00045 0.00080
Au2 -0.00105 -0.00077 0.00003
Au3 -0.00061 -0.00060 -0.00009
Au4 -0.00141 0.00031 -0.00032
Au5 0.01301 0.02064 -0.04847
Au6 -0.00005 0.00024 -0.00005
Au7 -0.00009 0.00065 0.00034
Au8 -0.00001 -0.00030 0.00004

Re29 moved by 0.01500 0.00000 0.00000; energy -668469.838181
Re1 0.00070 0.00122 -0.00055
Re2 0.00081 -0.00033 0.00007
Re3 0.00381 0.00051 -0.00356
Re4 0.00983 -0.00498 -0.00104
Re5 0.01161 0.01119 0.00231
Re6 -0.00128 0.00627 0.00039
Re7 0.00959 -0.00315 0.00035
Re8 -0.00656 0.00783 0.00737
Re9 -0.00378 0.00363 0.00034
Re10 -0.00041 -0.00050 0.00006
Re11 0.00119 0.00581 -0.00892
Re12 0.00308 -0.00136 -0.00034
Re13 -0.00100 0.00101 -0.00076
Re14 0.00091 -0.00350 0.00421
Re15 0.00415 0.00145 0.00366
Re16 0.01998 -0.00700 -0.00562
Re17 0.01390 -0.00666 -0.00020
Re18 0.07952 0.00725 0.03410
Re19 0.01308 -0.00389 -0.00245
Re20 0.00246 0.00406 0.00068
Re21 0.02830 -0.02081 -0.03844
Re22 -0.00067 -0.00089 0.00007
Re23 -0.00141 0.00009 0.00028
Re24 0.00118 -0.00082 -0.00181
Re25 -0.00032 0.00279 0.00174
Re26 0.00123 -0.00398 -0.00626
Re27 0.00118 -0.00261 -0.00071
Re28 0.01908 0.03199 -0.00327
Re29 -0.30992 -0.02838 0.02671
Re30 -0.00376 -0.00126 -0.01190
Re31 0.01056 0.00524 -0.01786
Re32 -0.00145 -0.00099 0.00174
Re33 0.00537 0.01056 0.01380
Re34 -0.00124 0.00131 -0.00055
Re35 0.00110 0.00144 0.00126
Re36 0.00247 -0.00055 0.00187
Re37 -0.00097 0.00226 0.00267
Re38 0.00149 -0.00157 -0.00006
Re39 0.00166 -0.00027 0.00004
Re40 0.00821 -0.01080 0.00268
Re41 0.01337 -0.00902 0.00118
Re42 -0.00519 0.00420 -0.00122
Re43 0.01046 -0.01609 -0.00022
Re44 -0.01269 0.00428 -0.00080
Re45 -0.00419 0.00700 -0.00003
Re46 -0.00307 0.00200 0.00168
Re47 0.00024 0.00063 -0.00091
Re48 0.00175 0.00033 -0.00282
Co1 -0.00044 -0.00050 0.00025
Co2 0.00079 -0.00027 0.00033
Co3 -0.00001 0.00070 -0.00031
Co4 0.00044 0.00021 -0.00122
Co5 0.00291 0.00181 0.00368
Co6 0.00058 -0.00108 -0.00136
Co7 0.00039 0.00098 -0.00016
Co8 0.00414 -0.00174 0.00402
Au1 0.05998 0.00087 -0.01893
Au2 0.00334 0.00761 0.01425
Au3 -0.00019 0.00026 0.00047
Au4 0.00154 -0.00243 0.00170
Au5 0.00145 0.00085 -0.00120
Au6 0.00003 -0.00005 -0.00007
Au7 0.00073 -0.00201 -0.00005
Au8 -0.00007 -0.00019 -0.00040

Re29 moved by -0.01500 0.00000 0.00000; energy -668469.838228
Re1 -0.00120 -0.00137 0.00077
Re2 -0.00218 0.00214 0.00006
Re3 -0.00302 -0.00076 0.00415
Re4 -0.01238 0.00525 -0.00033
Re5 -0.01290 -0.01102 -0.00115
Re6 0.00108 -0.00622 -0.00090
Re7 -0.00902 0.00432 -0.00017
Re8 0.00653 -0.00828 -0.00604
Re9 0.00298 -0.00320 -0.00008
Re10 0.00071 -0.00043 0.00049
Re11 -0.00231 -0.00502 0.00805
Re12 -0.00105 0.00005 0.00089
Re13 0.00063 -0.00054 0.00014
Re14 -0.00127 0.00394 -0.00548
Re15 -0.00372 -0.00126 -0.00266
Re16 -0.01825 0.00598 0.00559
Re17 -0.01306 0.00690 0.00033
Re18 -0.07480 -0.00772 -0.03202
Re19 -0.01228 0.00253 0.00186
Re20 -0.00332 -0.00321 -0.00102
Re21 -0.02802 0.02070 0.03669
Re22 0.00229 -0.00024 -0.00025
Re23 -0.00009 0.00075 -0.00053
Re24 -0.00040 0.00024 0.00114
Re25 0.00155 -0.00376 -0.00237
Re26 0.00061 0.00387 0.00565
Re27 -0.00266 0.00369 0.00129
Re28 -0.01807 -0.03023 0.00329
Re29 0.31021 0.02752 -0.02710
Re30 0.00346 0.00157 0.01295
Re31 -0.00976 -0.00699 0.01822
Re32 0.00138 0.00152 -0.00181
Re33 -0.00555 -0.01051 -0.01574
Re34 0.00018 -0.00041 0.00090
Re35 -0.00039 -0.00314 -0.00109
Re36 -0.00238 0.00227 -0.00226
Re37 0.00335 -0.00231 -0.00190
Re38 -0.00185 0.00206 -0.00029
Re39 -0.00200 0.00070 0.00053
Re40 -0.01039 0.01134 -0.00447
Re41 -0.01570 0.00955 0.00007
Re42 0.00622 -0.00534 0.00083
Re43 -0.01057 0.01676 0.00034
Re44 0.01361 -0.00559 0.00062
Re45 0.00570 -0.00782 -0.00066
Re46 0.00149 -0.00065 -0.00073
Re47 0.00029 -0.00250 0.00067
Re48 -0.00228 -0.00034 0.00384
Co1 0.00018 0.00028 -0.00042
Co2 -0.00069 0.00093 -0.00051
Co3 -0.00015 -0.00086 0.00063
Co4 -0.00014 0.00041 0.00063
Co5 -0.00374 -0.00190 -0.00361
Co6 -0.00043 0.00079 0.00090
Co7 -0.00049 -0.00205 0.00048
Co8 -0.00315 0.00191 -0.00336
Au1 -0.06608 -0.00059 0.02087
Au2 -0.00364 -0.00714 -0.01542
Au3 -0.00032 -0.00081 -0.00060
Au4 -0.00200 0.00251 -0.00162
Au5 -0.00110 -0.00125 0.00173
Au6 0.00014 -0.00008 -0.00018
Au7 -0.00009 0.00238 -0.00024
Au8 0.00030 0.00069 0.00043

Re29 moved by -0.00662 0.01346 0.00000; energy -668469.838666
Re1 0.00129 0.00376 -0.00230
Re2 -0.00213 0.00201 0.00001
Re3 -0.00002 -0.00018 0.00208
Re4 -0.00834 0.00970 -0.00015
Re5 0.00440 0.01640 -0.00053
Re6 0.00542 -0.00425 -0.00106
Re7 -0.00668 0.00638 0.00054
Re8 0.00859 -0.00902 -0.00218
Re9 0.00714 -0.00123 0.00238
Re10 -0.00014 -0.00075 0.00093
Re11 0.00419 0.00567 -0.00694
Re12 0.00038 0.00044 -0.00256
Re13 0.00241 -0.00017 0.00328
Re14 -0.00356 -0.00074 -0.00567
Re15 -0.00252 -0.00029 -0.00061
Re16 -0.01170 0.00215 0.00316
Re17 -0.01048 0.01037 -0.00109
Re18 -0.02136 -0.00546 -0.01781
Re19 -0.01751 0.00203 -0.00034
Re20 0.00154 0.00016 -0.00101
Re21 -0.01556 0.02324 0.03725
Re22 0.00253 -0.00176 0.00023
Re23 0.00102 0.00042 -0.00227
Re24 -0.00080 0.00102 0.00214
Re25 0.00314 -0.00020 0.00063
Re26 -0.00263 -0.00099 0.00444
Re27 -0.00138 0.00469 0.00332
Re28 0.01589 0.02615 0.00229
Re29 0.11157 -0.21088 -0.01650
Re30 -0.00986 0.03879 0.01898
Re31 -0.00155 0.00597 -0.01569
Re32 0.00162 0.00620 -0.00203
Re33 -0.00865 0.00526 -0.01721
Re34 0.00029 -0.00067 -0.00038
Re35 0.00246 0.00179 0.00146
Re36 -0.00044 0.00145 -0.00111
Re37 0.00125 -0.00132 -0.00140
Re38 -0.00174 0.00114 -0.00015
Re39 -0.00302 0.00319 -0.00157
Re40 -0.01452 0.01238 -0.00462
Re41 -0.00983 0.01049 -0.00072
Re42 0.00437 -0.00084 0.00027
Re43 -0.00802 0.01074 0.00001
Re44 0.00984 -0.00222 0.00402
Re45 0.00462 -0.00272 0.00010
Re46 0.00027 -0.00103 -0.00036
Re47 -0.00023 -0.00158 0.00069
Re48 -0.00215 0.00135 0.00052
Co1 -0.00033 0.00009 -0.00046
Co2 -0.00002 0.00102 -0.00088
Co3 -0.00131 -0.00111 0.00152
Co4 -0.00010 0.00058 0.00009
Co5 0.00117 0.00384 0.00651
Co6 -0.00016 0.00077 -0.00116
Co7 -0.00337 -0.00176 0.00161
Co8 -0.00933 0.02164 -0.00714
Au1 -0.02070 -0.00251 0.00757
Au2 0.00447 0.00565 0.01248
Au3 0.00041 -0.00018 -0.00062
Au4 -0.00056 0.00091 -0.00079
Au5 0.00020 0.00087 -0.00091
Au6 -0.00007 0.00007 -0.00025
Au7 -0.00004 0.00196 0.00010
Au8 0.00031 0.00114 -0.00017

Re29 moved by 0.00662 -0.01346 0.00000; energy -668469.838824
Re1 -0.00165 -0.00415 0.00275
Re2 0.00081 -0.00021 0.00014
Re3 0.00101 -0.00003 -0.00157
Re4 0.00598 -0.00975 -0.00116
Re5 -0.00562 -0.01619 0.00174
Re6 -0.00546 0.00447 0.00047
Re7 0.00719 -0.00519 -0.00043
Re8 -0.00861 0.00852 0.00350
Re9 -0.00791 0.00176 -0.00212
Re10 0.00043 -0.00016 -0.00039
Re11 -0.00534 -0.00480 0.00601
Re12 0.00172 -0.00180 0.00302
Re13 -0.00277 0.00063 -0.00393
Re14 0.00329 0.00128 0.00438
Re15 0.00280 0.00045 0.00151
Re16 0.01319 -0.00302 -0.00292
Re17 0.01120 -0.01026 0.00130
Re18 0.02191 0.00478 0.01810
Re19 0.01845 -0.00346 -0.00028
Re20 -0.00286 0.00060 0.00087
Re21 0.01621 -0.02310 -0.03864
Re22 -0.00095 0.00061 -0.00040
Re23 -0.00250 0.00053 0.00206
Re24 0.00169 -0.00160 -0.00290
Re25 -0.00187 -0.00080 -0.00125
Re26 0.00440 0.00070 -0.00500
Re27 -0.00011 -0.00345 -0.00260
Re28 -0.01412 -0.02489 -0.00226
Re29 -0.11163 0.20926 0.01721
Re30 0.00842 -0.03575 -0.01689
Re31 0.00242 -0.00763 0.01597
Re32 -0.00178 -0.00527 0.00177
Re33 0.00843 -0.00520 0.01505
Re34 -0.00134 0.00166 0.00076
Re35 -0.00180 -0.00346 -0.00126
Re36 0.00054 0.00016 0.00076
Re37 0.00127 0.00121 0.00222
Re38 0.00143 -0.00071 -0.00020
Re39 0.00272 -0.00286 0.00218
Re40 0.01223 -0.01181 0.00266
Re41 0.00758 -0.01005 0.00199
Re42 -0.00341 -0.00042 -0.00066
Re43 0.00797 -0.01019 0.00013
Re44 -0.00881 0.00084 -0.00422
Re45 -0.00321 0.00192 -0.00073
Re46 -0.00187 0.00238 0.00134
Re47 0.00070 -0.00028 -0.00095
Re48 0.00167 -0.00138 0.00057
Co1 0.00001 -0.00029 0.00029
Co2 0.00007 -0.00040 0.00064
Co3 0.00108 0.00092 -0.00120
Co4 0.00035 0.00007 -0.00071
Co5 -0.00191 -0.00400 -0.00644
Co6 0.00029 -0.00098 0.00074
Co7 0.00314 0.00066 -0.00119
Co8 0.01086 -0.02276 0.00824
Au1 0.01886 0.00260 -0.00698
Au2 -0.00489 -0.00502 -0.01354
Au3 -0.00088 -0.00036 0.00046
Au4 0.00000 -0.00072 0.00071
Au5 0.00013 -0.00130 0.00146
Au6 0.00023 -0.00018 0.00001
Au7 0.00064 -0.00152 -0.00040
Au8 -0.00004 -0.00066 0.00024

Re29 moved by -0.00395 -0.00634 0.01301; energy -668469.838379
Re1 -0.00841 -0.01341 0.02096
Re2 -0.00061 0.00048 -0.00001
Re3 -0.00333 -0.00106 0.00339
Re4 -0.00310 -0.00238 0.00174
Re5 -0.00874 -0.01286 0.00348
Re6 -0.00234 0.00084 0.00004
Re7 -0.00007 0.00155 0.00097
Re8 0.00353 0.00142 -0.00201
Re9 -0.00329 -0.00167 -0.00090
Re10 -0.00029 -0.00204 0.00321
Re11 -0.00959 -0.01441 0.02847
Re12 -0.00062 -0.00010 0.00500
Re13 -0.00123 0.00044 -0.00250
Re14 0.00621 -0.00044 0.00019
Re15 0.00108 -0.00037 0.00123
Re16 0.00330 0.00020 0.00047
Re17 -0.00268 -0.00225 0.00100
Re18 -0.00576 0.00073 0.00519
Re19 -0.00379 0.00077 -0.00063
Re20 -0.00716 -0.00191 0.00276
Re21 -0.03485 0.01883 0.02762
Re22 -0.00070 0.00014 -0.00078
Re23 -0.00280 0.00073 0.00180
Re24 -0.00058 0.00104 0.00097
Re25 0.00070 -0.00123 -0.00041
Re26 -0.00023 0.00504 0.00050
Re27 -0.00264 0.00115 0.00109
Re28 -0.01629 -0.02545 -0.00329
Re29 0.11715 0.10638 -0.26149
Re30 0.00304 -0.00855 0.00723
Re31 -0.01285 -0.02457 0.05607
Re32 0.00071 -0.00475 0.00197
Re33 0.01632 -0.01710 0.01734
Re34 -0.00018 0.00187 0.00457
Re35 0.00052 -0.00101 0.00587
Re36 0.00127 0.00098 0.00089
Re37 0.00225 0.00037 0.00040
Re38 -0.00042 0.00070 -0.00028
Re39 0.00101 -0.00337 0.00278
Re40 -0.00190 0.00252 -0.00336
Re41 -0.00506 -0.00048 0.00376
Re42 0.00242 -0.00251 -0.00026
Re43 0.00238 0.00035 -0.00228
Re44 0.00134 0.00363 -0.00167
Re45 0.00096 -0.00467 -0.00044
Re46 0.00049 -0.00057 -0.00079
Re47 0.00100 -0.00163 0.00090
Re48 0.00006 -0.00175 0.00449
Co1 0.00065 0.00091 -0.00009
Co2 0.00015 0.00071 -0.00038
Co3 0.00212 -0.00009 -0.00132
Co4 -0.00014 0.00025 -0.00030
Co5 0.00334 0.00724 0.02326
Co6 0.00036 0.00036 0.00062
Co7 0.00101 -0.00031 0.00010
Co8 0.00882 -0.01576 0.01049
Au1 -0.04311 0.00141 0.01123
Au2 0.00449 0.00847 0.01930
Au3 -0.00139 -0.00155 -0.00032
Au4 -0.00077 0.00033 0.00009
Au5 -0.00158 -0.00313 0.00230
Au6 0.00049 -0.00026 -0.00026
Au7 -0.00045 0.00212 -0.00071
Au8 -0.00023 -0.00034 0.00075

Re29 moved by 0.00395 0.00634 -0.01301; energy -668469.838110
Re1 0.00745 0.01169 -0.01812
Re2 -0.00078 0.00132 0.00013
Re3 0.00410 0.00079 -0.00277
Re4 0.00092 0.00250 -0.00319
Re5 0.00738 0.01288 -0.00233
Re6 0.00222 -0.00070 -0.00064
Re7 0.00074 -0.00030 -0.00094
Re8 -0.00370 -0.00185 0.00335
Re9 0.00253 0.00219 0.00118
Re10 0.00064 0.00118 -0.00289
Re11 0.00832 0.01505 -0.02879
Re12 0.00261 -0.00123 -0.00443
Re13 0.00088 -0.00001 0.00190
Re14 -0.00628 0.00081 -0.00153
Re15 -0.00073 0.00047 -0.00036
Re16 -0.00171 -0.00114 -0.00019
Re17 0.00304 0.00261 -0.00083
Re18 0.00488 -0.00122 -0.00526
Re19 0.00465 -0.00218 -0.00007
Re20 0.00622 0.00266 -0.00299
Re21 0.03485 -0.01830 -0.02813
Re22 0.00221 -0.00125 0.00057
Re23 0.00129 0.00025 -0.00205
Re24 0.00151 -0.00170 -0.00168
Re25 0.00044 0.00003 -0.00035
Re26 0.00182 -0.00507 -0.00113
Re27 0.00105 0.00001 -0.00053
Re28 0.01803 0.02708 0.00358
Re29 -0.11646 -0.10835 0.26554
Re30 -0.00296 0.00838 -0.00631
Re31 0.01529 0.02546 -0.06144
Re32 -0.00096 0.00574 -0.00223
Re33 -0.01629 0.01711 -0.01895
Re34 -0.00081 -0.00080 -0.00369
Re35 0.00016 -0.00073 -0.00560
Re36 -0.00127 0.00077 -0.00126
Re37 0.00012 -0.00046 0.00049
Re38 0.00013 -0.00026 -0.00005
Re39 -0.00133 0.00364 -0.00215
Re40 -0.00018 -0.00209 0.00165
Re41 0.00313 0.00074 -0.00248
Re42 -0.00148 0.00133 -0.00018
Re43 -0.00244 0.00003 0.00244
Re44 -0.00047 -0.00491 0.00159
Re45 0.00042 0.00392 -0.00018
Re46 -0.00199 0.00186 0.00170
Re47 -0.00045 -0.00021 -0.00116
Re48 -0.00053 0.00168 -0.00339
Co1 -0.00095 -0.00117 -0.00012
Co2 -0.00001 -0.00004 0.00015
Co3 -0.00240 -0.00007 0.00162
Co4 0.00042 0.00039 -0.00029
Co5 -0.00383 -0.00668 -0.02266
Co6 -0.00025 -0.00054 -0.00105
Co7 -0.00103 -0.00077 0.00020
Co8 -0.00793 0.01578 -0.00979
Au1 0.04057 -0.00082 -0.01087
Au2 -0.00512 -0.00836 -0.02086
Au3 0.00081 0.00104 0.00005
Au4 0.00021 -0.00013 -0.00016
Au5 0.00200 0.00284 -0.00176
Au6 -0.00033 0.00013 0.00002
Au7 0.00108 -0.00179 0.00043
Au8 0.00055 0.00077 -0.00080

Re30 moved by 0.01500 0.00000 0.00000; energy -668469.838679
Re1 -0.00176 -0.00198 0.00021
Re2 -0.00123 0.00419 -0.00001
Re3 0.00026 0.00266 -0.00169
Re4 -0.00690 0.00358 -0.00189
Re5 -0.00222 0.00631 0.00023
Re6 0.00743 0.00153 -0.00023
Re7 -0.01046 0.00920 -0.00120
Re8 0.00806 -0.00354 0.00163
Re9 0.00776 -0.00337 -0.00037
Re10 0.00170 -0.00217 0.00049
Re11 0.00207 0.00075 -0.00109
Re12 0.00317 0.00499 -0.00689
Re13 0.00710 -0.00057 -0.00327
Re14 -0.00206 -0.00140 -0.00068
Re15 -0.00005 0.00291 0.00021
Re16 -0.00044 0.00458 0.00108
Re17 -0.00526 0.00144 0.00200
Re18 0.01217 -0.00759 0.00025
Re19 -0.00951 0.00736 0.00084
Re20 0.01292 -0.01351 -0.00533
Re21 0.00978 -0.00444 -0.00525
Re22 0.00324 -0.00052 0.00063
Re23 0.00141 -0.00094 0.00047
Re24 -0.00065 0.00007 -0.00032
Re25 0.00675 0.00032 0.00310
Re26 0.00241 0.00051 -0.00371
Re27 0.00431 0.00386 0.01109
Re28 0.05396 0.01372 -0.01964
Re29 -0.00287 -0.01275 -0.00373
Re30 -0.24228 -0.03702 0.01215
Re31 -0.00124 0.00045 -0.00195
Re32 0.00561 0.00825 -0.01884
Re33 0.00623 0.00111 0.00868
Re34 0.00082 -0.00028 -0.00041
Re35 0.00370 -0.00100 0.00109
Re36 0.00251 0.00707 0.00634
Re37 -0.00102 -0.00325 0.00021
Re38 -0.00117 0.00299 0.00021
Re39 -0.00070 -0.00122 0.00049
Re40 -0.00320 -0.01500 0.00364
Re41 0.03516 0.01560 0.01064
Re42 0.01328 -0.00871 -0.00009
Re43 -0.00139 0.00365 0.00081
Re44 0.01114 -0.00602 0.00457
Re45 0.01444 -0.01346 0.00613
Re46 0.00143 0.00030 -0.00100
Re47 0.00055 -0.00258 0.00007
Re48 -0.00064 0.00125 -0.00012
Co1 -0.00128 -0.00010 -0.00022
Co2 0.00498 -0.00149 -0.00015
Co3 0.00085 -0.00089 0.00016
Co4 -0.00099 0.00042 0.00038
Co5 0.01065 -0.00203 0.01232
Co6 0.01016 0.01510 0.00063
Co7 0.01208 -0.00196 -0.01216
Co8 0.00269 -0.00188 -0.00027
Au1 0.01430 0.02702 0.00137
Au2 -0.00008 0.00003 -0.00041
Au3 0.00059 -0.00109 -0.00021
Au4 -0.00033 -0.00034 -0.00016
Au5 0.00155 0.00005 -0.00012
Au6 -0.00007 0.00003 -0.00016
Au7 0.00082 -0.00022 -0.00069
Au8 -0.00025 -0.00001 0.00017

Re30 moved by -0.01500 0.00000 0.00000; energy -668469.838747
Re1 0.00160 0.00183 0.00006
Re2 -0.00010 -0.00234 0.00018
Re3 0.00072 -0.00292 0.00233
Re4 0.00487 -0.00286 0.00060
Re5 0.00120 -0.00596 0.00081
Re6 -0.00744 -0.00144 -0.00036
Re7 0.01116 -0.00801 0.00130
Re8 -0.00812 0.00299 -0.00024
Re9 -0.00852 0.00393 0.00068
Re10 -0.00138 0.00126 0.00007
Re11 -0.00322 0.00009 0.00019
Re12 -0.00110 -0.00632 0.00734
Re13 -0.00739 0.00104 0.00266
Re14 0.00180 0.00174 -0.00065
Re15 0.00049 -0.00275 0.00072
Re16 0.00194 -0.00560 -0.00094
Re17 0.00583 -0.00116 -0.00177
Re18 -0.01290 0.00685 -0.00031
Re19 0.01029 -0.00868 -0.00144
Re20 -0.01402 0.01399 0.00492
Re21 -0.01135 0.00589 0.00557
Re22 -0.00165 -0.00060 -0.00086
Re23 -0.00290 0.00181 -0.00067
Re24 0.00153 -0.00065 -0.00037
Re25 -0.00542 -0.00137 -0.00363
Re26 -0.00075 -0.00085 0.00345
Re27 -0.00584 -0.00270 -0.01005
Re28 -0.04898 -0.01347 0.01866
Re29 0.00436 0.01117 0.00321
Re30 0.24281 0.03755 -0.00962
Re31 0.00219 -0.00226 0.00229
Re32 -0.00604 -0.00748 0.01837
Re33 -0.00490 -0.00188 -0.00985
Re34 -0.00182 0.00130 0.00074
Re35 -0.00294 -0.00066 -0.00075
Re36 -0.00257 -0.00537 -0.00679
Re37 0.00341 0.00324 0.00049
Re38 0.00072 -0.00252 -0.00056
Re39 0.00026 0.00177 0.00007
Re40 0.00048 0.01657 -0.00544
Re41 -0.04093 -0.01547 -0.01041
Re42 -0.01260 0.00779 -0.00040
Re43 0.00133 -0.00326 -0.00078
Re44 -0.01031 0.00478 -0.00474
Re45 -0.01323 0.01288 -0.00692
Re46 -0.00302 0.00106 0.00195
Re47 -0.00011 0.00070 -0.00033
Re48 0.00015 -0.00132 0.00124
Co1 0.00101 -0.00005 0.00002
Co2 -0.00483 0.00208 0.00003
Co3 -0.00115 0.00075 0.00010
Co4 0.00125 0.00022 -0.00095
Co5 -0.01085 0.00153 -0.01169
Co6 -0.00991 -0.01483 -0.00108
Co7 -0.01300 0.00130 0.01313
Co8 -0.00192 0.00237 0.00082
Au1 -0.01610 -0.02776 -0.00104
Au2 -0.00025 0.00054 -0.00044
Au3 -0.00107 0.00057 0.00006
Au4 -0.00017 0.00048 0.00016
Au5 -0.00116 -0.00046 0.00065
Au6 0.00023 -0.00017 -0.00007
Au7 -0.00019 0.00059 0.00036
Au8 0.00050 0.00051 -0.00007

Re30 moved by -0.00662 0.01346 0.00000; energy -668469.838692
Re1 -0.00388 0.00538 -0.00281
Re2 0.00186 0.00170 0.00049
Re3 0.00309 0.00131 -0.00146
Re4 0.00403 0.00154 -0.00106
Re5 0.00286 -0.00421 0.00208
Re6 -0.00174 0.00692 0.00004
Re7 0.01260 -0.00573 0.00139
Re8 -0.00534 0.00624 0.00298
Re9 -0.00735 0.00561 0.00097
Re10 -0.00112 0.00181 0.00093
Re11 -0.00257 0.00157 -0.00112
Re12 0.00502 0.00415 -0.00761
Re13 -0.00205 -0.00292 -0.00064
Re14 0.00274 0.00027 -0.00008
Re15 -0.00038 -0.00187 0.00018
Re16 0.00676 -0.00477 -0.00102
Re17 0.00629 0.00228 -0.00175
Re18 -0.01348 0.00729 0.00016
Re19 0.01135 -0.00667 -0.00135
Re20 -0.00920 0.00763 0.00458
Re21 -0.01969 0.00630 0.00678
Re22 -0.00103 0.00041 -0.00025
Re23 -0.00174 0.00300 -0.00131
Re24 0.00238 -0.00032 -0.00043
Re25 -0.00105 -0.00388 -0.00108
Re26 0.00157 0.00324 -0.00312
Re27 0.00043 0.00456 0.01238
Re28 -0.01083 -0.00844 0.00427
Re29 0.00166 0.03992 0.00965
Re30 0.07399 -0.23841 0.00711
Re31 0.00236 -0.00101 0.00395
Re32 0.00543 0.00800 -0.01854
Re33 -0.00321 0.00610 0.00791
Re34 -0.00179 0.00264 -0.00046
Re35 -0.00200 -0.00017 0.00067
Re36 0.00509 0.00539 0.00649
Re37 -0.00112 0.00617 0.00370
Re38 -0.00050 -0.00118 0.00002
Re39 0.00175 0.00133 -0.00001
Re40 -0.01349 0.05938 -0.02087
Re41 -0.01091 -0.00724 -0.00462
Re42 -0.01168 0.00732 0.00046
Re43 0.00315 -0.00123 0.00046
Re44 -0.01861 0.00579 -0.00610
Re45 -0.00895 0.00671 -0.00544
Re46 -0.00197 0.00149 0.00058
Re47 -0.00091 0.00139 0.00095
Re48 0.00072 -0.00033 0.00074
Co1 0.00014 -0.00088 -0.00012
Co2 -0.00276 0.00126 -0.00011
Co3 -0.00113 0.00057 0.00001
Co4 0.00071 -0.00027 -0.00094
Co5 -0.00683 0.00975 -0.01230
Co6 0.00821 0.01590 0.00053
Co7 -0.00746 0.00806 0.01270
Co8 -0.00369 0.00404 0.00144
Au1 0.01670 0.02542 0.00115
Au2 -0.00061 0.00072 -0.00026
Au3 -0.00147 0.00004 0.00029
Au4 -0.00010 -0.00013 0.00006
Au5 -0.00027 0.00022 -0.00001
Au6 0.00017 -0.00023 -0.00071
Au7 -0.00009 0.00143 -0.00056
Au8 -0.00003 -0.00038 0.00002

Re30 moved by 0.00662 -0.01346 0.00000; energy -668469.838677
Re1 0.00375 -0.00554 0.00319
Re2 -0.00318 0.00012 -0.00032
Re3 -0.00216 -0.00155 0.00209
Re4 -0.00593 -0.00111 -0.00038
Re5 -0.00419 0.00452 -0.00086
Re6 0.00163 -0.00678 -0.00063
Re7 -0.01187 0.00690 -0.00129
Re8 0.00514 -0.00671 -0.00160
Re9 0.00663 -0.00510 -0.00064
Re10 0.00148 -0.00271 -0.00041
Re11 0.00145 -0.00069 0.00024
Re12 -0.00298 -0.00546 0.00806
Re13 0.00182 0.00334 -0.00009
Re14 -0.00304 0.00005 -0.00122
Re15 0.00084 0.00199 0.00071
Re16 -0.00491 0.00376 0.00135
Re17 -0.00578 -0.00165 0.00177
Re18 0.01272 -0.00800 -0.00023
Re19 -0.01059 0.00531 0.00075
Re20 0.00778 -0.00691 -0.00481
Re21 0.01848 -0.00500 -0.00667
Re22 0.00262 -0.00155 0.00004
Re23 0.00024 -0.00217 0.00110
Re24 -0.00147 -0.00024 -0.00020
Re25 0.00225 0.00282 0.00033
Re26 0.00017 -0.00367 0.00287
Re27 -0.00187 -0.00344 -0.01129
Re28 0.01283 0.00851 -0.00423
Re29 0.00101 -0.04392 -0.01086
Re30 -0.07294 0.23853 -0.00463
Re31 -0.00139 -0.00076 -0.00363
Re32 -0.00517 -0.00768 0.01805
Re33 0.00407 -0.00658 -0.00903
Re34 0.00080 -0.00168 0.00090
Re35 0.00272 -0.00151 -0.00046
Re36 -0.00511 -0.00372 -0.00690
Re37 0.00346 -0.00606 -0.00276
Re38 0.00006 0.00170 -0.00038
Re39 -0.00212 -0.00080 0.00058
Re40 0.00945 -0.05485 0.01794
Re41 0.00787 0.00746 0.00565
Re42 0.01230 -0.00820 -0.00096
Re43 -0.00320 0.00164 -0.00042
Re44 0.01909 -0.00690 0.00579
Re45 0.01038 -0.00749 0.00481
Re46 0.00039 -0.00008 0.00029
Re47 0.00141 -0.00326 -0.00115
Re48 -0.00120 0.00029 0.00033
Co1 -0.00042 0.00074 -0.00007
Co2 0.00287 -0.00067 -0.00021
Co3 0.00092 -0.00068 0.00023
Co4 -0.00046 0.00092 0.00036
Co5 0.00663 -0.01034 0.01298
Co6 -0.00776 -0.01581 -0.00100
Co7 0.00659 -0.00873 -0.01179
Co8 0.00443 -0.00354 -0.00068
Au1 -0.01891 -0.02593 -0.00081
Au2 0.00030 -0.00026 -0.00063
Au3 0.00100 -0.00055 -0.00045
Au4 -0.00041 0.00027 -0.00005
Au5 0.00052 -0.00066 0.00057
Au6 -0.00001 0.00009 0.00048
Au7 0.00071 -0.00091 0.00019
Au8 0.00028 0.00089 0.00008

Re30 moved by -0.00395 -0.00634 0.01301; energy -668469.838241
Re1 0.00434 -0.00376 -0.00151
Re2 0.00043 0.00288 0.00047
Re3 -0.00193 -0.00311 0.00401
Re4 -0.00003 -0.00219 -0.00005
Re5 -0.00091 -0.00102 0.00007
Re6 -0.00226 -0.00495 0.00252
Re7 -0.00087 -0.00005 0.00041
Re8 -0.00057 -0.00084 0.00002
Re9 -0.00248 -0.00263 0.00103
Re10 0.00220 0.00034 0.00261
Re11 -0.00111 -0.00404 0.00357
Re12 -0.00828 -0.01479 0.02951
Re13 -0.00574 0.00237 -0.00232
Re14 0.00193 -0.00017 -0.00135
Re15 0.00283 -0.00201 0.00089
Re16 -0.00213 0.00001 0.00004
Re17 -0.00044 -0.00122 0.00040
Re18 0.00034 -0.00088 0.00247
Re19 0.00074 -0.00219 -0.00033
Re20 -0.00280 0.00331 -0.00123
Re21 0.00305 0.00089 -0.00120
Re22 0.00011 0.00196 0.00159
Re23 -0.00398 -0.00217 0.00329
Re24 -0.00010 -0.00004 0.00134
Re25 0.00108 0.00113 -0.00416
Re26 -0.00508 -0.00995 0.01984
Re27 0.00286 0.00680 0.01549
Re28 -0.03938 0.00122 0.01645
Re29 -0.00847 -0.00243 0.00604
Re30 0.08874 0.13930 -0.26252
Re31 -0.00246 0.00052 0.00450
Re32 -0.02016 -0.03106 0.06107
Re33 0.00827 0.01165 0.01636
Re34 0.00100 -0.00154 0.00163
Re35 0.00230 -0.00202 0.00094
Re36 0.00173 0.00523 0.01670
Re37 0.00277 0.00185 -0.00314
Re38 -0.00103 0.00087 -0.00057
Re39 -0.00250 0.00134 0.00078
Re40 0.01760 -0.03644 0.01537
Re41 0.00019 -0.00894 0.00792
Re42 -0.00112 0.00047 0.00143
Re43 0.00129 -0.00068 0.00261
Re44 0.00504 -0.00188 -0.00044
Re45 -0.00006 0.00209 -0.00221
Re46 -0.00383 0.00183 0.00286
Re47 -0.00124 0.00001 0.00100
Re48 -0.00042 -0.00045 0.00260
Co1 -0.00056 0.00079 0.00008
Co2 -0.00110 0.00057 -0.00151
Co3 -0.00039 -0.00019 0.00038
Co4 0.00057 0.00026 -0.00076
Co5 0.01036 -0.01140 0.01514
Co6 -0.00652 -0.01078 0.00203
Co7 -0.01526 0.00454 0.01627
Co8 0.00145 -0.00093 -0.00163
Au1 -0.01870 -0.02892 -0.00191
Au2 0.00032 0.00027 0.00003
Au3 -0.00029 -0.00040 0.00263
Au4 0.00027 0.00005 0.00039
Au5 -0.00008 -0.00026 0.00163
Au6 0.00021 0.00045 0.00009
Au7 0.00022 0.00044 0.00110
Au8 0.00007 0.00088 -0.00078

Re30 moved by 0.00395 0.00634 -0.01301; energy -668469.838131
Re1 -0.00433 0.00350 0.00171
Re2 -0.00178 -0.00102 -0.00040
Re3 0.00267 0.00261 -0.00326
Re4 -0.00189 0.00281 -0.00141
Re5 -0.00023 0.00123 0.00101
Re6 0.00217 0.00504 -0.00318
Re7 0.00154 0.00126 -0.00025
Re8 0.00051 0.00042 0.00146
Re9 0.00185 0.00337 -0.00092
Re10 -0.00187 -0.00126 -0.00204
Re11 0.00002 0.00486 -0.00433
Re12 0.01008 0.01305 -0.02846
Re13 0.00522 -0.00183 0.00155
Re14 -0.00220 0.00051 0.00015
Re15 -0.00232 0.00213 0.00004
Re16 0.00385 -0.00100 0.00013
Re17 0.00089 0.00163 -0.00034
Re18 -0.00144 0.00040 -0.00249
Re19 0.00006 0.00077 -0.00022
Re20 0.00142 -0.00250 0.00106
Re21 -0.00464 0.00049 0.00150
Re22 0.00151 -0.00313 -0.00176
Re23 0.00242 0.00302 -0.00339
Re24 0.00095 -0.00055 -0.00206
Re25 0.00020 -0.00226 0.00347
Re26 0.00625 0.00864 -0.01802
Re27 -0.00419 -0.00543 -0.01419
Re28 0.04195 -0.00141 -0.01657
Re29 0.00997 0.00174 -0.00629
Re30 -0.08947 -0.14125 0.26773
Re31 0.00372 -0.00256 -0.00439
Re32 0.02210 0.03487 -0.06720
Re33 -0.00765 -0.01311 -0.01858
Re34 -0.00194 0.00241 -0.00114
Re35 -0.00149 0.00036 -0.00062
Re36 -0.00159 -0.00332 -0.01690
Re37 -0.00049 -0.00182 0.00395
Re38 0.00063 -0.00036 0.00033
Re39 0.00203 -0.00079 -0.00019
Re40 -0.02080 0.03835 -0.01734
Re41 -0.00249 0.00947 -0.00665
Re42 0.00215 -0.00157 -0.00185
Re43 -0.00162 0.00124 -0.00277
Re44 -0.00420 0.00071 0.00032
Re45 0.00144 -0.00292 0.00154
Re46 0.00211 -0.00044 -0.00181
Re47 0.00170 -0.00182 -0.00122
Re48 -0.00003 0.00039 -0.00158
Co1 0.00026 -0.00092 -0.00031
Co2 0.00135 -0.00003 0.00125
Co3 0.00009 0.00004 -0.00012
Co4 -0.00026 0.00033 0.00022
Co5 -0.01085 0.01105 -0.01476
Co6 0.00680 0.01085 -0.00266
Co7 0.01468 -0.00531 -0.01564
Co8 -0.00084 0.00150 0.00224
Au1 0.01668 0.02827 0.00182
Au2 -0.00067 0.00024 -0.00091
Au3 -0.00025 -0.00021 -0.00303
Au4 -0.00074 0.00007 -0.00038
Au5 0.00057 -0.00010 -0.00114
Au6 -0.00004 -0.00057 -0.00015
Au7 0.00039 0.00020 -0.00148
Au8 0.00011 -0.00033 0.00091

Re31 moved by 0.01500 0.00000 0.00000; energy -668469.838358
Re1 0.00185 0.00526 -0.00818
Re2 0.00091 0.00116 0.00224
Re3 0.00129 -0.00138 0.00240
Re4 0.00792 -0.00371 -0.00208
Re5 0.00801 -0.00286 0.00161
Re6 -0.01129 0.00903 -0.00160
Re7 0.00767 0.00127 0.00073
Re8 -0.00186 0.00531 -0.00061
Re9 -0.00656 0.00375 -0.00117
Re10 0.00358 0.00002 -0.00069
Re11 0.00325 -0.00025 0.00208
Re12 -0.00169 -0.00598 0.00064
Re13 -0.00115 0.00185 -0.00135
Re14 0.00205 -0.00115 -0.00081
Re15 0.00251 0.00005 0.00132
Re16 0.01590 -0.01672 0.00963
Re17 0.01230 -0.00471 0.00587
Re18 -0.00152 0.00203 0.00430
Re19 0.01491 -0.00824 0.00310
Re20 0.03809 0.01803 0.00619
Re21 -0.00140 -0.01360 0.00398
Re22 -0.00117 0.00180 0.00054
Re23 -0.00225 0.00161 0.00123
Re24 -0.00198 -0.00512 -0.00034
Re25 0.00224 0.00479 0.00621
Re26 0.00317 -0.00005 -0.00151
Re27 0.00124 -0.00021 0.00053
Re28 0.00768 0.00227 0.01220
Re29 0.01090 0.00247 -0.01190
Re30 -0.00158 0.00111 -0.00302
Re31 -0.29151 -0.02712 0.00074
Re32 -0.00074 -0.01666 -0.00398
Re33 0.03809 0.01900 -0.00946
Re34 -0.00070 0.00304 -0.00131
Re35 -0.00008 0.00149 0.00157
Re36 0.00875 0.00097 0.00306
Re37 0.00024 0.00093 0.00031
Re38 0.00085 -0.00139 -0.00125
Re39 0.00224 0.00045 -0.00132
Re40 0.01119 -0.00316 -0.00570
Re41 0.01244 -0.01723 -0.00540
Re42 -0.01046 0.00818 0.00009
Re43 0.01486 -0.00877 -0.00297
Re44 -0.00647 0.00286 0.00137
Re45 -0.00163 0.00626 0.00052
Re46 -0.00186 0.00195 -0.00030
Re47 -0.00130 0.00044 -0.00060
Re48 0.00761 0.00013 -0.00291
Co1 -0.00002 0.00043 -0.00038
Co2 0.00197 -0.00024 -0.00024
Co3 0.00202 -0.00161 0.00055
Co4 -0.00086 0.00039 -0.00031
Co5 0.00005 -0.00137 -0.00002
Co6 0.00171 -0.00121 0.00007
Co7 -0.00090 -0.00025 0.00026
Co8 0.00177 -0.00054 -0.00047
Au1 0.00070 0.00069 -0.00054
Au2 0.01968 0.03459 0.00044
Au3 0.02810 -0.01795 0.02645
Au4 -0.00092 -0.00035 -0.00012
Au5 0.02139 0.03651 -0.00075
Au6 -0.00020 0.00002 0.00001
Au7 0.00035 -0.00054 -0.00010
Au8 0.03062 -0.01773 -0.02884

Re31 moved by -0.01500 0.00000 0.00000; energy -668469.838325
Re1 -0.00197 -0.00539 0.00841
Re2 -0.00229 0.00063 -0.00217
Re3 -0.00040 0.00116 -0.00178
Re4 -0.00980 0.00424 0.00060
Re5 -0.00925 0.00322 -0.00055
Re6 0.01111 -0.00879 0.00104
Re7 -0.00704 -0.00005 -0.00058
Re8 0.00159 -0.00587 0.00204
Re9 0.00590 -0.00333 0.00134
Re10 -0.00322 -0.00083 0.00108
Re11 -0.00444 0.00096 -0.00306
Re12 0.00379 0.00463 -0.00003
Re13 0.00088 -0.00139 0.00061
Re14 -0.00239 0.00155 -0.00052
Re15 -0.00216 0.00005 -0.00040
Re16 -0.01395 0.01550 -0.00921
Re17 -0.01170 0.00506 -0.00575
Re18 0.00052 -0.00268 -0.00426
Re19 -0.01378 0.00667 -0.00369
Re20 -0.03558 -0.01690 -0.00525
Re21 0.00003 0.01418 -0.00329
Re22 0.00267 -0.00290 -0.00073
Re23 0.00067 -0.00072 -0.00139
Re24 0.00283 0.00450 -0.00025
Re25 -0.00101 -0.00583 -0.00695
Re26 -0.00143 -0.00016 0.00091
Re27 -0.00279 0.00130 0.00007
Re28 -0.00728 -0.00204 -0.01198
Re29 -0.00941 -0.00310 0.01164
Re30 0.00185 -0.00138 0.00393
Re31 0.29263 0.02533 0.00047
Re32 0.00044 0.01809 0.00410
Re33 -0.04109 -0.01980 0.00953
Re34 -0.00031 -0.00203 0.00166
Re35 0.00079 -0.00312 -0.00136
Re36 -0.00873 0.00075 -0.00342
Re37 0.00212 -0.00095 0.00047
Re38 -0.00112 0.00188 0.00096
Re39 -0.00256 0.00001 0.00182
Re40 -0.01335 0.00364 0.00396
Re41 -0.01467 0.01775 0.00685
Re42 0.01149 -0.00929 -0.00046
Re43 -0.01508 0.00931 0.00306
Re44 0.00717 -0.00397 -0.00160
Re45 0.00320 -0.00697 -0.00109
Re46 0.00033 -0.00063 0.00121
Re47 0.00188 -0.00233 0.00033
Re48 -0.00804 -0.00013 0.00398
Co1 -0.00023 -0.00059 0.00013
Co2 -0.00182 0.00087 -0.00005
Co3 -0.00219 0.00150 -0.00043
Co4 0.00110 0.00026 -0.00030
Co5 -0.00088 0.00128 0.00020
Co6 -0.00156 0.00099 -0.00054
Co7 0.00073 -0.00078 0.00012
Co8 -0.00106 0.00108 0.00112
Au1 -0.00214 -0.00032 0.00091
Au2 -0.02049 -0.03535 -0.00134
Au3 -0.02996 0.01850 -0.02831
Au4 0.00043 0.00048 0.00013
Au5 -0.02064 -0.03564 0.00129
Au6 0.00037 -0.00017 -0.00025
Au7 0.00029 0.00095 -0.00022
Au8 -0.02899 0.01714 0.02724

Re31 moved by -0.00662 0.01346 0.00000; energy -668469.838200
Re1 0.00344 0.00420 -0.00663
Re2 -0.00217 0.00051 -0.00118
Re3 -0.00041 0.00160 -0.00290
Re4 -0.00821 0.00710 -0.00256
Re5 -0.00702 0.00731 0.00276
Re6 0.01276 -0.00547 0.00076
Re7 -0.00268 0.00747 -0.00049
Re8 0.00644 -0.00415 0.00313
Re9 0.00559 0.00136 0.00102
Re10 -0.00196 0.00281 -0.00232
Re11 -0.00178 0.00322 0.00103
Re12 -0.00271 0.00721 -0.00235
Re13 0.00076 -0.00007 -0.00024
Re14 -0.00078 0.00228 -0.00127
Re15 -0.00181 0.00056 -0.00006
Re16 -0.00864 0.00820 -0.00582
Re17 -0.01995 0.00720 -0.00792
Re18 0.00047 -0.00136 -0.00471
Re19 -0.01412 0.00730 -0.00384
Re20 -0.00915 -0.00691 -0.00233
Re21 -0.00710 0.04908 -0.00712
Re22 0.00250 -0.00142 -0.00102
Re23 0.00128 0.00028 -0.00086
Re24 -0.00312 0.00731 0.00276
Re25 0.00456 0.00390 0.00692
Re26 -0.00073 0.00093 0.00061
Re27 -0.00196 0.00255 0.00093
Re28 -0.00102 0.00798 0.01141
Re29 0.00145 0.00817 -0.01447
Re30 0.00207 -0.00023 0.00418
Re31 0.10569 -0.29456 0.00570
Re32 -0.00605 0.05665 0.01058
Re33 -0.01055 -0.00840 0.00227
Re34 0.00228 0.00097 -0.00074
Re35 0.00303 0.00001 0.00116
Re36 -0.00283 -0.00294 -0.00083
Re37 0.00274 -0.00020 0.00082
Re38 -0.00100 0.00238 0.00193
Re39 -0.00202 0.00036 0.00119
Re40 -0.02290 0.00580 0.00544
Re41 -0.00896 0.00916 0.00504
Re42 0.01341 -0.00636 -0.00053
Re43 -0.01576 0.00900 0.00335
Re44 0.00756 0.00002 -0.00059
Re45 0.00663 -0.00487 -0.00249
Re46 0.00081 -0.00011 0.00090
Re47 0.00172 -0.00170 0.00031
Re48 -0.00302 -0.00412 0.00135
Co1 0.00034 -0.00007 0.00000
Co2 -0.00169 0.00089 0.00045
Co3 0.00050 0.00049 -0.00009
Co4 0.00073 -0.00064 -0.00010
Co5 -0.00187 0.00008 0.00021
Co6 -0.00075 0.00101 -0.00019
Co7 0.00034 -0.00129 0.00000
Co8 -0.00050 0.00191 0.00014
Au1 -0.00192 -0.00011 -0.00008
Au2 0.02216 0.03434 -0.00016
Au3 -0.03031 0.01789 -0.02776
Au4 -0.00001 -0.00053 0.00032
Au5 0.02396 0.03657 -0.00099
Au6 0.00031 -0.00032 -0.00023
Au7 -0.00009 0.00221 -0.00028
Au8 -0.02795 0.01758 0.02648

Re31 moved by 0.00662 -0.01346 0.00000; energy -668469.838212
Re1 -0.00354 -0.00435 0.00691
Re2 0.00079 0.00133 0.00137
Re3 0.00137 -0.00180 0.00339
Re4 0.00619 -0.00654 0.00110
Re5 0.00591 -0.00701 -0.00167
Re6 -0.01290 0.00566 -0.00131
Re7 0.00332 -0.00626 0.00063
Re8 -0.00633 0.00368 -0.00193
Re9 -0.00644 -0.00066 -0.00066
Re10 0.00240 -0.00360 0.00279
Re11 0.00052 -0.00251 -0.00200
Re12 0.00476 -0.00853 0.00285
Re13 -0.00101 0.00057 -0.00042
Re14 0.00049 -0.00186 -0.00003
Re15 0.00215 -0.00041 0.00095
Re16 0.01031 -0.00920 0.00602
Re17 0.02077 -0.00702 0.00822
Re18 -0.00138 0.00082 0.00475
Re19 0.01524 -0.00891 0.00326
Re20 0.00856 0.00797 0.00248
Re21 0.00726 -0.05175 0.00883
Re22 -0.00097 0.00034 0.00083
Re23 -0.00286 0.00062 0.00068
Re24 0.00400 -0.00795 -0.00346
Re25 -0.00338 -0.00495 -0.00772
Re26 0.00245 -0.00119 -0.00119
Re27 0.00038 -0.00147 -0.00034
Re28 0.00208 -0.00809 -0.01111
Re29 -0.00057 -0.00838 0.01431
Re30 -0.00187 -0.00007 -0.00327
Re31 -0.10475 0.29274 -0.00511
Re32 0.00424 -0.05195 -0.00935
Re33 0.01064 0.00756 -0.00305
Re34 -0.00328 0.00004 0.00104
Re35 -0.00233 -0.00166 -0.00094
Re36 0.00293 0.00464 0.00062
Re37 -0.00035 0.00020 -0.00010
Re38 0.00067 -0.00195 -0.00233
Re39 0.00169 0.00004 -0.00058
Re40 0.02050 -0.00519 -0.00699
Re41 0.00702 -0.00882 -0.00377
Re42 -0.01242 0.00524 0.00015
Re43 0.01553 -0.00845 -0.00325
Re44 -0.00666 -0.00138 0.00051
Re45 -0.00540 0.00411 0.00171
Re46 -0.00235 0.00140 -0.00003
Re47 -0.00117 -0.00020 -0.00057
Re48 0.00258 0.00413 -0.00016
Co1 -0.00058 -0.00009 -0.00025
Co2 0.00175 -0.00026 -0.00069
Co3 -0.00067 -0.00060 0.00042
Co4 -0.00049 0.00128 -0.00050
Co5 0.00103 -0.00018 -0.00005
Co6 0.00087 -0.00116 -0.00037
Co7 -0.00052 0.00024 0.00037
Co8 0.00124 -0.00147 0.00043
Au1 0.00060 0.00051 0.00046
Au2 -0.02353 -0.03479 -0.00072
Au3 0.02822 -0.01764 0.02588
Au4 -0.00048 0.00066 -0.00032
Au5 -0.02266 -0.03596 0.00154
Au6 -0.00015 0.00017 -0.00001
Au7 0.00073 -0.00179 -0.00016
Au8 0.02982 -0.01791 -0.02812

Re31 moved by -0.00395 -0.00634 0.01301; energy -668469.838250
Re1 -0.00808 -0.01318 0.02910
Re2 0.00130 0.00061 0.00113
Re3 0.00162 -0.00260 0.00332
Re4 -0.00134 -0.00124 0.00227
Re5 -0.00114 -0.00230 0.00002
Re6 -0.00259 -0.00044 -0.00011
Re7 -0.00199 -0.00295 0.00098
Re8 -0.00182 -0.00082 0.00008
Re9 0.00025 -0.00168 0.00028
Re10 -0.00375 -0.00616 -0.00443
Re11 0.00077 0.00494 -0.00944
Re12 0.00409 -0.00488 -0.00109
Re13 0.00029 -0.00046 0.00174
Re14 -0.00394 -0.00119 0.00192
Re15 -0.00006 0.00255 0.00300
Re16 0.00088 0.00314 -0.00220
Re17 0.00433 -0.00276 -0.00031
Re18 0.00240 -0.00215 0.00800
Re19 -0.00314 0.00035 -0.00007
Re20 0.00580 -0.00891 0.01102
Re21 0.01977 -0.03727 0.01585
Re22 0.00140 -0.00232 -0.00027
Re23 0.00021 -0.00042 -0.00113
Re24 0.00317 0.00029 -0.00370
Re25 0.00274 0.00335 0.01422
Re26 -0.00022 -0.00398 0.00249
Re27 0.00131 0.00110 0.00138
Re28 0.01169 0.01589 0.02674
Re29 -0.02119 -0.02990 0.05777
Re30 -0.00196 0.00214 0.00565
Re31 0.08897 0.15609 -0.24330
Re32 -0.01280 0.00293 0.01213
Re33 -0.03443 -0.00213 0.01582
Re34 -0.00079 -0.00022 0.00241
Re35 -0.00054 -0.00307 -0.00016
Re36 -0.00030 0.00391 -0.00278
Re37 0.00107 -0.00048 0.00164
Re38 -0.00096 0.00153 0.00123
Re39 -0.00188 -0.00026 0.00206
Re40 0.00335 0.00012 -0.00347
Re41 -0.00427 0.00421 -0.00021
Re42 0.00042 -0.00214 0.00007
Re43 0.00467 -0.00178 0.00124
Re44 -0.00063 -0.00223 -0.00063
Re45 -0.00264 -0.00105 0.00041
Re46 -0.00233 0.00135 0.00029
Re47 -0.00061 -0.00023 -0.00069
Re48 -0.00444 0.00109 -0.00016
Co1 -0.00030 -0.00038 -0.00043
Co2 -0.00028 -0.00011 0.00036
Co3 -0.00136 0.00069 -0.00134
Co4 0.00074 0.00056 -0.00023
Co5 -0.00014 0.00007 0.00276
Co6 -0.00086 -0.00097 0.00022
Co7 0.00036 -0.00056 -0.00055
Co8 0.00065 0.00036 0.00170
Au1 -0.00067 0.00077 0.00170
Au2 -0.01720 -0.02767 -0.00138
Au3 0.02999 -0.01839 0.02330
Au4 -0.00013 0.00071 -0.00074
Au5 -0.02396 -0.03969 0.00113
Au6 -0.00015 0.00031 0.00008
Au7 0.00039 -0.00026 -0.00067
Au8 -0.02975 0.01815 0.02401

Re31 moved by 0.00395 0.00634 -0.01301; energy -668469.838329
Re1 0.00804 0.01331 -0.02925
Re2 -0.00271 0.00120 -0.00103
Re3 -0.00072 0.00238 -0.00288
Re4 -0.00062 0.00173 -0.00357
Re5 -0.00013 0.00239 0.00098
Re6 0.00247 0.00068 -0.00052
Re7 0.00269 0.00415 -0.00090
Re8 0.00163 0.00036 0.00131
Re9 -0.00101 0.00225 0.00003
Re10 0.00416 0.00538 0.00466
Re11 -0.00159 -0.00373 0.00725
Re12 -0.00218 0.00361 0.00171
Re13 -0.00057 0.00090 -0.00234
Re14 0.00365 0.00159 -0.00334
Re15 0.00039 -0.00248 -0.00216
Re16 0.00088 -0.00412 0.00244
Re17 -0.00385 0.00306 0.00043
Re18 -0.00310 0.00148 -0.00771
Re19 0.00393 -0.00172 -0.00067
Re20 -0.00697 0.00969 -0.01119
Re21 -0.02027 0.03735 -0.01531
Re22 0.00005 0.00121 0.00003
Re23 -0.00180 0.00140 0.00090
Re24 -0.00222 -0.00094 0.00309
Re25 -0.00167 -0.00460 -0.01520
Re26 0.00197 0.00379 -0.00316
Re27 -0.00289 -0.00003 -0.00085
Re28 -0.01021 -0.01473 -0.02531
Re29 0.02064 0.02653 -0.05245
Re30 0.00197 -0.00228 -0.00458
Re31 -0.08732 -0.15599 0.23980
Re32 0.01262 -0.00222 -0.01234
Re33 0.03407 0.00179 -0.01670
Re34 -0.00010 0.00147 -0.00215
Re35 0.00125 0.00145 0.00054
Re36 0.00030 -0.00215 0.00252
Re37 0.00134 0.00045 -0.00080
Re38 0.00066 -0.00111 -0.00164
Re39 0.00158 0.00068 -0.00155
Re40 -0.00543 0.00041 0.00180
Re41 0.00226 -0.00390 0.00146
Re42 0.00052 0.00105 -0.00055
Re43 -0.00454 0.00212 -0.00117
Re44 0.00147 0.00095 0.00055
Re45 0.00405 0.00029 -0.00102
Re46 0.00078 -0.00009 0.00061
Re47 0.00123 -0.00166 0.00038
Re48 0.00408 -0.00119 0.00135
Co1 0.00005 0.00022 0.00015
Co2 0.00044 0.00077 -0.00061
Co3 0.00110 -0.00076 0.00160
Co4 -0.00049 0.00007 -0.00033
Co5 -0.00066 -0.00009 -0.00252
Co6 0.00096 0.00084 -0.00069
Co7 -0.00045 -0.00051 0.00087
Co8 0.00011 0.00000 -0.00105
Au1 -0.00082 -0.00043 -0.00128
Au2 0.01632 0.02736 0.00027
Au3 -0.03166 0.01843 -0.02407
Au4 -0.00043 -0.00055 0.00071
Au5 0.02515 0.04065 -0.00001
Au6 0.00032 -0.00045 -0.00031
Au7 0.00026 0.00061 0.00031
Au8 0.03100 -0.01835 -0.02454

Re32 moved by 0.01500 0.00000 0.00000; energy -668469.838371
Re1 0.00215 -0.00099 -0.00043
Re2 0.00102 0.00354 0.00170
Re3 -0.00062 -0.00049 0.00158
Re4 -0.00542 0.00346 -0.00028
Re5 -0.00641 0.00828 0.00691
Re6 0.00826 -0.00325 0.00135
Re7 -0.00222 0.00536 0.00053
Re8 0.01386 0.01191 0.00197
Re9 0.01347 -0.00085 -0.00412
Re10 0.00110 -0.00185 0.00000
Re11 -0.00050 -0.00382 -0.00557
Re12 0.00527 -0.00061 0.00337
Re13 0.00189 0.00007 -0.00341
Re14 -0.00055 0.00002 0.00033
Re15 -0.00220 -0.00035 -0.00095
Re16 -0.00330 0.00637 0.00110
Re17 -0.01294 0.00511 -0.00227
Re18 0.00892 -0.01773 -0.00007
Re19 -0.00597 0.00261 -0.00135
Re20 0.01374 -0.00766 0.00248
Re21 0.00927 -0.01142 0.00557
Re22 0.00370 0.00039 0.00172
Re23 0.00094 -0.00245 0.00512
Re24 -0.00052 0.00166 0.00135
Re25 0.00288 -0.00057 0.00236
Re26 0.00274 0.00576 -0.00779
Re27 -0.00225 -0.00005 -0.00044
Re28 0.02135 0.00106 0.02819
Re29 -0.00081 0.00095 0.00100
Re30 0.00596 0.00846 -0.01774
Re31 0.00016 -0.00741 -0.01773
Re32 -0.27913 -0.00441 0.01068
Re33 0.01870 0.02532 0.00042
Re34 0.00226 0.00038 -0.00232
Re35 0.00174 -0.00161 0.00003
Re36 -0.00035 0.00350 0.00007
Re37 0.00244 -0.00096 -0.00264
Re38 -0.00091 0.00191 -0.00092
Re39 -0.00217 0.00147 0.00168
Re40 0.02077 -0.01450 -0.02732
Re41 0.00336 0.00234 -0.00085
Re42 0.01487 -0.00306 -0.00139
Re43 0.03379 0.00663 0.01885
Re44 0.01327 -0.00529 -0.00084
Re45 0.01761 -0.00567 -0.00703
Re46 0.00009 0.00043 0.00173
Re47 0.00237 -0.00195 -0.00086
Re48 -0.00168 0.00062 -0.00069
Co1 0.00013 -0.00034 0.00007
Co2 0.00070 0.00217 -0.00129
Co3 0.00051 0.00020 0.00038
Co4 0.00048 -0.00265 0.00133
Co5 0.00082 -0.00039 0.00064
Co6 0.00387 0.00649 0.01017
Co7 0.00083 -0.00112 -0.00071
Co8 -0.00034 -0.00290 0.00161
Au1 0.00057 0.00107 -0.00101
Au2 0.00060 0.00039 -0.00131
Au3 0.00265 0.00495 0.00997
Au4 0.00013 -0.00018 -0.00034
Au5 0.06237 0.00129 -0.02005
Au6 -0.00007 -0.00001 0.00005
Au7 0.00599 -0.01925 0.00828
Au8 0.00075 -0.00036 -0.00083

Re32 moved by -0.01500 0.00000 0.00000; energy -668469.838515
Re1 -0.00231 0.00082 0.00067
Re2 -0.00234 -0.00172 -0.00168
Re3 0.00157 0.00028 -0.00096
Re4 0.00358 -0.00276 -0.00116
Re5 0.00532 -0.00812 -0.00563
Re6 -0.00824 0.00355 -0.00196
Re7 0.00305 -0.00407 -0.00045
Re8 -0.01392 -0.01229 -0.00065
Re9 -0.01389 0.00177 0.00409
Re10 -0.00080 0.00095 0.00055
Re11 -0.00071 0.00462 0.00467
Re12 -0.00306 -0.00072 -0.00285
Re13 -0.00214 0.00033 0.00275
Re14 0.00021 0.00042 -0.00163
Re15 0.00254 0.00049 0.00178
Re16 0.00491 -0.00729 -0.00084
Re17 0.01340 -0.00479 0.00246
Re18 -0.00973 0.01692 0.00002
Re19 0.00671 -0.00403 0.00075
Re20 -0.01477 0.00820 -0.00265
Re21 -0.01092 0.01297 -0.00533
Re22 -0.00214 -0.00160 -0.00202
Re23 -0.00240 0.00332 -0.00523
Re24 0.00134 -0.00217 -0.00205
Re25 -0.00164 -0.00053 -0.00289
Re26 -0.00096 -0.00584 0.00709
Re27 0.00071 0.00114 0.00092
Re28 -0.01898 -0.00185 -0.02653
Re29 0.00202 -0.00145 -0.00124
Re30 -0.00568 -0.00905 0.01888
Re31 0.00133 0.00465 0.01783
Re32 0.27765 0.00593 -0.00993
Re33 -0.01809 -0.02730 -0.00137
Re34 -0.00320 0.00055 0.00267
Re35 -0.00098 0.00002 0.00027
Re36 0.00041 -0.00181 -0.00047
Re37 0.00005 0.00095 0.00344
Re38 0.00051 -0.00146 0.00057
Re39 0.00182 -0.00098 -0.00113
Re40 -0.02440 0.01628 0.02718
Re41 -0.00579 -0.00208 0.00230
Re42 -0.01421 0.00196 0.00097
Re43 -0.03757 -0.00625 -0.02027
Re44 -0.01262 0.00423 0.00072
Re45 -0.01631 0.00488 0.00654
Re46 -0.00172 0.00086 -0.00080
Re47 -0.00186 0.00009 0.00062
Re48 0.00129 -0.00069 0.00177
Co1 -0.00038 0.00018 -0.00028
Co2 -0.00061 -0.00148 0.00100
Co3 -0.00068 -0.00033 -0.00018
Co4 -0.00021 0.00335 -0.00196
Co5 -0.00164 0.00036 -0.00053
Co6 -0.00384 -0.00671 -0.01057
Co7 -0.00093 0.00006 0.00107
Co8 0.00113 0.00337 -0.00099
Au1 -0.00194 -0.00070 0.00141
Au2 -0.00094 0.00021 0.00043
Au3 -0.00305 -0.00552 -0.01019
Au4 -0.00067 0.00031 0.00032
Au5 -0.05766 -0.00159 0.01889
Au6 0.00024 -0.00008 -0.00030
Au7 -0.00536 0.02032 -0.00887
Au8 -0.00053 0.00089 0.00096

Re32 moved by -0.00662 0.01346 0.00000; energy -668469.838407
Re1 -0.00059 0.00182 -0.00346
Re2 0.00161 0.00338 0.00079
Re3 0.00068 -0.00027 0.00150
Re4 0.00672 0.00020 0.00035
Re5 0.00895 -0.01008 -0.00114
Re6 -0.00754 0.00582 0.00085
Re7 0.00673 -0.00284 -0.00057
Re8 0.00504 0.01764 0.00111
Re9 -0.00749 0.01080 -0.00353
Re10 -0.00049 0.00253 0.00174
Re11 -0.00441 0.00084 0.00549
Re12 -0.00066 0.00259 0.00413
Re13 -0.00192 0.00187 -0.00099
Re14 0.00158 0.00058 -0.00170
Re15 0.00208 -0.00061 0.00195
Re16 0.00508 -0.00313 0.00173
Re17 0.01148 -0.00202 0.00735
Re18 -0.00811 0.01138 -0.00062
Re19 0.00687 -0.00009 0.00030
Re20 -0.01174 0.00986 -0.00248
Re21 -0.01497 0.01520 -0.00677
Re22 -0.00035 -0.00012 -0.00041
Re23 -0.00438 -0.00198 -0.00491
Re24 0.00198 -0.00120 -0.00184
Re25 -0.00062 -0.00033 -0.00284
Re26 0.00508 0.00432 -0.00784
Re27 0.00025 -0.00067 -0.00095
Re28 -0.02071 0.01036 -0.02690
Re29 0.00018 0.00416 -0.00378
Re30 0.00452 0.00721 -0.01783
Re31 -0.01384 0.04633 0.02790
Re32 0.11839 -0.26688 0.00329
Re33 0.01360 0.02774 0.00039
Re34 -0.00174 0.00151 0.00124
Re35 -0.00193 0.00022 0.00002
Re36 0.00286 0.00189 0.00053
Re37 -0.00070 0.00239 0.00416
Re38 -0.00039 -0.00047 0.00040
Re39 0.00073 -0.00191 -0.00060
Re40 -0.01018 0.01739 0.02592
Re41 0.00048 -0.00057 0.00137
Re42 -0.01922 0.00075 0.00022
Re43 -0.00030 -0.00438 -0.01320
Re44 -0.01419 0.00840 0.00091
Re45 -0.01328 0.00208 0.00531
Re46 -0.00217 0.00310 -0.00185
Re47 -0.00162 -0.00043 0.00012
Re48 0.00164 -0.00099 0.00273
Co1 -0.00069 -0.00006 -0.00093
Co2 -0.00191 -0.00168 0.00101
Co3 -0.00055 -0.00001 -0.00093
Co4 0.00054 0.00144 -0.00131
Co5 -0.00147 0.00066 -0.00014
Co6 0.00369 0.00710 0.01051
Co7 -0.00079 0.00038 0.00104
Co8 0.00177 0.00144 -0.00041
Au1 -0.00006 0.00202 -0.00080
Au2 -0.00070 0.00071 0.00013
Au3 0.00320 0.00515 0.01043
Au4 -0.00029 -0.00010 -0.00020
Au5 -0.01693 -0.00322 0.00624
Au6 0.00021 -0.00008 0.00013
Au7 -0.02666 0.06176 -0.02372
Au8 -0.00233 0.00113 0.00137

Re32 moved by 0.00662 -0.01346 0.00000; energy -668469.838277
Re1 0.00040 -0.00192 0.00380
Re2 -0.00294 -0.00156 -0.00078
Re3 0.00034 0.00004 -0.00088
Re4 -0.00853 0.00035 -0.00173
Re5 -0.01015 0.01022 0.00235
Re6 0.00752 -0.00547 -0.00146
Re7 -0.00603 0.00392 0.00069
Re8 -0.00515 -0.01795 0.00022
Re9 0.00691 -0.00987 0.00352
Re10 0.00079 -0.00348 -0.00124
Re11 0.00322 0.00008 -0.00633
Re12 0.00274 -0.00382 -0.00361
Re13 0.00159 -0.00144 0.00027
Re14 -0.00187 -0.00021 0.00034
Re15 -0.00172 0.00071 -0.00112
Re16 -0.00328 0.00223 -0.00151
Re17 -0.01102 0.00242 -0.00711
Re18 0.00712 -0.01209 0.00058
Re19 -0.00599 -0.00113 -0.00093
Re20 0.01055 -0.00922 0.00231
Re21 0.01341 -0.01383 0.00717
Re22 0.00198 -0.00104 0.00016
Re23 0.00282 0.00276 0.00471
Re24 -0.00116 0.00067 0.00114
Re25 0.00175 -0.00065 0.00215
Re26 -0.00322 -0.00444 0.00715
Re27 -0.00176 0.00176 0.00143
Re28 0.02332 -0.01108 0.02867
Re29 0.00118 -0.00515 0.00368
Re30 -0.00447 -0.00768 0.01889
Re31 0.01683 -0.05227 -0.02915
Re32 -0.11780 0.26743 -0.00210
Re33 -0.01357 -0.02922 -0.00130
Re34 0.00068 -0.00061 -0.00088
Re35 0.00264 -0.00178 0.00030
Re36 -0.00280 -0.00018 -0.00090
Re37 0.00306 -0.00239 -0.00322
Re38 0.00009 0.00095 -0.00076
Re39 -0.00106 0.00236 0.00113
Re40 0.00644 -0.01585 -0.02618
Re41 -0.00249 0.00092 -0.00011
Re42 0.01979 -0.00177 -0.00067
Re43 -0.00074 0.00477 0.01299
Re44 0.01474 -0.00938 -0.00102
Re45 0.01476 -0.00287 -0.00596
Re46 0.00051 -0.00166 0.00275
Re47 0.00211 -0.00140 -0.00036
Re48 -0.00200 0.00092 -0.00164
Co1 0.00047 -0.00012 0.00071
Co2 0.00203 0.00233 -0.00128
Co3 0.00040 -0.00007 0.00115
Co4 -0.00028 -0.00085 0.00077
Co5 0.00061 -0.00071 0.00030
Co6 -0.00356 -0.00733 -0.01088
Co7 0.00070 -0.00141 -0.00071
Co8 -0.00096 -0.00100 0.00100
Au1 -0.00134 -0.00163 0.00121
Au2 0.00035 -0.00021 -0.00109
Au3 -0.00379 -0.00563 -0.01069
Au4 -0.00021 0.00024 0.00021
Au5 0.01795 0.00315 -0.00605
Au6 -0.00002 -0.00002 -0.00038
Au7 0.02545 -0.05720 0.02160
Au8 0.00267 -0.00063 -0.00135

Re32 moved by -0.00395 -0.00634 0.01301; energy -668469.838195
Re1 -0.00172 -0.00149 0.00522
Re2 -0.00227 0.00007 0.00510
Re3 0.00097 -0.00010 0.00278
Re4 -0.00458 -0.00188 -0.00163
Re5 0.00155 0.00116 -0.00181
Re6 -0.00023 -0.00059 -0.00020
Re7 -0.00199 0.00083 -0.00010
Re8 -0.00991 -0.01590 0.00260
Re9 0.00026 0.00117 0.00465
Re10 -0.00102 0.00047 0.00101
Re11 -0.00351 0.00556 0.00158
Re12 0.00172 0.00059 -0.01022
Re13 -0.00040 -0.00133 0.00440
Re14 -0.00144 0.00020 0.00025
Re15 0.00012 0.00066 -0.00071
Re16 0.00077 -0.00482 -0.00041
Re17 -0.00003 0.00244 -0.00352
Re18 0.00201 -0.00232 0.00006
Re19 0.00170 -0.00255 0.00005
Re20 -0.00432 0.00122 0.00063
Re21 -0.00308 0.00386 -0.00182
Re22 0.00330 -0.00183 0.00054
Re23 0.00466 0.00032 0.00131
Re24 0.00068 -0.00087 -0.00083
Re25 0.00147 -0.00012 0.00127
Re26 -0.00662 -0.01294 0.02976
Re27 0.00012 0.00267 0.00687
Re28 0.02840 -0.02318 0.02454
Re29 0.00312 -0.00428 0.00322
Re30 -0.02174 -0.03483 0.06748
Re31 0.00452 -0.01339 0.01014
Re32 0.08520 0.13671 -0.25857
Re33 -0.01720 -0.02896 -0.00308
Re34 -0.00196 -0.00059 0.00249
Re35 0.00074 -0.00089 0.00081
Re36 0.00129 0.00229 0.00002
Re37 0.00139 0.00074 0.00224
Re38 0.00069 -0.00101 0.00087
Re39 0.00015 0.00037 -0.00084
Re40 -0.03683 0.01676 0.02679
Re41 -0.00553 -0.00062 0.00225
Re42 -0.00197 0.00157 -0.00125
Re43 -0.01294 -0.00110 0.01032
Re44 0.00356 -0.00338 0.00153
Re45 0.00408 0.00025 -0.00145
Re46 -0.00049 -0.00155 0.00267
Re47 -0.00066 -0.00066 0.00038
Re48 -0.00078 0.00010 -0.00060
Co1 -0.00008 -0.00001 -0.00014
Co2 0.00321 0.00082 -0.00171
Co3 -0.00069 -0.00014 0.00020
Co4 -0.00027 0.00082 0.00054
Co5 -0.00094 -0.00081 0.00036
Co6 0.00376 0.00413 0.01245
Co7 -0.00068 -0.00127 0.00096
Co8 -0.00100 0.00411 -0.00153
Au1 -0.00255 -0.00273 0.00147
Au2 -0.00061 -0.00016 -0.00085
Au3 0.00821 0.01413 0.02704
Au4 -0.00043 0.00032 0.00032
Au5 -0.03915 0.00080 0.01136
Au6 -0.00036 -0.00069 -0.00009
Au7 0.01937 -0.03799 0.01230
Au8 0.00098 -0.00013 0.00053

Re32 moved by 0.00395 0.00634 -0.01301; energy -668469.838332
Re1 0.00163 0.00146 -0.00496
Re2 0.00086 0.00162 -0.00511
Re3 -0.00002 -0.00013 -0.00253
Re4 0.00266 0.00251 0.00014
Re5 -0.00267 -0.00101 0.00293
Re6 0.00015 0.00079 -0.00032
Re7 0.00270 0.00038 0.00027
Re8 0.00994 0.01569 -0.00117
Re9 -0.00079 -0.00029 -0.00470
Re10 0.00136 -0.00139 -0.00047
Re11 0.00243 -0.00482 -0.00237
Re12 0.00075 -0.00137 0.00965
Re13 0.00020 0.00188 -0.00514
Re14 0.00112 0.00012 -0.00158
Re15 0.00027 -0.00055 0.00162
Re16 0.00095 0.00383 0.00062
Re17 0.00045 -0.00201 0.00366
Re18 -0.00298 0.00176 -0.00001
Re19 -0.00086 0.00117 -0.00061
Re20 0.00280 -0.00039 -0.00086
Re21 0.00157 -0.00242 0.00208
Re22 -0.00175 0.00071 -0.00071
Re23 -0.00635 0.00053 -0.00140
Re24 0.00018 0.00032 0.00010
Re25 -0.00020 -0.00101 -0.00186
Re26 0.00846 0.01285 -0.03095
Re27 -0.00167 -0.00162 -0.00598
Re28 -0.02607 0.02258 -0.02391
Re29 -0.00176 0.00340 -0.00333
Re30 0.02026 0.03168 -0.06057
Re31 -0.00349 0.01158 -0.00979
Re32 -0.08368 -0.13393 0.25464
Re33 0.01744 0.02698 0.00169
Re34 0.00099 0.00159 -0.00214
Re35 0.00006 -0.00069 -0.00053
Re36 -0.00118 -0.00044 -0.00039
Re37 0.00090 -0.00074 -0.00139
Re38 -0.00112 0.00143 -0.00121
Re39 -0.00053 0.00011 0.00143
Re40 0.03339 -0.01517 -0.02794
Re41 0.00315 0.00091 -0.00086
Re42 0.00287 -0.00259 0.00083
Re43 0.01274 0.00159 -0.01039
Re44 -0.00266 0.00218 -0.00166
Re45 -0.00270 -0.00097 0.00080
Re46 -0.00112 0.00299 -0.00180
Re47 0.00117 -0.00116 -0.00064
Re48 0.00037 -0.00017 0.00164
Co1 -0.00019 -0.00018 -0.00006
Co2 -0.00302 -0.00018 0.00141
Co3 0.00046 0.00004 -0.00001
Co4 0.00061 -0.00027 -0.00108
Co5 0.00022 0.00074 -0.00010
Co6 -0.00359 -0.00425 -0.01258
Co7 0.00050 0.00032 -0.00048
Co8 0.00172 -0.00354 0.00211
Au1 0.00107 0.00292 -0.00102
Au2 0.00025 0.00066 -0.00006
Au3 -0.00921 -0.01547 -0.02817
Au4 -0.00009 -0.00020 -0.00033
Au5 0.04093 -0.00140 -0.01104
Au6 0.00058 0.00064 -0.00019
Au7 -0.01962 0.03971 -0.01287
Au8 -0.00082 0.00070 -0.00038

Re33 moved by 0.01500 0.00000 0.00000; energy -668469.838788
Re1 0.00095 -0.00057 0.00114
Re2 -0.00152 0.00030 -0.00077
Re3 0.00167 0.00354 -0.00078
Re4 -0.01397 0.00593 0.00043
Re5 -0.00414 0.00660 -0.00058
Re6 0.00856 -0.00351 -0.00046
Re7 -0.00514 0.00427 0.00027
Re8 0.01159 -0.00097 0.00101
Re9 0.01286 0.01170 0.00065
Re10 0.00219 -0.00347 -0.00564
Re11 0.00303 0.00030 -0.00176
Re12 0.00102 0.00235 0.00056
Re13 0.00230 -0.00032 -0.00297
Re14 -0.00175 0.00134 -0.00098
Re15 -0.00049 0.00205 0.00106
Re16 -0.00526 0.00710 -0.00523
Re17 -0.00358 0.00276 -0.00086
Re18 0.01385 -0.00229 -0.00005
Re19 -0.00094 0.00327 -0.00016
Re20 0.01823 -0.00726 0.00503
Re21 0.01267 -0.00564 0.00245
Re22 0.00066 -0.00323 0.00347
Re23 -0.00077 -0.00109 0.00039
Re24 -0.00102 0.00151 -0.00126
Re25 0.00261 -0.00046 0.00321
Re26 0.00033 0.00067 -0.00067
Re27 0.00150 0.00717 0.00578
Re28 0.00090 0.00271 0.00328
Re29 0.00662 -0.00744 0.01761
Re30 0.00584 -0.00147 0.01074
Re31 0.04209 0.00676 -0.02421
Re32 0.01869 0.02512 -0.00268
Re33 -0.23474 -0.01281 0.04224
Re34 0.00086 -0.00073 -0.00009
Re35 0.00170 -0.00121 -0.00186
Re36 0.00250 0.00179 0.00050
Re37 0.00425 -0.00115 0.00047
Re38 -0.00231 -0.00060 0.00017
Re39 -0.00160 -0.00032 -0.00006
Re40 -0.00397 0.00322 -0.00201
Re41 0.01647 0.00164 -0.02976
Re42 0.01113 -0.01648 -0.00010
Re43 -0.00104 -0.01275 0.01569
Re44 0.00871 -0.01051 -0.00497
Re45 0.01658 -0.00706 0.00126
Re46 0.00046 -0.00101 -0.00025
Re47 0.00340 -0.00233 0.00144
Re48 -0.00082 -0.00095 0.00318
Co1 -0.00028 -0.00036 0.00052
Co2 0.00087 0.00242 0.00065
Co3 0.02978 0.00314 0.00647
Co4 0.00147 0.00080 0.00088
Co5 0.00071 -0.00028 0.00046
Co6 0.00050 0.00059 0.00024
Co7 0.00139 -0.00071 -0.00028
Co8 -0.00087 -0.00133 -0.00075
Au1 0.00350 0.00976 -0.02112
Au2 0.00467 -0.01698 -0.00654
Au3 0.00434 0.00699 -0.01496
Au4 -0.00041 -0.00026 0.00019
Au5 0.00107 -0.00001 0.00019
Au6 0.00048 0.00043 0.00013
Au7 0.00083 0.00071 0.00124
Au8 0.00077 -0.00139 -0.00118

Re33 moved by -0.01500 0.00000 0.00000; energy -668469.838757
Re1 -0.00121 0.00045 -0.00084
Re2 0.00019 0.00145 0.00093
Re3 -0.00070 -0.00379 0.00133
Re4 0.01208 -0.00536 -0.00175
Re5 0.00297 -0.00637 0.00174
Re6 -0.00866 0.00359 -0.00017
Re7 0.00583 -0.00300 -0.00015
Re8 -0.01206 -0.00025 0.00013
Re9 -0.01363 -0.01121 -0.00034
Re10 -0.00195 0.00255 0.00617
Re11 -0.00413 0.00060 0.00082
Re12 0.00102 -0.00366 -0.00012
Re13 -0.00252 0.00075 0.00245
Re14 0.00143 -0.00093 -0.00036
Re15 0.00087 -0.00187 -0.00017
Re16 0.00679 -0.00799 0.00555
Re17 0.00405 -0.00248 0.00099
Re18 -0.01470 0.00174 -0.00002
Re19 0.00159 -0.00473 -0.00049
Re20 -0.01956 0.00799 -0.00507
Re21 -0.01399 0.00692 -0.00214
Re22 0.00096 0.00219 -0.00374
Re23 -0.00067 0.00191 -0.00058
Re24 0.00198 -0.00217 0.00054
Re25 -0.00144 -0.00062 -0.00386
Re26 0.00140 -0.00097 -0.00001
Re27 -0.00304 -0.00614 -0.00525
Re28 0.00026 -0.00253 -0.00293
Re29 -0.00430 0.00623 -0.01667
Re30 -0.00528 0.00119 -0.00970
Re31 -0.03708 -0.00852 0.02334
Re32 -0.01810 -0.02320 0.00251
Re33 0.23397 0.01103 -0.04300
Re34 -0.00193 0.00169 0.00049
Re35 -0.00094 -0.00032 0.00212
Re36 -0.00246 -0.00035 -0.00110
Re37 -0.00189 0.00122 0.00025
Re38 0.00197 0.00107 -0.00053
Re39 0.00129 0.00074 0.00065
Re40 0.00183 -0.00269 0.00032
Re41 -0.02039 -0.00022 0.03266
Re42 -0.01034 0.01561 -0.00033
Re43 0.00033 0.01437 -0.01609
Re44 -0.00777 0.00922 0.00480
Re45 -0.01542 0.00638 -0.00189
Re46 -0.00209 0.00233 0.00117
Re47 -0.00298 0.00044 -0.00170
Re48 0.00022 0.00101 -0.00216
Co1 0.00007 0.00021 -0.00074
Co2 -0.00061 -0.00182 -0.00095
Co3 -0.03177 -0.00331 -0.00676
Co4 -0.00109 -0.00019 -0.00137
Co5 -0.00156 0.00020 -0.00028
Co6 -0.00040 -0.00076 -0.00069
Co7 -0.00159 -0.00039 0.00059
Co8 0.00157 0.00177 0.00132
Au1 -0.00464 -0.00934 0.02166
Au2 -0.00497 0.01686 0.00540
Au3 -0.00494 -0.00742 0.01467
Au4 -0.00010 0.00039 -0.00018
Au5 -0.00073 -0.00039 0.00029
Au6 -0.00032 -0.00061 -0.00038
Au7 -0.00024 -0.00033 -0.00157
Au8 -0.00050 0.00183 0.00120

Re33 moved by -0.00662 0.01346 0.00000; energy -668469.838437
Re1 -0.00186 0.00214 -0.00180
Re2 -0.00024 -0.00051 -0.00019
Re3 0.00226 0.00155 -0.00161
Re4 0.00872 -0.00287 -0.00542
Re5 0.00358 -0.00149 -0.00013
Re6 -0.00567 0.00682 -0.00090
Re7 0.00584 0.00080 -0.00087
Re8 -0.00923 0.00945 0.00206
Re9 0.00554 0.01828 0.00086
Re10 -0.00360 -0.00197 0.00591
Re11 -0.00244 0.00092 -0.00071
Re12 0.00327 -0.00005 0.00030
Re13 -0.00064 -0.00014 0.00104
Re14 0.00062 -0.00149 -0.00063
Re15 0.00006 -0.00087 0.00005
Re16 0.01172 -0.00952 0.00106
Re17 0.00734 0.00009 -0.00077
Re18 -0.01892 0.00099 0.00096
Re19 0.00729 -0.00322 -0.00008
Re20 -0.01595 0.00402 -0.00464
Re21 -0.01420 0.00953 -0.00196
Re22 -0.00311 -0.00161 -0.00396
Re23 -0.00073 0.00485 -0.00200
Re24 0.00206 -0.00135 0.00052
Re25 -0.00129 0.00125 -0.00038
Re26 0.00114 -0.00172 -0.00083
Re27 0.00408 0.00516 0.00682
Re28 0.00306 -0.00116 -0.00167
Re29 0.00818 0.01228 -0.01715
Re30 -0.00086 0.00739 0.01263
Re31 0.00089 -0.00378 0.01411
Re32 0.01608 0.03016 -0.00115
Re33 0.09283 -0.27323 0.00756
Re34 -0.00196 0.00145 0.00038
Re35 -0.00135 0.00184 0.00354
Re36 -0.00163 0.00444 -0.00200
Re37 -0.00071 0.00094 0.00247
Re38 0.00158 -0.00054 -0.00176
Re39 0.00175 -0.00007 0.00080
Re40 0.00175 0.00361 0.00246
Re41 -0.02489 0.01342 0.03160
Re42 -0.00929 0.01210 0.00108
Re43 -0.01687 0.05699 -0.03052
Re44 -0.01394 0.01230 0.00719
Re45 -0.01264 0.00945 0.00018
Re46 -0.00289 0.00184 0.00127
Re47 0.00033 0.00058 -0.00138
Re48 0.00181 0.00073 -0.00068
Co1 -0.00036 0.00014 -0.00004
Co2 -0.00158 -0.00184 -0.00105
Co3 -0.00740 0.00141 -0.00380
Co4 -0.00390 -0.00074 -0.00227
Co5 -0.00146 0.00072 -0.00051
Co6 0.00012 0.00105 0.00044
Co7 -0.00126 0.00052 0.00120
Co8 0.00190 0.00111 0.00138
Au1 0.00598 0.00941 -0.02117
Au2 -0.02271 0.05006 0.01532
Au3 0.00445 0.00589 -0.01328
Au4 -0.00046 0.00044 0.00007
Au5 -0.00028 0.00001 0.00154
Au6 0.00017 0.00010 0.00002
Au7 -0.00021 0.00147 -0.00072
Au8 0.00013 0.00048 0.00123

Re33 moved by 0.00662 -0.01346 0.00000; energy -668469.838336
Re1 0.00172 -0.00225 0.00222
Re2 -0.00114 0.00229 0.00035
Re3 -0.00130 -0.00181 0.00218
Re4 -0.01056 0.00342 0.00414
Re5 -0.00487 0.00165 0.00123
Re6 0.00558 -0.00674 0.00027
Re7 -0.00521 0.00022 0.00093
Re8 0.00903 -0.01073 -0.00086
Re9 -0.00633 -0.01789 -0.00059
Re10 0.00392 0.00117 -0.00537
Re11 0.00127 -0.00004 -0.00017
Re12 -0.00123 -0.00128 0.00015
Re13 0.00046 0.00048 -0.00169
Re14 -0.00094 0.00190 -0.00070
Re15 0.00024 0.00101 0.00084
Re16 -0.01014 0.00862 -0.00078
Re17 -0.00690 0.00037 0.00096
Re18 0.01822 -0.00160 -0.00104
Re19 -0.00651 0.00192 -0.00056
Re20 0.01452 -0.00331 0.00445
Re21 0.01301 -0.00834 0.00224
Re22 0.00469 0.00043 0.00371
Re23 -0.00069 -0.00389 0.00172
Re24 -0.00111 0.00069 -0.00123
Re25 0.00251 -0.00234 -0.00037
Re26 0.00058 0.00143 0.00013
Re27 -0.00571 -0.00409 -0.00634
Re28 -0.00235 0.00127 0.00186
Re29 -0.00591 -0.01350 0.01802
Re30 0.00136 -0.00779 -0.01160
Re31 0.00097 0.00181 -0.01393
Re32 -0.01494 -0.02870 0.00100
Re33 -0.09242 0.27237 -0.00777
Re34 0.00091 -0.00051 -0.00001
Re35 0.00216 -0.00351 -0.00330
Re36 0.00187 -0.00299 0.00167
Re37 0.00311 -0.00091 -0.00170
Re38 -0.00195 0.00102 0.00139
Re39 -0.00208 0.00059 -0.00022
Re40 -0.00398 -0.00264 -0.00390
Re41 0.02097 -0.01239 -0.02860
Re42 0.01017 -0.01299 -0.00153
Re43 0.01456 -0.05240 0.02856
Re44 0.01473 -0.01340 -0.00713
Re45 0.01389 -0.01003 -0.00071
Re46 0.00129 -0.00051 -0.00033
Re47 0.00018 -0.00244 0.00113
Re48 -0.00233 -0.00076 0.00174
Co1 0.00012 -0.00027 -0.00016
Co2 0.00175 0.00246 0.00078
Co3 0.00691 -0.00134 0.00406
Co4 0.00414 0.00130 0.00170
Co5 0.00060 -0.00086 0.00065
Co6 -0.00002 -0.00122 -0.00090
Co7 0.00109 -0.00159 -0.00082
Co8 -0.00121 -0.00063 -0.00081
Au1 -0.00747 -0.00886 0.02180
Au2 0.02421 -0.05344 -0.01767
Au3 -0.00482 -0.00653 0.01306
Au4 -0.00006 -0.00030 -0.00009
Au5 0.00053 -0.00044 -0.00099
Au6 -0.00005 -0.00026 -0.00028
Au7 0.00084 -0.00095 0.00033
Au8 0.00010 0.00003 -0.00112

Re33 moved by -0.00395 -0.00634 0.01301; energy -668469.837829
Re1 0.00168 -0.00286 0.00213
Re2 -0.00007 0.00186 0.00567
Re3 -0.00238 -0.00423 0.00838
Re4 0.00295 -0.00560 0.00037
Re5 -0.00072 -0.00072 0.00153
Re6 -0.00291 -0.00455 0.00066
Re7 -0.00172 -0.00099 0.00032
Re8 -0.00222 -0.00617 0.00319
Re9 -0.00946 -0.01469 0.00257
Re10 -0.00321 0.00459 0.00298
Re11 -0.00338 -0.00007 0.00228
Re12 -0.00111 -0.00378 0.00119
Re13 -0.00365 0.00120 0.00338
Re14 0.00001 0.00079 -0.00113
Re15 -0.00001 0.00029 0.00117
Re16 -0.00760 0.00014 0.00052
Re17 -0.00002 -0.00029 0.00107
Re18 0.00701 -0.00172 -0.00154
Re19 -0.00107 -0.00280 -0.00014
Re20 -0.00563 0.00384 -0.00301
Re21 -0.00167 0.00073 0.00055
Re22 0.00891 -0.00159 0.00257
Re23 0.00075 -0.00403 0.00253
Re24 -0.00054 0.00015 -0.00095
Re25 0.00060 -0.00034 0.00011
Re26 0.00075 0.00035 0.00522
Re27 0.00231 0.00534 0.01717
Re28 -0.00048 -0.00025 0.00241
Re29 0.00774 -0.01257 0.01790
Re30 0.00623 0.00921 0.01623
Re31 -0.02597 -0.00460 0.01772
Re32 -0.01493 -0.02332 0.00003
Re33 0.10386 0.15869 -0.30108
Re34 -0.00049 0.00061 0.00082
Re35 0.00070 -0.00081 0.00122
Re36 -0.00039 0.00064 0.00368
Re37 0.00149 0.00069 0.00117
Re38 0.00028 0.00169 -0.00008
Re39 0.00027 0.00083 0.00088
Re40 -0.00124 -0.00050 0.00181
Re41 -0.02309 0.00743 0.02965
Re42 -0.00472 0.00535 -0.00224
Re43 0.00929 -0.03209 0.01983
Re44 0.00754 -0.00530 -0.00322
Re45 0.00081 -0.00077 -0.00056
Re46 -0.00063 0.00070 0.00084
Re47 0.00033 -0.00066 0.00076
Re48 -0.00171 -0.00015 0.00023
Co1 0.00013 -0.00012 -0.00122
Co2 -0.00135 0.00017 -0.00176
Co3 -0.00187 -0.00382 0.00898
Co4 0.00209 0.00065 0.00118
Co5 -0.00036 0.00007 -0.00027
Co6 0.00042 0.00039 -0.00122
Co7 -0.00059 -0.00066 -0.00016
Co8 0.00046 -0.00054 -0.00124
Au1 -0.02113 -0.03526 0.07260
Au2 -0.00002 -0.00039 -0.00012
Au3 -0.02042 -0.02976 0.05657
Au4 -0.00038 -0.00014 -0.00004
Au5 -0.00008 -0.00042 -0.00026
Au6 0.00002 -0.00020 0.00013
Au7 0.00047 -0.00046 -0.00033
Au8 0.00009 0.00083 0.00037

Re33 moved by 0.00395 0.00634 -0.01301; energy -668469.837902
Re1 -0.00178 0.00265 -0.00169
Re2 -0.00122 -0.00003 -0.00588
Re3 0.00335 0.00399 -0.00775
Re4 -0.00455 0.00604 -0.00179
Re5 -0.00048 0.00101 -0.00048
Re6 0.00260 0.00439 -0.00107
Re7 0.00236 0.00226 -0.00021
Re8 0.00191 0.00521 -0.00198
Re9 0.00863 0.01506 -0.00211
Re10 0.00362 -0.00558 -0.00238
Re11 0.00232 0.00099 -0.00329
Re12 0.00322 0.00252 -0.00090
Re13 0.00327 -0.00072 -0.00386
Re14 -0.00034 -0.00038 -0.00021
Re15 0.00038 -0.00018 -0.00031
Re16 0.00900 -0.00095 -0.00036
Re17 0.00060 0.00067 -0.00096
Re18 -0.00785 0.00112 0.00154
Re19 0.00195 0.00139 -0.00046
Re20 0.00432 -0.00318 0.00289
Re21 -0.00004 0.00075 -0.00024
Re22 -0.00747 0.00053 -0.00272
Re23 -0.00230 0.00505 -0.00283
Re24 0.00143 -0.00069 0.00023
Re25 0.00056 -0.00076 -0.00076
Re26 0.00100 -0.00060 -0.00558
Re27 -0.00385 -0.00429 -0.01679
Re28 0.00119 0.00033 -0.00225
Re29 -0.00607 0.01172 -0.01752
Re30 -0.00565 -0.00916 -0.01437
Re31 0.02771 0.00291 -0.01756
Re32 0.01547 0.02480 -0.00030
Re33 -0.10362 -0.16085 0.29868
Re34 -0.00052 0.00037 -0.00038
Re35 0.00001 -0.00078 -0.00090
Re36 0.00039 0.00082 -0.00454
Re37 0.00084 -0.00076 -0.00034
Re38 -0.00061 -0.00120 -0.00029
Re39 -0.00062 -0.00037 -0.00032
Re40 -0.00087 0.00096 -0.00357
Re41 0.02042 -0.00660 -0.02765
Re42 0.00549 -0.00622 0.00185
Re43 -0.00971 0.03348 -0.02003
Re44 -0.00696 0.00420 0.00321
Re45 0.00071 -0.00005 -0.00003
Re46 -0.00098 0.00068 0.00013
Re47 0.00016 -0.00123 -0.00101
Re48 0.00127 0.00012 0.00083
Co1 -0.00041 -0.00001 0.00100
Co2 0.00148 0.00045 0.00153
Co3 0.00163 0.00371 -0.00877
Co4 -0.00184 -0.00003 -0.00180
Co5 -0.00045 -0.00019 0.00048
Co6 -0.00027 -0.00051 0.00081
Co7 0.00039 -0.00039 0.00057
Co8 0.00030 0.00105 0.00187
Au1 0.01839 0.03312 -0.06719
Au2 -0.00028 0.00083 -0.00083
Au3 0.02157 0.03156 -0.06140
Au4 -0.00011 0.00028 0.00001
Au5 0.00043 0.00003 0.00075
Au6 0.00015 0.00008 -0.00038
Au7 0.00016 0.00093 -0.00004
Au8 0.00014 -0.00036 -0.00030

Re34 moved by 0.01500 0.00000 0.00000; energy -668469.838615
Re1 0.00266 0.00120 0.01230
Re2 -0.00481 0.00812 -0.00202
Re3 0.00420 0.00443 0.00347
Re4 0.00215 0.00617 0.00562
Re5 -0.00104 -0.00030 -0.00048
Re6 0.00115 0.00023 0.00351
Re7 0.00287 0.00294 0.00205
Re8 0.00084 -0.00146 -0.00123
Re9 0.00188 -0.00261 -0.00583
Re10 0.01385 0.01024 0.00069
Re11 0.01655 0.01696 -0.00332
Re12 0.03537 0.00861 -0.02154
Re13 0.01362 -0.00260 -0.00096
Re14 0.03292 -0.00979 -0.04019
Re15 -0.00587 0.00839 -0.00556
Re16 0.00026 0.00162 0.00182
Re17 -0.00176 -0.00031 0.00069
Re18 0.00226 -0.00079 -0.00351
Re19 -0.00128 0.00104 -0.00182
Re20 -0.00037 -0.00105 0.00055
Re21 0.00050 -0.00093 -0.00035
Re22 0.01631 -0.00682 0.00175
Re23 0.01660 -0.00677 0.00399
Re24 -0.00050 0.00397 -0.00074
Re25 0.00914 -0.00387 -0.00136
Re26 0.01209 -0.00968 0.02302
Re27 -0.01372 0.00465 0.00132
Re28 0.00203 0.00310 -0.00105
Re29 -0.00013 0.00031 0.00031
Re30 0.00146 -0.00096 0.00211
Re31 0.00026 0.00207 0.00124
Re32 0.00268 0.00027 -0.00094
Re33 0.00195 -0.00121 -0.00051
Re34 -0.24973 0.00375 0.02209
Re35 0.01690 0.00620 0.00354
Re36 -0.00599 0.00438 0.00039
Re37 0.01253 -0.01565 -0.00050
Re38 -0.00515 0.00190 -0.00030
Re39 -0.00248 0.00412 0.00075
Re40 -0.00237 -0.00021 -0.00152
Re41 -0.00339 0.00143 0.00028
Re42 0.00363 -0.00146 -0.00040
Re43 -0.00079 -0.00079 0.00250
Re44 0.00360 -0.00253 0.00120
Re45 0.00052 -0.00338 0.00283
Re46 0.01418 -0.00384 0.00283
Re47 0.00763 -0.01078 -0.00362
Re48 -0.00309 -0.01448 0.01716
Co1 0.00085 -0.00006 0.00031
Co2 0.00002 0.00037 -0.00016
Co3 0.00140 0.00053 0.00140
Co4 0.02994 0.00350 0.00656
Co5 0.00351 0.00517 -0.00942
Co6 0.00017 -0.00071 0.00020
Co7 -0.00056 -0.00339 -0.00129
Co8 0.00202 -0.00022 -0.00062
Au1 0.00032 0.00038 0.00143
Au2 -0.00024 0.00065 -0.00060
Au3 0.00043 0.00002 0.00005
Au4 0.00083 0.00103 -0.00050
Au5 0.00382 0.00591 -0.01140
Au6 0.00530 -0.01652 -0.00611
Au7 0.00116 -0.00123 -0.00115
Au8 0.00093 0.00074 0.00108

Re34 moved by -0.01500 0.00000 0.00000; energy -668469.838690
Re1 -0.00305 -0.00143 -0.01231
Re2 0.00335 -0.00626 0.00214
Re3 -0.00372 -0.00477 -0.00309
Re4 -0.00400 -0.00555 -0.00702
Re5 -0.00020 0.00054 0.00161
Re6 -0.00122 -0.00002 -0.00417
Re7 -0.00226 -0.00150 -0.00155
Re8 -0.00097 0.00096 0.00254
Re9 -0.00254 0.00313 0.00616
Re10 -0.01342 -0.01115 -0.00020
Re11 -0.01832 -0.01741 0.00250
Re12 -0.03738 -0.01007 0.02328
Re13 -0.01394 0.00296 0.00032
Re14 -0.03129 0.00874 0.03693
Re15 0.00637 -0.00825 0.00631
Re16 0.00140 -0.00264 -0.00160
Re17 0.00229 0.00063 -0.00050
Re18 -0.00327 0.00019 0.00333
Re19 0.00208 -0.00237 0.00128
Re20 -0.00112 0.00187 -0.00074
Re21 -0.00203 0.00240 0.00065
Re22 -0.01440 0.00560 -0.00195
Re23 -0.01813 0.00766 -0.00427
Re24 0.00159 -0.00447 0.00013
Re25 -0.00785 0.00285 0.00070
Re26 -0.01192 0.01058 -0.02502
Re27 0.01221 -0.00350 -0.00087
Re28 -0.00128 -0.00297 0.00132
Re29 0.00130 -0.00081 -0.00053
Re30 -0.00118 0.00062 -0.00131
Re31 0.00066 -0.00393 -0.00077
Re32 -0.00279 0.00027 0.00079
Re33 -0.00085 0.00061 -0.00050
Re34 0.25067 -0.00164 -0.02168
Re35 -0.01580 -0.00686 -0.00303
Re36 0.00599 -0.00269 -0.00069
Re37 -0.00998 0.01546 0.00128
Re38 0.00476 -0.00134 -0.00001
Re39 0.00216 -0.00363 -0.00020
Re40 0.00026 0.00075 -0.00015
Re41 0.00141 -0.00111 0.00102
Re42 -0.00271 0.00036 0.00000
Re43 0.00093 0.00107 -0.00235
Re44 -0.00271 0.00136 -0.00130
Re45 0.00085 0.00252 -0.00341
Re46 -0.01598 0.00534 -0.00190
Re47 -0.00725 0.00899 0.00345
Re48 0.00311 0.01329 -0.01558
Co1 -0.00110 -0.00010 -0.00054
Co2 0.00008 0.00025 -0.00009
Co3 -0.00171 -0.00060 -0.00122
Co4 -0.02790 -0.00286 -0.00651
Co5 -0.00442 -0.00531 0.00964
Co6 -0.00008 0.00052 -0.00065
Co7 0.00046 0.00236 0.00171
Co8 -0.00126 0.00075 0.00129
Au1 -0.00167 0.00000 -0.00103
Au2 -0.00009 -0.00007 -0.00025
Au3 -0.00092 -0.00059 -0.00007
Au4 -0.00137 -0.00088 0.00052
Au5 -0.00345 -0.00642 0.01210
Au6 -0.00518 0.01703 0.00619
Au7 -0.00056 0.00173 0.00089
Au8 -0.00065 -0.00019 -0.00098

Re34 moved by -0.00662 0.01346 0.00000; energy -668469.838339
Re1 0.00300 0.00912 0.01642
Re2 0.00354 -0.00097 0.00007
Re3 0.00182 -0.00148 -0.00170
Re4 0.00361 0.00464 0.00576
Re5 -0.00072 -0.00048 0.00004
Re6 -0.00146 0.00198 -0.00011
Re7 -0.00078 0.00364 -0.00100
Re8 -0.00225 0.00315 0.00402
Re9 -0.00425 -0.00204 0.00565
Re10 0.00584 0.01724 0.00093
Re11 0.00960 0.02702 -0.00171
Re12 0.00032 -0.00454 0.01640
Re13 -0.01954 0.00224 0.00039
Re14 -0.03506 0.01796 0.03641
Re15 0.01152 -0.00922 0.00097
Re16 0.00095 -0.00136 -0.00026
Re17 0.00253 -0.00066 -0.00131
Re18 -0.00231 0.00082 0.00240
Re19 0.00169 -0.00188 0.00041
Re20 -0.00093 0.00386 -0.00223
Re21 -0.00282 0.00223 0.00044
Re22 -0.01286 0.00985 -0.00004
Re23 -0.01565 0.00412 -0.00421
Re24 0.00747 -0.00312 0.00051
Re25 -0.00579 0.00536 -0.00126
Re26 -0.00421 0.01430 -0.02403
Re27 0.01081 -0.00153 -0.00550
Re28 0.00182 0.00226 -0.00216
Re29 0.00169 -0.00129 0.00094
Re30 -0.00119 0.00201 -0.00180
Re31 0.00282 -0.00066 0.00037
Re32 -0.00129 0.00129 -0.00037
Re33 -0.00117 0.00057 -0.00049
Re34 0.11260 -0.27433 -0.02175
Re35 -0.00422 0.01739 0.00320
Re36 0.00564 0.00142 -0.00136
Re37 -0.00891 0.01174 0.00205
Re38 0.00759 0.00024 -0.00116
Re39 0.00299 0.00328 0.00285
Re40 0.00124 -0.00015 -0.00028
Re41 -0.00014 -0.00171 0.00034
Re42 -0.00125 0.00004 0.00229
Re43 0.00216 0.00026 -0.00107
Re44 0.00002 0.00087 -0.00084
Re45 -0.00269 -0.00050 -0.00405
Re46 -0.01509 0.00946 -0.00191
Re47 -0.01346 0.01160 0.00621
Re48 -0.01058 0.04578 -0.02491
Co1 -0.00011 0.00138 0.00093
Co2 -0.00037 0.00029 0.00017
Co3 -0.00406 -0.00072 -0.00158
Co4 -0.00621 0.00087 -0.00418
Co5 0.00320 0.00665 -0.01010
Co6 -0.00015 -0.00007 -0.00041
Co7 0.00082 0.00091 0.00130
Co8 -0.00068 0.00095 0.00103
Au1 -0.00114 0.00074 -0.00096
Au2 0.00022 0.00029 -0.00059
Au3 -0.00033 -0.00019 0.00120
Au4 -0.00208 -0.00107 0.00005
Au5 0.00402 0.00469 -0.00935
Au6 -0.02540 0.05412 0.01851
Au7 0.00012 0.00037 0.00082
Au8 -0.00046 0.00098 -0.00040

Re34 moved by 0.00662 -0.01346 0.00000; energy -668469.838275
Re1 -0.00337 -0.00925 -0.01648
Re2 -0.00482 0.00286 0.00010
Re3 -0.00084 0.00131 0.00229
Re4 -0.00535 -0.00406 -0.00712
Re5 -0.00048 0.00070 0.00107
Re6 0.00130 -0.00173 -0.00041
Re7 0.00127 -0.00221 0.00130
Re8 0.00207 -0.00351 -0.00269
Re9 0.00352 0.00244 -0.00535
Re10 -0.00545 -0.01805 -0.00038
Re11 -0.01169 -0.02720 0.00085
Re12 0.00070 0.00329 -0.01570
Re13 0.01900 -0.00181 -0.00103
Re14 0.03696 -0.01859 -0.03981
Re15 -0.01105 0.00931 -0.00016
Re16 0.00080 0.00038 0.00046
Re17 -0.00197 0.00099 0.00149
Re18 0.00122 -0.00129 -0.00242
Re19 -0.00088 0.00054 -0.00096
Re20 -0.00059 -0.00315 0.00212
Re21 0.00124 -0.00074 -0.00015
Re22 0.01465 -0.01118 -0.00026
Re23 0.01418 -0.00321 0.00405
Re24 -0.00650 0.00245 -0.00112
Re25 0.00701 -0.00634 0.00058
Re26 0.00458 -0.01362 0.02223
Re27 -0.01237 0.00270 0.00591
Re28 -0.00109 -0.00211 0.00244
Re29 -0.00048 0.00077 -0.00115
Re30 0.00139 -0.00231 0.00246
Re31 -0.00190 -0.00118 0.00008
Re32 0.00127 -0.00075 0.00017
Re33 0.00223 -0.00113 -0.00051
Re34 -0.11286 0.27547 0.02170
Re35 0.00514 -0.01809 -0.00279
Re36 -0.00557 0.00049 0.00112
Re37 0.01135 -0.01190 -0.00127
Re38 -0.00788 0.00016 0.00077
Re39 -0.00327 -0.00328 -0.00249
Re40 -0.00331 0.00059 -0.00139
Re41 -0.00184 0.00199 0.00096
Re42 0.00211 -0.00106 -0.00274
Re43 -0.00212 0.00010 0.00118
Re44 0.00076 -0.00209 0.00075
Re45 0.00409 -0.00024 0.00347
Re46 0.01312 -0.00788 0.00285
Re47 0.01403 -0.01356 -0.00663
Re48 0.01205 -0.04967 0.02787
Co1 -0.00014 -0.00156 -0.00117
Co2 0.00049 0.00030 -0.00041
Co3 0.00387 0.00068 0.00183
Co4 0.00678 -0.00039 0.00360
Co5 -0.00398 -0.00676 0.01020
Co6 0.00024 -0.00015 -0.00005
Co7 -0.00089 -0.00198 -0.00088
Co8 0.00142 -0.00046 -0.00041
Au1 -0.00020 -0.00034 0.00138
Au2 -0.00052 0.00029 -0.00025
Au3 -0.00011 -0.00033 -0.00129
Au4 0.00163 0.00122 -0.00004
Au5 -0.00381 -0.00504 0.00998
Au6 0.02364 -0.05036 -0.01712
Au7 0.00051 0.00007 -0.00118
Au8 0.00069 -0.00055 0.00056

Re34 moved by -0.00395 -0.00634 0.01301; energy -668469.838402
Re1 0.01293 0.01229 0.02418
Re2 -0.00011 -0.00074 0.00120
Re3 -0.00289 -0.00084 0.00134
Re4 0.00137 0.00688 0.01454
Re5 0.00039 0.00036 0.00555
Re6 0.00024 0.00021 0.00098
Re7 -0.00048 -0.00015 0.00143
Re8 0.00035 0.00045 0.00245
Re9 -0.00375 0.00474 0.00216
Re10 -0.00874 -0.01366 0.00282
Re11 -0.01282 -0.01899 -0.00152
Re12 -0.02197 -0.00282 0.01566
Re13 0.00712 -0.00168 -0.00294
Re14 -0.03190 0.01697 0.03202
Re15 -0.00721 -0.00096 0.00176
Re16 0.00084 0.00074 0.00100
Re17 0.00068 0.00129 0.00000
Re18 -0.00260 -0.00094 0.00294
Re19 -0.00071 -0.00067 -0.00159
Re20 0.00065 -0.00300 0.00301
Re21 -0.00053 0.00039 0.00058
Re22 0.00161 -0.00131 -0.00080
Re23 -0.00602 0.00398 -0.00260
Re24 -0.00056 -0.00195 -0.00014
Re25 -0.00062 -0.00239 0.00067
Re26 0.01866 -0.01233 0.02204
Re27 0.00080 -0.00360 0.00239
Re28 -0.00264 -0.00463 0.00907
Re29 -0.00019 -0.00087 0.00262
Re30 -0.00040 -0.00166 0.00133
Re31 -0.00187 -0.00396 0.00090
Re32 -0.00292 -0.00027 0.00212
Re33 0.00040 -0.00021 0.00002
Re34 0.08421 0.11892 -0.24967
Re35 -0.00696 -0.01665 -0.00269
Re36 -0.00145 -0.00072 0.00017
Re37 -0.00406 0.00612 -0.00107
Re38 0.00018 0.00085 0.00087
Re39 -0.00089 -0.00224 0.00197
Re40 -0.00102 0.00075 0.00016
Re41 -0.00144 0.00097 -0.00020
Re42 0.00109 -0.00047 0.00137
Re43 -0.00105 0.00024 -0.00036
Re44 0.00034 -0.00044 0.00093
Re45 0.00802 -0.00163 0.00223
Re46 -0.00282 -0.00016 0.00206
Re47 0.00728 -0.00557 -0.00338
Re48 0.00873 -0.02606 0.01746
Co1 -0.00006 0.00011 -0.00076
Co2 0.00058 0.00038 -0.00054
Co3 0.00176 0.00030 0.00128
Co4 -0.00050 -0.00289 0.00771
Co5 -0.00997 -0.01432 0.02966
Co6 -0.00027 0.00016 -0.00051
Co7 0.00063 -0.00195 -0.00117
Co8 -0.00017 0.00085 0.00121
Au1 -0.00009 0.00035 0.00026
Au2 0.00005 0.00054 0.00030
Au3 -0.00077 -0.00031 -0.00065
Au4 -0.00156 -0.00017 -0.00041
Au5 -0.01799 -0.02737 0.05021
Au6 0.00039 -0.00059 -0.00134
Au7 0.00034 0.00050 0.00020
Au8 0.00034 -0.00017 -0.00052

Re34 moved by 0.00395 0.00634 -0.01301; energy -668469.838346
Re1 -0.01354 -0.01295 -0.02508
Re2 -0.00130 0.00251 -0.00101
Re3 0.00398 0.00063 -0.00075
Re4 -0.00322 -0.00621 -0.01571
Re5 -0.00163 -0.00018 -0.00410
Re6 -0.00032 -0.00002 -0.00163
Re7 0.00119 0.00148 -0.00072
Re8 -0.00042 -0.00092 -0.00114
Re9 0.00290 -0.00413 -0.00192
Re10 0.00914 0.01282 -0.00244
Re11 0.01108 0.01883 0.00088
Re12 0.02304 0.00131 -0.01483
Re13 -0.00755 0.00226 0.00228
Re14 0.03248 -0.01748 -0.03405
Re15 0.00795 0.00093 -0.00080
Re16 0.00083 -0.00169 -0.00080
Re17 -0.00017 -0.00097 0.00017
Re18 0.00168 0.00038 -0.00317
Re19 0.00158 -0.00077 0.00107
Re20 -0.00206 0.00368 -0.00308
Re21 -0.00104 0.00104 -0.00034
Re22 -0.00017 0.00022 0.00059
Re23 0.00436 -0.00298 0.00239
Re24 0.00146 0.00130 -0.00052
Re25 0.00199 0.00156 -0.00160
Re26 -0.01781 0.01245 -0.02322
Re27 -0.00264 0.00490 -0.00179
Re28 0.00340 0.00479 -0.00900
Re29 0.00142 0.00041 -0.00302
Re30 0.00062 0.00143 -0.00066
Re31 0.00275 0.00209 -0.00034
Re32 0.00278 0.00078 -0.00221
Re33 0.00062 -0.00040 -0.00109
Re34 -0.08326 -0.11433 0.24771
Re35 0.00804 0.01594 0.00333
Re36 0.00148 0.00237 -0.00044
Re37 0.00656 -0.00632 0.00182
Re38 -0.00063 -0.00045 -0.00121
Re39 0.00054 0.00283 -0.00137
Re40 -0.00104 -0.00025 -0.00185
Re41 -0.00054 -0.00068 0.00150
Re42 -0.00018 -0.00052 -0.00182
Re43 0.00104 0.00011 0.00046
Re44 0.00047 -0.00071 -0.00103
Re45 -0.00652 0.00079 -0.00293
Re46 0.00138 0.00149 -0.00115
Re47 -0.00654 0.00358 0.00302
Re48 -0.00882 0.02491 -0.01586
Co1 -0.00022 -0.00031 0.00048
Co2 -0.00050 0.00025 0.00033
Co3 -0.00194 -0.00040 -0.00102
Co4 0.00085 0.00346 -0.00807
Co5 0.00955 0.01503 -0.03129
Co6 0.00040 -0.00037 0.00007
Co7 -0.00078 0.00092 0.00157
Co8 0.00096 -0.00039 -0.00059
Au1 -0.00132 0.00003 0.00009
Au2 -0.00040 0.00000 -0.00118
Au3 0.00024 -0.00025 0.00059
Au4 0.00109 0.00031 0.00044
Au5 0.01681 0.02478 -0.04537
Au6 -0.00031 0.00052 0.00126
Au7 0.00030 -0.00006 -0.00052
Au8 -0.00010 0.00062 0.00067

Re35 moved by 0.01500 0.00000 0.00000; energy -668469.838130
Re1 0.00806 -0.00332 0.00094
Re2 -0.00250 0.00152 0.00141
Re3 -0.00365 0.00208 0.00064
Re4 -0.00113 0.00049 0.00006
Re5 0.00092 0.00539 -0.00593
Re6 0.00241 -0.00039 0.00006
Re7 0.00418 0.00080 0.00050
Re8 -0.00038 -0.00413 -0.00475
Re9 0.00267 -0.00002 -0.00294
Re10 0.02095 0.02455 0.00082
Re11 0.01301 0.01307 -0.00065
Re12 -0.00077 0.00548 0.00135
Re13 0.01431 -0.00292 -0.00145
Re14 -0.01368 0.00600 -0.00105
Re15 0.03171 -0.02566 -0.04024
Re16 -0.00087 0.00120 0.00162
Re17 -0.00066 -0.00069 0.00001
Re18 0.00074 -0.00124 -0.00188
Re19 -0.00097 -0.00009 -0.00120
Re20 0.00100 -0.00115 -0.00043
Re21 0.00218 0.00172 0.00161
Re22 0.00973 -0.01234 0.00373
Re23 0.01526 -0.00746 -0.00158
Re24 0.06643 0.00964 0.03259
Re25 0.00737 0.00530 -0.01559
Re26 -0.00613 0.00888 0.00593
Re27 0.01233 0.00475 0.02167
Re28 -0.00122 0.00057 -0.00122
Re29 0.00135 0.00249 0.00169
Re30 0.00343 -0.00115 0.00304
Re31 0.00005 0.00189 0.00042
Re32 0.00130 -0.00160 -0.00022
Re33 0.00188 -0.00163 -0.00033
Re34 0.01551 0.00303 -0.00205
Re35 -0.31556 -0.02645 0.01657
Re36 -0.00529 0.00243 -0.01192
Re37 0.01136 -0.01617 0.00001
Re38 0.00136 0.00415 -0.00366
Re39 -0.00355 0.00691 0.00104
Re40 -0.00333 0.00015 -0.00032
Re41 -0.00184 0.00200 -0.00007
Re42 0.00266 -0.00049 -0.00347
Re43 -0.00090 0.00235 0.00162
Re44 0.00142 -0.00440 0.00470
Re45 0.00254 -0.00031 0.00030
Re46 0.01737 -0.00628 -0.00564
Re47 0.01436 -0.01011 0.00147
Re48 -0.00558 0.00545 0.00004
Co1 0.00144 0.00092 -0.00118
Co2 0.00128 -0.00083 -0.00044
Co3 0.00056 0.00080 -0.00084
Co4 0.00355 -0.00352 0.00275
Co5 0.00499 0.00627 0.01096
Co6 0.00114 -0.00067 0.00106
Co7 0.00051 0.00083 -0.00033
Co8 0.00087 -0.00020 -0.00026
Au1 -0.00080 -0.00011 -0.00002
Au2 0.00284 0.00571 0.00912
Au3 -0.00007 -0.00055 -0.00132
Au4 -0.00021 -0.00232 0.00005
Au5 0.00010 0.00012 0.00040
Au6 0.06060 0.00176 -0.01971
Au7 0.00257 -0.00229 0.00160
Au8 0.00080 -0.00023 0.00093

Re35 moved by -0.01500 0.00000 0.00000; energy -668469.838201
Re1 -0.00835 0.00315 -0.00058
Re2 0.00114 0.00019 -0.00131
Re3 0.00457 -0.00247 -0.00007
Re4 -0.00072 0.00008 -0.00150
Re5 -0.00214 -0.00527 0.00713
Re6 -0.00254 0.00069 -0.00055
Re7 -0.00373 0.00041 -0.00020
Re8 0.00036 0.00374 0.00610
Re9 -0.00355 0.00056 0.00322
Re10 -0.02015 -0.02405 -0.00028
Re11 -0.01421 -0.01230 -0.00026
Re12 0.00265 -0.00694 -0.00077
Re13 -0.01446 0.00341 0.00082
Re14 0.01350 -0.00568 -0.00035
Re15 -0.02941 0.02428 0.03896
Re16 0.00261 -0.00217 -0.00136
Re17 0.00123 0.00096 0.00013
Re18 -0.00189 0.00070 0.00187
Re19 0.00175 -0.00128 0.00065
Re20 -0.00248 0.00192 0.00021
Re21 -0.00375 -0.00020 -0.00127
Re22 -0.00823 0.01121 -0.00397
Re23 -0.01651 0.00823 0.00134
Re24 -0.06032 -0.01022 -0.03124
Re25 -0.00620 -0.00617 0.01459
Re26 0.00791 -0.00913 -0.00664
Re27 -0.01520 -0.00279 -0.02233
Re28 0.00197 -0.00044 0.00143
Re29 -0.00015 -0.00299 -0.00185
Re30 -0.00322 0.00085 -0.00238
Re31 0.00092 -0.00365 0.00005
Re32 -0.00142 0.00215 0.00000
Re33 -0.00076 0.00099 -0.00065
Re34 -0.01718 -0.00259 0.00257
Re35 0.31525 0.02424 -0.01720
Re36 0.00493 0.00003 0.01189
Re37 -0.00917 0.01649 0.00082
Re38 -0.00122 -0.00356 0.00309
Re39 0.00334 -0.00649 -0.00049
Re40 0.00130 0.00033 -0.00136
Re41 -0.00011 -0.00170 0.00137
Re42 -0.00180 -0.00053 0.00302
Re43 0.00096 -0.00205 -0.00148
Re44 -0.00070 0.00323 -0.00477
Re45 -0.00112 -0.00049 -0.00091
Re46 -0.01893 0.00764 0.00643
Re47 -0.01422 0.00842 -0.00174
Re48 0.00522 -0.00552 0.00113
Co1 -0.00167 -0.00107 0.00096
Co2 -0.00119 0.00147 0.00019
Co3 -0.00074 -0.00089 0.00106
Co4 -0.00301 0.00387 -0.00327
Co5 -0.00575 -0.00642 -0.01090
Co6 -0.00103 0.00042 -0.00146
Co7 -0.00060 -0.00194 0.00076
Co8 -0.00007 0.00069 0.00091
Au1 -0.00057 0.00049 0.00039
Au2 -0.00327 -0.00509 -0.00988
Au3 -0.00040 -0.00002 0.00124
Au4 -0.00028 0.00241 -0.00004
Au5 0.00019 -0.00060 0.00020
Au6 -0.06493 -0.00196 0.02120
Au7 -0.00190 0.00265 -0.00187
Au8 -0.00051 0.00079 -0.00076

Re35 moved by -0.00662 0.01346 0.00000; energy -668469.838739
Re1 -0.00658 0.00598 0.00108
Re2 0.00127 0.00544 -0.00381
Re3 0.00870 -0.00047 0.00263
Re4 -0.00102 -0.00117 0.00007
Re5 0.00460 0.00534 -0.00545
Re6 -0.00125 0.00086 -0.00361
Re7 -0.00011 0.00410 -0.00202
Re8 -0.00317 0.00035 0.00643
Re9 -0.00093 0.00089 0.00212
Re10 0.00980 0.02534 0.00326
Re11 0.00367 0.01764 -0.00096
Re12 0.00692 -0.00517 -0.00048
Re13 -0.01866 0.00304 -0.00001
Re14 0.01022 -0.00105 0.00423
Re15 -0.02089 0.02614 0.03977
Re16 0.00181 -0.00279 -0.00124
Re17 0.00202 0.00004 -0.00087
Re18 -0.00180 0.00172 0.00289
Re19 0.00288 -0.00041 0.00135
Re20 -0.00234 0.00148 0.00008
Re21 -0.00239 0.00056 -0.00009
Re22 -0.01343 0.01127 -0.00401
Re23 -0.01235 0.01082 -0.00044
Re24 -0.01570 -0.00834 -0.01906
Re25 -0.00032 0.00292 -0.01170
Re26 0.01035 -0.00991 -0.00146
Re27 -0.01672 0.00847 -0.02379
Re28 0.00134 -0.00065 -0.00010
Re29 0.00233 0.00217 0.00139
Re30 -0.00148 0.00083 -0.00180
Re31 0.00274 -0.00026 -0.00066
Re32 -0.00137 0.00173 -0.00010
Re33 -0.00043 0.00279 0.00055
Re34 -0.00220 0.01944 -0.00367
Re35 0.11625 -0.21699 -0.01811
Re36 -0.00414 0.03147 0.01703
Re37 -0.00726 0.01169 0.00068
Re38 0.00490 -0.00013 -0.00022
Re39 0.00363 -0.00332 0.00052
Re40 0.00112 -0.00123 -0.00061
Re41 -0.00075 -0.00088 0.00153
Re42 -0.00229 0.00136 0.00011
Re43 -0.00058 -0.00161 -0.00248
Re44 -0.00170 -0.00119 -0.00348
Re45 -0.00252 0.00157 -0.00184
Re46 -0.01413 0.00368 0.00360
Re47 -0.01025 0.01002 -0.00190
Re48 0.00395 -0.00047 0.00140
Co1 -0.00069 0.00093 -0.00035
Co2 -0.00130 0.00143 0.00033
Co3 -0.00286 -0.00115 0.00146
Co4 -0.00942 0.02344 -0.00448
Co5 0.00246 0.00563 0.00906
Co6 -0.00045 0.00088 -0.00083
Co7 -0.00207 -0.00230 0.00138
Co8 0.00011 0.00026 0.00045
Au1 -0.00110 0.00036 0.00002
Au2 0.00401 0.00603 0.01067
Au3 -0.00014 0.00083 -0.00025
Au4 -0.00026 0.00205 0.00004
Au5 0.00028 -0.00001 0.00059
Au6 -0.02005 -0.00381 0.00752
Au7 -0.00061 0.00100 -0.00140
Au8 0.00035 0.00132 -0.00099

Re35 moved by 0.00662 -0.01346 0.00000; energy -668469.838648
Re1 0.00637 -0.00619 -0.00077
Re2 -0.00268 -0.00331 0.00373
Re3 -0.00784 0.00028 -0.00207
Re4 -0.00085 0.00179 -0.00149
Re5 -0.00591 -0.00515 0.00659
Re6 0.00117 -0.00063 0.00303
Re7 0.00059 -0.00302 0.00252
Re8 0.00309 -0.00088 -0.00509
Re9 0.00022 -0.00033 -0.00186
Re10 -0.00853 -0.02510 -0.00266
Re11 -0.00477 -0.01690 0.00003
Re12 -0.00487 0.00390 0.00100
Re13 0.01863 -0.00266 -0.00067
Re14 -0.01036 0.00126 -0.00569
Re15 0.02335 -0.02707 -0.04090
Re16 -0.00010 0.00182 0.00152
Re17 -0.00145 0.00036 0.00101
Re18 0.00080 -0.00232 -0.00306
Re19 -0.00212 -0.00096 -0.00190
Re20 0.00092 -0.00076 -0.00028
Re21 0.00077 0.00093 0.00039
Re22 0.01492 -0.01231 0.00362
Re23 0.01107 -0.01025 0.00033
Re24 0.01807 0.00780 0.01881
Re25 0.00161 -0.00371 0.01061
Re26 -0.00858 0.00966 0.00073
Re27 0.01357 -0.00651 0.02302
Re28 -0.00063 0.00080 0.00032
Re29 -0.00112 -0.00269 -0.00156
Re30 0.00175 -0.00124 0.00257
Re31 -0.00178 -0.00151 0.00112
Re32 0.00130 -0.00119 -0.00015
Re33 0.00153 -0.00332 -0.00146
Re34 0.00049 -0.01931 0.00436
Re35 -0.11633 0.21381 0.01862
Re36 0.00271 -0.02663 -0.01614
Re37 0.00955 -0.01148 0.00014
Re38 -0.00523 0.00058 -0.00014
Re39 -0.00402 0.00377 0.00009
Re40 -0.00320 0.00170 -0.00105
Re41 -0.00130 0.00119 -0.00025
Re42 0.00323 -0.00241 -0.00052
Re43 0.00071 0.00188 0.00265
Re44 0.00249 0.00009 0.00340
Re45 0.00396 -0.00244 0.00124
Re46 0.01233 -0.00221 -0.00256
Re47 0.01056 -0.01182 0.00162
Re48 -0.00442 0.00026 -0.00025
Co1 0.00046 -0.00110 0.00014
Co2 0.00138 -0.00081 -0.00053
Co3 0.00259 0.00102 -0.00116
Co4 0.01045 -0.02431 0.00447
Co5 -0.00325 -0.00560 -0.00884
Co6 0.00060 -0.00111 0.00038
Co7 0.00192 0.00121 -0.00097
Co8 0.00063 0.00023 0.00019
Au1 -0.00027 0.00005 0.00038
Au2 -0.00427 -0.00551 -0.01142
Au3 -0.00032 -0.00132 0.00022
Au4 -0.00027 -0.00190 -0.00002
Au5 -0.00003 -0.00044 0.00001
Au6 0.01968 0.00339 -0.00748
Au7 0.00121 -0.00054 0.00101
Au8 -0.00013 -0.00085 0.00109

Re35 moved by -0.00395 -0.00634 0.01301; energy -668469.838394
Re1 -0.00067 -0.00001 -0.00064
Re2 -0.00126 -0.00094 0.00353
Re3 -0.00172 -0.00224 -0.00056
Re4 -0.00068 0.00102 0.00308
Re5 -0.00975 -0.01444 0.02851
Re6 -0.00141 -0.00058 0.00379
Re7 -0.00288 -0.00325 0.00383
Re8 -0.00281 0.00419 0.00271
Re9 -0.00350 -0.00017 0.00267
Re10 -0.01448 -0.02424 -0.00367
Re11 -0.00975 -0.01449 0.00305
Re12 -0.00219 -0.00019 0.00039
Re13 -0.00535 0.00212 -0.00044
Re14 0.00054 0.00248 -0.00301
Re15 -0.03561 0.01912 0.03275
Re16 0.00126 -0.00091 -0.00071
Re17 -0.00120 0.00058 0.00159
Re18 -0.00082 0.00100 0.00142
Re19 -0.00048 -0.00065 -0.00156
Re20 -0.00048 0.00065 0.00025
Re21 0.00059 0.00047 0.00128
Re22 -0.00030 0.00222 -0.00305
Re23 -0.00339 -0.00287 0.00067
Re24 -0.00782 0.00018 0.00653
Re25 -0.01348 -0.02437 0.04451
Re26 0.00353 0.00075 -0.00420
Re27 0.01949 -0.01990 0.02289
Re28 0.00163 0.00124 0.00474
Re29 0.00047 -0.00083 0.00532
Re30 0.00009 0.00077 0.00160
Re31 0.00085 -0.00092 0.00140
Re32 -0.00018 0.00028 0.00047
Re33 -0.00136 0.00136 0.00068
Re34 -0.00493 -0.00595 0.00322
Re35 0.10829 0.10090 -0.24241
Re36 0.00339 -0.01028 0.00903
Re37 0.00403 -0.00057 -0.00099
Re38 -0.00315 -0.00173 0.00483
Re39 -0.00035 -0.00336 0.00022
Re40 -0.00099 0.00080 -0.00195
Re41 -0.00024 -0.00063 0.00160
Re42 0.00039 -0.00256 0.00301
Re43 0.00094 0.00022 0.00013
Re44 0.00561 -0.00230 0.00193
Re45 0.00181 -0.00270 0.00133
Re46 0.00175 0.00073 0.00025
Re47 -0.00356 -0.00004 0.00149
Re48 0.00195 -0.00361 0.00021
Co1 -0.00141 -0.00214 -0.00007
Co2 -0.00027 0.00062 0.00011
Co3 0.00117 -0.00010 0.00090
Co4 0.00888 -0.01614 0.00897
Co5 0.00198 0.00483 0.01253
Co6 -0.00059 -0.00116 -0.00082
Co7 0.00263 -0.00021 -0.00152
Co8 0.00041 0.00017 0.00019
Au1 -0.00045 0.00053 0.00039
Au2 0.00882 0.01508 0.02563
Au3 -0.00055 -0.00056 0.00074
Au4 -0.00071 0.00196 -0.00073
Au5 0.00004 -0.00095 0.00060
Au6 -0.04110 0.00122 0.01129
Au7 -0.00041 0.00079 0.00014
Au8 -0.00025 -0.00030 -0.00008

Re35 moved by 0.00395 0.00634 -0.01301; energy -668469.838398
Re1 0.00050 -0.00016 0.00085
Re2 -0.00023 0.00307 -0.00355
Re3 0.00271 0.00208 0.00117
Re4 -0.00113 -0.00031 -0.00413
Re5 0.00841 0.01445 -0.02680
Re6 0.00129 0.00066 -0.00431
Re7 0.00311 0.00345 -0.00207
Re8 0.00263 -0.00443 -0.00143
Re9 0.00261 0.00065 -0.00234
Re10 0.01574 0.02466 0.00462
Re11 0.00850 0.01512 -0.00407
Re12 0.00417 -0.00118 0.00014
Re13 0.00518 -0.00169 -0.00034
Re14 -0.00080 -0.00217 0.00167
Re15 0.03761 -0.02005 -0.03257
Re16 0.00050 -0.00009 0.00092
Re17 0.00172 -0.00016 -0.00146
Re18 -0.00015 -0.00163 -0.00153
Re19 0.00129 -0.00075 0.00101
Re20 -0.00092 0.00008 -0.00045
Re21 -0.00217 0.00098 -0.00098
Re22 0.00183 -0.00338 0.00284
Re23 0.00174 0.00375 -0.00079
Re24 0.00883 -0.00073 -0.00732
Re25 0.01613 0.02577 -0.05055
Re26 -0.00190 -0.00100 0.00353
Re27 -0.02230 0.02175 -0.02280
Re28 -0.00087 -0.00104 -0.00494
Re29 0.00077 0.00040 -0.00548
Re30 0.00010 -0.00107 -0.00087
Re31 0.00002 -0.00100 -0.00095
Re32 0.00005 0.00027 -0.00069
Re33 0.00240 -0.00191 -0.00169
Re34 0.00351 0.00638 -0.00265
Re35 -0.10855 -0.10493 0.24596
Re36 -0.00360 0.01213 -0.00934
Re37 -0.00175 0.00056 0.00173
Re38 0.00314 0.00218 -0.00531
Re39 0.00000 0.00394 0.00042
Re40 -0.00109 -0.00030 0.00024
Re41 -0.00170 0.00097 -0.00031
Re42 0.00044 0.00145 -0.00342
Re43 -0.00095 0.00009 0.00005
Re44 -0.00463 0.00112 -0.00205
Re45 -0.00040 0.00181 -0.00192
Re46 -0.00337 0.00061 0.00075
Re47 0.00412 -0.00191 -0.00166
Re48 -0.00239 0.00350 0.00089
Co1 0.00131 0.00217 -0.00017
Co2 0.00040 -0.00006 -0.00043
Co3 -0.00126 -0.00003 -0.00068
Co4 -0.00822 0.01623 -0.00935
Co5 -0.00283 -0.00497 -0.01266
Co6 0.00064 0.00097 0.00026
Co7 -0.00282 -0.00086 0.00194
Co8 0.00035 0.00034 0.00046
Au1 -0.00091 -0.00013 0.00001
Au2 -0.00870 -0.01371 -0.02564
Au3 0.00006 0.00004 -0.00081
Au4 0.00021 -0.00188 0.00078
Au5 0.00021 0.00044 0.00003
Au6 0.03990 -0.00107 -0.01140
Au7 0.00098 -0.00031 -0.00052
Au8 0.00051 0.00085 0.00018

Re36 moved by 0.01500 0.00000 0.00000; energy -668469.838365
Re1 -0.01048 0.00810 -0.00054
Re2 0.00502 0.00494 -0.01048
Re3 0.00919 -0.00364 -0.00159
Re4 -0.00014 -0.00156 0.00018
Re5 0.00192 0.00047 -0.00042
Re6 0.00200 0.00607 -0.00696
Re7 -0.00235 -0.00362 0.00085
Re8 0.00428 0.00105 -0.00018
Re9 -0.00094 0.00325 -0.00181
Re10 0.04066 0.01494 -0.00613
Re11 -0.00268 0.00632 -0.00133
Re12 0.00844 -0.00056 -0.00055
Re13 -0.01071 0.00869 0.00097
Re14 0.01030 -0.00335 0.00337
Re15 0.01177 -0.00454 -0.00468
Re16 0.00334 -0.00148 -0.00175
Re17 0.00120 -0.00188 0.00118
Re18 -0.00107 0.00055 -0.00003
Re19 0.00878 -0.00086 -0.00355
Re20 -0.00190 0.00256 0.00027
Re21 -0.00225 0.00247 -0.00005
Re22 0.00009 -0.01942 0.00448
Re23 -0.00712 0.00550 0.00178
Re24 0.01433 -0.01069 -0.00364
Re25 -0.00141 0.00128 -0.00205
Re26 0.00979 -0.00216 0.00170
Re27 0.00594 0.00187 0.01285
Re28 0.00140 -0.00188 -0.00086
Re29 0.00303 0.00040 0.00241
Re30 0.00265 0.00678 0.00652
Re31 0.00921 0.00020 0.00307
Re32 -0.00041 0.00326 0.00269
Re33 0.00314 -0.00106 -0.00041
Re34 -0.00655 0.00384 -0.00164
Re35 -0.00466 -0.00746 -0.00060
Re36 -0.29066 -0.04773 -0.02907
Re37 -0.00033 0.00312 0.00345
Re38 0.01413 -0.01462 -0.00633
Re39 0.01440 -0.01547 0.00645
Re40 0.00168 -0.00010 -0.00005
Re41 0.00039 -0.00126 0.00031
Re42 -0.00052 0.00099 -0.00003
Re43 -0.00240 -0.00253 0.00022
Re44 -0.00113 0.00038 0.00031
Re45 -0.00027 -0.00134 -0.00035
Re46 -0.00270 0.00643 0.00133
Re47 0.06180 0.01858 0.01456
Re48 0.01410 -0.01057 0.00145
Co1 0.00135 -0.00055 -0.00062
Co2 -0.00134 0.00085 0.00029
Co3 0.01469 -0.00252 -0.00889
Co4 0.00071 0.00033 -0.00057
Co5 0.00108 -0.00145 0.00013
Co6 0.00044 -0.00124 0.00014
Co7 0.00188 -0.00132 -0.00013
Co8 -0.00039 -0.00007 0.00021
Au1 -0.00093 0.00038 0.00000
Au2 0.02687 -0.01674 0.02568
Au3 0.02108 0.03436 -0.00051
Au4 0.00034 -0.00098 -0.00035
Au5 -0.00024 -0.00035 0.00021
Au6 0.01999 0.03397 -0.00026
Au7 -0.00024 0.00037 -0.00033
Au8 0.00243 0.00068 -0.00030

Re36 moved by -0.01500 0.00000 0.00000; energy -668469.838339
Re1 0.01040 -0.00829 0.00080
Re2 -0.00661 -0.00304 0.01059
Re3 -0.00823 0.00352 0.00222
Re4 -0.00166 0.00218 -0.00166
Re5 -0.00314 -0.00027 0.00152
Re6 -0.00201 -0.00596 0.00632
Re7 0.00295 0.00481 -0.00080
Re8 -0.00421 -0.00153 0.00181
Re9 0.00017 -0.00277 0.00219
Re10 -0.03651 -0.01571 0.00541
Re11 0.00176 -0.00548 0.00038
Re12 -0.00643 -0.00075 0.00099
Re13 0.01042 -0.00817 -0.00166
Re14 -0.01055 0.00370 -0.00467
Re15 -0.01136 0.00473 0.00555
Re16 -0.00166 0.00057 0.00204
Re17 -0.00064 0.00222 -0.00104
Re18 0.00000 -0.00114 0.00000
Re19 -0.00800 -0.00061 0.00302
Re20 0.00042 -0.00180 -0.00045
Re21 0.00073 -0.00100 0.00037
Re22 0.00116 0.01959 -0.00490
Re23 0.00572 -0.00476 -0.00183
Re24 -0.01316 0.01001 0.00294
Re25 0.00264 -0.00244 0.00131
Re26 -0.00804 0.00182 -0.00226
Re27 -0.00701 -0.00108 -0.01257
Re28 -0.00068 0.00200 0.00102
Re29 -0.00182 -0.00089 -0.00261
Re30 -0.00243 -0.00707 -0.00562
Re31 -0.00827 -0.00197 -0.00262
Re32 0.00035 -0.00267 -0.00283
Re33 -0.00182 0.00040 -0.00031
Re34 0.00543 -0.00276 0.00216
Re35 0.00557 0.00520 0.00063
Re36 0.29057 0.04975 0.02965
Re37 0.00266 -0.00308 -0.00281
Re38 -0.01428 0.01490 0.00588
Re39 -0.01504 0.01620 -0.00605
Re40 -0.00376 0.00065 -0.00166
Re41 -0.00244 0.00154 0.00095
Re42 0.00143 -0.00204 -0.00039
Re43 0.00247 0.00295 -0.00018
Re44 0.00195 -0.00161 -0.00041
Re45 0.00160 0.00063 -0.00027
Re46 0.00090 -0.00515 -0.00049
Re47 -0.06631 -0.02077 -0.01636
Re48 -0.01482 0.01069 -0.00038
Co1 -0.00153 0.00046 0.00046
Co2 0.00149 -0.00025 -0.00051
Co3 -0.01560 0.00284 0.00968
Co4 -0.00042 0.00021 -0.00011
Co5 -0.00194 0.00139 0.00005
Co6 -0.00035 0.00108 -0.00059
Co7 -0.00209 0.00024 0.00056
Co8 0.00115 0.00057 0.00046
Au1 -0.00044 0.00001 0.00040
Au2 -0.02581 0.01623 -0.02490
Au3 -0.02100 -0.03348 0.00035
Au4 -0.00086 0.00109 0.00037
Au5 0.00054 -0.00008 0.00036
Au6 -0.02022 -0.03541 -0.00001
Au7 0.00087 0.00004 0.00002
Au8 -0.00219 -0.00018 0.00049

Re36 moved by -0.00662 0.01346 0.00000; energy -668469.838460
Re1 0.01187 -0.00620 0.00077
Re2 -0.00246 0.00931 -0.01323
Re3 -0.00597 0.00615 -0.00048
Re4 -0.00180 0.00280 -0.00224
Re5 -0.00278 0.00137 0.00042
Re6 0.00578 0.00438 -0.00759
Re7 -0.00259 0.00812 -0.00286
Re8 -0.00192 0.00212 0.00070
Re9 0.00194 0.00116 -0.00311
Re10 -0.00637 -0.00739 0.00151
Re11 0.00522 -0.00358 0.00039
Re12 -0.00199 0.00625 0.00116
Re13 0.01229 -0.00570 -0.00187
Re14 -0.02072 0.00516 -0.00652
Re15 -0.01925 0.00510 0.00754
Re16 -0.00109 0.00078 0.00071
Re17 -0.00088 0.00281 -0.00155
Re18 0.00159 -0.00045 -0.00078
Re19 -0.00165 -0.00510 -0.00024
Re20 -0.00082 -0.00090 0.00038
Re21 0.00098 -0.00048 0.00000
Re22 -0.00503 0.05849 -0.01524
Re23 0.00511 0.00108 -0.00161
Re24 -0.01292 0.00963 0.00279
Re25 0.00424 -0.00047 0.00157
Re26 -0.00566 0.00600 0.00082
Re27 -0.00211 0.00682 0.00885
Re28 -0.00060 0.00253 0.00142
Re29 -0.00174 -0.00054 -0.00151
Re30 0.00459 0.00406 0.00741
Re31 -0.00331 -0.00509 0.00025
Re32 0.00252 0.00119 0.00192
Re33 0.00045 0.00418 0.00192
Re34 0.00530 0.00096 0.00134
Re35 0.00429 0.03007 0.00307
Re36 0.08428 -0.26282 0.03397
Re37 0.00419 -0.00193 -0.00244
Re38 -0.00959 0.00861 0.00540
Re39 -0.00931 0.00901 -0.00444
Re40 -0.00314 0.00097 -0.00048
Re41 -0.00250 0.00189 0.00173
Re42 0.00191 -0.00065 -0.00026
Re43 -0.00415 0.00760 0.00395
Re44 0.00307 -0.00165 -0.00044
Re45 0.00369 -0.00065 -0.00084
Re46 0.00605 -0.00331 -0.00040
Re47 -0.02147 -0.00847 -0.00627
Re48 -0.01577 0.00906 -0.00001
Co1 -0.00136 0.00081 -0.00066
Co2 0.00092 -0.00090 -0.00027
Co3 -0.01039 0.01163 0.01007
Co4 -0.00254 0.00177 0.00067
Co5 -0.00190 0.00113 0.00036
Co6 -0.00107 -0.00029 -0.00070
Co7 -0.00172 0.00065 0.00041
Co8 0.00064 -0.00030 0.00024
Au1 -0.00051 0.00017 0.00036
Au2 -0.02578 0.01777 -0.02582
Au3 0.02156 0.03107 -0.00035
Au4 -0.00113 0.00178 -0.00027
Au5 0.00020 -0.00063 0.00045
Au6 0.02139 0.03319 -0.00027
Au7 0.00078 -0.00001 -0.00001
Au8 -0.00093 -0.00010 0.00022

Re36 moved by 0.00662 -0.01346 0.00000; energy -668469.838496
Re1 -0.01191 0.00603 -0.00052
Re2 0.00146 -0.00777 0.01324
Re3 0.00700 -0.00637 0.00114
Re4 -0.00005 -0.00220 0.00088
Re5 0.00155 -0.00114 0.00070
Re6 -0.00586 -0.00422 0.00703
Re7 0.00322 -0.00693 0.00306
Re8 0.00199 -0.00277 0.00098
Re9 -0.00271 -0.00065 0.00346
Re10 0.00747 0.00645 -0.00128
Re11 -0.00643 0.00449 -0.00117
Re12 0.00397 -0.00760 -0.00071
Re13 -0.01262 0.00623 0.00117
Re14 0.02005 -0.00464 0.00500
Re15 0.01992 -0.00505 -0.00683
Re16 0.00281 -0.00166 -0.00053
Re17 0.00137 -0.00249 0.00166
Re18 -0.00262 -0.00012 0.00080
Re19 0.00251 0.00359 -0.00038
Re20 -0.00072 0.00173 -0.00055
Re21 -0.00248 0.00191 0.00031
Re22 0.00480 -0.05531 0.01386
Re23 -0.00655 -0.00002 0.00133
Re24 0.01404 -0.01034 -0.00347
Re25 -0.00301 -0.00062 -0.00230
Re26 0.00734 -0.00626 -0.00135
Re27 0.00049 -0.00562 -0.00826
Re28 0.00137 -0.00238 -0.00129
Re29 0.00293 -0.00003 0.00122
Re30 -0.00434 -0.00443 -0.00661
Re31 0.00421 0.00336 0.00008
Re32 -0.00258 -0.00061 -0.00208
Re33 0.00073 -0.00482 -0.00258
Re34 -0.00633 -0.00018 -0.00105
Re35 -0.00238 -0.03467 -0.00380
Re36 -0.08447 0.26433 -0.03410
Re37 -0.00186 0.00191 0.00310
Re38 0.00923 -0.00821 -0.00571
Re39 0.00894 -0.00851 0.00507
Re40 0.00110 -0.00046 -0.00122
Re41 0.00047 -0.00160 -0.00037
Re42 -0.00101 -0.00037 -0.00019
Re43 0.00413 -0.00713 -0.00376
Re44 -0.00227 0.00042 0.00032
Re45 -0.00231 -0.00009 0.00020
Re46 -0.00756 0.00456 0.00142
Re47 0.02079 0.00640 0.00567
Re48 0.01502 -0.00897 0.00107
Co1 0.00107 -0.00093 0.00045
Co2 -0.00078 0.00150 0.00003
Co3 0.00950 -0.01130 -0.00928
Co4 0.00282 -0.00119 -0.00114
Co5 0.00107 -0.00128 -0.00015
Co6 0.00116 0.00011 0.00023
Co7 0.00160 -0.00171 -0.00003
Co8 0.00010 0.00081 0.00042
Au1 -0.00087 0.00022 0.00004
Au2 0.02699 -0.01799 0.02657
Au3 -0.02108 -0.03070 0.00022
Au4 0.00060 -0.00154 0.00026
Au5 0.00010 0.00020 0.00013
Au6 -0.02220 -0.03441 0.00002
Au7 -0.00013 0.00043 -0.00030
Au8 0.00120 0.00062 -0.00015

Re36 moved by -0.00395 -0.00634 0.01301; energy -668469.838348
Re1 -0.00168 -0.00015 0.00102
Re2 -0.01204 -0.02142 0.04166
Re3 -0.00099 -0.00209 0.00324
Re4 -0.00015 -0.00126 0.00095
Re5 -0.00060 -0.00376 0.00317
Re6 -0.00989 -0.01415 0.03040
Re7 0.00415 -0.00438 -0.00084
Re8 0.00015 -0.00216 0.00606
Re9 -0.00169 -0.00200 0.00374
Re10 -0.03482 0.00110 0.01452
Re11 -0.00173 -0.00075 -0.00074
Re12 -0.00133 -0.00401 0.00100
Re13 -0.00028 -0.00156 0.00016
Re14 0.00526 -0.00129 -0.00060
Re15 0.00293 0.00183 -0.00202
Re16 -0.00179 0.00015 0.00244
Re17 -0.00194 -0.00167 0.00352
Re18 -0.00114 -0.00019 0.00147
Re19 -0.00566 0.00066 -0.00111
Re20 -0.00238 0.00046 -0.00069
Re21 0.00058 -0.00096 0.00029
Re22 0.01531 -0.03598 0.01474
Re23 -0.00049 -0.00150 -0.00011
Re24 0.00320 -0.00287 0.00065
Re25 -0.00057 -0.00122 0.00277
Re26 0.00010 -0.00121 -0.00035
Re27 0.00537 0.01175 0.01669
Re28 0.00236 0.00096 0.00264
Re29 0.00237 -0.00045 0.00098
Re30 0.00258 0.00396 0.01739
Re31 0.00097 0.00126 -0.00265
Re32 -0.00081 -0.00073 -0.00171
Re33 0.00015 -0.00347 0.00231
Re34 0.00001 -0.00232 0.00049
Re35 -0.00900 -0.00218 0.01013
Re36 0.07086 0.16784 -0.22067
Re37 0.00326 -0.00104 0.00575
Re38 -0.00336 0.00266 -0.00213
Re39 -0.00123 0.00364 -0.00164
Re40 -0.00183 0.00197 0.00029
Re41 -0.00241 0.00172 0.00135
Re42 0.00015 -0.00169 0.00109
Re43 0.00243 0.00081 -0.00304
Re44 0.00178 -0.00079 -0.00030
Re45 -0.00180 0.00216 -0.00011
Re46 -0.00359 0.00029 0.00029
Re47 0.00618 -0.01065 0.00860
Re48 -0.00067 0.00211 0.00273
Co1 0.00058 0.00098 0.00111
Co2 0.00010 0.00071 -0.00030
Co3 -0.01689 0.00497 0.01306
Co4 0.00111 -0.00024 -0.00177
Co5 -0.00088 -0.00109 0.00039
Co6 0.00026 -0.00007 0.00186
Co7 -0.00037 -0.00137 0.00102
Co8 0.00056 0.00059 -0.00015
Au1 -0.00075 0.00030 0.00091
Au2 0.02861 -0.01844 0.02137
Au3 -0.01720 -0.02649 -0.00084
Au4 0.00021 -0.00024 0.00144
Au5 -0.00020 0.00036 0.00029
Au6 -0.02232 -0.03756 -0.00197
Au7 0.00107 -0.00006 -0.00015
Au8 -0.00018 0.00022 -0.00009

Re36 moved by 0.00395 0.00634 -0.01301; energy -668469.838470
Re1 0.00156 0.00002 -0.00068
Re2 0.01246 0.02572 -0.04662
Re3 0.00204 0.00200 -0.00276
Re4 -0.00164 0.00185 -0.00228
Re5 -0.00062 0.00394 -0.00192
Re6 0.00956 0.01406 -0.03050
Re7 -0.00333 0.00543 0.00087
Re8 -0.00077 0.00096 -0.00268
Re9 0.00076 0.00224 -0.00329
Re10 0.03664 -0.00239 -0.01428
Re11 0.00068 0.00165 -0.00019
Re12 0.00340 0.00265 -0.00057
Re13 0.00000 0.00202 -0.00076
Re14 -0.00558 0.00171 -0.00074
Re15 -0.00257 -0.00174 0.00288
Re16 0.00342 -0.00106 -0.00209
Re17 0.00245 0.00202 -0.00330
Re18 0.00008 -0.00037 -0.00157
Re19 0.00630 -0.00205 0.00043
Re20 0.00088 0.00028 0.00061
Re21 -0.00203 0.00241 0.00002
Re22 -0.01472 0.03627 -0.01522
Re23 -0.00104 0.00246 -0.00013
Re24 -0.00240 0.00234 -0.00122
Re25 0.00202 -0.00002 -0.00373
Re26 0.00171 0.00109 -0.00002
Re27 -0.00746 -0.01171 -0.01733
Re28 -0.00160 -0.00081 -0.00246
Re29 -0.00113 -0.00005 -0.00116
Re30 -0.00221 -0.00404 -0.01639
Re31 0.00004 -0.00306 0.00304
Re32 0.00075 0.00129 0.00143
Re33 0.00099 0.00296 -0.00284
Re34 -0.00109 0.00327 -0.00014
Re35 0.00996 0.00047 -0.00999
Re36 -0.07260 -0.16729 0.22370
Re37 -0.00114 0.00116 -0.00518
Re38 0.00303 -0.00216 0.00182
Re39 0.00082 -0.00320 0.00222
Re40 -0.00022 -0.00148 -0.00192
Re41 0.00038 -0.00138 -0.00002
Re42 0.00077 0.00063 -0.00160
Re43 -0.00247 -0.00040 0.00313
Re44 -0.00096 -0.00045 0.00025
Re45 0.00313 -0.00280 -0.00047
Re46 0.00198 0.00101 0.00056
Re47 -0.00578 0.00887 -0.00897
Re48 0.00032 -0.00224 -0.00157
Co1 -0.00068 -0.00103 -0.00129
Co2 -0.00002 -0.00007 0.00012
Co3 0.01625 -0.00478 -0.01254
Co4 -0.00087 0.00089 0.00115
Co5 0.00002 0.00093 -0.00021
Co6 -0.00025 -0.00021 -0.00245
Co7 0.00018 0.00028 -0.00067
Co8 0.00025 -0.00015 0.00082
Au1 -0.00061 0.00010 -0.00041
Au2 -0.02794 0.01847 -0.02183
Au3 0.01726 0.02683 0.00097
Au4 -0.00070 0.00052 -0.00147
Au5 0.00048 -0.00077 0.00027
Au6 0.02178 0.03618 0.00115
Au7 -0.00043 0.00045 -0.00016
Au8 0.00047 0.00028 0.00020

Re37 moved by 0.01500 0.00000 0.00000; energy -668469.838616
Re1 0.01205 -0.00740 -0.00028
Re2 0.03973 0.02110 0.01134
Re3 -0.00116 0.00484 0.00093
Re4 -0.00122 0.00281 -0.00113
Re5 -0.00156 0.00274 0.00123
Re6 0.00712 -0.00074 -0.00358
Re7 -0.00027 0.00162 0.00015
Re8 0.00182 -0.00151 0.00019
Re9 0.00178 0.00003 -0.00138
Re10 0.01517 -0.01640 0.00667
Re11 0.01484 -0.01428 -0.00649
Re12 -0.01024 0.00766 0.00159
Re13 0.00687 0.00121 -0.00030
Re14 -0.00222 -0.01218 -0.00536
Re15 -0.00625 0.00296 -0.00125
Re16 0.00042 0.00213 -0.00137
Re17 0.00264 0.00065 -0.00392
Re18 -0.00214 -0.00251 -0.00016
Re19 0.00213 0.00428 -0.00756
Re20 0.00254 0.00035 -0.00111
Re21 0.00095 0.00003 -0.00043
Re22 0.00973 -0.00226 0.00681
Re23 0.00814 -0.00240 0.00071
Re24 -0.01072 0.00850 -0.00085
Re25 0.01419 -0.00956 0.00062
Re26 -0.00424 0.00160 0.00113
Re27 -0.00276 -0.01692 0.00442
Re28 -0.00093 -0.00091 -0.00003
Re29 -0.00160 -0.00128 -0.00006
Re30 -0.00210 -0.00380 -0.00011
Re31 -0.00048 0.00037 0.00035
Re32 0.00121 -0.00121 -0.00019
Re33 0.00360 -0.00095 0.00051
Re34 0.01074 -0.00528 -0.00534
Re35 0.01067 -0.00511 0.00450
Re36 -0.00149 0.00351 0.00325
Re37 -0.25044 -0.03074 0.00824
Re38 -0.00203 0.00751 -0.00108
Re39 0.05441 0.01433 -0.01819
Re40 0.00431 0.00266 0.01094
Re41 -0.00136 0.00321 0.00077
Re42 0.00636 0.00032 0.00298
Re43 0.00124 0.00648 0.00770
Re44 0.00355 -0.00083 0.00068
Re45 0.00265 -0.00257 0.00014
Re46 0.00752 -0.00353 0.00126
Re47 0.00573 0.00529 -0.01745
Re48 -0.00428 0.00246 -0.00017
Co1 0.00458 -0.00216 0.00049
Co2 -0.00115 0.00051 -0.00019
Co3 0.00055 -0.00100 0.00006
Co4 0.00102 -0.00027 -0.00025
Co5 0.00145 -0.00198 0.00011
Co6 0.01177 -0.00158 -0.01147
Co7 0.00954 0.01390 0.00008
Co8 0.01041 -0.00183 0.01210
Au1 -0.00071 0.00015 0.00015
Au2 -0.00056 0.00000 -0.00045
Au3 0.00056 -0.00040 0.00015
Au4 0.01536 0.02850 0.00118
Au5 -0.00024 -0.00052 -0.00026
Au6 0.00064 -0.00058 -0.00044
Au7 0.00041 0.00057 -0.00049
Au8 0.00177 0.00048 -0.00011

Re37 moved by -0.01500 0.00000 0.00000; energy -668469.838672
Re1 -0.01247 0.00746 0.00063
Re2 -0.03729 -0.01905 -0.01018
Re3 0.00227 -0.00497 -0.00030
Re4 -0.00073 -0.00221 -0.00031
Re5 0.00040 -0.00250 -0.00012
Re6 -0.00714 0.00091 0.00292
Re7 0.00092 -0.00041 0.00001
Re8 -0.00193 0.00107 0.00113
Re9 -0.00254 0.00047 0.00159
Re10 -0.01452 0.01522 -0.00595
Re11 -0.01622 0.01537 0.00584
Re12 0.01233 -0.00908 -0.00107
Re13 -0.00709 -0.00069 -0.00034
Re14 0.00157 0.01367 0.00436
Re15 0.00671 -0.00294 0.00199
Re16 0.00126 -0.00303 0.00149
Re17 -0.00196 -0.00022 0.00365
Re18 0.00115 0.00197 0.00020
Re19 -0.00128 -0.00569 0.00706
Re20 -0.00395 0.00044 0.00094
Re21 -0.00256 0.00135 0.00078
Re22 -0.00823 0.00131 -0.00691
Re23 -0.00965 0.00336 -0.00094
Re24 0.01145 -0.00900 0.00021
Re25 -0.01274 0.00830 -0.00123
Re26 0.00588 -0.00176 -0.00184
Re27 0.00186 0.01689 -0.00374
Re28 0.00171 0.00096 0.00018
Re29 0.00271 0.00085 -0.00017
Re30 0.00233 0.00348 0.00103
Re31 0.00141 -0.00214 0.00001
Re32 -0.00118 0.00181 -0.00001
Re33 -0.00253 0.00029 -0.00149
Re34 -0.01177 0.00625 0.00569
Re35 -0.00986 0.00352 -0.00417
Re36 0.00150 -0.00178 -0.00350
Re37 0.25281 0.02983 -0.00917
Re38 0.00139 -0.00710 0.00082
Re39 -0.05941 -0.01399 0.02006
Re40 -0.00641 -0.00227 -0.01320
Re41 -0.00067 -0.00297 0.00045
Re42 -0.00560 -0.00139 -0.00354
Re43 -0.00125 -0.00606 -0.00748
Re44 -0.00276 -0.00032 -0.00087
Re45 -0.00120 0.00177 -0.00081
Re46 -0.00908 0.00476 -0.00038
Re47 -0.00493 -0.00739 0.01749
Re48 0.00380 -0.00247 0.00132
Co1 -0.00486 0.00204 -0.00080
Co2 0.00128 0.00008 -0.00004
Co3 -0.00077 0.00088 0.00024
Co4 -0.00074 0.00088 -0.00034
Co5 -0.00228 0.00190 0.00015
Co6 -0.01093 0.00100 0.01043
Co7 -0.00980 -0.01533 0.00029
Co8 -0.01023 0.00276 -0.01194
Au1 -0.00068 0.00026 0.00024
Au2 0.00023 0.00053 -0.00044
Au3 -0.00095 -0.00011 -0.00026
Au4 -0.01541 -0.02721 -0.00112
Au5 0.00052 0.00009 0.00082
Au6 -0.00050 0.00049 0.00021
Au7 0.00021 -0.00015 0.00017
Au8 -0.00163 0.00001 0.00023

Re37 moved by -0.00662 0.01346 0.00000; energy -668469.838657
Re1 -0.01313 0.00797 0.00145
Re2 -0.01143 -0.00813 -0.00245
Re3 0.00587 -0.00379 -0.00143
Re4 -0.00174 -0.00162 -0.00085
Re5 -0.00080 -0.00160 0.00049
Re6 -0.00151 -0.00280 -0.00022
Re7 0.00178 0.00025 -0.00050
Re8 -0.00137 0.00255 -0.00022
Re9 -0.00094 0.00062 0.00030
Re10 -0.00930 0.00748 -0.00487
Re11 -0.01063 0.00789 0.00473
Re12 0.01373 -0.00657 -0.00098
Re13 -0.00080 0.00722 0.00028
Re14 -0.00351 0.04330 0.00981
Re15 0.00582 0.00123 0.00088
Re16 0.00371 0.00080 -0.00152
Re17 -0.00070 0.00341 -0.00337
Re18 -0.00410 0.00513 -0.00304
Re19 0.00392 0.00287 -0.00811
Re20 -0.00333 0.00144 0.00009
Re21 -0.00275 0.00279 -0.00101
Re22 -0.00310 0.00436 0.00732
Re23 -0.00741 0.00639 0.00084
Re24 0.01289 -0.00594 0.00055
Re25 -0.01212 0.00738 -0.00060
Re26 0.00686 0.00091 -0.00137
Re27 -0.01003 0.05348 -0.01924
Re28 0.00261 0.00115 -0.00044
Re29 0.00357 0.00001 0.00078
Re30 -0.00178 0.00606 0.00388
Re31 0.00174 -0.00124 0.00001
Re32 -0.00140 0.00291 0.00136
Re33 -0.00188 0.00039 -0.00031
Re34 -0.01959 0.00806 0.00731
Re35 -0.01864 0.00540 -0.00456
Re36 0.00347 -0.00085 -0.00218
Re37 0.08462 -0.23822 0.00726
Re38 0.00309 -0.00457 0.00174
Re39 -0.01581 -0.00758 0.00438
Re40 -0.00127 0.00515 0.00983
Re41 0.00190 0.00089 0.00059
Re42 -0.00077 -0.00351 -0.00065
Re43 0.00440 0.00454 0.00715
Re44 -0.00175 -0.00023 0.00066
Re45 -0.00071 0.00247 0.00026
Re46 -0.00821 0.00636 0.00133
Re47 0.00342 0.00852 -0.01579
Re48 0.00394 -0.00011 0.00269
Co1 -0.00283 0.00100 -0.00048
Co2 0.00019 -0.00069 -0.00038
Co3 -0.00139 0.00038 0.00002
Co4 -0.00114 0.00125 -0.00064
Co5 -0.00412 0.00341 0.00022
Co6 -0.00557 0.00780 0.00974
Co7 0.00860 0.01589 0.00050
Co8 -0.00656 0.01135 -0.01228
Au1 -0.00047 -0.00006 0.00020
Au2 -0.00032 -0.00005 -0.00034
Au3 -0.00089 -0.00042 0.00005
Au4 0.01786 0.02586 0.00127
Au5 0.00017 -0.00085 0.00094
Au6 -0.00040 0.00158 -0.00033
Au7 0.00059 0.00041 -0.00044
Au8 -0.00056 0.00053 -0.00030

Re37 moved by 0.00662 -0.01346 0.00000; energy -668469.838645
Re1 0.01275 -0.00792 -0.00110
Re2 0.01116 0.01015 0.00282
Re3 -0.00510 0.00364 0.00186
Re4 -0.00022 0.00225 -0.00057
Re5 -0.00036 0.00179 0.00064
Re6 0.00143 0.00300 -0.00029
Re7 -0.00110 0.00094 0.00060
Re8 0.00131 -0.00296 0.00156
Re9 0.00016 -0.00016 0.00002
Re10 0.00968 -0.00842 0.00539
Re11 0.00951 -0.00707 -0.00555
Re12 -0.01164 0.00518 0.00150
Re13 0.00066 -0.00677 -0.00094
Re14 0.00174 -0.03928 -0.01003
Re15 -0.00551 -0.00092 0.00002
Re16 -0.00198 -0.00171 0.00165
Re17 0.00125 -0.00295 0.00316
Re18 0.00305 -0.00565 0.00297
Re19 -0.00304 -0.00428 0.00757
Re20 0.00189 -0.00071 -0.00029
Re21 0.00117 -0.00134 0.00125
Re22 0.00496 -0.00554 -0.00738
Re23 0.00605 -0.00552 -0.00105
Re24 -0.01215 0.00544 -0.00120
Re25 0.01360 -0.00863 -0.00003
Re26 -0.00512 -0.00140 0.00088
Re27 0.01030 -0.05636 0.02105
Re28 -0.00186 -0.00109 0.00056
Re29 -0.00243 -0.00042 -0.00102
Re30 0.00209 -0.00651 -0.00322
Re31 -0.00079 -0.00055 0.00040
Re32 0.00137 -0.00236 -0.00165
Re33 0.00295 -0.00097 -0.00069
Re34 0.01827 -0.00694 -0.00678
Re35 0.01974 -0.00717 0.00505
Re36 -0.00342 0.00257 0.00192
Re37 -0.08286 0.23768 -0.00825
Re38 -0.00336 0.00503 -0.00219
Re39 0.01415 0.00809 -0.00364
Re40 -0.00086 -0.00472 -0.01202
Re41 -0.00395 -0.00063 0.00064
Re42 0.00167 0.00244 0.00031
Re43 -0.00442 -0.00410 -0.00690
Re44 0.00253 -0.00087 -0.00076
Re45 0.00208 -0.00327 -0.00089
Re46 0.00658 -0.00506 -0.00045
Re47 -0.00325 -0.01027 0.01582
Re48 -0.00445 0.00005 -0.00149
Co1 0.00256 -0.00114 0.00037
Co2 -0.00004 0.00128 0.00014
Co3 0.00118 -0.00048 0.00027
Co4 0.00138 -0.00054 0.00003
Co5 0.00332 -0.00352 -0.00015
Co6 0.00636 -0.00837 -0.01072
Co7 -0.00913 -0.01726 -0.00011
Co8 0.00670 -0.01040 0.01239
Au1 -0.00090 0.00046 0.00019
Au2 -0.00002 0.00058 -0.00054
Au3 0.00039 -0.00012 -0.00018
Au4 -0.01755 -0.02486 -0.00121
Au5 0.00011 0.00043 -0.00038
Au6 0.00056 -0.00182 0.00013
Au7 0.00004 0.00001 0.00011
Au8 0.00083 -0.00001 0.00039

Re37 moved by -0.00395 -0.00634 0.01301; energy -668469.838248
Re1 0.00065 0.00004 0.00152
Re2 0.00226 -0.00781 0.00668
Re3 -0.00196 -0.00028 0.00067
Re4 0.00130 -0.00113 0.00027
Re5 -0.00121 0.00151 -0.00021
Re6 -0.00531 0.00185 -0.00101
Re7 -0.00056 0.00055 0.00200
Re8 -0.00374 -0.00264 0.00322
Re9 -0.00390 0.00152 0.00193
Re10 -0.00186 0.00343 -0.00135
Re11 -0.00460 0.00391 -0.00075
Re12 0.00162 -0.00247 0.00019
Re13 -0.00296 -0.00424 0.00172
Re14 -0.00906 -0.00143 0.00693
Re15 0.00201 -0.00231 0.00083
Re16 -0.00128 -0.00280 0.00349
Re17 -0.00489 -0.00881 0.01827
Re18 0.00321 -0.00406 -0.00102
Re19 -0.00640 -0.01234 0.02791
Re20 -0.00057 -0.00344 0.00278
Re21 0.00175 -0.00231 0.00247
Re22 0.00696 0.01075 0.01296
Re23 -0.00164 0.00006 0.00063
Re24 -0.00074 -0.00169 -0.00043
Re25 -0.00028 0.00015 0.00171
Re26 -0.00028 -0.00128 -0.00012
Re27 0.01762 -0.03641 0.01843
Re28 -0.00229 0.00040 0.00074
Re29 0.00216 -0.00060 -0.00047
Re30 0.00200 0.00163 -0.00308
Re31 0.00022 -0.00090 0.00166
Re32 -0.00255 0.00200 0.00131
Re33 0.00032 0.00174 0.00072
Re34 0.00233 0.00091 -0.00161
Re35 0.00421 -0.00167 -0.00107
Re36 0.00199 -0.00098 0.00499
Re37 0.08832 0.13839 -0.25666
Re38 -0.00029 -0.00095 -0.00070
Re39 -0.04226 0.00067 0.01692
Re40 0.00303 0.00651 0.01359
Re41 -0.00040 0.00201 0.00133
Re42 0.00105 0.00132 -0.00289
Re43 0.00189 0.00261 0.01651
Re44 0.00246 -0.00118 0.00071
Re45 0.00277 -0.00016 0.00091
Re46 -0.00301 -0.00231 0.00147
Re47 -0.01927 -0.03254 0.05946
Re48 -0.00158 0.00105 0.00602
Co1 -0.00126 0.00022 -0.00208
Co2 -0.00032 0.00119 0.00021
Co3 0.00022 -0.00002 0.00219
Co4 0.00026 -0.00017 -0.00003
Co5 0.00092 -0.00126 -0.00171
Co6 -0.01453 0.00432 0.01495
Co7 -0.00640 -0.01194 0.00263
Co8 0.01119 -0.01160 0.01433
Au1 -0.00024 -0.00005 0.00028
Au2 0.00057 0.00036 -0.00118
Au3 -0.00052 -0.00023 0.00045
Au4 -0.01769 -0.02768 -0.00184
Au5 0.00005 0.00046 -0.00009
Au6 0.00037 -0.00017 0.00125
Au7 0.00037 0.00038 -0.00003
Au8 -0.00024 -0.00005 0.00109

Re37 moved by 0.00395 0.00634 -0.01301; energy -668469.838274
Re1 -0.00071 -0.00024 -0.00120
Re2 -0.00341 0.00939 -0.00652
Re3 0.00292 0.00007 -0.00007
Re4 -0.00331 0.00176 -0.00175
Re5 0.00001 -0.00134 0.00125
Re6 0.00549 -0.00176 0.00054
Re7 0.00128 0.00064 -0.00183
Re8 0.00364 0.00220 -0.00198
Re9 0.00327 -0.00106 -0.00179
Re10 0.00223 -0.00434 0.00191
Re11 0.00345 -0.00307 -0.00017
Re12 0.00042 0.00110 0.00029
Re13 0.00275 0.00478 -0.00230
Re14 0.00846 0.00202 -0.00814
Re15 -0.00164 0.00244 0.00008
Re16 0.00321 0.00219 -0.00342
Re17 0.00600 0.01021 -0.02052
Re18 -0.00440 0.00370 0.00108
Re19 0.00746 0.01125 -0.02906
Re20 -0.00087 0.00420 -0.00302
Re21 -0.00339 0.00388 -0.00233
Re22 -0.00482 -0.01103 -0.01205
Re23 0.00011 0.00079 -0.00097
Re24 0.00161 0.00114 -0.00027
Re25 0.00138 -0.00118 -0.00243
Re26 0.00209 0.00097 -0.00045
Re27 -0.01803 0.03607 -0.01759
Re28 0.00311 -0.00033 -0.00061
Re29 -0.00101 0.00015 0.00007
Re30 -0.00168 -0.00200 0.00391
Re31 0.00065 -0.00086 -0.00116
Re32 0.00255 -0.00148 -0.00159
Re33 0.00075 -0.00233 -0.00174
Re34 -0.00335 0.00010 0.00199
Re35 -0.00349 0.00002 0.00134
Re36 -0.00159 0.00257 -0.00503
Re37 -0.08497 -0.13687 0.25357
Re38 -0.00014 0.00148 0.00039
Re39 0.04012 0.00011 -0.01602
Re40 -0.00535 -0.00638 -0.01605
Re41 -0.00163 -0.00180 -0.00004
Re42 -0.00024 -0.00234 0.00248
Re43 -0.00201 -0.00244 -0.01649
Re44 -0.00173 0.00003 -0.00088
Re45 -0.00135 -0.00064 -0.00158
Re46 0.00125 0.00342 -0.00035
Re47 0.01783 0.02767 -0.05418
Re48 0.00084 -0.00084 -0.00465
Co1 0.00092 -0.00027 0.00192
Co2 0.00050 -0.00061 -0.00042
Co3 -0.00037 0.00004 -0.00171
Co4 0.00001 0.00085 -0.00057
Co5 -0.00161 0.00109 0.00190
Co6 0.01506 -0.00478 -0.01567
Co7 0.00610 0.01063 -0.00214
Co8 -0.01082 0.01236 -0.01390
Au1 -0.00116 0.00046 0.00013
Au2 -0.00095 0.00022 0.00027
Au3 0.00009 -0.00027 -0.00057
Au4 0.01781 0.02882 0.00232
Au5 0.00028 -0.00091 0.00062
Au6 -0.00022 -0.00016 -0.00144
Au7 0.00026 0.00003 -0.00044
Au8 0.00031 0.00049 -0.00094

Re38 moved by 0.01500 0.00000 0.00000; energy -668469.838645
Re1 -0.00611 0.00443 -0.00108
Re2 0.01377 -0.00464 0.00018
Re3 0.00983 -0.01013 0.00288
Re4 0.00012 0.00094 0.00056
Re5 -0.00033 -0.00287 0.00447
Re6 -0.00095 0.00186 0.00124
Re7 0.00168 -0.00018 -0.00284
Re8 -0.00093 0.00148 -0.00043
Re9 -0.00217 0.00023 0.00039
Re10 0.01919 -0.01511 -0.02777
Re11 -0.01340 0.00693 -0.00188
Re12 0.01256 -0.01711 -0.00016
Re13 0.00315 -0.01876 -0.01739
Re14 0.01139 0.01116 -0.00175
Re15 0.01662 0.02379 0.00069
Re16 0.00223 -0.00303 -0.00094
Re17 0.00183 -0.00077 0.00030
Re18 -0.00171 0.00165 0.00034
Re19 0.00216 -0.00137 0.00152
Re20 0.00060 0.00291 0.00203
Re21 -0.00104 0.00056 0.00052
Re22 -0.00265 0.00173 -0.00027
Re23 -0.00310 0.00275 0.00004
Re24 0.00916 -0.00062 -0.01109
Re25 0.04941 0.00777 0.02010
Re26 0.01402 -0.00589 -0.00146
Re27 0.01569 -0.00652 -0.00253
Re28 0.00444 0.00143 0.00337
Re29 0.00227 -0.00120 -0.00039
Re30 -0.00074 -0.00097 -0.00125
Re31 0.00149 -0.00133 -0.00066
Re32 -0.00076 -0.00031 0.00044
Re33 -0.00160 0.00062 -0.00020
Re34 -0.00550 0.00670 0.00220
Re35 0.00149 0.00537 0.00003
Re36 0.01415 -0.00263 -0.00123
Re37 -0.00041 0.00274 0.00107
Re38 -0.25689 -0.00522 -0.00032
Re39 0.01816 0.00208 0.00224
Re40 0.00306 -0.00126 -0.00327
Re41 -0.00070 -0.00269 -0.00427
Re42 0.00598 0.00058 -0.00812
Re43 0.00262 -0.00076 0.00013
Re44 0.00218 0.00561 -0.00652
Re45 -0.00096 0.00031 -0.00085
Re46 0.02262 0.00036 0.03467
Re47 -0.00643 0.00701 0.00301
Re48 0.00880 -0.00344 0.00084
Co1 0.00118 -0.00322 0.00474
Co2 0.00279 0.00312 0.00491
Co3 0.00023 -0.00023 0.00031
Co4 0.00120 0.00032 -0.00131
Co5 0.00098 -0.00004 -0.00035
Co6 0.00086 -0.00405 0.00150
Co7 0.02239 0.00310 -0.00599
Co8 0.00022 0.00031 -0.00005
Au1 0.00010 0.00050 -0.00097
Au2 -0.00012 0.00026 -0.00095
Au3 0.00003 -0.00257 -0.00021
Au4 0.00047 0.00025 -0.00092
Au5 0.00040 -0.00019 0.00015
Au6 0.00125 0.00074 -0.00023
Au7 0.00133 0.00081 -0.00010
Au8 0.00241 0.00671 0.01291

Re38 moved by -0.01500 0.00000 0.00000; energy -668469.838545
Re1 0.00594 -0.00456 0.00132
Re2 -0.01544 0.00657 0.00001
Re3 -0.00893 0.00993 -0.00230
Re4 -0.00199 -0.00030 -0.00191
Re5 -0.00084 0.00316 -0.00347
Re6 0.00087 -0.00165 -0.00188
Re7 -0.00103 0.00137 0.00299
Re8 0.00078 -0.00198 0.00177
Re9 0.00139 0.00028 -0.00012
Re10 -0.02035 0.01535 0.02995
Re11 0.01233 -0.00607 0.00100
Re12 -0.01046 0.01564 0.00067
Re13 -0.00251 0.01805 0.01641
Re14 -0.01174 -0.01072 0.00041
Re15 -0.01692 -0.02516 0.00027
Re16 -0.00055 0.00210 0.00115
Re17 -0.00129 0.00111 -0.00017
Re18 0.00061 -0.00235 -0.00044
Re19 -0.00129 -0.00003 -0.00204
Re20 -0.00201 -0.00207 -0.00211
Re21 -0.00053 0.00090 -0.00018
Re22 0.00433 -0.00283 0.00005
Re23 0.00154 -0.00191 -0.00024
Re24 -0.00839 0.00011 0.01067
Re25 -0.05248 -0.00888 -0.02240
Re26 -0.01192 0.00557 0.00078
Re27 -0.01744 0.00778 0.00336
Re28 -0.00382 -0.00141 -0.00335
Re29 -0.00107 0.00070 0.00015
Re30 0.00115 0.00057 0.00199
Re31 -0.00047 -0.00044 0.00105
Re32 0.00065 0.00092 -0.00062
Re33 0.00268 -0.00121 -0.00081
Re34 0.00441 -0.00568 -0.00177
Re35 -0.00109 -0.00718 0.00038
Re36 -0.01426 0.00439 0.00093
Re37 0.00301 -0.00275 -0.00040
Re38 0.25834 0.00712 -0.00127
Re39 -0.01788 -0.00078 -0.00168
Re40 -0.00496 0.00175 0.00158
Re41 -0.00141 0.00293 0.00555
Re42 -0.00479 -0.00138 0.00735
Re43 -0.00257 0.00111 -0.00007
Re44 -0.00147 -0.00683 0.00652
Re45 0.00236 -0.00109 0.00019
Re46 -0.02247 -0.00026 -0.03227
Re47 0.00713 -0.00899 -0.00319
Re48 -0.00931 0.00350 0.00024
Co1 -0.00162 0.00322 -0.00488
Co2 -0.00263 -0.00252 -0.00502
Co3 -0.00046 0.00013 -0.00004
Co4 -0.00095 0.00028 0.00073
Co5 -0.00181 -0.00008 0.00048
Co6 -0.00072 0.00391 -0.00197
Co7 -0.02074 -0.00412 0.00588
Co8 0.00055 0.00026 0.00066
Au1 -0.00153 -0.00008 0.00144
Au2 -0.00023 0.00028 0.00013
Au3 -0.00050 0.00210 0.00007
Au4 -0.00101 -0.00005 0.00093
Au5 -0.00011 -0.00025 0.00042
Au6 -0.00113 -0.00086 -0.00002
Au7 -0.00069 -0.00040 -0.00022
Au8 -0.00228 -0.00619 -0.01262

Re38 moved by -0.00662 0.01346 0.00000; energy -668469.838444
Re1 0.00475 -0.00007 0.00149
Re2 -0.01331 0.01005 -0.00240
Re3 -0.01449 0.01281 -0.00339
Re4 -0.00364 0.00363 -0.00317
Re5 -0.00367 -0.00123 -0.00419
Re6 -0.00029 0.00009 -0.00213
Re7 -0.00168 0.00254 0.00041
Re8 -0.00067 -0.00153 0.00119
Re9 0.00159 -0.00144 0.00032
Re10 -0.00810 0.01739 0.03094
Re11 0.01031 -0.00239 0.00433
Re12 -0.00709 0.00986 -0.00048
Re13 -0.01968 0.06315 0.02840
Re14 0.00431 0.01522 -0.00152
Re15 0.01354 0.02796 0.00119
Re16 0.00011 0.00345 0.00264
Re17 -0.00123 0.00023 0.00041
Re18 0.00229 -0.00001 0.00171
Re19 0.00003 0.00014 -0.00084
Re20 0.00127 0.00261 0.00183
Re21 -0.00032 0.00061 -0.00012
Re22 0.00851 -0.00124 0.00090
Re23 0.00386 0.00374 -0.00232
Re24 -0.00432 0.00702 -0.01173
Re25 -0.01141 -0.00652 -0.01471
Re26 -0.01218 0.01009 -0.00166
Re27 -0.01320 0.00396 0.00263
Re28 -0.00289 0.00023 -0.00088
Re29 -0.00179 0.00030 0.00006
Re30 0.00304 -0.00005 0.00240
Re31 -0.00143 0.00074 0.00224
Re32 0.00178 0.00056 -0.00112
Re33 0.00073 -0.00187 0.00005
Re34 0.00316 -0.00144 0.00083
Re35 0.00329 -0.00226 -0.00015
Re36 -0.01960 0.00433 -0.00028
Re37 0.00854 -0.00284 -0.00002
Re38 0.10757 -0.25113 -0.00352
Re39 -0.00734 0.01629 0.00157
Re40 -0.00157 0.00144 0.00027
Re41 -0.00476 -0.00067 0.00558
Re42 -0.00031 0.00353 -0.00754
Re43 -0.00089 0.00121 -0.00286
Re44 0.00468 0.00339 -0.00584
Re45 0.00164 -0.00090 -0.00128
Re46 -0.02303 0.00977 -0.03105
Re47 0.01125 -0.01005 -0.00064
Re48 -0.00781 0.00687 0.00073
Co1 -0.00814 0.02586 -0.00902
Co2 0.00144 0.00449 0.00486
Co3 -0.00026 -0.00020 -0.00020
Co4 -0.00006 0.00166 -0.00171
Co5 -0.00108 0.00019 -0.00118
Co6 0.00104 0.00119 -0.00119
Co7 -0.00001 -0.00005 0.00263
Co8 0.00037 0.00055 0.00037
Au1 -0.00427 0.00073 0.00232
Au2 -0.00008 0.00120 -0.00022
Au3 -0.00029 0.00104 0.00036
Au4 -0.00096 0.00106 0.00036
Au5 0.00001 -0.00031 0.00032
Au6 -0.00188 -0.00089 0.00022
Au7 0.00002 0.00029 -0.00028
Au8 0.00458 0.00564 0.01408

Re38 moved by 0.00662 -0.01346 0.00000; energy -668469.838488
Re1 -0.00485 0.00007 -0.00131
Re2 0.01171 -0.00798 0.00250
Re3 0.01552 -0.01307 0.00417
Re4 0.00173 -0.00283 0.00178
Re5 0.00238 0.00136 0.00527
Re6 0.00011 0.00018 0.00148
Re7 0.00226 -0.00135 -0.00034
Re8 0.00062 0.00108 0.00017
Re9 -0.00235 0.00195 -0.00007
Re10 0.00666 -0.01734 -0.02897
Re11 -0.01148 0.00324 -0.00518
Re12 0.00911 -0.01117 0.00099
Re13 0.02182 -0.06749 -0.03095
Re14 -0.00465 -0.01471 0.00017
Re15 -0.01432 -0.02900 -0.00023
Re16 0.00160 -0.00454 -0.00251
Re17 0.00171 0.00013 -0.00028
Re18 -0.00343 -0.00069 -0.00177
Re19 0.00080 -0.00147 0.00024
Re20 -0.00263 -0.00178 -0.00192
Re21 -0.00122 0.00087 0.00046
Re22 -0.00683 0.00000 -0.00108
Re23 -0.00528 -0.00335 0.00232
Re24 0.00524 -0.00761 0.01126
Re25 0.01139 0.00557 0.01372
Re26 0.01412 -0.01051 0.00107
Re27 0.01162 -0.00283 -0.00205
Re28 0.00368 -0.00013 0.00101
Re29 0.00295 -0.00078 -0.00030
Re30 -0.00274 -0.00028 -0.00159
Re31 0.00237 -0.00254 -0.00177
Re32 -0.00187 -0.00005 0.00091
Re33 0.00035 0.00125 -0.00108
Re34 -0.00412 0.00249 -0.00041
Re35 -0.00249 0.00059 0.00033
Re36 0.01942 -0.00257 -0.00003
Re37 -0.00608 0.00276 0.00072
Re38 -0.10850 0.25509 0.00234
Re39 0.00735 -0.01491 -0.00101
Re40 -0.00046 -0.00096 -0.00195
Re41 0.00276 0.00107 -0.00442
Re42 0.00139 -0.00426 0.00677
Re43 0.00087 -0.00082 0.00303
Re44 -0.00390 -0.00464 0.00584
Re45 -0.00019 0.00011 0.00063
Re46 0.02335 -0.00941 0.03378
Re47 -0.01063 0.00819 0.00045
Re48 0.00734 -0.00684 0.00035
Co1 0.00708 -0.02432 0.00827
Co2 -0.00137 -0.00385 -0.00500
Co3 0.00006 0.00007 0.00047
Co4 0.00032 -0.00108 0.00114
Co5 0.00036 -0.00028 0.00133
Co6 -0.00087 -0.00144 0.00080
Co7 0.00013 -0.00109 -0.00229
Co8 0.00044 -0.00001 0.00025
Au1 0.00296 -0.00036 -0.00202
Au2 -0.00029 -0.00063 -0.00064
Au3 -0.00014 -0.00161 -0.00052
Au4 0.00042 -0.00100 -0.00041
Au5 0.00030 -0.00014 0.00028
Au6 0.00207 0.00077 -0.00049
Au7 0.00059 0.00012 0.00000
Au8 -0.00427 -0.00521 -0.01375

Re38 moved by -0.00395 -0.00634 0.01301; energy -668469.838325
Re1 0.00318 -0.00197 0.00022
Re2 -0.00402 -0.00063 0.00234
Re3 -0.00005 0.00064 -0.00158
Re4 0.00091 -0.00445 0.00188
Re5 0.00329 -0.00007 0.00179
Re6 0.00100 -0.00065 -0.00003
Re7 0.00166 -0.00061 0.00335
Re8 0.00088 -0.00109 0.00189
Re9 -0.00163 0.00109 -0.00081
Re10 -0.02832 0.01411 0.02464
Re11 -0.00078 0.00388 -0.00227
Re12 0.00359 -0.00245 -0.00073
Re13 0.00354 -0.00320 0.00355
Re14 -0.00635 -0.01157 0.00235
Re15 -0.01539 -0.02309 -0.00292
Re16 0.00104 -0.00010 0.00064
Re17 0.00011 0.00102 -0.00029
Re18 -0.00139 -0.00173 0.00082
Re19 0.00175 -0.00098 0.00110
Re20 -0.00119 0.00088 0.00525
Re21 -0.00214 -0.00058 0.00292
Re22 -0.00165 -0.00185 -0.00016
Re23 -0.00098 -0.00534 0.00481
Re24 -0.01065 -0.01892 0.04176
Re25 -0.00330 0.00038 0.00477
Re26 0.00055 -0.00462 0.00119
Re27 0.00004 0.00054 -0.00101
Re28 0.00179 -0.00054 0.00078
Re29 0.00100 0.00003 -0.00013
Re30 -0.00042 0.00052 0.00003
Re31 -0.00008 0.00015 0.00159
Re32 -0.00121 0.00063 0.00108
Re33 0.00173 -0.00134 -0.00139
Re34 -0.00005 -0.00251 -0.00051
Re35 -0.00474 -0.00457 0.00382
Re36 -0.00279 0.00368 -0.00182
Re37 -0.00222 0.00153 0.00013
Re38 0.07104 0.12030 -0.25375
Re39 -0.00678 -0.00957 -0.00248
Re40 -0.00502 0.00046 0.00131
Re41 -0.00361 0.00347 0.00141
Re42 -0.01014 -0.01499 0.03233
Re43 -0.00228 0.00053 0.00395
Re44 -0.00852 -0.01514 0.02598
Re45 0.00211 -0.00025 0.00385
Re46 0.02256 -0.01714 0.02359
Re47 0.00388 0.00063 -0.00129
Re48 0.00012 0.00022 0.00137
Co1 0.00835 -0.01624 0.01106
Co2 0.00388 0.00592 0.02125
Co3 -0.00004 -0.00006 -0.00005
Co4 -0.00127 -0.00216 0.00060
Co5 -0.00025 0.00010 0.00076
Co6 -0.00014 0.00070 -0.00017
Co7 -0.01622 -0.00072 0.01024
Co8 0.00099 0.00109 0.00104
Au1 0.00020 -0.00018 -0.00011
Au2 -0.00074 -0.00097 -0.00027
Au3 -0.00107 0.00109 -0.00082
Au4 -0.00066 -0.00056 0.00017
Au5 -0.00015 -0.00002 0.00041
Au6 0.00181 -0.00008 -0.00061
Au7 -0.00046 -0.00101 0.00008
Au8 0.00566 0.00835 0.02112

Re38 moved by 0.00395 0.00634 -0.01301; energy -668469.838416
Re1 -0.00337 0.00194 0.00004
Re2 0.00276 0.00245 -0.00219
Re3 0.00098 -0.00084 0.00211
Re4 -0.00285 0.00531 -0.00336
Re5 -0.00481 0.00034 -0.00071
Re6 -0.00100 0.00092 -0.00069
Re7 -0.00102 0.00183 -0.00325
Re8 -0.00107 0.00059 -0.00051
Re9 0.00093 -0.00062 0.00109
Re10 0.02734 -0.01434 -0.02330
Re11 -0.00039 -0.00293 0.00139
Re12 -0.00147 0.00104 0.00133
Re13 -0.00382 0.00373 -0.00406
Re14 0.00616 0.01221 -0.00359
Re15 0.01484 0.02166 0.00354
Re16 0.00071 -0.00088 -0.00044
Re17 0.00047 -0.00070 0.00043
Re18 0.00042 0.00126 -0.00084
Re19 -0.00079 -0.00043 -0.00163
Re20 -0.00018 -0.00004 -0.00535
Re21 0.00055 0.00201 -0.00241
Re22 0.00320 0.00066 -0.00008
Re23 -0.00038 0.00582 -0.00486
Re24 0.01021 0.01621 -0.03737
Re25 0.00428 -0.00148 -0.00540
Re26 0.00116 0.00450 -0.00186
Re27 -0.00153 0.00056 0.00157
Re28 -0.00111 0.00071 -0.00061
Re29 0.00014 -0.00050 -0.00012
Re30 0.00075 -0.00081 0.00074
Re31 0.00097 -0.00189 -0.00116
Re32 0.00114 -0.00014 -0.00129
Re33 -0.00071 0.00079 0.00037
Re34 -0.00103 0.00345 0.00090
Re35 0.00504 0.00295 -0.00350
Re36 0.00280 -0.00190 0.00151
Re37 0.00471 -0.00151 0.00060
Re38 -0.07074 -0.11886 0.24992
Re39 0.00678 0.01055 0.00328
Re40 0.00317 0.00006 -0.00308
Re41 0.00176 -0.00336 -0.00015
Re42 0.01223 0.01564 -0.03574
Re43 0.00232 -0.00016 -0.00385
Re44 0.00948 0.01419 -0.02669
Re45 -0.00081 -0.00066 -0.00504
Re46 -0.02287 0.01758 -0.02193
Re47 -0.00328 -0.00248 0.00106
Re48 -0.00058 -0.00021 -0.00021
Co1 -0.00882 0.01636 -0.01121
Co2 -0.00417 -0.00591 -0.02187
Co3 -0.00020 -0.00005 0.00031
Co4 0.00145 0.00261 -0.00123
Co5 -0.00058 -0.00021 -0.00061
Co6 0.00031 -0.00101 -0.00022
Co7 0.01647 -0.00034 -0.00988
Co8 -0.00019 -0.00051 -0.00040
Au1 -0.00166 0.00060 0.00056
Au2 0.00036 0.00161 -0.00046
Au3 0.00060 -0.00155 0.00067
Au4 0.00009 0.00066 -0.00017
Au5 0.00046 -0.00042 0.00017
Au6 -0.00162 -0.00002 0.00034
Au7 0.00117 0.00141 -0.00027
Au8 -0.00517 -0.00745 -0.02031

Re39 moved by 0.01500 0.00000 0.00000; energy -668469.838585
Re1 0.00090 -0.01484 0.01613
Re2 0.01711 -0.00680 0.00432
Re3 0.01341 -0.00651 0.00098
Re4 -0.00022 -0.00281 0.00443
Re5 0.00358 -0.00173 0.00319
Re6 -0.00093 -0.00061 0.00152
Re7 0.00253 -0.00040 -0.00058
Re8 -0.00162 0.00111 0.00026
Re9 -0.00100 -0.00021 -0.00012
Re10 -0.00717 0.00872 -0.00361
Re11 0.01881 0.00327 -0.03024
Re12 0.01250 -0.01688 0.00052
Re13 -0.00655 0.00549 0.00044
Re14 0.01950 0.02623 -0.00041
Re15 0.01142 0.01111 0.00088
Re16 0.00260 -0.00157 -0.00001
Re17 0.00452 0.00184 -0.00292
Re18 -0.00115 0.00174 -0.00179
Re19 0.00053 -0.00152 0.00058
Re20 -0.00163 0.00074 -0.00028
Re21 0.00014 0.00300 -0.00093
Re22 0.00116 0.00419 0.00304
Re23 -0.00453 0.00715 -0.00117
Re24 0.00992 -0.00424 -0.00048
Re25 -0.00116 0.00326 -0.00187
Re26 0.00993 -0.01047 -0.00264
Re27 0.01351 -0.00660 0.00077
Re28 0.00228 -0.00077 0.00009
Re29 0.00244 -0.00256 0.00064
Re30 -0.00035 0.00174 -0.00141
Re31 0.00287 -0.00178 -0.00146
Re32 -0.00203 0.00029 -0.00034
Re33 -0.00090 0.00115 0.00028
Re34 -0.00279 0.00282 -0.00022
Re35 -0.00311 0.00173 0.00013
Re36 0.01478 -0.00209 0.00170
Re37 0.06045 0.01120 -0.02524
Re38 0.01747 0.00054 -0.00223
Re39 -0.26470 -0.01057 0.00324
Re40 -0.00055 -0.00287 -0.00485
Re41 0.00039 0.00077 -0.00056
Re42 0.00492 -0.00040 0.00634
Re43 0.00112 -0.00053 0.00198
Re44 -0.00101 -0.00039 0.00093
Re45 0.00213 0.00612 0.00571
Re46 -0.01409 0.00618 0.00212
Re47 0.02201 -0.01783 0.03059
Re48 0.00755 -0.00146 0.00860
Co1 0.02082 0.00249 0.00528
Co2 0.00011 0.00033 0.00000
Co3 0.00056 -0.00017 0.00023
Co4 0.00136 0.00069 0.00098
Co5 -0.00008 0.00003 0.00105
Co6 0.00120 -0.00458 -0.00243
Co7 0.00069 -0.00270 -0.00274
Co8 0.00309 0.00314 -0.00549
Au1 -0.00040 0.00074 0.00141
Au2 -0.00016 0.00010 -0.00051
Au3 0.00134 0.00028 -0.00016
Au4 0.00150 0.00014 -0.00009
Au5 0.00111 0.00000 0.00039
Au6 -0.00008 -0.00190 -0.00026
Au7 0.00048 0.00048 -0.00038
Au8 0.00344 0.00699 -0.01338

Re39 moved by -0.01500 0.00000 0.00000; energy -668469.838520
Re1 -0.00181 0.01585 -0.01608
Re2 -0.01830 0.00852 -0.00393
Re3 -0.01281 0.00639 -0.00052
Re4 -0.00154 0.00348 -0.00587
Re5 -0.00496 0.00195 -0.00207
Re6 0.00072 0.00085 -0.00222
Re7 -0.00192 0.00164 0.00067
Re8 0.00152 -0.00155 0.00105
Re9 0.00027 0.00066 0.00043
Re10 0.00740 -0.00956 0.00417
Re11 -0.02152 -0.00125 0.03080
Re12 -0.01059 0.01571 -0.00001
Re13 0.00644 -0.00509 -0.00118
Re14 -0.01926 -0.02431 -0.00084
Re15 -0.01119 -0.01101 -0.00002
Re16 -0.00091 0.00063 0.00024
Re17 -0.00389 -0.00137 0.00293
Re18 0.00017 -0.00223 0.00173
Re19 0.00021 0.00007 -0.00113
Re20 0.00020 -0.00003 0.00011
Re21 -0.00174 -0.00164 0.00134
Re22 0.00076 -0.00519 -0.00306
Re23 0.00313 -0.00634 0.00103
Re24 -0.00903 0.00360 -0.00020
Re25 0.00225 -0.00439 0.00110
Re26 -0.00821 0.01026 0.00201
Re27 -0.01480 0.00760 -0.00012
Re28 -0.00156 0.00091 0.00003
Re29 -0.00122 0.00203 -0.00092
Re30 0.00062 -0.00210 0.00224
Re31 -0.00193 0.00000 0.00194
Re32 0.00197 0.00025 0.00007
Re33 0.00199 -0.00171 -0.00127
Re34 0.00185 -0.00187 0.00055
Re35 0.00378 -0.00341 0.00012
Re36 -0.01465 0.00378 -0.00201
Re37 -0.05337 -0.01134 0.02426
Re38 -0.01857 -0.00080 0.00181
Re39 0.26193 0.00986 -0.00372
Re40 -0.00160 0.00329 0.00302
Re41 -0.00236 -0.00050 0.00185
Re42 -0.00428 -0.00088 -0.00708
Re43 -0.00112 0.00092 -0.00186
Re44 0.00182 -0.00082 -0.00104
Re45 -0.00065 -0.00695 -0.00625
Re46 0.01253 -0.00489 -0.00116
Re47 -0.01985 0.01479 -0.02913
Re48 -0.00804 0.00146 -0.00726
Co1 -0.02286 -0.00263 -0.00596
Co2 0.00000 0.00021 -0.00026
Co3 -0.00076 0.00009 0.00009
Co4 -0.00107 -0.00006 -0.00157
Co5 -0.00067 -0.00019 -0.00090
Co6 -0.00113 0.00435 0.00196
Co7 -0.00065 0.00150 0.00313
Co8 -0.00239 -0.00261 0.00623
Au1 -0.00094 -0.00036 -0.00095
Au2 -0.00017 0.00044 -0.00034
Au3 -0.00176 -0.00085 0.00001
Au4 -0.00193 0.00006 0.00003
Au5 -0.00083 -0.00043 0.00018
Au6 0.00024 0.00172 0.00000
Au7 0.00017 -0.00005 0.00006
Au8 -0.00310 -0.00650 0.01372

Re39 moved by -0.00662 0.01346 0.00000; energy -668469.838472
Re1 -0.02265 0.06132 -0.02736
Re2 -0.01377 0.00420 -0.00253
Re3 -0.01140 0.01056 0.00156
Re4 -0.00423 -0.00060 -0.00617
Re5 -0.00094 0.00142 -0.00055
Re6 0.00220 -0.00009 -0.00216
Re7 -0.00041 0.00257 0.00345
Re8 0.00031 -0.00199 0.00014
Re9 0.00133 0.00049 0.00095
Re10 0.01219 -0.01002 0.00141
Re11 -0.02408 0.00957 0.02988
Re12 -0.00788 0.01067 0.00164
Re13 0.00375 0.00092 -0.00096
Re14 0.01736 0.02835 -0.00061
Re15 0.00488 0.01480 0.00115
Re16 -0.00149 0.00009 -0.00024
Re17 -0.00309 0.00016 0.00104
Re18 0.00227 0.00055 -0.00093
Re19 -0.00121 0.00088 -0.00186
Re20 -0.00076 0.00009 0.00007
Re21 0.00140 0.00289 -0.00180
Re22 0.00393 -0.00156 -0.00029
Re23 0.00273 -0.00260 -0.00030
Re24 -0.00660 0.00685 -0.00027
Re25 0.00671 -0.00383 0.00036
Re26 -0.01258 0.01234 0.00260
Re27 -0.01192 0.00986 0.00199
Re28 -0.00090 0.00020 0.00012
Re29 -0.00065 0.00363 -0.00290
Re30 -0.00093 -0.00064 0.00208
Re31 -0.00037 -0.00028 0.00063
Re32 0.00195 -0.00134 -0.00034
Re33 0.00065 -0.00149 -0.00062
Re34 0.00399 0.00465 0.00133
Re35 0.00786 -0.00250 -0.00210
Re36 -0.02058 0.00391 -0.00090
Re37 -0.01054 -0.00667 0.01447
Re38 -0.00708 0.01576 -0.00141
Re39 0.10676 -0.24839 0.00641
Re40 -0.00337 -0.00025 0.00389
Re41 -0.00375 0.00231 0.00284
Re42 -0.00131 0.00460 0.00702
Re43 -0.00212 0.00200 -0.00020
Re44 0.00186 -0.00115 0.00027
Re45 0.00525 0.00382 0.00601
Re46 0.00908 -0.00188 -0.00406
Re47 -0.00809 0.01965 -0.02975
Re48 -0.00366 0.00661 0.01012
Co1 -0.00147 0.00048 -0.00362
Co2 0.00011 0.00031 0.00018
Co3 -0.00094 0.00112 -0.00028
Co4 -0.00005 0.00181 0.00081
Co5 -0.00106 0.00071 0.00033
Co6 0.00056 0.00169 0.00078
Co7 -0.00680 0.02230 0.00654
Co8 0.00116 0.00437 -0.00426
Au1 -0.00328 0.00020 -0.00139
Au2 -0.00017 0.00043 -0.00012
Au3 -0.00270 -0.00100 -0.00010
Au4 -0.00081 0.00096 0.00113
Au5 -0.00036 -0.00014 0.00066
Au6 0.00062 0.00084 -0.00019
Au7 0.00006 -0.00014 -0.00001
Au8 0.00503 0.00562 -0.01356

Re39 moved by 0.00662 -0.01346 0.00000; energy -668469.838552
Re1 0.02043 -0.05701 0.02589
Re2 0.01240 -0.00239 0.00270
Re3 0.01210 -0.01053 -0.00099
Re4 0.00235 0.00111 0.00465
Re5 -0.00033 -0.00118 0.00173
Re6 -0.00232 0.00029 0.00149
Re7 0.00107 -0.00138 -0.00329
Re8 -0.00043 0.00156 0.00120
Re9 -0.00207 0.00006 -0.00066
Re10 -0.01185 0.00906 -0.00087
Re11 0.02124 -0.00785 -0.02905
Re12 0.00985 -0.01196 -0.00110
Re13 -0.00391 -0.00068 0.00016
Re14 -0.01654 -0.02667 -0.00061
Re15 -0.00458 -0.01464 -0.00026
Re16 0.00319 -0.00108 0.00045
Re17 0.00357 0.00020 -0.00089
Re18 -0.00321 -0.00104 0.00083
Re19 0.00206 -0.00229 0.00135
Re20 -0.00067 0.00065 -0.00026
Re21 -0.00304 -0.00147 0.00221
Re22 -0.00241 0.00046 0.00008
Re23 -0.00425 0.00334 0.00012
Re24 0.00745 -0.00747 -0.00045
Re25 -0.00553 0.00276 -0.00110
Re26 0.01413 -0.01246 -0.00301
Re27 0.01061 -0.00901 -0.00144
Re28 0.00166 -0.00007 0.00002
Re29 0.00183 -0.00401 0.00256
Re30 0.00132 0.00023 -0.00132
Re31 0.00135 -0.00158 -0.00025
Re32 -0.00201 0.00187 0.00011
Re33 0.00033 0.00090 -0.00033
Re34 -0.00503 -0.00326 -0.00074
Re35 -0.00721 0.00095 0.00239
Re36 0.02082 -0.00224 0.00054
Re37 0.01422 0.00644 -0.01409
Re38 0.00623 -0.01612 0.00103
Re39 -0.10706 0.24573 -0.00665
Re40 0.00137 0.00084 -0.00559
Re41 0.00180 -0.00217 -0.00157
Re42 0.00207 -0.00596 -0.00776
Re43 0.00218 -0.00162 0.00023
Re44 -0.00111 -0.00003 -0.00039
Re45 -0.00384 -0.00459 -0.00657
Re46 -0.01052 0.00318 0.00501
Re47 0.01053 -0.02245 0.03102
Re48 0.00303 -0.00650 -0.00882
Co1 0.00094 -0.00054 0.00339
Co2 -0.00004 0.00027 -0.00044
Co3 0.00073 -0.00126 0.00056
Co4 0.00032 -0.00117 -0.00141
Co5 0.00029 -0.00080 -0.00021
Co6 -0.00053 -0.00179 -0.00117
Co7 0.00742 -0.02503 -0.00670
Co8 -0.00034 -0.00387 0.00499
Au1 0.00184 0.00018 0.00171
Au2 -0.00018 0.00013 -0.00074
Au3 0.00218 0.00045 -0.00005
Au4 0.00024 -0.00083 -0.00113
Au5 0.00067 -0.00029 -0.00006
Au6 -0.00051 -0.00095 -0.00007
Au7 0.00057 0.00058 -0.00029
Au8 -0.00486 -0.00501 0.01388

Re39 moved by -0.00395 -0.00634 0.01301; energy -668469.838294
Re1 0.01525 -0.03619 0.01503
Re2 -0.00558 0.00495 -0.00366
Re3 -0.00069 0.00015 -0.00045
Re4 0.00396 0.00086 -0.00003
Re5 0.00041 0.00060 0.00152
Re6 -0.00111 0.00006 -0.00076
Re7 0.00050 0.00027 0.00032
Re8 0.00111 0.00029 0.00095
Re9 0.00020 0.00000 0.00123
Re10 -0.00682 -0.00142 0.00167
Re11 -0.02159 0.00688 0.02468
Re12 -0.00507 0.00651 -0.00225
Re13 -0.00123 -0.00197 -0.00045
Re14 -0.01990 -0.02550 -0.00288
Re15 -0.00671 -0.01347 0.00205
Re16 0.00088 -0.00045 0.00051
Re17 -0.00132 -0.00079 0.00258
Re18 -0.00066 -0.00140 0.00240
Re19 0.00222 -0.00277 0.00232
Re20 0.00042 0.00165 0.00390
Re21 -0.00388 -0.00380 0.00828
Re22 0.00156 -0.00226 0.00297
Re23 -0.00039 -0.00061 0.00102
Re24 -0.00263 -0.00361 0.00058
Re25 -0.00120 -0.00264 -0.00013
Re26 0.00543 -0.00311 -0.00193
Re27 -0.00066 0.00029 0.00086
Re28 0.00036 0.00022 -0.00012
Re29 0.00010 -0.00280 0.00217
Re30 0.00108 -0.00107 0.00090
Re31 -0.00166 -0.00060 0.00236
Re32 0.00117 0.00079 -0.00079
Re33 0.00082 -0.00007 -0.00013
Re34 -0.00113 0.00023 0.00299
Re35 -0.00089 -0.00062 0.00152
Re36 0.00837 -0.00116 -0.00191
Re37 -0.03568 -0.00650 0.01461
Re38 -0.00403 -0.00575 -0.00006
Re39 0.07649 0.12913 -0.25337
Re40 -0.00352 0.00531 -0.00032
Re41 -0.00140 0.00105 0.00154
Re42 0.00754 0.00890 0.01880
Re43 -0.00024 0.00074 0.00142
Re44 -0.00066 -0.00081 0.00379
Re45 0.00380 0.00345 0.01388
Re46 0.00273 -0.00594 0.00119
Re47 0.01750 -0.01962 0.02380
Re48 0.00461 0.01211 0.01584
Co1 -0.00410 -0.00456 0.00743
Co2 -0.00077 -0.00048 0.00034
Co3 0.00002 -0.00004 -0.00022
Co4 0.00111 0.00112 -0.00185
Co5 -0.00061 -0.00078 -0.00032
Co6 -0.00099 0.00180 0.00069
Co7 -0.00163 -0.00496 0.00734
Co8 -0.00626 -0.01125 0.03077
Au1 0.00066 -0.00013 0.00061
Au2 -0.00061 0.00033 -0.00043
Au3 -0.00096 0.00016 -0.00053
Au4 -0.00097 0.00008 -0.00031
Au5 0.00019 0.00024 0.00000
Au6 0.00030 -0.00034 -0.00054
Au7 0.00060 -0.00016 -0.00016
Au8 -0.01384 -0.02052 0.04875

Re39 moved by 0.00395 0.00634 -0.01301; energy -668469.838368
Re1 -0.01598 0.03730 -0.01483
Re2 0.00437 -0.00334 0.00383
Re3 0.00170 -0.00039 0.00103
Re4 -0.00600 -0.00020 -0.00133
Re5 -0.00167 -0.00042 -0.00035
Re6 0.00103 0.00014 0.00010
Re7 0.00013 0.00095 -0.00016
Re8 -0.00120 -0.00074 0.00037
Re9 -0.00100 0.00052 -0.00097
Re10 0.00691 0.00061 -0.00119
Re11 0.01980 -0.00552 -0.02474
Re12 0.00692 -0.00765 0.00281
Re13 0.00097 0.00246 -0.00023
Re14 0.02031 0.02710 0.00151
Re15 0.00693 0.01337 -0.00106
Re16 0.00085 -0.00049 -0.00025
Re17 0.00196 0.00117 -0.00260
Re18 -0.00031 0.00091 -0.00251
Re19 -0.00130 0.00129 -0.00275
Re20 -0.00186 -0.00090 -0.00394
Re21 0.00233 0.00531 -0.00794
Re22 -0.00010 0.00102 -0.00328
Re23 -0.00103 0.00155 -0.00121
Re24 0.00329 0.00272 -0.00109
Re25 0.00245 0.00156 -0.00057
Re26 -0.00383 0.00296 0.00135
Re27 -0.00092 0.00091 -0.00025
Re28 0.00038 -0.00004 0.00032
Re29 0.00108 0.00247 -0.00259
Re30 -0.00080 0.00072 -0.00011
Re31 0.00252 -0.00119 -0.00179
Re32 -0.00128 -0.00023 0.00057
Re33 0.00022 -0.00053 -0.00088
Re34 0.00011 0.00062 -0.00271
Re35 0.00164 -0.00089 -0.00131
Re36 -0.00811 0.00284 0.00161
Re37 0.03939 0.00649 -0.01395
Re38 0.00328 0.00575 -0.00041
Re39 -0.07691 -0.12894 0.24965
Re40 0.00160 -0.00492 -0.00133
Re41 -0.00059 -0.00081 -0.00025
Re42 -0.00716 -0.01072 -0.01991
Re43 0.00027 -0.00043 -0.00128
Re44 0.00151 -0.00029 -0.00424
Re45 -0.00235 -0.00421 -0.01455
Re46 -0.00405 0.00709 -0.00035
Re47 -0.01614 0.01736 -0.02315
Re48 -0.00501 -0.01185 -0.01367
Co1 0.00378 0.00428 -0.00750
Co2 0.00087 0.00111 -0.00058
Co3 -0.00019 -0.00006 0.00053
Co4 -0.00081 -0.00045 0.00123
Co5 -0.00021 0.00072 0.00053
Co6 0.00110 -0.00201 -0.00112
Co7 0.00143 0.00377 -0.00685
Co8 0.00761 0.01268 -0.03195
Au1 -0.00207 0.00052 -0.00020
Au2 0.00028 0.00021 -0.00045
Au3 0.00050 -0.00068 0.00039
Au4 0.00053 0.00011 0.00030
Au5 0.00008 -0.00067 0.00063
Au6 -0.00014 0.00019 0.00030
Au7 0.00002 0.00060 -0.00017
Au8 0.01289 0.01921 -0.04452

Re40 moved by 0.01500 0.00000 0.00000; energy -668469.838644
Re1 -0.00080 0.00167 -0.00143
Re2 0.00325 -0.00118 0.00192
Re3 0.00200 -0.00118 0.00022
Re4 0.01285 -0.00551 -0.00043
Re5 0.01686 -0.00617 0.00313
Re6 -0.00197 0.00296 -0.00112
Re7 0.01572 -0.00249 0.00231
Re8 -0.00359 0.00253 0.00104
Re9 -0.00675 0.00820 -0.00372
Re10 -0.00109 -0.00051 -0.00026
Re11 -0.00262 0.00019 -0.00059
Re12 0.00278 -0.00135 -0.00129
Re13 -0.00073 0.00232 -0.00175
Re14 0.00218 0.00021 -0.00202
Re15 0.00133 -0.00071 0.00054
Re16 0.01289 0.01105 0.00025
Re17 0.01802 0.00232 -0.00003
Re18 -0.00602 0.00410 0.00113
Re19 0.00927 -0.00412 -0.00032
Re20 -0.00526 0.00727 -0.00230
Re21 -0.01451 0.00824 0.00130
Re22 0.00226 0.00640 0.00674
Re23 -0.00161 0.00041 -0.00050
Re24 0.00110 -0.00093 0.00018
Re25 0.00052 -0.00177 0.00180
Re26 0.00248 -0.00246 0.00077
Re27 -0.00024 -0.00219 0.00604
Re28 0.01460 -0.00710 0.00225
Re29 0.00987 -0.01057 -0.00333
Re30 -0.00129 -0.01439 0.01552
Re31 0.01277 -0.01910 0.00013
Re32 0.02342 0.00145 -0.03361
Re33 -0.00238 0.00149 -0.00072
Re34 -0.00185 0.00236 0.00072
Re35 -0.00195 0.00047 0.00011
Re36 0.00277 -0.00018 -0.00075
Re37 0.00667 0.00254 0.00825
Re38 0.00380 0.00152 -0.00295
Re39 0.00038 -0.00210 -0.00361
Re40 -0.25589 -0.01280 0.00623
Re41 0.01547 0.02597 0.00159
Re42 0.04986 0.00656 -0.02066
Re43 0.00758 -0.00093 0.00691
Re44 0.01710 -0.01507 0.02471
Re45 0.00092 0.00450 0.00101
Re46 0.00075 0.00333 -0.00087
Re47 -0.00116 -0.00076 0.00049
Re48 0.00121 -0.00084 0.00345
Co1 0.00124 -0.00384 -0.00203
Co2 0.00166 -0.00009 -0.00037
Co3 0.00084 0.00009 0.00102
Co4 0.00098 -0.00032 -0.00027
Co5 0.00092 0.00077 0.00109
Co6 0.02427 0.00364 0.00621
Co7 0.00270 0.00215 -0.00569
Co8 0.00164 -0.00317 -0.00407
Au1 0.00024 0.00041 0.00115
Au2 -0.00005 -0.00160 -0.00019
Au3 0.00073 0.00009 0.00000
Au4 -0.00039 0.00090 0.00038
Au5 0.00117 0.00074 0.00017
Au6 -0.00021 -0.00028 -0.00036
Au7 0.00297 0.00648 -0.01369
Au8 0.00029 0.00041 0.00020

Re40 moved by -0.01500 0.00000 0.00000; energy -668469.838581
Re1 0.00065 -0.00177 0.00180
Re2 -0.00446 0.00298 -0.00179
Re3 -0.00102 0.00097 0.00035
Re4 -0.01506 0.00623 -0.00105
Re5 -0.01833 0.00656 -0.00230
Re6 0.00208 -0.00278 0.00063
Re7 -0.01522 0.00375 -0.00220
Re8 0.00361 -0.00293 0.00033
Re9 0.00618 -0.00780 0.00396
Re10 0.00138 -0.00034 0.00077
Re11 0.00148 0.00066 -0.00027
Re12 -0.00074 0.00000 0.00171
Re13 0.00044 -0.00196 0.00112
Re14 -0.00250 0.00020 0.00067
Re15 -0.00096 0.00082 0.00035
Re16 -0.01121 -0.01196 -0.00004
Re17 -0.01690 -0.00115 0.00020
Re18 0.00500 -0.00469 -0.00108
Re19 -0.00843 0.00277 -0.00025
Re20 0.00375 -0.00646 0.00207
Re21 0.01294 -0.00675 -0.00104
Re22 -0.00082 -0.00755 -0.00706
Re23 0.00012 0.00050 0.00038
Re24 -0.00007 0.00037 -0.00089
Re25 0.00083 0.00063 -0.00237
Re26 -0.00077 0.00224 -0.00138
Re27 -0.00135 0.00323 -0.00543
Re28 -0.01357 0.00710 -0.00206
Re29 -0.00872 0.01009 0.00308
Re30 0.00239 0.01298 -0.01431
Re31 -0.01176 0.01719 0.00025
Re32 -0.02175 -0.00221 0.03190
Re33 0.00342 -0.00205 -0.00025
Re34 0.00078 -0.00142 -0.00035
Re35 0.00268 -0.00207 0.00018
Re36 -0.00267 0.00187 0.00047
Re37 -0.00405 -0.00228 -0.00703
Re38 -0.00422 -0.00117 0.00275
Re39 -0.00066 0.00266 0.00430
Re40 0.25563 0.01471 -0.00694
Re41 -0.01816 -0.02726 -0.00040
Re42 -0.05321 -0.00759 0.02185
Re43 -0.00766 0.00133 -0.00707
Re44 -0.01782 0.01491 -0.02642
Re45 0.00018 -0.00543 -0.00182
Re46 -0.00234 -0.00191 0.00168
Re47 0.00167 -0.00109 -0.00075
Re48 -0.00168 0.00079 -0.00238
Co1 -0.00146 0.00374 0.00183
Co2 -0.00153 0.00066 0.00021
Co3 -0.00104 -0.00021 -0.00077
Co4 -0.00071 0.00093 -0.00038
Co5 -0.00185 -0.00083 -0.00101
Co6 -0.02228 -0.00383 -0.00613
Co7 -0.00277 -0.00322 0.00593
Co8 -0.00112 0.00386 0.00468
Au1 -0.00164 0.00004 -0.00076
Au2 -0.00028 0.00219 -0.00065
Au3 -0.00120 -0.00063 -0.00013
Au4 -0.00012 -0.00070 -0.00036
Au5 -0.00092 -0.00114 0.00044
Au6 0.00036 0.00014 0.00011
Au7 -0.00245 -0.00604 0.01319
Au8 -0.00007 0.00009 -0.00011

Re40 moved by -0.00662 0.01346 0.00000; energy -668469.838553
Re1 -0.00096 -0.00092 0.00235
Re2 -0.00141 0.00264 -0.00128
Re3 -0.00065 0.00036 0.00047
Re4 -0.01216 0.00913 0.00102
Re5 -0.01428 0.00252 -0.00183
Re6 0.00643 -0.00320 0.00045
Re7 -0.01974 0.00372 -0.00087
Re8 0.00715 -0.00058 -0.00085
Re9 0.01099 -0.00900 0.00122
Re10 0.00222 -0.00082 0.00133
Re11 0.00164 -0.00127 -0.00091
Re12 0.00064 -0.00023 0.00045
Re13 0.00236 0.00095 -0.00303
Re14 -0.00369 0.00234 0.00112
Re15 -0.00145 0.00131 0.00080
Re16 0.00592 0.01573 -0.00029
Re17 -0.00551 0.01667 0.00002
Re18 0.00314 -0.00087 -0.00132
Re19 -0.00620 0.00638 0.00004
Re20 0.00294 -0.00234 0.00030
Re21 0.00942 -0.00177 -0.00412
Re22 0.00599 0.00437 0.00685
Re23 -0.00050 -0.00034 0.00038
Re24 -0.00163 0.00137 -0.00236
Re25 0.00269 0.00005 -0.00272
Re26 0.00043 0.00361 -0.00243
Re27 -0.00356 0.00035 -0.00447
Re28 -0.01238 0.01052 0.00002
Re29 -0.01338 0.01146 0.00405
Re30 -0.01214 0.05398 -0.02383
Re31 -0.00800 0.01111 0.00109
Re32 -0.02283 0.00881 0.03059
Re33 0.00449 0.00315 0.00173
Re34 -0.00033 -0.00093 0.00005
Re35 0.00130 -0.00287 -0.00002
Re36 -0.00150 0.00186 0.00204
Re37 0.00112 0.00511 0.00751
Re38 -0.00325 0.00016 0.00116
Re39 -0.00321 -0.00067 0.00558
Re40 0.09923 -0.24191 0.00254
Re41 0.01210 0.02770 0.00029
Re42 -0.00978 -0.00645 0.01241
Re43 -0.00397 0.00570 0.00821
Re44 -0.00758 0.01893 -0.02832
Re45 0.00419 -0.00125 0.00000
Re46 0.00140 0.00317 -0.00163
Re47 0.00080 -0.00205 0.00085
Re48 -0.00219 0.00201 -0.00030
Co1 0.00050 0.00140 0.00118
Co2 -0.00012 0.00078 0.00106
Co3 -0.00026 0.00127 0.00132
Co4 -0.00076 0.00171 -0.00041
Co5 -0.00499 -0.00058 -0.00172
Co6 -0.00097 0.00042 -0.00269
Co7 0.00071 0.00389 -0.00634
Co8 -0.00858 0.02624 0.00711
Au1 -0.00159 0.00142 -0.00001
Au2 0.00000 0.00126 -0.00084
Au3 -0.00076 -0.00002 0.00022
Au4 0.00016 0.00021 0.00030
Au5 -0.00228 -0.00101 0.00034
Au6 0.00014 -0.00003 -0.00013
Au7 0.00451 0.00524 -0.01365
Au8 -0.00001 0.00010 -0.00008

Re40 moved by 0.00662 -0.01346 0.00000; energy -668469.838567
Re1 0.00070 0.00087 -0.00194
Re2 0.00007 -0.00086 0.00137
Re3 0.00157 -0.00057 0.00009
Re4 0.01004 -0.00823 -0.00241
Re5 0.01300 -0.00228 0.00294
Re6 -0.00647 0.00332 -0.00099
Re7 0.02017 -0.00244 0.00102
Re8 -0.00713 0.00004 0.00216
Re9 -0.01170 0.00949 -0.00095
Re10 -0.00190 -0.00014 -0.00080
Re11 -0.00277 0.00213 0.00006
Re12 0.00137 -0.00105 0.00003
Re13 -0.00266 -0.00058 0.00238
Re14 0.00334 -0.00179 -0.00245
Re15 0.00179 -0.00116 0.00008
Re16 -0.00420 -0.01655 0.00050
Re17 0.00645 -0.01545 0.00017
Re18 -0.00416 0.00041 0.00141
Re19 0.00707 -0.00774 -0.00059
Re20 -0.00430 0.00319 -0.00046
Re21 -0.01110 0.00328 0.00436
Re22 -0.00446 -0.00554 -0.00714
Re23 -0.00099 0.00127 -0.00050
Re24 0.00257 -0.00196 0.00157
Re25 -0.00144 -0.00114 0.00207
Re26 0.00126 -0.00399 0.00192
Re27 0.00207 0.00086 0.00515
Re28 0.01326 -0.01057 0.00010
Re29 0.01470 -0.01207 -0.00455
Re30 0.01457 -0.05839 0.02646
Re31 0.00893 -0.01289 -0.00071
Re32 0.02470 -0.00924 -0.03255
Re33 -0.00336 -0.00415 -0.00290
Re34 -0.00062 0.00191 0.00032
Re35 -0.00058 0.00126 0.00033
Re36 0.00156 -0.00014 -0.00241
Re37 0.00142 -0.00482 -0.00634
Re38 0.00298 0.00027 -0.00147
Re39 0.00279 0.00104 -0.00496
Re40 -0.10159 0.24506 -0.00342
Re41 -0.01526 -0.02857 0.00093
Re42 0.00948 0.00554 -0.01251
Re43 0.00398 -0.00538 -0.00830
Re44 0.00660 -0.01929 0.02672
Re45 -0.00272 0.00045 -0.00059
Re46 -0.00293 -0.00178 0.00245
Re47 -0.00025 0.00017 -0.00111
Re48 0.00165 -0.00205 0.00143
Co1 -0.00070 -0.00162 -0.00146
Co2 0.00033 -0.00017 -0.00126
Co3 0.00007 -0.00141 -0.00107
Co4 0.00104 -0.00105 -0.00021
Co5 0.00421 0.00053 0.00188
Co6 0.00138 -0.00073 0.00226
Co7 -0.00093 -0.00490 0.00665
Co8 0.00848 -0.02399 -0.00593
Au1 0.00021 -0.00111 0.00047
Au2 -0.00030 -0.00075 0.00000
Au3 0.00029 -0.00052 -0.00039
Au4 -0.00061 -0.00004 -0.00028
Au5 0.00262 0.00060 0.00026
Au6 0.00003 -0.00012 -0.00011
Au7 -0.00381 -0.00490 0.01313
Au8 0.00025 0.00040 0.00014

Re40 moved by -0.00395 -0.00634 0.01301; energy -668469.838286
Re1 0.00039 -0.00060 0.00021
Re2 0.00020 0.00108 0.00151
Re3 0.00050 -0.00020 0.00028
Re4 -0.00081 -0.00050 -0.00017
Re5 -0.00489 0.00327 -0.00160
Re6 -0.00160 -0.00106 -0.00029
Re7 0.00824 -0.00156 -0.00186
Re8 -0.00090 -0.00095 0.00165
Re9 -0.00844 0.00018 0.00156
Re10 0.00077 -0.00031 0.00087
Re11 0.00046 0.00117 -0.00100
Re12 -0.00134 -0.00029 0.00238
Re13 -0.00024 0.00002 0.00278
Re14 -0.00035 0.00147 0.00034
Re15 -0.00036 0.00014 0.00028
Re16 -0.00804 -0.01229 0.00207
Re17 -0.00308 -0.00520 -0.00077
Re18 -0.00166 -0.00263 -0.00029
Re19 -0.00202 -0.00528 0.00017
Re20 0.00009 -0.00065 0.00144
Re21 0.00213 -0.00666 0.00175
Re22 0.00367 0.00316 0.01526
Re23 0.00051 0.00148 0.00482
Re24 0.00223 -0.00234 0.00205
Re25 -0.00042 -0.00060 -0.00043
Re26 0.00089 -0.00209 0.00154
Re27 0.00450 -0.00017 0.00077
Re28 -0.00009 0.00051 0.00043
Re29 0.00602 -0.00293 -0.00317
Re30 0.01152 -0.03758 0.01463
Re31 -0.00544 0.00588 -0.00221
Re32 -0.02273 0.00842 0.02683
Re33 -0.00094 -0.00023 0.00219
Re34 -0.00056 0.00051 0.00096
Re35 0.00146 0.00003 -0.00051
Re36 0.00021 0.00157 0.00072
Re37 0.00945 0.01260 0.01959
Re38 -0.00278 -0.00035 0.00221
Re39 -0.00248 0.00472 0.00053
Re40 0.07786 0.12734 -0.25135
Re41 -0.01574 -0.03081 -0.00177
Re42 -0.03548 -0.00388 0.01327
Re43 0.00456 0.01197 0.01246
Re44 0.01577 -0.01874 0.02340
Re45 0.00095 -0.00138 0.00268
Re46 -0.00396 -0.00386 0.00853
Re47 -0.00037 -0.00148 0.00458
Re48 -0.00037 0.00031 0.00132
Co1 -0.00116 0.00165 0.00049
Co2 -0.00084 0.00002 -0.00031
Co3 0.00020 0.00032 -0.00092
Co4 0.00010 0.00047 -0.00113
Co5 0.00133 -0.00009 0.00077
Co6 -0.00430 -0.00348 0.00648
Co7 -0.00857 -0.01509 0.03311
Co8 -0.00123 -0.00555 0.00825
Au1 -0.00044 -0.00044 0.00022
Au2 0.00008 0.00024 -0.00071
Au3 -0.00026 0.00013 -0.00039
Au4 -0.00068 -0.00097 -0.00028
Au5 -0.00046 -0.00004 -0.00009
Au6 -0.00028 -0.00006 0.00021
Au7 -0.01126 -0.01829 0.04347
Au8 0.00043 -0.00002 0.00018

Re40 moved by 0.00395 0.00634 -0.01301; energy -668469.838364
Re1 -0.00056 0.00049 0.00016
Re2 -0.00151 0.00075 -0.00138
Re3 0.00046 -0.00008 0.00023
Re4 -0.00104 0.00106 -0.00127
Re5 0.00356 -0.00291 0.00271
Re6 0.00144 0.00129 -0.00030
Re7 -0.00781 0.00280 0.00195
Re8 0.00075 0.00043 -0.00025
Re9 0.00793 0.00021 -0.00123
Re10 -0.00042 -0.00060 -0.00029
Re11 -0.00158 -0.00032 0.00014
Re12 0.00343 -0.00108 -0.00202
Re13 -0.00004 0.00036 -0.00329
Re14 0.00006 -0.00099 -0.00167
Re15 0.00065 -0.00004 0.00054
Re16 0.00992 0.01155 -0.00198
Re17 0.00392 0.00608 0.00087
Re18 0.00070 0.00201 0.00028
Re19 0.00308 0.00422 -0.00091
Re20 -0.00159 0.00134 -0.00157
Re21 -0.00389 0.00829 -0.00137
Re22 -0.00221 -0.00436 -0.01538
Re23 -0.00197 -0.00052 -0.00511
Re24 -0.00137 0.00181 -0.00287
Re25 0.00165 -0.00051 -0.00020
Re26 0.00090 0.00174 -0.00204
Re27 -0.00587 0.00117 -0.00026
Re28 0.00072 -0.00035 -0.00027
Re29 -0.00465 0.00238 0.00292
Re30 -0.01066 0.03606 -0.01370
Re31 0.00653 -0.00782 0.00254
Re32 0.02337 -0.00845 -0.02788
Re33 0.00204 -0.00027 -0.00312
Re34 -0.00046 0.00046 -0.00056
Re35 -0.00073 -0.00160 0.00078
Re36 -0.00008 0.00016 -0.00108
Re37 -0.00659 -0.01187 -0.01803
Re38 0.00228 0.00080 -0.00239
Re39 0.00200 -0.00414 -0.00001
Re40 -0.07993 -0.12649 0.25392
Re41 0.01297 0.02997 0.00308
Re42 0.03511 0.00277 -0.01362
Re43 -0.00472 -0.01189 -0.01341
Re44 -0.01574 0.01789 -0.02438
Re45 0.00056 0.00068 -0.00320
Re46 0.00228 0.00511 -0.00762
Re47 0.00084 -0.00046 -0.00451
Re48 -0.00013 -0.00029 -0.00027
Co1 0.00089 -0.00178 -0.00073
Co2 0.00091 0.00059 0.00007
Co3 -0.00044 -0.00050 0.00117
Co4 0.00012 0.00019 0.00048
Co5 -0.00213 -0.00001 -0.00063
Co6 0.00451 0.00338 -0.00707
Co7 0.00783 0.01306 -0.03095
Co8 0.00208 0.00617 -0.00775
Au1 -0.00095 0.00075 0.00018
Au2 -0.00043 0.00031 -0.00016
Au3 -0.00018 -0.00067 0.00019
Au4 0.00017 0.00109 0.00027
Au5 0.00073 -0.00040 0.00067
Au6 0.00042 -0.00007 -0.00043
Au7 0.01305 0.02053 -0.04792
Au8 -0.00018 0.00051 -0.00008

Re41 moved by 0.01500 0.00000 0.00000; energy -668469.838583
Re1 -0.00164 0.00190 0.00359
Re2 0.00071 0.00024 0.00012
Re3 0.00184 -0.00106 0.00213
Re4 0.00663 -0.01201 0.00256
Re5 0.01205 -0.00500 -0.00072
Re6 -0.00612 0.00266 -0.00191
Re7 0.01184 -0.01620 0.00230
Re8 -0.01276 0.00410 -0.00160
Re9 -0.00408 0.00730 0.00260
Re10 -0.00251 0.00087 0.00072
Re11 -0.00157 0.00255 -0.00196
Re12 0.00255 -0.00087 -0.00305
Re13 0.00303 0.00506 -0.00396
Re14 0.00158 -0.00070 -0.00074
Re15 0.00300 -0.00164 -0.00063
Re16 0.01638 0.00320 -0.00302
Re17 0.01239 0.01199 0.00088
Re18 -0.00306 0.00219 0.00099
Re19 0.00875 -0.00499 0.00027
Re20 -0.00680 0.00934 0.00510
Re21 -0.00573 0.00275 0.00077
Re22 -0.00015 -0.00061 -0.00125
Re23 0.00185 0.00665 -0.00835
Re24 0.00275 -0.00145 -0.00042
Re25 -0.00016 -0.00234 -0.00276
Re26 0.00214 -0.00254 0.00586
Re27 0.00205 0.00094 0.00252
Re28 0.01726 -0.00547 -0.00307
Re29 0.01521 -0.00286 -0.00167
Re30 0.04015 0.00806 0.01820
Re31 0.01403 -0.00314 -0.00055
Re32 0.00472 0.00422 -0.00187
Re33 0.01988 -0.01740 -0.02886
Re34 -0.00291 0.00025 -0.00114
Re35 -0.00048 -0.00096 0.00064
Re36 0.00142 -0.00010 -0.00184
Re37 0.00084 0.00312 0.00253
Re38 0.00020 -0.00371 -0.00507
Re39 0.00123 -0.00222 -0.00092
Re40 0.01609 0.02446 -0.00088
Re41 -0.25581 0.00979 0.00189
Re42 0.00200 -0.01566 -0.01530
Re43 0.00273 0.00344 -0.01206
Re44 -0.00080 0.00090 -0.00103
Re45 0.03166 -0.00739 0.03437
Re46 -0.00122 0.00086 0.00068
Re47 0.00095 0.00190 0.00165
Re48 0.00247 -0.00101 0.00325
Co1 0.00092 0.00082 -0.00094
Co2 0.02557 0.00227 -0.00641
Co3 0.00446 0.00487 0.00636
Co4 0.00191 0.00023 0.00027
Co5 0.00082 -0.00324 0.00140
Co6 0.00120 -0.00023 -0.00070
Co7 0.00301 0.00197 0.00580
Co8 0.00116 0.00045 -0.00056
Au1 0.00417 -0.01582 0.00712
Au2 0.00027 -0.00193 -0.00079
Au3 -0.00004 -0.00042 -0.00020
Au4 -0.00057 0.00029 0.00014
Au5 0.00116 0.00014 0.00117
Au6 -0.00003 -0.00004 -0.00030
Au7 0.00153 0.00118 -0.00156
Au8 -0.00010 0.00007 0.00022

Re41 moved by -0.01500 0.00000 0.00000; energy -668469.838668
Re1 0.00157 -0.00212 -0.00323
Re2 -0.00209 0.00159 0.00002
Re3 -0.00085 0.00088 -0.00159
Re4 -0.00849 0.01257 -0.00391
Re5 -0.01360 0.00537 0.00189
Re6 0.00611 -0.00249 0.00131
Re7 -0.01138 0.01759 -0.00216
Re8 0.01266 -0.00454 0.00291
Re9 0.00341 -0.00685 -0.00233
Re10 0.00283 -0.00179 -0.00015
Re11 0.00050 -0.00164 0.00107
Re12 -0.00052 -0.00046 0.00349
Re13 -0.00335 -0.00492 0.00360
Re14 -0.00195 0.00110 -0.00061
Re15 -0.00279 0.00173 0.00155
Re16 -0.01509 -0.00503 0.00343
Re17 -0.01193 -0.01168 -0.00073
Re18 0.00191 -0.00281 -0.00095
Re19 -0.00795 0.00353 -0.00086
Re20 0.00517 -0.00852 -0.00540
Re21 0.00417 -0.00138 -0.00047
Re22 0.00172 -0.00055 0.00114
Re23 -0.00335 -0.00578 0.00806
Re24 -0.00187 0.00092 -0.00024
Re25 0.00121 0.00135 0.00216
Re26 -0.00046 0.00230 -0.00644
Re27 -0.00352 0.00022 -0.00184
Re28 -0.01645 0.00548 0.00303
Re29 -0.01386 0.00225 0.00145
Re30 -0.03595 -0.00841 -0.01606
Re31 -0.01309 0.00135 0.00093
Re32 -0.00443 -0.00358 0.00155
Re33 -0.01696 0.01560 0.02625
Re34 0.00189 0.00071 0.00158
Re35 0.00124 -0.00071 -0.00040
Re36 -0.00140 0.00183 0.00146
Re37 0.00154 -0.00304 -0.00169
Re38 -0.00052 0.00433 0.00482
Re39 -0.00152 0.00262 0.00153
Re40 -0.01755 -0.02253 -0.00093
Re41 0.25244 -0.01032 0.00019
Re42 -0.00175 0.01580 0.01526
Re43 -0.00256 -0.00298 0.01201
Re44 0.00165 -0.00214 0.00094
Re45 -0.03222 0.00800 -0.03684
Re46 -0.00033 0.00047 0.00020
Re47 -0.00046 -0.00381 -0.00189
Re48 -0.00296 0.00096 -0.00229
Co1 -0.00103 -0.00101 0.00062
Co2 -0.02731 -0.00166 0.00678
Co3 -0.00467 -0.00498 -0.00617
Co4 -0.00165 0.00037 -0.00086
Co5 -0.00164 0.00309 -0.00120
Co6 -0.00117 0.00006 0.00029
Co7 -0.00317 -0.00301 -0.00549
Co8 -0.00040 0.00000 0.00121
Au1 -0.00559 0.01557 -0.00645
Au2 -0.00060 0.00241 -0.00005
Au3 -0.00045 -0.00008 0.00004
Au4 0.00004 -0.00021 -0.00012
Au5 -0.00082 -0.00061 -0.00058
Au6 0.00021 -0.00010 0.00007
Au7 -0.00092 -0.00075 0.00123
Au8 0.00034 0.00044 -0.00015

Re41 moved by -0.00662 0.01346 0.00000; energy -668469.838129
Re1 0.00061 -0.00114 -0.00020
Re2 -0.00199 0.00219 -0.00052
Re3 -0.00181 0.00298 -0.00253
Re4 -0.01371 0.01566 -0.00650
Re5 -0.01189 0.00954 0.00062
Re6 0.00540 0.00085 0.00122
Re7 -0.00915 0.01232 -0.00321
Re8 0.01089 -0.00154 0.00708
Re9 0.00402 -0.00257 -0.00035
Re10 0.00086 -0.00204 0.00013
Re11 -0.00022 0.00000 -0.00002
Re12 -0.00014 0.00101 0.00029
Re13 0.00133 0.00409 -0.00207
Re14 -0.00194 0.00147 -0.00136
Re15 -0.00107 0.00170 0.00101
Re16 -0.00329 0.01529 -0.00251
Re17 0.00509 0.01550 0.00281
Re18 0.00613 -0.00303 -0.00148
Re19 -0.00637 0.00548 0.00062
Re20 0.01073 -0.00931 -0.00085
Re21 0.00717 -0.00008 0.00126
Re22 0.00115 -0.00198 -0.00080
Re23 0.00296 0.00415 -0.00942
Re24 -0.00028 0.00074 -0.00264
Re25 0.00309 -0.00062 0.00198
Re26 -0.00343 -0.00185 -0.00715
Re27 -0.00366 0.00169 -0.00049
Re28 -0.01383 0.00269 0.00318
Re29 -0.01397 0.00694 0.00041
Re30 -0.00219 -0.00442 -0.01257
Re31 -0.02110 0.00137 0.00058
Re32 -0.00010 -0.00122 0.00060
Re33 -0.00587 0.01981 0.02502
Re34 0.00168 -0.00070 0.00138
Re35 0.00240 -0.00095 -0.00053
Re36 -0.00182 0.00241 0.00227
Re37 0.00412 0.00079 0.00332
Re38 -0.00286 -0.00012 0.00378
Re39 -0.00016 0.00386 0.00325
Re40 0.01603 0.03032 -0.00562
Re41 0.11952 -0.28856 0.02950
Re42 -0.02118 0.06000 0.02631
Re43 0.00521 0.00982 -0.01467
Re44 0.00185 0.00518 -0.00193
Re45 -0.03510 0.01772 -0.03586
Re46 -0.00011 0.00046 -0.00024
Re47 0.00187 0.00041 0.00107
Re48 -0.00161 -0.00008 -0.00159
Co1 -0.00416 -0.00018 0.00177
Co2 -0.00379 0.00180 0.00352
Co3 0.00209 0.00549 0.00629
Co4 -0.00080 0.00044 -0.00078
Co5 0.00051 0.00072 -0.00048
Co6 -0.00107 0.00027 -0.00063
Co7 0.00072 0.00270 0.00491
Co8 -0.00049 0.00097 0.00103
Au1 -0.02456 0.04955 -0.01700
Au2 -0.00024 0.00109 0.00031
Au3 -0.00055 0.00036 0.00027
Au4 0.00022 -0.00056 0.00019
Au5 -0.00192 -0.00081 -0.00005
Au6 0.00023 -0.00031 0.00001
Au7 0.00038 0.00172 -0.00164
Au8 0.00016 0.00052 -0.00031

Re41 moved by 0.00662 -0.01346 0.00000; energy -668469.838249
Re1 -0.00069 0.00093 0.00057
Re2 0.00066 -0.00043 0.00066
Re3 0.00285 -0.00333 0.00313
Re4 0.01165 -0.01488 0.00488
Re5 0.01044 -0.00908 0.00048
Re6 -0.00545 -0.00086 -0.00174
Re7 0.00972 -0.01101 0.00332
Re8 -0.01087 0.00099 -0.00580
Re9 -0.00485 0.00299 0.00065
Re10 -0.00056 0.00113 0.00046
Re11 -0.00095 0.00087 -0.00090
Re12 0.00223 -0.00240 0.00025
Re13 -0.00146 -0.00398 0.00150
Re14 0.00164 -0.00108 0.00002
Re15 0.00140 -0.00155 -0.00012
Re16 0.00481 -0.01700 0.00283
Re17 -0.00462 -0.01526 -0.00270
Re18 -0.00722 0.00250 0.00152
Re19 0.00717 -0.00697 -0.00113
Re20 -0.01221 0.01015 0.00057
Re21 -0.00882 0.00157 -0.00097
Re22 0.00039 0.00086 0.00068
Re23 -0.00455 -0.00323 0.00918
Re24 0.00125 -0.00135 0.00194
Re25 -0.00193 -0.00047 -0.00267
Re26 0.00524 0.00176 0.00653
Re27 0.00208 -0.00058 0.00110
Re28 0.01458 -0.00263 -0.00299
Re29 0.01551 -0.00767 -0.00067
Re30 0.00348 0.00384 0.01362
Re31 0.02224 -0.00317 -0.00018
Re32 -0.00003 0.00176 -0.00075
Re33 0.00871 -0.02138 -0.02732
Re34 -0.00272 0.00167 -0.00097
Re35 -0.00169 -0.00061 0.00079
Re36 0.00194 -0.00069 -0.00272
Re37 -0.00173 -0.00074 -0.00251
Re38 0.00250 0.00056 -0.00405
Re39 -0.00009 -0.00332 -0.00255
Re40 -0.01691 -0.02870 0.00391
Re41 -0.12262 0.28892 -0.02819
Re42 0.01996 -0.05676 -0.02480
Re43 -0.00506 -0.00946 0.01452
Re44 -0.00106 -0.00598 0.00163
Re45 0.03434 -0.01760 0.03321
Re46 -0.00154 0.00086 0.00112
Re47 -0.00140 -0.00230 -0.00134
Re48 0.00117 -0.00009 0.00264
Co1 0.00391 -0.00002 -0.00198
Co2 0.00357 -0.00110 -0.00371
Co3 -0.00231 -0.00569 -0.00618
Co4 0.00110 0.00019 0.00014
Co5 -0.00137 -0.00075 0.00059
Co6 0.00106 -0.00047 0.00019
Co7 -0.00084 -0.00376 -0.00462
Co8 0.00128 -0.00048 -0.00036
Au1 0.02513 -0.05327 0.01898
Au2 -0.00015 -0.00054 -0.00114
Au3 0.00006 -0.00089 -0.00040
Au4 -0.00078 0.00066 -0.00017
Au5 0.00219 0.00038 0.00063
Au6 -0.00008 0.00018 -0.00027
Au7 0.00025 -0.00127 0.00130
Au8 0.00007 0.00002 0.00040

Re41 moved by -0.00395 -0.00634 0.01301; energy -668469.838305
Re1 0.00086 -0.00057 -0.00242
Re2 -0.00058 0.00004 0.00041
Re3 0.00157 -0.00315 0.00287
Re4 -0.00180 0.00342 -0.00096
Re5 -0.00202 -0.00324 0.00260
Re6 0.00179 -0.00111 -0.00034
Re7 0.00359 -0.00219 -0.00004
Re8 0.00017 0.00227 -0.00168
Re9 -0.00121 -0.00318 -0.00051
Re10 0.00218 -0.00120 -0.00134
Re11 0.00046 -0.00129 0.00110
Re12 0.00052 -0.00228 0.00477
Re13 -0.00956 -0.01743 0.01906
Re14 -0.00063 0.00016 -0.00022
Re15 -0.00261 0.00004 0.00146
Re16 -0.00417 -0.00977 0.00446
Re17 -0.00885 -0.01433 0.00054
Re18 -0.00336 0.00136 -0.00012
Re19 0.00055 -0.00005 0.00079
Re20 0.00091 0.00238 -0.00292
Re21 -0.00352 -0.00101 -0.00017
Re22 0.00172 0.00043 0.00537
Re23 -0.00830 -0.01271 0.03078
Re24 -0.00081 -0.00061 0.00321
Re25 -0.00009 0.00044 0.00012
Re26 0.00617 0.00091 0.00012
Re27 0.00072 -0.00069 0.00052
Re28 0.00322 0.00087 -0.00216
Re29 0.00115 -0.00354 0.00310
Re30 -0.00723 -0.00264 0.00840
Re31 -0.00097 0.00070 -0.00128
Re32 -0.00336 -0.00080 0.00150
Re33 -0.03107 0.01308 0.02791
Re34 -0.00077 0.00071 -0.00090
Re35 -0.00082 -0.00008 0.00125
Re36 0.00000 0.00144 0.00042
Re37 0.00006 -0.00184 -0.00124
Re38 -0.00342 0.00514 0.00114
Re39 -0.00185 0.00129 0.00085
Re40 -0.01535 -0.02376 -0.00064
Re41 0.06179 0.15915 -0.25370
Re42 0.00491 -0.00614 0.00638
Re43 -0.01950 -0.02576 0.04881
Re44 0.00067 -0.00627 0.00321
Re45 0.03520 -0.02400 0.02939
Re46 -0.00079 0.00159 0.00544
Re47 0.00001 -0.00142 0.00400
Re48 0.00055 0.00099 0.00194
Co1 0.00066 -0.00066 -0.00011
Co2 -0.01868 0.00048 0.00973
Co3 0.00129 0.00139 0.00915
Co4 -0.00071 0.00004 -0.00009
Co5 -0.00158 0.00112 0.00030
Co6 0.00018 0.00024 0.00032
Co7 0.00394 0.00660 0.01990
Co8 0.00021 -0.00027 0.00010
Au1 0.01838 -0.03425 0.00982
Au2 -0.00108 0.00234 -0.00108
Au3 -0.00029 -0.00119 -0.00069
Au4 -0.00032 0.00071 -0.00059
Au5 0.00235 0.00001 -0.00014
Au6 0.00003 0.00026 -0.00011
Au7 -0.00098 -0.00245 0.00184
Au8 0.00048 0.00027 0.00038

Re41 moved by 0.00395 0.00634 -0.01301; energy -668469.838157
Re1 -0.00094 0.00038 0.00283
Re2 -0.00076 0.00172 -0.00028
Re3 -0.00060 0.00279 -0.00225
Re4 -0.00008 -0.00289 -0.00044
Re5 0.00084 0.00338 -0.00149
Re6 -0.00187 0.00124 -0.00028
Re7 -0.00296 0.00338 0.00011
Re8 -0.00030 -0.00278 0.00306
Re9 0.00049 0.00372 0.00081
Re10 -0.00178 0.00024 0.00186
Re11 -0.00152 0.00219 -0.00198
Re12 0.00155 0.00086 -0.00422
Re13 0.00834 0.01648 -0.01715
Re14 0.00025 0.00026 -0.00111
Re15 0.00282 0.00006 -0.00054
Re16 0.00555 0.00813 -0.00425
Re17 0.00918 0.01436 -0.00048
Re18 0.00222 -0.00194 0.00008
Re19 0.00031 -0.00133 -0.00141
Re20 -0.00245 -0.00163 0.00274
Re21 0.00196 0.00249 0.00048
Re22 -0.00009 -0.00153 -0.00576
Re23 0.00673 0.01339 -0.03037
Re24 0.00166 0.00000 -0.00387
Re25 0.00123 -0.00156 -0.00071
Re26 -0.00419 -0.00114 -0.00077
Re27 -0.00219 0.00176 0.00001
Re28 -0.00253 -0.00074 0.00235
Re29 -0.00002 0.00307 -0.00336
Re30 0.00769 0.00219 -0.00745
Re31 0.00200 -0.00257 0.00167
Re32 0.00365 0.00139 -0.00180
Re33 0.03352 -0.01461 -0.02964
Re34 -0.00031 0.00029 0.00127
Re35 0.00154 -0.00146 -0.00095
Re36 0.00011 0.00025 -0.00082
Re37 0.00221 0.00169 0.00199
Re38 0.00292 -0.00444 -0.00147
Re39 0.00148 -0.00086 -0.00031
Re40 0.01431 0.02598 -0.00088
Re41 -0.06508 -0.15999 0.25866
Re42 -0.00412 0.00521 -0.00671
Re43 0.02108 0.02850 -0.05442
Re44 0.00001 0.00541 -0.00337
Re45 -0.03561 0.02424 -0.03095
Re46 -0.00079 -0.00017 -0.00408
Re47 0.00046 -0.00045 -0.00424
Re48 -0.00105 -0.00096 -0.00091
Co1 -0.00079 0.00049 -0.00016
Co2 0.01834 0.00011 -0.00986
Co3 -0.00151 -0.00151 -0.00920
Co4 0.00086 0.00061 -0.00062
Co5 0.00070 -0.00111 -0.00018
Co6 -0.00006 -0.00040 -0.00073
Co7 -0.00374 -0.00714 -0.01908
Co8 0.00059 0.00082 0.00058
Au1 -0.01904 0.03366 -0.00943
Au2 0.00073 -0.00184 0.00027
Au3 -0.00013 0.00059 0.00041
Au4 -0.00028 -0.00069 0.00064
Au5 -0.00214 -0.00046 0.00076
Au6 0.00013 -0.00039 -0.00014
Au7 0.00170 0.00302 -0.00219
Au8 -0.00024 0.00025 -0.00028

Re42 moved by 0.01500 0.00000 0.00000; energy -668469.838537
Re1 -0.00142 -0.00329 -0.00001
Re2 -0.00141 0.00325 0.00062
Re3 -0.00170 -0.00175 0.00011
Re4 0.00082 -0.02312 0.00589
Re5 0.05025 0.01581 0.01774
Re6 0.01360 -0.00717 0.00140
Re7 -0.00267 0.00442 0.00146
Re8 0.01007 -0.00479 0.00535
Re9 0.01321 -0.01441 0.00534
Re10 0.00331 -0.00098 -0.00084
Re11 0.00123 -0.00082 -0.00025
Re12 0.00040 0.00089 0.00009
Re13 -0.00202 -0.00454 -0.00026
Re14 -0.00096 0.00251 -0.00005
Re15 -0.00082 0.00280 -0.00034
Re16 -0.00438 0.00127 -0.00160
Re17 -0.00178 0.00593 -0.00152
Re18 0.00577 0.00150 0.00015
Re19 -0.01038 0.00747 -0.00111
Re20 0.00760 -0.00295 0.00027
Re21 0.00767 -0.00423 0.00081
Re22 0.00272 -0.00214 0.00020
Re23 0.00234 0.00069 -0.00215
Re24 0.00185 0.00485 -0.00677
Re25 0.00591 0.00097 -0.00344
Re26 -0.00050 -0.00149 -0.00018
Re27 -0.00103 0.00269 -0.00012
Re28 -0.00195 0.00620 -0.00021
Re29 -0.00508 0.00125 0.00119
Re30 0.01322 -0.00728 -0.00097
Re31 -0.01058 0.00815 0.00117
Re32 0.01466 -0.01446 -0.00570
Re33 0.01132 -0.00590 -0.00582
Re34 0.00265 0.00019 0.00173
Re35 0.00260 -0.00276 -0.00016
Re36 -0.00095 0.00201 -0.00026
Re37 0.00721 0.00160 0.00379
Re38 0.00517 0.00186 -0.01029
Re39 0.00449 0.00067 0.01060
Re40 0.05262 0.01495 -0.01942
Re41 0.00113 -0.02235 -0.00449
Re42 -0.25644 0.00487 0.00347
Re43 -0.00275 0.00216 -0.00100
Re44 0.00768 0.00438 -0.01469
Re45 0.00850 -0.00013 0.01297
Re46 0.00039 -0.00003 0.00112
Re47 0.00292 -0.00110 0.00089
Re48 0.00059 0.00589 0.00671
Co1 0.00978 -0.00062 -0.01057
Co2 0.00796 0.01307 -0.00065
Co3 0.00119 -0.00078 0.00051
Co4 0.00101 -0.00072 -0.00029
Co5 -0.00111 0.00000 0.00019
Co6 0.00532 -0.00271 -0.00010
Co7 0.00915 -0.00115 0.00971
Co8 0.00900 0.01253 0.00084
Au1 0.00033 -0.00217 0.00002
Au2 0.00018 -0.00007 -0.00099
Au3 -0.00063 -0.00052 -0.00020
Au4 -0.00032 -0.00003 -0.00003
Au5 0.00151 -0.00070 0.00023
Au6 -0.00022 -0.00042 0.00013
Au7 0.00163 -0.00009 -0.00011
Au8 0.00015 0.00087 -0.00011

Re42 moved by -0.01500 0.00000 0.00000; energy -668469.838672
Re1 0.00133 0.00318 0.00025
Re2 -0.00004 -0.00146 -0.00046
Re3 0.00260 0.00162 0.00046
Re4 -0.00337 0.02501 -0.00766
Re5 -0.05586 -0.01586 -0.01792
Re6 -0.01389 0.00753 -0.00199
Re7 0.00337 -0.00324 -0.00141
Re8 -0.01014 0.00437 -0.00398
Re9 -0.01425 0.01517 -0.00522
Re10 -0.00301 0.00010 0.00145
Re11 -0.00244 0.00161 -0.00067
Re12 0.00167 -0.00224 0.00044
Re13 0.00170 0.00501 -0.00051
Re14 0.00064 -0.00207 -0.00123
Re15 0.00115 -0.00270 0.00129
Re16 0.00599 -0.00215 0.00189
Re17 0.00247 -0.00550 0.00158
Re18 -0.00680 -0.00207 -0.00022
Re19 0.01132 -0.00889 0.00049
Re20 -0.00896 0.00358 -0.00042
Re21 -0.00924 0.00573 -0.00044
Re22 -0.00116 0.00102 -0.00040
Re23 -0.00384 0.00013 0.00196
Re24 -0.00093 -0.00544 0.00594
Re25 -0.00479 -0.00208 0.00286
Re26 0.00232 0.00116 -0.00045
Re27 -0.00043 -0.00158 0.00068
Re28 0.00246 -0.00613 0.00032
Re29 0.00632 -0.00182 -0.00134
Re30 -0.01266 0.00673 0.00177
Re31 0.01137 -0.00984 -0.00081
Re32 -0.01442 0.01473 0.00529
Re33 -0.01016 0.00523 0.00486
Re34 -0.00369 0.00082 -0.00135
Re35 -0.00186 0.00119 0.00047
Re36 0.00100 -0.00030 -0.00007
Re37 -0.00475 -0.00156 -0.00287
Re38 -0.00559 -0.00152 0.01055
Re39 -0.00471 -0.00006 -0.00950
Re40 -0.05046 -0.01424 0.01650
Re41 -0.00262 0.02164 0.00542
Re42 0.25742 -0.00609 -0.00204
Re43 0.00264 -0.00175 0.00106
Re44 -0.00703 -0.00533 0.01435
Re45 -0.00691 -0.00095 -0.01390
Re46 -0.00191 0.00142 -0.00021
Re47 -0.00237 -0.00077 -0.00108
Re48 -0.00104 -0.00597 -0.00569
Co1 -0.01060 0.00088 0.01089
Co2 -0.00811 -0.01287 0.00045
Co3 -0.00142 0.00070 -0.00028
Co4 -0.00076 0.00136 -0.00033
Co5 0.00032 -0.00012 -0.00002
Co6 -0.00523 0.00253 -0.00024
Co7 -0.00868 -0.00033 -0.00876
Co8 -0.00798 -0.01157 -0.00018
Au1 -0.00171 0.00256 0.00034
Au2 -0.00051 0.00059 0.00011
Au3 0.00017 0.00000 0.00009
Au4 -0.00020 0.00019 0.00002
Au5 -0.00130 0.00026 0.00030
Au6 0.00036 0.00027 -0.00036
Au7 -0.00090 0.00054 -0.00026
Au8 0.00009 -0.00036 0.00022

Re42 moved by -0.00662 0.01346 0.00000; energy -668469.838507
Re1 -0.00243 0.00671 0.00337
Re2 -0.00135 -0.00117 0.00041
Re3 0.00303 0.00113 -0.00075
Re4 -0.01865 0.06909 -0.02277
Re5 -0.02019 -0.00972 -0.00493
Re6 -0.01459 0.00782 -0.00196
Re7 0.00362 -0.00111 -0.00192
Re8 -0.01860 0.00643 -0.00408
Re9 -0.00841 0.00708 -0.00387
Re10 -0.00133 0.00042 -0.00032
Re11 -0.00221 0.00303 0.00108
Re12 0.00141 -0.00081 0.00044
Re13 -0.00216 0.00710 -0.00330
Re14 0.00356 0.00100 -0.00045
Re15 0.00302 0.00052 0.00011
Re16 0.00706 0.00009 0.00157
Re17 0.00464 -0.00350 0.00277
Re18 -0.00239 0.00576 -0.00014
Re19 0.01227 -0.00593 0.00005
Re20 -0.00801 0.00590 -0.00107
Re21 -0.00797 0.00691 -0.00038
Re22 -0.00057 0.00193 0.00095
Re23 -0.00277 0.00096 0.00117
Re24 0.00442 0.00335 -0.00698
Re25 -0.00077 -0.00375 0.00067
Re26 0.00307 0.00066 0.00041
Re27 -0.00176 -0.00081 0.00038
Re28 0.00422 -0.00354 -0.00150
Re29 0.00734 0.00108 -0.00044
Re30 -0.01284 0.00695 0.00180
Re31 0.01308 -0.00677 -0.00048
Re32 -0.00868 0.00685 0.00386
Re33 -0.01841 0.00754 0.00606
Re34 -0.00273 0.00076 -0.00062
Re35 -0.00062 0.00196 -0.00086
Re36 0.00181 0.00087 -0.00064
Re37 -0.00071 -0.00328 -0.00027
Re38 -0.00170 0.00377 -0.00876
Re39 -0.00194 0.00551 0.00894
Re40 -0.01680 -0.00902 0.00403
Re41 -0.01499 0.05913 0.01697
Re42 0.11878 -0.24938 0.00754
Re43 0.00389 0.00051 0.00131
Re44 0.00186 0.00744 -0.01666
Re45 0.00098 0.00552 0.01245
Re46 -0.00243 0.00302 -0.00156
Re47 -0.00115 -0.00102 0.00005
Re48 0.00339 0.00400 0.00688
Co1 -0.00558 0.00738 0.01041
Co2 0.00780 0.01411 -0.00100
Co3 -0.00165 0.00139 0.00000
Co4 -0.00144 0.00059 -0.00061
Co5 0.00002 -0.00092 0.00009
Co6 -0.00200 0.00109 -0.00032
Co7 -0.00356 0.00692 -0.00806
Co8 0.00767 0.01328 0.00039
Au1 -0.00300 0.00441 0.00061
Au2 -0.00076 0.00146 -0.00026
Au3 -0.00033 -0.00072 0.00022
Au4 -0.00044 -0.00010 -0.00008
Au5 -0.00069 -0.00001 0.00058
Au6 -0.00001 -0.00038 -0.00012
Au7 -0.00080 0.00026 -0.00061
Au8 0.00047 0.00025 0.00017

Re42 moved by 0.00662 -0.01346 0.00000; energy -668469.838425
Re1 0.00228 -0.00672 -0.00295
Re2 -0.00010 0.00297 -0.00027
Re3 -0.00210 -0.00126 0.00135
Re4 0.01463 -0.06378 0.01978
Re5 0.01753 0.00991 0.00573
Re6 0.01430 -0.00749 0.00136
Re7 -0.00299 0.00226 0.00195
Re8 0.01822 -0.00673 0.00527
Re9 0.00768 -0.00662 0.00421
Re10 0.00168 -0.00123 0.00079
Re11 0.00103 -0.00218 -0.00189
Re12 0.00065 -0.00055 0.00003
Re13 0.00191 -0.00670 0.00273
Re14 -0.00383 -0.00053 -0.00082
Re15 -0.00273 -0.00041 0.00085
Re16 -0.00530 -0.00126 -0.00141
Re17 -0.00428 0.00387 -0.00252
Re18 0.00135 -0.00635 0.00006
Re19 -0.01138 0.00456 -0.00065
Re20 0.00650 -0.00520 0.00089
Re21 0.00657 -0.00546 0.00070
Re22 0.00218 -0.00305 -0.00116
Re23 0.00126 -0.00007 -0.00134
Re24 -0.00353 -0.00395 0.00617
Re25 0.00198 0.00265 -0.00145
Re26 -0.00130 -0.00097 -0.00102
Re27 0.00033 0.00190 0.00018
Re28 -0.00335 0.00365 0.00177
Re29 -0.00626 -0.00136 0.00020
Re30 0.01338 -0.00748 -0.00104
Re31 -0.01228 0.00506 0.00084
Re32 0.00865 -0.00632 -0.00406
Re33 0.01986 -0.00831 -0.00721
Re34 0.00170 0.00018 0.00104
Re35 0.00131 -0.00357 0.00114
Re36 -0.00177 0.00083 0.00033
Re37 0.00304 0.00331 0.00095
Re38 0.00128 -0.00339 0.00896
Re39 0.00169 -0.00492 -0.00788
Re40 0.01594 0.00961 -0.00595
Re41 0.01487 -0.06315 -0.01726
Re42 -0.11758 0.24789 -0.00543
Re43 -0.00397 -0.00011 -0.00127
Re44 -0.00063 -0.00870 0.01625
Re45 0.00011 -0.00625 -0.01340
Re46 0.00087 -0.00167 0.00253
Re47 0.00169 -0.00093 -0.00031
Re48 -0.00382 -0.00409 -0.00590
Co1 0.00473 -0.00715 -0.01009
Co2 -0.00799 -0.01391 0.00076
Co3 0.00145 -0.00156 0.00024
Co4 0.00169 0.00005 0.00001
Co5 -0.00080 0.00081 0.00008
Co6 0.00213 -0.00127 -0.00024
Co7 0.00405 -0.00836 0.00901
Co8 -0.00664 -0.01235 0.00025
Au1 0.00161 -0.00403 -0.00011
Au2 0.00040 -0.00082 -0.00065
Au3 -0.00013 0.00019 -0.00033
Au4 -0.00009 0.00025 0.00007
Au5 0.00102 -0.00042 0.00000
Au6 0.00015 0.00025 -0.00010
Au7 0.00138 0.00016 0.00031
Au8 -0.00025 0.00026 -0.00007

Re42 moved by -0.00395 -0.00634 0.01301; energy -668469.838281
Re1 0.00185 0.00031 -0.00393
Re2 -0.00185 0.00244 -0.00015
Re3 -0.00208 0.00145 0.00110
Re4 0.01974 -0.03942 0.01783
Re5 0.00061 -0.00494 0.00483
Re6 0.00085 -0.00106 0.00207
Re7 0.00124 -0.00121 0.00628
Re8 0.00331 -0.00132 -0.00119
Re9 -0.00253 0.00390 -0.00159
Re10 -0.00373 0.00017 0.00277
Re11 -0.00299 0.00245 0.00071
Re12 0.00130 -0.00155 0.00209
Re13 0.00184 -0.00394 -0.00203
Re14 0.00059 0.00108 -0.00017
Re15 -0.00164 -0.00381 0.00249
Re16 0.00152 -0.00185 0.00017
Re17 0.00028 -0.00119 -0.00033
Re18 -0.00328 -0.00380 0.00129
Re19 -0.00053 -0.00197 0.00019
Re20 0.00011 0.00070 0.00102
Re21 -0.00224 -0.00103 0.00144
Re22 0.00284 -0.00038 0.00063
Re23 -0.00141 -0.00306 0.00286
Re24 -0.00702 -0.01291 0.02802
Re25 -0.00427 -0.00044 -0.00145
Re26 0.00237 -0.00043 -0.00091
Re27 0.00141 -0.00120 0.00058
Re28 -0.00182 -0.00067 0.00107
Re29 -0.00083 -0.00150 -0.00088
Re30 0.00032 0.00051 0.00243
Re31 -0.00011 -0.00255 0.00033
Re32 -0.00380 0.00398 -0.00077
Re33 0.00457 -0.00012 -0.00249
Re34 -0.00117 0.00285 0.00256
Re35 -0.00305 -0.00223 0.00263
Re36 -0.00020 0.00036 0.00150
Re37 0.00211 0.00173 -0.00225
Re38 -0.00918 -0.01313 0.03752
Re39 0.00449 0.00783 0.01789
Re40 -0.03515 0.00060 0.01441
Re41 -0.00806 -0.00006 0.00622
Re42 0.06776 0.12046 -0.26891
Re43 -0.00087 0.00055 0.00519
Re44 -0.01524 -0.02572 0.04914
Re45 0.00798 0.01086 0.01607
Re46 0.00212 -0.00249 0.00339
Re47 0.00235 -0.00178 0.00044
Re48 0.00261 0.00321 0.01658
Co1 -0.01522 0.00422 0.01422
Co2 -0.00947 -0.01591 0.00311
Co3 -0.00009 -0.00100 0.00018
Co4 0.00003 0.00052 0.00187
Co5 0.00048 -0.00014 0.00031
Co6 -0.00156 0.00026 -0.00220
Co7 0.00932 -0.01066 0.01308
Co8 -0.00500 -0.00849 0.00303
Au1 0.00000 -0.00058 -0.00096
Au2 -0.00007 0.00040 0.00041
Au3 -0.00051 0.00031 -0.00045
Au4 -0.00065 0.00057 0.00037
Au5 -0.00022 0.00009 0.00055
Au6 0.00070 0.00010 -0.00071
Au7 0.00092 0.00062 0.00082
Au8 0.00021 -0.00002 -0.00032

Re42 moved by 0.00395 0.00634 -0.01301; energy -668469.838215
Re1 -0.00202 -0.00039 0.00425
Re2 0.00044 -0.00065 0.00041
Re3 0.00298 -0.00156 -0.00049
Re4 -0.02282 0.04168 -0.01965
Re5 -0.00193 0.00524 -0.00378
Re6 -0.00084 0.00123 -0.00265
Re7 -0.00089 0.00252 -0.00643
Re8 -0.00342 0.00093 0.00255
Re9 0.00170 -0.00341 0.00185
Re10 0.00393 -0.00102 -0.00208
Re11 0.00180 -0.00155 -0.00152
Re12 0.00079 0.00012 -0.00163
Re13 -0.00193 0.00414 0.00132
Re14 -0.00085 -0.00063 -0.00118
Re15 0.00178 0.00352 -0.00148
Re16 0.00020 0.00085 -0.00001
Re17 0.00031 0.00152 0.00043
Re18 0.00223 0.00324 -0.00137
Re19 0.00144 0.00053 -0.00073
Re20 -0.00149 0.00014 -0.00103
Re21 0.00080 0.00269 -0.00128
Re22 -0.00126 -0.00077 -0.00080
Re23 -0.00013 0.00393 -0.00300
Re24 0.00772 0.01200 -0.02819
Re25 0.00516 -0.00059 0.00069
Re26 -0.00056 0.00019 0.00038
Re27 -0.00283 0.00225 0.00001
Re28 0.00255 0.00080 -0.00095
Re29 0.00198 0.00105 0.00061
Re30 -0.00011 -0.00079 -0.00160
Re31 0.00102 0.00078 0.00008
Re32 0.00378 -0.00341 0.00057
Re33 -0.00354 -0.00052 0.00148
Re34 0.00009 -0.00187 -0.00215
Re35 0.00377 0.00065 -0.00228
Re36 0.00024 0.00138 -0.00187
Re37 0.00031 -0.00175 0.00306
Re38 0.00793 0.01229 -0.03471
Re39 -0.00453 -0.00690 -0.01668
Re40 0.03479 -0.00040 -0.01640
Re41 0.00613 0.00049 -0.00508
Re42 -0.06775 -0.12364 0.27187
Re43 0.00111 -0.00039 -0.00533
Re44 0.01795 0.02749 -0.05461
Re45 -0.00731 -0.01263 -0.01821
Re46 -0.00362 0.00374 -0.00231
Re47 -0.00177 -0.00010 -0.00064
Re48 -0.00293 -0.00302 -0.01532
Co1 0.01468 -0.00412 -0.01425
Co2 0.00923 0.01598 -0.00363
Co3 -0.00011 0.00081 0.00006
Co4 0.00018 0.00001 -0.00264
Co5 -0.00126 0.00002 -0.00017
Co6 0.00175 -0.00052 0.00168
Co7 -0.00907 0.00946 -0.01253
Co8 0.00593 0.00926 -0.00258
Au1 -0.00143 0.00103 0.00136
Au2 -0.00027 0.00031 -0.00133
Au3 0.00000 -0.00083 0.00035
Au4 0.00009 -0.00042 -0.00037
Au5 0.00049 -0.00054 0.00001
Au6 -0.00051 -0.00027 0.00052
Au7 -0.00014 -0.00012 -0.00118
Au8 0.00003 0.00053 0.00057

Re43 moved by 0.01500 0.00000 0.00000; energy -668469.838435
Re1 -0.00097 0.00075 -0.00009
Re2 -0.00017 -0.00127 -0.00144
Re3 0.00288 0.00004 -0.00268
Re4 0.00995 -0.00480 -0.00531
Re5 0.01349 -0.01373 -0.00485
Re6 -0.01090 0.00819 0.00060
Re7 0.01432 -0.00821 -0.00141
Re8 -0.00472 0.00192 0.00213
Re9 -0.00275 0.00529 0.00087
Re10 -0.00135 0.00051 0.00054
Re11 -0.00206 0.00208 -0.00058
Re12 0.00957 0.00082 -0.00181
Re13 0.00272 0.00536 -0.00670
Re14 0.00255 -0.00023 0.00059
Re15 0.00162 -0.00109 0.00111
Re16 0.00948 -0.00489 0.00038
Re17 0.00952 -0.00309 0.00298
Re18 -0.01033 0.00827 -0.00049
Re19 0.00727 -0.00044 -0.00026
Re20 -0.00233 0.00741 -0.00232
Re21 -0.00780 0.00525 -0.00171
Re22 0.00512 0.00084 0.00806
Re23 0.00263 -0.00090 0.00070
Re24 -0.00208 -0.00379 -0.00051
Re25 -0.00022 0.00106 -0.00045
Re26 0.00235 -0.00148 0.00016
Re27 0.00179 0.00096 0.00146
Re28 0.01304 -0.01482 0.00539
Re29 0.01110 -0.00393 0.00401
Re30 -0.00123 0.00269 0.00311
Re31 0.01554 -0.01104 0.00513
Re32 0.03749 0.01814 0.00522
Re33 0.00016 -0.01862 0.00167
Re34 -0.00140 0.00244 -0.00032
Re35 -0.00062 -0.00193 0.00037
Re36 -0.00245 -0.00494 -0.00088
Re37 0.00244 0.00555 0.00576
Re38 0.00242 0.00055 -0.00185
Re39 0.00095 -0.00161 -0.00056
Re40 0.00650 -0.00042 0.00643
Re41 0.00193 0.00704 -0.01837
Re42 -0.00226 0.00255 -0.00065
Re43 -0.28810 0.00017 0.03789
Re44 0.00134 -0.02309 -0.00684
Re45 0.07400 0.01237 -0.02093
Re46 -0.00168 0.00380 -0.00231
Re47 -0.00003 0.00186 0.00068
Re48 0.00702 0.00141 0.00424
Co1 -0.00078 -0.00011 -0.00016
Co2 0.00282 -0.00013 -0.00049
Co3 0.01024 0.01382 0.00120
Co4 0.01281 -0.00207 0.00782
Co5 -0.00162 0.00004 -0.00031
Co6 0.00124 -0.00138 -0.00017
Co7 0.00055 -0.00130 0.00008
Co8 0.00193 -0.00154 0.00048
Au1 0.00004 -0.00082 0.00027
Au2 0.00059 -0.00137 -0.00022
Au3 0.02724 -0.01639 -0.02559
Au4 -0.00062 0.00050 -0.00035
Au5 0.00329 -0.00030 0.00117
Au6 -0.00003 -0.00034 0.00000
Au7 0.01674 0.02782 0.00009
Au8 -0.00019 0.00057 0.00001

Re43 moved by -0.01500 0.00000 0.00000; energy -668469.838307
Re1 0.00083 -0.00089 0.00043
Re2 -0.00107 0.00305 0.00162
Re3 -0.00187 -0.00028 0.00321
Re4 -0.01179 0.00539 0.00379
Re5 -0.01501 0.01428 0.00618
Re6 0.01088 -0.00809 -0.00116
Re7 -0.01396 0.00960 0.00154
Re8 0.00459 -0.00233 -0.00088
Re9 0.00214 -0.00476 -0.00056
Re10 0.00174 -0.00149 -0.00001
Re11 0.00097 -0.00120 -0.00031
Re12 -0.00753 -0.00216 0.00223
Re13 -0.00303 -0.00488 0.00604
Re14 -0.00289 0.00067 -0.00201
Re15 -0.00133 0.00118 -0.00022
Re16 -0.00781 0.00385 -0.00019
Re17 -0.00903 0.00354 -0.00290
Re18 0.00927 -0.00881 0.00050
Re19 -0.00639 -0.00086 -0.00027
Re20 0.00065 -0.00675 0.00223
Re21 0.00637 -0.00388 0.00191
Re22 -0.00328 -0.00208 -0.00873
Re23 -0.00381 0.00177 -0.00122
Re24 0.00304 0.00326 -0.00015
Re25 0.00140 -0.00215 -0.00024
Re26 -0.00061 0.00120 -0.00076
Re27 -0.00328 0.00008 -0.00089
Re28 -0.01211 0.01474 -0.00514
Re29 -0.00993 0.00355 -0.00429
Re30 0.00149 -0.00303 -0.00222
Re31 -0.01440 0.00912 -0.00475
Re32 -0.03385 -0.01740 -0.00416
Re33 0.00154 0.01707 -0.00243
Re34 0.00033 -0.00148 0.00071
Re35 0.00123 0.00041 -0.00011
Re36 0.00241 0.00668 0.00062
Re37 -0.00005 -0.00551 -0.00489
Re38 -0.00277 -0.00004 0.00158
Re39 -0.00128 0.00207 0.00115
Re40 -0.00873 0.00095 -0.00821
Re41 -0.00337 -0.00701 0.01996
Re42 0.00313 -0.00356 0.00031
Re43 0.28749 -0.00015 -0.03863
Re44 -0.00072 0.02314 0.00718
Re45 -0.07800 -0.01344 0.02209
Re46 0.00010 -0.00240 0.00315
Re47 0.00050 -0.00376 -0.00097
Re48 -0.00764 -0.00153 -0.00330
Co1 0.00050 -0.00003 -0.00008
Co2 -0.00272 0.00072 0.00022
Co3 -0.01057 -0.01432 -0.00093
Co4 -0.01312 0.00319 -0.00893
Co5 0.00081 -0.00017 0.00047
Co6 -0.00110 0.00122 -0.00033
Co7 -0.00072 0.00024 0.00026
Co8 -0.00116 0.00201 0.00014
Au1 -0.00144 0.00129 0.00013
Au2 -0.00093 0.00191 -0.00060
Au3 -0.02623 0.01478 0.02376
Au4 0.00011 -0.00036 0.00032
Au5 -0.00302 -0.00013 -0.00072
Au6 0.00017 0.00021 -0.00024
Au7 -0.01555 -0.02620 -0.00038
Au8 0.00043 -0.00008 0.00007

Re43 moved by -0.00662 0.01346 0.00000; energy -668469.838295
Re1 0.00246 -0.00009 -0.00050
Re2 -0.00119 0.00328 0.00235
Re3 -0.00123 0.00056 0.00219
Re4 -0.02058 0.00688 0.00621
Re5 -0.00889 0.00777 0.00478
Re6 0.01183 -0.00589 -0.00100
Re7 -0.01546 0.00899 0.00221
Re8 0.00685 0.00049 -0.00040
Re9 0.00555 -0.00326 -0.00128
Re10 0.00285 -0.00086 -0.00027
Re11 0.00089 -0.00117 0.00015
Re12 -0.00227 -0.00526 0.00046
Re13 0.00404 0.00424 -0.00696
Re14 -0.00263 0.00062 -0.00085
Re15 -0.00135 0.00172 -0.00105
Re16 -0.00668 0.00548 -0.00039
Re17 -0.00633 0.00729 0.00057
Re18 0.01122 -0.00643 0.00080
Re19 -0.00229 0.00580 -0.00053
Re20 0.00420 -0.00340 0.00159
Re21 0.00573 0.00086 0.00158
Re22 -0.00024 0.00413 0.00663
Re23 -0.00273 0.00354 -0.00070
Re24 -0.00313 0.00743 -0.00336
Re25 0.00150 -0.00064 -0.00030
Re26 -0.00014 0.00218 -0.00177
Re27 -0.00295 0.00068 -0.00001
Re28 -0.00762 0.00845 -0.00447
Re29 -0.01866 0.00459 -0.00463
Re30 0.00385 -0.00134 -0.00075
Re31 -0.01415 0.00822 -0.00415
Re32 -0.00952 -0.00923 -0.00243
Re33 -0.01033 0.05419 -0.01452
Re34 -0.00103 -0.00068 0.00006
Re35 0.00274 -0.00104 0.00033
Re36 -0.00137 0.00955 0.00299
Re37 0.00626 0.00467 0.00584
Re38 -0.00215 0.00070 0.00098
Re39 -0.00135 0.00253 0.00181
Re40 -0.00524 0.00547 0.01048
Re41 0.00061 0.00820 -0.01268
Re42 0.00337 -0.00071 0.00164
Re43 0.12634 -0.26350 -0.02483
Re44 -0.00944 0.06299 0.01382
Re45 -0.02519 -0.00879 0.00734
Re46 0.00189 0.00129 -0.00194
Re47 0.00286 -0.00023 0.00137
Re48 -0.00277 -0.00429 0.00003
Co1 0.00008 -0.00105 -0.00003
Co2 -0.00187 0.00128 -0.00095
Co3 0.00786 0.01528 0.00092
Co4 -0.00846 0.01183 -0.00908
Co5 0.00015 -0.00049 0.00051
Co6 -0.00155 0.00102 -0.00027
Co7 -0.00117 -0.00077 0.00016
Co8 -0.00159 0.00146 -0.00009
Au1 -0.00140 0.00141 -0.00052
Au2 -0.00213 0.00362 -0.00064
Au3 -0.02584 0.01451 0.02385
Au4 0.00015 0.00005 -0.00051
Au5 -0.00082 -0.00046 -0.00010
Au6 0.00033 -0.00029 -0.00030
Au7 0.01812 0.02652 0.00052
Au8 0.00000 0.00008 0.00010

Re43 moved by 0.00662 -0.01346 0.00000; energy -668469.838377
Re1 -0.00255 -0.00003 0.00079
Re2 -0.00012 -0.00151 -0.00226
Re3 0.00220 -0.00089 -0.00154
Re4 0.01835 -0.00615 -0.00749
Re5 0.00769 -0.00751 -0.00369
Re6 -0.01184 0.00604 0.00045
Re7 0.01583 -0.00764 -0.00207
Re8 -0.00688 -0.00120 0.00181
Re9 -0.00645 0.00386 0.00146
Re10 -0.00251 -0.00009 0.00079
Re11 -0.00195 0.00201 -0.00104
Re12 0.00428 0.00397 0.00009
Re13 -0.00431 -0.00374 0.00633
Re14 0.00229 -0.00013 -0.00047
Re15 0.00167 -0.00157 0.00185
Re16 0.00827 -0.00646 0.00058
Re17 0.00694 -0.00693 -0.00052
Re18 -0.01230 0.00589 -0.00080
Re19 0.00322 -0.00718 0.00001
Re20 -0.00553 0.00411 -0.00187
Re21 -0.00729 0.00075 -0.00119
Re22 0.00195 -0.00540 -0.00726
Re23 0.00134 -0.00263 0.00014
Re24 0.00402 -0.00794 0.00263
Re25 -0.00031 -0.00042 -0.00036
Re26 0.00192 -0.00242 0.00118
Re27 0.00143 0.00042 0.00057
Re28 0.00830 -0.00838 0.00454
Re29 0.02010 -0.00515 0.00451
Re30 -0.00355 0.00101 0.00162
Re31 0.01528 -0.01015 0.00455
Re32 0.01037 0.00991 0.00267
Re33 0.01340 -0.05899 0.01507
Re34 -0.00012 0.00171 0.00031
Re35 -0.00203 -0.00051 -0.00004
Re36 0.00141 -0.00790 -0.00344
Re37 -0.00390 -0.00462 -0.00502
Re38 0.00181 -0.00024 -0.00131
Re39 0.00094 -0.00207 -0.00121
Re40 0.00350 -0.00522 -0.01207
Re41 -0.00282 -0.00772 0.01402
Re42 -0.00251 -0.00035 -0.00196
Re43 -0.12770 0.26348 0.02394
Re44 0.00842 -0.05966 -0.01240
Re45 0.02526 0.00788 -0.00761
Re46 -0.00348 0.00009 0.00278
Re47 -0.00236 -0.00168 -0.00167
Re48 0.00228 0.00416 0.00110
Co1 -0.00035 0.00089 -0.00020
Co2 0.00207 -0.00067 0.00072
Co3 -0.00841 -0.01580 -0.00068
Co4 0.00804 -0.01075 0.00791
Co5 -0.00094 0.00036 -0.00034
Co6 0.00160 -0.00121 -0.00020
Co7 0.00100 -0.00029 0.00019
Co8 0.00235 -0.00091 0.00072
Au1 0.00002 -0.00109 0.00095
Au2 0.00182 -0.00311 -0.00035
Au3 0.02694 -0.01569 -0.02561
Au4 -0.00065 0.00008 0.00048
Au5 0.00113 0.00002 0.00069
Au6 -0.00019 0.00014 0.00006
Au7 -0.01666 -0.02520 -0.00082
Au8 0.00026 0.00043 -0.00002

Re43 moved by -0.00395 -0.00634 0.01301; energy -668469.838381
Re1 -0.00123 -0.00028 0.00281
Re2 -0.00144 0.00226 0.00130
Re3 -0.00209 -0.00055 0.00247
Re4 0.00212 0.00196 -0.00312
Re5 -0.00513 0.00281 0.00031
Re6 0.00020 -0.00155 0.00023
Re7 0.00188 0.00039 0.00205
Re8 -0.00105 -0.00126 0.00030
Re9 -0.00294 0.00021 0.00026
Re10 -0.00266 -0.00019 0.00010
Re11 -0.00173 0.00209 -0.00192
Re12 -0.00428 -0.00019 -0.00107
Re13 -0.00929 -0.01403 0.02892
Re14 0.00170 -0.00073 0.00007
Re15 0.00177 -0.00195 0.00179
Re16 -0.00111 -0.00344 0.00259
Re17 -0.00085 -0.00105 -0.00038
Re18 -0.00138 -0.00117 0.00041
Re19 -0.00191 -0.00385 0.00060
Re20 -0.00115 -0.00178 0.00029
Re21 0.00036 -0.00222 0.00021
Re22 0.00001 -0.00042 0.00691
Re23 -0.00166 0.00145 0.00371
Re24 0.00386 -0.00540 -0.00039
Re25 0.00055 -0.00077 0.00142
Re26 -0.00178 -0.00214 0.00336
Re27 -0.00089 0.00229 0.00197
Re28 -0.00157 0.00345 -0.00262
Re29 0.00457 -0.00098 -0.00246
Re30 -0.00019 -0.00026 0.00310
Re31 -0.00227 0.00147 0.00122
Re32 0.00487 -0.00799 0.01237
Re33 0.02081 -0.04097 0.01914
Re34 0.00213 0.00007 0.00068
Re35 0.00101 -0.00191 -0.00056
Re36 0.00201 0.00326 -0.00252
Re37 0.00471 0.00512 0.01863
Re38 -0.00040 -0.00293 0.00261
Re39 0.00150 0.00063 0.00212
Re40 0.00380 0.00953 0.01110
Re41 -0.01433 -0.02758 0.05769
Re42 -0.00066 -0.00098 0.00465
Re43 0.10912 0.11788 -0.24403
Re44 -0.01041 0.00139 0.00995
Re45 -0.05371 0.00203 0.01829
Re46 -0.00105 -0.00054 0.00336
Re47 0.00046 -0.00150 -0.00063
Re48 0.00129 0.00258 -0.00268
Co1 -0.00012 0.00042 -0.00029
Co2 -0.00003 0.00083 0.00136
Co3 -0.00641 -0.00968 0.00194
Co4 0.01126 -0.01190 0.01065
Co5 0.00016 0.00005 -0.00032
Co6 -0.00079 -0.00089 0.00015
Co7 0.00008 -0.00038 0.00242
Co8 0.00079 0.00012 0.00119
Au1 -0.00038 0.00094 0.00096
Au2 0.00068 -0.00066 -0.00131
Au3 -0.02837 0.01702 0.01991
Au4 0.00018 0.00001 0.00037
Au5 -0.00116 -0.00023 -0.00046
Au6 0.00057 -0.00014 -0.00013
Au7 -0.01754 -0.02818 -0.00115
Au8 -0.00046 0.00047 0.00012

Re43 moved by 0.00395 0.00634 -0.01301; energy -668469.838357
Re1 0.00110 0.00013 -0.00237
Re2 0.00012 -0.00051 -0.00122
Re3 0.00309 0.00029 -0.00203
Re4 -0.00403 -0.00131 0.00167
Re5 0.00385 -0.00263 0.00085
Re6 -0.00023 0.00174 -0.00089
Re7 -0.00110 0.00075 -0.00203
Re8 0.00092 0.00069 0.00113
Re9 0.00222 0.00036 0.00008
Re10 0.00306 -0.00084 0.00043
Re11 0.00071 -0.00124 0.00100
Re12 0.00659 -0.00118 0.00164
Re13 0.00927 0.01476 -0.03007
Re14 -0.00204 0.00114 -0.00147
Re15 -0.00149 0.00212 -0.00099
Re16 0.00276 0.00227 -0.00225
Re17 0.00130 0.00130 0.00034
Re18 0.00026 0.00063 -0.00049
Re19 0.00285 0.00258 -0.00109
Re20 -0.00044 0.00249 -0.00039
Re21 -0.00192 0.00370 0.00014
Re22 0.00154 -0.00085 -0.00778
Re23 0.00056 0.00020 -0.00587
Re24 -0.00309 0.00505 -0.00024
Re25 0.00061 -0.00026 -0.00200
Re26 0.00358 0.00191 -0.00406
Re27 -0.00060 -0.00121 -0.00141
Re28 0.00238 -0.00330 0.00276
Re29 -0.00330 0.00044 0.00218
Re30 0.00064 -0.00020 -0.00203
Re31 0.00319 -0.00319 -0.00091
Re32 -0.00480 0.00837 -0.01240
Re33 -0.01856 0.03902 -0.01988
Re34 -0.00332 0.00090 -0.00032
Re35 -0.00031 0.00037 0.00072
Re36 -0.00194 -0.00161 0.00215
Re37 -0.00249 -0.00535 -0.01802
Re38 0.00001 0.00340 -0.00303
Re39 -0.00186 -0.00017 -0.00156
Re40 -0.00526 -0.00800 -0.01162
Re41 0.01068 0.02504 -0.05106
Re42 0.00136 0.00011 -0.00485
Re43 -0.10868 -0.11583 0.24015
Re44 0.01109 -0.00257 -0.00986
Re45 0.05295 -0.00230 -0.01861
Re46 -0.00041 0.00214 -0.00257
Re47 0.00002 -0.00040 0.00042
Re48 -0.00185 -0.00264 0.00374
Co1 -0.00007 -0.00059 0.00004
Co2 0.00006 -0.00027 -0.00158
Co3 0.00603 0.00930 -0.00157
Co4 -0.01144 0.01289 -0.01147
Co5 -0.00104 -0.00010 0.00045
Co6 0.00096 0.00074 -0.00062
Co7 -0.00019 -0.00058 -0.00189
Co8 -0.00001 0.00045 -0.00055
Au1 -0.00100 -0.00069 -0.00051
Au2 -0.00097 0.00115 0.00044
Au3 0.02888 -0.01829 -0.02043
Au4 -0.00070 0.00013 -0.00049
Au5 0.00136 -0.00018 0.00102
Au6 -0.00044 0.00001 -0.00010
Au7 0.01884 0.02963 0.00131
Au8 0.00073 0.00004 -0.00004

Re44 moved by 0.01500 0.00000 0.00000; energy -668469.838143
Re1 0.00090 -0.00125 -0.00129
Re2 -0.00135 0.00253 -0.00078
Re3 -0.00095 0.00120 0.00201
Re4 0.02565 -0.01968 -0.03596
Re5 0.00070 0.00325 -0.00229
Re6 0.01356 -0.00313 -0.00095
Re7 0.06413 0.00916 0.02973
Re8 0.01467 -0.00516 -0.00120
Re9 0.01784 -0.00720 -0.00596
Re10 0.00136 -0.00092 0.00154
Re11 0.00150 -0.00066 -0.00073
Re12 -0.00048 -0.00008 -0.00081
Re13 0.00200 -0.00036 0.00031
Re14 -0.00025 0.00274 0.00074
Re15 -0.00030 0.00006 0.00098
Re16 -0.00423 0.00200 0.00046
Re17 -0.00691 0.01060 0.00682
Re18 0.00807 -0.00519 0.00019
Re19 -0.00178 0.00485 0.00105
Re20 0.01240 0.01213 -0.00006
Re21 0.01441 -0.00225 -0.00347
Re22 0.00271 -0.00273 -0.00068
Re23 -0.00150 -0.00433 -0.00719
Re24 0.00438 0.00022 0.00104
Re25 0.00228 -0.00068 -0.00308
Re26 0.00013 -0.00099 0.00005
Re27 -0.00323 0.00035 -0.00080
Re28 -0.00258 0.00755 0.00097
Re29 -0.01259 0.00369 -0.00111
Re30 0.01096 -0.01606 0.00131
Re31 -0.00644 0.00370 -0.00086
Re32 0.01309 -0.00957 0.00264
Re33 0.00879 -0.01221 0.00453
Re34 0.00261 0.00160 0.00161
Re35 0.00148 -0.00262 0.00546
Re36 -0.00154 0.00312 0.00203
Re37 0.00434 -0.00083 0.00343
Re38 0.00164 0.00596 -0.00726
Re39 -0.00159 0.00121 -0.00095
Re40 0.01719 0.00049 0.02370
Re41 -0.00226 0.00121 0.00111
Re42 0.00781 0.00439 -0.01451
Re43 0.00133 -0.00978 -0.01675
Re44 -0.31927 0.00642 0.02175
Re45 0.02167 0.02706 -0.00109
Re46 0.00229 0.00046 -0.00305
Re47 0.00183 -0.00246 0.00012
Re48 -0.00109 0.00286 0.00159
Co1 0.00080 -0.00059 -0.00057
Co2 0.00129 0.00108 -0.00112
Co3 0.00046 -0.00072 -0.00109
Co4 0.00391 0.00271 0.00333
Co5 -0.00007 -0.00027 -0.00025
Co6 0.00085 0.00095 -0.00085
Co7 0.00123 -0.00096 0.00088
Co8 0.00477 0.00606 0.00929
Au1 -0.00067 -0.00183 0.00027
Au2 0.00442 -0.01634 0.00552
Au3 0.00010 -0.00054 -0.00098
Au4 -0.00019 -0.00018 -0.00023
Au5 0.00120 -0.00063 0.00078
Au6 0.00232 -0.00243 0.00160
Au7 0.06611 0.00252 -0.02100
Au8 0.00011 0.00048 0.00009

Re44 moved by -0.01500 0.00000 0.00000; energy -668469.838121
Re1 -0.00094 0.00111 0.00157
Re2 -0.00003 -0.00077 0.00091
Re3 0.00192 -0.00143 -0.00151
Re4 -0.02940 0.02157 0.03647
Re5 -0.00231 -0.00313 0.00359
Re6 -0.01366 0.00334 0.00034
Re7 -0.06880 -0.00798 -0.03147
Re8 -0.01496 0.00489 0.00258
Re9 -0.01866 0.00770 0.00632
Re10 -0.00109 -0.00004 -0.00103
Re11 -0.00261 0.00153 -0.00010
Re12 0.00265 -0.00132 0.00127
Re13 -0.00220 0.00072 -0.00106
Re14 -0.00004 -0.00229 -0.00208
Re15 0.00061 0.00010 -0.00010
Re16 0.00597 -0.00285 -0.00024
Re17 0.00742 -0.01027 -0.00658
Re18 -0.00899 0.00468 -0.00022
Re19 0.00278 -0.00616 -0.00169
Re20 -0.01374 -0.01138 -0.00010
Re21 -0.01548 0.00408 0.00353
Re22 -0.00121 0.00163 0.00044
Re23 -0.00014 0.00514 0.00699
Re24 -0.00328 -0.00068 -0.00169
Re25 -0.00107 -0.00037 0.00244
Re26 0.00160 0.00082 -0.00066
Re27 0.00168 0.00076 0.00134
Re28 0.00319 -0.00738 -0.00080
Re29 0.01370 -0.00416 0.00097
Re30 -0.01049 0.01541 -0.00051
Re31 0.00719 -0.00544 0.00125
Re32 -0.01279 0.00995 -0.00287
Re33 -0.00769 0.01164 -0.00556
Re34 -0.00371 -0.00069 -0.00127
Re35 -0.00065 0.00100 -0.00521
Re36 0.00155 -0.00132 -0.00236
Re37 -0.00197 0.00084 -0.00252
Re38 -0.00201 -0.00540 0.00684
Re39 0.00124 -0.00071 0.00147
Re40 -0.01774 -0.00087 -0.02395
Re41 0.00019 -0.00083 0.00009
Re42 -0.00690 -0.00561 0.01437
Re43 -0.00073 0.00912 0.01664
Re44 0.32049 -0.00725 -0.02098
Re45 -0.02071 -0.02927 0.00049
Re46 -0.00376 0.00088 0.00393
Re47 -0.00128 0.00060 -0.00035
Re48 0.00060 -0.00295 -0.00054
Co1 -0.00100 0.00043 0.00038
Co2 -0.00116 -0.00045 0.00088
Co3 -0.00071 0.00070 0.00132
Co4 -0.00366 -0.00212 -0.00399
Co5 -0.00079 0.00017 0.00042
Co6 -0.00085 -0.00110 0.00035
Co7 -0.00137 -0.00001 -0.00058
Co8 -0.00396 -0.00551 -0.00847
Au1 -0.00072 0.00227 0.00010
Au2 -0.00468 0.01765 -0.00671
Au3 -0.00061 0.00001 0.00092
Au4 -0.00032 0.00032 0.00024
Au5 -0.00094 0.00015 -0.00029
Au6 -0.00222 0.00237 -0.00190
Au7 -0.06087 -0.00192 0.01899
Au8 0.00014 0.00008 -0.00003

Re44 moved by -0.00662 0.01346 0.00000; energy -668469.838225
Re1 -0.00177 0.00162 0.00207
Re2 -0.00059 0.00023 0.00064
Re3 0.00100 -0.00171 -0.00109
Re4 -0.01660 0.02613 0.03287
Re5 0.00184 -0.00037 0.00072
Re6 -0.01986 0.00227 0.00013
Re7 -0.01493 -0.00216 -0.01833
Re8 -0.01462 0.00739 0.00241
Re9 -0.01386 0.00393 0.00490
Re10 -0.00140 0.00181 -0.00257
Re11 -0.00224 0.00130 -0.00019
Re12 0.00342 -0.00091 0.00206
Re13 -0.00103 0.00164 -0.00377
Re14 0.00182 0.00146 0.00076
Re15 0.00103 -0.00054 0.00065
Re16 0.00901 -0.00173 0.00218
Re17 0.01037 -0.00968 -0.00157
Re18 -0.00711 0.00559 0.00085
Re19 0.00679 -0.00487 -0.00128
Re20 0.00277 0.01707 -0.00033
Re21 -0.00901 0.01416 -0.00455
Re22 0.00005 0.00261 0.00159
Re23 -0.00274 0.00049 0.00574
Re24 -0.00016 0.00504 -0.00048
Re25 -0.00160 0.00104 -0.00007
Re26 0.00272 0.00007 -0.00118
Re27 0.00140 -0.00089 0.00185
Re28 0.00463 -0.00350 0.00043
Re29 0.01074 -0.00128 0.00650
Re30 -0.00937 0.01063 -0.00086
Re31 0.00651 -0.00057 0.00099
Re32 -0.00990 0.01131 -0.00218
Re33 -0.01186 0.01338 -0.00612
Re34 -0.00364 0.00058 -0.00052
Re35 -0.00353 -0.00238 -0.00617
Re36 0.00158 -0.00067 -0.00135
Re37 -0.00045 0.00061 -0.00152
Re38 0.00463 0.00450 -0.00729
Re39 0.00064 -0.00065 0.00036
Re40 -0.02136 0.01207 -0.02750
Re41 0.00088 0.00579 -0.00207
Re42 0.00153 0.00742 -0.01489
Re43 -0.02017 0.05328 0.02717
Re44 0.14832 -0.27821 0.00856
Re45 0.01850 0.02844 -0.00113
Re46 -0.00179 0.00136 0.00225
Re47 -0.00155 0.00085 -0.00111
Re48 0.00263 0.00010 0.00095
Co1 -0.00134 0.00077 0.00049
Co2 -0.00051 0.00139 -0.00082
Co3 -0.00049 0.00127 0.00069
Co4 0.00058 0.00467 0.00324
Co5 -0.00068 -0.00001 -0.00003
Co6 -0.00226 -0.00187 0.00064
Co7 -0.00101 0.00018 -0.00072
Co8 0.00348 0.00579 0.00930
Au1 -0.00049 0.00155 0.00012
Au2 -0.02628 0.05439 -0.01898
Au3 -0.00242 0.00033 0.00149
Au4 -0.00050 0.00033 -0.00021
Au5 -0.00044 0.00042 -0.00044
Au6 -0.00050 0.00029 -0.00070
Au7 -0.01918 -0.00363 0.00723
Au8 0.00037 0.00008 0.00019

Re44 moved by 0.00662 -0.01346 0.00000; energy -668469.838132
Re1 0.00161 -0.00174 -0.00170
Re2 -0.00070 0.00152 -0.00048
Re3 -0.00003 0.00149 0.00163
Re4 0.01279 -0.02448 -0.03259
Re5 -0.00307 0.00059 0.00042
Re6 0.01960 -0.00200 -0.00077
Re7 0.01429 0.00359 0.01821
Re8 0.01417 -0.00758 -0.00105
Re9 0.01328 -0.00345 -0.00468
Re10 0.00165 -0.00263 0.00305
Re11 0.00111 -0.00041 -0.00066
Re12 -0.00126 -0.00046 -0.00158
Re13 0.00081 -0.00119 0.00310
Re14 -0.00211 -0.00102 -0.00208
Re15 -0.00066 0.00067 0.00023
Re16 -0.00723 0.00074 -0.00195
Re17 -0.00993 0.01002 0.00178
Re18 0.00617 -0.00608 -0.00091
Re19 -0.00593 0.00340 0.00068
Re20 -0.00416 -0.01631 0.00018
Re21 0.00773 -0.01216 0.00463
Re22 0.00150 -0.00382 -0.00187
Re23 0.00114 0.00043 -0.00590
Re24 0.00105 -0.00538 -0.00016
Re25 0.00275 -0.00207 -0.00066
Re26 -0.00099 -0.00034 0.00056
Re27 -0.00294 0.00202 -0.00132
Re28 -0.00388 0.00374 -0.00031
Re29 -0.00971 0.00089 -0.00658
Re30 0.00977 -0.01117 0.00169
Re31 -0.00563 -0.00095 -0.00066
Re32 0.01007 -0.01087 0.00199
Re33 0.01312 -0.01413 0.00524
Re34 0.00264 0.00034 0.00093
Re35 0.00426 0.00067 0.00643
Re36 -0.00158 0.00248 0.00098
Re37 0.00278 -0.00054 0.00229
Re38 -0.00492 -0.00400 0.00685
Re39 -0.00099 0.00112 0.00016
Re40 0.02094 -0.01232 0.02743
Re41 -0.00292 -0.00580 0.00355
Re42 -0.00070 -0.00859 0.01480
Re43 0.02222 -0.05732 -0.02894
Re44 -0.14599 0.27694 -0.00791
Re45 -0.01823 -0.03037 0.00049
Re46 0.00020 -0.00007 -0.00133
Re47 0.00208 -0.00271 0.00087
Re48 -0.00316 -0.00017 0.00006
Co1 0.00115 -0.00091 -0.00073
Co2 0.00064 -0.00075 0.00056
Co3 0.00023 -0.00137 -0.00047
Co4 -0.00035 -0.00407 -0.00391
Co5 -0.00014 -0.00009 0.00021
Co6 0.00232 0.00171 -0.00113
Co7 0.00083 -0.00118 0.00108
Co8 -0.00273 -0.00530 -0.00855
Au1 -0.00087 -0.00118 0.00022
Au2 0.02409 -0.04978 0.01645
Au3 0.00201 -0.00086 -0.00168
Au4 0.00000 -0.00021 0.00020
Au5 0.00082 -0.00086 0.00100
Au6 0.00069 -0.00047 0.00053
Au7 0.02037 0.00438 -0.00781
Au8 -0.00009 0.00047 -0.00012

Re44 moved by -0.00395 -0.00634 0.01301; energy -668469.838295
Re1 0.00015 0.00078 0.00118
Re2 0.00022 -0.00010 0.00119
Re3 0.00074 -0.00022 -0.00063
Re4 -0.03763 0.01673 0.02907
Re5 -0.00451 -0.00131 0.00561
Re6 -0.00314 0.00245 -0.00076
Re7 -0.00962 -0.00245 0.00665
Re8 0.00025 -0.00196 0.00201
Re9 0.00384 -0.00025 -0.00168
Re10 0.00039 -0.00251 0.00229
Re11 -0.00119 0.00065 0.00023
Re12 0.00027 -0.00046 -0.00058
Re13 -0.00103 -0.00057 0.00323
Re14 0.00052 0.00031 0.00361
Re15 0.00043 0.00125 0.00266
Re16 -0.00131 -0.00198 -0.00072
Re17 0.00150 0.00071 -0.00278
Re18 -0.00064 0.00006 0.00058
Re19 -0.00190 0.00042 -0.00047
Re20 -0.01019 -0.01454 0.00238
Re21 -0.00199 -0.00115 0.00557
Re22 -0.00078 0.00053 0.00045
Re23 -0.00225 0.00510 0.00246
Re24 -0.00423 -0.00809 0.00152
Re25 0.00054 -0.00196 0.00324
Re26 -0.00080 0.00056 0.00102
Re27 -0.00058 0.00117 -0.00090
Re28 -0.00036 -0.00354 -0.00048
Re29 0.00133 0.00212 -0.00275
Re30 0.00365 -0.00163 -0.00039
Re31 0.00211 -0.00300 0.00017
Re32 -0.00211 0.00028 0.00124
Re33 -0.00167 0.00369 -0.00234
Re34 0.00055 -0.00033 0.00106
Re35 0.00572 -0.00052 0.00321
Re36 0.00030 0.00037 -0.00095
Re37 0.00115 0.00111 0.00140
Re38 -0.00889 -0.01277 0.02674
Re39 0.00094 0.00091 0.00558
Re40 0.02359 -0.02186 0.02414
Re41 -0.00213 -0.00534 0.00375
Re42 -0.01691 -0.03001 0.05365
Re43 0.00340 -0.01176 0.00745
Re44 0.10082 0.14474 -0.23752
Re45 -0.01791 -0.02942 -0.00240
Re46 -0.00347 -0.00011 0.00287
Re47 0.00028 -0.00158 0.00061
Re48 -0.00066 -0.00038 0.00052
Co1 -0.00002 -0.00061 -0.00004
Co2 -0.00096 -0.00177 0.00044
Co3 0.00018 -0.00009 0.00048
Co4 0.00316 0.00548 0.01649
Co5 -0.00051 -0.00010 -0.00007
Co6 0.00352 0.00042 -0.00167
Co7 -0.00083 -0.00116 0.00019
Co8 0.00181 0.00360 0.01160
Au1 -0.00121 0.00206 -0.00072
Au2 0.01851 -0.03356 0.00923
Au3 0.00065 -0.00048 0.00040
Au4 0.00002 0.00011 0.00026
Au5 -0.00003 -0.00043 0.00019
Au6 -0.00057 0.00056 0.00005
Au7 -0.04073 0.00142 0.01093
Au8 0.00022 0.00044 0.00022

Re44 moved by 0.00395 0.00634 -0.01301; energy -668469.838381
Re1 -0.00035 -0.00091 -0.00082
Re2 -0.00163 0.00186 -0.00105
Re3 0.00016 0.00002 0.00122
Re4 0.03425 -0.01497 -0.02987
Re5 0.00295 0.00153 -0.00436
Re6 0.00303 -0.00221 0.00024
Re7 0.01037 0.00361 -0.00654
Re8 -0.00028 0.00150 -0.00073
Re9 -0.00462 0.00081 0.00191
Re10 -0.00008 0.00167 -0.00178
Re11 0.00004 0.00026 -0.00110
Re12 0.00182 -0.00090 0.00107
Re13 0.00081 0.00110 -0.00397
Re14 -0.00083 0.00008 -0.00500
Re15 -0.00012 -0.00122 -0.00209
Re16 0.00301 0.00097 0.00092
Re17 -0.00090 -0.00038 0.00293
Re18 -0.00035 -0.00062 -0.00054
Re19 0.00283 -0.00182 -0.00008
Re20 0.00893 0.01556 -0.00243
Re21 0.00073 0.00306 -0.00538
Re22 0.00238 -0.00169 -0.00059
Re23 0.00082 -0.00442 -0.00262
Re24 0.00568 0.00850 -0.00389
Re25 0.00071 0.00093 -0.00397
Re26 0.00255 -0.00086 -0.00162
Re27 -0.00092 -0.00008 0.00150
Re28 0.00106 0.00363 0.00057
Re29 -0.00019 -0.00256 0.00248
Re30 -0.00334 0.00132 0.00125
Re31 -0.00117 0.00129 0.00026
Re32 0.00202 0.00033 -0.00150
Re33 0.00279 -0.00425 0.00133
Re34 -0.00161 0.00133 -0.00065
Re35 -0.00517 -0.00105 -0.00291
Re36 -0.00028 0.00140 0.00058
Re37 0.00126 -0.00116 -0.00057
Re38 0.00865 0.01343 -0.02758
Re39 -0.00132 -0.00049 -0.00472
Re40 -0.02419 0.02167 -0.02522
Re41 0.00022 0.00536 -0.00240
Re42 0.01627 0.02644 -0.04850
Re43 -0.00345 0.01209 -0.00739
Re44 -0.09895 -0.14454 0.23363
Re45 0.01824 0.02704 0.00132
Re46 0.00198 0.00150 -0.00198
Re47 0.00030 -0.00028 -0.00086
Re48 0.00028 0.00049 0.00059
Co1 -0.00023 0.00050 -0.00009
Co2 0.00099 0.00227 -0.00064
Co3 -0.00038 -0.00006 -0.00028
Co4 -0.00320 -0.00535 -0.01767
Co5 -0.00033 -0.00001 0.00024
Co6 -0.00337 -0.00062 0.00116
Co7 0.00073 0.00010 0.00027
Co8 -0.00105 -0.00307 -0.01063
Au1 -0.00016 -0.00164 0.00106
Au2 -0.01960 0.03531 -0.01027
Au3 -0.00119 0.00000 -0.00048
Au4 -0.00054 0.00003 -0.00027
Au5 0.00030 -0.00004 0.00035
Au6 0.00078 -0.00076 -0.00022
Au7 0.04279 -0.00119 -0.01140
Au8 0.00007 0.00016 -0.00021

Re45 moved by 0.01500 0.00000 0.00000; energy -668469.838030
Re1 0.00209 -0.00075 -0.00072
Re2 -0.00253 0.00062 0.00037
Re3 -0.00005 -0.00062 -0.00002
Re4 -0.00165 0.00174 -0.00227
Re5 0.01512 0.00445 -0.02157
Re6 0.01018 -0.01644 -0.00026
Re7 0.00001 -0.00555 0.01528
Re8 0.00878 -0.01256 -0.00315
Re9 0.01248 -0.00885 -0.00310
Re10 0.00215 -0.00203 0.00052
Re11 0.00251 -0.00016 0.00327
Re12 -0.00084 -0.00030 0.00086
Re13 0.00060 -0.00118 0.00144
Re14 -0.00138 0.00058 -0.00047
Re15 0.00069 0.00203 -0.00167
Re16 -0.01312 0.00470 0.00102
Re17 -0.00260 0.00737 -0.00108
Re18 0.00767 -0.00318 -0.00028
Re19 -0.00513 0.00472 0.00082
Re20 0.01819 0.00288 0.00365
Re21 0.01242 0.01244 0.00015
Re22 0.00068 -0.00329 -0.00531
Re23 0.00281 0.00200 -0.00185
Re24 -0.00025 0.00255 -0.00098
Re25 0.00362 -0.00149 -0.00262
Re26 -0.00110 0.00110 -0.00223
Re27 -0.00168 0.00240 0.00123
Re28 -0.00695 0.00919 -0.00510
Re29 -0.00439 0.00163 -0.00038
Re30 0.01404 -0.00414 0.00180
Re31 -0.00204 0.00458 -0.00175
Re32 0.01697 -0.00701 0.00546
Re33 0.01664 -0.00727 0.00110
Re34 -0.00061 -0.00336 0.00665
Re35 0.00221 -0.00351 0.00064
Re36 -0.00089 0.00372 -0.00190
Re37 0.00311 -0.00061 0.00307
Re38 -0.00184 0.00046 0.00109
Re39 0.00123 0.00594 0.00702
Re40 -0.00048 0.00435 0.00157
Re41 0.03186 -0.02355 0.04099
Re42 0.00815 0.00383 0.01319
Re43 0.07882 0.00940 -0.03499
Re44 0.02183 0.03104 0.00060
Re45 -0.32889 -0.01821 -0.02493
Re46 0.00139 -0.00033 0.00148
Re47 0.00175 -0.00053 -0.00172
Re48 0.00487 0.00118 0.00305
Co1 0.00113 -0.00079 -0.00084
Co2 0.00362 0.00610 -0.00893
Co3 0.00219 -0.00338 -0.00296
Co4 0.00392 0.00189 -0.00364
Co5 0.00000 -0.00021 0.00020
Co6 0.00064 0.00115 0.00040
Co7 0.00111 -0.00133 0.00080
Co8 0.00168 0.00088 0.00123
Au1 -0.00077 -0.00226 0.00021
Au2 0.00038 -0.00011 0.00070
Au3 0.00222 -0.00306 -0.00209
Au4 0.00022 0.00014 0.00005
Au5 0.05576 0.00107 0.01655
Au6 0.00042 -0.00012 0.00106
Au7 0.00131 -0.00025 -0.00058
Au8 -0.00029 0.00028 -0.00015

Re45 moved by -0.01500 0.00000 0.00000; energy -668469.838098
Re1 -0.00228 0.00067 0.00093
Re2 0.00118 0.00116 -0.00023
Re3 0.00108 0.00034 0.00060
Re4 -0.00016 -0.00122 0.00087
Re5 -0.01769 -0.00339 0.02402
Re6 -0.01045 0.01691 -0.00040
Re7 -0.00009 0.00767 -0.01538
Re8 -0.00893 0.01211 0.00449
Re9 -0.01363 0.00957 0.00334
Re10 -0.00183 0.00108 0.00001
Re11 -0.00377 0.00104 -0.00417
Re12 0.00275 -0.00102 -0.00039
Re13 -0.00094 0.00164 -0.00214
Re14 0.00108 -0.00021 -0.00086
Re15 -0.00036 -0.00193 0.00256
Re16 0.01488 -0.00571 -0.00075
Re17 0.00324 -0.00705 0.00126
Re18 -0.00878 0.00253 0.00023
Re19 0.00613 -0.00617 -0.00147
Re20 -0.02039 -0.00275 -0.00397
Re21 -0.01402 -0.01102 0.00017
Re22 0.00079 0.00217 0.00501
Re23 -0.00424 -0.00106 0.00162
Re24 0.00118 -0.00309 0.00026
Re25 -0.00244 0.00043 0.00204
Re26 0.00283 -0.00133 0.00156
Re27 0.00018 -0.00126 -0.00067
Re28 0.00765 -0.00904 0.00543
Re29 0.00549 -0.00223 0.00011
Re30 -0.01364 0.00380 -0.00099
Re31 0.00278 -0.00645 0.00206
Re32 -0.01695 0.00757 -0.00556
Re33 -0.01535 0.00656 -0.00199
Re34 -0.00028 0.00436 -0.00625
Re35 -0.00145 0.00191 -0.00039
Re36 0.00099 -0.00204 0.00154
Re37 -0.00073 0.00061 -0.00226
Re38 0.00148 0.00004 -0.00146
Re39 -0.00154 -0.00555 -0.00652
Re40 -0.00122 -0.00372 -0.00306
Re41 -0.03202 0.02242 -0.03768
Re42 -0.00725 -0.00470 -0.01327
Re43 -0.07318 -0.00905 0.03293
Re44 -0.02056 -0.03070 -0.00071
Re45 0.32941 0.01658 0.02502
Re46 -0.00301 0.00166 -0.00054
Re47 -0.00120 -0.00134 0.00145
Re48 -0.00569 -0.00120 -0.00207
Co1 -0.00138 0.00058 0.00059
Co2 -0.00350 -0.00555 0.00884
Co3 -0.00218 0.00303 0.00319
Co4 -0.00365 -0.00125 0.00301
Co5 -0.00081 0.00012 -0.00003
Co6 -0.00047 -0.00139 -0.00092
Co7 -0.00129 0.00027 -0.00041
Co8 -0.00092 -0.00038 -0.00060
Au1 -0.00059 0.00261 0.00017
Au2 -0.00068 0.00060 -0.00159
Au3 -0.00265 0.00248 0.00190
Au4 -0.00071 0.00000 -0.00007
Au5 -0.05990 -0.00158 -0.01755
Au6 -0.00024 -0.00004 -0.00125
Au7 -0.00060 0.00075 0.00019
Au8 0.00051 0.00017 0.00021

Re45 moved by -0.00662 0.01346 0.00000; energy -668469.838453
Re1 -0.00076 0.00122 0.00375
Re2 0.00100 -0.00023 -0.00045
Re3 0.00219 0.00009 0.00101
Re4 0.00081 0.00322 0.00356
Re5 -0.01717 0.00841 0.02658
Re6 -0.00812 0.01182 -0.00040
Re7 -0.01756 0.05361 -0.02552
Re8 -0.01412 0.01275 0.00435
Re9 -0.01149 0.01162 0.00290
Re10 -0.00143 0.00096 0.00026
Re11 -0.00118 0.00151 -0.00250
Re12 0.00365 -0.00064 -0.00115
Re13 -0.00163 0.00214 -0.00280
Re14 0.00015 -0.00089 -0.00074
Re15 0.00268 0.00178 -0.00072
Re16 0.01236 -0.00171 -0.00644
Re17 0.00375 -0.00347 -0.00067
Re18 -0.00807 0.00547 -0.00106
Re19 0.00457 -0.00034 -0.00136
Re20 -0.00387 0.01920 0.00383
Re21 0.00293 0.01677 0.00093
Re22 -0.00185 -0.00183 0.00503
Re23 -0.00349 0.00045 0.00055
Re24 0.00277 0.00002 -0.00012
Re25 -0.00079 0.00009 0.00136
Re26 0.00155 -0.00208 0.00076
Re27 -0.00087 -0.00069 -0.00027
Re28 0.00998 -0.00973 0.00062
Re29 0.00938 -0.00012 -0.00198
Re30 -0.01768 0.00285 -0.00057
Re31 0.00747 -0.00485 0.00136
Re32 -0.01234 0.00367 -0.00332
Re33 -0.01245 0.00941 -0.00009
Re34 -0.00306 0.00070 -0.00543
Re35 -0.00036 0.00248 -0.00144
Re36 -0.00037 -0.00116 0.00251
Re37 -0.00157 0.00217 -0.00022
Re38 0.00117 -0.00004 -0.00043
Re39 0.00505 0.00478 0.00649
Re40 0.00326 -0.00018 -0.00093
Re41 -0.02095 0.02402 -0.03591
Re42 -0.00258 0.00381 0.00935
Re43 -0.02114 -0.00657 0.01930
Re44 0.01683 0.02824 -0.00148
Re45 0.13013 -0.24196 0.00896
Re46 -0.00303 0.00119 -0.00005
Re47 -0.00212 0.00073 0.00197
Re48 0.00012 0.00576 0.00421
Co1 -0.00054 0.00051 0.00044
Co2 0.00299 0.00629 -0.00852
Co3 -0.00834 0.02221 0.00480
Co4 0.00102 0.00518 -0.00392
Co5 -0.00106 0.00001 0.00038
Co6 -0.00191 -0.00172 -0.00121
Co7 -0.00136 0.00039 -0.00006
Co8 0.00033 0.00156 0.00083
Au1 -0.00045 0.00181 0.00015
Au2 -0.00057 0.00122 -0.00081
Au3 -0.00103 0.00051 0.00105
Au4 -0.00068 -0.00025 0.00028
Au5 -0.01800 -0.00422 -0.00601
Au6 -0.00252 0.00036 -0.00187
Au7 0.00016 0.00126 0.00076
Au8 0.00025 0.00041 0.00013

Re45 moved by 0.00662 -0.01346 0.00000; energy -668469.838516
Re1 0.00060 -0.00137 -0.00342
Re2 -0.00235 0.00200 0.00055
Re3 -0.00117 -0.00027 -0.00044
Re4 -0.00269 -0.00229 -0.00475
Re5 0.01437 -0.00722 -0.02396
Re6 0.00794 -0.01150 -0.00021
Re7 0.01619 -0.04814 0.02406
Re8 0.01389 -0.01313 -0.00287
Re9 0.01054 -0.01100 -0.00260
Re10 0.00178 -0.00189 0.00031
Re11 0.00007 -0.00061 0.00162
Re12 -0.00172 -0.00071 0.00160
Re13 0.00138 -0.00169 0.00224
Re14 -0.00048 0.00133 -0.00059
Re15 -0.00234 -0.00168 0.00161
Re16 -0.01053 0.00061 0.00676
Re17 -0.00328 0.00375 0.00079
Re18 0.00697 -0.00614 0.00103
Re19 -0.00367 -0.00125 0.00069
Re20 0.00175 -0.01934 -0.00424
Re21 -0.00442 -0.01529 -0.00057
Re22 0.00343 0.00079 -0.00527
Re23 0.00193 0.00044 -0.00074
Re24 -0.00182 -0.00056 -0.00062
Re25 0.00202 -0.00124 -0.00204
Re26 0.00020 0.00187 -0.00141
Re27 -0.00074 0.00181 0.00084
Re28 -0.00928 0.00980 -0.00033
Re29 -0.00828 -0.00031 0.00174
Re30 0.01816 -0.00323 0.00139
Re31 -0.00653 0.00315 -0.00100
Re32 0.01209 -0.00304 0.00303
Re33 0.01372 -0.01024 -0.00094
Re34 0.00209 0.00016 0.00577
Re35 0.00109 -0.00400 0.00164
Re36 0.00057 0.00280 -0.00292
Re37 0.00403 -0.00219 0.00095
Re38 -0.00156 0.00053 0.00007
Re39 -0.00546 -0.00433 -0.00595
Re40 -0.00532 0.00070 -0.00076
Re41 0.02102 -0.02478 0.03901
Re42 0.00349 -0.00455 -0.00941
Re43 0.02271 0.00685 -0.01957
Re44 -0.01504 -0.02818 0.00136
Re45 -0.12884 0.23841 -0.00976
Re46 0.00144 0.00013 0.00097
Re47 0.00267 -0.00271 -0.00224
Re48 -0.00081 -0.00593 -0.00342
Co1 0.00033 -0.00070 -0.00064
Co2 -0.00286 -0.00560 0.00831
Co3 0.00889 -0.02393 -0.00511
Co4 -0.00072 -0.00454 0.00332
Co5 0.00023 -0.00008 -0.00022
Co6 0.00202 0.00148 0.00070
Co7 0.00117 -0.00147 0.00039
Co8 0.00044 -0.00107 -0.00021
Au1 -0.00096 -0.00138 0.00021
Au2 0.00027 -0.00061 -0.00013
Au3 0.00052 -0.00098 -0.00110
Au4 0.00017 0.00039 -0.00028
Au5 0.01774 0.00345 0.00632
Au6 0.00258 -0.00050 0.00158
Au7 0.00043 -0.00084 -0.00109
Au8 -0.00006 0.00006 -0.00006

Re45 moved by -0.00395 -0.00634 0.01301; energy -668469.838663
Re1 -0.00004 0.00029 0.00128
Re2 -0.00067 0.00170 -0.00079
Re3 0.00093 -0.00042 0.00091
Re4 -0.00107 -0.00124 0.00131
Re5 -0.02020 0.00882 0.01842
Re6 -0.00526 0.00654 -0.00071
Re7 0.01356 -0.02972 0.01570
Re8 0.00571 -0.00310 -0.00234
Re9 -0.00008 -0.00155 0.00186
Re10 0.00017 0.00001 0.00094
Re11 -0.00005 0.00037 0.00055
Re12 0.00122 -0.00112 -0.00023
Re13 0.00025 -0.00146 0.00226
Re14 -0.00083 -0.00010 0.00268
Re15 -0.00258 -0.00417 0.00837
Re16 0.00285 -0.00653 0.00200
Re17 -0.00001 -0.00006 0.00147
Re18 -0.00137 -0.00245 0.00150
Re19 -0.00031 -0.00317 -0.00021
Re20 -0.01008 -0.01263 -0.00358
Re21 -0.00786 -0.01084 0.00203
Re22 -0.00203 0.00367 0.00279
Re23 -0.00285 -0.00013 0.00179
Re24 -0.00044 -0.00200 0.00040
Re25 -0.00057 -0.00120 0.00074
Re26 0.00177 0.00046 -0.00046
Re27 -0.00075 0.00101 0.00114
Re28 -0.00383 -0.00021 0.00237
Re29 -0.00095 -0.00062 0.00107
Re30 0.00781 -0.00193 -0.00098
Re31 -0.00097 -0.00326 0.00063
Re32 -0.00807 0.00462 -0.00284
Re33 0.00048 -0.00052 -0.00072
Re34 0.00343 -0.00011 0.00209
Re35 0.00038 -0.00222 0.00174
Re36 0.00067 -0.00008 -0.00073
Re37 0.00200 0.00000 0.00115
Re38 -0.00051 -0.00090 0.00316
Re39 0.00187 0.00400 0.01408
Re40 -0.00207 -0.00058 0.00180
Re41 0.02532 -0.01895 0.03088
Re42 0.01005 0.01403 0.01929
Re43 -0.04328 -0.00289 0.01857
Re44 -0.01747 -0.02900 -0.00231
Re45 0.07229 0.11856 -0.21359
Re46 -0.00070 0.00100 0.00046
Re47 -0.00009 -0.00022 0.00083
Re48 0.00389 0.00563 0.00841
Co1 -0.00018 0.00049 -0.00032
Co2 -0.00822 -0.01526 0.02823
Co3 -0.00238 -0.00279 0.00788
Co4 -0.00746 -0.00960 0.02140
Co5 -0.00042 -0.00004 -0.00058
Co6 -0.00121 -0.00013 -0.00144
Co7 0.00015 -0.00057 0.00006
Co8 0.00068 0.00038 -0.00080
Au1 -0.00002 -0.00087 -0.00047
Au2 -0.00005 0.00002 -0.00070
Au3 -0.00122 0.00095 0.00110
Au4 -0.00026 0.00000 0.00002
Au5 0.00019 0.00036 -0.00052
Au6 0.00099 -0.00017 0.00069
Au7 -0.00016 0.00001 -0.00036
Au8 -0.00006 -0.00008 0.00064

Re45 moved by 0.00395 0.00634 -0.01301; energy -668469.838579
Re1 -0.00011 -0.00042 -0.00093
Re2 -0.00065 0.00009 0.00093
Re3 -0.00001 0.00018 -0.00036
Re4 -0.00075 0.00166 -0.00276
Re5 0.01823 -0.00793 -0.01657
Re6 0.00502 -0.00619 0.00013
Re7 -0.01335 0.03209 -0.01582
Re8 -0.00600 0.00273 0.00373
Re9 -0.00060 0.00194 -0.00158
Re10 0.00015 -0.00089 -0.00034
Re11 -0.00108 0.00048 -0.00136
Re12 0.00084 -0.00022 0.00070
Re13 -0.00046 0.00183 -0.00274
Re14 0.00055 0.00058 -0.00429
Re15 0.00292 0.00430 -0.00740
Re16 -0.00085 0.00533 -0.00187
Re17 0.00056 0.00048 -0.00132
Re18 0.00018 0.00159 -0.00133
Re19 0.00123 0.00177 -0.00040
Re20 0.00800 0.01254 0.00316
Re21 0.00625 0.01223 -0.00158
Re22 0.00370 -0.00492 -0.00296
Re23 0.00146 0.00104 -0.00208
Re24 0.00135 0.00144 -0.00121
Re25 0.00166 0.00011 -0.00126
Re26 0.00000 -0.00066 -0.00017
Re27 -0.00079 0.00005 -0.00057
Re28 0.00428 0.00048 -0.00222
Re29 0.00217 0.00021 -0.00135
Re30 -0.00735 0.00155 0.00185
Re31 0.00195 0.00153 -0.00027
Re32 0.00816 -0.00420 0.00269
Re33 0.00049 0.00001 -0.00025
Re34 -0.00457 0.00111 -0.00166
Re35 0.00036 0.00073 -0.00160
Re36 -0.00059 0.00181 0.00037
Re37 0.00035 -0.00003 -0.00037
Re38 0.00011 0.00131 -0.00337
Re39 -0.00224 -0.00355 -0.01367
Re40 -0.00012 0.00103 -0.00359
Re41 -0.02608 0.01876 -0.02870
Re42 -0.00884 -0.01443 -0.01850
Re43 0.04490 0.00334 -0.01879
Re44 0.01889 0.02892 0.00218
Re45 -0.07249 -0.12101 0.21188
Re46 -0.00085 0.00035 0.00051
Re47 0.00060 -0.00168 -0.00105
Re48 -0.00472 -0.00607 -0.00818
Co1 -0.00007 -0.00060 0.00016
Co2 0.00774 0.01506 -0.02661
Co3 0.00217 0.00261 -0.00770
Co4 0.00834 0.01128 -0.02384
Co5 -0.00035 -0.00006 0.00073
Co6 0.00130 -0.00004 0.00096
Co7 -0.00026 -0.00049 0.00036
Co8 0.00009 0.00013 0.00147
Au1 -0.00133 0.00124 0.00083
Au2 -0.00029 0.00061 -0.00022
Au3 0.00075 -0.00152 -0.00123
Au4 -0.00027 0.00015 -0.00005
Au5 -0.00002 -0.00083 0.00099
Au6 -0.00088 0.00003 -0.00094
Au7 0.00087 0.00044 0.00001
Au8 0.00032 0.00062 -0.00056

Re46 moved by 0.01500 0.00000 0.00000; energy -668469.838359
Re1 0.00990 -0.01672 0.00072
Re2 -0.00519 0.00397 -0.00057
Re3 -0.00135 0.00110 -0.00071
Re4 -0.00172 0.00025 -0.00172
Re5 -0.00239 0.00144 -0.00091
Re6 0.00249 -0.00087 0.00004
Re7 -0.00112 0.00191 0.00167
Re8 0.00331 0.00006 0.00339
Re9 -0.00078 -0.00377 0.00514
Re10 0.01288 -0.00586 0.00212
Re11 0.00961 -0.01074 -0.00606
Re12 -0.00063 -0.00727 0.01893
Re13 0.00753 0.00987 0.02139
Re14 -0.00482 0.00703 -0.00162
Re15 0.00457 0.00297 0.00272
Re16 0.00180 0.00473 0.00652
Re17 -0.00051 -0.00001 -0.00102
Re18 0.00151 -0.00013 0.00319
Re19 0.00445 -0.00125 -0.00363
Re20 0.00000 0.00030 -0.00109
Re21 0.00121 -0.00216 -0.00479
Re22 0.01424 0.01025 -0.00039
Re23 0.01595 0.02296 -0.00089
Re24 0.04165 0.00489 -0.02477
Re25 0.01436 -0.00341 0.00121
Re26 0.02058 -0.00113 -0.02982
Re27 -0.00631 0.00973 -0.00656
Re28 0.00002 0.00147 0.00107
Re29 -0.00169 -0.00017 0.00067
Re30 0.00237 -0.00041 -0.00251
Re31 -0.00065 0.00036 -0.00132
Re32 0.00085 -0.00075 0.00001
Re33 0.00181 -0.00201 -0.00076
Re34 0.01473 -0.00795 -0.00169
Re35 0.01849 -0.00660 0.00571
Re36 -0.00165 0.00762 -0.00063
Re37 0.00955 -0.00411 -0.00159
Re38 0.02157 -0.01390 0.02489
Re39 -0.01352 0.00462 0.00225
Re40 0.00054 0.00343 -0.00235
Re41 -0.00145 0.00072 0.00081
Re42 0.00165 -0.00180 0.00285
Re43 -0.00090 0.00270 0.00069
Re44 0.00340 -0.00023 -0.00206
Re45 0.00290 -0.00180 -0.00026
Re46 -0.28842 -0.00242 -0.00680
Re47 0.01519 -0.00147 0.00239
Re48 -0.00724 0.00380 0.00210
Co1 -0.00100 -0.00282 -0.00125
Co2 0.00076 -0.00030 0.00072
Co3 -0.00008 -0.00038 -0.00061
Co4 0.00081 0.00031 -0.00064
Co5 0.00036 0.00172 0.00141
Co6 0.00033 -0.00019 -0.00030
Co7 0.00480 0.00698 -0.01047
Co8 0.00100 -0.00027 0.00097
Au1 0.00005 0.00018 -0.00055
Au2 0.00041 -0.00111 -0.00144
Au3 0.00020 -0.00024 0.00093
Au4 0.00123 0.00109 0.00130
Au5 0.00094 -0.00073 0.00107
Au6 0.06192 -0.00005 0.02083
Au7 0.00318 0.00582 -0.00989
Au8 0.00631 -0.01925 -0.00807

Re46 moved by -0.01500 0.00000 0.00000; energy -668469.838396
Re1 -0.00992 0.01637 -0.00042
Re2 0.00386 -0.00210 0.00074
Re3 0.00236 -0.00133 0.00129
Re4 -0.00015 0.00035 0.00031
Re5 0.00117 -0.00121 0.00207
Re6 -0.00255 0.00106 -0.00061
Re7 0.00185 -0.00075 -0.00154
Re8 -0.00330 -0.00053 -0.00201
Re9 -0.00007 0.00425 -0.00483
Re10 -0.01275 0.00507 -0.00158
Re11 -0.01079 0.01171 0.00520
Re12 0.00320 0.00493 -0.01814
Re13 -0.00777 -0.00964 -0.02238
Re14 0.00445 -0.00659 0.00025
Re15 -0.00473 -0.00290 -0.00198
Re16 -0.00008 -0.00552 -0.00624
Re17 0.00102 0.00035 0.00112
Re18 -0.00251 -0.00050 -0.00328
Re19 -0.00340 -0.00017 0.00302
Re20 -0.00149 0.00042 0.00092
Re21 -0.00273 0.00360 0.00510
Re22 -0.01269 -0.01136 0.00025
Re23 -0.01784 -0.02329 0.00065
Re24 -0.04507 -0.00556 0.02562
Re25 -0.01336 0.00228 -0.00192
Re26 -0.01707 -0.00008 0.02780
Re27 0.00488 -0.00864 0.00701
Re28 0.00066 -0.00134 -0.00087
Re29 0.00287 -0.00032 -0.00088
Re30 -0.00208 0.00003 0.00320
Re31 0.00155 -0.00209 0.00173
Re32 -0.00097 0.00134 -0.00024
Re33 -0.00073 0.00141 -0.00027
Re34 -0.01542 0.00868 0.00209
Re35 -0.01782 0.00504 -0.00555
Re36 0.00194 -0.00578 0.00036
Re37 -0.00706 0.00423 0.00235
Re38 -0.02352 0.01563 -0.02683
Re39 0.01311 -0.00413 -0.00176
Re40 -0.00256 -0.00291 0.00080
Re41 -0.00056 -0.00045 0.00050
Re42 -0.00065 0.00075 -0.00324
Re43 0.00088 -0.00241 -0.00052
Re44 -0.00264 -0.00098 0.00202
Re45 -0.00150 0.00103 -0.00039
Re46 0.28601 0.00467 0.00681
Re47 -0.01425 -0.00003 -0.00239
Re48 0.00662 -0.00379 -0.00100
Co1 0.00080 0.00266 0.00109
Co2 -0.00059 0.00090 -0.00095
Co3 -0.00010 0.00036 0.00092
Co4 -0.00052 0.00027 0.00011
Co5 -0.00125 -0.00175 -0.00120
Co6 -0.00024 -0.00001 -0.00016
Co7 -0.00502 -0.00803 0.01076
Co8 -0.00027 0.00075 -0.00033
Au1 -0.00141 0.00024 0.00097
Au2 -0.00078 0.00173 0.00062
Au3 -0.00069 -0.00024 -0.00105
Au4 -0.00176 -0.00100 -0.00133
Au5 -0.00064 0.00032 -0.00055
Au6 -0.05737 0.00000 -0.01933
Au7 -0.00245 -0.00545 0.00962
Au8 -0.00610 0.02046 0.00844

Re46 moved by -0.00662 0.01346 0.00000; energy -668469.838375
Re1 -0.00770 0.01023 0.00014
Re2 0.00723 0.00060 -0.00072
Re3 0.00036 0.00520 0.00240
Re4 0.00078 0.00063 0.00112
Re5 0.00035 -0.00200 0.00153
Re6 -0.00101 0.00200 0.00332
Re7 0.00245 -0.00066 -0.00290
Re8 -0.00062 -0.00018 -0.00007
Re9 -0.00413 0.00040 -0.00538
Re10 -0.01271 0.00886 -0.00195
Re11 -0.01439 0.01330 0.00642
Re12 -0.01052 0.04441 -0.02822
Re13 0.00422 0.00753 0.02032
Re14 0.00368 -0.00257 -0.00160
Re15 0.00209 0.00044 -0.00035
Re16 0.00491 0.00392 0.00739
Re17 0.00088 0.00008 -0.00095
Re18 -0.00235 0.00139 0.00069
Re19 -0.00242 0.00239 -0.00489
Re20 -0.00215 0.00287 0.00244
Re21 -0.00431 -0.00167 0.00477
Re22 0.00578 0.01707 0.00039
Re23 0.00948 0.02595 -0.00256
Re24 -0.00239 -0.00453 0.01512
Re25 -0.01755 0.00067 -0.00109
Re26 -0.02079 0.01148 0.02995
Re27 0.00775 -0.01000 0.00226
Re28 -0.00004 -0.00047 -0.00099
Re29 0.00279 -0.00140 -0.00189
Re30 -0.00122 0.00057 0.00305
Re31 0.00207 -0.00159 0.00188
Re32 -0.00063 0.00300 -0.00142
Re33 -0.00153 0.00090 -0.00064
Re34 -0.01114 0.01075 0.00217
Re35 -0.01382 0.00161 -0.00421
Re36 0.00607 -0.00355 0.00058
Re37 -0.00615 0.00579 -0.00096
Re38 -0.01069 0.01700 -0.02545
Re39 0.01064 -0.00175 -0.00594
Re40 0.00065 0.00250 -0.00221
Re41 -0.00064 -0.00023 0.00151
Re42 -0.00072 0.00206 -0.00406
Re43 0.00315 0.00100 0.00022
Re44 -0.00109 -0.00016 0.00027
Re45 -0.00118 0.00034 -0.00025
Re46 0.12301 -0.26178 -0.00793
Re47 -0.00778 0.01109 0.00295
Re48 0.00633 0.00073 -0.00039
Co1 0.00107 0.00109 0.00088
Co2 -0.00070 0.00129 -0.00125
Co3 -0.00067 -0.00021 -0.00073
Co4 -0.00037 0.00046 0.00051
Co5 -0.00293 -0.00175 -0.00139
Co6 -0.00063 -0.00005 0.00041
Co7 0.00407 0.00633 -0.00994
Co8 0.00024 0.00069 0.00039
Au1 -0.00093 0.00101 0.00104
Au2 -0.00060 0.00085 0.00044
Au3 -0.00067 0.00027 -0.00018
Au4 0.00028 0.00174 0.00111
Au5 -0.00222 0.00010 -0.00094
Au6 -0.01739 -0.00211 -0.00671
Au7 0.00401 0.00547 -0.01039
Au8 -0.02753 0.06060 0.02289

Re46 moved by 0.00662 -0.01346 0.00000; energy -668469.838337
Re1 0.00755 -0.01053 0.00016
Re2 -0.00855 0.00114 0.00081
Re3 0.00079 -0.00595 -0.00193
Re4 -0.00262 -0.00007 -0.00249
Re5 -0.00155 0.00220 -0.00036
Re6 0.00091 -0.00179 -0.00399
Re7 -0.00170 0.00183 0.00301
Re8 0.00050 -0.00035 0.00141
Re9 0.00331 0.00018 0.00565
Re10 0.01281 -0.00954 0.00252
Re11 0.01328 -0.01253 -0.00741
Re12 0.01453 -0.04983 0.03030
Re13 -0.00466 -0.00717 -0.02117
Re14 -0.00395 0.00302 0.00027
Re15 -0.00179 -0.00023 0.00127
Re16 -0.00312 -0.00477 -0.00711
Re17 -0.00034 0.00024 0.00106
Re18 0.00128 -0.00199 -0.00069
Re19 0.00326 -0.00366 0.00424
Re20 0.00064 -0.00202 -0.00257
Re21 0.00270 0.00304 -0.00442
Re22 -0.00421 -0.01807 -0.00052
Re23 -0.01190 -0.02588 0.00231
Re24 0.00212 0.00393 -0.01559
Re25 0.01849 -0.00174 0.00043
Re26 0.02454 -0.01256 -0.03211
Re27 -0.00928 0.01106 -0.00177
Re28 0.00083 0.00061 0.00117
Re29 -0.00159 0.00090 0.00167
Re30 0.00143 -0.00086 -0.00221
Re31 -0.00121 -0.00014 -0.00148
Re32 0.00054 -0.00249 0.00127
Re33 0.00260 -0.00147 -0.00039
Re34 0.01039 -0.00987 -0.00177
Re35 0.01468 -0.00327 0.00455
Re36 -0.00591 0.00513 -0.00093
Re37 0.00860 -0.00565 0.00172
Re38 0.00865 -0.01548 0.02365
Re39 -0.01103 0.00229 0.00638
Re40 -0.00269 -0.00196 0.00070
Re41 -0.00138 0.00052 -0.00018
Re42 0.00159 -0.00310 0.00349
Re43 -0.00319 -0.00067 -0.00008
Re44 0.00194 -0.00107 -0.00036
Re45 0.00254 -0.00108 -0.00041
Re46 -0.12388 0.26294 0.00755
Re47 0.00845 -0.01251 -0.00289
Re48 -0.00682 -0.00051 0.00153
Co1 -0.00128 -0.00126 -0.00105
Co2 0.00087 -0.00064 0.00104
Co3 0.00052 0.00017 0.00104
Co4 0.00070 0.00018 -0.00107
Co5 0.00206 0.00172 0.00158
Co6 0.00075 -0.00018 -0.00086
Co7 -0.00420 -0.00741 0.01020
Co8 0.00053 -0.00023 0.00023
Au1 -0.00044 -0.00060 -0.00065
Au2 0.00025 -0.00030 -0.00134
Au3 0.00019 -0.00084 0.00016
Au4 -0.00082 -0.00162 -0.00115
Au5 0.00263 -0.00052 0.00157
Au6 0.01825 0.00234 0.00687
Au7 -0.00348 -0.00501 0.01015
Au8 0.02587 -0.05599 -0.02101

Re46 moved by -0.00395 -0.00634 0.01301; energy -668469.838481
Re1 -0.00511 0.00686 -0.00201
Re2 -0.00013 0.00026 0.00082
Re3 0.00033 -0.00152 0.00031
Re4 0.00008 0.00072 0.00011
Re5 -0.00017 0.00097 0.00021
Re6 -0.00011 0.00029 0.00181
Re7 0.00013 -0.00008 -0.00056
Re8 0.00012 0.00003 0.00213
Re9 0.00601 -0.00165 0.00187
Re10 -0.00217 -0.00122 0.00148
Re11 0.00590 -0.00497 -0.00331
Re12 0.01133 -0.02626 0.01967
Re13 0.00605 0.01884 0.03087
Re14 0.00040 0.00054 0.00100
Re15 -0.00125 -0.00138 0.00123
Re16 0.00553 0.00438 0.01521
Re17 0.00035 0.00028 0.00443
Re18 -0.00136 -0.00003 0.00174
Re19 -0.00337 -0.00598 -0.00246
Re20 -0.00062 0.00055 0.00126
Re21 -0.00506 0.00590 0.00141
Re22 -0.00717 -0.01249 0.00153
Re23 -0.01083 -0.02118 -0.00051
Re24 -0.02516 0.00156 0.01957
Re25 0.00745 -0.00142 -0.00195
Re26 -0.02246 0.01281 0.02547
Re27 -0.00623 0.00083 0.00193
Re28 0.00035 0.00025 0.00135
Re29 0.00168 -0.00007 -0.00072
Re30 -0.00153 -0.00088 0.00214
Re31 -0.00045 -0.00102 -0.00018
Re32 0.00091 -0.00225 0.00227
Re33 0.00029 0.00042 0.00005
Re34 -0.00057 -0.00167 0.00176
Re35 -0.00681 0.00127 -0.00215
Re36 -0.00115 -0.00078 -0.00040
Re37 0.00151 0.00053 0.00351
Re38 0.02225 -0.01728 0.02218
Re39 0.00223 -0.00444 0.00170
Re40 -0.00365 -0.00479 0.00707
Re41 -0.00075 -0.00050 0.00466
Re42 0.00100 -0.00276 0.00222
Re43 -0.00349 -0.00494 0.00029
Re44 -0.00339 -0.00075 0.00244
Re45 0.00140 -0.00012 -0.00020
Re46 0.07150 0.11746 -0.24782
Re47 -0.00692 -0.01201 -0.00014
Re48 -0.00127 -0.00164 0.00005
Co1 0.00071 -0.00247 -0.00145
Co2 0.00085 0.00070 0.00136
Co3 0.00017 0.00046 0.00129
Co4 0.00043 0.00016 -0.00112
Co5 -0.00286 -0.00004 -0.00142
Co6 0.00039 -0.00021 -0.00078
Co7 -0.01092 -0.01696 0.03000
Co8 0.00025 0.00075 -0.00037
Au1 -0.00085 0.00094 0.00080
Au2 0.00013 0.00070 0.00036
Au3 -0.00012 -0.00059 -0.00074
Au4 -0.00026 0.00022 -0.00033
Au5 0.00093 -0.00003 0.00125
Au6 0.00122 0.00044 -0.00158
Au7 -0.01556 -0.02579 0.05011
Au8 -0.00015 0.00106 -0.00071

Re46 moved by 0.00395 0.00634 -0.01301; energy -668469.838352
Re1 0.00511 -0.00715 0.00228
Re2 -0.00130 0.00151 -0.00065
Re3 0.00065 0.00136 0.00028
Re4 -0.00191 -0.00011 -0.00151
Re5 -0.00107 -0.00075 0.00092
Re6 0.00005 -0.00010 -0.00245
Re7 0.00053 0.00125 0.00072
Re8 -0.00024 -0.00049 -0.00083
Re9 -0.00663 0.00210 -0.00164
Re10 0.00271 0.00027 -0.00097
Re11 -0.00680 0.00563 0.00235
Re12 -0.00888 0.02379 -0.01865
Re13 -0.00680 -0.01920 -0.03271
Re14 -0.00072 -0.00022 -0.00232
Re15 0.00169 0.00159 -0.00031
Re16 -0.00378 -0.00525 -0.01477
Re17 0.00015 0.00004 -0.00401
Re18 0.00034 -0.00055 -0.00181
Re19 0.00430 0.00466 0.00225
Re20 -0.00082 0.00023 -0.00147
Re21 0.00339 -0.00434 -0.00113
Re22 0.00864 0.01131 -0.00176
Re23 0.00883 0.02119 0.00042
Re24 0.02492 -0.00234 -0.01973
Re25 -0.00647 0.00036 0.00127
Re26 0.02510 -0.01377 -0.02664
Re27 0.00509 0.00004 -0.00128
Re28 0.00035 -0.00008 -0.00119
Re29 -0.00049 -0.00047 0.00049
Re30 0.00189 0.00056 -0.00150
Re31 0.00137 -0.00080 0.00056
Re32 -0.00098 0.00272 -0.00237
Re33 0.00078 -0.00101 -0.00110
Re34 -0.00062 0.00280 -0.00137
Re35 0.00733 -0.00271 0.00232
Re36 0.00122 0.00242 0.00010
Re37 0.00096 -0.00041 -0.00303
Re38 -0.02364 0.01820 -0.02309
Re39 -0.00294 0.00515 -0.00104
Re40 0.00160 0.00534 -0.00881
Re41 -0.00124 0.00081 -0.00349
Re42 -0.00017 0.00186 -0.00288
Re43 0.00340 0.00514 -0.00012
Re44 0.00407 -0.00045 -0.00243
Re45 -0.00003 -0.00065 -0.00049
Re46 -0.07102 -0.11244 0.24651
Re47 0.00790 0.01085 0.00033
Re48 0.00072 0.00157 0.00108
Co1 -0.00098 0.00237 0.00128
Co2 -0.00075 -0.00006 -0.00163
Co3 -0.00036 -0.00055 -0.00104
Co4 -0.00022 0.00043 0.00059
Co5 0.00210 -0.00005 0.00161
Co6 -0.00030 0.00004 0.00034
Co7 0.01135 0.01679 -0.03138
Co8 0.00054 -0.00028 0.00104
Au1 -0.00050 -0.00060 -0.00047
Au2 -0.00048 -0.00013 -0.00120
Au3 -0.00037 0.00000 0.00067
Au4 -0.00024 -0.00008 0.00027
Au5 -0.00062 -0.00038 -0.00067
Au6 -0.00095 -0.00058 0.00150
Au7 0.01491 0.02408 -0.04621
Au8 0.00033 -0.00046 0.00096

Re47 moved by 0.01500 0.00000 0.00000; energy -668469.838247
Re1 0.00898 -0.01619 0.00106
Re2 0.00314 0.00222 -0.00268
Re3 -0.00234 0.00693 0.00148
Re4 -0.00273 -0.00019 -0.00207
Re5 -0.00091 0.00169 -0.00085
Re6 0.00159 0.00036 -0.00368
Re7 -0.00131 0.00276 0.00298
Re8 0.00058 -0.00250 0.00653
Re9 0.00073 0.00001 0.00174
Re10 0.01742 -0.00711 -0.00660
Re11 0.01271 -0.00830 0.00194
Re12 -0.00500 0.00306 -0.00030
Re13 0.00812 -0.00326 0.00059
Re14 -0.00066 0.00157 0.00014
Re15 -0.00402 0.00250 0.00123
Re16 0.00009 -0.00048 0.00026
Re17 0.00206 0.00611 -0.00795
Re18 0.00158 -0.00149 0.00006
Re19 0.00519 -0.00008 0.00141
Re20 -0.00112 -0.00382 -0.00586
Re21 0.00183 0.00037 -0.00250
Re22 0.02070 0.02921 -0.00016
Re23 0.01224 0.01279 0.00088
Re24 -0.00259 0.00530 0.00116
Re25 0.01289 -0.00270 -0.00060
Re26 -0.01199 0.00324 -0.00279
Re27 0.02150 -0.01312 -0.02837
Re28 -0.00137 0.00122 0.00196
Re29 0.00059 -0.00080 0.00045
Re30 0.00040 -0.00131 -0.00173
Re31 -0.00118 -0.00005 -0.00093
Re32 0.00207 -0.00077 -0.00105
Re33 0.00376 0.00140 0.00142
Re34 0.00698 -0.01122 0.00477
Re35 0.01474 -0.00547 -0.00220
Re36 0.06668 0.00876 0.03099
Re37 0.00654 0.00644 -0.01641
Re38 -0.00703 0.00913 0.00614
Re39 0.01992 0.00065 0.02527
Re40 -0.00246 0.00013 -0.00200
Re41 -0.00031 0.00228 0.00166
Re42 0.00310 -0.00079 0.00278
Re43 -0.00025 0.00299 0.00158
Re44 0.00193 -0.00186 -0.00021
Re45 0.00221 -0.00234 -0.00120
Re46 0.01372 -0.00135 -0.00435
Re47 -0.30785 -0.00387 0.01145
Re48 0.00136 -0.00922 -0.01532
Co1 0.00071 0.00127 -0.00065
Co2 0.00052 0.00001 -0.00020
Co3 0.00363 0.00195 0.00387
Co4 0.00080 -0.00022 -0.00125
Co5 -0.00093 -0.00287 0.00124
Co6 0.00109 -0.00031 -0.00071
Co7 0.00367 0.00500 0.00941
Co8 0.00139 -0.00030 0.00088
Au1 -0.00046 0.00001 -0.00002
Au2 0.00223 -0.00213 0.00143
Au3 0.00055 -0.00051 0.00009
Au4 0.00078 0.00103 -0.00102
Au5 0.00065 -0.00032 -0.00070
Au6 0.00455 -0.01799 0.00640
Au7 -0.00006 0.00016 0.00006
Au8 0.05863 0.00235 -0.01898

Re47 moved by -0.01500 0.00000 0.00000; energy -668469.838191
Re1 -0.00927 0.01627 -0.00073
Re2 -0.00410 -0.00035 0.00268
Re3 0.00334 -0.00714 -0.00094
Re4 0.00086 0.00078 0.00071
Re5 -0.00028 -0.00145 0.00199
Re6 -0.00167 -0.00014 0.00306
Re7 0.00205 -0.00165 -0.00288
Re8 -0.00080 0.00208 -0.00521
Re9 -0.00144 0.00055 -0.00146
Re10 -0.01694 0.00620 0.00705
Re11 -0.01415 0.00926 -0.00280
Re12 0.00718 -0.00438 0.00081
Re13 -0.00842 0.00356 -0.00128
Re14 0.00031 -0.00115 -0.00142
Re15 0.00431 -0.00243 -0.00035
Re16 0.00163 -0.00052 -0.00004
Re17 -0.00156 -0.00589 0.00820
Re18 -0.00262 0.00095 -0.00004
Re19 -0.00451 -0.00146 -0.00209
Re20 -0.00022 0.00465 0.00569
Re21 -0.00351 0.00112 0.00285
Re22 -0.01877 -0.02894 -0.00008
Re23 -0.01384 -0.01197 -0.00104
Re24 0.00327 -0.00595 -0.00181
Re25 -0.01147 0.00162 -0.00010
Re26 0.01376 -0.00343 0.00210
Re27 -0.02151 0.01298 0.02738
Re28 0.00209 -0.00108 -0.00174
Re29 0.00064 0.00026 -0.00070
Re30 -0.00026 0.00096 0.00256
Re31 0.00200 -0.00171 0.00135
Re32 -0.00216 0.00131 0.00079
Re33 -0.00262 -0.00191 -0.00233
Re34 -0.00790 0.01210 -0.00431
Re35 -0.01384 0.00367 0.00244
Re36 -0.06143 -0.00709 -0.02946
Re37 -0.00412 -0.00623 0.01693
Re38 0.00652 -0.00859 -0.00663
Re39 -0.02195 0.00082 -0.02620
Re40 0.00037 0.00035 0.00037
Re41 -0.00171 -0.00205 -0.00035
Re42 -0.00220 -0.00024 -0.00331
Re43 0.00028 -0.00258 -0.00147
Re44 -0.00118 0.00067 0.00008
Re45 -0.00074 0.00154 0.00060
Re46 -0.01572 0.00227 0.00557
Re47 0.30860 0.00124 -0.01289
Re48 -0.00254 0.01032 0.01661
Co1 -0.00089 -0.00144 0.00051
Co2 -0.00038 0.00061 -0.00005
Co3 -0.00385 -0.00202 -0.00353
Co4 -0.00047 0.00075 0.00068
Co5 0.00005 0.00279 -0.00106
Co6 -0.00104 0.00012 0.00026
Co7 -0.00382 -0.00608 -0.00918
Co8 -0.00063 0.00072 -0.00020
Au1 -0.00088 0.00038 0.00043
Au2 -0.00252 0.00259 -0.00223
Au3 -0.00097 0.00003 -0.00013
Au4 -0.00129 -0.00087 0.00102
Au5 -0.00033 -0.00011 0.00123
Au6 -0.00449 0.01710 -0.00631
Au7 0.00066 0.00021 -0.00036
Au8 -0.06289 -0.00202 0.02073

Re47 moved by -0.00662 0.01346 0.00000; energy -668469.838227
Re1 -0.00782 0.01128 -0.00192
Re2 0.00054 0.00017 0.00103
Re3 0.00492 -0.00304 0.00108
Re4 0.00073 -0.00041 0.00104
Re5 -0.00106 -0.00048 0.00117
Re6 -0.00196 0.00179 -0.00039
Re7 0.00170 -0.00081 -0.00163
Re8 -0.00386 -0.00245 -0.00569
Re9 -0.00120 0.00256 -0.00282
Re10 -0.01416 0.00307 0.00547
Re11 -0.01083 0.01030 -0.00201
Re12 0.00696 0.00023 0.00057
Re13 -0.00756 0.00602 0.00081
Re14 0.00005 0.00471 -0.00272
Re15 0.00834 -0.00052 0.00156
Re16 0.00115 -0.00098 0.00072
Re17 0.00446 0.00340 -0.00685
Re18 -0.00143 0.00175 -0.00331
Re19 -0.00026 0.00396 -0.00032
Re20 -0.00268 0.00050 0.00500
Re21 -0.00173 0.00203 0.00137
Re22 0.02290 0.02974 -0.00167
Re23 0.00279 0.01716 0.00147
Re24 0.00680 -0.00436 -0.00198
Re25 -0.01767 0.00094 0.00024
Re26 0.01137 -0.00165 0.00719
Re27 -0.00794 0.01655 0.02504
Re28 0.00118 -0.00192 -0.00110
Re29 0.00201 0.00004 -0.00066
Re30 -0.00149 0.00194 0.00259
Re31 0.00236 -0.00139 0.00176
Re32 -0.00189 0.00076 0.00029
Re33 -0.00213 -0.00010 -0.00096
Re34 -0.01271 0.01389 -0.00528
Re35 -0.01409 0.00794 0.00293
Re36 -0.00992 -0.00150 -0.01750
Re37 0.00459 0.00945 -0.01586
Re38 0.00996 -0.00924 -0.00197
Re39 -0.02493 0.01456 -0.02872
Re40 -0.00027 -0.00074 -0.00127
Re41 0.00124 0.00178 0.00175
Re42 -0.00083 -0.00056 -0.00251
Re43 0.00266 0.00094 0.00056
Re44 -0.00167 0.00106 -0.00056
Re45 0.00043 0.00239 0.00190
Re46 -0.00803 0.01267 -0.00367
Re47 0.13335 -0.27609 0.01736
Re48 -0.02505 0.05810 0.02862
Co1 -0.00251 -0.00208 0.00085
Co2 -0.00058 0.00070 -0.00067
Co3 0.00030 0.00448 0.00335
Co4 -0.00001 0.00163 0.00029
Co5 0.00068 0.00117 -0.00081
Co6 -0.00096 0.00059 0.00028
Co7 0.00360 0.00589 0.00964
Co8 -0.00035 0.00056 -0.00060
Au1 -0.00083 0.00008 -0.00003
Au2 -0.00094 0.00057 -0.00131
Au3 -0.00080 0.00017 -0.00086
Au4 0.00007 0.00195 -0.00116
Au5 -0.00219 0.00026 0.00180
Au6 -0.02441 0.05234 -0.01844
Au7 0.00058 0.00006 -0.00020
Au8 -0.01900 -0.00381 0.00766

Re47 moved by 0.00662 -0.01346 0.00000; energy -668469.838252
Re1 0.00761 -0.01125 0.00217
Re2 -0.00188 0.00162 -0.00089
Re3 -0.00404 0.00273 -0.00050
Re4 -0.00261 0.00102 -0.00240
Re5 -0.00022 0.00071 -0.00005
Re6 0.00195 -0.00159 -0.00014
Re7 -0.00096 0.00193 0.00178
Re8 0.00377 0.00212 0.00705
Re9 0.00050 -0.00214 0.00315
Re10 0.01438 -0.00399 -0.00490
Re11 0.00953 -0.00935 0.00112
Re12 -0.00490 -0.00178 -0.00003
Re13 0.00728 -0.00571 -0.00147
Re14 -0.00048 -0.00391 0.00121
Re15 -0.00807 0.00069 -0.00071
Re16 0.00050 0.00003 -0.00052
Re17 -0.00404 -0.00314 0.00712
Re18 0.00041 -0.00234 0.00325
Re19 0.00116 -0.00560 -0.00037
Re20 0.00132 0.00021 -0.00519
Re21 0.00017 -0.00051 -0.00106
Re22 -0.02016 -0.02981 0.00140
Re23 -0.00433 -0.01628 -0.00165
Re24 -0.00598 0.00388 0.00132
Re25 0.01917 -0.00207 -0.00091
Re26 -0.00954 0.00138 -0.00789
Re27 0.00797 -0.01653 -0.02588
Re28 -0.00047 0.00208 0.00131
Re29 -0.00082 -0.00050 0.00043
Re30 0.00175 -0.00227 -0.00187
Re31 -0.00152 -0.00038 -0.00133
Re32 0.00181 -0.00023 -0.00052
Re33 0.00317 -0.00045 -0.00002
Re34 0.01159 -0.01284 0.00556
Re35 0.01515 -0.00976 -0.00266
Re36 0.01125 0.00301 0.01742
Re37 -0.00209 -0.00933 0.01638
Re38 -0.01038 0.00976 0.00154
Re39 0.02281 -0.01323 0.02764
Re40 -0.00181 0.00124 -0.00034
Re41 -0.00327 -0.00154 -0.00045
Re42 0.00180 -0.00057 0.00212
Re43 -0.00261 -0.00054 -0.00040
Re44 0.00245 -0.00226 0.00042
Re45 0.00101 -0.00312 -0.00247
Re46 0.00624 -0.01189 0.00482
Re47 -0.13382 0.27418 -0.01858
Re48 0.02241 -0.05366 -0.02569
Co1 0.00228 0.00191 -0.00102
Co2 0.00068 -0.00004 0.00045
Co3 -0.00049 -0.00457 -0.00305
Co4 0.00035 -0.00102 -0.00084
Co5 -0.00158 -0.00121 0.00102
Co6 0.00101 -0.00083 -0.00067
Co7 -0.00378 -0.00696 -0.00942
Co8 0.00116 -0.00011 0.00123
Au1 -0.00053 0.00031 0.00043
Au2 0.00056 0.00001 0.00037
Au3 0.00027 -0.00070 0.00074
Au4 -0.00055 -0.00179 0.00115
Au5 0.00240 -0.00070 -0.00119
Au6 0.02642 -0.05663 0.01989
Au7 0.00001 0.00032 -0.00009
Au8 0.01864 0.00399 -0.00731

Re47 moved by -0.00395 -0.00634 0.01301; energy -668469.838311
Re1 0.00267 -0.00220 0.00019
Re2 -0.00533 0.00108 0.00296
Re3 -0.00017 -0.00385 -0.00049
Re4 -0.00105 0.00067 -0.00186
Re5 0.00037 -0.00142 0.00203
Re6 -0.00030 -0.00156 0.00441
Re7 0.00088 0.00018 -0.00104
Re8 0.00572 0.00042 0.00297
Re9 -0.00053 -0.00226 0.00224
Re10 0.00550 -0.00128 -0.00146
Re11 -0.00301 0.00092 0.00043
Re12 0.00220 -0.00250 0.00071
Re13 -0.00010 -0.00095 0.00027
Re14 0.00039 -0.00496 0.00202
Re15 -0.00342 -0.00145 -0.00011
Re16 0.00201 0.00072 0.00296
Re17 -0.00698 -0.01166 0.02879
Re18 -0.00178 -0.00126 0.00415
Re19 -0.00583 -0.00849 0.00246
Re20 -0.00238 0.00532 0.00196
Re21 -0.00305 -0.00027 0.00252
Re22 -0.01681 -0.02892 -0.00164
Re23 -0.01022 -0.01550 0.00032
Re24 -0.00142 0.00049 -0.00037
Re25 -0.00103 0.00116 -0.00166
Re26 0.00102 0.00194 -0.00390
Re27 -0.03138 0.01169 0.02342
Re28 0.00071 0.00039 -0.00103
Re29 -0.00074 0.00037 0.00090
Re30 0.00094 0.00047 0.00203
Re31 -0.00013 -0.00082 -0.00053
Re32 -0.00081 0.00042 0.00040
Re33 0.00165 -0.00170 -0.00014
Re34 -0.00137 0.00436 -0.00120
Re35 0.00187 -0.00383 0.00144
Re36 -0.01181 -0.00099 0.00709
Re37 -0.01727 -0.02884 0.05408
Re38 0.00085 0.00135 -0.00231
Re39 0.02630 -0.02253 0.02434
Re40 -0.00018 0.00199 0.00508
Re41 -0.00084 0.00027 0.00519
Re42 0.00065 0.00022 0.00050
Re43 -0.00044 0.00029 -0.00031
Re44 0.00080 -0.00164 0.00061
Re45 -0.00125 0.00060 0.00025
Re46 -0.00247 -0.00066 0.00714
Re47 0.09263 0.15167 -0.23625
Re48 0.00235 -0.01203 0.00876
Co1 0.00329 0.00073 -0.00148
Co2 0.00015 0.00017 -0.00007
Co3 0.00344 0.00513 0.01754
Co4 0.00038 0.00022 -0.00018
Co5 -0.00185 0.00319 -0.00118
Co6 -0.00001 -0.00120 -0.00013
Co7 0.00161 0.00324 0.01145
Co8 -0.00004 0.00003 0.00091
Au1 -0.00077 0.00076 0.00050
Au2 -0.00104 0.00128 -0.00007
Au3 -0.00036 -0.00036 0.00015
Au4 -0.00185 -0.00288 0.00137
Au5 0.00097 -0.00063 0.00080
Au6 0.01988 -0.03680 0.01108
Au7 0.00032 0.00023 -0.00003
Au8 -0.04153 0.00151 0.01101

Re47 moved by 0.00395 0.00634 -0.01301; energy -668469.838307
Re1 -0.00284 0.00206 0.00008
Re2 0.00437 0.00072 -0.00293
Re3 0.00112 0.00366 0.00109
Re4 -0.00087 -0.00004 0.00041
Re5 -0.00154 0.00168 -0.00090
Re6 0.00018 0.00169 -0.00493
Re7 -0.00016 0.00097 0.00119
Re8 -0.00564 -0.00090 -0.00169
Re9 -0.00019 0.00267 -0.00193
Re10 -0.00512 0.00033 0.00206
Re11 0.00195 -0.00017 -0.00127
Re12 -0.00016 0.00108 -0.00026
Re13 -0.00010 0.00139 -0.00099
Re14 -0.00086 0.00572 -0.00344
Re15 0.00380 0.00159 0.00105
Re16 -0.00026 -0.00162 -0.00243
Re17 0.00743 0.01186 -0.02809
Re18 0.00071 0.00062 -0.00413
Re19 0.00607 0.00616 -0.00134
Re20 0.00085 -0.00441 -0.00217
Re21 0.00139 0.00171 -0.00218
Re22 0.01934 0.02936 0.00181
Re23 0.00857 0.01618 -0.00060
Re24 0.00226 -0.00109 -0.00037
Re25 0.00222 -0.00228 0.00090
Re26 0.00079 -0.00223 0.00330
Re27 0.03121 -0.01167 -0.02338
Re28 0.00006 -0.00026 0.00117
Re29 0.00194 -0.00078 -0.00116
Re30 -0.00062 -0.00081 -0.00129
Re31 0.00101 -0.00097 0.00095
Re32 0.00073 0.00008 -0.00063
Re33 -0.00056 0.00110 -0.00088
Re34 0.00031 -0.00342 0.00164
Re35 -0.00123 0.00223 -0.00113
Re36 0.01178 0.00272 -0.00740
Re37 0.02122 0.03144 -0.05910
Re38 -0.00133 -0.00084 0.00200
Re39 -0.02822 0.02375 -0.02440
Re40 -0.00187 -0.00146 -0.00708
Re41 -0.00113 0.00004 -0.00386
Re42 0.00020 -0.00122 -0.00099
Re43 0.00037 -0.00004 0.00042
Re44 -0.00008 0.00045 -0.00073
Re45 0.00262 -0.00135 -0.00091
Re46 0.00052 0.00153 -0.00606
Re47 -0.09299 -0.15513 0.23984
Re48 -0.00279 0.01206 -0.00759
Co1 -0.00359 -0.00089 0.00134
Co2 -0.00001 0.00046 -0.00016
Co3 -0.00334 -0.00472 -0.01663
Co4 -0.00010 0.00045 -0.00037
Co5 0.00104 -0.00336 0.00139
Co6 0.00015 0.00093 -0.00043
Co7 -0.00178 -0.00431 -0.01140
Co8 0.00073 0.00045 -0.00036
Au1 -0.00059 -0.00036 -0.00009
Au2 0.00062 -0.00069 -0.00086
Au3 -0.00008 -0.00014 -0.00022
Au4 0.00146 0.00320 -0.00144
Au5 -0.00060 0.00016 -0.00028
Au6 -0.01895 0.03541 -0.01116
Au7 0.00024 0.00008 -0.00022
Au8 0.04034 -0.00083 -0.01078

Re48 moved by 0.01500 0.00000 0.00000; energy -668469.838379
Re1 0.00005 0.00161 0.00371
Re2 0.01371 -0.01445 -0.00539
Re3 0.01432 -0.01459 0.00843
Re4 0.00117 0.00085 0.00039
Re5 -0.00073 -0.00226 -0.00089
Re6 -0.00068 0.00158 -0.00088
Re7 -0.00165 -0.00543 -0.00128
Re8 -0.00108 -0.00120 0.00114
Re9 -0.00163 0.00140 0.00009
Re10 -0.00306 0.00536 0.00164
Re11 0.03136 0.01834 0.00081
Re12 0.01466 -0.00932 0.00523
Re13 -0.01040 0.00850 -0.00107
Re14 0.00618 0.00559 -0.02054
Re15 0.00896 -0.00331 0.00033
Re16 0.00258 -0.00134 0.00077
Re17 0.00300 0.00014 -0.00125
Re18 0.00067 0.00642 -0.00636
Re19 -0.00213 -0.00446 -0.00054
Re20 0.00170 -0.00108 0.00083
Re21 -0.00170 0.00359 -0.00230
Re22 0.08752 0.01571 -0.02670
Re23 -0.00138 0.00818 -0.00247
Re24 0.00753 -0.00091 0.00031
Re25 -0.00991 0.00726 -0.00042
Re26 0.01088 -0.00479 0.00472
Re27 0.00950 -0.00347 -0.00347
Re28 0.00288 0.00053 -0.00207
Re29 0.00262 -0.00138 0.00027
Re30 -0.00026 0.00073 0.00047
Re31 0.00830 -0.00017 -0.00194
Re32 -0.00155 0.00157 -0.00058
Re33 0.00003 0.00175 -0.00138
Re34 -0.00385 -0.01325 0.00236
Re35 -0.00498 0.00118 0.00202
Re36 0.01456 -0.00927 -0.00124
Re37 -0.00283 0.00266 -0.00097
Re38 0.00885 -0.00380 0.00107
Re39 0.00763 0.00035 0.00830
Re40 0.00040 -0.00118 -0.00125
Re41 0.00173 -0.00009 0.00232
Re42 0.00125 0.00385 0.00535
Re43 0.00741 0.00101 0.00455
Re44 -0.00043 0.00223 0.00054
Re45 0.00583 0.00275 0.00798
Re46 -0.00777 0.00463 -0.00083
Re47 0.00239 -0.02710 -0.00924
Re48 -0.29505 -0.00187 0.04125
Co1 0.00103 -0.00104 -0.00010
Co2 -0.00005 0.00094 0.00001
Co3 0.01200 -0.00378 0.00941
Co4 0.01006 0.01382 0.00202
Co5 0.00131 -0.00165 -0.00085
Co6 -0.00021 -0.00008 -0.00023
Co7 0.00140 -0.00185 0.00024
Co8 0.00088 -0.00125 -0.00023
Au1 -0.00161 0.00016 -0.00018
Au2 -0.00008 -0.00007 -0.00025
Au3 0.00397 -0.00036 0.00134
Au4 0.00183 0.00025 -0.00051
Au5 0.02630 -0.01487 -0.02268
Au6 0.00012 -0.00098 0.00037
Au7 0.00005 0.00057 -0.00036
Au8 0.01640 0.02714 0.00019

Re48 moved by -0.01500 0.00000 0.00000; energy -668469.838261
Re1 -0.00007 -0.00177 -0.00345
Re2 -0.01487 0.01605 0.00536
Re3 -0.01368 0.01461 -0.00800
Re4 -0.00308 -0.00018 -0.00180
Re5 -0.00062 0.00249 0.00198
Re6 0.00062 -0.00138 0.00033
Re7 0.00239 0.00663 0.00132
Re8 0.00108 0.00067 0.00020
Re9 0.00082 -0.00083 0.00020
Re10 0.00331 -0.00632 -0.00116
Re11 -0.03600 -0.01778 -0.00293
Re12 -0.01292 0.00817 -0.00475
Re13 0.01034 -0.00816 0.00036
Re14 -0.00704 -0.00483 0.01883
Re15 -0.00868 0.00359 0.00057
Re16 -0.00082 0.00045 -0.00060
Re17 -0.00247 0.00016 0.00135
Re18 -0.00174 -0.00702 0.00644
Re19 0.00294 0.00299 -0.00009
Re20 -0.00345 0.00192 -0.00068
Re21 0.00014 -0.00218 0.00268
Re22 -0.07989 -0.01673 0.02455
Re23 0.00019 -0.00726 0.00220
Re24 -0.00668 0.00019 -0.00104
Re25 0.01111 -0.00832 -0.00031
Re26 -0.00928 0.00458 -0.00530
Re27 -0.01110 0.00460 0.00416
Re28 -0.00219 -0.00040 0.00226
Re29 -0.00142 0.00090 -0.00052
Re30 0.00053 -0.00103 0.00032
Re31 -0.00735 -0.00163 0.00242
Re32 0.00141 -0.00103 0.00037
Re33 0.00107 -0.00235 0.00038
Re34 0.00236 0.01501 -0.00224
Re35 0.00581 -0.00284 -0.00167
Re36 -0.01435 0.01083 0.00093
Re37 0.00526 -0.00271 0.00166
Re38 -0.00926 0.00419 -0.00133
Re39 -0.00795 0.00014 -0.00762
Re40 -0.00249 0.00168 -0.00047
Re41 -0.00369 0.00034 -0.00097
Re42 -0.00038 -0.00497 -0.00585
Re43 -0.00725 -0.00057 -0.00429
Re44 0.00126 -0.00338 -0.00059
Re45 -0.00472 -0.00345 -0.00817
Re46 0.00608 -0.00321 0.00187
Re47 -0.00150 0.02388 0.00852
Re48 0.29436 0.00239 -0.03903
Co1 -0.00131 0.00087 -0.00007
Co2 0.00018 -0.00032 -0.00018
Co3 -0.01165 0.00320 -0.00864
Co4 -0.00967 -0.01278 -0.00260
Co5 -0.00207 0.00146 0.00100
Co6 0.00033 -0.00011 -0.00022
Co7 -0.00157 0.00082 0.00014
Co8 -0.00008 0.00175 0.00089
Au1 0.00024 0.00026 0.00058
Au2 -0.00025 0.00059 -0.00062
Au3 -0.00439 -0.00017 -0.00134
Au4 -0.00226 -0.00008 0.00044
Au5 -0.02750 0.01551 0.02496
Au6 0.00003 0.00086 -0.00063
Au7 0.00058 -0.00014 0.00004
Au8 -0.01675 -0.02785 -0.00016

Re48 moved by -0.00662 0.01346 0.00000; energy -668469.838345
Re1 0.00236 -0.00088 -0.00187
Re2 -0.00854 0.00796 0.00391
Re3 -0.00866 0.00771 -0.00523
Re4 -0.00311 0.00084 -0.00121
Re5 -0.00105 0.00267 0.00275
Re6 0.00077 -0.00005 -0.00060
Re7 -0.00139 0.00826 0.00371
Re8 0.00210 -0.00008 0.00109
Re9 0.00173 -0.00031 0.00005
Re10 0.00578 -0.00482 -0.00174
Re11 -0.00949 -0.00881 -0.00190
Re12 -0.01211 0.00770 -0.00405
Re13 0.01221 -0.00545 0.00037
Re14 0.00414 0.00784 -0.01434
Re15 -0.00809 0.00531 0.00022
Re16 -0.00061 0.00128 -0.00212
Re17 -0.00191 0.00104 0.00076
Re18 0.00259 0.00262 -0.00625
Re19 -0.00321 0.00643 -0.00261
Re20 -0.00193 0.00452 -0.00006
Re21 0.00234 0.00101 -0.00124
Re22 -0.02812 -0.00992 0.00738
Re23 0.00288 -0.00343 0.00239
Re24 -0.00182 0.00680 -0.00117
Re25 0.01261 -0.00570 -0.00014
Re26 -0.01734 0.00656 -0.00663
Re27 -0.01961 0.00663 0.00602
Re28 -0.00113 0.00008 0.00167
Re29 -0.00003 0.00177 -0.00126
Re30 0.00144 -0.00029 0.00043
Re31 -0.00285 -0.00531 0.00037
Re32 0.00116 -0.00095 0.00010
Re33 -0.00006 -0.00090 -0.00036
Re34 -0.01244 0.05020 -0.01141
Re35 0.00765 0.00048 -0.00190
Re36 -0.01579 0.00958 0.00179
Re37 0.00522 -0.00018 0.00303
Re38 -0.00739 0.00731 0.00122
Re39 -0.00516 0.00624 0.01157
Re40 -0.00237 0.00255 0.00022
Re41 -0.00306 -0.00022 0.00043
Re42 0.00540 0.00417 0.00540
Re43 -0.00191 -0.00370 -0.00057
Re44 0.00339 -0.00039 0.00076
Re45 -0.00064 0.00465 0.00580
Re46 0.00570 0.00114 0.00152
Re47 -0.00840 0.05960 0.01303
Re48 0.12818 -0.25547 -0.02457
Co1 -0.00181 0.00037 -0.00005
Co2 0.00077 0.00046 -0.00084
Co3 -0.00795 0.01109 -0.00885
Co4 0.00897 0.01613 0.00132
Co5 -0.00161 0.00190 -0.00066
Co6 0.00011 -0.00085 -0.00007
Co7 -0.00157 0.00077 0.00000
Co8 -0.00129 0.00026 0.00071
Au1 -0.00046 -0.00055 0.00057
Au2 -0.00005 0.00002 -0.00061
Au3 -0.00185 -0.00061 -0.00063
Au4 -0.00143 0.00025 -0.00042
Au5 -0.02746 0.01655 0.02526
Au6 -0.00103 0.00245 -0.00048
Au7 0.00015 0.00009 -0.00006
Au8 0.01709 0.02560 0.00007

Re48 moved by 0.00662 -0.01346 0.00000; energy -668469.838422
Re1 -0.00246 0.00069 0.00215
Re2 0.00708 -0.00611 -0.00373
Re3 0.00953 -0.00784 0.00586
Re4 0.00125 -0.00025 -0.00020
Re5 -0.00021 -0.00241 -0.00155
Re6 -0.00084 0.00020 -0.00001
Re7 0.00207 -0.00700 -0.00349
Re8 -0.00217 -0.00043 0.00024
Re9 -0.00251 0.00087 0.00025
Re10 -0.00523 0.00380 0.00237
Re11 0.00773 0.00938 0.00061
Re12 0.01384 -0.00881 0.00453
Re13 -0.01228 0.00581 -0.00105
Re14 -0.00425 -0.00764 0.01285
Re15 0.00848 -0.00507 0.00068
Re16 0.00234 -0.00226 0.00241
Re17 0.00243 -0.00068 -0.00062
Re18 -0.00366 -0.00315 0.00619
Re19 0.00409 -0.00791 0.00206
Re20 0.00033 -0.00372 0.00020
Re21 -0.00391 0.00041 0.00165
Re22 0.03126 0.00885 -0.00791
Re23 -0.00444 0.00427 -0.00248
Re24 0.00263 -0.00738 0.00043
Re25 -0.01141 0.00463 -0.00060
Re26 0.01868 -0.00663 0.00584
Re27 0.01835 -0.00565 -0.00556
Re28 0.00186 0.00012 -0.00155
Re29 0.00115 -0.00226 0.00098
Re30 -0.00122 -0.00003 0.00042
Re31 0.00381 0.00345 -0.00003
Re32 -0.00131 0.00152 -0.00031
Re33 0.00124 0.00027 -0.00062
Re34 0.00975 -0.04546 0.01040
Re35 -0.00697 -0.00186 0.00209
Re36 0.01603 -0.00794 -0.00209
Re37 -0.00278 0.00017 -0.00241
Re38 0.00683 -0.00685 -0.00148
Re39 0.00432 -0.00550 -0.01118
Re40 0.00037 -0.00206 -0.00193
Re41 0.00110 0.00044 0.00082
Re42 -0.00452 -0.00525 -0.00584
Re43 0.00193 0.00414 0.00062
Re44 -0.00258 -0.00076 -0.00082
Re45 0.00188 -0.00535 -0.00606
Re46 -0.00722 0.00001 -0.00064
Re47 0.01084 -0.06603 -0.01485
Re48 -0.12783 0.25637 0.02677
Co1 0.00163 -0.00052 -0.00015
Co2 -0.00065 0.00016 0.00067
Co3 0.00845 -0.01165 0.00969
Co4 -0.00833 -0.01506 -0.00192
Co5 0.00081 -0.00195 0.00086
Co6 0.00002 0.00066 -0.00037
Co7 0.00142 -0.00188 0.00041
Co8 0.00209 0.00023 -0.00004
Au1 -0.00091 0.00096 -0.00017
Au2 -0.00029 0.00052 -0.00026
Au3 0.00133 0.00008 0.00048
Au4 0.00087 -0.00011 0.00040
Au5 0.02618 -0.01633 -0.02309
Au6 0.00118 -0.00257 0.00037
Au7 0.00046 0.00034 -0.00025
Au8 -0.01768 -0.02599 -0.00003

Re48 moved by -0.00395 -0.00634 0.01301; energy -668469.838373
Re1 -0.00090 -0.00081 0.00420
Re2 -0.00489 0.00502 -0.00026
Re3 -0.00055 0.00346 -0.00280
Re4 -0.00053 0.00197 0.00137
Re5 -0.00191 0.00176 0.00227
Re6 0.00035 -0.00025 0.00192
Re7 0.00193 0.00301 -0.00312
Re8 0.00075 -0.00189 0.00001
Re9 -0.00306 0.00066 0.00013
Re10 -0.00200 -0.00108 0.00021
Re11 0.00470 -0.00798 0.01205
Re12 -0.00130 0.00084 0.00105
Re13 -0.00179 -0.00070 -0.00039
Re14 -0.01878 -0.02459 0.05540
Re15 -0.00092 -0.00214 0.00231
Re16 0.00349 -0.00343 0.00286
Re17 -0.00012 -0.00313 0.00281
Re18 -0.00804 -0.01367 0.02666
Re19 0.00420 -0.00483 -0.00141
Re20 -0.00338 -0.00154 0.00343
Re21 -0.00156 -0.00040 0.00331
Re22 -0.05426 -0.00159 0.02131
Re23 -0.00192 -0.00152 0.00003
Re24 -0.00220 -0.00338 0.00060
Re25 0.00033 -0.00175 0.00070
Re26 0.00453 -0.00183 -0.00191
Re27 0.00275 0.00045 -0.00246
Re28 -0.00232 0.00020 0.00212
Re29 -0.00298 -0.00210 0.00263
Re30 -0.00093 -0.00060 0.00221
Re31 -0.00474 0.00012 -0.00091
Re32 -0.00103 0.00185 -0.00064
Re33 0.00346 -0.00101 0.00026
Re34 0.01976 -0.03320 0.01606
Re35 -0.00100 -0.00164 -0.00004
Re36 0.00145 0.00137 0.00181
Re37 0.00065 0.00043 0.00557
Re38 -0.00082 -0.00087 -0.00030
Re39 0.00493 0.00947 0.01354
Re40 0.00146 0.00023 0.00060
Re41 0.00114 -0.00047 0.00171
Re42 0.00317 0.00409 0.01652
Re43 0.00078 0.00275 -0.00342
Re44 0.00032 -0.00108 -0.00003
Re45 0.00101 0.00058 0.00467
Re46 0.00077 -0.00174 0.00032
Re47 -0.00991 0.00086 0.01087
Re48 0.11277 0.11303 -0.24223
Co1 -0.00096 -0.00044 0.00022
Co2 0.00038 0.00013 -0.00033
Co3 0.01268 -0.01264 0.01335
Co4 -0.00587 -0.00868 0.00187
Co5 -0.00010 0.00111 0.00162
Co6 0.00001 0.00037 -0.00071
Co7 -0.00019 -0.00114 0.00088
Co8 0.00083 0.00076 0.00319
Au1 -0.00006 0.00044 -0.00029
Au2 0.00022 0.00017 -0.00040
Au3 -0.00208 -0.00003 -0.00137
Au4 -0.00059 0.00011 0.00127
Au5 -0.02847 0.01640 0.01973
Au6 0.00060 -0.00095 -0.00072
Au7 -0.00012 0.00065 0.00012
Au8 -0.01914 -0.02918 -0.00003

Re48 moved by 0.00395 0.00634 -0.01301; energy -668469.838330
Re1 0.00055 0.00080 -0.00423
Re2 0.00358 -0.00320 0.00040
Re3 0.00141 -0.00370 0.00335
Re4 -0.00134 -0.00131 -0.00278
Re5 0.00063 -0.00148 -0.00106
Re6 -0.00040 0.00044 -0.00258
Re7 -0.00132 -0.00172 0.00324
Re8 -0.00083 0.00137 0.00144
Re9 0.00225 -0.00006 0.00015
Re10 0.00227 0.00010 0.00028
Re11 -0.00589 0.00895 -0.01314
Re12 0.00335 -0.00223 -0.00041
Re13 0.00164 0.00105 -0.00023
Re14 0.02009 0.02797 -0.06221
Re15 0.00134 0.00240 -0.00154
Re16 -0.00170 0.00238 -0.00250
Re17 0.00068 0.00346 -0.00261
Re18 0.00684 0.01273 -0.02616
Re19 -0.00320 0.00322 0.00074
Re20 0.00162 0.00177 -0.00193
Re21 -0.00016 0.00161 -0.00286
Re22 0.05803 -0.00007 -0.02189
Re23 0.00056 0.00241 -0.00028
Re24 0.00298 0.00265 -0.00132
Re25 0.00084 0.00072 -0.00132
Re26 -0.00278 0.00168 0.00130
Re27 -0.00423 0.00055 0.00304
Re28 0.00293 -0.00001 -0.00187
Re29 0.00415 0.00161 -0.00276
Re30 0.00112 0.00030 -0.00145
Re31 0.00548 -0.00186 0.00126
Re32 0.00087 -0.00126 0.00046
Re33 -0.00227 0.00043 -0.00122
Re34 -0.02199 0.03556 -0.01593
Re35 0.00173 0.00022 0.00023
Re36 -0.00152 0.00042 -0.00203
Re37 0.00190 -0.00060 -0.00504
Re38 0.00050 0.00144 0.00007
Re39 -0.00596 -0.00997 -0.01415
Re40 -0.00352 0.00024 -0.00228
Re41 -0.00307 0.00074 -0.00040
Re42 -0.00214 -0.00494 -0.01669
Re43 -0.00067 -0.00239 0.00354
Re44 0.00050 -0.00004 -0.00011
Re45 0.00036 -0.00131 -0.00472
Re46 -0.00235 0.00302 0.00054
Re47 0.01054 -0.00281 -0.01125
Re48 -0.11385 -0.11483 0.24781
Co1 0.00067 0.00024 -0.00041
Co2 -0.00024 0.00050 0.00019
Co3 -0.01234 0.01219 -0.01283
Co4 0.00631 0.00958 -0.00262
Co5 -0.00073 -0.00107 -0.00148
Co6 0.00001 -0.00053 0.00030
Co7 0.00003 0.00004 -0.00052
Co8 -0.00009 -0.00034 -0.00266
Au1 -0.00125 -0.00007 0.00073
Au2 -0.00053 0.00037 -0.00048
Au3 0.00171 -0.00053 0.00126
Au4 0.00020 0.00009 -0.00133
Au5 0.02780 -0.01617 -0.01877
Au6 -0.00050 0.00086 0.00050
Au7 0.00073 -0.00022 -0.00044
Au8 0.01867 0.02863 -0.00038

Co1 moved by 0.01500 0.00000 0.00000; energy -668469.839511
Re1 0.00908 0.01144 0.00301
Re2 0.02442 0.00928 -0.00936
Re3 0.00550 -0.01029 -0.00655
Re4 0.00287 0.00238 -0.00694
Re5 0.00227 0.00204 0.00589
Re6 0.01397 -0.00406 0.01631
Re7 0.00095 -0.00092 0.00026
Re8 0.00083 0.00011 0.00032
Re9 0.00045 -0.00018 0.00113
Re10 0.00487 0.00502 -0.00630
Re11 0.00399 0.00631 0.00671
Re12 0.00232 -0.00084 -0.00045
Re13 0.00129 -0.00348 -0.00081
Re14 0.00052 0.00037 -0.00062
Re15 0.00079 -0.00031 0.00064
Re16 0.00116 -0.00242 0.00027
Re17 0.00033 0.00101 -0.00001
Re18 -0.00103 -0.00060 0.00055
Re19 -0.00040 -0.00045 -0.00092
Re20 -0.00051 0.00008 0.00027
Re21 -0.00057 0.00026 0.00071
Re22 0.00113 -0.00184 -0.00142
Re23 -0.00157 0.00135 -0.00061
Re24 0.00166 -0.00094 -0.00043
Re25 0.00812 0.01007 -0.00280
Re26 0.00053 -0.00047 -0.00014
Re27 0.00032 0.00165 0.00011
Re28 0.00037 -0.00002 -0.00062
Re29 0.00029 -0.00056 0.00051
Re30 -0.00104 -0.00041 -0.00055
Re31 0.00057 -0.00033 0.00034
Re32 0.00020 -0.00024 -0.00022
Re33 0.00037 -0.00063 -0.00040
Re34 0.00046 0.00099 0.00082
Re35 0.00192 -0.00068 -0.00091
Re36 0.00143 0.00020 0.00068
Re37 0.00593 -0.00068 0.00022
Re38 0.00147 -0.00769 0.00631
Re39 0.02282 0.00965 0.00718
Re40 0.00034 0.00157 -0.00099
Re41 0.00001 -0.00393 -0.00021
Re42 0.01117 -0.00156 -0.01502
Re43 -0.00063 0.00010 -0.00020
Re44 0.00132 -0.00154 -0.00011
Re45 0.00195 -0.00027 0.00008
Re46 -0.00169 0.00153 0.00160
Re47 0.00112 -0.00322 0.00302
Re48 0.00096 -0.00136 -0.00071
Co1 -0.13941 -0.01854 0.00052
Co2 -0.00012 -0.00113 -0.00004
Co3 0.00080 -0.00083 0.00022
Co4 0.00064 0.00019 -0.00026
Co5 0.00114 0.00481 0.00016
Co6 0.00206 0.00040 0.00136
Co7 0.00033 0.00019 0.00017
Co8 0.00266 0.00037 -0.00131
Au1 -0.00179 -0.00092 0.00046
Au2 -0.00007 0.00177 -0.00284
Au3 -0.00087 -0.00160 -0.00178
Au4 0.00035 0.00020 0.00001
Au5 0.00020 0.00115 0.00244
Au6 0.00048 -0.00053 -0.00026
Au7 0.00111 -0.00004 -0.00013
Au8 -0.00016 -0.00099 0.00161

Co1 moved by -0.01500 0.00000 0.00000; energy -668469.839458
Re1 -0.00880 -0.01089 -0.00268
Re2 -0.02847 -0.00754 0.01007
Re3 -0.00525 0.01051 0.00706
Re4 -0.00468 -0.00166 0.00562
Re5 -0.00358 -0.00186 -0.00467
Re6 -0.01539 0.00493 -0.01756
Re7 -0.00028 0.00210 -0.00005
Re8 -0.00090 -0.00052 0.00099
Re9 -0.00125 0.00073 -0.00082
Re10 -0.00454 -0.00595 0.00683
Re11 -0.00514 -0.00544 -0.00761
Re12 -0.00032 -0.00054 0.00090
Re13 -0.00151 0.00393 0.00011
Re14 -0.00069 0.00000 -0.00066
Re15 -0.00044 0.00049 0.00018
Re16 0.00052 0.00156 -0.00006
Re17 0.00015 -0.00065 0.00014
Re18 0.00004 0.00000 -0.00060
Re19 0.00127 -0.00098 0.00034
Re20 -0.00095 0.00066 -0.00045
Re21 -0.00099 0.00118 -0.00039
Re22 0.00036 0.00075 0.00127
Re23 0.00009 -0.00055 0.00046
Re24 -0.00076 0.00041 -0.00025
Re25 -0.00731 -0.01178 0.00217
Re26 0.00121 0.00021 -0.00051
Re27 -0.00199 -0.00052 0.00053
Re28 0.00035 0.00009 0.00074
Re29 0.00092 0.00013 -0.00080
Re30 0.00126 0.00010 0.00134
Re31 0.00036 -0.00146 0.00013
Re32 -0.00031 0.00080 0.00001
Re33 0.00071 0.00007 -0.00058
Re34 -0.00149 0.00000 -0.00044
Re35 -0.00119 -0.00092 0.00116
Re36 -0.00145 0.00150 -0.00100
Re37 -0.00351 0.00069 0.00053
Re38 -0.00132 0.00791 -0.00675
Re39 -0.02089 -0.00913 -0.00616
Re40 -0.00236 -0.00110 -0.00074
Re41 -0.00195 0.00410 0.00145
Re42 -0.00922 -0.00008 0.01402
Re43 0.00065 0.00025 0.00033
Re44 -0.00048 0.00034 0.00002
Re45 -0.00056 -0.00053 -0.00068
Re46 0.00012 -0.00019 -0.00065
Re47 -0.00049 0.00132 -0.00318
Re48 -0.00138 0.00132 0.00178
Co1 0.13984 0.01800 -0.00089
Co2 0.00026 0.00174 -0.00017
Co3 -0.00100 0.00073 0.00004
Co4 -0.00036 0.00043 -0.00034
Co5 -0.00195 -0.00489 -0.00001
Co6 -0.00203 -0.00053 -0.00180
Co7 -0.00048 -0.00123 0.00019
Co8 -0.00182 0.00007 0.00197
Au1 0.00040 0.00134 -0.00006
Au2 -0.00026 -0.00121 0.00199
Au3 0.00038 0.00111 0.00171
Au4 -0.00086 -0.00007 -0.00002
Au5 0.00009 -0.00159 -0.00184
Au6 -0.00032 0.00038 0.00001
Au7 -0.00048 0.00047 -0.00018
Au8 0.00043 0.00145 -0.00147

Co1 moved by -0.00662 0.01346 0.00000; energy -668469.839385
Re1 0.00711 0.01379 0.00357
Re2 -0.01179 0.00027 0.00616
Re3 -0.00547 0.03111 0.01120
Re4 -0.00040 0.00365 -0.00719
Re5 0.00059 0.00447 0.00650
Re6 -0.01103 0.01104 -0.01760
Re7 -0.00106 0.00024 0.00067
Re8 -0.00078 0.00056 -0.00008
Re9 -0.00097 0.00133 0.00051
Re10 0.00364 0.00704 -0.00800
Re11 0.00223 0.00725 0.00519
Re12 -0.00032 0.00037 -0.00012
Re13 -0.00114 0.00475 0.00076
Re14 -0.00080 0.00052 -0.00067
Re15 -0.00009 0.00091 0.00051
Re16 0.00213 -0.00057 -0.00007
Re17 -0.00333 -0.00041 -0.00010
Re18 -0.00046 -0.00076 -0.00081
Re19 0.00119 -0.00157 0.00050
Re20 -0.00133 0.00052 -0.00058
Re21 -0.00080 0.00111 0.00006
Re22 0.00200 -0.00079 0.00055
Re23 -0.00223 0.00031 0.00159
Re24 -0.00178 -0.00004 0.00049
Re25 0.00719 0.01241 -0.00236
Re26 0.00138 0.00073 -0.00050
Re27 -0.00137 0.00041 -0.00014
Re28 0.00015 -0.00015 -0.00040
Re29 0.00040 -0.00005 0.00055
Re30 0.00059 -0.00086 0.00129
Re31 0.00088 -0.00091 0.00014
Re32 -0.00041 0.00040 -0.00008
Re33 0.00036 -0.00005 -0.00062
Re34 -0.00093 0.00174 0.00085
Re35 0.00057 0.00060 -0.00066
Re36 -0.00106 0.00181 0.00066
Re37 -0.00277 0.00042 0.00019
Re38 -0.00315 0.02622 -0.00902
Re39 -0.00728 -0.00244 -0.00576
Re40 -0.00496 -0.00050 -0.00014
Re41 -0.00060 0.00224 0.00080
Re42 -0.00419 0.00634 0.01340
Re43 0.00027 -0.00077 0.00021
Re44 -0.00046 0.00043 -0.00043
Re45 -0.00046 -0.00017 0.00005
Re46 -0.00281 0.00022 -0.00325
Re47 0.00113 -0.00133 -0.00096
Re48 -0.00163 0.00058 0.00049
Co1 0.04533 -0.14015 0.00283
Co2 -0.00126 0.00241 0.00160
Co3 -0.00068 0.00069 0.00011
Co4 -0.00017 0.00086 -0.00023
Co5 0.00246 0.00310 -0.00025
Co6 -0.00039 -0.00128 0.00030
Co7 0.00066 -0.00023 0.00018
Co8 0.00010 -0.00097 -0.00008
Au1 -0.00132 0.00270 -0.00148
Au2 0.00090 0.00074 -0.00228
Au3 -0.00118 -0.00143 0.00153
Au4 -0.00037 0.00076 -0.00025
Au5 0.00143 0.00029 0.00257
Au6 -0.00053 -0.00003 -0.00016
Au7 -0.00017 0.00082 -0.00032
Au8 -0.00075 -0.00069 -0.00143

Co1 moved by 0.00662 -0.01346 0.00000; energy -668469.839495
Re1 -0.00684 -0.01328 -0.00321
Re2 0.00973 0.00191 -0.00610
Re3 0.00526 -0.02893 -0.00997
Re4 -0.00146 -0.00293 0.00592
Re5 -0.00188 -0.00436 -0.00532
Re6 0.00961 -0.01007 0.01635
Re7 0.00174 0.00094 -0.00045
Re8 0.00065 -0.00098 0.00144
Re9 0.00016 -0.00082 -0.00022
Re10 -0.00335 -0.00789 0.00854
Re11 -0.00333 -0.00635 -0.00602
Re12 0.00232 -0.00161 0.00064
Re13 0.00090 -0.00435 -0.00143
Re14 0.00046 -0.00016 -0.00071
Re15 0.00053 -0.00087 0.00041
Re16 -0.00044 -0.00037 0.00027
Re17 0.00375 0.00075 0.00023
Re18 -0.00054 0.00015 0.00077
Re19 -0.00032 0.00016 -0.00108
Re20 -0.00009 0.00024 0.00041
Re21 -0.00076 0.00038 0.00025
Re22 -0.00038 -0.00034 -0.00072
Re23 0.00064 0.00062 -0.00171
Re24 0.00272 -0.00061 -0.00120
Re25 -0.00646 -0.01415 0.00169
Re26 0.00027 -0.00086 -0.00008
Re27 -0.00014 0.00073 0.00068
Re28 0.00054 0.00022 0.00051
Re29 0.00083 -0.00039 -0.00084
Re30 -0.00037 0.00056 -0.00050
Re31 0.00006 -0.00088 0.00034
Re32 0.00028 0.00012 -0.00013
Re33 0.00071 -0.00052 -0.00036
Re34 -0.00010 -0.00077 -0.00048
Re35 0.00015 -0.00220 0.00093
Re36 0.00112 -0.00005 -0.00103
Re37 0.00515 -0.00047 0.00055
Re38 0.00386 -0.02800 0.00917
Re39 0.00741 0.00257 0.00628
Re40 0.00304 0.00099 -0.00156
Re41 -0.00138 -0.00195 0.00044
Re42 0.00615 -0.00818 -0.01441
Re43 -0.00023 0.00113 -0.00008
Re44 0.00125 -0.00163 0.00035
Re45 0.00187 -0.00066 -0.00067
Re46 0.00131 0.00104 0.00428
Re47 -0.00060 -0.00054 0.00072
Re48 0.00112 -0.00065 0.00061
Co1 -0.04498 0.13979 -0.00344
Co2 0.00145 -0.00182 -0.00183
Co3 0.00047 -0.00080 0.00015
Co4 0.00044 -0.00025 -0.00038
Co5 -0.00327 -0.00320 0.00040
Co6 0.00050 0.00113 -0.00073
Co7 -0.00082 -0.00081 0.00016
Co8 0.00068 0.00143 0.00075
Au1 -0.00011 -0.00222 0.00184
Au2 -0.00125 -0.00018 0.00144
Au3 0.00066 0.00091 -0.00161
Au4 -0.00013 -0.00061 0.00022
Au5 -0.00112 -0.00074 -0.00198
Au6 0.00070 -0.00012 -0.00009
Au7 0.00081 -0.00041 -0.00001
Au8 0.00104 0.00119 0.00158

Co1 moved by -0.00395 -0.00634 0.01301; energy -668469.839008
Re1 -0.00774 -0.01129 0.00048
Re2 -0.01502 -0.00256 0.01041
Re3 -0.00346 -0.00294 0.00859
Re4 -0.00762 -0.00867 0.03193
Re5 0.00209 0.00401 0.02078
Re6 0.00853 -0.00920 0.01649
Re7 0.00100 0.00131 0.00232
Re8 0.00077 -0.00091 0.00094
Re9 -0.00004 -0.00077 0.00047
Re10 -0.01278 -0.02158 0.03019
Re11 0.00436 0.00897 0.01538
Re12 0.00173 -0.00048 0.00146
Re13 0.00027 -0.00140 -0.00252
Re14 0.00002 -0.00067 -0.00087
Re15 0.00087 0.00010 -0.00016
Re16 0.00028 0.00017 0.00085
Re17 0.00290 -0.00016 0.00068
Re18 -0.00031 0.00009 0.00027
Re19 0.00008 -0.00033 -0.00136
Re20 -0.00077 0.00009 -0.00038
Re21 -0.00077 0.00117 -0.00052
Re22 0.00082 -0.00052 -0.00120
Re23 0.00142 -0.00052 -0.00226
Re24 0.00082 -0.00027 -0.00019
Re25 -0.00699 -0.01343 0.00535
Re26 -0.00006 -0.00109 -0.00023
Re27 -0.00104 0.00118 0.00099
Re28 0.00056 0.00050 0.00070
Re29 0.00114 -0.00037 -0.00078
Re30 0.00034 0.00022 0.00056
Re31 0.00000 -0.00114 -0.00013
Re32 0.00014 -0.00026 -0.00041
Re33 0.00122 0.00010 -0.00128
Re34 -0.00042 0.00082 -0.00034
Re35 -0.00143 -0.00226 0.00050
Re36 -0.00067 -0.00007 -0.00020
Re37 0.00137 -0.00003 -0.00137
Re38 0.00522 -0.01542 0.01042
Re39 -0.00204 -0.00413 0.00835
Re40 -0.00147 0.00043 -0.00080
Re41 -0.00233 0.00250 0.00150
Re42 -0.01090 0.00159 0.01397
Re43 0.00018 0.00072 -0.00004
Re44 0.00000 -0.00023 0.00016
Re45 0.00003 -0.00037 -0.00102
Re46 -0.00043 0.00092 0.00025
Re47 -0.00105 0.00099 -0.00244
Re48 -0.00013 0.00037 0.00153
Co1 0.04535 0.07853 -0.17857
Co2 0.00101 0.00162 -0.00248
Co3 -0.00029 0.00018 0.00107
Co4 -0.00011 0.00017 0.00058
Co5 -0.00256 -0.00360 -0.00047
Co6 0.00039 0.00140 -0.00277
Co7 -0.00061 -0.00105 0.00118
Co8 -0.00184 -0.00038 -0.00012
Au1 0.00001 -0.00210 -0.00064
Au2 -0.00188 -0.00305 0.00733
Au3 -0.00084 0.00192 0.00120
Au4 -0.00068 -0.00035 0.00082
Au5 0.00081 0.00115 0.00375
Au6 0.00029 0.00001 0.00000
Au7 0.00008 -0.00003 0.00067
Au8 0.00214 0.00043 0.00139

Co1 moved by 0.00395 0.00634 -0.01301; energy -668469.839054
Re1 0.00792 0.01169 -0.00027
Re2 0.01303 0.00443 -0.01008
Re3 0.00415 0.00276 -0.00813
Re4 0.00651 0.01015 -0.03600
Re5 -0.00341 -0.00395 -0.02016
Re6 -0.00919 0.00976 -0.01744
Re7 -0.00030 -0.00005 -0.00236
Re8 -0.00089 0.00055 0.00022
Re9 -0.00077 0.00128 -0.00026
Re10 0.01214 0.01917 -0.02739
Re11 -0.00541 -0.00799 -0.01573
Re12 0.00030 -0.00087 -0.00091
Re13 -0.00047 0.00180 0.00177
Re14 -0.00032 0.00111 -0.00047
Re15 -0.00055 -0.00002 0.00106
Re16 0.00146 -0.00111 -0.00062
Re17 -0.00245 0.00044 -0.00052
Re18 -0.00075 -0.00066 -0.00032
Re19 0.00076 -0.00107 0.00075
Re20 -0.00066 0.00066 0.00019
Re21 -0.00080 0.00027 0.00082
Re22 0.00077 -0.00062 0.00102
Re23 -0.00291 0.00135 0.00207
Re24 0.00009 -0.00042 -0.00035
Re25 0.00778 0.01180 -0.00592
Re26 0.00183 0.00093 -0.00039
Re27 -0.00056 -0.00015 -0.00041
Re28 0.00021 -0.00030 -0.00049
Re29 0.00006 -0.00010 0.00050
Re30 -0.00008 -0.00054 0.00025
Re31 0.00093 -0.00065 0.00057
Re32 -0.00025 0.00082 0.00020
Re33 -0.00020 -0.00067 0.00025
Re34 -0.00062 0.00008 0.00073
Re35 0.00209 0.00056 -0.00008
Re36 0.00060 0.00173 0.00002
Re37 0.00096 0.00002 0.00211
Re38 -0.00510 0.01538 -0.01067
Re39 0.00188 0.00435 -0.00796
Re40 -0.00062 0.00007 -0.00089
Re41 0.00031 -0.00228 -0.00019
Re42 0.01243 -0.00293 -0.01464
Re43 -0.00012 -0.00038 0.00014
Re44 0.00087 -0.00092 -0.00044
Re45 0.00135 -0.00046 0.00032
Re46 -0.00119 0.00047 0.00068
Re47 0.00153 -0.00284 0.00218
Re48 -0.00030 -0.00039 -0.00036
Co1 -0.04489 -0.07729 0.17935
Co2 -0.00086 -0.00103 0.00227
Co3 0.00009 -0.00027 -0.00081
Co4 0.00040 0.00045 -0.00119
Co5 0.00171 0.00350 0.00064
Co6 -0.00033 -0.00158 0.00232
Co7 0.00046 0.00002 -0.00081
Co8 0.00266 0.00088 0.00076
Au1 -0.00139 0.00261 0.00103
Au2 0.00153 0.00363 -0.00819
Au3 0.00034 -0.00241 -0.00125
Au4 0.00021 0.00048 -0.00082
Au5 -0.00054 -0.00162 -0.00324
Au6 -0.00011 -0.00014 -0.00022
Au7 0.00054 0.00045 -0.00099
Au8 -0.00185 0.00007 -0.00122

Co2 moved by 0.01500 0.00000 0.00000; energy -668469.839433
Re1 -0.00070 -0.00002 0.00084
Re2 0.00012 -0.00308 -0.00078
Re3 0.00093 -0.00221 0.00067
Re4 -0.00021 -0.00029 -0.00078
Re5 0.00054 -0.00738 0.00660
Re6 0.00132 -0.00343 -0.00129
Re7 0.00149 -0.00033 0.00013
Re8 -0.00089 0.00054 -0.00020
Re9 -0.00096 0.00144 0.00144
Re10 0.00201 -0.00130 0.00048
Re11 -0.00018 0.00040 -0.00017
Re12 -0.00003 -0.00066 -0.00027
Re13 0.01559 -0.00383 0.01639
Re14 -0.00090 -0.00029 0.00008
Re15 0.00296 0.00214 -0.00486
Re16 0.00551 -0.01043 -0.00621
Re17 0.00030 -0.00032 0.00002
Re18 0.00820 0.01187 0.00332
Re19 0.00207 -0.00089 -0.00063
Re20 0.00376 0.00742 0.00741
Re21 0.00068 0.00162 0.00117
Re22 0.00154 -0.00094 0.00029
Re23 0.00065 0.00017 0.00017
Re24 0.00123 -0.00137 -0.00050
Re25 0.01010 -0.00039 -0.01384
Re26 0.00129 0.00054 -0.00072
Re27 0.00061 0.00169 0.00028
Re28 0.02364 0.00885 0.00682
Re29 0.00126 0.00008 0.00032
Re30 0.00503 -0.00090 0.00015
Re31 0.00232 -0.00188 -0.00012
Re32 0.00055 -0.00158 0.00272
Re33 0.00134 -0.00180 -0.00268
Re34 -0.00056 -0.00001 0.00056
Re35 0.00157 -0.00167 -0.00032
Re36 -0.00137 0.00111 -0.00041
Re37 -0.00001 -0.00048 -0.00068
Re38 0.00255 0.00315 0.00666
Re39 -0.00011 0.00038 -0.00057
Re40 0.00063 0.00077 -0.00114
Re41 0.02675 0.00905 -0.00870
Re42 0.00864 0.01254 -0.00235
Re43 0.00283 -0.00066 0.00046
Re44 0.00162 -0.00062 -0.00082
Re45 0.00425 0.00466 -0.00605
Re46 -0.00011 0.00011 0.00130
Re47 0.00072 -0.00141 -0.00013
Re48 -0.00035 0.00073 0.00119
Co1 -0.00031 -0.00167 0.00013
Co2 -0.14373 -0.02281 -0.00461
Co3 -0.00065 -0.00211 -0.00179
Co4 -0.00047 0.00195 -0.00340
Co5 0.00186 -0.00023 -0.00142
Co6 0.00029 0.00118 -0.00020
Co7 0.00167 -0.00012 0.00206
Co8 0.00196 0.00505 0.00067
Au1 -0.00006 0.00016 0.00044
Au2 0.00035 -0.00018 -0.00046
Au3 0.00052 -0.00049 -0.00033
Au4 -0.00137 -0.00112 0.00031
Au5 0.00017 -0.00160 0.00184
Au6 0.00091 -0.00045 -0.00009
Au7 0.00068 -0.00023 -0.00020
Au8 -0.00007 0.00158 0.00181

Co2 moved by -0.01500 0.00000 0.00000; energy -668469.839474
Re1 0.00052 -0.00009 -0.00051
Re2 -0.00153 0.00500 0.00095
Re3 0.00008 0.00188 -0.00012
Re4 -0.00168 0.00083 -0.00059
Re5 -0.00236 0.00793 -0.00543
Re6 -0.00139 0.00360 0.00072
Re7 -0.00084 0.00146 0.00002
Re8 0.00075 -0.00095 0.00150
Re9 0.00019 -0.00091 -0.00117
Re10 -0.00169 0.00038 0.00002
Re11 -0.00093 0.00048 -0.00071
Re12 0.00210 -0.00069 0.00077
Re13 -0.01451 0.00363 -0.01641
Re14 0.00057 0.00062 -0.00135
Re15 -0.00268 -0.00211 0.00573
Re16 -0.00311 0.00908 0.00644
Re17 0.00019 0.00066 0.00015
Re18 -0.00961 -0.01313 -0.00335
Re19 -0.00112 -0.00048 0.00011
Re20 -0.00518 -0.00665 -0.00758
Re21 -0.00228 -0.00018 -0.00084
Re22 0.00002 -0.00022 -0.00050
Re23 -0.00218 0.00067 -0.00034
Re24 -0.00034 0.00080 -0.00024
Re25 -0.01002 -0.00010 0.01373
Re26 0.00048 -0.00079 0.00011
Re27 -0.00219 -0.00057 0.00032
Re28 -0.02536 -0.00871 -0.00713
Re29 -0.00021 -0.00054 -0.00062
Re30 -0.00478 0.00056 0.00071
Re31 -0.00146 0.00010 0.00053
Re32 -0.00076 0.00217 -0.00303
Re33 -0.00015 0.00118 0.00158
Re34 -0.00049 0.00099 -0.00018
Re35 -0.00090 0.00010 0.00057
Re36 0.00146 0.00061 0.00007
Re37 0.00242 0.00046 0.00147
Re38 -0.00287 -0.00263 -0.00709
Re39 -0.00022 0.00016 0.00118
Re40 -0.00256 -0.00030 -0.00061
Re41 -0.02615 -0.00874 0.00930
Re42 -0.00743 -0.01295 0.00190
Re43 -0.00271 0.00101 -0.00031
Re44 -0.00083 -0.00055 0.00071
Re45 -0.00289 -0.00537 0.00530
Re46 -0.00146 0.00120 -0.00043
Re47 -0.00018 -0.00045 -0.00013
Re48 -0.00012 -0.00074 -0.00017
Co1 0.00006 0.00153 -0.00035
Co2 0.14363 0.02368 0.00470
Co3 0.00045 0.00197 0.00203
Co4 0.00071 -0.00135 0.00278
Co5 -0.00277 0.00017 0.00157
Co6 -0.00021 -0.00135 -0.00024
Co7 -0.00175 -0.00099 -0.00169
Co8 -0.00121 -0.00458 0.00002
Au1 -0.00130 0.00024 -0.00002
Au2 -0.00070 0.00072 -0.00040
Au3 -0.00099 -0.00003 0.00022
Au4 0.00088 0.00122 -0.00031
Au5 0.00010 0.00122 -0.00132
Au6 -0.00075 0.00030 -0.00016
Au7 -0.00005 0.00064 -0.00012
Au8 0.00032 -0.00105 -0.00174

Co2 moved by -0.00662 0.01346 0.00000; energy -668469.839482
Re1 0.00012 -0.00084 -0.00040
Re2 -0.00042 0.00249 0.00039
Re3 0.00150 -0.00026 0.00008
Re4 -0.00140 0.00157 -0.00107
Re5 -0.00629 0.02924 -0.00852
Re6 -0.00082 0.00434 0.00055
Re7 -0.00167 0.00210 0.00050
Re8 -0.00217 0.00041 0.00319
Re9 -0.00255 -0.00036 -0.00327
Re10 -0.00095 0.00021 0.00095
Re11 -0.00137 0.00044 -0.00109
Re12 0.00177 -0.00149 0.00102
Re13 -0.00911 0.00980 -0.01646
Re14 -0.00069 0.00020 -0.00011
Re15 0.00132 0.00325 -0.00604
Re16 -0.00282 0.02751 0.00970
Re17 0.00023 0.00095 0.00003
Re18 0.00731 0.01297 0.00319
Re19 -0.00141 0.00107 -0.00069
Re20 0.00295 0.00726 0.00667
Re21 -0.00123 0.00170 0.00093
Re22 0.00037 -0.00020 -0.00065
Re23 -0.00163 0.00130 -0.00077
Re24 -0.00089 -0.00021 -0.00002
Re25 -0.00534 0.00805 0.01336
Re26 -0.00282 -0.00038 -0.00052
Re27 -0.00510 -0.00018 0.00043
Re28 -0.00685 -0.00173 -0.00524
Re29 -0.00025 0.00010 0.00012
Re30 -0.00363 0.00036 0.00047
Re31 -0.00085 -0.00011 -0.00010
Re32 0.00131 -0.00009 -0.00095
Re33 0.00210 -0.00086 0.00025
Re34 -0.00046 0.00071 0.00013
Re35 -0.00121 0.00022 0.00065
Re36 0.00116 -0.00020 0.00003
Re37 0.00192 -0.00069 0.00143
Re38 0.00118 0.00442 0.00629
Re39 -0.00012 0.00026 -0.00009
Re40 -0.00209 0.00031 -0.00096
Re41 -0.01058 -0.00166 0.00648
Re42 0.00879 0.01392 -0.00262
Re43 -0.00160 0.00131 0.00075
Re44 0.00055 0.00084 -0.00092
Re45 0.00439 0.00592 -0.00782
Re46 -0.00162 0.00162 0.00064
Re47 -0.00020 -0.00047 -0.00026
Re48 0.00038 0.00009 0.00039
Co1 -0.00136 0.00214 0.00149
Co2 0.04236 -0.14216 0.00004
Co3 -0.00117 -0.00122 0.00186
Co4 0.00130 0.00018 -0.00211
Co5 -0.00100 -0.00104 -0.00021
Co6 0.00083 0.00010 -0.00022
Co7 -0.00049 -0.00163 0.00051
Co8 0.00356 0.00357 0.00021
Au1 -0.00088 0.00085 -0.00014
Au2 -0.00083 0.00053 -0.00053
Au3 -0.00075 0.00025 -0.00009
Au4 -0.00079 0.00244 -0.00183
Au5 -0.00104 -0.00090 -0.00128
Au6 -0.00033 0.00057 0.00001
Au7 -0.00022 0.00041 -0.00012
Au8 0.00160 0.00071 0.00235

Co2 moved by 0.00662 -0.01346 0.00000; energy -668469.839380
Re1 -0.00030 0.00075 0.00075
Re2 -0.00094 -0.00070 -0.00022
Re3 -0.00049 0.00000 0.00049
Re4 -0.00056 -0.00090 -0.00040
Re5 0.00399 -0.02679 0.00914
Re6 0.00075 -0.00410 -0.00113
Re7 0.00227 -0.00084 -0.00033
Re8 0.00213 -0.00094 -0.00193
Re9 0.00170 0.00098 0.00342
Re10 0.00124 -0.00109 -0.00044
Re11 0.00021 0.00042 0.00018
Re12 0.00029 0.00013 -0.00051
Re13 0.01014 -0.01006 0.01639
Re14 0.00034 0.00014 -0.00118
Re15 -0.00103 -0.00322 0.00690
Re16 0.00575 -0.03080 -0.01026
Re17 0.00038 -0.00072 0.00008
Re18 -0.00878 -0.01411 -0.00325
Re19 0.00234 -0.00260 0.00011
Re20 -0.00441 -0.00646 -0.00691
Re21 -0.00035 -0.00026 -0.00061
Re22 0.00119 -0.00095 0.00045
Re23 0.00014 -0.00047 0.00058
Re24 0.00178 -0.00036 -0.00073
Re25 0.00544 -0.00834 -0.01344
Re26 0.00466 0.00012 -0.00010
Re27 0.00342 0.00129 0.00015
Re28 0.00697 0.00222 0.00543
Re29 0.00148 -0.00051 -0.00034
Re30 0.00389 -0.00065 0.00040
Re31 0.00182 -0.00164 0.00051
Re32 -0.00139 0.00065 0.00073
Re33 -0.00105 0.00026 -0.00130
Re34 -0.00061 0.00023 0.00026
Re35 0.00194 -0.00178 -0.00042
Re36 -0.00107 0.00193 -0.00037
Re37 0.00046 0.00067 -0.00063
Re38 -0.00149 -0.00386 -0.00670
Re39 -0.00017 0.00027 0.00071
Re40 0.00000 0.00016 -0.00070
Re41 0.00922 0.00156 -0.00516
Re42 -0.00741 -0.01431 0.00220
Re43 0.00161 -0.00101 -0.00059
Re44 0.00026 -0.00201 0.00081
Re45 -0.00292 -0.00670 0.00709
Re46 0.00006 -0.00027 0.00026
Re47 0.00075 -0.00136 -0.00002
Re48 -0.00085 -0.00011 0.00062
Co1 0.00105 -0.00224 -0.00170
Co2 -0.04259 0.14276 0.00021
Co3 0.00099 0.00111 -0.00160
Co4 -0.00102 0.00040 0.00149
Co5 0.00017 0.00096 0.00034
Co6 -0.00075 -0.00029 -0.00022
Co7 0.00033 0.00056 -0.00014
Co8 -0.00280 -0.00308 0.00046
Au1 -0.00050 -0.00048 0.00056
Au2 0.00049 0.00002 -0.00033
Au3 0.00028 -0.00079 -0.00004
Au4 0.00034 -0.00240 0.00187
Au5 0.00128 0.00048 0.00180
Au6 0.00048 -0.00071 -0.00023
Au7 0.00084 0.00000 -0.00018
Au8 -0.00138 -0.00017 -0.00229

Co2 moved by -0.00395 -0.00634 0.01301; energy -668469.839120
Re1 -0.00011 0.00046 0.00053
Re2 -0.00168 0.00318 0.00096
Re3 0.00012 0.00063 0.00073
Re4 -0.00002 0.00029 -0.00079
Re5 0.00527 -0.01577 0.01128
Re6 0.00013 -0.00151 -0.00177
Re7 0.00054 0.00048 0.00046
Re8 0.00262 -0.00157 -0.00177
Re9 -0.00033 0.00026 -0.00010
Re10 -0.00092 -0.00012 0.00016
Re11 -0.00053 0.00016 -0.00066
Re12 0.00093 -0.00004 -0.00093
Re13 0.00836 -0.00957 0.01615
Re14 0.00114 0.00074 -0.00130
Re15 -0.00541 -0.00843 0.03177
Re16 -0.00310 -0.00360 0.00737
Re17 -0.00056 -0.00047 0.00014
Re18 -0.00811 -0.01101 0.00066
Re19 0.00147 -0.00024 0.00075
Re20 0.00340 0.00754 0.01364
Re21 -0.00052 0.00133 -0.00035
Re22 0.00089 -0.00014 -0.00052
Re23 -0.00032 -0.00037 0.00029
Re24 0.00075 0.00018 0.00228
Re25 -0.01191 0.00119 0.01317
Re26 0.00369 -0.00088 0.00029
Re27 -0.00111 0.00107 0.00061
Re28 -0.00102 -0.00403 0.00836
Re29 0.00101 -0.00111 -0.00087
Re30 -0.00046 -0.00004 -0.00084
Re31 0.00011 -0.00027 0.00118
Re32 -0.00195 0.00196 -0.00262
Re33 0.00011 0.00014 -0.00156
Re34 -0.00058 0.00088 -0.00025
Re35 0.00022 -0.00059 0.00050
Re36 0.00051 0.00128 -0.00023
Re37 0.00135 0.00026 0.00058
Re38 0.00229 0.00388 0.02002
Re39 -0.00011 0.00051 0.00153
Re40 -0.00152 0.00098 -0.00044
Re41 -0.01419 -0.00266 0.01042
Re42 -0.00744 -0.01398 0.00459
Re43 -0.00077 -0.00090 0.00041
Re44 -0.00108 -0.00228 0.00039
Re45 -0.00995 -0.01702 0.02394
Re46 0.00002 -0.00027 0.00134
Re47 0.00021 -0.00148 -0.00033
Re48 -0.00040 -0.00110 -0.00033
Co1 0.00058 0.00135 -0.00251
Co2 0.04329 0.07563 -0.16947
Co3 -0.00034 0.00240 0.00119
Co4 -0.00152 -0.00358 0.00826
Co5 -0.00287 -0.00034 -0.00056
Co6 -0.00066 -0.00081 0.00078
Co7 0.00051 0.00080 -0.00244
Co8 -0.00205 -0.00364 -0.00043
Au1 -0.00124 -0.00008 0.00091
Au2 -0.00041 0.00038 -0.00029
Au3 -0.00040 -0.00020 0.00077
Au4 0.00058 -0.00214 -0.00085
Au5 0.00209 0.00008 0.00156
Au6 -0.00025 -0.00015 0.00047
Au7 0.00039 0.00033 -0.00007
Au8 0.00126 0.00205 0.00388

Co2 moved by 0.00395 0.00634 -0.01301; energy -668469.839090
Re1 -0.00003 -0.00057 -0.00019
Re2 0.00035 -0.00132 -0.00082
Re3 0.00083 -0.00087 -0.00019
Re4 -0.00185 0.00037 -0.00065
Re5 -0.00698 0.01650 -0.01024
Re6 -0.00023 0.00177 0.00124
Re7 0.00011 0.00081 -0.00044
Re8 -0.00275 0.00116 0.00313
Re9 -0.00040 0.00022 0.00038
Re10 0.00124 -0.00075 0.00042
Re11 -0.00061 0.00072 -0.00020
Re12 0.00116 -0.00135 0.00146
Re13 -0.00805 0.00969 -0.01647
Re14 -0.00145 -0.00036 -0.00002
Re15 0.00503 0.00765 -0.02841
Re16 0.00512 0.00263 -0.00716
Re17 0.00106 0.00073 0.00002
Re18 0.00685 0.01006 -0.00054
Re19 -0.00056 -0.00119 -0.00137
Re20 -0.00487 -0.00685 -0.01426
Re21 -0.00104 0.00017 0.00065
Re22 0.00069 -0.00101 0.00034
Re23 -0.00117 0.00116 -0.00031
Re24 0.00011 -0.00080 -0.00277
Re25 0.01246 -0.00196 -0.01363
Re26 -0.00186 0.00069 -0.00094
Re27 -0.00040 0.00001 -0.00005
Re28 0.00151 0.00442 -0.00803
Re29 0.00017 0.00059 0.00065
Re30 0.00078 -0.00027 0.00172
Re31 0.00080 -0.00151 -0.00084
Re32 0.00192 -0.00140 0.00241
Re33 0.00090 -0.00070 0.00056
Re34 -0.00049 0.00010 0.00065
Re35 0.00044 -0.00103 -0.00007
Re36 -0.00046 0.00046 -0.00009
Re37 0.00102 -0.00026 0.00022
Re38 -0.00251 -0.00325 -0.01984
Re39 -0.00026 -0.00009 -0.00100
Re40 -0.00050 -0.00044 -0.00126
Re41 0.01283 0.00283 -0.00937
Re42 0.00874 0.01352 -0.00508
Re43 0.00094 0.00132 -0.00042
Re44 0.00195 0.00122 -0.00062
Re45 0.01230 0.01751 -0.02697
Re46 -0.00158 0.00161 -0.00035
Re47 0.00032 -0.00037 0.00007
Re48 -0.00010 0.00106 0.00135
Co1 -0.00085 -0.00147 0.00229
Co2 -0.04400 -0.07644 0.16838
Co3 0.00015 -0.00252 -0.00095
Co4 0.00179 0.00419 -0.00883
Co5 0.00198 0.00025 0.00072
Co6 0.00075 0.00060 -0.00123
Co7 -0.00063 -0.00186 0.00281
Co8 0.00282 0.00413 0.00107
Au1 -0.00017 0.00048 -0.00051
Au2 0.00005 0.00015 -0.00059
Au3 -0.00009 -0.00032 -0.00091
Au4 -0.00108 0.00217 0.00086
Au5 -0.00184 -0.00051 -0.00107
Au6 0.00042 0.00001 -0.00071
Au7 0.00023 0.00007 -0.00025
Au8 -0.00101 -0.00151 -0.00376

Co3 moved by 0.01500 0.00000 0.00000; energy -668469.839399
Re1 -0.00074 0.00002 -0.00007
Re2 -0.00028 0.00055 0.00016
Re3 0.00065 -0.00031 0.00036
Re4 -0.00163 0.00100 0.00028
Re5 -0.00115 0.00074 -0.00030
Re6 0.00099 -0.00052 0.00012
Re7 0.00065 -0.00208 -0.00020
Re8 0.00461 -0.01034 0.00688
Re9 -0.00008 0.00034 -0.00018
Re10 0.00053 0.00021 0.00025
Re11 -0.00019 0.00111 -0.00065
Re12 0.00014 -0.00060 0.00080
Re13 -0.00020 0.00060 -0.00035
Re14 0.00109 0.00031 -0.00140
Re15 0.00018 -0.00009 0.00052
Re16 0.00648 0.00516 -0.00484
Re17 0.00125 0.00046 -0.00122
Re18 0.00070 -0.00063 0.00069
Re19 0.01082 0.01320 -0.00456
Re20 0.02370 0.00838 -0.01068
Re21 -0.00025 0.00035 0.00040
Re22 0.00537 0.00183 -0.00700
Re23 -0.00015 0.00061 -0.00024
Re24 0.00002 0.00019 -0.00101
Re25 -0.00010 -0.00024 -0.00060
Re26 0.00078 -0.00035 -0.00038
Re27 0.00043 0.00058 0.00060
Re28 0.00176 -0.00182 -0.00187
Re29 0.00072 -0.00157 0.00189
Re30 0.00117 -0.00081 0.00013
Re31 0.00258 0.00079 0.00022
Re32 0.00061 0.00001 -0.00067
Re33 0.03262 0.00686 0.01073
Re34 0.00102 -0.00313 0.00100
Re35 0.00103 -0.00355 0.00041
Re36 0.01580 -0.00312 -0.01680
Re37 0.00184 -0.00111 0.00041
Re38 0.00016 0.00024 0.00003
Re39 0.00046 -0.00038 0.00032
Re40 -0.00010 0.00053 -0.00006
Re41 0.00359 0.00488 0.00601
Re42 0.00174 -0.00164 -0.00034
Re43 0.01062 0.01466 0.00298
Re44 0.00097 -0.00072 0.00036
Re45 0.00259 -0.00880 -0.00646
Re46 -0.00080 -0.00001 0.00043
Re47 0.00396 0.00129 0.00595
Re48 0.01107 -0.00300 0.01668
Co1 0.00078 -0.00028 -0.00014
Co2 -0.00050 -0.00115 -0.00129
Co3 -0.15482 -0.02255 0.00114
Co4 -0.00045 -0.00065 -0.00035
Co5 0.00049 -0.00063 0.00002
Co6 0.00067 -0.00011 -0.00031
Co7 -0.00067 0.00063 0.00199
Co8 0.00101 0.00019 0.00041
Au1 -0.00093 -0.00113 0.00178
Au2 0.00051 0.00039 -0.00035
Au3 0.00223 0.00014 -0.00138
Au4 -0.00031 0.00136 -0.00175
Au5 0.00098 -0.00003 0.00029
Au6 -0.00080 -0.00112 -0.00009
Au7 0.00206 0.00427 -0.00014
Au8 0.00271 0.00059 0.00145

Co3 moved by -0.01500 0.00000 0.00000; energy -668469.839346
Re1 0.00058 -0.00013 0.00039
Re2 -0.00103 0.00122 0.00000
Re3 0.00034 0.00006 0.00022
Re4 -0.00025 -0.00034 -0.00169
Re5 -0.00010 -0.00054 0.00145
Re6 -0.00104 0.00075 -0.00073
Re7 0.00002 0.00331 0.00032
Re8 -0.00396 0.00940 -0.00549
Re9 -0.00067 0.00021 0.00044
Re10 -0.00023 -0.00114 0.00026
Re11 -0.00095 -0.00022 -0.00027
Re12 0.00192 -0.00079 -0.00033
Re13 -0.00004 -0.00013 -0.00027
Re14 -0.00140 0.00014 0.00007
Re15 0.00017 0.00025 0.00037
Re16 -0.00477 -0.00614 0.00516
Re17 -0.00072 -0.00013 0.00134
Re18 -0.00182 0.00004 -0.00067
Re19 -0.01026 -0.01523 0.00408
Re20 -0.02763 -0.00752 0.01137
Re21 -0.00145 0.00115 -0.00006
Re22 -0.00367 -0.00293 0.00674
Re23 -0.00134 0.00032 0.00004
Re24 0.00086 -0.00077 0.00030
Re25 0.00130 -0.00082 -0.00007
Re26 0.00097 0.00009 -0.00022
Re27 -0.00196 0.00049 -0.00004
Re28 -0.00114 0.00203 0.00208
Re29 0.00057 0.00102 -0.00209
Re30 -0.00083 0.00049 0.00071
Re31 -0.00164 -0.00258 0.00015
Re32 -0.00058 0.00048 0.00052
Re33 -0.02894 -0.00743 -0.01092
Re34 -0.00209 0.00418 -0.00063
Re35 -0.00028 0.00188 -0.00014
Re36 -0.01450 0.00417 0.01579
Re37 0.00052 0.00110 0.00042
Re38 -0.00053 0.00025 -0.00036
Re39 -0.00085 0.00084 0.00027
Re40 -0.00198 -0.00003 -0.00164
Re41 -0.00555 -0.00451 -0.00457
Re42 -0.00087 0.00054 -0.00010
Re43 -0.01021 -0.01370 -0.00282
Re44 -0.00020 -0.00050 -0.00052
Re45 -0.00179 0.00827 0.00580
Re46 -0.00082 0.00131 0.00044
Re47 -0.00352 -0.00327 -0.00636
Re48 -0.01259 0.00365 -0.01614
Co1 -0.00102 0.00012 -0.00005
Co2 0.00060 0.00180 0.00104
Co3 0.15415 0.02268 -0.00156
Co4 0.00070 0.00128 -0.00022
Co5 -0.00132 0.00054 0.00014
Co6 -0.00057 -0.00008 -0.00016
Co7 0.00050 -0.00168 -0.00161
Co8 -0.00026 0.00027 0.00023
Au1 -0.00042 0.00148 -0.00136
Au2 -0.00085 0.00014 -0.00051
Au3 -0.00261 -0.00065 0.00120
Au4 -0.00019 -0.00123 0.00177
Au5 -0.00069 -0.00041 0.00026
Au6 0.00097 0.00095 -0.00013
Au7 -0.00144 -0.00387 -0.00020
Au8 -0.00259 -0.00010 -0.00142

Co3 moved by -0.00662 0.01346 0.00000; energy -668469.839355
Re1 -0.00007 -0.00061 0.00018
Re2 -0.00092 0.00194 -0.00095
Re3 0.00026 -0.00028 0.00033
Re4 -0.00219 -0.00008 -0.00260
Re5 -0.00282 0.00017 0.00222
Re6 -0.00061 0.00040 0.00025
Re7 0.00015 0.00347 0.00026
Re8 -0.00531 0.02839 -0.00878
Re9 -0.00043 0.00039 0.00058
Re10 -0.00289 -0.00110 0.00080
Re11 -0.00321 -0.00001 -0.00070
Re12 0.00150 -0.00150 -0.00043
Re13 0.00015 0.00029 -0.00076
Re14 -0.00090 0.00022 -0.00099
Re15 -0.00006 0.00033 0.00044
Re16 0.00319 0.00670 -0.00550
Re17 -0.00003 0.00141 -0.00075
Re18 -0.00130 0.00058 0.00013
Re19 0.00795 0.01422 -0.00408
Re20 -0.01038 -0.00056 0.00656
Re21 -0.00079 0.00098 -0.00005
Re22 0.00077 0.00469 -0.00732
Re23 -0.00059 0.00052 -0.00001
Re24 0.00047 -0.00120 0.00027
Re25 0.00104 -0.00115 -0.00018
Re26 0.00076 -0.00014 -0.00028
Re27 -0.00156 0.00081 0.00028
Re28 0.00108 -0.00013 0.00101
Re29 0.00124 -0.00036 -0.00113
Re30 -0.00108 0.00039 0.00032
Re31 -0.00188 -0.00178 0.00044
Re32 -0.00008 0.00052 0.00020
Re33 -0.00979 -0.00089 -0.00691
Re34 -0.00071 0.00165 0.00012
Re35 0.00084 -0.00031 -0.00014
Re36 -0.00850 0.01236 0.01603
Re37 0.00005 0.00050 0.00013
Re38 -0.00050 0.00003 -0.00040
Re39 -0.00059 0.00162 0.00080
Re40 -0.00130 0.00153 -0.00004
Re41 0.00145 0.00585 0.00501
Re42 -0.00081 0.00115 -0.00073
Re43 0.00824 0.01597 0.00342
Re44 -0.00055 0.00051 0.00007
Re45 -0.00369 0.02614 0.00966
Re46 -0.00116 0.00059 0.00069
Re47 0.00038 0.00338 0.00536
Re48 -0.00908 0.01168 -0.01600
Co1 -0.00122 0.00041 0.00013
Co2 -0.00155 -0.00110 0.00138
Co3 0.04748 -0.14770 0.00413
Co4 -0.00038 0.00236 -0.00212
Co5 -0.00102 0.00068 -0.00011
Co6 -0.00029 0.00033 -0.00016
Co7 0.00145 -0.00058 0.00240
Co8 -0.00002 0.00069 0.00020
Au1 -0.00189 -0.00048 -0.00137
Au2 -0.00010 0.00141 -0.00063
Au3 -0.00088 -0.00126 -0.00017
Au4 0.00096 0.00078 -0.00163
Au5 -0.00029 0.00044 0.00026
Au6 -0.00078 0.00216 0.00124
Au7 0.00334 0.00367 -0.00035
Au8 -0.00059 -0.00107 0.00000

Co3 moved by 0.00662 -0.01346 0.00000; energy -668469.839402
Re1 -0.00008 0.00050 0.00015
Re2 -0.00041 -0.00014 0.00109
Re3 0.00073 0.00008 0.00022
Re4 0.00040 0.00063 0.00123
Re5 0.00146 0.00013 -0.00103
Re6 0.00056 -0.00027 -0.00082
Re7 0.00049 -0.00225 -0.00015
Re8 0.00638 -0.03123 0.01092
Re9 -0.00025 0.00001 -0.00024
Re10 0.00330 0.00022 -0.00029
Re11 0.00198 0.00083 -0.00020
Re12 0.00059 0.00015 0.00091
Re13 -0.00038 0.00017 0.00014
Re14 0.00055 0.00021 -0.00032
Re15 0.00039 -0.00019 0.00045
Re16 -0.00145 -0.00774 0.00579
Re17 0.00055 -0.00107 0.00085
Re18 0.00029 -0.00109 -0.00016
Re19 -0.00742 -0.01628 0.00358
Re20 0.00840 0.00178 -0.00674
Re21 -0.00075 0.00047 0.00031
Re22 0.00086 -0.00574 0.00706
Re23 -0.00088 0.00039 -0.00020
Re24 0.00039 0.00063 -0.00098
Re25 0.00015 0.00009 -0.00050
Re26 0.00101 -0.00010 -0.00033
Re27 0.00006 0.00025 0.00031
Re28 -0.00030 0.00028 -0.00084
Re29 -0.00009 -0.00015 0.00089
Re30 0.00127 -0.00073 0.00048
Re31 0.00277 -0.00001 -0.00004
Re32 -0.00003 0.00002 -0.00043
Re33 0.01157 -0.00018 0.00595
Re34 -0.00035 -0.00068 0.00024
Re35 -0.00010 -0.00127 0.00040
Re36 0.00967 -0.01142 -0.01703
Re37 0.00232 -0.00051 0.00070
Re38 0.00012 0.00043 0.00008
Re39 0.00022 -0.00118 -0.00024
Re40 -0.00074 -0.00104 -0.00165
Re41 -0.00337 -0.00554 -0.00359
Re42 0.00168 -0.00211 0.00032
Re43 -0.00785 -0.01504 -0.00327
Re44 0.00124 -0.00160 -0.00012
Re45 0.00399 -0.02472 -0.00955
Re46 -0.00048 0.00072 0.00018
Re47 0.00013 -0.00540 -0.00575
Re48 0.00762 -0.01092 0.01649
Co1 0.00098 -0.00057 -0.00034
Co2 0.00163 0.00173 -0.00161
Co3 -0.04813 0.14795 -0.00439
Co4 0.00062 -0.00169 0.00149
Co5 0.00020 -0.00077 0.00029
Co6 0.00039 -0.00054 -0.00031
Co7 -0.00160 -0.00047 -0.00200
Co8 0.00079 -0.00020 0.00044
Au1 0.00056 0.00087 0.00179
Au2 -0.00024 -0.00086 -0.00025
Au3 0.00043 0.00073 0.00005
Au4 -0.00147 -0.00062 0.00163
Au5 0.00059 -0.00087 0.00031
Au6 0.00097 -0.00240 -0.00151
Au7 -0.00270 -0.00324 0.00001
Au8 0.00079 0.00157 0.00010

Co3 moved by -0.00395 -0.00634 0.01301; energy -668469.839136
Re1 0.00054 -0.00024 -0.00024
Re2 -0.00060 0.00104 -0.00032
Re3 0.00035 0.00050 -0.00038
Re4 -0.00106 0.00040 -0.00143
Re5 0.00141 -0.00002 -0.00092
Re6 -0.00028 -0.00009 -0.00017
Re7 0.00008 0.00120 -0.00125
Re8 0.00451 -0.01430 0.01203
Re9 0.00013 0.00002 -0.00019
Re10 0.00018 -0.00043 0.00104
Re11 0.00162 0.00007 0.00066
Re12 0.00123 -0.00034 0.00041
Re13 0.00058 0.00029 -0.00137
Re14 0.00039 0.00056 -0.00014
Re15 0.00048 0.00009 0.00018
Re16 -0.01002 -0.01744 0.02295
Re17 -0.00129 -0.00229 0.00081
Re18 -0.00125 -0.00124 0.00002
Re19 -0.01013 -0.01692 0.00820
Re20 -0.01414 -0.00176 0.01092
Re21 -0.00128 0.00176 0.00006
Re22 -0.00453 -0.00973 0.02774
Re23 -0.00116 0.00082 0.00060
Re24 0.00074 -0.00009 -0.00030
Re25 0.00058 -0.00055 -0.00128
Re26 0.00055 0.00014 -0.00068
Re27 -0.00100 0.00025 -0.00029
Re28 -0.00018 0.00000 -0.00037
Re29 -0.00019 0.00153 -0.00164
Re30 0.00025 -0.00021 0.00085
Re31 0.00096 -0.00132 -0.00134
Re32 -0.00006 -0.00061 -0.00023
Re33 -0.00309 -0.00459 0.00757
Re34 -0.00002 0.00057 0.00080
Re35 -0.00099 0.00109 0.00111
Re36 -0.01062 0.00225 0.01257
Re37 0.00134 0.00014 0.00230
Re38 -0.00005 0.00010 -0.00040
Re39 -0.00026 -0.00054 -0.00055
Re40 -0.00057 0.00104 -0.00168
Re41 0.00118 0.00401 0.01141
Re42 0.00075 -0.00071 0.00033
Re43 -0.00766 -0.01239 -0.00030
Re44 -0.00051 -0.00099 -0.00023
Re45 -0.00133 -0.00484 0.00671
Re46 -0.00129 -0.00014 0.00073
Re47 0.00162 0.00055 0.01439
Re48 0.00576 -0.00869 0.01331
Co1 0.00006 -0.00019 0.00079
Co2 -0.00060 0.00255 0.00073
Co3 0.05176 0.08551 -0.15159
Co4 0.00039 -0.00155 -0.00162
Co5 -0.00075 -0.00024 0.00106
Co6 -0.00011 -0.00020 0.00043
Co7 0.00171 0.00192 0.00387
Co8 0.00031 0.00000 0.00125
Au1 0.00144 0.00014 0.00134
Au2 -0.00083 -0.00006 0.00008
Au3 -0.00219 -0.00063 -0.00098
Au4 -0.00252 -0.00358 0.00747
Au5 0.00013 -0.00057 0.00056
Au6 0.00102 0.00080 -0.00261
Au7 -0.00195 -0.00335 -0.00043
Au8 0.00046 0.00149 -0.00234

Co3 moved by 0.00395 0.00634 -0.01301; energy -668469.839206
Re1 -0.00073 0.00014 0.00055
Re2 -0.00065 0.00081 0.00033
Re3 0.00063 -0.00076 0.00091
Re4 -0.00083 0.00022 0.00003
Re5 -0.00261 0.00021 0.00204
Re6 0.00023 0.00018 -0.00028
Re7 0.00061 -0.00007 0.00131
Re8 -0.00425 0.01332 -0.01043
Re9 -0.00088 0.00044 0.00049
Re10 0.00013 -0.00046 -0.00050
Re11 -0.00282 0.00076 -0.00151
Re12 0.00081 -0.00102 0.00005
Re13 -0.00081 0.00014 0.00072
Re14 -0.00069 -0.00004 -0.00137
Re15 -0.00017 0.00002 0.00068
Re16 0.01071 0.01510 -0.02056
Re17 0.00176 0.00252 -0.00053
Re18 0.00010 0.00061 0.00012
Re19 0.01076 0.01511 -0.00857
Re20 0.01213 0.00265 -0.01080
Re21 -0.00033 -0.00032 0.00026
Re22 0.00658 0.00967 -0.03065
Re23 -0.00033 0.00006 -0.00078
Re24 0.00017 -0.00052 -0.00042
Re25 0.00064 -0.00054 0.00059
Re26 0.00123 -0.00038 0.00007
Re27 -0.00052 0.00076 0.00077
Re28 0.00093 0.00012 0.00055
Re29 0.00132 -0.00202 0.00139
Re30 0.00003 -0.00011 0.00007
Re31 -0.00009 -0.00048 0.00165
Re32 -0.00002 0.00117 0.00001
Re33 0.00438 0.00378 -0.00857
Re34 -0.00099 0.00040 -0.00042
Re35 0.00172 -0.00274 -0.00081
Re36 0.01119 -0.00076 -0.01319
Re37 0.00104 -0.00011 -0.00168
Re38 -0.00032 0.00039 0.00007
Re39 -0.00014 0.00097 0.00105
Re40 -0.00150 -0.00056 -0.00007
Re41 -0.00312 -0.00360 -0.00972
Re42 0.00013 -0.00030 -0.00068
Re43 0.00790 0.01314 0.00031
Re44 0.00129 -0.00019 0.00011
Re45 0.00245 0.00413 -0.00737
Re46 -0.00027 0.00154 0.00020
Re47 -0.00116 -0.00250 -0.01526
Re48 -0.00661 0.00904 -0.01250
Co1 -0.00028 0.00004 -0.00098
Co2 0.00070 -0.00189 -0.00093
Co3 -0.05111 -0.08453 0.15274
Co4 -0.00012 0.00221 0.00102
Co5 -0.00009 0.00018 -0.00089
Co6 0.00021 0.00001 -0.00089
Co7 -0.00188 -0.00300 -0.00356
Co8 0.00045 0.00049 -0.00060
Au1 -0.00274 0.00024 -0.00089
Au2 0.00046 0.00063 -0.00093
Au3 0.00179 0.00013 0.00083
Au4 0.00203 0.00370 -0.00745
Au5 0.00020 0.00015 0.00002
Au6 -0.00084 -0.00099 0.00235
Au7 0.00253 0.00370 0.00011
Au8 -0.00028 -0.00100 0.00239

Co4 moved by 0.01500 0.00000 0.00000; energy -668469.839356
Re1 0.00172 -0.00019 0.00019
Re2 -0.00152 0.00158 -0.00061
Re3 0.00025 -0.00128 -0.00185
Re4 0.00032 0.00036 -0.00034
Re5 -0.00038 -0.00030 0.00047
Re6 -0.00058 -0.00003 0.00014
Re7 0.01487 -0.00325 -0.01622
Re8 0.00055 -0.00274 0.00059
Re9 0.00005 0.00078 0.00012
Re10 0.00069 -0.00067 0.00016
Re11 0.00052 0.00012 -0.00082
Re12 0.00325 0.00110 0.00012
Re13 0.00088 -0.00032 -0.00019
Re14 0.00391 0.00541 0.00370
Re15 0.00490 0.00562 -0.00413
Re16 0.00114 -0.00015 0.00006
Re17 0.00040 -0.00016 -0.00025
Re18 -0.00062 0.00027 -0.00021
Re19 0.00002 -0.00046 -0.00110
Re20 -0.00023 0.00013 0.00000
Re21 -0.00083 0.00028 0.00030
Re22 0.00397 -0.01029 -0.00582
Re23 0.03077 0.00767 -0.01089
Re24 0.01128 0.01449 -0.00435
Re25 0.00184 -0.00148 -0.00040
Re26 0.00232 -0.00240 0.00187
Re27 -0.00086 0.00134 0.00137
Re28 0.00081 -0.00013 -0.00012
Re29 0.00088 -0.00034 -0.00042
Re30 -0.00099 -0.00006 0.00060
Re31 -0.00052 -0.00069 0.00072
Re32 0.00030 0.00088 -0.00019
Re33 0.00184 -0.00418 0.00030
Re34 0.02711 0.00750 0.01115
Re35 0.00330 -0.01007 0.00635
Re36 0.00059 -0.00184 -0.00017
Re37 0.00207 -0.00094 0.00033
Re38 0.00089 0.00056 -0.00125
Re39 0.00105 0.00063 0.00196
Re40 -0.00018 -0.00034 -0.00090
Re41 0.00080 -0.00004 0.00017
Re42 0.00133 -0.00182 -0.00069
Re43 0.01352 -0.00300 0.01603
Re44 0.00425 0.00182 0.00599
Re45 0.00443 0.00239 -0.00683
Re46 -0.00006 0.00038 0.00086
Re47 0.00092 -0.00080 0.00041
Re48 0.00948 0.01419 0.00356
Co1 0.00037 -0.00018 -0.00029
Co2 -0.00055 0.00132 -0.00172
Co3 -0.00067 -0.00089 -0.00017
Co4 -0.15678 -0.02253 0.00069
Co5 -0.00117 -0.00169 0.00119
Co6 0.00100 -0.00031 -0.00013
Co7 0.00041 -0.00053 0.00029
Co8 -0.00029 0.00176 0.00241
Au1 0.00013 0.00013 0.00051
Au2 -0.00106 -0.00051 -0.00042
Au3 0.00055 0.00011 -0.00020
Au4 -0.00023 -0.00126 -0.00141
Au5 0.00264 0.00015 -0.00136
Au6 0.00077 0.00012 -0.00025
Au7 0.00280 0.00052 0.00108
Au8 0.00163 0.00429 0.00003

Co4 moved by -0.01500 0.00000 0.00000; energy -668469.839351
Re1 -0.00199 0.00007 0.00011
Re2 0.00018 0.00023 0.00074
Re3 0.00083 0.00100 0.00236
Re4 -0.00218 0.00027 -0.00106
Re5 -0.00087 0.00051 0.00063
Re6 0.00048 0.00023 -0.00073
Re7 -0.01542 0.00508 0.01697
Re8 -0.00069 0.00237 0.00074
Re9 -0.00079 -0.00023 0.00019
Re10 -0.00035 -0.00026 0.00041
Re11 -0.00177 0.00078 -0.00012
Re12 -0.00123 -0.00246 0.00040
Re13 -0.00103 0.00077 -0.00050
Re14 -0.00422 -0.00508 -0.00521
Re15 -0.00450 -0.00540 0.00486
Re16 0.00057 -0.00085 0.00015
Re17 0.00014 0.00047 0.00037
Re18 -0.00041 -0.00085 0.00012
Re19 0.00087 -0.00098 0.00055
Re20 -0.00124 0.00059 -0.00013
Re21 -0.00072 0.00124 0.00005
Re22 -0.00171 0.00876 0.00563
Re23 -0.02968 -0.00680 0.00994
Re24 -0.01004 -0.01447 0.00360
Re25 -0.00069 0.00035 -0.00025
Re26 -0.00071 0.00224 -0.00255
Re27 -0.00065 -0.00029 -0.00080
Re28 -0.00008 0.00028 0.00027
Re29 0.00030 -0.00012 0.00016
Re30 0.00124 -0.00027 0.00021
Re31 0.00144 -0.00108 -0.00029
Re32 -0.00039 -0.00036 0.00001
Re33 -0.00073 0.00351 -0.00126
Re34 -0.03075 -0.00645 -0.01168
Re35 -0.00326 0.00887 -0.00615
Re36 -0.00054 0.00357 -0.00016
Re37 0.00030 0.00100 0.00045
Re38 -0.00126 -0.00008 0.00092
Re39 -0.00138 -0.00015 -0.00137
Re40 -0.00186 0.00084 -0.00081
Re41 -0.00277 0.00033 0.00108
Re42 -0.00044 0.00079 0.00022
Re43 -0.01241 0.00265 -0.01530
Re44 -0.00333 -0.00292 -0.00597
Re45 -0.00315 -0.00327 0.00633
Re46 -0.00140 0.00092 -0.00002
Re47 -0.00036 -0.00102 -0.00064
Re48 -0.01026 -0.01479 -0.00253
Co1 -0.00062 0.00001 0.00009
Co2 0.00064 -0.00069 0.00148
Co3 0.00048 0.00078 0.00040
Co4 0.15703 0.02306 -0.00055
Co5 0.00032 0.00161 -0.00100
Co6 -0.00090 0.00012 -0.00033
Co7 -0.00054 -0.00053 0.00010
Co8 0.00109 -0.00128 -0.00178
Au1 -0.00150 0.00026 -0.00011
Au2 0.00071 0.00109 -0.00044
Au3 -0.00102 -0.00064 0.00007
Au4 -0.00025 0.00136 0.00139
Au5 -0.00245 -0.00059 0.00199
Au6 -0.00061 -0.00026 0.00003
Au7 -0.00207 -0.00009 -0.00136
Au8 -0.00139 -0.00377 0.00009

Co4 moved by -0.00662 0.01346 0.00000; energy -668469.839391
Re1 -0.00145 0.00065 0.00038
Re2 -0.00153 0.00018 0.00157
Re3 0.00153 -0.00043 0.00113
Re4 -0.00168 0.00046 -0.00085
Re5 -0.00093 0.00112 0.00022
Re6 -0.00005 -0.00040 -0.00065
Re7 -0.01030 0.01368 0.01736
Re8 0.00085 0.00003 0.00053
Re9 -0.00351 -0.00015 0.00073
Re10 -0.00041 0.00026 0.00061
Re11 -0.00090 0.00049 -0.00050
Re12 -0.00131 -0.00146 -0.00010
Re13 -0.00098 0.00073 -0.00035
Re14 0.00291 0.00672 0.00445
Re15 0.00283 0.00574 -0.00322
Re16 0.00049 -0.00074 0.00040
Re17 0.00016 -0.00001 0.00004
Re18 -0.00016 -0.00009 0.00020
Re19 0.00026 -0.00158 0.00047
Re20 -0.00066 0.00038 -0.00013
Re21 -0.00103 0.00084 0.00009
Re22 -0.00410 0.02624 0.00880
Re23 -0.01131 -0.00089 0.00641
Re24 0.00874 0.01489 -0.00416
Re25 -0.00018 0.00109 -0.00025
Re26 0.00166 -0.00003 -0.00137
Re27 -0.00366 0.00075 -0.00150
Re28 0.00007 0.00021 0.00034
Re29 0.00036 0.00001 0.00000
Re30 0.00070 -0.00077 0.00004
Re31 0.00094 -0.00191 -0.00019
Re32 -0.00284 -0.00016 -0.00039
Re33 0.00042 0.00060 -0.00073
Re34 -0.01074 -0.00034 -0.00629
Re35 -0.00498 0.02672 -0.00998
Re36 -0.00015 0.00356 0.00002
Re37 0.00030 0.00104 0.00004
Re38 -0.00064 0.00146 -0.00147
Re39 -0.00038 0.00172 0.00128
Re40 -0.00196 0.00162 -0.00032
Re41 -0.00183 0.00030 0.00056
Re42 -0.00088 -0.00013 -0.00016
Re43 -0.00758 0.01116 -0.01516
Re44 0.00092 0.00386 0.00628
Re45 0.00043 0.00386 -0.00501
Re46 -0.00109 0.00093 0.00022
Re47 -0.00040 0.00008 -0.00011
Re48 0.00717 0.01476 0.00384
Co1 -0.00045 0.00047 0.00005
Co2 0.00181 0.00048 -0.00269
Co3 -0.00069 0.00189 -0.00117
Co4 0.04886 -0.14503 -0.00341
Co5 -0.00163 -0.00112 -0.00116
Co6 -0.00102 0.00023 -0.00044
Co7 -0.00022 0.00000 0.00009
Co8 0.00169 0.00028 0.00207
Au1 -0.00132 0.00070 0.00008
Au2 -0.00087 0.00268 0.00134
Au3 -0.00044 0.00054 0.00023
Au4 -0.00149 -0.00046 0.00172
Au5 -0.00050 -0.00126 0.00036
Au6 -0.00008 0.00085 -0.00020
Au7 -0.00026 -0.00099 -0.00014
Au8 0.00346 0.00371 0.00014

Co4 moved by 0.00662 -0.01346 0.00000; energy -668469.839390
Re1 0.00133 -0.00072 -0.00004
Re2 0.00028 0.00152 -0.00147
Re3 -0.00060 0.00018 -0.00058
Re4 -0.00022 0.00017 -0.00058
Re5 -0.00032 -0.00092 0.00091
Re6 -0.00004 0.00061 0.00006
Re7 0.00991 -0.01179 -0.01661
Re8 -0.00098 -0.00048 0.00083
Re9 0.00267 0.00065 -0.00043
Re10 0.00064 -0.00106 -0.00014
Re11 -0.00019 0.00035 -0.00035
Re12 0.00333 0.00010 0.00059
Re13 0.00069 -0.00029 -0.00031
Re14 -0.00328 -0.00636 -0.00591
Re15 -0.00245 -0.00554 0.00396
Re16 0.00126 -0.00024 -0.00019
Re17 0.00038 0.00036 0.00008
Re18 -0.00086 -0.00049 -0.00028
Re19 0.00065 0.00016 -0.00101
Re20 -0.00083 0.00034 -0.00002
Re21 -0.00050 0.00065 0.00025
Re22 0.00679 -0.02973 -0.00968
Re23 0.01046 0.00127 -0.00657
Re24 -0.00749 -0.01492 0.00339
Re25 0.00134 -0.00207 -0.00045
Re26 0.00014 -0.00019 0.00074
Re27 0.00201 0.00043 0.00203
Re28 0.00064 -0.00008 -0.00020
Re29 0.00080 -0.00050 -0.00026
Re30 -0.00046 0.00043 0.00077
Re31 -0.00004 0.00012 0.00062
Re32 0.00285 0.00074 0.00020
Re33 0.00067 -0.00119 -0.00023
Re34 0.00907 0.00175 0.00664
Re35 0.00455 -0.02613 0.00937
Re36 0.00024 -0.00184 -0.00031
Re37 0.00210 -0.00111 0.00073
Re38 0.00028 -0.00101 0.00115
Re39 0.00002 -0.00125 -0.00070
Re40 -0.00010 -0.00111 -0.00138
Re41 -0.00013 -0.00004 0.00070
Re42 0.00177 -0.00091 -0.00032
Re43 0.00858 -0.01159 0.01588
Re44 -0.00008 -0.00491 -0.00627
Re45 0.00094 -0.00476 0.00451
Re46 -0.00053 0.00039 0.00072
Re47 0.00102 -0.00205 -0.00023
Re48 -0.00800 -0.01540 -0.00277
Co1 0.00021 -0.00062 -0.00024
Co2 -0.00167 0.00013 0.00244
Co3 0.00054 -0.00205 0.00144
Co4 -0.04856 0.14592 0.00336
Co5 0.00078 0.00105 0.00135
Co6 0.00112 -0.00042 -0.00002
Co7 0.00008 -0.00107 0.00029
Co8 -0.00093 0.00022 -0.00144
Au1 -0.00005 -0.00031 0.00029
Au2 0.00049 -0.00203 -0.00215
Au3 -0.00003 -0.00107 -0.00037
Au4 0.00102 0.00061 -0.00176
Au5 0.00077 0.00082 0.00020
Au6 0.00023 -0.00098 -0.00003
Au7 0.00092 0.00143 -0.00019
Au8 -0.00323 -0.00320 -0.00003

Co4 moved by -0.00395 -0.00634 0.01301; energy -668469.839286
Re1 0.00020 -0.00005 0.00066
Re2 0.00100 0.00100 -0.00124
Re3 0.00056 -0.00057 -0.00042
Re4 -0.00164 0.00082 -0.00098
Re5 -0.00111 -0.00009 0.00048
Re6 -0.00022 0.00053 -0.00136
Re7 -0.01083 0.00248 0.01321
Re8 -0.00168 0.00176 0.00163
Re9 -0.00042 0.00036 0.00093
Re10 0.00098 -0.00102 0.00008
Re11 -0.00041 -0.00022 -0.00048
Re12 0.00098 -0.00125 -0.00069
Re13 0.00009 0.00044 0.00003
Re14 0.00184 0.00302 0.00897
Re15 -0.00841 -0.01242 0.01678
Re16 0.00170 -0.00065 -0.00014
Re17 0.00044 -0.00008 -0.00004
Re18 -0.00109 -0.00031 -0.00184
Re19 0.00062 -0.00034 0.00005
Re20 -0.00043 0.00168 0.00050
Re21 -0.00122 -0.00053 0.00064
Re22 -0.00059 -0.00537 0.00721
Re23 -0.01522 -0.00136 0.01186
Re24 -0.00958 -0.01603 0.00764
Re25 0.00002 -0.00109 -0.00015
Re26 -0.00062 0.00228 -0.00201
Re27 -0.00032 0.00004 -0.00062
Re28 0.00009 0.00069 -0.00033
Re29 -0.00025 -0.00032 -0.00030
Re30 0.00097 -0.00028 0.00002
Re31 0.00070 -0.00031 0.00031
Re32 0.00260 -0.00009 0.00117
Re33 0.00094 -0.00032 0.00034
Re34 -0.00392 -0.00315 0.00696
Re35 0.00349 -0.01161 0.01005
Re36 -0.00034 0.00167 -0.00136
Re37 0.00123 -0.00038 0.00066
Re38 -0.00132 -0.00225 0.00066
Re39 0.00045 0.00096 -0.00135
Re40 -0.00091 -0.00017 -0.00186
Re41 -0.00094 -0.00011 0.00128
Re42 0.00067 -0.00039 0.00216
Re43 0.00513 -0.00869 0.01112
Re44 0.00158 0.00128 0.01498
Re45 -0.00410 -0.00920 0.02564
Re46 -0.00129 0.00128 -0.00030
Re47 -0.00053 -0.00134 -0.00050
Re48 -0.00655 -0.01156 0.00174
Co1 -0.00018 -0.00021 0.00085
Co2 -0.00315 -0.00329 0.00809
Co3 0.00040 -0.00237 -0.00133
Co4 0.05126 0.07606 -0.14278
Co5 0.00199 0.00031 0.00116
Co6 0.00034 -0.00011 0.00073
Co7 -0.00007 -0.00082 0.00089
Co8 0.00214 0.00316 0.00462
Au1 -0.00076 -0.00022 0.00069
Au2 0.00073 0.00104 -0.00294
Au3 -0.00030 -0.00091 0.00008
Au4 -0.00110 0.00173 0.00102
Au5 -0.00206 -0.00065 -0.00051
Au6 -0.00028 -0.00049 0.00037
Au7 0.00089 0.00140 -0.00238
Au8 -0.00220 -0.00340 -0.00037

Co4 moved by 0.00395 0.00634 -0.01301; energy -668469.839244
Re1 -0.00037 -0.00007 -0.00043
Re2 -0.00238 0.00082 0.00138
Re3 0.00038 0.00036 0.00096
Re4 -0.00025 -0.00015 -0.00036
Re5 -0.00020 0.00028 0.00079
Re6 0.00011 -0.00032 0.00077
Re7 0.01104 -0.00111 -0.01277
Re8 0.00155 -0.00214 -0.00030
Re9 -0.00033 0.00013 -0.00064
Re10 -0.00066 0.00014 0.00045
Re11 -0.00074 0.00107 -0.00038
Re12 0.00116 -0.00011 0.00129
Re13 -0.00023 0.00006 -0.00085
Re14 -0.00216 -0.00263 -0.01063
Re15 0.00949 0.01390 -0.01794
Re16 0.00005 -0.00031 0.00036
Re17 0.00011 0.00039 0.00018
Re18 0.00007 -0.00028 0.00181
Re19 0.00027 -0.00106 -0.00058
Re20 -0.00103 -0.00091 -0.00071
Re21 -0.00039 0.00194 -0.00035
Re22 0.00242 0.00406 -0.00735
Re23 0.01431 0.00217 -0.01232
Re24 0.01073 0.01584 -0.00850
Re25 0.00115 0.00016 -0.00068
Re26 0.00241 -0.00253 0.00139
Re27 -0.00117 0.00104 0.00120
Re28 0.00063 -0.00053 0.00051
Re29 0.00142 -0.00017 0.00005
Re30 -0.00070 -0.00007 0.00082
Re31 0.00025 -0.00147 0.00012
Re32 -0.00261 0.00067 -0.00140
Re33 0.00008 -0.00023 -0.00133
Re34 0.00268 0.00439 -0.00666
Re35 -0.00312 0.01044 -0.01012
Re36 0.00040 0.00011 0.00107
Re37 0.00114 0.00033 0.00002
Re38 0.00103 0.00284 -0.00112
Re39 -0.00081 -0.00050 0.00198
Re40 -0.00109 0.00070 0.00025
Re41 -0.00104 0.00029 0.00016
Re42 0.00022 -0.00067 -0.00242
Re43 -0.00479 0.00866 -0.01075
Re44 -0.00073 -0.00237 -0.01446
Re45 0.00499 0.00736 -0.02377
Re46 -0.00027 0.00007 0.00119
Re47 0.00107 -0.00050 0.00024
Re48 0.00590 0.01122 -0.00047
Co1 -0.00008 0.00004 -0.00106
Co2 0.00329 0.00393 -0.00832
Co3 -0.00060 0.00224 0.00159
Co4 -0.05176 -0.07654 0.14122
Co5 -0.00286 -0.00039 -0.00101
Co6 -0.00024 -0.00009 -0.00119
Co7 -0.00007 -0.00024 -0.00052
Co8 -0.00136 -0.00266 -0.00393
Au1 -0.00061 0.00060 -0.00030
Au2 -0.00108 -0.00044 0.00210
Au3 -0.00020 0.00037 -0.00022
Au4 0.00063 -0.00164 -0.00109
Au5 0.00228 0.00019 0.00110
Au6 0.00044 0.00031 -0.00062
Au7 -0.00021 -0.00096 0.00208
Au8 0.00246 0.00397 0.00046

Co5 moved by 0.01500 0.00000 0.00000; energy -668469.839406
Re1 0.00902 0.01311 -0.00282
Re2 0.00013 0.00002 0.00040
Re3 0.00112 0.00014 0.00060
Re4 -0.00067 0.00005 -0.00123
Re5 -0.00070 -0.00019 0.00103
Re6 -0.00089 0.00025 -0.00107
Re7 -0.00003 0.00095 0.00000
Re8 0.00032 -0.00028 0.00066
Re9 -0.00010 0.00034 0.00024
Re10 0.00100 -0.00003 0.00113
Re11 0.00075 0.00118 -0.00111
Re12 0.00251 -0.00208 0.00057
Re13 0.00403 0.00116 0.00086
Re14 0.00199 -0.00835 0.00514
Re15 0.02700 0.00964 0.01084
Re16 0.00123 0.00027 0.00001
Re17 0.00105 -0.00277 -0.00037
Re18 0.01052 -0.00344 -0.01608
Re19 -0.00079 -0.00067 0.00016
Re20 0.00011 -0.00038 -0.00110
Re21 0.00070 0.00050 0.00048
Re22 -0.00031 0.00017 0.00067
Re23 0.00035 -0.00048 0.00196
Re24 0.00290 -0.00159 -0.00115
Re25 0.00970 0.01301 0.00177
Re26 0.02853 0.00843 -0.00866
Re27 0.00037 -0.00658 -0.00481
Re28 0.00324 0.00293 -0.00655
Re29 0.00384 0.00308 0.00670
Re30 0.01026 -0.00201 0.01449
Re31 0.00093 -0.00229 0.00000
Re32 0.00117 -0.00027 -0.00066
Re33 0.00165 -0.00088 -0.00038
Re34 0.00342 0.00643 -0.00694
Re35 0.00568 0.00506 0.00739
Re36 0.00154 -0.00007 -0.00068
Re37 0.00304 -0.00326 0.00081
Re38 0.00128 0.00010 0.00039
Re39 0.00013 -0.00035 -0.00017
Re40 0.00032 -0.00414 -0.00059
Re41 0.00024 0.00180 0.00050
Re42 -0.00025 -0.00041 0.00062
Re43 -0.00120 0.00019 0.00039
Re44 0.00074 -0.00073 -0.00010
Re45 0.00111 -0.00090 -0.00049
Re46 -0.00005 -0.00170 -0.00327
Re47 -0.00023 0.00008 -0.00144
Re48 0.00149 -0.00051 0.00116
Co1 0.00143 0.00389 -0.00017
Co2 0.00242 0.00077 -0.00198
Co3 0.00080 -0.00029 -0.00009
Co4 -0.00060 -0.00142 0.00145
Co5 -0.14487 -0.02676 0.00083
Co6 0.00001 -0.00113 -0.00050
Co7 -0.00012 0.00096 0.00048
Co8 -0.00094 -0.00093 0.00070
Au1 0.00200 0.00032 0.00172
Au2 -0.00060 0.00148 0.00166
Au3 0.00013 -0.00089 0.00000
Au4 0.00037 -0.00009 -0.00018
Au5 0.00012 0.00104 -0.00163
Au6 -0.00008 -0.00150 -0.00163
Au7 0.00109 0.00015 0.00000
Au8 0.00065 -0.00012 0.00006

Co5 moved by -0.01500 0.00000 0.00000; energy -668469.839486
Re1 -0.00958 -0.01394 0.00316
Re2 -0.00152 0.00169 -0.00029
Re3 -0.00026 -0.00029 0.00001
Re4 -0.00123 0.00048 -0.00023
Re5 -0.00049 0.00048 0.00004
Re6 0.00078 -0.00004 0.00045
Re7 0.00070 0.00024 0.00021
Re8 -0.00042 -0.00017 0.00069
Re9 -0.00064 0.00022 0.00004
Re10 -0.00065 -0.00086 -0.00058
Re11 -0.00188 -0.00033 0.00020
Re12 -0.00056 0.00072 -0.00009
Re13 -0.00426 -0.00071 -0.00156
Re14 -0.00170 0.00850 -0.00656
Re15 -0.02408 -0.00952 -0.00932
Re16 0.00051 -0.00124 0.00019
Re17 -0.00047 0.00299 0.00050
Re18 -0.01030 0.00218 0.01552
Re19 0.00166 -0.00075 -0.00073
Re20 -0.00151 0.00114 0.00095
Re21 -0.00228 0.00091 -0.00017
Re22 0.00187 -0.00129 -0.00083
Re23 -0.00175 0.00130 -0.00203
Re24 -0.00191 0.00098 0.00046
Re25 -0.00821 -0.01339 -0.00243
Re26 -0.02932 -0.00864 0.00866
Re27 -0.00248 0.00818 0.00540
Re28 -0.00255 -0.00269 0.00679
Re29 -0.00281 -0.00361 -0.00685
Re30 -0.01124 0.00243 -0.01438
Re31 0.00001 0.00049 0.00047
Re32 -0.00129 0.00084 0.00048
Re33 -0.00062 0.00030 -0.00060
Re34 -0.00452 -0.00548 0.00737
Re35 -0.00507 -0.00659 -0.00710
Re36 -0.00148 0.00175 0.00033
Re37 -0.00069 0.00320 -0.00009
Re38 -0.00151 0.00034 -0.00072
Re39 -0.00047 0.00085 0.00070
Re40 -0.00246 0.00475 -0.00109
Re41 -0.00223 -0.00150 0.00077
Re42 0.00118 -0.00064 -0.00106
Re43 0.00122 0.00017 -0.00027
Re44 0.00002 -0.00049 0.00000
Re45 0.00030 0.00013 -0.00015
Re46 -0.00166 0.00307 0.00429
Re47 0.00076 -0.00196 0.00119
Re48 -0.00190 0.00053 -0.00009
Co1 -0.00167 -0.00402 -0.00005
Co2 -0.00221 -0.00020 0.00174
Co3 -0.00101 0.00018 0.00035
Co4 0.00089 0.00200 -0.00202
Co5 0.14443 0.02632 -0.00110
Co6 0.00007 0.00093 0.00007
Co7 -0.00005 -0.00198 -0.00013
Co8 0.00174 0.00140 -0.00005
Au1 -0.00347 0.00008 -0.00137
Au2 0.00023 -0.00093 -0.00248
Au3 -0.00060 0.00035 -0.00014
Au4 -0.00089 0.00026 0.00015
Au5 0.00021 -0.00146 0.00221
Au6 0.00021 0.00139 0.00144
Au7 -0.00046 0.00027 -0.00033
Au8 -0.00042 0.00064 0.00002

Co5 moved by -0.00662 0.01346 0.00000; energy -668469.839540
Re1 0.00692 0.01253 -0.00302
Re2 -0.00065 0.00196 0.00034
Re3 -0.00028 0.00015 0.00022
Re4 -0.00113 -0.00016 -0.00154
Re5 -0.00073 0.00023 0.00104
Re6 0.00036 -0.00082 0.00031
Re7 0.00080 0.00086 0.00038
Re8 -0.00034 -0.00057 0.00084
Re9 -0.00101 0.00015 0.00033
Re10 0.00024 0.00110 0.00125
Re11 -0.00123 0.00113 -0.00099
Re12 -0.00007 0.00028 0.00073
Re13 -0.00349 -0.00006 -0.00135
Re14 -0.00063 0.02331 -0.00893
Re15 -0.00815 -0.00208 -0.00572
Re16 -0.00219 -0.00081 0.00081
Re17 0.00113 0.00063 -0.00005
Re18 -0.00711 0.00882 0.01646
Re19 0.00094 -0.00151 -0.00065
Re20 -0.00100 0.00158 -0.00071
Re21 -0.00177 0.00106 0.00069
Re22 -0.00079 -0.00023 -0.00217
Re23 0.00036 -0.00046 -0.00054
Re24 -0.00045 0.00099 -0.00071
Re25 0.00843 0.01319 0.00185
Re26 -0.00752 -0.00093 0.00561
Re27 -0.00535 0.02898 0.00763
Re28 0.00147 0.00441 -0.00545
Re29 0.00072 0.00301 0.00697
Re30 -0.00676 0.01051 -0.01389
Re31 -0.00092 -0.00073 -0.00016
Re32 -0.00094 0.00106 -0.00050
Re33 -0.00018 0.00065 -0.00013
Re34 0.00239 0.00690 -0.00602
Re35 0.00367 0.00507 0.00784
Re36 -0.00192 0.00188 -0.00110
Re37 -0.00137 0.00404 -0.00030
Re38 -0.00079 0.00053 -0.00015
Re39 -0.00016 0.00124 0.00013
Re40 -0.00094 0.00200 -0.00088
Re41 -0.00444 -0.00125 0.00067
Re42 0.00082 -0.00142 -0.00106
Re43 0.00064 -0.00020 -0.00016
Re44 0.00004 -0.00060 -0.00016
Re45 0.00038 -0.00018 -0.00029
Re46 0.00042 0.00075 0.00212
Re47 -0.00211 -0.00139 0.00310
Re48 -0.00235 0.00142 0.00158
Co1 0.00353 0.00346 0.00013
Co2 -0.00112 -0.00100 -0.00018
Co3 -0.00103 0.00052 0.00007
Co4 -0.00099 -0.00074 -0.00203
Co5 0.03979 -0.13514 -0.00382
Co6 -0.00135 0.00191 -0.00172
Co7 0.00088 0.00001 0.00004
Co8 -0.00002 0.00238 0.00219
Au1 -0.00170 -0.00088 -0.00001
Au2 0.00106 0.00089 0.00165
Au3 -0.00088 -0.00004 -0.00006
Au4 -0.00078 0.00071 0.00004
Au5 0.00150 0.00034 -0.00215
Au6 -0.00116 -0.00078 0.00161
Au7 -0.00032 0.00076 -0.00002
Au8 -0.00041 0.00057 -0.00004

Co5 moved by 0.00662 -0.01346 0.00000; energy -668469.839442
Re1 -0.00751 -0.01320 0.00337
Re2 -0.00080 -0.00008 -0.00013
Re3 0.00129 -0.00035 0.00030
Re4 -0.00079 0.00072 0.00008
Re5 -0.00043 0.00006 0.00003
Re6 -0.00047 0.00103 -0.00093
Re7 -0.00015 0.00033 -0.00018
Re8 0.00023 0.00009 0.00050
Re9 0.00023 0.00038 -0.00004
Re10 0.00010 -0.00200 -0.00073
Re11 0.00008 -0.00030 0.00011
Re12 0.00215 -0.00160 -0.00025
Re13 0.00328 0.00059 0.00065
Re14 0.00137 -0.02505 0.00820
Re15 0.00896 0.00178 0.00647
Re16 0.00400 -0.00013 -0.00062
Re17 -0.00056 -0.00034 0.00017
Re18 0.00716 -0.01012 -0.01702
Re19 -0.00007 0.00010 0.00007
Re20 -0.00040 -0.00078 0.00053
Re21 0.00023 0.00036 -0.00036
Re22 0.00243 -0.00097 0.00205
Re23 -0.00187 0.00132 0.00042
Re24 0.00133 -0.00164 0.00000
Re25 -0.00678 -0.01357 -0.00252
Re26 0.00857 0.00104 -0.00620
Re27 0.00270 -0.02559 -0.00653
Re28 -0.00076 -0.00415 0.00567
Re29 0.00033 -0.00352 -0.00710
Re30 0.00592 -0.00998 0.01403
Re31 0.00187 -0.00105 0.00063
Re32 0.00082 -0.00047 0.00030
Re33 0.00125 -0.00125 -0.00085
Re34 -0.00352 -0.00590 0.00641
Re35 -0.00298 -0.00664 -0.00758
Re36 0.00196 -0.00009 0.00075
Re37 0.00375 -0.00403 0.00104
Re38 0.00040 -0.00007 -0.00024
Re39 -0.00010 -0.00090 0.00047
Re40 -0.00114 -0.00151 -0.00082
Re41 0.00233 0.00152 0.00060
Re42 0.00009 0.00036 0.00062
Re43 -0.00061 0.00056 0.00028
Re44 0.00076 -0.00059 0.00005
Re45 0.00103 -0.00057 -0.00034
Re46 -0.00198 0.00059 -0.00122
Re47 0.00254 -0.00039 -0.00326
Re48 0.00192 -0.00152 -0.00048
Co1 -0.00381 -0.00364 -0.00037
Co2 0.00128 0.00160 -0.00004
Co3 0.00082 -0.00063 0.00018
Co4 0.00131 0.00137 0.00145
Co5 -0.04010 0.13459 0.00374
Co6 0.00138 -0.00206 0.00127
Co7 -0.00107 -0.00106 0.00033
Co8 0.00087 -0.00196 -0.00153
Au1 0.00032 0.00127 0.00041
Au2 -0.00142 -0.00038 -0.00251
Au3 0.00041 -0.00049 -0.00007
Au4 0.00024 -0.00059 -0.00006
Au5 -0.00120 -0.00075 0.00275
Au6 0.00128 0.00063 -0.00180
Au7 0.00095 -0.00034 -0.00028
Au8 0.00063 -0.00006 0.00011

Co5 moved by -0.00395 -0.00634 0.01301; energy -668469.839026
Re1 -0.00841 -0.01331 0.00610
Re2 -0.00196 0.00077 -0.00018
Re3 0.00032 0.00053 -0.00019
Re4 -0.00072 0.00067 0.00002
Re5 -0.00091 0.00003 -0.00002
Re6 0.00051 0.00045 -0.00018
Re7 0.00000 0.00063 0.00019
Re8 -0.00025 -0.00045 -0.00014
Re9 0.00014 0.00045 -0.00044
Re10 0.00042 -0.00042 -0.00089
Re11 -0.00127 -0.00160 0.00041
Re12 0.00061 -0.00093 0.00056
Re13 -0.00017 -0.00015 -0.00215
Re14 0.00222 -0.01199 0.00851
Re15 -0.00017 -0.00380 0.00726
Re16 0.00116 -0.00023 0.00047
Re17 -0.00149 0.00184 0.00058
Re18 -0.01097 0.00242 0.01543
Re19 0.00089 -0.00038 -0.00087
Re20 -0.00139 0.00132 0.00085
Re21 -0.00210 0.00052 0.00060
Re22 0.00139 -0.00052 -0.00097
Re23 -0.00255 0.00185 -0.00222
Re24 0.00013 0.00092 0.00080
Re25 -0.00594 -0.01156 0.00067
Re26 -0.01748 -0.00195 0.01151
Re27 -0.00374 -0.00268 0.00854
Re28 -0.00605 -0.00960 0.03081
Re29 0.00208 0.00435 0.02085
Re30 0.00816 -0.01079 0.01476
Re31 0.00083 -0.00020 0.00305
Re32 0.00030 0.00026 0.00067
Re33 0.00063 -0.00087 -0.00123
Re34 -0.01241 -0.02001 0.02892
Re35 0.00579 0.00708 0.01528
Re36 0.00027 0.00111 0.00099
Re37 0.00150 -0.00024 -0.00127
Re38 -0.00089 -0.00121 -0.00056
Re39 0.00053 0.00067 0.00074
Re40 -0.00081 0.00021 -0.00060
Re41 0.00110 0.00003 0.00130
Re42 0.00069 -0.00010 0.00008
Re43 -0.00006 0.00061 -0.00038
Re44 0.00010 -0.00080 -0.00035
Re45 0.00077 0.00009 -0.00072
Re46 -0.00058 0.00087 -0.00015
Re47 0.00259 -0.00158 -0.00218
Re48 -0.00083 -0.00167 0.00060
Co1 -0.00252 -0.00390 -0.00086
Co2 -0.00174 -0.00020 -0.00067
Co3 -0.00014 -0.00043 0.00112
Co4 0.00198 0.00087 0.00073
Co5 0.05011 0.07341 -0.17565
Co6 0.00050 -0.00193 -0.00071
Co7 -0.00038 -0.00138 0.00144
Co8 0.00161 0.00146 -0.00229
Au1 -0.00007 0.00136 -0.00188
Au2 0.00107 0.00172 0.00329
Au3 0.00010 -0.00019 -0.00003
Au4 -0.00020 -0.00020 0.00069
Au5 -0.00214 -0.00332 0.00823
Au6 -0.00057 0.00174 0.00104
Au7 0.00029 0.00010 0.00041
Au8 0.00009 0.00029 0.00027

Co5 moved by 0.00395 0.00634 -0.01301; energy -668469.839085
Re1 0.00798 0.01257 -0.00570
Re2 0.00063 0.00105 0.00031
Re3 0.00060 -0.00078 0.00079
Re4 -0.00111 0.00001 -0.00139
Re5 -0.00030 0.00023 0.00108
Re6 -0.00058 -0.00027 -0.00044
Re7 0.00063 0.00055 0.00002
Re8 0.00013 -0.00002 0.00146
Re9 -0.00093 0.00008 0.00071
Re10 -0.00012 -0.00054 0.00143
Re11 0.00004 0.00233 -0.00112
Re12 0.00135 -0.00045 0.00007
Re13 -0.00017 0.00063 0.00139
Re14 -0.00217 0.01191 -0.00967
Re15 0.00065 0.00370 -0.00650
Re16 0.00054 -0.00070 -0.00025
Re17 0.00201 -0.00161 -0.00042
Re18 0.01054 -0.00332 -0.01580
Re19 0.00003 -0.00107 0.00028
Re20 0.00005 -0.00050 -0.00124
Re21 0.00053 0.00090 -0.00037
Re22 0.00014 -0.00060 0.00079
Re23 0.00101 -0.00102 0.00207
Re24 0.00078 -0.00151 -0.00144
Re25 0.00743 0.01093 -0.00141
Re26 0.01852 0.00201 -0.01202
Re27 0.00187 0.00382 -0.00816
Re28 0.00754 0.01080 -0.03339
Re29 -0.00092 -0.00504 -0.02159
Re30 -0.00850 0.01097 -0.01410
Re31 0.00014 -0.00152 -0.00284
Re32 -0.00038 0.00039 -0.00105
Re33 0.00039 0.00027 0.00016
Re34 0.01065 0.01939 -0.02608
Re35 -0.00498 -0.00854 -0.01458
Re36 -0.00020 0.00065 -0.00124
Re37 0.00088 0.00018 0.00198
Re38 0.00058 0.00173 0.00021
Re39 -0.00091 -0.00025 -0.00015
Re40 -0.00123 0.00025 -0.00109
Re41 -0.00318 0.00022 0.00001
Re42 0.00018 -0.00093 -0.00053
Re43 0.00006 -0.00023 0.00046
Re44 0.00069 -0.00040 0.00024
Re45 0.00064 -0.00090 0.00006
Re46 -0.00096 0.00045 0.00105
Re47 -0.00204 -0.00031 0.00192
Re48 0.00036 0.00148 0.00064
Co1 0.00226 0.00372 0.00065
Co2 0.00191 0.00084 0.00045
Co3 -0.00005 0.00032 -0.00085
Co4 -0.00171 -0.00025 -0.00130
Co5 -0.05022 -0.07225 0.17685
Co6 -0.00041 0.00180 0.00025
Co7 0.00025 0.00032 -0.00107
Co8 -0.00082 -0.00103 0.00293
Au1 -0.00136 -0.00098 0.00227
Au2 -0.00145 -0.00121 -0.00420
Au3 -0.00058 -0.00033 -0.00010
Au4 -0.00032 0.00037 -0.00069
Au5 0.00245 0.00292 -0.00765
Au6 0.00069 -0.00182 -0.00120
Au7 0.00033 0.00032 -0.00072
Au8 0.00016 0.00023 -0.00019

Co6 moved by 0.01500 0.00000 0.00000; energy -668469.839503
Re1 -0.00075 -0.00026 -0.00020
Re2 0.00230 0.00246 0.00747
Re3 0.00023 -0.00033 0.00012
Re4 -0.00010 -0.00036 -0.00073
Re5 0.02100 0.01013 -0.00752
Re6 0.01056 0.01479 -0.00401
Re7 0.00155 -0.00029 0.00102
Re8 0.00101 0.00021 -0.00011
Re9 0.00393 0.00687 -0.00616
Re10 0.00138 -0.00104 0.00061
Re11 -0.00048 -0.00017 -0.00076
Re12 0.00103 -0.00032 0.00038
Re13 -0.00088 -0.00019 -0.00002
Re14 0.00024 -0.00316 -0.00107
Re15 0.00110 -0.00390 0.00120
Re16 0.00110 -0.00056 -0.00004
Re17 0.00207 -0.00734 0.00571
Re18 0.00066 -0.00421 0.00019
Re19 0.00205 -0.00135 -0.00001
Re20 -0.00160 0.00113 -0.00096
Re21 -0.00145 0.00127 0.00152
Re22 0.00143 -0.00037 0.00054
Re23 -0.00074 0.00006 0.00019
Re24 -0.00027 -0.00020 -0.00046
Re25 0.01094 -0.00147 0.01423
Re26 0.00116 0.00029 -0.00028
Re27 0.00269 0.00339 -0.00624
Re28 0.00178 -0.00671 -0.00534
Re29 0.00111 -0.00025 0.00042
Re30 0.00996 0.01335 0.00250
Re31 0.00213 -0.00097 -0.00041
Re32 0.00384 0.00622 0.00822
Re33 0.00098 0.00000 0.00020
Re34 -0.00041 0.00031 -0.00023
Re35 0.00145 -0.00086 -0.00028
Re36 0.00043 -0.00019 -0.00032
Re37 0.01195 -0.00079 -0.01347
Re38 0.00065 0.00168 0.00053
Re39 0.00097 0.00143 0.00002
Re40 0.02097 0.01037 0.00582
Re41 0.00012 -0.00045 0.00082
Re42 0.00571 -0.00023 -0.00036
Re43 0.00114 -0.00100 -0.00117
Re44 0.00118 -0.00271 0.00308
Re45 0.00131 -0.00233 -0.00257
Re46 -0.00053 0.00005 0.00063
Re47 0.00130 -0.00149 -0.00018
Re48 -0.00051 -0.00010 0.00041
Co1 0.00195 0.00040 0.00118
Co2 0.00031 0.00132 -0.00036
Co3 0.00052 -0.00013 0.00010
Co4 0.00109 -0.00042 -0.00003
Co5 -0.00043 -0.00159 -0.00017
Co6 -0.13238 -0.03348 -0.00254
Co7 0.00166 -0.00038 -0.00120
Co8 0.00048 0.00110 0.00015
Au1 0.00105 0.00448 0.00035
Au2 0.00024 -0.00018 -0.00030
Au3 -0.00006 0.00126 0.00209
Au4 -0.00098 -0.00102 -0.00015
Au5 -0.00011 -0.00168 -0.00127
Au6 0.00024 0.00121 -0.00226
Au7 -0.00002 -0.00124 0.00146
Au8 0.00078 -0.00008 -0.00004

Co6 moved by -0.01500 0.00000 0.00000; energy -668469.839570
Re1 0.00063 0.00012 0.00052
Re2 -0.00364 -0.00061 -0.00745
Re3 0.00076 0.00016 0.00047
Re4 -0.00160 0.00094 -0.00073
Re5 -0.01982 -0.00995 0.00815
Re6 -0.01029 -0.01397 0.00336
Re7 -0.00083 0.00149 -0.00089
Re8 -0.00113 -0.00065 0.00147
Re9 -0.00472 -0.00631 0.00651
Re10 -0.00099 0.00011 -0.00008
Re11 -0.00064 0.00101 -0.00012
Re12 0.00102 -0.00103 0.00005
Re13 0.00062 0.00066 -0.00066
Re14 -0.00058 0.00368 -0.00025
Re15 -0.00072 0.00390 -0.00029
Re16 0.00063 -0.00040 0.00031
Re17 -0.00219 0.00804 -0.00556
Re18 -0.00171 0.00362 -0.00018
Re19 -0.00121 -0.00011 -0.00054
Re20 0.00018 -0.00035 0.00074
Re21 -0.00013 0.00017 -0.00124
Re22 0.00015 -0.00075 -0.00074
Re23 -0.00074 0.00083 -0.00036
Re24 0.00116 -0.00038 -0.00022
Re25 -0.00865 -0.00019 -0.01441
Re26 0.00055 -0.00059 -0.00030
Re27 -0.00429 -0.00231 0.00675
Re28 -0.00048 0.00660 0.00559
Re29 0.00009 -0.00024 -0.00059
Re30 -0.01011 -0.01430 -0.00172
Re31 -0.00114 -0.00077 0.00080
Re32 -0.00389 -0.00565 -0.00838
Re33 0.00008 -0.00058 -0.00116
Re34 -0.00066 0.00063 0.00062
Re35 -0.00072 -0.00076 0.00054
Re36 -0.00036 0.00190 -0.00012
Re37 -0.01076 0.00135 0.01483
Re38 -0.00093 -0.00122 -0.00084
Re39 -0.00136 -0.00093 0.00058
Re40 -0.02560 -0.00989 -0.00805
Re41 -0.00225 0.00076 0.00040
Re42 -0.00484 -0.00080 -0.00003
Re43 -0.00120 0.00136 0.00130
Re44 -0.00052 0.00157 -0.00329
Re45 0.00019 0.00150 0.00185
Re46 -0.00109 0.00131 0.00028
Re47 -0.00084 -0.00035 -0.00009
Re48 0.00003 0.00006 0.00067
Co1 -0.00213 -0.00061 -0.00140
Co2 -0.00019 -0.00068 0.00014
Co3 -0.00072 0.00002 0.00016
Co4 -0.00081 0.00104 -0.00056
Co5 -0.00036 0.00148 0.00030
Co6 0.13290 0.03310 0.00233
Co7 -0.00189 -0.00061 0.00155
Co8 0.00028 -0.00062 0.00051
Au1 -0.00241 -0.00406 0.00007
Au2 -0.00060 0.00073 -0.00056
Au3 -0.00041 -0.00178 -0.00224
Au4 0.00045 0.00119 0.00013
Au5 0.00044 0.00120 0.00180
Au6 -0.00009 -0.00135 0.00200
Au7 0.00063 0.00170 -0.00182
Au8 -0.00054 0.00058 0.00012

Co6 moved by -0.00662 0.01346 0.00000; energy -668469.839533
Re1 0.00007 -0.00060 0.00047
Re2 0.00078 0.00530 0.00788
Re3 0.00050 0.00038 0.00039
Re4 -0.00136 0.00078 -0.00151
Re5 -0.00629 -0.00231 0.00591
Re6 0.00895 0.01652 -0.00349
Re7 -0.00059 0.00177 0.00088
Re8 0.00015 0.00034 0.00024
Re9 0.00291 0.00679 -0.00732
Re10 -0.00098 0.00055 0.00053
Re11 -0.00073 0.00051 -0.00010
Re12 0.00122 -0.00091 0.00016
Re13 -0.00004 -0.00015 -0.00076
Re14 0.00093 0.00168 -0.00049
Re15 0.00092 0.00147 -0.00011
Re16 -0.00001 -0.00040 0.00039
Re17 -0.00267 0.02914 -0.00901
Re18 -0.00116 0.00480 0.00013
Re19 -0.00109 -0.00041 0.00064
Re20 -0.00235 0.00012 0.00231
Re21 -0.00324 0.00083 -0.00360
Re22 -0.00014 0.00011 -0.00017
Re23 -0.00112 0.00074 -0.00010
Re24 0.00089 -0.00115 -0.00031
Re25 -0.00376 0.00597 -0.01360
Re26 0.00078 -0.00032 -0.00030
Re27 0.00025 0.00419 -0.00694
Re28 -0.00127 0.02447 0.00961
Re29 -0.00043 0.00016 0.00008
Re30 0.00890 0.01592 0.00330
Re31 -0.00122 -0.00029 -0.00048
Re32 0.00414 0.00782 0.00732
Re33 0.00094 0.00102 0.00056
Re34 -0.00112 0.00031 0.00037
Re35 -0.00059 -0.00004 -0.00058
Re36 -0.00118 0.00061 -0.00076
Re37 -0.00556 0.00835 0.01496
Re38 -0.00402 -0.00084 -0.00088
Re39 -0.00476 -0.00050 0.00106
Re40 -0.00826 -0.00181 -0.00535
Re41 -0.00165 0.00073 0.00102
Re42 -0.00423 -0.00062 -0.00042
Re43 -0.00166 0.00126 -0.00033
Re44 0.00094 -0.00099 -0.00131
Re45 0.00158 -0.00059 0.00044
Re46 -0.00101 0.00096 0.00024
Re47 -0.00042 -0.00005 -0.00098
Re48 -0.00011 -0.00072 0.00070
Co1 -0.00059 -0.00131 0.00051
Co2 0.00108 0.00062 -0.00001
Co3 -0.00039 0.00041 0.00024
Co4 -0.00048 0.00087 -0.00038
Co5 -0.00128 0.00215 -0.00128
Co6 0.02881 -0.13945 -0.00086
Co7 -0.00052 -0.00095 -0.00039
Co8 0.00143 0.00070 0.00072
Au1 0.00188 0.00322 0.00015
Au2 -0.00075 0.00048 -0.00059
Au3 0.00083 0.00011 0.00160
Au4 -0.00111 0.00250 0.00152
Au5 -0.00096 -0.00119 0.00172
Au6 0.00131 0.00073 -0.00209
Au7 -0.00075 -0.00071 -0.00159
Au8 -0.00035 0.00093 0.00001

Co6 moved by 0.00662 -0.01346 0.00000; energy -668469.839466
Re1 -0.00020 0.00045 -0.00016
Re2 -0.00216 -0.00341 -0.00787
Re3 0.00051 -0.00054 0.00020
Re4 -0.00049 -0.00020 0.00017
Re5 0.00559 0.00213 -0.00474
Re6 -0.00864 -0.01573 0.00283
Re7 0.00124 -0.00065 -0.00075
Re8 -0.00028 -0.00080 0.00114
Re9 -0.00365 -0.00626 0.00760
Re10 0.00134 -0.00147 0.00000
Re11 -0.00039 0.00038 -0.00077
Re12 0.00083 -0.00046 0.00026
Re13 -0.00022 0.00063 0.00008
Re14 -0.00126 -0.00125 -0.00081
Re15 -0.00056 -0.00137 0.00103
Re16 0.00164 -0.00044 -0.00020
Re17 0.00204 -0.02657 0.00855
Re18 0.00011 -0.00538 -0.00014
Re19 0.00192 -0.00093 -0.00122
Re20 0.00103 0.00056 -0.00260
Re21 0.00158 0.00073 0.00380
Re22 0.00168 -0.00122 -0.00005
Re23 -0.00040 0.00013 -0.00008
Re24 0.00000 0.00056 -0.00037
Re25 0.00606 -0.00786 0.01342
Re26 0.00092 0.00002 -0.00028
Re27 -0.00182 -0.00314 0.00742
Re28 0.00321 -0.02660 -0.00996
Re29 0.00169 -0.00077 -0.00035
Re30 -0.00912 -0.01682 -0.00253
Re31 0.00221 -0.00157 0.00088
Re32 -0.00431 -0.00721 -0.00751
Re33 0.00012 -0.00159 -0.00153
Re34 0.00009 0.00064 0.00001
Re35 0.00134 -0.00159 0.00083
Re36 0.00126 0.00111 0.00033
Re37 0.00677 -0.00762 -0.01358
Re38 0.00382 0.00132 0.00055
Re39 0.00428 0.00099 -0.00048
Re40 0.00557 0.00268 0.00367
Re41 -0.00034 -0.00042 0.00032
Re42 0.00512 -0.00041 0.00003
Re43 0.00170 -0.00087 0.00046
Re44 -0.00016 -0.00019 0.00117
Re45 -0.00020 -0.00020 -0.00109
Re46 -0.00061 0.00036 0.00068
Re47 0.00090 -0.00179 0.00069
Re48 -0.00038 0.00069 0.00038
Co1 0.00037 0.00112 -0.00073
Co2 -0.00097 0.00000 -0.00020
Co3 0.00019 -0.00051 0.00003
Co4 0.00075 -0.00024 -0.00023
Co5 0.00054 -0.00227 0.00144
Co6 -0.02838 0.13917 0.00087
Co7 0.00035 -0.00005 0.00074
Co8 -0.00066 -0.00020 -0.00006
Au1 -0.00326 -0.00285 0.00025
Au2 0.00039 0.00007 -0.00026
Au3 -0.00132 -0.00063 -0.00177
Au4 0.00054 -0.00228 -0.00149
Au5 0.00132 0.00075 -0.00120
Au6 -0.00115 -0.00087 0.00184
Au7 0.00133 0.00114 0.00124
Au8 0.00058 -0.00043 0.00009

Co6 moved by -0.00395 -0.00634 0.01301; energy -668469.839071
Re1 0.00006 0.00040 -0.00004
Re2 0.00378 0.00631 0.02076
Re3 0.00034 -0.00036 0.00029
Re4 -0.00028 0.00157 -0.00003
Re5 -0.01259 -0.00408 0.01025
Re6 -0.00867 -0.01432 0.00568
Re7 -0.00002 0.00017 -0.00022
Re8 -0.00148 -0.00114 0.00125
Re9 -0.01181 -0.02004 0.02744
Re10 0.00033 -0.00144 0.00038
Re11 -0.00045 0.00028 -0.00075
Re12 0.00080 -0.00063 -0.00032
Re13 0.00047 0.00070 -0.00055
Re14 -0.00117 0.00272 -0.00003
Re15 0.00000 -0.00020 0.00100
Re16 0.00135 0.00060 -0.00027
Re17 0.00322 -0.01459 0.01140
Re18 -0.00109 -0.00019 -0.00199
Re19 0.00016 -0.00075 -0.00040
Re20 0.00173 -0.00029 -0.00212
Re21 -0.00044 0.00089 -0.00050
Re22 0.00046 -0.00063 -0.00129
Re23 -0.00102 0.00010 -0.00072
Re24 0.00061 0.00001 -0.00070
Re25 0.00792 -0.00909 0.01504
Re26 0.00088 -0.00015 -0.00058
Re27 -0.00884 -0.01145 0.03430
Re28 -0.00200 -0.00151 0.00742
Re29 -0.00014 -0.00190 -0.00061
Re30 -0.00826 -0.01352 0.00121
Re31 0.00076 -0.00094 0.00141
Re32 0.00512 0.00868 0.01469
Re33 0.00053 -0.00017 -0.00177
Re34 0.00009 0.00064 0.00015
Re35 0.00139 -0.00123 0.00053
Re36 0.00072 0.00116 0.00234
Re37 -0.01108 0.00208 0.01540
Re38 0.00285 -0.00013 0.00022
Re39 -0.00049 0.00002 0.00039
Re40 -0.00345 -0.00309 0.00665
Re41 -0.00171 -0.00047 0.00047
Re42 0.00025 -0.00061 -0.00194
Re43 0.00029 0.00023 0.00118
Re44 -0.00077 0.00119 -0.00225
Re45 0.00058 -0.00003 -0.00098
Re46 -0.00090 0.00142 0.00019
Re47 -0.00040 -0.00084 0.00051
Re48 -0.00020 0.00052 0.00010
Co1 0.00054 0.00143 -0.00255
Co2 -0.00053 -0.00029 0.00097
Co3 -0.00032 -0.00019 0.00076
Co4 0.00007 0.00023 0.00052
Co5 -0.00022 -0.00195 -0.00049
Co6 0.04660 0.07875 -0.17492
Co7 -0.00185 -0.00146 -0.00019
Co8 0.00012 -0.00051 0.00148
Au1 -0.00282 -0.00342 0.00029
Au2 0.00012 0.00022 -0.00041
Au3 0.00043 0.00149 0.00362
Au4 0.00059 0.00108 -0.00204
Au5 -0.00055 0.00171 0.00139
Au6 -0.00199 -0.00353 0.00746
Au7 0.00222 0.00048 0.00078
Au8 0.00014 0.00009 0.00076

Co6 moved by 0.00395 0.00634 -0.01301; energy -668469.839034
Re1 -0.00024 -0.00051 0.00036
Re2 -0.00504 -0.00442 -0.02009
Re3 0.00060 0.00009 0.00024
Re4 -0.00151 -0.00090 -0.00138
Re5 0.01197 0.00411 -0.00922
Re6 0.00891 0.01495 -0.00650
Re7 0.00078 0.00108 0.00019
Re8 0.00145 0.00083 -0.00010
Re9 0.01201 0.02212 -0.02952
Re10 0.00004 0.00054 0.00024
Re11 -0.00067 0.00058 -0.00011
Re12 0.00126 -0.00073 0.00076
Re13 -0.00069 -0.00024 -0.00010
Re14 0.00086 -0.00222 -0.00132
Re15 0.00031 0.00033 -0.00013
Re16 0.00041 -0.00148 0.00047
Re17 -0.00318 0.01540 -0.01142
Re18 0.00000 -0.00031 0.00203
Re19 0.00070 -0.00058 -0.00035
Re20 -0.00318 0.00110 0.00194
Re21 -0.00110 0.00055 0.00081
Re22 0.00113 -0.00046 0.00119
Re23 -0.00049 0.00079 0.00056
Re24 0.00033 -0.00061 0.00002
Re25 -0.00616 0.00762 -0.01554
Re26 0.00085 -0.00013 0.00003
Re27 0.00661 0.01140 -0.03095
Re28 0.00308 0.00167 -0.00699
Re29 0.00130 0.00133 0.00036
Re30 0.00821 0.01273 -0.00027
Re31 0.00017 -0.00087 -0.00108
Re32 -0.00526 -0.00816 -0.01541
Re33 0.00054 -0.00036 0.00081
Re34 -0.00111 0.00033 0.00027
Re35 -0.00068 -0.00045 -0.00005
Re36 -0.00068 0.00051 -0.00249
Re37 0.01279 -0.00184 -0.01445
Re38 -0.00312 0.00065 -0.00057
Re39 0.00016 0.00042 0.00019
Re40 0.00128 0.00387 -0.00810
Re41 -0.00035 0.00071 0.00080
Re42 0.00069 -0.00043 0.00154
Re43 -0.00033 0.00011 -0.00117
Re44 0.00159 -0.00239 0.00215
Re45 0.00079 -0.00074 0.00034
Re46 -0.00070 -0.00006 0.00074
Re47 0.00082 -0.00106 -0.00061
Re48 -0.00032 -0.00052 0.00100
Co1 -0.00073 -0.00158 0.00235
Co2 0.00064 0.00092 -0.00121
Co3 0.00011 0.00009 -0.00049
Co4 0.00020 0.00039 -0.00112
Co5 -0.00061 0.00182 0.00065
Co6 -0.04722 -0.08020 0.17346
Co7 0.00165 0.00040 0.00056
Co8 0.00066 0.00098 -0.00083
Au1 0.00147 0.00384 0.00014
Au2 -0.00050 0.00031 -0.00047
Au3 -0.00089 -0.00196 -0.00371
Au4 -0.00110 -0.00089 0.00205
Au5 0.00089 -0.00219 -0.00091
Au6 0.00214 0.00337 -0.00771
Au7 -0.00165 -0.00005 -0.00117
Au8 0.00009 0.00042 -0.00068

Co7 moved by 0.01500 0.00000 0.00000; energy -668469.839512
Re1 0.00156 -0.00418 -0.00004
Re2 0.00081 0.00052 0.00032
Re3 0.00068 -0.00030 -0.00013
Re4 -0.00024 -0.00365 0.00032
Re5 0.00051 0.00151 0.00086
Re6 -0.00088 -0.00047 0.00013
Re7 -0.00038 0.00047 0.00033
Re8 0.00026 -0.00064 0.00086
Re9 0.00001 -0.00043 0.00031
Re10 0.00071 -0.00221 -0.00267
Re11 -0.00143 0.00116 -0.00138
Re12 0.00286 -0.00082 0.00074
Re13 0.01050 0.01429 -0.00382
Re14 0.00063 0.00023 -0.00063
Re15 0.00104 -0.00074 0.00012
Re16 0.00025 -0.00067 -0.00013
Re17 0.00029 0.00067 0.00041
Re18 -0.00089 -0.00055 -0.00019
Re19 0.00043 -0.00003 -0.00060
Re20 -0.00022 -0.00028 -0.00060
Re21 -0.00025 0.00065 -0.00031
Re22 0.00178 -0.00014 0.00066
Re23 -0.00022 0.00106 -0.00089
Re24 0.00172 -0.00126 0.00048
Re25 0.00583 -0.00050 -0.00061
Re26 0.00350 -0.00787 0.00585
Re27 0.02501 0.00942 0.00860
Re28 0.00129 0.00124 -0.00025
Re29 0.00106 -0.00372 -0.00048
Re30 0.01329 -0.00215 -0.01418
Re31 -0.00034 -0.00081 0.00045
Re32 0.00085 -0.00014 -0.00071
Re33 0.00202 -0.00087 -0.00088
Re34 -0.00104 0.00121 0.00120
Re35 0.00099 -0.00278 0.00255
Re36 0.00207 -0.00002 -0.00032
Re37 0.01104 0.01492 0.00328
Re38 0.02019 0.01075 -0.00711
Re39 0.00020 -0.00726 -0.00502
Re40 0.00174 0.00250 -0.00832
Re41 0.00208 0.00250 0.00718
Re42 0.00884 -0.00011 0.01294
Re43 0.00065 -0.00071 0.00001
Re44 0.00169 -0.00097 -0.00073
Re45 0.00187 -0.00121 -0.00011
Re46 0.00416 0.00768 -0.00749
Re47 0.00401 0.00505 0.00590
Re48 0.00124 -0.00098 0.00040
Co1 0.00028 0.00093 -0.00011
Co2 0.00173 0.00072 0.00126
Co3 -0.00070 0.00135 0.00272
Co4 0.00060 0.00038 -0.00012
Co5 -0.00043 0.00101 0.00023
Co6 0.00186 0.00027 -0.00152
Co7 -0.13669 -0.03380 0.00385
Co8 0.00007 -0.00092 -0.00013
Au1 -0.00145 -0.00107 0.00014
Au2 0.00060 -0.00002 -0.00041
Au3 0.00015 -0.00077 -0.00029
Au4 0.00138 0.00431 -0.00013
Au5 0.00078 -0.00048 0.00033
Au6 -0.00022 -0.00187 0.00150
Au7 0.00032 0.00162 -0.00213
Au8 -0.00005 -0.00104 -0.00151

Co7 moved by -0.01500 0.00000 0.00000; energy -668469.839505
Re1 -0.00170 0.00407 0.00032
Re2 -0.00202 0.00124 -0.00011
Re3 0.00028 0.00007 0.00063
Re4 -0.00167 0.00439 -0.00177
Re5 -0.00179 -0.00127 0.00022
Re6 0.00083 0.00065 -0.00073
Re7 0.00102 0.00074 -0.00020
Re8 -0.00037 0.00017 0.00047
Re9 -0.00075 0.00094 -0.00003
Re10 -0.00049 0.00134 0.00332
Re11 0.00027 -0.00029 0.00056
Re12 -0.00074 -0.00051 -0.00027
Re13 -0.01106 -0.01447 0.00317
Re14 -0.00093 0.00016 -0.00076
Re15 -0.00087 0.00086 0.00079
Re16 0.00142 -0.00036 0.00032
Re17 0.00027 -0.00028 -0.00029
Re18 -0.00016 -0.00001 0.00017
Re19 0.00044 -0.00137 0.00009
Re20 -0.00124 0.00108 0.00042
Re21 -0.00130 0.00082 0.00061
Re22 -0.00024 -0.00099 -0.00088
Re23 -0.00130 -0.00020 0.00069
Re24 -0.00090 0.00070 -0.00116
Re25 -0.00466 -0.00056 -0.00011
Re26 -0.00111 0.00721 -0.00645
Re27 -0.02394 -0.00836 -0.00747
Re28 -0.00053 -0.00112 0.00039
Re29 0.00017 0.00310 0.00023
Re30 -0.01180 0.00119 0.01438
Re31 0.00129 -0.00096 -0.00006
Re32 -0.00090 0.00066 0.00050
Re33 -0.00095 0.00027 -0.00010
Re34 -0.00002 -0.00019 -0.00079
Re35 -0.00012 0.00113 -0.00216
Re36 -0.00189 0.00173 -0.00004
Re37 -0.00830 -0.01433 -0.00245
Re38 -0.02296 -0.01028 0.00726
Re39 -0.00115 0.00794 0.00551
Re40 -0.00373 -0.00201 0.00672
Re41 -0.00410 -0.00227 -0.00587
Re42 -0.00899 -0.00038 -0.01384
Re43 -0.00062 0.00108 0.00018
Re44 -0.00091 -0.00020 0.00065
Re45 -0.00054 0.00043 -0.00052
Re46 -0.00568 -0.00636 0.00836
Re47 -0.00349 -0.00685 -0.00609
Re48 -0.00173 0.00090 0.00067
Co1 -0.00053 -0.00111 -0.00011
Co2 -0.00169 -0.00004 -0.00147
Co3 0.00048 -0.00147 -0.00244
Co4 -0.00035 0.00025 -0.00048
Co5 -0.00037 -0.00112 -0.00008
Co6 -0.00168 -0.00051 0.00107
Co7 0.13608 0.03316 -0.00384
Co8 0.00066 0.00145 0.00079
Au1 0.00010 0.00143 0.00026
Au2 -0.00095 0.00055 -0.00048
Au3 -0.00064 0.00024 0.00015
Au4 -0.00190 -0.00419 0.00010
Au5 -0.00048 0.00005 0.00025
Au6 0.00041 0.00169 -0.00170
Au7 0.00031 -0.00120 0.00184
Au8 0.00025 0.00160 0.00163

Co7 moved by -0.00662 0.01346 0.00000; energy -668469.839479
Re1 -0.00099 0.00509 0.00046
Re2 -0.00131 0.00139 0.00052
Re3 -0.00012 0.00057 0.00043
Re4 -0.00031 0.00182 -0.00121
Re5 -0.00476 -0.00077 0.00001
Re6 0.00030 -0.00034 -0.00078
Re7 0.00065 -0.00009 -0.00023
Re8 -0.00050 -0.00006 0.00080
Re9 -0.00071 0.00065 0.00000
Re10 0.00111 -0.00097 0.00103
Re11 -0.00228 -0.00017 0.00293
Re12 -0.00039 -0.00011 0.00074
Re13 0.00857 0.01498 -0.00415
Re14 -0.00155 0.00088 -0.00041
Re15 -0.00024 0.00075 0.00020
Re16 0.00042 -0.00066 0.00014
Re17 0.00068 0.00047 -0.00009
Re18 -0.00071 -0.00084 0.00016
Re19 0.00088 -0.00083 -0.00032
Re20 -0.00126 0.00086 0.00032
Re21 -0.00158 0.00079 0.00063
Re22 0.00120 0.00035 0.00051
Re23 -0.00070 0.00141 -0.00114
Re24 -0.00095 0.00068 -0.00009
Re25 -0.00373 -0.00030 0.00003
Re26 -0.00178 0.02629 -0.01006
Re27 -0.00776 -0.00180 -0.00486
Re28 -0.00400 -0.00076 0.00043
Re29 0.00178 0.00070 0.00041
Re30 -0.00629 0.00785 0.01481
Re31 0.00106 -0.00158 -0.00019
Re32 -0.00095 0.00108 -0.00051
Re33 -0.00025 0.00093 -0.00002
Re34 -0.00283 0.00031 -0.00238
Re35 0.00136 -0.00108 -0.00073
Re36 -0.00155 0.00205 -0.00079
Re37 0.01028 0.01686 0.00267
Re38 -0.00671 -0.00208 0.00479
Re39 -0.00288 0.02743 0.00887
Re40 0.00019 0.00485 -0.00859
Re41 -0.00012 0.00337 0.00767
Re42 -0.00437 0.00725 -0.01327
Re43 -0.00096 0.00000 -0.00026
Re44 -0.00062 0.00007 -0.00028
Re45 -0.00056 0.00055 -0.00037
Re46 0.00377 0.00776 -0.00649
Re47 0.00364 0.00531 0.00700
Re48 -0.00213 0.00116 -0.00003
Co1 0.00034 0.00007 -0.00017
Co2 -0.00031 -0.00074 0.00035
Co3 0.00120 -0.00022 0.00209
Co4 -0.00007 0.00082 -0.00042
Co5 0.00093 0.00066 0.00011
Co6 -0.00062 -0.00067 -0.00078
Co7 0.02968 -0.14013 0.00203
Co8 0.00004 0.00211 -0.00106
Au1 -0.00143 0.00261 0.00170
Au2 -0.00066 0.00066 -0.00057
Au3 -0.00091 -0.00020 0.00010
Au4 0.00254 0.00315 -0.00006
Au5 -0.00030 0.00034 0.00042
Au6 -0.00108 -0.00082 -0.00162
Au7 0.00157 0.00097 -0.00210
Au8 -0.00098 -0.00065 0.00167

Co7 moved by 0.00662 -0.01346 0.00000; energy -668469.839503
Re1 0.00081 -0.00516 -0.00016
Re2 -0.00004 0.00037 -0.00043
Re3 0.00117 -0.00089 0.00016
Re4 -0.00157 -0.00120 -0.00025
Re5 0.00338 0.00100 0.00109
Re6 -0.00037 0.00053 0.00018
Re7 -0.00001 0.00130 0.00037
Re8 0.00042 -0.00040 0.00055
Re9 -0.00002 -0.00010 0.00027
Re10 -0.00079 0.00007 -0.00045
Re11 0.00105 0.00113 -0.00369
Re12 0.00248 -0.00134 -0.00024
Re13 -0.00917 -0.01508 0.00355
Re14 0.00116 -0.00036 -0.00088
Re15 0.00057 -0.00062 0.00062
Re16 0.00124 -0.00036 0.00004
Re17 -0.00011 -0.00008 0.00020
Re18 -0.00034 0.00029 -0.00019
Re19 0.00000 -0.00059 -0.00018
Re20 -0.00019 -0.00013 -0.00052
Re21 -0.00002 0.00068 -0.00031
Re22 0.00037 -0.00148 -0.00071
Re23 -0.00082 -0.00051 0.00093
Re24 0.00187 -0.00121 -0.00060
Re25 0.00490 -0.00078 -0.00075
Re26 0.00478 -0.02881 0.01004
Re27 0.00690 0.00254 0.00546
Re28 0.00485 0.00088 -0.00026
Re29 -0.00056 -0.00122 -0.00067
Re30 0.00771 -0.00897 -0.01458
Re31 -0.00013 -0.00021 0.00058
Re32 0.00088 -0.00055 0.00031
Re33 0.00134 -0.00155 -0.00097
Re34 0.00187 0.00057 0.00286
Re35 -0.00064 -0.00052 0.00102
Re36 0.00160 -0.00039 0.00042
Re37 -0.00744 -0.01630 -0.00188
Re38 0.00584 0.00296 -0.00519
Re39 0.00147 -0.02477 -0.00778
Re40 -0.00221 -0.00432 0.00700
Re41 -0.00186 -0.00318 -0.00636
Re42 0.00424 -0.00755 0.01233
Re43 0.00098 0.00036 0.00045
Re44 0.00137 -0.00122 0.00020
Re45 0.00194 -0.00133 -0.00023
Re46 -0.00537 -0.00643 0.00742
Re47 -0.00300 -0.00719 -0.00720
Re48 0.00158 -0.00113 0.00109
Co1 -0.00058 -0.00023 -0.00004
Co2 0.00041 0.00140 -0.00056
Co3 -0.00139 0.00011 -0.00179
Co4 0.00034 -0.00019 -0.00018
Co5 -0.00174 -0.00076 0.00004
Co6 0.00074 0.00047 0.00034
Co7 -0.03046 0.13926 -0.00215
Co8 0.00064 -0.00158 0.00172
Au1 0.00012 -0.00230 -0.00133
Au2 0.00032 -0.00012 -0.00029
Au3 0.00042 -0.00033 -0.00024
Au4 -0.00304 -0.00300 0.00004
Au5 0.00060 -0.00076 0.00013
Au6 0.00128 0.00067 0.00141
Au7 -0.00095 -0.00053 0.00180
Au8 0.00116 0.00116 -0.00154

Co7 moved by -0.00395 -0.00634 0.01301; energy -668469.839036
Re1 -0.00078 0.00050 -0.00190
Re2 -0.00128 -0.00027 0.00001
Re3 0.00128 0.00055 0.00050
Re4 -0.00108 -0.00016 -0.00022
Re5 0.00261 -0.00056 0.00127
Re6 0.00039 0.00083 -0.00064
Re7 0.00067 0.00063 -0.00030
Re8 -0.00045 -0.00028 0.00032
Re9 -0.00059 0.00114 -0.00003
Re10 0.00018 -0.00007 -0.00030
Re11 0.00171 0.00034 -0.00294
Re12 0.00055 -0.00145 0.00047
Re13 -0.01026 -0.01511 0.00669
Re14 -0.00053 -0.00091 -0.00114
Re15 0.00029 0.00068 0.00048
Re16 0.00049 -0.00139 0.00009
Re17 0.00037 -0.00002 0.00029
Re18 -0.00048 0.00019 -0.00010
Re19 0.00065 -0.00046 -0.00125
Re20 -0.00082 -0.00001 -0.00024
Re21 -0.00018 0.00113 0.00006
Re22 0.00051 -0.00050 -0.00101
Re23 -0.00149 -0.00167 0.00092
Re24 0.00033 -0.00055 -0.00013
Re25 0.00028 -0.00064 -0.00215
Re26 0.00525 -0.01626 0.01168
Re27 -0.00257 -0.00255 0.00778
Re28 0.00033 0.00003 0.00044
Re29 -0.00044 0.00207 0.00027
Re30 -0.01310 0.00294 0.01588
Re31 0.00065 -0.00077 -0.00053
Re32 -0.00075 0.00057 0.00099
Re33 -0.00016 0.00017 -0.00066
Re34 -0.00049 0.00064 -0.00061
Re35 -0.00085 0.00117 -0.00200
Re36 -0.00044 0.00077 0.00101
Re37 -0.00749 -0.01423 0.00044
Re38 -0.01285 -0.00359 0.00934
Re39 -0.00214 -0.00335 0.00757
Re40 -0.00760 -0.01116 0.03124
Re41 0.00195 0.00440 0.01836
Re42 0.00599 -0.00819 0.01255
Re43 0.00011 0.00065 0.00228
Re44 0.00088 -0.00122 0.00018
Re45 0.00123 -0.00041 -0.00039
Re46 -0.01500 -0.02101 0.02957
Re47 0.00504 0.00656 0.01428
Re48 -0.00002 -0.00028 0.00153
Co1 -0.00054 -0.00063 0.00093
Co2 0.00103 0.00175 -0.00255
Co3 0.00112 0.00223 0.00357
Co4 0.00008 -0.00001 0.00038
Co5 -0.00077 -0.00089 0.00133
Co6 -0.00163 -0.00113 -0.00065
Co7 0.05372 0.08536 -0.17179
Co8 0.00030 -0.00180 -0.00010
Au1 0.00017 0.00118 -0.00214
Au2 -0.00039 0.00001 0.00035
Au3 -0.00029 0.00004 -0.00009
Au4 -0.00222 -0.00336 0.00010
Au5 0.00013 -0.00032 0.00083
Au6 0.00213 0.00016 0.00097
Au7 -0.00195 -0.00359 0.00756
Au8 -0.00076 0.00206 0.00134

Co7 moved by 0.00395 0.00634 -0.01301; energy -668469.839029
Re1 0.00067 -0.00066 0.00215
Re2 -0.00001 0.00211 0.00014
Re3 -0.00033 -0.00084 0.00006
Re4 -0.00075 0.00076 -0.00120
Re5 -0.00392 0.00074 -0.00013
Re6 -0.00048 -0.00062 0.00003
Re7 -0.00005 0.00059 0.00042
Re8 0.00034 -0.00021 0.00101
Re9 -0.00016 -0.00063 0.00029
Re10 0.00018 -0.00087 0.00084
Re11 -0.00283 0.00047 0.00207
Re12 0.00151 -0.00002 0.00019
Re13 0.00972 0.01518 -0.00721
Re14 0.00024 0.00138 -0.00018
Re15 0.00001 -0.00062 0.00041
Re16 0.00127 0.00048 0.00015
Re17 0.00019 0.00039 -0.00021
Re18 -0.00053 -0.00079 0.00006
Re19 0.00023 -0.00096 0.00072
Re20 -0.00063 0.00077 0.00003
Re21 -0.00141 0.00033 0.00023
Re22 0.00100 -0.00066 0.00073
Re23 -0.00009 0.00243 -0.00089
Re24 0.00047 -0.00008 -0.00040
Re25 0.00085 -0.00043 0.00143
Re26 -0.00295 0.01551 -0.01214
Re27 0.00117 0.00335 -0.00743
Re28 0.00037 0.00013 -0.00026
Re29 0.00163 -0.00267 -0.00048
Re30 0.01406 -0.00359 -0.01526
Re31 0.00032 -0.00105 0.00089
Re32 0.00076 0.00003 -0.00138
Re33 0.00124 -0.00078 -0.00040
Re34 -0.00059 0.00035 0.00098
Re35 0.00156 -0.00274 0.00225
Re36 0.00054 0.00096 -0.00127
Re37 0.01015 0.01469 0.00032
Re38 0.01184 0.00425 -0.00958
Re39 0.00152 0.00381 -0.00721
Re40 0.00619 0.01279 -0.03567
Re41 -0.00411 -0.00428 -0.01767
Re42 -0.00567 0.00754 -0.01317
Re43 -0.00006 -0.00026 -0.00234
Re44 -0.00010 0.00014 -0.00047
Re45 0.00013 -0.00038 -0.00033
Re46 0.01237 0.02082 -0.02634
Re47 -0.00444 -0.00829 -0.01400
Re48 -0.00045 0.00028 -0.00037
Co1 0.00029 0.00047 -0.00113
Co2 -0.00095 -0.00112 0.00234
Co3 -0.00134 -0.00238 -0.00337
Co4 0.00017 0.00064 -0.00097
Co5 -0.00007 0.00081 -0.00116
Co6 0.00178 0.00096 0.00019
Co7 -0.05314 -0.08520 0.17315
Co8 0.00047 0.00232 0.00075
Au1 -0.00154 -0.00085 0.00252
Au2 0.00004 0.00054 -0.00121
Au3 -0.00019 -0.00055 -0.00002
Au4 0.00169 0.00345 -0.00012
Au5 0.00018 -0.00010 -0.00026
Au6 -0.00191 -0.00032 -0.00111
Au7 0.00258 0.00402 -0.00785
Au8 0.00095 -0.00151 -0.00117

Co8 moved by 0.01500 0.00000 0.00000; energy -668469.839508
Re1 0.01145 -0.00338 -0.01569
Re2 0.00028 0.00245 0.00011
Re3 0.00038 0.00058 0.00005
Re4 0.02455 0.00816 0.00939
Re5 0.00076 0.00058 0.00074
Re6 0.00421 0.00087 0.00054
Re7 0.00237 -0.00013 -0.00040
Re8 -0.00013 -0.00143 0.00187
Re9 0.00077 -0.00231 -0.00378
Re10 0.00038 -0.00108 0.00070
Re11 0.00030 -0.00027 -0.00148
Re12 -0.00018 -0.00015 0.00083
Re13 -0.00071 0.00033 -0.00121
Re14 0.00306 0.00331 0.00510
Re15 0.00041 -0.00040 -0.00010
Re16 0.00129 -0.00042 0.00060
Re17 0.02865 0.00919 -0.00888
Re18 0.00816 0.01188 -0.00255
Re19 0.00168 -0.00218 0.00003
Re20 0.00033 0.00098 -0.00101
Re21 0.00349 0.00760 -0.00751
Re22 0.00172 -0.00138 -0.00010
Re23 -0.00037 0.00028 -0.00010
Re24 0.00027 0.00033 -0.00069
Re25 -0.00015 -0.00085 0.00058
Re26 0.00184 -0.00312 -0.00026
Re27 0.00075 -0.00391 0.00068
Re28 0.00027 -0.00047 -0.00043
Re29 0.00392 -0.00953 0.00609
Re30 0.00245 -0.00354 0.00079
Re31 0.00186 -0.00118 0.00082
Re32 -0.00077 0.00144 -0.00134
Re33 -0.00068 0.00082 -0.00024
Re34 0.00112 0.00013 -0.00014
Re35 0.00084 -0.00083 0.00028
Re36 -0.00073 0.00077 -0.00027
Re37 0.01209 -0.00267 0.01542
Re38 -0.00035 0.00008 0.00042
Re39 0.00256 0.00238 -0.00588
Re40 0.00061 -0.00879 -0.00664
Re41 -0.00022 -0.00043 0.00038
Re42 0.00878 0.01128 0.00198
Re43 0.00156 -0.00123 0.00030
Re44 0.00478 0.00496 0.00561
Re45 0.00200 0.00017 0.00069
Re46 -0.00017 0.00081 0.00055
Re47 0.00129 -0.00128 -0.00046
Re48 0.00025 -0.00166 0.00039
Co1 0.00208 0.00071 -0.00164
Co2 0.00165 0.00462 -0.00033
Co3 0.00054 -0.00019 0.00018
Co4 -0.00054 0.00143 0.00204
Co5 -0.00176 -0.00120 0.00050
Co6 0.00016 0.00112 0.00010
Co7 -0.00036 -0.00100 -0.00024
Co8 -0.14270 -0.02070 0.00445
Au1 -0.00007 -0.00003 0.00023
Au2 -0.00069 -0.00113 0.00114
Au3 0.00056 -0.00053 -0.00025
Au4 0.00251 0.00030 0.00167
Au5 0.00059 -0.00064 0.00036
Au6 0.00072 -0.00025 -0.00025
Au7 0.00013 -0.00104 -0.00179
Au8 0.00019 0.00174 -0.00197

Co8 moved by -0.01500 0.00000 0.00000; energy -668469.839407
Re1 -0.01285 0.00397 0.01659
Re2 -0.00161 -0.00069 0.00005
Re3 0.00057 -0.00080 0.00053
Re4 -0.02897 -0.00761 -0.01136
Re5 -0.00210 -0.00033 0.00034
Re6 -0.00426 -0.00066 -0.00112
Re7 -0.00181 0.00134 0.00054
Re8 -0.00008 0.00104 -0.00059
Re9 -0.00143 0.00281 0.00396
Re10 -0.00007 0.00017 -0.00018
Re11 -0.00147 0.00115 0.00056
Re12 0.00222 -0.00122 -0.00034
Re13 0.00050 0.00011 0.00057
Re14 -0.00324 -0.00282 -0.00644
Re15 -0.00003 0.00060 0.00103
Re16 0.00054 -0.00059 -0.00043
Re17 -0.02564 -0.00888 0.00843
Re18 -0.00880 -0.01179 0.00249
Re19 -0.00071 0.00075 -0.00059
Re20 -0.00176 -0.00022 0.00086
Re21 -0.00506 -0.00617 0.00780
Re22 -0.00011 0.00023 -0.00011
Re23 -0.00114 0.00058 -0.00008
Re24 0.00060 -0.00093 -0.00007
Re25 0.00130 -0.00021 -0.00123
Re26 -0.00016 0.00301 -0.00034
Re27 -0.00221 0.00490 -0.00011
Re28 0.00042 0.00058 0.00062
Re29 -0.00338 0.00941 -0.00623
Re30 -0.00217 0.00323 0.00006
Re31 -0.00097 -0.00063 -0.00040
Re32 0.00070 -0.00088 0.00110
Re33 0.00176 -0.00145 -0.00078
Re34 -0.00216 0.00086 0.00052
Re35 -0.00010 -0.00071 -0.00001
Re36 0.00082 0.00093 -0.00007
Re37 -0.00856 0.00197 -0.01401
Re38 -0.00002 0.00033 -0.00073
Re39 -0.00293 -0.00198 0.00631
Re40 -0.00215 0.00889 0.00496
Re41 -0.00177 0.00079 0.00094
Re42 -0.00821 -0.01301 -0.00243
Re43 -0.00154 0.00165 -0.00016
Re44 -0.00396 -0.00625 -0.00581
Re45 -0.00060 -0.00098 -0.00134
Re46 -0.00144 0.00051 0.00036
Re47 -0.00074 -0.00058 0.00016
Re48 -0.00071 0.00163 0.00064
Co1 -0.00240 -0.00083 0.00143
Co2 -0.00152 -0.00402 0.00011
Co3 -0.00072 0.00009 0.00010
Co4 0.00084 -0.00081 -0.00268
Co5 0.00092 0.00111 -0.00036
Co6 -0.00004 -0.00131 -0.00053
Co7 0.00022 -0.00004 0.00059
Co8 0.14342 0.02132 -0.00343
Au1 -0.00130 0.00041 0.00017
Au2 0.00033 0.00172 -0.00206
Au3 -0.00103 0.00001 0.00012
Au4 -0.00291 -0.00017 -0.00164
Au5 -0.00029 0.00021 0.00022
Au6 -0.00057 0.00011 0.00003
Au7 0.00054 0.00142 0.00143
Au8 0.00003 -0.00124 0.00204

Co8 moved by -0.00662 0.01346 0.00000; energy -668469.839424
Re1 -0.00809 0.01023 0.01686
Re2 -0.00394 -0.00031 -0.00028
Re3 -0.00254 -0.00066 0.00109
Re4 -0.01193 -0.00068 -0.00702
Re5 -0.00097 0.00030 0.00098
Re6 -0.00370 -0.00002 -0.00051
Re7 -0.00059 0.00151 -0.00036
Re8 0.00132 -0.00051 0.00039
Re9 0.00062 0.00007 0.00139
Re10 -0.00002 -0.00009 0.00004
Re11 -0.00163 0.00190 -0.00080
Re12 0.00175 -0.00175 -0.00038
Re13 -0.00019 -0.00072 0.00028
Re14 0.00007 0.00298 0.00416
Re15 0.00005 -0.00088 -0.00031
Re16 0.00047 -0.00027 0.00059
Re17 -0.00822 -0.00148 0.00701
Re18 0.00610 0.01170 -0.00346
Re19 -0.00076 -0.00001 -0.00049
Re20 -0.00126 0.00198 -0.00129
Re21 0.00335 0.00847 -0.00615
Re22 -0.00030 0.00056 -0.00025
Re23 -0.00122 0.00081 0.00009
Re24 0.00104 0.00006 -0.00058
Re25 0.00077 -0.00119 -0.00123
Re26 0.00155 0.00022 -0.00041
Re27 -0.00046 0.00219 0.00045
Re28 0.00082 0.00140 -0.00014
Re29 -0.00320 0.02648 -0.00950
Re30 -0.00281 0.00416 -0.00019
Re31 -0.00091 0.00060 0.00054
Re32 -0.00249 -0.00044 0.00340
Re33 -0.00036 -0.00058 -0.00180
Re34 -0.00169 0.00115 0.00108
Re35 -0.00025 -0.00094 -0.00023
Re36 0.00009 0.00019 -0.00018
Re37 -0.00490 0.01047 -0.01399
Re38 -0.00011 0.00056 0.00057
Re39 0.00120 0.00460 -0.00604
Re40 -0.00427 0.02658 0.00593
Re41 -0.00109 0.00119 0.00062
Re42 0.00731 0.01193 0.00176
Re43 -0.00224 0.00118 -0.00048
Re44 0.00364 0.00503 0.00636
Re45 0.00068 0.00094 0.00031
Re46 -0.00153 0.00084 0.00091
Re47 -0.00062 -0.00068 -0.00031
Re48 -0.00180 0.00006 0.00041
Co1 -0.00099 -0.00155 -0.00060
Co2 0.00370 0.00387 -0.00006
Co3 -0.00041 0.00044 0.00006
Co4 0.00181 0.00053 0.00242
Co5 -0.00091 0.00215 0.00165
Co6 0.00079 0.00020 -0.00049
Co7 -0.00097 0.00099 -0.00144
Co8 0.04455 -0.13590 0.00212
Au1 -0.00088 0.00093 0.00002
Au2 -0.00124 -0.00058 -0.00208
Au3 -0.00087 0.00025 0.00023
Au4 -0.00108 -0.00093 -0.00036
Au5 -0.00039 0.00001 0.00030
Au6 -0.00046 0.00051 -0.00003
Au7 -0.00080 -0.00079 0.00156
Au8 0.00143 0.00073 -0.00218

Co8 moved by 0.00662 -0.01346 0.00000; energy -668469.839511
Re1 0.00680 -0.00958 -0.01597
Re2 0.00271 0.00210 0.00043
Re3 0.00341 0.00042 -0.00051
Re4 0.00950 0.00171 0.00572
Re5 -0.00022 -0.00005 0.00019
Re6 0.00365 0.00015 -0.00006
Re7 0.00127 -0.00029 0.00052
Re8 -0.00140 0.00007 0.00091
Re9 -0.00142 0.00045 -0.00113
Re10 0.00033 -0.00086 0.00049
Re11 0.00047 -0.00106 -0.00010
Re12 0.00030 0.00039 0.00088
Re13 -0.00001 0.00116 -0.00093
Re14 -0.00030 -0.00250 -0.00556
Re15 0.00035 0.00105 0.00123
Re16 0.00120 -0.00069 -0.00034
Re17 0.00938 0.00145 -0.00686
Re18 -0.00672 -0.01171 0.00341
Re19 0.00161 -0.00146 -0.00006
Re20 -0.00017 -0.00120 0.00113
Re21 -0.00489 -0.00703 0.00647
Re22 0.00186 -0.00170 0.00003
Re23 -0.00027 0.00008 -0.00026
Re24 -0.00016 -0.00065 -0.00017
Re25 0.00040 0.00013 0.00057
Re26 0.00015 -0.00041 -0.00019
Re27 -0.00106 -0.00110 0.00015
Re28 -0.00016 -0.00113 0.00027
Re29 0.00329 -0.02466 0.00873
Re30 0.00305 -0.00454 0.00103
Re31 0.00180 -0.00231 -0.00015
Re32 0.00249 0.00089 -0.00374
Re33 0.00135 0.00005 0.00075
Re34 0.00063 -0.00015 -0.00071
Re35 0.00096 -0.00063 0.00049
Re36 -0.00001 0.00151 -0.00017
Re37 0.00833 -0.01130 0.01543
Re38 -0.00030 -0.00013 -0.00087
Re39 -0.00154 -0.00425 0.00652
Re40 0.00325 -0.02835 -0.00813
Re41 -0.00080 -0.00099 0.00058
Re42 -0.00684 -0.01364 -0.00220
Re43 0.00231 -0.00090 0.00063
Re44 -0.00290 -0.00624 -0.00657
Re45 0.00070 -0.00172 -0.00095
Re46 -0.00005 0.00051 -0.00002
Re47 0.00119 -0.00121 0.00003
Re48 0.00132 -0.00010 0.00061
Co1 0.00072 0.00140 0.00038
Co2 -0.00355 -0.00322 -0.00015
Co3 0.00021 -0.00054 0.00020
Co4 -0.00153 0.00012 -0.00304
Co5 0.00001 -0.00218 -0.00152
Co6 -0.00066 -0.00039 0.00005
Co7 0.00090 -0.00208 0.00181
Co8 -0.04388 0.13648 -0.00124
Au1 -0.00048 -0.00053 0.00039
Au2 0.00084 0.00112 0.00116
Au3 0.00040 -0.00078 -0.00034
Au4 0.00059 0.00107 0.00034
Au5 0.00069 -0.00043 0.00028
Au6 0.00061 -0.00065 -0.00021
Au7 0.00148 0.00121 -0.00194
Au8 -0.00119 -0.00024 0.00224

Co8 moved by -0.00395 -0.00634 0.01301; energy -668469.839104
Re1 -0.01182 0.00380 0.01547
Re2 0.00178 0.00070 0.00057
Re3 0.00111 -0.00019 0.00083
Re4 -0.00173 -0.00275 0.00631
Re5 -0.00115 -0.00164 0.00029
Re6 0.00024 -0.00010 -0.00232
Re7 -0.00021 0.00091 0.00131
Re8 -0.00130 0.00144 -0.00120
Re9 -0.00047 0.00050 -0.00043
Re10 -0.00006 0.00030 -0.00010
Re11 -0.00141 0.00096 0.00099
Re12 0.00132 -0.00071 -0.00047
Re13 0.00052 0.00077 -0.00005
Re14 0.00148 0.00352 0.01824
Re15 -0.00003 -0.00011 0.00102
Re16 0.00047 -0.00022 -0.00089
Re17 -0.01480 -0.00164 0.01101
Re18 -0.00836 -0.01218 0.00692
Re19 0.00032 -0.00071 0.00004
Re20 -0.00123 -0.00209 0.00062
Re21 -0.01304 -0.01933 0.02630
Re22 0.00161 -0.00038 -0.00054
Re23 -0.00101 -0.00007 -0.00064
Re24 0.00086 -0.00034 -0.00128
Re25 0.00094 -0.00001 0.00017
Re26 -0.00111 0.00190 0.00024
Re27 -0.00056 0.00056 0.00032
Re28 0.00098 0.00018 0.00034
Re29 0.00344 -0.01341 0.00945
Re30 -0.00008 0.00020 -0.00115
Re31 -0.00026 -0.00186 0.00061
Re32 0.00259 -0.00006 -0.00275
Re33 0.00062 -0.00008 -0.00156
Re34 -0.00158 0.00066 0.00076
Re35 -0.00008 -0.00080 -0.00010
Re36 0.00029 0.00106 -0.00070
Re37 0.01014 -0.01108 0.01447
Re38 -0.00046 0.00002 -0.00017
Re39 -0.00753 -0.01037 0.03389
Re40 -0.00356 -0.00413 0.00768
Re41 -0.00207 0.00020 0.00044
Re42 -0.00661 -0.01224 0.00088
Re43 0.00051 0.00003 0.00094
Re44 0.00445 0.00645 0.01348
Re45 0.00090 -0.00038 -0.00153
Re46 -0.00017 0.00087 -0.00017
Re47 0.00069 -0.00160 0.00063
Re48 -0.00023 0.00083 0.00357
Co1 -0.00222 -0.00086 -0.00056
Co2 -0.00210 -0.00336 -0.00070
Co3 -0.00016 -0.00030 0.00105
Co4 0.00150 0.00229 0.00343
Co5 0.00074 0.00146 -0.00243
Co6 -0.00050 -0.00051 0.00100
Co7 0.00011 -0.00259 -0.00015
Co8 0.04999 0.07705 -0.17379
Au1 -0.00076 -0.00009 0.00079
Au2 0.00195 0.00033 0.00087
Au3 -0.00048 -0.00052 0.00070
Au4 0.00019 0.00125 -0.00201
Au5 0.00006 0.00005 0.00035
Au6 -0.00003 -0.00024 0.00065
Au7 -0.00049 0.00198 0.00113
Au8 -0.00214 -0.00327 0.00788

Co8 moved by 0.00395 0.00634 -0.01301; energy -668469.839012
Re1 0.01107 -0.00359 -0.01483
Re2 -0.00305 0.00112 -0.00045
Re3 -0.00011 -0.00007 -0.00029
Re4 -0.00032 0.00351 -0.00753
Re5 -0.00012 0.00182 0.00085
Re6 -0.00023 0.00027 0.00179
Re7 0.00085 0.00028 -0.00125
Re8 0.00124 -0.00186 0.00254
Re9 -0.00035 0.00005 0.00073
Re10 0.00036 -0.00121 0.00065
Re11 0.00018 -0.00012 -0.00169
Re12 0.00067 -0.00062 0.00100
Re13 -0.00076 -0.00028 -0.00059
Re14 -0.00172 -0.00290 -0.01904
Re15 0.00033 0.00016 -0.00018
Re16 0.00127 -0.00070 0.00108
Re17 0.01600 0.00173 -0.01103
Re18 0.00757 0.01213 -0.00707
Re19 0.00067 -0.00069 -0.00078
Re20 -0.00015 0.00297 -0.00095
Re21 0.01240 0.02236 -0.02825
Re22 -0.00002 -0.00076 0.00040
Re23 -0.00047 0.00096 0.00049
Re24 0.00003 -0.00024 0.00055
Re25 0.00028 -0.00106 -0.00084
Re26 0.00286 -0.00202 -0.00089
Re27 -0.00100 0.00057 0.00026
Re28 -0.00022 0.00003 -0.00020
Re29 -0.00259 0.01347 -0.00984
Re30 0.00029 -0.00048 0.00202
Re31 0.00118 0.00021 -0.00036
Re32 -0.00271 0.00066 0.00254
Re33 0.00046 -0.00054 0.00056
Re34 0.00053 0.00035 -0.00029
Re35 0.00080 -0.00076 0.00039
Re36 -0.00017 0.00065 0.00038
Re37 -0.00721 0.01058 -0.01348
Re38 0.00009 0.00042 -0.00011
Re39 0.00652 0.00980 -0.03063
Re40 0.00178 0.00455 -0.00918
Re41 0.00006 0.00007 0.00085
Re42 0.00718 0.01069 -0.00133
Re43 -0.00047 0.00030 -0.00088
Re44 -0.00377 -0.00780 -0.01408
Re45 0.00054 -0.00037 0.00094
Re46 -0.00140 0.00046 0.00108
Re47 -0.00015 -0.00037 -0.00074
Re48 -0.00028 -0.00090 -0.00232
Co1 0.00193 0.00068 0.00034
Co2 0.00225 0.00402 0.00046
Co3 -0.00002 0.00019 -0.00079
Co4 -0.00121 -0.00164 -0.00396
Co5 -0.00160 -0.00150 0.00258
Co6 0.00059 0.00031 -0.00146
Co7 -0.00025 0.00149 0.00052
Co8 -0.04999 -0.07773 0.17340
Au1 -0.00060 0.00045 -0.00040
Au2 -0.00235 0.00024 -0.00182
Au3 0.00000 -0.00001 -0.00084
Au4 -0.00065 -0.00109 0.00201
Au5 0.00024 -0.00049 0.00020
Au6 0.00018 0.00009 -0.00089
Au7 0.00116 -0.00161 -0.00153
Au8 0.00236 0.00377 -0.00781

Au1 moved by 0.01500 0.00000 0.00000; energy -668469.838525
Re1 0.02493 -0.01729 0.03329
Re2 -0.00066 0.00127 0.00041
Re3 0.00387 0.00761 -0.01938
Re4 0.00476 -0.02456 -0.01121
Re5 0.00025 -0.00006 0.00052
Re6 0.01489 0.02781 0.00292
Re7 0.00056 0.00039 -0.00042
Re8 0.00536 0.00954 0.01789
Re9 0.00072 0.00131 0.00115
Re10 0.00030 -0.00036 0.00017
Re11 0.00034 0.00001 -0.00022
Re12 0.00127 -0.00148 0.00047
Re13 0.02486 -0.01586 -0.03152
Re14 0.00188 0.00096 -0.00065
Re15 0.00117 0.00078 0.00038
Re16 0.06022 0.00927 0.02244
Re17 0.00165 0.00079 0.00015
Re18 0.00407 -0.00004 0.00074
Re19 0.00189 -0.00122 -0.00053
Re20 0.00120 -0.00163 0.00272
Re21 -0.00013 -0.00037 -0.00178
Re22 0.00094 -0.00059 -0.00066
Re23 -0.00011 0.00043 -0.00102
Re24 -0.00008 -0.00055 -0.00025
Re25 0.00052 -0.00058 -0.00085
Re26 0.00428 0.00797 0.01882
Re27 -0.00100 0.00104 0.00021
Re28 0.00153 0.00021 -0.00012
Re29 0.06595 0.00875 -0.02562
Re30 0.01554 0.02768 -0.00206
Re31 0.00192 -0.00161 0.00038
Re32 0.00122 0.00162 -0.00117
Re33 0.00450 0.00915 -0.01734
Re34 0.00049 0.00044 0.00119
Re35 0.00024 -0.00130 0.00010
Re36 -0.00021 0.00093 -0.00033
Re37 0.00117 0.00023 0.00104
Re38 0.00062 -0.00333 -0.00062
Re39 0.00011 -0.00255 0.00061
Re40 -0.00009 -0.00031 -0.00051
Re41 0.00382 -0.02503 0.01140
Re42 0.00147 -0.00259 -0.00004
Re43 0.00074 -0.00026 0.00045
Re44 0.00043 -0.00037 -0.00057
Re45 0.00058 -0.00015 0.00049
Re46 -0.00007 0.00076 0.00049
Re47 0.00049 -0.00098 -0.00020
Re48 -0.00116 -0.00021 0.00084
Co1 -0.00122 -0.00129 -0.00022
Co2 0.00069 0.00040 -0.00048
Co3 -0.00036 -0.00153 0.00172
Co4 0.00095 0.00001 -0.00029
Co5 0.00235 0.00018 0.00178
Co6 0.00178 0.00362 -0.00036
Co7 -0.00085 -0.00177 0.00033
Co8 0.00100 0.00033 0.00047
Au1 -0.26677 -0.01643 -0.00112
Au2 0.00013 -0.00091 -0.00240
Au3 -0.00016 0.00074 -0.00133
Au4 0.00307 0.00113 -0.00204
Au5 0.00047 -0.00098 0.00036
Au6 0.00018 0.00119 0.00159
Au7 0.00062 -0.00065 -0.00038
Au8 0.00089 0.00034 0.00015

Au1 moved by -0.01500 0.00000 0.00000; energy -668469.838551
Re1 -0.02361 0.01612 -0.03167
Re2 -0.00072 0.00044 -0.00023
Re3 -0.00281 -0.00785 0.01965
Re4 -0.00646 0.02497 0.00982
Re5 -0.00145 0.00034 0.00063
Re6 -0.01537 -0.02871 -0.00353
Re7 0.00011 0.00083 0.00056
Re8 -0.00524 -0.00991 -0.01648
Re9 -0.00152 -0.00081 -0.00086
Re10 0.00000 -0.00058 0.00037
Re11 -0.00147 0.00085 -0.00069
Re12 0.00078 0.00012 -0.00001
Re13 -0.02648 0.01737 0.03212
Re14 -0.00213 -0.00055 -0.00065
Re15 -0.00086 -0.00066 0.00052
Re16 -0.06306 -0.01032 -0.02374
Re17 -0.00122 -0.00044 -0.00006
Re18 -0.00507 -0.00053 -0.00069
Re19 -0.00111 -0.00017 -0.00004
Re20 -0.00274 0.00246 -0.00302
Re21 -0.00136 0.00179 0.00200
Re22 0.00062 -0.00055 0.00045
Re23 -0.00143 0.00045 0.00085
Re24 0.00098 -0.00004 -0.00046
Re25 0.00069 -0.00050 0.00018
Re26 -0.00262 -0.00814 -0.01961
Re27 -0.00049 0.00012 0.00040
Re28 -0.00069 -0.00009 0.00024
Re29 -0.06012 -0.00908 0.02395
Re30 -0.01486 -0.02692 0.00288
Re31 -0.00092 -0.00021 0.00003
Re32 -0.00128 -0.00104 0.00096
Re33 -0.00366 -0.00984 0.01647
Re34 -0.00150 0.00051 -0.00080
Re35 0.00048 -0.00027 0.00015
Re36 0.00028 0.00078 -0.00008
Re37 0.00119 -0.00023 -0.00024
Re38 -0.00101 0.00393 0.00028
Re39 -0.00044 0.00289 -0.00004
Re40 -0.00197 0.00077 -0.00116
Re41 -0.00594 0.02553 -0.01008
Re42 -0.00058 0.00155 -0.00029
Re43 -0.00074 0.00059 -0.00032
Re44 0.00038 -0.00083 0.00041
Re45 0.00077 -0.00063 -0.00120
Re46 -0.00152 0.00060 0.00038
Re47 0.00005 -0.00086 -0.00007
Re48 0.00068 0.00020 0.00023
Co1 0.00096 0.00114 0.00002
Co2 -0.00056 0.00022 0.00028
Co3 0.00015 0.00144 -0.00150
Co4 -0.00068 0.00061 -0.00031
Co5 -0.00312 -0.00027 -0.00158
Co6 -0.00168 -0.00381 -0.00008
Co7 0.00070 0.00071 0.00005
Co8 -0.00024 0.00017 0.00020
Au1 0.26518 0.01672 0.00222
Au2 -0.00045 0.00143 0.00148
Au3 -0.00033 -0.00127 0.00118
Au4 -0.00370 -0.00101 0.00211
Au5 -0.00018 0.00055 0.00021
Au6 -0.00001 -0.00134 -0.00184
Au7 0.00003 0.00106 0.00006
Au8 -0.00066 0.00017 -0.00005

Au1 moved by -0.00662 0.01346 0.00000; energy -668469.838611
Re1 -0.02548 0.01569 -0.03234
Re2 -0.00034 0.00073 0.00049
Re3 0.00522 0.00668 -0.02065
Re4 -0.01640 0.05269 0.02025
Re5 -0.00093 0.00082 0.00070
Re6 0.01784 0.02746 0.00306
Re7 -0.00075 0.00147 -0.00055
Re8 0.00654 0.00714 0.01722
Re9 -0.00002 0.00185 0.00098
Re10 -0.00004 -0.00094 0.00032
Re11 -0.00114 0.00125 -0.00132
Re12 0.00010 -0.00059 0.00044
Re13 -0.02865 0.01672 0.03317
Re14 -0.00308 -0.00050 -0.00067
Re15 -0.00178 -0.00066 0.00049
Re16 -0.02668 -0.00662 -0.01093
Re17 0.00007 0.00057 -0.00022
Re18 -0.00246 -0.00043 -0.00042
Re19 -0.00002 -0.00036 -0.00083
Re20 -0.00067 0.00047 -0.00140
Re21 -0.00028 0.00061 0.00061
Re22 0.00040 -0.00040 0.00009
Re23 -0.00049 0.00091 -0.00034
Re24 0.00044 -0.00064 -0.00039
Re25 0.00057 -0.00067 0.00018
Re26 0.00632 0.00657 0.01865
Re27 -0.00046 0.00061 -0.00024
Re28 -0.00003 0.00074 0.00029
Re29 -0.02641 -0.00643 0.01108
Re30 0.01841 0.02599 -0.00221
Re31 0.00029 -0.00069 0.00084
Re32 0.00020 0.00193 -0.00123
Re33 0.00732 0.00873 -0.01924
Re34 -0.00078 0.00112 0.00026
Re35 0.00014 -0.00052 0.00042
Re36 0.00031 0.00089 0.00003
Re37 0.00113 -0.00039 -0.00030
Re38 -0.00028 0.00254 0.00004
Re39 0.00020 0.00165 0.00009
Re40 -0.00131 0.00188 -0.00093
Re41 -0.01814 0.05778 -0.02255
Re42 -0.00213 0.00356 -0.00015
Re43 -0.00129 0.00118 0.00082
Re44 -0.00142 -0.00026 0.00171
Re45 -0.00149 0.00004 -0.00224
Re46 -0.00116 0.00143 0.00160
Re47 -0.00001 -0.00109 0.00032
Re48 0.00012 -0.00070 0.00027
Co1 -0.00064 0.00238 -0.00182
Co2 -0.00024 0.00092 0.00009
Co3 -0.00117 -0.00065 -0.00161
Co4 -0.00028 0.00091 -0.00051
Co5 -0.00152 -0.00116 0.00009
Co6 0.00312 0.00319 -0.00035
Co7 -0.00087 0.00195 0.00178
Co8 -0.00008 0.00084 0.00024
Au1 0.10174 -0.23905 0.00544
Au2 -0.00128 0.00004 0.00147
Au3 0.00089 0.00061 -0.00182
Au4 -0.00057 -0.00118 0.00028
Au5 -0.00059 -0.00021 0.00021
Au6 0.00108 0.00069 0.00128
Au7 -0.00048 0.00009 -0.00010
Au8 -0.00058 0.00079 0.00003

Au1 moved by 0.00662 -0.01346 0.00000; energy -668469.838556
Re1 0.02687 -0.01662 0.03398
Re2 -0.00107 0.00100 -0.00030
Re3 -0.00435 -0.00687 0.02103
Re4 0.01629 -0.05600 -0.02298
Re5 -0.00023 -0.00070 0.00037
Re6 -0.01873 -0.02822 -0.00364
Re7 0.00145 -0.00031 0.00068
Re8 -0.00663 -0.00738 -0.01574
Re9 -0.00076 -0.00136 -0.00070
Re10 0.00038 0.00002 0.00020
Re11 0.00003 -0.00041 0.00044
Re12 0.00196 -0.00076 0.00001
Re13 0.02685 -0.01538 -0.03251
Re14 0.00289 0.00094 -0.00065
Re15 0.00204 0.00076 0.00040
Re16 0.02810 0.00566 0.01118
Re17 0.00050 -0.00025 0.00039
Re18 0.00144 -0.00014 0.00047
Re19 0.00092 -0.00100 0.00029
Re20 -0.00080 0.00032 0.00114
Re21 -0.00127 0.00085 -0.00036
Re22 0.00116 -0.00075 -0.00030
Re23 -0.00101 -0.00007 0.00016
Re24 0.00046 0.00006 -0.00032
Re25 0.00064 -0.00040 -0.00084
Re26 -0.00449 -0.00688 -0.01946
Re27 -0.00100 0.00054 0.00085
Re28 0.00071 -0.00063 -0.00009
Re29 0.02784 0.00590 -0.01129
Re30 -0.01737 -0.02545 0.00303
Re31 0.00063 -0.00114 -0.00044
Re32 -0.00029 -0.00133 0.00103
Re33 -0.00623 -0.00960 0.01835
Re34 -0.00025 -0.00015 0.00011
Re35 0.00058 -0.00102 -0.00015
Re36 -0.00023 0.00084 -0.00045
Re37 0.00122 0.00038 0.00110
Re38 -0.00009 -0.00201 -0.00036
Re39 -0.00054 -0.00125 0.00051
Re40 -0.00081 -0.00129 -0.00083
Re41 0.01435 -0.05350 0.02243
Re42 0.00302 -0.00460 -0.00017
Re43 0.00126 -0.00076 -0.00071
Re44 0.00228 -0.00098 -0.00189
Re45 0.00279 -0.00078 0.00150
Re46 -0.00047 -0.00007 -0.00070
Re47 0.00051 -0.00076 -0.00060
Re48 -0.00061 0.00067 0.00080
Co1 0.00043 -0.00260 0.00165
Co2 0.00037 -0.00029 -0.00029
Co3 0.00095 0.00054 0.00183
Co4 0.00055 -0.00029 -0.00007
Co5 0.00067 0.00109 0.00008
Co6 -0.00302 -0.00338 -0.00009
Co7 0.00068 -0.00295 -0.00137
Co8 0.00085 -0.00036 0.00042
Au1 -0.10301 0.23948 -0.00482
Au2 0.00097 0.00050 -0.00239
Au3 -0.00137 -0.00114 0.00168
Au4 0.00006 0.00132 -0.00028
Au5 0.00088 -0.00021 0.00036
Au6 -0.00092 -0.00083 -0.00153
Au7 0.00113 0.00032 -0.00022
Au8 0.00081 -0.00028 0.00005

Au1 moved by -0.00395 -0.00634 0.01301; energy -668469.838122
Re1 0.02128 -0.01343 0.02290
Re2 -0.00108 0.00030 -0.00070
Re3 -0.01642 -0.03182 0.07788
Re4 -0.00062 -0.00053 -0.00102
Re5 -0.00147 -0.00071 0.00070
Re6 -0.01699 -0.02818 -0.00451
Re7 0.00048 0.00124 0.00166
Re8 0.01352 0.02060 0.03377
Re9 -0.00011 0.00069 -0.00011
Re10 0.00023 -0.00005 0.00033
Re11 -0.00005 -0.00002 0.00041
Re12 0.00136 -0.00050 0.00399
Re13 -0.02034 0.01360 0.02220
Re14 0.00172 0.00010 0.00006
Re15 -0.00036 0.00028 0.00088
Re16 0.00236 -0.00090 -0.00015
Re17 -0.00046 -0.00138 0.00014
Re18 -0.00251 -0.00023 -0.00109
Re19 0.00055 0.00012 0.00084
Re20 -0.00143 0.00131 -0.00163
Re21 -0.00127 0.00126 -0.00003
Re22 0.00101 -0.00025 0.00004
Re23 -0.00228 0.00071 0.00066
Re24 0.00109 -0.00031 -0.00108
Re25 0.00069 -0.00043 -0.00005
Re26 0.00971 0.01448 0.03221
Re27 -0.00049 0.00081 0.00020
Re28 0.00047 0.00074 0.00009
Re29 -0.03306 -0.00317 0.01136
Re30 -0.01426 -0.02344 0.00208
Re31 -0.00070 -0.00121 0.00077
Re32 -0.00175 -0.00254 0.00104
Re33 -0.02238 -0.03754 0.06355
Re34 0.00023 -0.00040 -0.00015
Re35 0.00035 -0.00093 0.00002
Re36 -0.00013 0.00090 0.00039
Re37 0.00117 0.00005 0.00049
Re38 -0.00156 0.00251 0.00006
Re39 0.00054 -0.00016 0.00046
Re40 -0.00053 -0.00003 -0.00062
Re41 0.00989 -0.02835 0.01048
Re42 0.00102 -0.00116 -0.00132
Re43 0.00033 -0.00069 -0.00015
Re44 0.00131 -0.00087 -0.00154
Re45 0.00179 -0.00073 -0.00049
Re46 -0.00165 0.00078 0.00059
Re47 0.00009 -0.00113 -0.00024
Re48 -0.00030 0.00060 0.00001
Co1 0.00089 -0.00222 -0.00072
Co2 0.00011 -0.00027 0.00062
Co3 0.00185 0.00007 0.00127
Co4 0.00022 0.00019 0.00038
Co5 0.00018 0.00084 -0.00216
Co6 -0.00208 -0.00336 0.00004
Co7 0.00059 0.00036 -0.00226
Co8 0.00033 -0.00025 0.00082
Au1 0.07446 0.12441 -0.28439
Au2 -0.00157 0.00211 0.00181
Au3 -0.00206 -0.00287 0.00621
Au4 -0.00365 -0.00040 -0.00014
Au5 0.00047 0.00006 -0.00026
Au6 0.00077 0.00081 0.00323
Au7 0.00046 0.00065 -0.00038
Au8 0.00005 -0.00015 0.00055

Au1 moved by 0.00395 0.00634 -0.01301; energy -668469.838160
Re1 -0.02065 0.01280 -0.02240
Re2 -0.00029 0.00149 0.00092
Re3 0.01619 0.02925 -0.07195
Re4 -0.00094 0.00125 -0.00020
Re5 0.00021 0.00089 0.00041
Re6 0.01652 0.02769 0.00378
Re7 0.00014 -0.00007 -0.00157
Re8 -0.01393 -0.02152 -0.03304
Re9 -0.00064 -0.00015 0.00039
Re10 0.00013 -0.00088 0.00021
Re11 -0.00110 0.00079 -0.00110
Re12 0.00065 -0.00094 -0.00327
Re13 0.01929 -0.01265 -0.02263
Re14 -0.00196 0.00036 -0.00140
Re15 0.00071 -0.00017 0.00000
Re16 -0.00067 0.00029 0.00054
Re17 0.00096 0.00168 -0.00002
Re18 0.00157 -0.00035 0.00113
Re19 0.00031 -0.00157 -0.00145
Re20 0.00005 -0.00057 0.00147
Re21 -0.00034 0.00024 0.00034
Re22 0.00053 -0.00087 -0.00023
Re23 0.00071 0.00011 -0.00066
Re24 -0.00021 -0.00025 0.00038
Re25 0.00052 -0.00063 -0.00059
Re26 -0.00768 -0.01429 -0.03238
Re27 -0.00109 0.00021 0.00032
Re28 0.00033 -0.00056 0.00004
Re29 0.03521 0.00231 -0.01166
Re30 0.01483 0.02362 -0.00106
Re31 0.00173 -0.00052 -0.00050
Re32 0.00176 0.00322 -0.00144
Re33 0.02497 0.03984 -0.06949
Re34 -0.00123 0.00137 0.00062
Re35 0.00039 -0.00064 0.00026
Re36 0.00024 0.00086 -0.00079
Re37 0.00120 -0.00006 0.00033
Re38 0.00120 -0.00194 -0.00041
Re39 -0.00090 0.00064 0.00012
Re40 -0.00153 0.00060 -0.00109
Re41 -0.01256 0.02920 -0.00928
Re42 -0.00017 0.00019 0.00094
Re43 -0.00029 0.00119 0.00009
Re44 -0.00055 -0.00028 0.00145
Re45 -0.00035 -0.00007 -0.00014
Re46 0.00002 0.00058 0.00039
Re47 0.00044 -0.00071 -0.00004
Re48 -0.00016 -0.00063 0.00108
Co1 -0.00110 0.00197 0.00051
Co2 0.00001 0.00087 -0.00086
Co3 -0.00211 -0.00017 -0.00106
Co4 0.00006 0.00042 -0.00098
Co5 -0.00097 -0.00092 0.00232
Co6 0.00220 0.00321 -0.00046
Co7 -0.00076 -0.00137 0.00264
Co8 0.00042 0.00072 -0.00018
Au1 -0.07679 -0.12527 0.28361
Au2 0.00127 -0.00163 -0.00276
Au3 0.00157 0.00231 -0.00634
Au4 0.00302 0.00051 0.00015
Au5 -0.00018 -0.00050 0.00081
Au6 -0.00057 -0.00091 -0.00344
Au7 0.00017 -0.00026 0.00006
Au8 0.00017 0.00067 -0.00046

Au2 moved by 0.01500 0.00000 0.00000; energy -668469.838485
Re1 -0.00045 0.00026 0.00014
Re2 0.00013 0.00054 0.00004
Re3 0.00072 0.00014 0.00051
Re4 0.00201 0.00779 -0.01170
Re5 0.00092 0.00137 -0.00124
Re6 0.00072 -0.00016 -0.00065
Re7 0.01907 0.03321 -0.00260
Re8 0.06048 0.00767 -0.02268
Re9 0.00048 0.00051 0.00018
Re10 0.00305 0.00518 -0.01411
Re11 -0.00058 0.00071 -0.00097
Re12 0.00094 -0.00070 -0.00020
Re13 -0.00032 -0.00031 -0.00041
Re14 0.00006 0.00021 -0.00074
Re15 0.00126 0.00034 0.00080
Re16 0.00126 -0.00202 -0.00200
Re17 0.00142 -0.00160 0.00158
Re18 0.00060 -0.00016 -0.00020
Re19 0.00440 -0.00052 0.00079
Re20 0.00026 0.00038 0.00017
Re21 0.06255 0.00977 0.02446
Re22 0.00090 -0.00315 -0.00004
Re23 0.00023 -0.00268 -0.00044
Re24 0.02901 -0.01789 -0.03517
Re25 0.00141 -0.00170 0.00024
Re26 0.00070 -0.00052 -0.00020
Re27 -0.00080 0.00063 0.00069
Re28 0.00136 0.00058 0.00159
Re29 0.00402 0.00665 0.00989
Re30 0.00020 -0.00065 0.00077
Re31 0.02076 0.03497 0.00425
Re32 0.00073 0.00005 -0.00049
Re33 0.00524 -0.02393 -0.01046
Re34 -0.00061 0.00083 0.00060
Re35 0.00342 0.00529 0.01413
Re36 0.02565 -0.01510 0.03176
Re37 0.00078 -0.00036 0.00098
Re38 -0.00012 0.00037 -0.00072
Re39 -0.00017 0.00024 -0.00022
Re40 -0.00090 0.00047 -0.00038
Re41 -0.00057 0.00031 -0.00017
Re42 0.00079 -0.00098 -0.00024
Re43 0.00077 -0.00166 0.00033
Re44 0.00501 -0.02652 0.01071
Re45 0.00122 -0.00059 -0.00014
Re46 -0.00020 0.00048 0.00088
Re47 0.00264 -0.00060 -0.00022
Re48 -0.00015 0.00016 0.00107
Co1 -0.00001 0.00116 -0.00142
Co2 0.00058 -0.00016 -0.00045
Co3 0.00058 0.00037 -0.00021
Co4 -0.00076 -0.00088 -0.00010
Co5 -0.00083 0.00114 0.00199
Co6 0.00047 -0.00053 0.00005
Co7 0.00070 -0.00069 0.00009
Co8 -0.00012 -0.00117 0.00197
Au1 -0.00040 -0.00090 -0.00187
Au2 -0.26940 -0.01950 0.00007
Au3 -0.00099 -0.00122 0.00005
Au4 0.00046 0.00017 0.00005
Au5 0.00120 0.00291 0.00013
Au6 0.00330 0.00097 0.00164
Au7 0.00147 -0.00035 -0.00044
Au8 0.00347 0.00130 -0.00174

Au2 moved by -0.01500 0.00000 0.00000; energy -668469.838538
Re1 0.00031 -0.00038 0.00022
Re2 -0.00147 0.00124 0.00014
Re3 0.00026 -0.00035 0.00004
Re4 -0.00373 -0.00710 0.01029
Re5 -0.00216 -0.00119 0.00236
Re6 -0.00085 0.00038 0.00005
Re7 -0.01881 -0.03311 0.00276
Re8 -0.06515 -0.00824 0.02558
Re9 -0.00133 0.00002 0.00013
Re10 -0.00278 -0.00607 0.01471
Re11 -0.00052 0.00020 0.00007
Re12 0.00112 -0.00065 0.00067
Re13 0.00009 0.00077 -0.00025
Re14 -0.00037 0.00017 -0.00059
Re15 -0.00093 -0.00023 0.00013
Re16 0.00037 0.00111 0.00229
Re17 -0.00081 0.00185 -0.00139
Re18 -0.00155 -0.00044 0.00020
Re19 -0.00354 -0.00091 -0.00141
Re20 -0.00158 0.00039 -0.00032
Re21 -0.05973 -0.00813 -0.02247
Re22 0.00064 0.00210 -0.00015
Re23 -0.00170 0.00346 0.00026
Re24 -0.02680 0.01624 0.03313
Re25 -0.00021 0.00063 -0.00090
Re26 0.00104 0.00030 -0.00040
Re27 -0.00075 0.00047 -0.00011
Re28 -0.00059 -0.00039 -0.00143
Re29 -0.00296 -0.00720 -0.01006
Re30 0.00003 0.00028 0.00004
Re31 -0.01942 -0.03567 -0.00377
Re32 -0.00081 0.00046 0.00024
Re33 -0.00441 0.02361 0.00950
Re34 -0.00046 0.00008 -0.00023
Re35 -0.00268 -0.00693 -0.01387
Re36 -0.02704 0.01781 -0.03343
Re37 0.00157 0.00035 -0.00019
Re38 -0.00022 0.00009 0.00039
Re39 -0.00018 0.00022 0.00080
Re40 -0.00113 0.00002 -0.00126
Re41 -0.00144 -0.00002 0.00149
Re42 0.00011 -0.00002 -0.00021
Re43 -0.00075 0.00200 -0.00025
Re44 -0.00408 0.02513 -0.01083
Re45 0.00016 -0.00017 -0.00053
Re46 -0.00139 0.00085 0.00000
Re47 -0.00212 -0.00126 -0.00007
Re48 -0.00032 -0.00019 -0.00001
Co1 -0.00021 -0.00132 0.00124
Co2 -0.00047 0.00080 0.00022
Co3 -0.00078 -0.00046 0.00046
Co4 0.00101 0.00151 -0.00049
Co5 -0.00001 -0.00122 -0.00181
Co6 -0.00036 0.00033 -0.00050
Co7 -0.00085 -0.00036 0.00028
Co8 0.00089 0.00164 -0.00131
Au1 -0.00098 0.00131 0.00231
Au2 0.26940 0.01996 -0.00184
Au3 0.00053 0.00070 -0.00018
Au4 -0.00096 -0.00004 -0.00006
Au5 -0.00090 -0.00332 0.00041
Au6 -0.00326 -0.00115 -0.00194
Au7 -0.00084 0.00076 0.00012
Au8 -0.00312 -0.00075 0.00176

Au2 moved by -0.00662 0.01346 0.00000; energy -668469.838548
Re1 0.00033 -0.00025 0.00047
Re2 -0.00087 0.00102 -0.00038
Re3 0.00042 -0.00042 -0.00001
Re4 0.00422 0.00691 -0.01218
Re5 -0.00082 0.00148 -0.00073
Re6 -0.00055 0.00005 -0.00045
Re7 0.02167 0.03320 -0.00333
Re8 -0.02584 -0.00638 0.01132
Re9 -0.00067 0.00059 0.00044
Re10 0.00391 0.00486 -0.01463
Re11 -0.00031 0.00058 -0.00091
Re12 0.00099 -0.00078 0.00064
Re13 -0.00042 -0.00002 -0.00014
Re14 -0.00033 0.00003 -0.00031
Re15 0.00023 0.00013 0.00096
Re16 0.00107 -0.00026 0.00117
Re17 0.00033 0.00041 -0.00054
Re18 -0.00081 -0.00010 -0.00001
Re19 -0.00129 -0.00072 -0.00093
Re20 -0.00084 0.00064 -0.00043
Re21 -0.02786 -0.00591 -0.01085
Re22 0.00084 0.00072 -0.00020
Re23 -0.00138 0.00203 -0.00013
Re24 -0.02831 0.01655 0.03404
Re25 -0.00056 0.00001 -0.00052
Re26 0.00084 0.00022 -0.00032
Re27 -0.00092 0.00113 0.00052
Re28 0.00065 0.00189 0.00166
Re29 0.00566 0.00522 0.01038
Re30 -0.00016 0.00044 0.00038
Re31 0.02342 0.03398 0.00390
Re32 -0.00033 0.00092 -0.00008
Re33 -0.01768 0.05642 0.02100
Re34 -0.00018 0.00046 0.00046
Re35 0.00383 0.00470 0.01430
Re36 -0.02713 0.01913 -0.03364
Re37 0.00112 -0.00027 -0.00008
Re38 -0.00021 0.00110 -0.00081
Re39 -0.00033 0.00031 0.00056
Re40 -0.00273 0.00031 -0.00148
Re41 -0.00318 -0.00005 0.00254
Re42 0.00002 0.00066 0.00025
Re43 -0.00179 0.00362 -0.00021
Re44 -0.01602 0.05341 -0.02257
Re45 0.00018 0.00040 -0.00042
Re46 -0.00230 0.00072 0.00027
Re47 -0.00295 -0.00185 -0.00010
Re48 -0.00056 -0.00048 -0.00009
Co1 0.00117 0.00049 -0.00201
Co2 -0.00058 0.00059 0.00006
Co3 -0.00030 0.00096 0.00053
Co4 -0.00018 0.00280 0.00113
Co5 0.00085 0.00060 0.00167
Co6 -0.00054 0.00010 -0.00052
Co7 -0.00067 -0.00019 0.00001
Co8 -0.00067 -0.00061 -0.00145
Au1 -0.00188 -0.00007 0.00238
Au2 0.10091 -0.24632 0.00104
Au3 -0.00068 0.00331 -0.00199
Au4 -0.00084 0.00055 0.00007
Au5 0.00255 0.00217 0.00040
Au6 -0.00041 -0.00117 -0.00020
Au7 -0.00084 0.00092 -0.00004
Au8 -0.00031 -0.00084 0.00012

Au2 moved by 0.00662 -0.01346 0.00000; energy -668469.838528
Re1 -0.00049 0.00012 -0.00011
Re2 -0.00050 0.00078 0.00053
Re3 0.00052 0.00020 0.00057
Re4 -0.00608 -0.00613 0.01081
Re5 -0.00043 -0.00131 0.00185
Re6 0.00051 0.00017 -0.00016
Re7 -0.02180 -0.03291 0.00350
Re8 0.02542 0.00598 -0.00998
Re9 -0.00005 -0.00008 -0.00019
Re10 -0.00352 -0.00578 0.01516
Re11 -0.00078 0.00032 0.00002
Re12 0.00105 -0.00059 -0.00016
Re13 0.00020 0.00047 -0.00052
Re14 0.00005 0.00036 -0.00101
Re15 0.00015 -0.00001 -0.00008
Re16 0.00063 -0.00068 -0.00090
Re17 0.00021 -0.00011 0.00073
Re18 -0.00025 -0.00050 -0.00004
Re19 0.00216 -0.00070 0.00033
Re20 -0.00064 0.00016 0.00020
Re21 0.02658 0.00734 0.01117
Re22 0.00072 -0.00184 -0.00002
Re23 -0.00012 -0.00118 -0.00006
Re24 0.03072 -0.01799 -0.03616
Re25 0.00176 -0.00108 -0.00013
Re26 0.00090 -0.00047 -0.00031
Re27 -0.00061 -0.00004 0.00009
Re28 0.00012 -0.00172 -0.00150
Re29 -0.00451 -0.00585 -0.01063
Re30 0.00037 -0.00073 0.00044
Re31 -0.02164 -0.03484 -0.00345
Re32 0.00019 -0.00027 -0.00009
Re33 0.01696 -0.05312 -0.02053
Re34 -0.00090 0.00046 -0.00008
Re35 -0.00318 -0.00622 -0.01403
Re36 0.02570 -0.01661 0.03195
Re37 0.00125 0.00027 0.00086
Re38 -0.00015 -0.00060 0.00049
Re39 -0.00002 0.00017 0.00001
Re40 0.00077 0.00016 -0.00017
Re41 0.00110 0.00038 -0.00120
Re42 0.00091 -0.00176 -0.00066
Re43 0.00182 -0.00327 0.00024
Re44 0.01850 -0.05856 0.02402
Re45 0.00128 -0.00129 -0.00018
Re46 0.00077 0.00065 0.00062
Re47 0.00338 -0.00004 -0.00018
Re48 0.00010 0.00047 0.00116
Co1 -0.00142 -0.00064 0.00183
Co2 0.00069 0.00004 -0.00029
Co3 0.00008 -0.00106 -0.00027
Co4 0.00048 -0.00225 -0.00175
Co5 -0.00168 -0.00069 -0.00149
Co6 0.00065 -0.00029 0.00006
Co7 0.00052 -0.00086 0.00036
Co8 0.00145 0.00111 0.00212
Au1 0.00048 0.00046 -0.00195
Au2 -0.10120 0.24689 -0.00240
Au3 0.00018 -0.00372 0.00180
Au4 0.00033 -0.00042 -0.00007
Au5 -0.00227 -0.00261 0.00014
Au6 0.00057 0.00102 -0.00003
Au7 0.00147 -0.00051 -0.00027
Au8 0.00054 0.00137 -0.00003

Au2 moved by -0.00395 -0.00634 0.01301; energy -668469.838510
Re1 -0.00005 -0.00010 -0.00067
Re2 -0.00123 0.00037 0.00050
Re3 0.00082 -0.00017 0.00027
Re4 -0.01791 -0.02777 0.04630
Re5 -0.00218 -0.00278 0.00244
Re6 -0.00041 -0.00016 0.00077
Re7 -0.01874 -0.03117 0.00249
Re8 -0.03530 -0.00210 0.01284
Re9 -0.00093 0.00069 -0.00055
Re10 -0.01166 -0.02025 0.05116
Re11 -0.00048 0.00052 0.00044
Re12 0.00115 -0.00065 0.00047
Re13 -0.00022 0.00084 -0.00098
Re14 -0.00062 0.00017 -0.00061
Re15 -0.00053 0.00047 0.00056
Re16 -0.00005 0.00009 0.00009
Re17 0.00019 0.00107 -0.00097
Re18 -0.00086 0.00012 0.00111
Re19 -0.00106 -0.00096 -0.00140
Re20 -0.00110 -0.00087 -0.00022
Re21 0.00071 0.00142 -0.00062
Re22 0.00178 -0.00100 0.00050
Re23 -0.00195 0.00248 0.00085
Re24 -0.02126 0.01302 0.02140
Re25 0.00097 -0.00001 0.00261
Re26 0.00121 -0.00047 -0.00033
Re27 0.00004 0.00060 0.00007
Re28 0.00078 0.00036 -0.00089
Re29 0.00955 0.01295 0.02372
Re30 0.00023 -0.00002 0.00084
Re31 -0.01868 -0.03283 -0.00361
Re32 -0.00104 0.00031 -0.00045
Re33 0.00110 -0.00154 -0.00029
Re34 -0.00079 0.00010 0.00047
Re35 0.00542 0.00831 0.02193
Re36 0.02162 -0.01410 0.02098
Re37 0.00139 0.00039 -0.00034
Re38 -0.00062 -0.00024 0.00026
Re39 -0.00017 0.00045 0.00051
Re40 -0.00008 -0.00020 -0.00111
Re41 -0.00050 0.00070 -0.00038
Re42 0.00001 -0.00098 0.00036
Re43 0.00067 -0.00067 -0.00085
Re44 0.01196 -0.02965 0.01026
Re45 0.00171 -0.00056 -0.00021
Re46 -0.00125 0.00117 0.00104
Re47 0.00219 -0.00070 0.00074
Re48 0.00004 0.00004 0.00060
Co1 -0.00288 -0.00375 0.00718
Co2 0.00008 0.00031 0.00005
Co3 -0.00025 -0.00087 0.00056
Co4 0.00073 0.00135 -0.00276
Co5 0.00096 0.00197 0.00412
Co6 0.00025 -0.00008 -0.00020
Co7 -0.00013 -0.00073 0.00105
Co8 0.00253 0.00042 0.00174
Au1 -0.00197 0.00191 0.00247
Au2 0.08046 0.12860 -0.22513
Au3 0.00029 -0.00319 -0.00003
Au4 -0.00028 -0.00017 0.00045
Au5 -0.00142 -0.00276 0.00036
Au6 0.00033 0.00070 -0.00170
Au7 0.00037 0.00002 -0.00025
Au8 -0.00296 -0.00037 0.00001

Au2 moved by 0.00395 0.00634 -0.01301; energy -668469.838498
Re1 -0.00015 -0.00004 0.00098
Re2 -0.00012 0.00153 -0.00050
Re3 0.00012 -0.00006 0.00029
Re4 0.01487 0.02611 -0.04399
Re5 0.00087 0.00286 -0.00115
Re6 0.00024 0.00030 -0.00122
Re7 0.01911 0.03180 -0.00255
Re8 0.03416 0.00200 -0.01131
Re9 0.00012 -0.00017 0.00085
Re10 0.01303 0.02098 -0.05496
Re11 -0.00066 0.00033 -0.00132
Re12 0.00089 -0.00072 -0.00002
Re13 0.00000 -0.00040 0.00031
Re14 0.00033 0.00023 -0.00071
Re15 0.00092 -0.00040 0.00026
Re16 0.00177 -0.00108 0.00013
Re17 0.00030 -0.00072 0.00109
Re18 -0.00015 -0.00067 -0.00109
Re19 0.00186 -0.00046 0.00075
Re20 -0.00033 0.00166 0.00005
Re21 -0.00230 -0.00016 0.00089
Re22 -0.00020 -0.00016 -0.00071
Re23 0.00046 -0.00168 -0.00101
Re24 0.02284 -0.01405 -0.02248
Re25 0.00026 -0.00100 -0.00349
Re26 0.00052 0.00024 -0.00028
Re27 -0.00162 0.00048 0.00045
Re28 -0.00003 -0.00021 0.00102
Re29 -0.00811 -0.01310 -0.02338
Re30 0.00003 -0.00026 0.00003
Re31 0.01996 0.03160 0.00417
Re32 0.00096 0.00024 0.00024
Re33 -0.00033 0.00092 -0.00075
Re34 -0.00021 0.00094 -0.00003
Re35 -0.00488 -0.01023 -0.02216
Re36 -0.02228 0.01629 -0.02157
Re37 0.00097 -0.00039 0.00112
Re38 0.00034 0.00076 -0.00075
Re39 -0.00017 -0.00001 0.00005
Re40 -0.00202 0.00069 -0.00059
Re41 -0.00145 -0.00043 0.00162
Re42 0.00087 -0.00020 -0.00064
Re43 -0.00065 0.00098 0.00092
Re44 -0.01061 0.02774 -0.01012
Re45 -0.00029 -0.00028 -0.00042
Re46 -0.00035 0.00019 -0.00014
Re47 -0.00172 -0.00118 -0.00100
Re48 -0.00051 -0.00007 0.00044
Co1 0.00263 0.00361 -0.00737
Co2 0.00004 0.00033 -0.00028
Co3 0.00007 0.00077 -0.00027
Co4 -0.00044 -0.00077 0.00216
Co5 -0.00183 -0.00209 -0.00400
Co6 -0.00014 -0.00010 -0.00025
Co7 -0.00002 -0.00032 -0.00067
Co8 -0.00171 0.00006 -0.00107
Au1 0.00055 -0.00145 -0.00202
Au2 -0.07983 -0.12662 0.22531
Au3 -0.00079 0.00276 -0.00011
Au4 -0.00022 0.00031 -0.00045
Au5 0.00168 0.00229 0.00018
Au6 -0.00017 -0.00084 0.00147
Au7 0.00027 0.00042 -0.00005
Au8 0.00329 0.00091 0.00006

Au3 moved by 0.01500 0.00000 0.00000; energy -668469.838494
Re1 0.00047 0.00005 0.00094
Re2 0.00255 0.00772 0.01092
Re3 0.00520 0.00824 -0.01399
Re4 -0.00100 0.00020 -0.00052
Re5 -0.00063 0.00014 0.00108
Re6 -0.00022 0.00017 -0.00060
Re7 -0.00009 0.00049 -0.00043
Re8 -0.00001 0.00003 0.00044
Re9 -0.00044 0.00068 0.00080
Re10 0.00575 -0.02780 -0.01095
Re11 0.06081 0.01008 -0.02495
Re12 0.02111 0.03480 -0.00379
Re13 -0.00016 0.00033 -0.00023
Re14 -0.00003 -0.00098 0.00071
Re15 0.00038 0.00010 0.00122
Re16 0.00063 -0.00079 -0.00001
Re17 0.00032 0.00012 0.00006
Re18 -0.00057 -0.00080 0.00006
Re19 0.00046 -0.00101 0.00024
Re20 0.00000 0.00062 -0.00049
Re21 0.00001 -0.00159 0.00036
Re22 0.05726 0.00719 0.02185
Re23 0.00556 -0.02461 0.01089
Re24 0.00092 -0.00202 -0.00085
Re25 0.00103 -0.00071 -0.00021
Re26 0.00209 0.00039 -0.00156
Re27 0.00070 0.00158 0.00160
Re28 0.00033 0.00030 0.00060
Re29 0.00064 0.00049 -0.00102
Re30 0.00096 -0.00113 0.00015
Re31 0.03020 -0.01975 0.03635
Re32 0.00279 0.00560 0.01336
Re33 0.00521 0.00712 -0.01966
Re34 0.00021 0.00070 -0.00009
Re35 0.00051 -0.00060 -0.00006
Re36 0.02082 0.03435 0.00297
Re37 0.00191 -0.00034 0.00010
Re38 0.00011 0.00029 -0.00105
Re39 0.00141 -0.00176 -0.00107
Re40 -0.00007 0.00014 -0.00066
Re41 -0.00081 -0.00008 0.00050
Re42 0.00004 -0.00083 -0.00078
Re43 0.02604 -0.01562 -0.03212
Re44 0.00075 -0.00283 0.00000
Re45 0.00311 -0.00006 -0.00054
Re46 -0.00035 0.00039 0.00062
Re47 0.00097 -0.00114 -0.00019
Re48 0.00393 0.00025 -0.00020
Co1 -0.00075 -0.00142 -0.00163
Co2 0.00082 0.00011 -0.00016
Co3 0.00229 0.00040 -0.00118
Co4 0.00092 0.00048 -0.00003
Co5 -0.00006 -0.00057 0.00033
Co6 0.00023 0.00119 0.00120
Co7 0.00033 -0.00107 -0.00002
Co8 0.00118 -0.00008 0.00014
Au1 -0.00060 0.00149 -0.00124
Au2 -0.00094 -0.00058 -0.00046
Au3 -0.27003 -0.01992 0.00905
Au4 0.00010 -0.00108 0.00209
Au5 0.00351 0.00094 0.00228
Au6 0.00131 0.00311 -0.00008
Au7 -0.00039 -0.00079 -0.00030
Au8 0.00128 -0.00035 0.00022

Au3 moved by -0.01500 0.00000 0.00000; energy -668469.838524
Re1 -0.00054 -0.00019 -0.00066
Re2 -0.00376 -0.00587 -0.01078
Re3 -0.00441 -0.00860 0.01457
Re4 -0.00087 0.00040 -0.00090
Re5 -0.00057 0.00007 0.00005
Re6 0.00015 0.00003 -0.00004
Re7 0.00074 0.00069 0.00059
Re8 -0.00012 -0.00055 0.00093
Re9 -0.00030 -0.00011 -0.00050
Re10 -0.00526 0.02663 0.01148
Re11 -0.05754 -0.00904 0.02241
Re12 -0.01861 -0.03504 0.00423
Re13 -0.00010 0.00010 -0.00046
Re14 -0.00035 0.00143 -0.00209
Re15 -0.00005 0.00003 -0.00038
Re16 0.00106 -0.00014 0.00022
Re17 0.00022 0.00023 0.00008
Re18 -0.00044 0.00022 -0.00009
Re19 0.00042 -0.00040 -0.00079
Re20 -0.00141 0.00015 0.00032
Re21 -0.00158 0.00297 -0.00004
Re22 -0.06001 -0.00846 -0.02347
Re23 -0.00726 0.02572 -0.01106
Re24 -0.00004 0.00145 0.00020
Re25 0.00017 -0.00032 -0.00043
Re26 -0.00031 -0.00057 0.00096
Re27 -0.00224 -0.00053 -0.00102
Re28 0.00043 -0.00019 -0.00044
Re29 0.00052 -0.00101 0.00075
Re30 -0.00071 0.00080 0.00064
Re31 -0.02787 0.01693 -0.03452
Re32 -0.00291 -0.00498 -0.01361
Re33 -0.00407 -0.00776 0.01865
Re34 -0.00114 0.00027 0.00045
Re35 0.00018 -0.00097 0.00037
Re36 -0.02127 -0.03382 -0.00334
Re37 0.00041 0.00034 0.00068
Re38 -0.00042 0.00019 0.00066
Re39 -0.00169 0.00215 0.00158
Re40 -0.00199 0.00036 -0.00106
Re41 -0.00122 0.00039 0.00078
Re42 0.00084 -0.00022 0.00034
Re43 -0.02743 0.01693 0.03358
Re44 0.00004 0.00175 -0.00010
Re45 -0.00175 -0.00073 -0.00006
Re46 -0.00123 0.00092 0.00033
Re47 -0.00055 -0.00071 -0.00012
Re48 -0.00443 -0.00030 0.00135
Co1 0.00050 0.00124 0.00141
Co2 -0.00069 0.00051 -0.00007
Co3 -0.00255 -0.00052 0.00149
Co4 -0.00066 0.00015 -0.00056
Co5 -0.00079 0.00051 -0.00017
Co6 -0.00012 -0.00138 -0.00168
Co7 -0.00046 0.00002 0.00039
Co8 -0.00041 0.00056 0.00051
Au1 -0.00077 -0.00111 0.00162
Au2 0.00058 0.00112 -0.00042
Au3 0.26956 0.01955 -0.00863
Au4 -0.00061 0.00125 -0.00214
Au5 -0.00309 -0.00133 -0.00165
Au6 -0.00116 -0.00326 -0.00014
Au7 0.00103 0.00121 -0.00003
Au8 -0.00105 0.00086 -0.00013

Au3 moved by -0.00662 0.01346 0.00000; energy -668469.838515
Re1 -0.00023 0.00004 0.00035
Re2 0.00373 0.00674 0.01048
Re3 0.00614 0.00697 -0.01324
Re4 -0.00080 0.00038 -0.00127
Re5 -0.00077 0.00001 0.00039
Re6 0.00010 -0.00004 -0.00052
Re7 0.00051 0.00032 0.00057
Re8 0.00026 0.00040 0.00036
Re9 -0.00038 -0.00006 0.00067
Re10 -0.01793 0.05800 0.02430
Re11 -0.02630 -0.00620 0.01056
Re12 0.02356 0.03405 -0.00408
Re13 -0.00064 0.00023 0.00030
Re14 0.00009 0.00033 -0.00128
Re15 -0.00149 0.00018 -0.00151
Re16 0.00097 -0.00031 0.00015
Re17 0.00020 -0.00021 0.00034
Re18 -0.00080 -0.00044 -0.00025
Re19 0.00065 -0.00040 -0.00086
Re20 -0.00242 -0.00011 0.00028
Re21 -0.00133 0.00195 0.00033
Re22 -0.02404 -0.00677 -0.01052
Re23 -0.02035 0.05792 -0.02373
Re24 -0.00104 0.00335 0.00032
Re25 0.00029 0.00020 -0.00115
Re26 0.00130 0.00151 -0.00160
Re27 -0.00074 0.00171 0.00158
Re28 0.00069 0.00074 0.00066
Re29 0.00106 -0.00026 -0.00077
Re30 -0.00099 0.00019 0.00014
Re31 -0.02792 0.01650 -0.03399
Re32 0.00345 0.00565 0.01445
Re33 0.00495 0.00586 -0.01730
Re34 -0.00056 0.00061 0.00049
Re35 0.00008 0.00004 0.00029
Re36 0.02082 0.03127 0.00242
Re37 0.00074 -0.00006 0.00040
Re38 -0.00233 0.00050 0.00106
Re39 -0.00035 0.00061 0.00120
Re40 -0.00114 0.00071 -0.00023
Re41 -0.00125 0.00080 -0.00002
Re42 0.00039 -0.00095 0.00027
Re43 -0.02651 0.01597 0.03322
Re44 -0.00001 0.00090 -0.00015
Re45 -0.00292 -0.00102 0.00008
Re46 -0.00102 0.00139 0.00034
Re47 -0.00029 -0.00050 -0.00013
Re48 -0.00217 -0.00052 0.00095
Co1 -0.00106 -0.00126 0.00157
Co2 -0.00048 0.00082 0.00011
Co3 -0.00081 -0.00108 0.00003
Co4 0.00013 0.00121 -0.00050
Co5 -0.00115 0.00015 -0.00015
Co6 0.00133 0.00038 0.00184
Co7 -0.00070 -0.00044 0.00037
Co8 -0.00021 0.00077 0.00026
Au1 0.00018 0.00094 -0.00094
Au2 -0.00069 0.00368 -0.00222
Au3 0.10086 -0.24875 0.00600
Au4 -0.00148 -0.00018 -0.00201
Au5 -0.00025 -0.00162 0.00019
Au6 0.00231 0.00249 -0.00022
Au7 -0.00028 0.00362 0.00154
Au8 -0.00098 0.00110 -0.00022

Au3 moved by 0.00662 -0.01346 0.00000; energy -668469.838535
Re1 0.00005 -0.00021 -0.00001
Re2 -0.00508 -0.00481 -0.01038
Re3 -0.00523 -0.00740 0.01385
Re4 -0.00105 0.00022 -0.00015
Re5 -0.00044 0.00022 0.00073
Re6 -0.00018 0.00023 -0.00012
Re7 0.00015 0.00087 -0.00041
Re8 -0.00040 -0.00090 0.00101
Re9 -0.00034 0.00062 -0.00037
Re10 0.02003 -0.06302 -0.02547
Re11 0.02551 0.00700 -0.01146
Re12 -0.02066 -0.03444 0.00453
Re13 0.00036 0.00026 -0.00099
Re14 -0.00041 0.00009 -0.00010
Re15 0.00176 -0.00001 0.00234
Re16 0.00073 -0.00067 0.00008
Re17 0.00030 0.00054 -0.00021
Re18 -0.00023 -0.00015 0.00021
Re19 0.00021 -0.00103 0.00030
Re20 0.00106 0.00092 -0.00047
Re21 -0.00024 -0.00050 -0.00001
Re22 0.02538 0.00569 0.01033
Re23 0.01702 -0.05316 0.02206
Re24 0.00194 -0.00391 -0.00096
Re25 0.00094 -0.00134 0.00046
Re26 0.00048 -0.00170 0.00100
Re27 -0.00081 -0.00066 -0.00099
Re28 0.00005 -0.00058 -0.00053
Re29 0.00016 -0.00025 0.00052
Re30 0.00123 -0.00052 0.00064
Re31 0.03041 -0.01912 0.03583
Re32 -0.00344 -0.00507 -0.01463
Re33 -0.00389 -0.00635 0.01615
Re34 -0.00051 0.00038 -0.00005
Re35 0.00070 -0.00171 -0.00006
Re36 -0.02151 -0.03036 -0.00283
Re37 0.00166 0.00007 0.00038
Re38 0.00208 -0.00006 -0.00145
Re39 0.00001 -0.00017 -0.00068
Re40 -0.00094 -0.00020 -0.00147
Re41 -0.00076 -0.00051 0.00125
Re42 0.00050 -0.00009 -0.00071
Re43 0.02504 -0.01485 -0.03183
Re44 0.00079 -0.00207 0.00008
Re45 0.00420 0.00022 -0.00071
Re46 -0.00063 0.00005 0.00054
Re47 0.00086 -0.00133 -0.00009
Re48 0.00168 0.00049 0.00018
Co1 0.00083 0.00111 -0.00179
Co2 0.00060 -0.00019 -0.00033
Co3 0.00062 0.00097 0.00022
Co4 0.00014 -0.00059 -0.00009
Co5 0.00029 -0.00022 0.00031
Co6 -0.00124 -0.00057 -0.00231
Co7 0.00056 -0.00061 0.00000
Co8 0.00098 -0.00030 0.00038
Au1 -0.00155 -0.00055 0.00132
Au2 0.00036 -0.00325 0.00143
Au3 -0.10159 0.24822 -0.00532
Au4 0.00094 0.00032 0.00197
Au5 0.00055 0.00120 0.00038
Au6 -0.00215 -0.00264 0.00001
Au7 0.00089 -0.00309 -0.00179
Au8 0.00121 -0.00059 0.00031

Au3 moved by -0.00395 -0.00634 0.01301; energy -668469.838354
Re1 -0.00060 -0.00068 0.00044
Re2 0.00756 0.01450 0.02300
Re3 -0.01951 -0.03108 0.05411
Re4 -0.00064 0.00032 -0.00063
Re5 -0.00042 -0.00002 0.00037
Re6 0.00043 0.00070 -0.00029
Re7 0.00041 0.00083 0.00006
Re8 -0.00048 -0.00095 0.00137
Re9 -0.00063 -0.00006 -0.00013
Re10 0.00031 0.00124 -0.00079
Re11 -0.03268 -0.00282 0.01000
Re12 -0.01926 -0.03373 0.00392
Re13 0.00024 -0.00052 -0.00012
Re14 0.00018 0.00072 -0.00163
Re15 0.00093 -0.00042 0.00044
Re16 0.00088 -0.00019 0.00019
Re17 0.00017 0.00048 -0.00001
Re18 -0.00036 -0.00010 -0.00066
Re19 0.00029 -0.00066 -0.00022
Re20 0.00077 0.00007 0.00036
Re21 -0.00043 0.00024 0.00067
Re22 -0.00044 -0.00016 -0.00077
Re23 0.01048 -0.02757 0.01066
Re24 0.00090 -0.00163 -0.00135
Re25 0.00114 -0.00062 0.00067
Re26 -0.00096 -0.00268 0.00104
Re27 -0.00068 0.00091 -0.00043
Re28 0.00035 -0.00035 -0.00040
Re29 0.00080 -0.00095 0.00050
Re30 0.00012 0.00039 0.00369
Re31 0.02466 -0.01513 0.02412
Re32 0.00584 0.00990 0.02426
Re33 -0.01730 -0.02668 0.06467
Re34 -0.00074 0.00158 0.00019
Re35 -0.00069 -0.00208 0.00021
Re36 -0.02042 -0.03048 -0.00422
Re37 0.00121 0.00037 0.00117
Re38 0.00060 0.00047 -0.00095
Re39 -0.00090 0.00092 -0.00005
Re40 -0.00139 0.00044 -0.00132
Re41 -0.00113 0.00018 0.00064
Re42 0.00052 0.00004 -0.00052
Re43 -0.02218 0.01417 0.02049
Re44 -0.00041 0.00093 0.00071
Re45 -0.00048 -0.00007 0.00035
Re46 -0.00006 0.00076 0.00011
Re47 0.00027 -0.00176 -0.00025
Re48 -0.00010 0.00012 -0.00020
Co1 -0.00088 0.00186 0.00095
Co2 -0.00029 0.00003 0.00050
Co3 -0.00205 -0.00044 -0.00076
Co4 -0.00035 0.00003 -0.00011
Co5 -0.00019 0.00016 0.00015
Co6 0.00125 0.00165 0.00362
Co7 -0.00015 -0.00023 0.00014
Co8 0.00013 0.00032 0.00125
Au1 -0.00222 -0.00300 0.00626
Au2 0.00054 -0.00279 -0.00036
Au3 0.08635 0.13465 -0.24392
Au4 0.00188 -0.00041 0.00218
Au5 0.00042 0.00077 -0.00159
Au6 -0.00156 -0.00256 0.00014
Au7 0.00093 0.00080 -0.00183
Au8 0.00005 0.00029 -0.00012

Au3 moved by 0.00395 0.00634 -0.01301; energy -668469.838340
Re1 0.00057 0.00063 -0.00031
Re2 -0.00909 -0.01309 -0.02338
Re3 0.02221 0.03329 -0.05787
Re4 -0.00120 0.00029 -0.00077
Re5 -0.00079 0.00023 0.00074
Re6 -0.00050 -0.00045 -0.00032
Re7 0.00023 0.00037 0.00012
Re8 0.00038 0.00049 0.00001
Re9 -0.00016 0.00053 0.00038
Re10 0.00022 -0.00199 0.00139
Re11 0.03246 0.00345 -0.01110
Re12 0.02171 0.03295 -0.00330
Re13 -0.00046 0.00108 -0.00071
Re14 -0.00045 -0.00033 0.00032
Re15 -0.00056 0.00055 0.00043
Re16 0.00082 -0.00075 0.00004
Re17 0.00035 -0.00014 0.00013
Re18 -0.00064 -0.00049 0.00063
Re19 0.00060 -0.00077 -0.00031
Re20 -0.00215 0.00072 -0.00057
Re21 -0.00116 0.00123 -0.00036
Re22 0.00195 -0.00068 0.00068
Re23 -0.01269 0.02910 -0.01100
Re24 -0.00003 0.00112 0.00073
Re25 0.00004 -0.00050 -0.00142
Re26 0.00280 0.00259 -0.00185
Re27 -0.00086 0.00018 0.00105
Re28 0.00045 0.00050 0.00063
Re29 0.00036 0.00034 -0.00057
Re30 0.00009 -0.00079 -0.00266
Re31 -0.02293 0.01287 -0.02330
Re32 -0.00572 -0.00905 -0.02399
Re33 0.01697 0.02420 -0.06076
Re34 -0.00024 -0.00058 0.00020
Re35 0.00139 0.00047 0.00006
Re36 0.02010 0.03161 0.00370
Re37 0.00113 -0.00041 -0.00043
Re38 -0.00099 0.00004 0.00063
Re39 0.00054 -0.00043 0.00062
Re40 -0.00069 0.00012 -0.00032
Re41 -0.00096 0.00003 0.00081
Re42 0.00034 -0.00106 0.00009
Re43 0.02149 -0.01339 -0.02021
Re44 0.00120 -0.00207 -0.00083
Re45 0.00191 -0.00072 -0.00097
Re46 -0.00155 0.00064 0.00079
Re47 0.00025 -0.00012 -0.00002
Re48 -0.00031 -0.00016 0.00133
Co1 0.00067 -0.00207 -0.00120
Co2 0.00040 0.00060 -0.00073
Co3 0.00179 0.00033 0.00102
Co4 0.00062 0.00057 -0.00050
Co5 -0.00065 -0.00024 0.00001
Co6 -0.00112 -0.00179 -0.00403
Co7 0.00001 -0.00082 0.00022
Co8 0.00064 0.00014 -0.00061
Au1 0.00085 0.00337 -0.00588
Au2 -0.00087 0.00323 -0.00049
Au3 -0.08783 -0.13666 0.24277
Au4 -0.00247 0.00056 -0.00225
Au5 -0.00010 -0.00118 0.00217
Au6 0.00176 0.00246 -0.00034
Au7 -0.00031 -0.00036 0.00152
Au8 0.00016 0.00021 0.00018

Au4 moved by 0.01500 0.00000 0.00000; energy -668469.838526
Re1 0.00453 -0.00008 0.00003
Re2 0.00477 -0.02515 0.01046
Re3 0.06446 0.00923 0.02390
Re4 0.00006 0.00118 -0.00075
Re5 0.00008 -0.00360 0.00049
Re6 0.02612 -0.01717 -0.03330
Re7 -0.00039 0.00062 -0.00009
Re8 0.00109 -0.00013 -0.00052
Re9 0.00031 0.00001 -0.00006
Re10 -0.00009 0.00024 0.00095
Re11 0.00088 -0.00156 0.00219
Re12 0.00242 -0.00116 0.00036
Re13 0.01500 0.02900 0.00241
Re14 0.05879 0.00945 -0.02360
Re15 0.00563 -0.02522 -0.01035
Re16 0.00346 0.00613 -0.01581
Re17 0.00399 0.00828 0.02039
Re18 0.02447 -0.01675 0.03166
Re19 0.00082 -0.00140 -0.00028
Re20 0.00038 0.00007 0.00042
Re21 0.00000 0.00053 0.00139
Re22 0.00501 0.00802 -0.01442
Re23 0.00242 0.00996 0.01634
Re24 0.00085 -0.00076 -0.00070
Re25 0.00184 -0.00244 -0.00093
Re26 0.00191 0.00044 -0.00011
Re27 0.00017 0.00052 0.00060
Re28 0.00094 -0.00238 0.00039
Re29 0.00234 0.00030 0.00011
Re30 0.00004 -0.00003 0.00102
Re31 -0.00020 -0.00097 0.00015
Re32 0.00034 0.00043 -0.00010
Re33 0.00037 -0.00059 -0.00083
Re34 0.00054 -0.00101 -0.00168
Re35 0.00038 -0.00076 -0.00034
Re36 0.00063 0.00020 0.00020
Re37 0.01637 0.02674 -0.00209
Re38 0.00056 -0.00018 -0.00059
Re39 0.00149 0.00049 0.00008
Re40 -0.00118 0.00057 -0.00121
Re41 -0.00129 0.00059 0.00070
Re42 0.00038 -0.00073 -0.00078
Re43 -0.00035 0.00044 0.00061
Re44 0.00045 -0.00084 0.00017
Re45 0.00117 -0.00063 -0.00029
Re46 0.00071 0.00203 0.00155
Re47 0.00128 -0.00009 -0.00131
Re48 0.00177 -0.00028 0.00058
Co1 0.00048 0.00008 -0.00036
Co2 -0.00106 -0.00087 -0.00007
Co3 -0.00015 0.00127 -0.00185
Co4 0.00014 -0.00108 -0.00195
Co5 0.00022 -0.00030 0.00021
Co6 -0.00067 -0.00135 -0.00010
Co7 0.00156 0.00337 0.00033
Co8 0.00306 0.00064 0.00181
Au1 0.00275 0.00151 -0.00202
Au2 0.00053 -0.00003 -0.00040
Au3 0.00013 -0.00146 0.00200
Au4 -0.26488 -0.01329 -0.00579
Au5 0.00083 -0.00013 0.00014
Au6 0.00041 -0.00083 -0.00023
Au7 0.00038 0.00143 0.00114
Au8 0.00053 -0.00055 0.00012

Au4 moved by -0.01500 0.00000 0.00000; energy -668469.838572
Re1 -0.00469 -0.00005 0.00020
Re2 -0.00594 0.02669 -0.01035
Re3 -0.05884 -0.00935 -0.02190
Re4 -0.00188 -0.00056 -0.00067
Re5 -0.00126 0.00370 0.00063
Re6 -0.02473 0.01627 0.03140
Re7 0.00104 0.00057 0.00023
Re8 -0.00118 -0.00035 0.00187
Re9 -0.00107 0.00051 0.00037
Re10 0.00043 -0.00116 -0.00034
Re11 -0.00191 0.00238 -0.00297
Re12 -0.00031 -0.00021 0.00014
Re13 -0.01483 -0.02746 -0.00311
Re14 -0.06358 -0.00921 0.02372
Re15 -0.00541 0.02554 0.01118
Re16 -0.00178 -0.00701 0.01616
Re17 -0.00331 -0.00795 -0.02003
Re18 -0.02693 0.01720 -0.03298
Re19 0.00005 -0.00003 -0.00026
Re20 -0.00182 0.00070 -0.00057
Re21 -0.00161 0.00095 -0.00108
Re22 -0.00325 -0.00912 0.01421
Re23 -0.00413 -0.00923 -0.01663
Re24 0.00001 0.00013 0.00000
Re25 -0.00064 0.00137 0.00015
Re26 -0.00007 -0.00069 -0.00045
Re27 -0.00170 0.00064 -0.00004
Re28 -0.00024 0.00263 -0.00023
Re29 -0.00119 -0.00080 -0.00038
Re30 0.00020 -0.00030 -0.00022
Re31 0.00114 -0.00083 0.00028
Re32 -0.00046 0.00011 -0.00011
Re33 0.00069 0.00000 -0.00014
Re34 -0.00167 0.00204 0.00219
Re35 0.00031 -0.00080 0.00068
Re36 -0.00056 0.00155 -0.00056
Re37 -0.01440 -0.02783 0.00289
Re38 -0.00091 0.00062 0.00022
Re39 -0.00194 -0.00002 0.00053
Re40 -0.00091 -0.00016 -0.00051
Re41 -0.00068 -0.00022 0.00054
Re42 0.00050 -0.00030 0.00033
Re43 0.00037 -0.00009 -0.00043
Re44 0.00033 -0.00035 -0.00026
Re45 0.00024 -0.00014 -0.00034
Re46 -0.00228 -0.00066 -0.00065
Re47 -0.00079 -0.00179 0.00104
Re48 -0.00232 0.00028 0.00050
Co1 -0.00072 -0.00024 0.00013
Co2 0.00119 0.00149 -0.00016
Co3 -0.00003 -0.00137 0.00214
Co4 0.00012 0.00171 0.00140
Co5 -0.00105 0.00021 -0.00007
Co6 0.00075 0.00118 -0.00036
Co7 -0.00172 -0.00445 0.00002
Co8 -0.00236 -0.00015 -0.00119
Au1 -0.00401 -0.00110 0.00234
Au2 -0.00088 0.00058 -0.00047
Au3 -0.00058 0.00090 -0.00209
Au4 0.26407 0.01363 0.00517
Au5 -0.00054 -0.00029 0.00041
Au6 -0.00026 0.00069 -0.00001
Au7 0.00024 -0.00102 -0.00145
Au8 -0.00029 0.00105 -0.00004

Au4 moved by -0.00662 0.01346 0.00000; energy -668469.838522
Re1 -0.00228 0.00000 0.00034
Re2 -0.01866 0.05852 -0.02200
Re3 -0.02562 -0.00544 -0.01044
Re4 -0.00290 -0.00081 -0.00082
Re5 -0.00072 0.00233 0.00058
Re6 -0.02648 0.01671 0.03184
Re7 0.00060 -0.00011 0.00034
Re8 -0.00089 0.00041 0.00134
Re9 -0.00077 0.00094 0.00120
Re10 -0.00152 -0.00071 -0.00156
Re11 -0.00042 0.00065 -0.00146
Re12 0.00072 -0.00058 -0.00029
Re13 0.01894 0.02879 0.00337
Re14 -0.02722 -0.00682 0.01074
Re15 -0.01678 0.05631 0.02274
Re16 0.00537 0.00486 -0.01714
Re17 0.00618 0.00694 0.01972
Re18 -0.02798 0.01637 -0.03353
Re19 -0.00035 -0.00044 0.00005
Re20 -0.00136 0.00104 -0.00102
Re21 -0.00141 0.00161 -0.00001
Re22 0.00666 0.00536 -0.01371
Re23 0.00652 0.01018 0.01827
Re24 -0.00074 0.00130 -0.00022
Re25 -0.00217 0.00347 0.00020
Re26 0.00076 0.00035 -0.00065
Re27 -0.00092 0.00155 0.00010
Re28 0.00053 0.00145 -0.00006
Re29 -0.00246 -0.00078 -0.00081
Re30 -0.00020 -0.00060 -0.00018
Re31 0.00039 -0.00164 0.00040
Re32 -0.00043 -0.00006 -0.00003
Re33 0.00031 0.00007 -0.00054
Re34 -0.00017 0.00044 0.00075
Re35 -0.00182 0.00016 0.00221
Re36 -0.00113 0.00234 -0.00042
Re37 0.01901 0.02519 -0.00181
Re38 -0.00039 0.00156 -0.00002
Re39 -0.00087 0.00103 0.00081
Re40 -0.00028 0.00053 -0.00133
Re41 -0.00061 -0.00051 0.00113
Re42 0.00037 -0.00065 0.00040
Re43 0.00056 0.00025 0.00000
Re44 0.00014 -0.00034 -0.00010
Re45 0.00054 -0.00057 -0.00053
Re46 -0.00051 0.00224 0.00146
Re47 0.00065 0.00096 -0.00139
Re48 -0.00098 0.00037 0.00070
Co1 -0.00026 0.00059 -0.00003
Co2 -0.00052 0.00277 -0.00177
Co3 0.00109 0.00065 -0.00177
Co4 -0.00106 -0.00019 0.00130
Co5 -0.00085 0.00065 -0.00006
Co6 -0.00061 0.00234 0.00134
Co7 0.00303 0.00271 0.00016
Co8 -0.00060 -0.00084 0.00049
Au1 -0.00122 -0.00116 0.00059
Au2 -0.00039 0.00093 -0.00042
Au3 -0.00143 -0.00051 -0.00213
Au4 0.10403 -0.24343 -0.00788
Au5 -0.00053 0.00036 0.00022
Au6 -0.00069 -0.00012 0.00002
Au7 0.00142 0.00071 0.00144
Au8 -0.00066 0.00031 -0.00016

Au4 moved by 0.00662 -0.01346 0.00000; energy -668469.838570
Re1 0.00212 -0.00013 -0.00010
Re2 0.01918 -0.06094 0.02352
Re3 0.02696 0.00517 0.01099
Re4 0.00113 0.00146 -0.00060
Re5 -0.00049 -0.00215 0.00053
Re6 0.02804 -0.01745 -0.03383
Re7 0.00004 0.00129 -0.00019
Re8 0.00077 -0.00085 0.00001
Re9 0.00004 -0.00043 -0.00092
Re10 0.00193 -0.00026 0.00221
Re11 -0.00070 0.00021 0.00064
Re12 0.00131 -0.00081 0.00076
Re13 -0.01836 -0.02741 -0.00405
Re14 0.02671 0.00724 -0.01213
Re15 0.01534 -0.05225 -0.02048
Re16 -0.00356 -0.00587 0.01746
Re17 -0.00573 -0.00655 -0.01941
Re18 0.02543 -0.01615 0.03223
Re19 0.00122 -0.00098 -0.00059
Re20 -0.00010 -0.00024 0.00084
Re21 -0.00018 -0.00017 0.00034
Re22 -0.00511 -0.00631 0.01345
Re23 -0.00799 -0.00960 -0.01851
Re24 0.00158 -0.00181 -0.00046
Re25 0.00337 -0.00454 -0.00099
Re26 0.00093 -0.00059 0.00000
Re27 -0.00056 -0.00055 0.00055
Re28 0.00020 -0.00127 0.00020
Re29 0.00353 0.00026 0.00054
Re30 0.00046 0.00028 0.00098
Re31 0.00054 -0.00015 0.00002
Re32 0.00035 0.00062 -0.00017
Re33 0.00075 -0.00064 -0.00046
Re34 -0.00091 0.00055 -0.00027
Re35 0.00246 -0.00169 -0.00183
Re36 0.00125 -0.00066 0.00008
Re37 -0.01743 -0.02605 0.00257
Re38 -0.00001 -0.00098 -0.00027
Re39 0.00057 -0.00057 -0.00027
Re40 -0.00184 -0.00010 -0.00040
Re41 -0.00132 0.00086 0.00011
Re42 0.00051 -0.00040 -0.00084
Re43 -0.00054 0.00012 0.00018
Re44 0.00065 -0.00088 0.00000
Re45 0.00083 -0.00021 -0.00010
Re46 -0.00107 -0.00085 -0.00055
Re47 -0.00014 -0.00285 0.00112
Re48 0.00054 -0.00037 0.00037
Co1 0.00002 -0.00076 -0.00019
Co2 0.00060 -0.00207 0.00151
Co3 -0.00129 -0.00073 0.00205
Co4 0.00130 0.00081 -0.00186
Co5 0.00002 -0.00072 0.00019
Co6 0.00075 -0.00258 -0.00183
Co7 -0.00316 -0.00374 0.00019
Co8 0.00137 0.00131 0.00014
Au1 -0.00016 0.00155 -0.00020
Au2 0.00004 -0.00039 -0.00047
Au3 0.00098 -0.00002 0.00206
Au4 -0.10498 0.24392 0.00756
Au5 0.00083 -0.00079 0.00036
Au6 0.00085 -0.00002 -0.00026
Au7 -0.00079 -0.00030 -0.00173
Au8 0.00090 0.00020 0.00023

Au4 moved by -0.00395 -0.00634 0.01301; energy -668469.838369
Re1 -0.00205 -0.00009 -0.00088
Re2 0.01207 -0.03048 0.01106
Re3 0.00088 -0.00086 0.00038
Re4 -0.00158 0.00075 -0.00032
Re5 -0.00179 0.00217 0.00077
Re6 -0.02079 0.01334 0.02279
Re7 0.00110 0.00053 -0.00075
Re8 -0.00100 -0.00075 0.00144
Re9 -0.00109 0.00077 0.00066
Re10 0.00103 -0.00087 -0.00006
Re11 -0.00111 0.00139 -0.00215
Re12 0.00129 0.00011 0.00138
Re13 -0.01661 -0.02705 -0.00379
Re14 -0.03362 -0.00155 0.01014
Re15 -0.00058 0.00027 -0.00043
Re16 -0.01226 -0.02333 0.05871
Re17 0.00949 0.01480 0.03286
Re18 0.01970 -0.01297 0.02215
Re19 0.00046 -0.00074 0.00341
Re20 -0.00065 -0.00028 0.00071
Re21 0.00028 0.00004 0.00034
Re22 -0.02044 -0.03275 0.05556
Re23 0.01248 0.02216 0.03391
Re24 0.00106 0.00004 0.00065
Re25 0.00155 -0.00178 -0.00124
Re26 0.00034 -0.00138 -0.00041
Re27 -0.00049 0.00038 0.00048
Re28 0.00131 -0.00041 0.00020
Re29 0.00258 -0.00030 0.00064
Re30 0.00017 -0.00005 0.00072
Re31 0.00069 -0.00025 -0.00049
Re32 -0.00033 0.00002 -0.00007
Re33 0.00088 -0.00017 -0.00021
Re34 -0.00163 0.00102 0.00022
Re35 0.00142 -0.00122 -0.00131
Re36 0.00000 0.00001 0.00100
Re37 -0.01382 -0.02352 0.00154
Re38 -0.00123 -0.00017 -0.00011
Re39 -0.00073 0.00079 0.00035
Re40 -0.00098 0.00040 -0.00040
Re41 -0.00090 0.00050 -0.00014
Re42 0.00048 -0.00045 0.00005
Re43 -0.00038 -0.00061 -0.00009
Re44 0.00027 -0.00091 -0.00008
Re45 0.00059 0.00011 -0.00003
Re46 -0.00050 0.00096 0.00033
Re47 -0.00135 -0.00385 0.00147
Re48 -0.00131 -0.00069 0.00141
Co1 -0.00033 -0.00068 0.00069
Co2 0.00110 -0.00189 -0.00094
Co3 -0.00214 -0.00332 0.00783
Co4 -0.00054 0.00231 0.00098
Co5 -0.00064 -0.00024 0.00072
Co6 0.00060 0.00073 -0.00244
Co7 -0.00241 -0.00400 0.00013
Co8 0.00098 0.00093 -0.00186
Au1 -0.00377 -0.00038 0.00005
Au2 -0.00036 0.00020 0.00004
Au3 0.00204 -0.00062 0.00228
Au4 0.07086 0.11207 -0.26296
Au5 0.00016 -0.00050 0.00087
Au6 0.00017 0.00040 -0.00072
Au7 0.00104 0.00139 0.00310
Au8 0.00032 0.00051 -0.00016

Au4 moved by 0.00395 0.00634 -0.01301; energy -668469.838284
Re1 0.00181 -0.00004 0.00113
Re2 -0.01269 0.03159 -0.01087
Re3 0.00018 0.00031 0.00001
Re4 -0.00030 -0.00013 -0.00110
Re5 0.00057 -0.00203 0.00037
Re6 0.02155 -0.01368 -0.02363
Re7 -0.00043 0.00065 0.00088
Re8 0.00096 0.00034 -0.00025
Re9 0.00035 -0.00029 -0.00046
Re10 -0.00075 -0.00003 0.00059
Re11 -0.00009 -0.00051 0.00124
Re12 0.00077 -0.00144 -0.00085
Re13 0.01674 0.02815 0.00321
Re14 0.03244 0.00230 -0.01138
Re15 0.00061 -0.00022 0.00113
Re16 0.01503 0.02443 -0.06315
Re17 -0.00925 -0.01493 -0.03319
Re18 -0.02149 0.01292 -0.02241
Re19 0.00044 -0.00063 -0.00420
Re20 -0.00079 0.00113 -0.00106
Re21 -0.00190 0.00143 -0.00009
Re22 0.02035 0.02931 -0.05138
Re23 -0.01375 -0.02085 -0.03352
Re24 -0.00016 -0.00061 -0.00131
Re25 -0.00031 0.00062 0.00050
Re26 0.00143 0.00119 -0.00019
Re27 -0.00105 0.00062 0.00011
Re28 -0.00056 0.00054 -0.00004
Re29 -0.00146 -0.00024 -0.00088
Re30 0.00007 -0.00030 0.00008
Re31 0.00021 -0.00153 0.00090
Re32 0.00024 0.00052 -0.00014
Re33 0.00021 -0.00042 -0.00078
Re34 0.00064 -0.00011 0.00017
Re35 -0.00064 -0.00042 0.00156
Re36 0.00006 0.00160 -0.00121
Re37 0.01586 0.02298 -0.00095
Re38 0.00089 0.00068 -0.00021
Re39 0.00032 -0.00035 0.00024
Re40 -0.00102 0.00017 -0.00123
Re41 -0.00108 -0.00022 0.00136
Re42 0.00040 -0.00060 -0.00053
Re43 0.00039 0.00094 0.00023
Re44 0.00050 -0.00030 -0.00003
Re45 0.00078 -0.00089 -0.00061
Re46 -0.00110 0.00038 0.00060
Re47 0.00178 0.00186 -0.00158
Re48 0.00073 0.00059 -0.00018
Co1 0.00008 0.00055 -0.00089
Co2 -0.00101 0.00259 0.00072
Co3 0.00199 0.00323 -0.00757
Co4 0.00078 -0.00164 -0.00153
Co5 -0.00018 0.00019 -0.00055
Co6 -0.00047 -0.00094 0.00198
Co7 0.00224 0.00292 0.00020
Co8 -0.00026 -0.00045 0.00250
Au1 0.00251 0.00079 0.00035
Au2 0.00000 0.00036 -0.00091
Au3 -0.00243 0.00008 -0.00233
Au4 -0.07035 -0.11072 0.26411
Au5 0.00015 0.00007 -0.00029
Au6 0.00000 -0.00053 0.00050
Au7 -0.00044 -0.00103 -0.00344
Au8 -0.00007 0.00001 0.00025

Au5 moved by 0.01500 0.00000 0.00000; energy -668469.838504
Re1 0.00088 -0.00067 0.00005
Re2 -0.00088 0.00080 0.00060
Re3 0.00098 0.00012 0.00114
Re4 0.00031 0.00127 0.00062
Re5 0.00236 0.00715 0.01213
Re6 0.00055 -0.00002 -0.00051
Re7 0.02319 0.03720 0.00368
Re8 0.00018 -0.00012 0.00063
Re9 0.00487 -0.02661 -0.01092
Re10 0.00005 -0.00004 0.00064
Re11 0.00216 0.00559 0.01427
Re12 0.03040 -0.01806 0.03545
Re13 -0.00058 0.00009 -0.00032
Re14 0.00020 -0.00006 -0.00110
Re15 0.00001 -0.00019 0.00024
Re16 0.00159 -0.00040 0.00145
Re17 0.00018 0.00055 -0.00080
Re18 -0.00004 -0.00095 -0.00014
Re19 0.00065 -0.00172 -0.00050
Re20 0.00517 -0.02661 0.01064
Re21 0.00003 0.00023 0.00039
Re22 0.00322 -0.00008 -0.00052
Re23 -0.00045 0.00071 -0.00016
Re24 0.00021 -0.00066 0.00009
Re25 0.00034 -0.00023 -0.00038
Re26 0.00146 0.00021 -0.00079
Re27 -0.00056 0.00063 0.00039
Re28 0.00303 0.00684 -0.01000
Re29 0.00186 0.00040 -0.00148
Re30 0.00145 0.00007 0.00057
Re31 0.02127 0.03482 -0.00400
Re32 0.05776 0.01024 -0.02235
Re33 0.00137 -0.00030 -0.00049
Re34 0.00308 0.00667 -0.01578
Re35 0.00033 -0.00061 0.00008
Re36 -0.00035 0.00073 -0.00076
Re37 0.00081 -0.00016 0.00007
Re38 0.00007 0.00020 -0.00046
Re39 0.00078 0.00014 0.00061
Re40 -0.00002 -0.00193 -0.00227
Re41 0.00004 -0.00169 0.00269
Re42 0.00188 -0.00079 -0.00032
Re43 0.00319 0.00065 -0.00025
Re44 0.00152 -0.00077 0.00002
Re45 0.06067 0.00816 0.02226
Re46 -0.00001 -0.00160 0.00045
Re47 0.00076 -0.00330 -0.00021
Re48 0.02737 -0.01715 -0.03253
Co1 -0.00008 0.00137 0.00141
Co2 0.00010 -0.00097 0.00155
Co3 0.00074 -0.00014 0.00031
Co4 0.00272 0.00086 -0.00178
Co5 -0.00045 0.00145 -0.00185
Co6 -0.00023 -0.00149 -0.00182
Co7 0.00056 -0.00072 0.00025
Co8 0.00082 -0.00015 0.00016
Au1 -0.00035 -0.00047 0.00035
Au2 0.00088 0.00347 -0.00036
Au3 0.00300 0.00089 0.00178
Au4 0.00042 -0.00036 0.00000
Au5 -0.27153 -0.02040 -0.00175
Au6 -0.00090 -0.00111 -0.00016
Au7 0.00166 -0.00035 -0.00016
Au8 -0.00070 -0.00064 -0.00005

Au5 moved by -0.01500 0.00000 0.00000; energy -668469.838485
Re1 -0.00104 0.00055 0.00029
Re2 -0.00049 0.00100 -0.00045
Re3 -0.00002 -0.00032 -0.00057
Re4 -0.00214 -0.00063 -0.00203
Re5 -0.00373 -0.00699 -0.01100
Re6 -0.00064 0.00018 -0.00013
Re7 -0.02202 -0.03480 -0.00352
Re8 -0.00027 -0.00035 0.00068
Re9 -0.00584 0.02741 0.01121
Re10 0.00025 -0.00095 -0.00013
Re11 -0.00323 -0.00479 -0.01511
Re12 -0.02981 0.01777 -0.03642
Re13 0.00034 0.00036 -0.00036
Re14 -0.00048 0.00045 -0.00023
Re15 0.00036 0.00030 0.00066
Re16 0.00016 -0.00059 -0.00117
Re17 0.00033 -0.00022 0.00099
Re18 -0.00098 0.00042 0.00010
Re19 0.00024 0.00029 -0.00010
Re20 -0.00645 0.02716 -0.01083
Re21 -0.00164 0.00126 -0.00012
Re22 -0.00162 -0.00105 0.00028
Re23 -0.00107 0.00016 -0.00001
Re24 0.00067 0.00007 -0.00080
Re25 0.00085 -0.00085 -0.00025
Re26 0.00030 -0.00043 0.00020
Re27 -0.00096 0.00047 0.00019
Re28 -0.00218 -0.00664 0.01018
Re29 -0.00069 -0.00093 0.00122
Re30 -0.00127 -0.00038 0.00027
Re31 -0.02077 -0.03775 0.00445
Re32 -0.06227 -0.00984 0.02383
Re33 -0.00043 -0.00028 -0.00045
Re34 -0.00419 -0.00562 0.01612
Re35 0.00042 -0.00090 0.00017
Re36 0.00043 0.00100 0.00039
Re37 0.00157 0.00015 0.00072
Re38 -0.00045 0.00027 0.00012
Re39 -0.00115 0.00034 -0.00001
Re40 -0.00212 0.00250 0.00063
Re41 -0.00194 0.00192 -0.00133
Re42 -0.00094 -0.00026 -0.00010
Re43 -0.00312 -0.00028 0.00029
Re44 -0.00063 -0.00042 -0.00008
Re45 -0.05500 -0.00882 -0.02141
Re46 -0.00159 0.00303 0.00044
Re47 -0.00022 0.00134 -0.00006
Re48 -0.02644 0.01618 0.03231
Co1 -0.00018 -0.00152 -0.00159
Co2 0.00003 0.00157 -0.00176
Co3 -0.00093 0.00003 -0.00004
Co4 -0.00237 -0.00023 0.00114
Co5 -0.00036 -0.00153 0.00202
Co6 0.00033 0.00132 0.00137
Co7 -0.00071 -0.00032 0.00012
Co8 -0.00005 0.00063 0.00049
Au1 -0.00101 0.00085 0.00004
Au2 -0.00122 -0.00292 -0.00054
Au3 -0.00360 -0.00146 -0.00197
Au4 -0.00094 0.00050 0.00000
Au5 0.27194 0.01973 0.00171
Au6 0.00108 0.00097 -0.00007
Au7 -0.00104 0.00077 -0.00015
Au8 0.00092 0.00114 0.00014

Au5 moved by -0.00662 0.01346 0.00000; energy -668469.838452
Re1 -0.00126 0.00031 0.00005
Re2 -0.00069 0.00099 -0.00022
Re3 0.00009 0.00068 0.00047
Re4 -0.00064 0.00177 0.00079
Re5 0.00442 0.00570 0.01077
Re6 -0.00054 0.00152 -0.00017
Re7 0.02302 0.03366 0.00338
Re8 -0.00046 0.00106 0.00064
Re9 -0.02088 0.06476 0.02646
Re10 0.00029 -0.00057 0.00057
Re11 0.00350 0.00622 0.01552
Re12 -0.02899 0.01752 -0.03600
Re13 0.00000 -0.00029 -0.00035
Re14 -0.00089 0.00115 -0.00071
Re15 0.00032 0.00051 0.00064
Re16 -0.00169 -0.00013 -0.00311
Re17 -0.00187 0.00015 0.00162
Re18 -0.00122 0.00068 -0.00018
Re19 -0.00020 0.00194 0.00000
Re20 -0.01937 0.05771 -0.02175
Re21 -0.00136 0.00163 0.00006
Re22 -0.00296 -0.00147 0.00060
Re23 -0.00246 -0.00030 0.00006
Re24 0.00069 -0.00007 -0.00079
Re25 0.00101 -0.00080 -0.00037
Re26 0.00117 0.00036 -0.00126
Re27 -0.00091 0.00040 -0.00012
Re28 0.00511 0.00569 -0.01013
Re29 0.00096 0.00098 -0.00158
Re30 -0.00024 0.00031 0.00058
Re31 0.02314 0.03482 -0.00420
Re32 -0.02539 -0.00665 0.01037
Re33 0.00032 0.00002 -0.00053
Re34 0.00343 0.00533 -0.01434
Re35 0.00072 -0.00046 -0.00030
Re36 0.00009 0.00044 0.00039
Re37 0.00108 -0.00071 0.00079
Re38 -0.00026 0.00019 0.00015
Re39 -0.00040 0.00044 0.00077
Re40 -0.00065 0.00085 0.00007
Re41 -0.00108 0.00049 -0.00008
Re42 -0.00063 -0.00042 0.00002
Re43 -0.00144 -0.00030 -0.00004
Re44 -0.00045 -0.00005 -0.00018
Re45 -0.02350 -0.00741 -0.01056
Re46 -0.00162 0.00177 0.00053
Re47 -0.00005 0.00053 -0.00034
Re48 -0.02498 0.01670 0.03168
Co1 0.00110 0.00039 0.00160
Co2 -0.00121 -0.00045 -0.00155
Co3 -0.00029 0.00072 0.00010
Co4 -0.00066 -0.00080 -0.00041
Co5 0.00072 0.00041 -0.00141
Co6 -0.00112 -0.00108 0.00133
Co7 -0.00059 0.00000 0.00019
Co8 -0.00019 0.00044 0.00057
Au1 -0.00151 0.00015 0.00005
Au2 0.00216 0.00262 -0.00041
Au3 -0.00068 -0.00170 -0.00002
Au4 -0.00048 0.00087 0.00002
Au5 0.10212 -0.25748 0.00083
Au6 -0.00044 0.00353 -0.00194
Au7 -0.00079 0.00122 -0.00032
Au8 -0.00039 0.00349 0.00171

Au5 moved by 0.00662 -0.01346 0.00000; energy -668469.838477
Re1 0.00110 -0.00043 0.00029
Re2 -0.00067 0.00079 0.00036
Re3 0.00089 -0.00092 0.00012
Re4 -0.00121 -0.00113 -0.00221
Re5 -0.00563 -0.00562 -0.00962
Re6 0.00042 -0.00127 -0.00041
Re7 -0.02158 -0.03166 -0.00320
Re8 0.00031 -0.00142 0.00073
Re9 0.01823 -0.05999 -0.02442
Re10 0.00000 -0.00039 -0.00006
Re11 -0.00471 -0.00537 -0.01641
Re12 0.02939 -0.01797 0.03506
Re13 -0.00023 0.00076 -0.00032
Re14 0.00058 -0.00075 -0.00056
Re15 0.00004 -0.00037 0.00024
Re16 0.00350 -0.00090 0.00342
Re17 0.00229 0.00022 -0.00142
Re18 0.00024 -0.00131 0.00015
Re19 0.00108 -0.00337 -0.00062
Re20 0.01979 -0.06094 0.02318
Re21 -0.00017 -0.00026 0.00028
Re22 0.00465 0.00035 -0.00082
Re23 0.00087 0.00114 -0.00022
Re24 0.00021 -0.00051 0.00008
Re25 0.00018 -0.00026 -0.00025
Re26 0.00055 -0.00059 0.00065
Re27 -0.00063 0.00070 0.00071
Re28 -0.00436 -0.00542 0.01031
Re29 0.00021 -0.00152 0.00133
Re30 0.00050 -0.00060 0.00020
Re31 -0.02308 -0.03753 0.00466
Re32 0.02493 0.00729 -0.01055
Re33 0.00077 -0.00061 -0.00049
Re34 -0.00442 -0.00441 0.01477
Re35 0.00004 -0.00107 0.00054
Re36 -0.00001 0.00127 -0.00075
Re37 0.00129 0.00070 0.00000
Re38 -0.00009 0.00029 -0.00048
Re39 0.00007 0.00001 -0.00019
Re40 -0.00142 -0.00033 -0.00171
Re41 -0.00087 -0.00023 0.00141
Re42 0.00148 -0.00064 -0.00046
Re43 0.00149 0.00066 0.00010
Re44 0.00120 -0.00114 0.00004
Re45 0.02511 0.00657 0.00991
Re46 0.00001 -0.00043 0.00037
Re47 0.00057 -0.00239 0.00004
Re48 0.02600 -0.01749 -0.03186
Co1 -0.00132 -0.00057 -0.00178
Co2 0.00136 0.00106 0.00134
Co3 0.00010 -0.00083 0.00016
Co4 0.00092 0.00144 -0.00017
Co5 -0.00156 -0.00048 0.00159
Co6 0.00121 0.00089 -0.00177
Co7 0.00044 -0.00104 0.00019
Co8 0.00096 0.00003 0.00008
Au1 0.00015 0.00024 0.00034
Au2 -0.00251 -0.00208 -0.00048
Au3 0.00020 0.00116 -0.00011
Au4 -0.00002 -0.00073 -0.00003
Au5 -0.10147 0.25688 -0.00123
Au6 0.00058 -0.00355 0.00164
Au7 0.00142 -0.00081 0.00000
Au8 0.00064 -0.00311 -0.00169

Au5 moved by -0.00395 -0.00634 0.01301; energy -668469.838503
Re1 0.00003 0.00000 0.00326
Re2 -0.00024 0.00061 0.00017
Re3 0.00089 -0.00074 0.00043
Re4 -0.00059 0.00113 -0.00126
Re5 0.00787 0.01432 0.02514
Re6 0.00040 0.00012 0.00109
Re7 -0.02009 -0.03096 -0.00389
Re8 -0.00102 -0.00154 0.00071
Re9 -0.00025 0.00203 -0.00132
Re10 -0.00014 -0.00094 0.00033
Re11 0.00574 0.01031 0.02472
Re12 0.02455 -0.01483 0.02495
Re13 -0.00046 0.00076 -0.00128
Re14 -0.00044 -0.00037 -0.00003
Re15 0.00011 0.00016 0.00048
Re16 0.00201 -0.00149 0.00082
Re17 0.00150 0.00029 -0.00069
Re18 -0.00080 -0.00085 0.00102
Re19 0.00047 -0.00214 -0.00083
Re20 0.01228 -0.03108 0.01047
Re21 -0.00020 0.00057 -0.00040
Re22 -0.00065 -0.00010 0.00046
Re23 0.00083 0.00020 0.00025
Re24 0.00048 -0.00027 -0.00006
Re25 0.00038 -0.00048 -0.00075
Re26 0.00099 -0.00101 0.00080
Re27 -0.00042 0.00038 0.00059
Re28 -0.01523 -0.02638 0.04515
Re29 -0.00151 -0.00301 0.00206
Re30 -0.00074 -0.00098 0.00140
Re31 -0.02142 -0.03702 0.00369
Re32 -0.03382 -0.00341 0.01087
Re33 0.00014 0.00076 -0.00041
Re34 -0.01365 -0.01819 0.05010
Re35 0.00030 -0.00068 0.00082
Re36 0.00013 0.00124 -0.00014
Re37 0.00096 0.00081 0.00006
Re38 -0.00038 0.00024 -0.00011
Re39 -0.00042 0.00055 -0.00020
Re40 -0.00182 0.00097 -0.00102
Re41 -0.00069 0.00088 -0.00018
Re42 0.00026 -0.00016 0.00014
Re43 0.00000 0.00021 -0.00029
Re44 0.00073 -0.00123 -0.00019
Re45 -0.00028 0.00007 -0.00144
Re46 -0.00008 0.00037 0.00117
Re47 -0.00065 0.00048 0.00079
Re48 -0.02119 0.01278 0.02018
Co1 0.00112 0.00209 0.00395
Co2 0.00205 0.00045 0.00113
Co3 -0.00038 -0.00038 0.00035
Co4 -0.00210 -0.00006 -0.00111
Co5 -0.00260 -0.00412 0.00758
Co6 -0.00062 0.00182 0.00093
Co7 -0.00009 -0.00052 0.00079
Co8 0.00052 0.00036 0.00040
Au1 -0.00038 0.00049 -0.00034
Au2 -0.00191 -0.00229 -0.00043
Au3 0.00010 0.00059 -0.00197
Au4 -0.00058 -0.00023 0.00047
Au5 0.07920 0.13148 -0.22745
Au6 0.00093 -0.00302 -0.00017
Au7 0.00020 0.00009 -0.00019
Au8 0.00066 0.00086 -0.00153

Au5 moved by 0.00395 0.00634 -0.01301; energy -668469.838452
Re1 -0.00015 -0.00007 -0.00318
Re2 -0.00112 0.00119 0.00000
Re3 0.00002 0.00052 0.00006
Re4 -0.00125 -0.00049 -0.00018
Re5 -0.00887 -0.01378 -0.02349
Re6 -0.00046 0.00009 -0.00163
Re7 0.02108 0.03265 0.00418
Re8 0.00092 0.00110 0.00064
Re9 -0.00078 -0.00160 0.00153
Re10 0.00050 0.00009 0.00025
Re11 -0.00710 -0.00981 -0.02615
Re12 -0.02332 0.01396 -0.02487
Re13 0.00021 -0.00029 0.00061
Re14 0.00022 0.00082 -0.00146
Re15 0.00025 -0.00007 0.00041
Re16 -0.00036 0.00054 -0.00061
Re17 -0.00092 0.00001 0.00081
Re18 -0.00025 0.00015 -0.00089
Re19 0.00044 0.00064 0.00018
Re20 -0.01299 0.03114 -0.01047
Re21 -0.00136 0.00085 0.00073
Re22 0.00217 -0.00103 -0.00067
Re23 -0.00240 0.00067 -0.00039
Re24 0.00041 -0.00033 -0.00068
Re25 0.00080 -0.00063 0.00009
Re26 0.00077 0.00088 -0.00160
Re27 -0.00115 0.00071 -0.00002
Re28 0.01466 0.02441 -0.04117
Re29 0.00259 0.00234 -0.00214
Re30 0.00086 0.00056 -0.00040
Re31 0.02194 0.03460 -0.00347
Re32 0.03274 0.00420 -0.01087
Re33 0.00087 -0.00136 -0.00058
Re34 0.01387 0.02091 -0.05406
Re35 0.00041 -0.00089 -0.00056
Re36 -0.00005 0.00047 -0.00025
Re37 0.00144 -0.00082 0.00072
Re38 0.00002 0.00024 -0.00021
Re39 0.00008 -0.00013 0.00073
Re40 -0.00023 -0.00052 -0.00069
Re41 -0.00137 -0.00057 0.00143
Re42 0.00066 -0.00084 -0.00052
Re43 -0.00004 0.00016 0.00036
Re44 0.00004 0.00005 0.00008
Re45 0.00174 -0.00114 0.00074
Re46 -0.00151 0.00096 -0.00026
Re47 0.00119 -0.00240 -0.00104
Re48 0.02141 -0.01321 -0.01927
Co1 -0.00140 -0.00231 -0.00419
Co2 -0.00186 0.00017 -0.00133
Co3 0.00019 0.00030 -0.00006
Co4 0.00245 0.00068 0.00052
Co5 0.00176 0.00406 -0.00742
Co6 0.00068 -0.00194 -0.00135
Co7 -0.00005 -0.00053 -0.00042
Co8 0.00026 0.00011 0.00025
Au1 -0.00098 -0.00009 0.00074
Au2 0.00153 0.00280 -0.00048
Au3 -0.00061 -0.00114 0.00183
Au4 0.00008 0.00037 -0.00047
Au5 -0.07794 -0.13037 0.22916
Au6 -0.00079 0.00299 -0.00008
Au7 0.00046 0.00034 -0.00009
Au8 -0.00042 -0.00037 0.00161

Au6 moved by 0.01500 0.00000 0.00000; energy -668469.838560
Re1 0.00030 -0.00060 0.00006
Re2 0.00056 0.00172 -0.00133
Re3 0.00153 0.00065 0.00136
Re4 -0.00067 0.00040 -0.00024
Re5 0.00004 0.00012 0.00019
Re6 0.00073 -0.00078 0.00025
Re7 0.02748 -0.01566 0.03245
Re8 0.00413 0.00747 0.01886
Re9 0.00236 0.00538 -0.01479
Re10 0.00125 -0.00046 0.00024
Re11 0.00019 -0.00004 -0.00060
Re12 0.02179 0.03523 0.00491
Re13 0.00069 -0.00003 -0.00110
Re14 0.00062 0.00006 -0.00202
Re15 0.00169 -0.00217 -0.00252
Re16 0.00145 -0.00011 0.00104
Re17 0.00092 0.00062 -0.00095
Re18 -0.00091 -0.00036 -0.00004
Re19 0.02659 -0.01754 -0.03480
Re20 0.00042 -0.00251 -0.00030
Re21 -0.00034 0.00054 0.00037
Re22 0.00118 -0.00065 -0.00025
Re23 0.00020 0.00050 -0.00008
Re24 0.00321 0.00044 0.00034
Re25 0.00157 -0.00095 0.00009
Re26 0.00487 0.00783 0.01227
Re27 0.00183 0.00697 -0.01076
Re28 0.00053 0.00012 0.00031
Re29 0.00053 -0.00045 0.00023
Re30 -0.00003 -0.00015 0.00049
Re31 0.00018 -0.00078 -0.00008
Re32 -0.00021 0.00030 -0.00066
Re33 0.00094 0.00006 -0.00028
Re34 0.00480 -0.02439 -0.00989
Re35 0.06535 0.00796 -0.02412
Re36 0.02035 0.03559 -0.00285
Re37 0.00174 -0.00028 0.00079
Re38 0.00097 -0.00134 0.00136
Re39 -0.00035 0.00078 0.00073
Re40 -0.00132 0.00017 -0.00138
Re41 -0.00111 0.00027 0.00059
Re42 0.00016 -0.00074 0.00028
Re43 -0.00009 0.00043 0.00075
Re44 0.00267 -0.00014 0.00009
Re45 0.00104 -0.00312 -0.00045
Re46 0.05665 0.01004 0.02358
Re47 0.00471 -0.02693 0.01091
Re48 -0.00018 -0.00122 0.00063
Co1 0.00027 -0.00057 0.00001
Co2 0.00089 0.00027 -0.00027
Co3 -0.00097 -0.00147 0.00024
Co4 0.00083 0.00048 -0.00042
Co5 -0.00055 -0.00147 -0.00140
Co6 0.00021 0.00135 -0.00186
Co7 -0.00039 -0.00198 0.00169
Co8 0.00103 -0.00004 0.00026
Au1 -0.00058 0.00135 0.00156
Au2 0.00316 0.00136 0.00141
Au3 0.00100 0.00282 -0.00008
Au4 0.00008 -0.00064 -0.00014
Au5 -0.00084 -0.00127 0.00046
Au6 -0.27019 -0.02325 -0.00318
Au7 0.00368 0.00112 -0.00182
Au8 0.00137 -0.00031 -0.00015

Au6 moved by -0.01500 0.00000 0.00000; energy -668469.838452
Re1 -0.00044 0.00052 0.00026
Re2 -0.00188 0.00008 0.00148
Re3 -0.00058 -0.00092 -0.00080
Re4 -0.00116 0.00020 -0.00118
Re5 -0.00128 0.00011 0.00089
Re6 -0.00080 0.00098 -0.00089
Re7 -0.02539 0.01588 -0.03100
Re8 -0.00431 -0.00791 -0.01761
Re9 -0.00305 -0.00492 0.01505
Re10 -0.00084 -0.00047 0.00025
Re11 -0.00135 0.00093 -0.00024
Re12 -0.02019 -0.03774 -0.00448
Re13 -0.00100 0.00051 0.00039
Re14 -0.00088 0.00032 0.00063
Re15 -0.00123 0.00223 0.00331
Re16 0.00026 -0.00083 -0.00085
Re17 -0.00041 -0.00028 0.00109
Re18 -0.00011 -0.00023 0.00000
Re19 -0.02708 0.01721 0.03558
Re20 -0.00188 0.00337 0.00013
Re21 -0.00125 0.00092 -0.00004
Re22 0.00038 -0.00051 0.00009
Re23 -0.00183 0.00037 -0.00011
Re24 -0.00231 -0.00101 -0.00098
Re25 -0.00032 -0.00014 -0.00076
Re26 -0.00298 -0.00796 -0.01285
Re27 -0.00348 -0.00594 0.01135
Re28 0.00020 0.00000 -0.00015
Re29 0.00065 -0.00006 -0.00049
Re30 0.00027 -0.00019 0.00027
Re31 0.00075 -0.00102 0.00051
Re32 0.00010 0.00020 0.00048
Re33 0.00015 -0.00058 -0.00069
Re34 -0.00567 0.02510 0.01027
Re35 -0.06018 -0.00943 0.02276
Re36 -0.01987 -0.03274 0.00247
Re37 0.00060 0.00024 0.00001
Re38 -0.00140 0.00189 -0.00175
Re39 -0.00003 -0.00032 -0.00021
Re40 -0.00076 0.00033 -0.00032
Re41 -0.00086 0.00004 0.00068
Re42 0.00074 -0.00028 -0.00072
Re43 0.00011 -0.00007 -0.00061
Re44 -0.00187 -0.00105 -0.00017
Re45 0.00037 0.00224 -0.00019
Re46 -0.06265 -0.00884 -0.02438
Re47 -0.00433 0.02526 -0.01116
Re48 -0.00028 0.00120 0.00052
Co1 -0.00053 0.00042 -0.00022
Co2 -0.00077 0.00035 0.00005
Co3 0.00080 0.00136 0.00001
Co4 -0.00055 0.00014 -0.00018
Co5 -0.00027 0.00138 0.00154
Co6 -0.00012 -0.00154 0.00139
Co7 0.00023 0.00095 -0.00134
Co8 -0.00027 0.00052 0.00038
Au1 -0.00078 -0.00097 -0.00118
Au2 -0.00340 -0.00078 -0.00220
Au3 -0.00147 -0.00336 -0.00002
Au4 -0.00058 0.00076 0.00014
Au5 0.00114 0.00083 0.00010
Au6 0.27023 0.02318 0.00387
Au7 -0.00318 -0.00075 0.00156
Au8 -0.00114 0.00081 0.00024

Au6 moved by -0.00662 0.01346 0.00000; energy -668469.838492
Re1 -0.00077 0.00044 -0.00032
Re2 -0.00060 0.00221 -0.00110
Re3 0.00086 0.00145 0.00144
Re4 -0.00082 0.00061 -0.00001
Re5 -0.00074 0.00030 0.00013
Re6 -0.00117 0.00070 -0.00029
Re7 -0.02498 0.01729 -0.03126
Re8 0.00436 0.00660 0.01950
Re9 0.00372 0.00568 -0.01521
Re10 -0.00037 0.00000 0.00036
Re11 -0.00092 0.00112 -0.00031
Re12 0.02404 0.03503 0.00423
Re13 0.00001 0.00078 -0.00075
Re14 -0.00296 0.00083 0.00207
Re15 -0.00010 0.00055 0.00172
Re16 0.00089 -0.00012 0.00080
Re17 0.00002 0.00099 -0.00035
Re18 -0.00043 -0.00090 0.00029
Re19 -0.02904 0.01717 0.03598
Re20 -0.00144 0.00201 -0.00001
Re21 -0.00240 0.00052 -0.00008
Re22 -0.00010 0.00030 -0.00018
Re23 -0.00068 0.00057 0.00008
Re24 -0.00067 -0.00068 -0.00059
Re25 -0.00034 -0.00029 -0.00050
Re26 0.00623 0.00679 0.01379
Re27 0.00403 0.00598 -0.01019
Re28 0.00044 -0.00008 -0.00036
Re29 0.00063 -0.00003 -0.00042
Re30 0.00028 -0.00029 0.00083
Re31 0.00068 -0.00115 0.00066
Re32 0.00003 0.00022 -0.00053
Re33 0.00084 0.00000 -0.00038
Re34 -0.01698 0.05430 0.02060
Re35 -0.02550 -0.00742 0.01080
Re36 0.02271 0.03536 -0.00378
Re37 0.00044 0.00160 0.00077
Re38 0.00001 0.00049 -0.00092
Re39 -0.00177 0.00011 -0.00067
Re40 -0.00110 0.00022 -0.00070
Re41 -0.00092 -0.00014 0.00088
Re42 0.00026 -0.00089 -0.00058
Re43 -0.00020 -0.00026 -0.00055
Re44 -0.00271 -0.00146 -0.00041
Re45 0.00052 0.00119 -0.00016
Re46 -0.02728 -0.00570 -0.01070
Re47 -0.01836 0.05934 -0.02518
Re48 -0.00108 0.00262 0.00039
Co1 -0.00072 -0.00002 -0.00028
Co2 -0.00064 0.00081 0.00000
Co3 -0.00064 0.00243 0.00164
Co4 0.00001 0.00123 -0.00012
Co5 -0.00164 -0.00075 0.00151
Co6 0.00113 0.00063 -0.00208
Co7 -0.00155 -0.00141 -0.00148
Co8 -0.00007 0.00086 0.00038
Au1 0.00041 0.00100 0.00146
Au2 -0.00067 -0.00083 -0.00045
Au3 0.00208 0.00235 0.00017
Au4 -0.00108 -0.00001 0.00015
Au5 -0.00034 0.00327 -0.00165
Au6 0.09839 -0.25353 -0.00805
Au7 -0.00023 -0.00112 -0.00017
Au8 -0.00105 0.00117 0.00011

Au6 moved by 0.00662 -0.01346 0.00000; energy -668469.838512
Re1 0.00066 -0.00061 0.00062
Re2 -0.00073 -0.00039 0.00126
Re3 0.00011 -0.00172 -0.00088
Re4 -0.00105 0.00002 -0.00144
Re5 -0.00047 -0.00009 0.00100
Re6 0.00110 -0.00051 -0.00035
Re7 0.02711 -0.01690 0.03269
Re8 -0.00439 -0.00714 -0.01822
Re9 -0.00458 -0.00517 0.01551
Re10 0.00065 -0.00091 0.00021
Re11 -0.00018 -0.00034 -0.00061
Re12 -0.02289 -0.03737 -0.00377
Re13 -0.00024 -0.00027 0.00010
Re14 0.00276 -0.00049 -0.00350
Re15 0.00049 -0.00046 -0.00090
Re16 0.00077 -0.00082 -0.00059
Re17 0.00050 -0.00067 0.00047
Re18 -0.00059 0.00032 -0.00033
Re19 0.02836 -0.01769 -0.03510
Re20 -0.00001 -0.00122 -0.00016
Re21 0.00074 0.00089 0.00039
Re22 0.00160 -0.00133 -0.00005
Re23 -0.00079 0.00029 -0.00021
Re24 0.00157 0.00010 -0.00006
Re25 0.00148 -0.00080 -0.00016
Re26 -0.00443 -0.00682 -0.01434
Re27 -0.00554 -0.00503 0.01076
Re28 0.00032 0.00022 0.00052
Re29 0.00056 -0.00045 0.00017
Re30 -0.00003 -0.00004 -0.00007
Re31 0.00026 -0.00063 -0.00023
Re32 -0.00017 0.00029 0.00034
Re33 0.00026 -0.00053 -0.00058
Re34 0.01775 -0.05722 -0.02176
Re35 0.02650 0.00580 -0.01052
Re36 -0.02183 -0.03271 0.00339
Re37 0.00189 -0.00155 -0.00001
Re38 -0.00038 0.00001 0.00054
Re39 0.00133 0.00039 0.00118
Re40 -0.00098 0.00026 -0.00101
Re41 -0.00108 0.00044 0.00039
Re42 0.00063 -0.00015 0.00013
Re43 0.00021 0.00062 0.00069
Re44 0.00360 0.00030 0.00031
Re45 0.00088 -0.00200 -0.00045
Re46 0.02536 0.00709 0.01159
Re47 0.01713 -0.05717 0.02331
Re48 0.00061 -0.00266 0.00076
Co1 0.00046 -0.00014 0.00007
Co2 0.00076 -0.00018 -0.00024
Co3 0.00043 -0.00247 -0.00134
Co4 0.00027 -0.00062 -0.00048
Co5 0.00083 0.00067 -0.00137
Co6 -0.00102 -0.00082 0.00160
Co7 0.00137 0.00036 0.00183
Co8 0.00083 -0.00038 0.00028
Au1 -0.00178 -0.00061 -0.00108
Au2 0.00032 0.00137 -0.00042
Au3 -0.00254 -0.00286 -0.00028
Au4 0.00058 0.00014 -0.00015
Au5 0.00065 -0.00382 0.00229
Au6 -0.09818 0.25329 0.00842
Au7 0.00086 0.00151 -0.00015
Au8 0.00128 -0.00065 -0.00003

Au6 moved by -0.00395 -0.00634 0.01301; energy -668469.838432
Re1 0.00010 0.00059 0.00101
Re2 -0.00228 -0.00182 0.00194
Re3 0.00124 0.00058 -0.00017
Re4 -0.00056 -0.00019 -0.00154
Re5 -0.00094 -0.00019 0.00093
Re6 -0.00019 0.00020 0.00244
Re7 0.02127 -0.01373 0.02095
Re8 0.00743 0.01314 0.02973
Re9 -0.01358 -0.02056 0.05635
Re10 -0.00001 0.00027 -0.00003
Re11 -0.00161 0.00024 -0.00079
Re12 -0.01909 -0.03390 -0.00462
Re13 0.00022 0.00079 0.00134
Re14 0.00053 0.00034 -0.00158
Re15 -0.00107 0.00091 0.00098
Re16 -0.00012 -0.00113 -0.00046
Re17 -0.00031 -0.00001 0.00114
Re18 -0.00021 -0.00015 -0.00072
Re19 -0.02171 0.01347 0.02304
Re20 -0.00184 0.00209 0.00061
Re21 -0.00120 0.00135 0.00080
Re22 0.00196 -0.00010 0.00046
Re23 -0.00162 -0.00113 -0.00008
Re24 -0.00065 -0.00063 -0.00122
Re25 0.00051 -0.00083 0.00003
Re26 0.01161 0.01668 0.02940
Re27 -0.01582 -0.02390 0.04265
Re28 0.00036 0.00000 0.00009
Re29 0.00066 -0.00036 -0.00034
Re30 0.00009 -0.00070 -0.00004
Re31 0.00062 -0.00088 0.00035
Re32 0.00014 0.00060 0.00063
Re33 0.00041 -0.00035 -0.00022
Re34 0.00003 0.00049 -0.00081
Re35 -0.03419 -0.00342 0.01130
Re36 -0.01989 -0.03119 0.00118
Re37 0.00099 -0.00092 0.00103
Re38 -0.00090 0.00117 -0.00090
Re39 0.00054 -0.00007 -0.00001
Re40 -0.00108 0.00020 -0.00046
Re41 -0.00114 0.00028 0.00053
Re42 0.00089 -0.00014 -0.00079
Re43 0.00026 0.00015 0.00000
Re44 0.00236 -0.00023 0.00072
Re45 0.00162 -0.00105 0.00022
Re46 0.00089 0.00137 -0.00083
Re47 0.01167 -0.03150 0.01109
Re48 0.00056 -0.00086 0.00006
Co1 -0.00015 0.00003 -0.00004
Co2 0.00003 0.00023 0.00056
Co3 0.00058 0.00082 -0.00244
Co4 -0.00026 -0.00035 0.00005
Co5 -0.00109 0.00193 0.00129
Co6 -0.00239 -0.00394 0.00705
Co7 0.00211 -0.00020 0.00131
Co8 0.00017 0.00010 0.00107
Au1 0.00026 0.00138 0.00377
Au2 0.00007 0.00097 -0.00206
Au3 -0.00187 -0.00303 0.00007
Au4 -0.00011 0.00051 -0.00060
Au5 0.00082 -0.00319 0.00022
Au6 0.07758 0.12016 -0.23524
Au7 -0.00281 -0.00032 -0.00037
Au8 0.00008 -0.00009 -0.00008

Au6 moved by 0.00395 0.00634 -0.01301; energy -668469.838506
Re1 -0.00028 -0.00075 -0.00076
Re2 0.00103 0.00378 -0.00196
Re3 -0.00028 -0.00083 0.00073
Re4 -0.00126 0.00082 0.00018
Re5 -0.00030 0.00032 0.00034
Re6 0.00007 -0.00008 -0.00281
Re7 -0.01993 0.01445 -0.02057
Re8 -0.00734 -0.01323 -0.02783
Re9 0.01174 0.01936 -0.05164
Re10 0.00040 -0.00118 0.00055
Re11 0.00046 0.00061 -0.00009
Re12 0.02081 0.03201 0.00500
Re13 -0.00047 -0.00036 -0.00208
Re14 -0.00091 0.00011 0.00029
Re15 0.00138 -0.00074 -0.00010
Re16 0.00181 0.00023 0.00077
Re17 0.00077 0.00029 -0.00084
Re18 -0.00084 -0.00042 0.00069
Re19 0.02187 -0.01441 -0.02327
Re20 0.00039 -0.00125 -0.00081
Re21 -0.00036 0.00010 -0.00048
Re22 -0.00041 -0.00097 -0.00066
Re23 0.00011 0.00197 -0.00010
Re24 0.00164 0.00005 0.00060
Re25 0.00079 -0.00016 -0.00087
Re26 -0.01010 -0.01731 -0.03063
Re27 0.01558 0.02709 -0.04592
Re28 0.00042 0.00013 0.00007
Re29 0.00054 -0.00014 0.00007
Re30 0.00017 0.00039 0.00085
Re31 0.00033 -0.00091 0.00009
Re32 -0.00023 -0.00003 -0.00083
Re33 0.00061 -0.00030 -0.00082
Re34 -0.00073 0.00055 0.00126
Re35 0.03588 0.00146 -0.01122
Re36 0.02027 0.03348 -0.00134
Re37 0.00140 0.00104 -0.00040
Re38 0.00059 -0.00072 0.00060
Re39 -0.00085 0.00054 0.00058
Re40 -0.00099 0.00032 -0.00123
Re41 -0.00086 0.00001 0.00074
Re42 0.00002 -0.00091 0.00035
Re43 -0.00024 0.00022 0.00015
Re44 -0.00151 -0.00094 -0.00083
Re45 -0.00024 0.00028 -0.00085
Re46 -0.00252 0.00026 0.00183
Re47 -0.01180 0.03038 -0.01154
Re48 -0.00105 0.00088 0.00108
Co1 -0.00010 -0.00020 -0.00017
Co2 0.00009 0.00040 -0.00080
Co3 -0.00080 -0.00087 0.00271
Co4 0.00051 0.00097 -0.00067
Co5 0.00028 -0.00208 -0.00115
Co6 0.00247 0.00373 -0.00752
Co7 -0.00233 -0.00085 -0.00098
Co8 0.00060 0.00038 -0.00043
Au1 -0.00160 -0.00095 -0.00336
Au2 -0.00041 -0.00042 0.00119
Au3 0.00142 0.00253 -0.00015
Au4 -0.00039 -0.00040 0.00059
Au5 -0.00050 0.00266 0.00035
Au6 -0.07831 -0.12168 0.23385
Au7 0.00333 0.00071 0.00006
Au8 0.00015 0.00057 0.00013

Au7 moved by 0.01500 0.00000 0.00000; energy -668469.838500
Re1 -0.00048 -0.00023 0.00018
Re2 -0.00065 0.00078 -0.00026
Re3 0.00084 0.00023 0.00110
Re4 -0.00016 -0.00111 -0.00224
Re5 0.00068 -0.00178 0.00197
Re6 0.00108 0.00007 -0.00053
Re7 0.00272 0.00067 0.00018
Re8 0.00111 0.00085 0.00072
Re9 0.06394 0.00974 0.02544
Re10 0.00055 -0.00194 -0.00003
Re11 0.00013 -0.00192 -0.00061
Re12 0.02989 -0.01892 -0.03542
Re13 0.00074 -0.00062 -0.00027
Re14 -0.00031 0.00013 -0.00049
Re15 0.00016 0.00013 0.00085
Re16 0.00264 0.00067 0.00116
Re17 0.00414 0.00796 0.01316
Re18 -0.00033 -0.00043 -0.00002
Re19 0.01724 0.02830 0.00390
Re20 0.00007 0.00007 -0.00034
Re21 0.00546 -0.02594 -0.01129
Re22 0.00081 -0.00044 -0.00051
Re23 0.00382 0.00827 0.01842
Re24 0.02811 -0.01771 0.03350
Re25 0.00011 -0.00087 0.00027
Re26 0.00119 0.00008 -0.00107
Re27 -0.00095 0.00063 -0.00028
Re28 0.00055 0.00057 0.00086
Re29 0.00099 -0.00042 -0.00095
Re30 0.00063 -0.00034 0.00035
Re31 0.00049 -0.00134 0.00005
Re32 0.00573 -0.02610 0.01132
Re33 0.00105 -0.00059 -0.00032
Re34 0.00035 0.00069 0.00058
Re35 0.00259 -0.00071 0.00004
Re36 -0.00052 0.00109 0.00063
Re37 0.00128 0.00035 0.00067
Re38 0.00084 0.00042 -0.00070
Re39 -0.00002 0.00003 0.00057
Re40 0.00175 0.00624 -0.01111
Re41 0.00022 0.00080 -0.00021
Re42 0.00168 -0.00110 0.00049
Re43 0.01593 0.02696 -0.00268
Re44 0.06166 0.00844 -0.02369
Re45 0.00161 -0.00006 -0.00044
Re46 0.00200 0.00627 -0.01352
Re47 -0.00009 -0.00076 -0.00014
Re48 -0.00051 -0.00031 -0.00019
Co1 0.00067 -0.00023 -0.00020
Co2 0.00043 -0.00010 -0.00011
Co3 0.00165 0.00417 0.00013
Co4 0.00254 0.00084 0.00131
Co5 0.00036 -0.00037 0.00014
Co6 -0.00028 -0.00142 0.00126
Co7 -0.00007 0.00088 -0.00173
Co8 0.00017 -0.00112 -0.00134
Au1 -0.00040 -0.00055 0.00008
Au2 0.00098 -0.00044 -0.00037
Au3 -0.00095 -0.00126 -0.00005
Au4 -0.00019 0.00133 0.00149
Au5 0.00150 -0.00078 0.00026
Au6 0.00357 0.00102 -0.00213
Au7 -0.27018 -0.00794 -0.00810
Au8 -0.00055 -0.00083 0.00023

Au7 moved by -0.01500 0.00000 0.00000; energy -668469.838508
Re1 0.00032 0.00012 0.00014
Re2 -0.00071 0.00100 0.00041
Re3 0.00012 -0.00047 -0.00052
Re4 -0.00178 0.00178 0.00089
Re5 -0.00184 0.00194 -0.00080
Re6 -0.00108 0.00011 -0.00005
Re7 -0.00208 0.00052 -0.00010
Re8 -0.00111 -0.00132 0.00066
Re9 -0.06017 -0.00906 -0.02343
Re10 -0.00023 0.00110 0.00056
Re11 -0.00126 0.00269 -0.00028
Re12 -0.02636 0.01652 0.03446
Re13 -0.00098 0.00108 -0.00037
Re14 -0.00001 0.00029 -0.00083
Re15 0.00015 0.00002 0.00004
Re16 -0.00090 -0.00160 -0.00095
Re17 -0.00380 -0.00773 -0.01308
Re18 -0.00072 -0.00019 -0.00001
Re19 -0.01593 -0.02863 -0.00444
Re20 -0.00148 0.00065 0.00013
Re21 -0.00721 0.02769 0.01163
Re22 0.00072 -0.00076 0.00028
Re23 -0.00524 -0.00744 -0.01853
Re24 -0.02873 0.01811 -0.03567
Re25 0.00108 -0.00020 -0.00093
Re26 0.00057 -0.00033 0.00047
Re27 -0.00057 0.00045 0.00086
Re28 0.00022 -0.00042 -0.00066
Re29 0.00016 -0.00007 0.00073
Re30 -0.00038 0.00005 0.00043
Re31 0.00043 -0.00046 0.00032
Re32 -0.00563 0.02637 -0.01151
Re33 -0.00001 0.00005 -0.00069
Re34 -0.00138 0.00027 -0.00019
Re35 -0.00189 -0.00087 0.00021
Re36 0.00059 0.00062 -0.00100
Re37 0.00109 -0.00036 0.00015
Re38 -0.00118 0.00005 0.00039
Re39 -0.00032 0.00045 0.00002
Re40 -0.00368 -0.00570 0.00942
Re41 -0.00223 -0.00054 0.00148
Re42 -0.00085 0.00008 -0.00093
Re43 -0.01636 -0.02764 0.00283
Re44 -0.06533 -0.00987 0.02519
Re45 -0.00031 -0.00070 -0.00015
Re46 -0.00363 -0.00484 0.01446
Re47 0.00063 -0.00104 -0.00015
Re48 0.00003 0.00031 0.00125
Co1 -0.00092 0.00008 0.00000
Co2 -0.00031 0.00073 -0.00012
Co3 -0.00184 -0.00428 0.00010
Co4 -0.00234 -0.00023 -0.00195
Co5 -0.00118 0.00029 0.00003
Co6 0.00038 0.00121 -0.00170
Co7 -0.00007 -0.00193 0.00212
Co8 0.00059 0.00162 0.00203
Au1 -0.00098 0.00095 0.00031
Au2 -0.00133 0.00099 -0.00050
Au3 0.00046 0.00074 -0.00007
Au4 -0.00033 -0.00120 -0.00148
Au5 -0.00120 0.00035 0.00029
Au6 -0.00329 -0.00113 0.00182
Au7 0.27079 0.00841 0.00713
Au8 0.00080 0.00134 -0.00014

Au7 moved by -0.00662 0.01346 0.00000; energy -668469.838496
Re1 0.00014 -0.00035 0.00042
Re2 -0.00054 0.00091 0.00063
Re3 0.00073 0.00027 0.00115
Re4 -0.00088 0.00052 -0.00024
Re5 -0.00033 0.00047 -0.00034
Re6 -0.00024 0.00042 -0.00058
Re7 -0.00029 0.00027 0.00007
Re8 -0.00076 0.00006 0.00050
Re9 -0.02580 -0.00594 -0.01106
Re10 -0.00038 0.00038 0.00069
Re11 -0.00127 0.00208 -0.00037
Re12 -0.02652 0.01640 0.03426
Re13 -0.00136 0.00053 0.00014
Re14 -0.00014 0.00027 -0.00089
Re15 0.00010 0.00081 0.00121
Re16 0.00115 0.00091 0.00073
Re17 0.00517 0.00672 0.01284
Re18 -0.00135 0.00007 -0.00072
Re19 0.01885 0.02719 0.00358
Re20 -0.00058 0.00136 0.00009
Re21 -0.02132 0.06297 0.02521
Re22 0.00085 -0.00042 -0.00053
Re23 0.00412 0.00700 0.01718
Re24 -0.02774 0.01648 -0.03519
Re25 0.00063 -0.00109 -0.00074
Re26 0.00075 0.00061 -0.00086
Re27 -0.00098 0.00051 0.00053
Re28 -0.00172 0.00004 -0.00121
Re29 -0.00160 0.00062 0.00208
Re30 -0.00044 0.00088 0.00093
Re31 -0.00022 0.00097 0.00040
Re32 -0.01939 0.06052 -0.02514
Re33 0.00080 0.00125 -0.00043
Re34 -0.00219 -0.00009 -0.00032
Re35 -0.00289 -0.00115 -0.00009
Re36 0.00044 0.00061 -0.00084
Re37 0.00147 0.00020 0.00075
Re38 -0.00009 0.00051 -0.00085
Re39 -0.00001 0.00008 -0.00028
Re40 0.00338 0.00552 -0.01087
Re41 -0.00067 0.00175 -0.00062
Re42 -0.00037 -0.00034 -0.00028
Re43 0.01676 0.02552 -0.00283
Re44 -0.02572 -0.00763 0.01120
Re45 -0.00014 0.00031 -0.00022
Re46 0.00306 0.00594 -0.01386
Re47 0.00042 -0.00112 -0.00015
Re48 0.00020 0.00015 0.00141
Co1 -0.00070 0.00049 -0.00012
Co2 -0.00049 0.00052 -0.00010
Co3 0.00279 0.00334 0.00013
Co4 -0.00066 -0.00100 -0.00023
Co5 -0.00081 0.00063 0.00018
Co6 -0.00112 -0.00108 -0.00176
Co7 0.00118 0.00023 -0.00184
Co8 -0.00064 -0.00070 0.00185
Au1 -0.00159 0.00004 0.00024
Au2 -0.00118 0.00106 -0.00060
Au3 -0.00081 0.00304 0.00164
Au4 0.00082 0.00056 0.00145
Au5 -0.00095 0.00080 0.00038
Au6 -0.00059 -0.00145 0.00004
Au7 0.11214 -0.24421 -0.00592
Au8 -0.00048 0.00373 -0.00185

Au7 moved by 0.00662 -0.01346 0.00000; energy -668469.838538
Re1 -0.00031 0.00022 -0.00009
Re2 -0.00080 0.00087 -0.00047
Re3 0.00028 -0.00052 -0.00059
Re4 -0.00101 0.00013 -0.00114
Re5 -0.00089 -0.00027 0.00150
Re6 0.00015 -0.00026 -0.00004
Re7 0.00093 0.00092 0.00003
Re8 0.00061 -0.00053 0.00082
Re9 0.02541 0.00641 0.01138
Re10 0.00069 -0.00128 -0.00018
Re11 0.00013 -0.00123 -0.00053
Re12 0.03019 -0.01868 -0.03524
Re13 0.00112 -0.00007 -0.00077
Re14 -0.00018 0.00011 -0.00043
Re15 0.00023 -0.00069 -0.00029
Re16 0.00058 -0.00183 -0.00051
Re17 -0.00467 -0.00657 -0.01274
Re18 0.00026 -0.00060 0.00071
Re19 -0.01722 -0.02774 -0.00410
Re20 -0.00092 -0.00051 -0.00023
Re21 0.01793 -0.05743 -0.02317
Re22 0.00066 -0.00077 0.00030
Re23 -0.00567 -0.00606 -0.01722
Re24 0.02706 -0.01631 0.03311
Re25 0.00057 0.00002 0.00008
Re26 0.00100 -0.00083 0.00028
Re27 -0.00053 0.00059 0.00005
Re28 0.00255 0.00006 0.00142
Re29 0.00271 -0.00107 -0.00226
Re30 0.00073 -0.00127 -0.00011
Re31 0.00114 -0.00276 -0.00004
Re32 0.02114 -0.06413 0.02669
Re33 0.00033 -0.00190 -0.00051
Re34 0.00122 0.00110 0.00073
Re35 0.00352 -0.00044 0.00035
Re36 -0.00034 0.00112 0.00047
Re37 0.00090 -0.00021 0.00008
Re38 -0.00028 -0.00002 0.00051
Re39 -0.00035 0.00039 0.00085
Re40 -0.00547 -0.00489 0.00917
Re41 -0.00133 -0.00149 0.00189
Re42 0.00130 -0.00069 -0.00017
Re43 -0.01748 -0.02595 0.00300
Re44 0.02627 0.00648 -0.01131
Re45 0.00159 -0.00107 -0.00045
Re46 -0.00457 -0.00460 0.01478
Re47 0.00015 -0.00070 -0.00014
Re48 -0.00068 -0.00018 -0.00035
Co1 0.00046 -0.00065 -0.00007
Co2 0.00061 0.00012 -0.00014
Co3 -0.00298 -0.00343 0.00010
Co4 0.00094 0.00161 -0.00036
Co5 -0.00002 -0.00071 -0.00002
Co6 0.00123 0.00090 0.00133
Co7 -0.00134 -0.00127 0.00222
Co8 0.00139 0.00118 -0.00118
Au1 0.00020 0.00036 0.00015
Au2 0.00084 -0.00051 -0.00028
Au3 0.00036 -0.00368 -0.00185
Au4 -0.00132 -0.00043 -0.00143
Au5 0.00124 -0.00123 0.00018
Au6 0.00075 0.00131 -0.00027
Au7 -0.11168 0.24470 0.00468
Au8 0.00069 -0.00310 0.00187

Au7 moved by -0.00395 -0.00634 0.01301; energy -668469.838515
Re1 0.00070 -0.00003 -0.00077
Re2 -0.00093 0.00105 -0.00006
Re3 -0.00044 -0.00029 -0.00049
Re4 -0.00157 0.00085 -0.00072
Re5 -0.00160 0.00089 -0.00028
Re6 0.00029 0.00070 0.00095
Re7 -0.00148 0.00085 -0.00046
Re8 0.00034 -0.00176 0.00081
Re9 0.00094 -0.00026 -0.00114
Re10 0.00112 -0.00083 0.00067
Re11 -0.00106 0.00146 0.00031
Re12 -0.02239 0.01357 0.02484
Re13 -0.00028 0.00043 0.00246
Re14 -0.00029 0.00012 -0.00072
Re15 0.00021 -0.00052 -0.00010
Re16 0.00145 0.00037 0.00000
Re17 0.01084 0.01742 0.03095
Re18 0.00016 0.00015 0.00121
Re19 -0.01580 -0.02660 -0.00363
Re20 -0.00211 0.00005 -0.00020
Re21 -0.00149 0.00167 -0.00101
Re22 0.00112 -0.00033 0.00074
Re23 0.00720 0.01185 0.02877
Re24 0.02236 -0.01373 0.02186
Re25 0.00103 -0.00026 -0.00079
Re26 0.00071 -0.00031 0.00049
Re27 -0.00072 0.00045 0.00054
Re28 0.00112 -0.00027 -0.00027
Re29 0.00151 -0.00031 -0.00116
Re30 -0.00030 -0.00123 0.00113
Re31 0.00084 -0.00163 -0.00037
Re32 0.01460 -0.03538 0.01279
Re33 0.00141 -0.00080 -0.00032
Re34 -0.00102 0.00120 0.00062
Re35 0.00229 -0.00109 0.00086
Re36 -0.00003 0.00092 -0.00028
Re37 0.00071 -0.00068 0.00003
Re38 -0.00064 -0.00005 0.00048
Re39 -0.00053 0.00045 0.00039
Re40 -0.01671 -0.02472 0.04361
Re41 -0.00298 -0.00302 0.00237
Re42 0.00026 -0.00077 0.00036
Re43 -0.01563 -0.02433 0.00185
Re44 -0.03507 -0.00271 0.01156
Re45 0.00030 -0.00014 -0.00022
Re46 -0.01191 -0.01771 0.05038
Re47 0.00055 -0.00087 0.00003
Re48 -0.00049 0.00005 0.00067
Co1 -0.00020 -0.00041 0.00073
Co2 0.00011 0.00044 -0.00004
Co3 -0.00226 -0.00383 -0.00023
Co4 0.00040 0.00122 -0.00275
Co5 -0.00045 0.00000 0.00071
Co6 0.00221 0.00033 0.00090
Co7 -0.00238 -0.00427 0.00789
Co8 -0.00045 0.00236 0.00181
Au1 -0.00059 0.00060 -0.00007
Au2 -0.00047 0.00023 -0.00055
Au3 0.00025 0.00016 -0.00185
Au4 0.00032 0.00130 0.00323
Au5 0.00001 -0.00057 0.00013
Au6 -0.00263 -0.00065 -0.00028
Au7 0.06879 0.11167 -0.23830
Au8 0.00075 -0.00246 -0.00007

Au7 moved by 0.00395 0.00634 -0.01301; energy -668469.838476
Re1 -0.00085 -0.00010 0.00107
Re2 -0.00042 0.00073 0.00023
Re3 0.00142 0.00002 0.00099
Re4 -0.00026 -0.00026 -0.00070
Re5 0.00031 -0.00064 0.00138
Re6 -0.00034 -0.00049 -0.00149
Re7 0.00206 0.00033 0.00053
Re8 -0.00047 0.00129 0.00052
Re9 -0.00158 0.00054 0.00137
Re10 -0.00079 -0.00010 -0.00013
Re11 -0.00006 -0.00065 -0.00116
Re12 0.02526 -0.01541 -0.02477
Re13 0.00010 0.00011 -0.00335
Re14 -0.00002 0.00029 -0.00060
Re15 0.00009 0.00063 0.00091
Re16 0.00025 -0.00133 0.00023
Re17 -0.01005 -0.01666 -0.03021
Re18 -0.00118 -0.00070 -0.00118
Re19 0.01700 0.02571 0.00317
Re20 0.00067 0.00070 0.00001
Re21 -0.00029 -0.00023 0.00128
Re22 0.00049 -0.00074 -0.00089
Re23 -0.00896 -0.01134 -0.02945
Re24 -0.02218 0.01360 -0.02292
Re25 0.00014 -0.00080 0.00011
Re26 0.00111 0.00011 -0.00126
Re27 -0.00079 0.00061 0.00005
Re28 -0.00040 0.00041 0.00043
Re29 -0.00029 -0.00024 0.00090
Re30 0.00053 0.00077 -0.00016
Re31 0.00012 -0.00022 0.00069
Re32 -0.01399 0.03507 -0.01276
Re33 -0.00031 0.00019 -0.00065
Re34 -0.00004 -0.00023 -0.00022
Re35 -0.00163 -0.00050 -0.00058
Re36 0.00011 0.00078 -0.00010
Re37 0.00164 0.00066 0.00075
Re38 0.00030 0.00059 -0.00095
Re39 0.00016 0.00002 0.00019
Re40 0.01335 0.02319 -0.04161
Re41 0.00090 0.00316 -0.00095
Re42 0.00052 -0.00034 -0.00067
Re43 0.01532 0.02416 -0.00190
Re44 0.03488 0.00176 -0.01145
Re45 0.00104 -0.00063 -0.00040
Re46 0.01128 0.02068 -0.05375
Re47 -0.00003 -0.00101 -0.00030
Re48 0.00001 -0.00010 0.00038
Co1 -0.00005 0.00026 -0.00093
Co2 0.00000 0.00021 -0.00019
Co3 0.00205 0.00368 0.00048
Co4 -0.00017 -0.00059 0.00214
Co5 -0.00038 -0.00008 -0.00055
Co6 -0.00204 -0.00051 -0.00133
Co7 0.00225 0.00323 -0.00752
Co8 0.00120 -0.00182 -0.00114
Au1 -0.00077 -0.00019 0.00047
Au2 0.00016 0.00031 -0.00029
Au3 -0.00074 -0.00072 0.00171
Au4 -0.00086 -0.00121 -0.00325
Au5 0.00027 0.00018 0.00047
Au6 0.00290 0.00053 0.00003
Au7 -0.06744 -0.10974 0.23915
Au8 -0.00054 0.00307 0.00014

Au8 moved by 0.01500 0.00000 0.00000; energy -668469.838521
Re1 0.00026 -0.00060 -0.00020
Re2 0.00085 -0.00132 0.00221
Re3 0.00078 0.00000 0.00122
Re4 -0.00116 0.00038 -0.00112
Re5 -0.00026 0.00009 0.00020
Re6 -0.00051 0.00010 -0.00021
Re7 -0.00009 0.00057 0.00072
Re8 0.00204 -0.00027 0.00074
Re9 0.00035 -0.00115 -0.00011
Re10 0.06066 0.00893 0.02233
Re11 0.00508 -0.02717 0.01099
Re12 0.00120 -0.00112 0.00030
Re13 0.00018 0.00023 -0.00029
Re14 0.00145 0.00127 -0.00201
Re15 0.00153 0.00076 0.00145
Re16 0.00121 -0.00044 0.00099
Re17 0.00125 0.00012 -0.00042
Re18 0.00051 -0.00126 0.00014
Re19 0.02967 -0.01998 0.03598
Re20 0.00263 0.00643 0.01428
Re21 0.00219 0.00662 -0.01408
Re22 0.00229 0.00020 -0.00016
Re23 -0.00019 -0.00008 -0.00020
Re24 0.01681 0.02758 0.00296
Re25 0.00159 -0.00071 -0.00063
Re26 0.00114 0.00036 -0.00106
Re27 -0.00009 -0.00108 -0.00044
Re28 0.00092 0.00033 0.00052
Re29 0.00040 -0.00013 -0.00058
Re30 -0.00026 -0.00052 0.00010
Re31 0.02955 -0.01791 -0.03362
Re32 0.00059 -0.00215 -0.00007
Re33 0.00116 0.00004 -0.00017
Re34 0.00028 0.00021 0.00058
Re35 0.00096 -0.00019 0.00016
Re36 0.00236 0.00082 0.00017
Re37 0.00292 0.00005 0.00062
Re38 0.00223 0.00636 0.00975
Re39 0.00302 0.00733 -0.01066
Re40 -0.00085 0.00018 -0.00047
Re41 -0.00120 0.00008 0.00096
Re42 0.00047 -0.00011 0.00007
Re43 -0.00030 -0.00012 -0.00086
Re44 0.00037 -0.00038 0.00017
Re45 0.00031 -0.00038 -0.00066
Re46 0.00550 -0.02617 -0.01098
Re47 0.06324 0.00804 -0.02540
Re48 0.01656 0.02801 -0.00282
Co1 -0.00042 -0.00122 0.00155
Co2 -0.00013 0.00188 0.00189
Co3 0.00259 0.00049 0.00165
Co4 0.00165 0.00479 -0.00033
Co5 0.00011 -0.00036 0.00005
Co6 0.00071 -0.00029 -0.00009
Co7 -0.00022 -0.00180 -0.00148
Co8 0.00045 0.00174 -0.00153
Au1 0.00009 -0.00020 0.00016
Au2 0.00306 0.00140 -0.00244
Au3 0.00092 -0.00091 -0.00009
Au4 0.00015 -0.00060 0.00002
Au5 -0.00066 -0.00119 0.00018
Au6 0.00134 -0.00075 -0.00011
Au7 -0.00037 -0.00078 -0.00010
Au8 -0.26890 -0.00403 0.00029

Au8 moved by -0.01500 0.00000 0.00000; energy -668469.838509
Re1 -0.00042 0.00042 0.00054
Re2 -0.00228 0.00317 -0.00215
Re3 0.00017 -0.00022 -0.00072
Re4 -0.00072 0.00024 -0.00030
Re5 -0.00094 0.00014 0.00092
Re6 0.00044 0.00010 -0.00039
Re7 0.00074 0.00063 -0.00055
Re8 -0.00212 -0.00019 0.00062
Re9 -0.00111 0.00160 0.00040
Re10 -0.06479 -0.01004 -0.02349
Re11 -0.00641 0.02832 -0.01188
Re12 0.00085 -0.00022 0.00022
Re13 -0.00041 0.00028 -0.00035
Re14 -0.00172 -0.00083 0.00068
Re15 -0.00120 -0.00066 -0.00057
Re16 0.00052 -0.00054 -0.00078
Re17 -0.00074 0.00021 0.00053
Re18 -0.00155 0.00069 -0.00019
Re19 -0.02725 0.01754 -0.03507
Re20 -0.00414 -0.00557 -0.01445
Re21 -0.00372 -0.00522 0.01435
Re22 -0.00063 -0.00135 -0.00009
Re23 -0.00133 0.00101 0.00007
Re24 -0.01634 -0.02921 -0.00369
Re25 -0.00045 -0.00034 -0.00005
Re26 0.00063 -0.00060 0.00041
Re27 -0.00138 0.00211 0.00098
Re28 -0.00016 -0.00019 -0.00040
Re29 0.00077 -0.00034 0.00033
Re30 0.00049 0.00019 0.00071
Re31 -0.03006 0.01717 0.03549
Re32 -0.00069 0.00279 -0.00012
Re33 -0.00011 -0.00062 -0.00081
Re34 -0.00129 0.00072 -0.00016
Re35 -0.00034 -0.00137 0.00006
Re36 -0.00227 0.00091 -0.00044
Re37 -0.00048 -0.00007 0.00015
Re38 -0.00247 -0.00581 -0.01010
Re39 -0.00352 -0.00691 0.01122
Re40 -0.00122 0.00029 -0.00123
Re41 -0.00077 0.00020 0.00031
Re42 0.00042 -0.00093 -0.00055
Re43 0.00032 0.00047 0.00100
Re44 0.00040 -0.00087 -0.00025
Re45 0.00110 -0.00033 0.00005
Re46 -0.00691 0.02724 0.01186
Re47 -0.05829 -0.00971 0.02351
Re48 -0.01659 -0.02700 0.00387
Co1 0.00017 0.00107 -0.00177
Co2 0.00027 -0.00124 -0.00213
Co3 -0.00271 -0.00058 -0.00135
Co4 -0.00137 -0.00415 -0.00023
Co5 -0.00095 0.00027 0.00011
Co6 -0.00061 0.00010 -0.00036
Co7 0.00007 0.00073 0.00182
Co8 0.00029 -0.00126 0.00215
Au1 -0.00146 0.00059 0.00022
Au2 -0.00353 -0.00089 0.00165
Au3 -0.00140 0.00038 -0.00003
Au4 -0.00066 0.00074 -0.00002
Au5 0.00097 0.00076 0.00038
Au6 -0.00117 0.00061 -0.00013
Au7 0.00098 0.00119 -0.00022
Au8 0.26910 0.00441 0.00043

Au8 moved by -0.00662 0.01346 0.00000; energy -668469.838489
Re1 -0.00088 0.00096 0.00016
Re2 -0.00088 0.00151 -0.00087
Re3 -0.00176 0.00011 -0.00219
Re4 -0.00098 0.00061 -0.00030
Re5 -0.00073 0.00003 0.00098
Re6 0.00003 -0.00059 -0.00025
Re7 0.00059 0.00023 -0.00066
Re8 -0.00321 -0.00063 0.00044
Re9 -0.00092 0.00089 0.00048
Re10 -0.02581 -0.00696 -0.01045
Re11 -0.02304 0.06841 -0.02717
Re12 0.00033 0.00126 0.00055
Re13 -0.00051 0.00162 -0.00017
Re14 0.00006 0.00183 -0.00190
Re15 0.00052 0.00177 0.00183
Re16 0.00028 0.00058 0.00021
Re17 0.00016 0.00051 -0.00063
Re18 -0.00193 -0.00009 0.00019
Re19 -0.02652 0.01670 -0.03433
Re20 0.00385 0.00594 0.01363
Re21 0.00317 0.00594 -0.01459
Re22 -0.00009 -0.00023 0.00004
Re23 -0.00061 0.00202 0.00006
Re24 0.01808 0.02674 0.00378
Re25 0.00004 -0.00039 0.00008
Re26 -0.00119 -0.00006 0.00112
Re27 -0.00016 0.00081 0.00064
Re28 0.00067 -0.00004 0.00061
Re29 0.00029 0.00041 -0.00030
Re30 0.00005 -0.00075 0.00073
Re31 -0.02913 0.01737 0.03522
Re32 -0.00090 0.00197 -0.00042
Re33 -0.00123 -0.00093 -0.00070
Re34 -0.00048 0.00160 0.00020
Re35 -0.00036 -0.00019 -0.00019
Re36 -0.00059 0.00071 -0.00028
Re37 0.00063 0.00033 0.00026
Re38 0.00457 0.00590 0.00941
Re39 0.00444 0.00530 -0.00957
Re40 -0.00096 0.00019 -0.00129
Re41 -0.00106 0.00035 0.00054
Re42 0.00098 -0.00044 -0.00037
Re43 0.00045 0.00028 0.00078
Re44 0.00056 -0.00083 0.00002
Re45 0.00094 -0.00015 -0.00040
Re46 -0.02043 0.05993 0.02416
Re47 -0.02442 -0.00780 0.01101
Re48 0.01749 0.02617 -0.00192
Co1 -0.00109 -0.00105 -0.00171
Co2 0.00132 0.00066 0.00168
Co3 -0.00097 -0.00145 0.00027
Co4 0.00308 0.00356 -0.00042
Co5 -0.00099 0.00025 0.00009
Co6 -0.00054 0.00053 -0.00029
Co7 -0.00118 -0.00146 0.00167
Co8 0.00169 0.00071 -0.00155
Au1 -0.00095 0.00094 0.00009
Au2 -0.00070 -0.00089 -0.00024
Au3 -0.00129 0.00060 0.00011
Au4 -0.00116 0.00007 -0.00011
Au5 -0.00030 0.00318 0.00218
Au6 -0.00097 0.00089 -0.00029
Au7 -0.00035 0.00351 -0.00187
Au8 0.11504 -0.24895 0.00217

Au8 moved by 0.00662 -0.01346 0.00000; energy -668469.838463
Re1 0.00067 -0.00104 0.00016
Re2 -0.00049 0.00030 0.00096
Re3 0.00264 -0.00028 0.00267
Re4 -0.00089 -0.00002 -0.00112
Re5 -0.00050 0.00019 0.00013
Re6 -0.00011 0.00078 -0.00036
Re7 0.00004 0.00095 0.00082
Re8 0.00321 0.00019 0.00091
Re9 0.00016 -0.00037 -0.00018
Re10 0.02577 0.00611 0.01096
Re11 0.02002 -0.06320 0.02450
Re12 0.00171 -0.00260 -0.00002
Re13 0.00033 -0.00122 -0.00051
Re14 -0.00035 -0.00139 0.00057
Re15 -0.00019 -0.00169 -0.00095
Re16 0.00143 -0.00154 -0.00004
Re17 0.00039 -0.00020 0.00076
Re18 0.00091 -0.00049 -0.00025
Re19 0.02899 -0.01891 0.03516
Re20 -0.00524 -0.00517 -0.01383
Re21 -0.00482 -0.00447 0.01485
Re22 0.00161 -0.00093 -0.00021
Re23 -0.00083 -0.00123 -0.00026
Re24 -0.01795 -0.02816 -0.00453
Re25 0.00121 -0.00065 -0.00073
Re26 0.00304 -0.00022 -0.00178
Re27 -0.00137 0.00025 -0.00010
Re28 0.00004 0.00019 -0.00045
Re29 0.00091 -0.00091 0.00000
Re30 0.00019 0.00043 0.00007
Re31 0.02844 -0.01823 -0.03336
Re32 0.00080 -0.00141 0.00023
Re33 0.00222 0.00033 -0.00029
Re34 -0.00062 -0.00056 0.00015
Re35 0.00114 -0.00139 0.00049
Re36 0.00068 0.00101 -0.00001
Re37 0.00171 -0.00036 0.00054
Re38 -0.00495 -0.00528 -0.00978
Re39 -0.00479 -0.00500 0.01013
Re40 -0.00109 0.00031 -0.00041
Re41 -0.00092 -0.00004 0.00073
Re42 -0.00010 -0.00061 -0.00012
Re43 -0.00041 0.00008 -0.00063
Re44 0.00019 -0.00040 -0.00010
Re45 0.00050 -0.00058 -0.00021
Re46 0.02069 -0.06271 -0.02501
Re47 0.02522 0.00589 -0.01129
Re48 -0.01725 -0.02542 0.00298
Co1 0.00083 0.00090 0.00148
Co2 -0.00121 -0.00001 -0.00193
Co3 0.00075 0.00136 -0.00002
Co4 -0.00282 -0.00296 -0.00014
Co5 0.00016 -0.00033 0.00007
Co6 0.00064 -0.00071 -0.00017
Co7 0.00105 0.00040 -0.00131
Co8 -0.00092 -0.00025 0.00219
Au1 -0.00042 -0.00055 0.00030
Au2 0.00036 0.00143 -0.00063
Au3 0.00082 -0.00112 -0.00022
Au4 0.00063 0.00007 0.00012
Au5 0.00058 -0.00350 -0.00154
Au6 0.00114 -0.00103 0.00007
Au7 0.00100 -0.00323 0.00162
Au8 -0.11457 0.24920 -0.00109

Au8 moved by -0.00395 -0.00634 0.01301; energy -668469.838472
Re1 -0.00043 -0.00058 0.00119
Re2 -0.00094 0.00171 -0.00100
Re3 0.00142 -0.00073 0.00059
Re4 -0.00081 0.00027 -0.00074
Re5 -0.00083 -0.00004 0.00040
Re6 -0.00003 0.00061 -0.00096
Re7 0.00043 0.00076 0.00042
Re8 0.00205 -0.00048 0.00126
Re9 0.00039 0.00030 0.00075
Re10 0.00011 -0.00014 -0.00041
Re11 0.01389 -0.03598 0.01185
Re12 0.00133 -0.00142 -0.00019
Re13 0.00052 0.00024 0.00072
Re14 -0.00219 -0.00291 0.00109
Re15 0.00056 0.00100 0.00002
Re16 0.00151 -0.00119 0.00061
Re17 0.00027 -0.00037 0.00094
Re18 -0.00014 0.00006 0.00324
Re19 0.02387 -0.01554 0.02308
Re20 0.00514 0.00892 0.02322
Re21 -0.01374 -0.01983 0.05591
Re22 -0.00027 -0.00039 0.00012
Re23 -0.00202 0.00014 -0.00007
Re24 -0.01590 -0.02661 -0.00355
Re25 0.00033 -0.00002 0.00041
Re26 0.00183 -0.00005 -0.00123
Re27 -0.00142 0.00095 -0.00010
Re28 -0.00006 0.00057 -0.00013
Re29 0.00043 -0.00099 0.00072
Re30 0.00043 0.00031 -0.00040
Re31 -0.02471 0.01364 0.02448
Re32 -0.00073 0.00161 0.00070
Re33 0.00002 0.00048 -0.00022
Re34 -0.00005 0.00008 -0.00034
Re35 0.00115 -0.00198 0.00005
Re36 -0.00107 0.00097 -0.00046
Re37 0.00055 -0.00057 0.00105
Re38 0.00741 0.01343 0.02363
Re39 -0.01499 -0.02357 0.04202
Re40 -0.00100 0.00026 -0.00066
Re41 -0.00069 -0.00018 0.00078
Re42 0.00005 -0.00069 -0.00077
Re43 -0.00007 0.00033 0.00027
Re44 0.00037 -0.00043 0.00014
Re45 0.00059 -0.00050 0.00042
Re46 -0.00108 0.00204 -0.00012
Re47 -0.03336 -0.00322 0.01109
Re48 -0.01592 -0.02475 0.00365
Co1 0.00178 0.00012 0.00118
Co2 0.00111 0.00244 0.00386
Co3 0.00032 0.00092 -0.00236
Co4 -0.00198 -0.00324 -0.00059
Co5 -0.00039 -0.00009 0.00030
Co6 -0.00005 -0.00037 0.00039
Co7 -0.00083 0.00137 0.00152
Co8 -0.00202 -0.00370 0.00793
Au1 -0.00084 0.00006 0.00081
Au2 -0.00304 -0.00041 -0.00037
Au3 -0.00014 -0.00056 -0.00033
Au4 0.00004 0.00022 -0.00022
Au5 0.00066 0.00028 -0.00136
Au6 -0.00020 -0.00022 -0.00022
Au7 0.00112 -0.00268 -0.00026
Au8 0.07229 0.12036 -0.23378

Au8 moved by 0.00395 0.00634 -0.01301; energy -668469.838506
Re1 0.00028 0.00059 -0.00102
Re2 -0.00033 0.00005 0.00116
Re3 -0.00041 0.00047 -0.00003
Re4 -0.00109 0.00035 -0.00068
Re5 -0.00040 0.00027 0.00071
Re6 -0.00003 -0.00043 0.00037
Re7 0.00023 0.00046 -0.00024
Re8 -0.00209 0.00005 0.00007
Re9 -0.00117 0.00023 -0.00047
Re10 0.00015 -0.00057 0.00095
Re11 -0.01575 0.03777 -0.01301
Re12 0.00069 0.00013 0.00077
Re13 -0.00075 0.00021 -0.00142
Re14 0.00198 0.00344 -0.00257
Re15 -0.00022 -0.00088 0.00087
Re16 0.00026 0.00021 -0.00034
Re17 0.00026 0.00062 -0.00066
Re18 -0.00093 -0.00070 -0.00308
Re19 -0.02224 0.01366 -0.02328
Re20 -0.00637 -0.00777 -0.02291
Re21 0.01116 0.01966 -0.05127
Re22 0.00188 -0.00077 -0.00034
Re23 0.00051 0.00077 -0.00010
Re24 0.01646 0.02551 0.00272
Re25 0.00083 -0.00106 -0.00115
Re26 -0.00011 -0.00014 0.00064
Re27 -0.00012 0.00016 0.00067
Re28 0.00079 -0.00039 0.00034
Re29 0.00067 0.00047 -0.00082
Re30 -0.00020 -0.00063 0.00122
Re31 0.02485 -0.01497 -0.02363
Re32 0.00063 -0.00099 -0.00093
Re33 0.00105 -0.00106 -0.00077
Re34 -0.00103 0.00091 0.00071
Re35 -0.00040 0.00042 0.00023
Re36 0.00119 0.00076 0.00019
Re37 0.00194 0.00063 -0.00041
Re38 -0.00804 -0.01334 -0.02456
Re39 0.01596 0.02609 -0.04514
Re40 -0.00103 0.00023 -0.00103
Re41 -0.00128 0.00047 0.00048
Re42 0.00086 -0.00032 0.00034
Re43 0.00010 0.00005 -0.00012
Re44 0.00043 -0.00075 -0.00024
Re45 0.00075 -0.00036 -0.00111
Re46 -0.00029 -0.00069 0.00105
Re47 0.03488 0.00114 -0.01158
Re48 0.01579 0.02525 -0.00238
Co1 -0.00208 -0.00028 -0.00141
Co2 -0.00097 -0.00177 -0.00405
Co3 -0.00047 -0.00102 0.00262
Co4 0.00228 0.00391 0.00001
Co5 -0.00047 0.00002 -0.00013
Co6 0.00015 0.00018 -0.00086
Co7 0.00071 -0.00247 -0.00117
Co8 0.00277 0.00416 -0.00728
Au1 -0.00052 0.00032 -0.00042
Au2 0.00259 0.00093 -0.00048
Au3 -0.00033 0.00000 0.00018
Au4 -0.00055 -0.00010 0.00021
Au5 -0.00035 -0.00069 0.00193
Au6 0.00032 0.00008 -0.00005
Au7 -0.00047 0.00300 -0.00005
Au8 -0.07288 -0.12149 0.23273
```

The force constants are Φ(iα, jβ) = −ΔF(jβ)/Δu(iα), with the forces at rest taken off. In the first cell the force on Re1 changes by -0.28220 eV/Å along its shift, so its spring that way is 0.28220/0.015 = 18.814 eV/Å² from this one sense. The two senses are averaged, and symmetry supplies the other atoms.

An exact Φ is symmetric, and each row sums to zero over the atoms, since moving the whole crystal costs nothing. The raw one is asymmetric by 0.00028 eV/Å² in root mean square and 0.003 at most, and its sums miss zero by up to 0.00077. Both faults were taken out. That repair, weighted by the masses and applied to a mode's eigenvector, measures the mode's noise, which is taken as no less than the root-mean-square asymmetry divided by the mode's mean mass, weighted by the squared displacements. For the lowest mode its size is 1.13e-05 eV/Å²/amu, which is worth 521.47 × √1.13e-05 = 1.8 cm⁻¹. A mode whose frequency is under its own noise can't be told from zero.

Each site's own block of Φ gives the springs that hold it when all other atoms stand still, and the frequencies at which it would rattle alone:

| Site | Atoms | Principal springs (eV/Å²) | Lone frequencies (cm⁻¹) |
| --- | --- | --- | --- |
| Re1 | 1 | 16.42 18.22 22.91 | 155 163 183 |
| Re2 | 1 | 15.36 19.30 21.61 | 150 168 178 |
| Re3 | 1 | 14.30 20.13 24.35 | 145 171 189 |
| Re4 | 1 | 15.70 19.39 21.10 | 151 168 176 |
| Re5 | 1 | 16.15 18.89 20.01 | 154 166 171 |
| Re6 | 1 | 15.09 19.38 21.94 | 148 168 179 |
| Re7 | 1 | 14.45 19.46 23.59 | 145 169 186 |
| Re8 | 1 | 14.16 20.05 23.84 | 144 171 187 |
| Re9 | 1 | 18.31 18.85 20.87 | 164 166 175 |
| Re10 | 1 | 18.22 19.93 20.24 | 163 171 172 |
| Re11 | 1 | 18.33 19.59 20.98 | 164 169 175 |
| Re12 | 1 | 17.92 18.94 23.86 | 162 166 187 |
| Re13 | 1 | 15.01 19.10 21.99 | 148 167 179 |
| Re14 | 1 | 16.65 17.68 23.16 | 156 161 184 |
| Re15 | 1 | 16.80 17.65 23.01 | 157 161 183 |
| Re16 | 1 | 15.63 19.28 22.61 | 151 168 182 |
| Re17 | 1 | 15.56 17.30 23.86 | 151 159 187 |
| Re18 | 1 | 16.73 17.37 23.54 | 156 159 185 |
| Re19 | 1 | 18.49 20.25 20.84 | 164 172 174 |
| Re20 | 1 | 16.23 19.13 21.98 | 154 167 179 |
| Re21 | 1 | 18.49 19.96 20.59 | 164 171 173 |
| Re22 | 1 | 15.57 19.15 22.02 | 151 167 179 |
| Re23 | 1 | 14.69 19.84 23.74 | 146 170 186 |
| Re24 | 1 | 18.09 20.18 20.99 | 163 172 175 |
| Re25 | 1 | 16.77 18.38 21.37 | 156 164 177 |
| Re26 | 1 | 14.08 18.10 24.09 | 143 163 188 |
| Re27 | 1 | 15.35 19.01 20.08 | 150 167 171 |
| Re28 | 1 | 15.73 19.54 19.94 | 152 169 171 |
| Re29 | 1 | 15.56 19.14 22.40 | 151 167 181 |
| Re30 | 1 | 14.70 19.00 21.19 | 146 167 176 |
| Re31 | 1 | 18.29 18.76 23.47 | 163 166 185 |
| Re32 | 1 | 18.14 19.19 20.51 | 163 167 173 |
| Re33 | 1 | 14.44 19.24 23.84 | 145 168 187 |
| Re34 | 1 | 15.99 19.14 21.00 | 153 167 175 |
| Re35 | 1 | 15.79 19.05 21.85 | 152 167 179 |
| Re36 | 1 | 14.40 19.41 23.65 | 145 168 186 |
| Re37 | 1 | 15.49 18.35 20.63 | 150 164 174 |
| Re38 | 1 | 17.08 19.01 19.54 | 158 167 169 |
| Re39 | 1 | 17.23 18.36 19.63 | 159 164 169 |
| Re40 | 1 | 16.59 18.46 19.62 | 156 164 169 |
| Re41 | 1 | 16.68 17.58 22.43 | 156 160 181 |
| Re42 | 1 | 16.99 18.28 20.60 | 158 163 173 |
| Re43 | 1 | 15.99 19.55 21.33 | 153 169 176 |
| Re44 | 1 | 16.16 20.85 21.76 | 154 174 178 |
| Re45 | 1 | 16.39 18.13 22.75 | 155 163 182 |
| Re46 | 1 | 18.69 19.06 20.54 | 165 167 173 |
| Re47 | 1 | 16.36 20.40 21.52 | 155 173 177 |
| Re48 | 1 | 16.12 19.16 21.76 | 153 167 178 |
| Co1 | 1 | 8.67 11.61 13.65 | 200 231 251 |
| Co2 | 1 | 8.67 12.16 13.25 | 200 237 247 |
| Co3 | 1 | 9.34 11.41 12.78 | 208 229 243 |
| Co4 | 1 | 9.37 11.02 12.64 | 208 225 242 |
| Co5 | 1 | 8.38 12.13 13.68 | 197 237 251 |
| Co6 | 1 | 7.57 12.66 13.56 | 187 242 250 |
| Co7 | 1 | 7.75 12.54 13.32 | 189 241 248 |
| Co8 | 1 | 8.63 11.63 13.23 | 200 232 247 |
| Au1 | 1 | 16.86 19.16 21.74 | 153 163 173 |
| Au2 | 1 | 17.04 17.22 19.89 | 153 154 166 |
| Au3 | 1 | 17.10 17.81 20.37 | 154 157 168 |
| Au4 | 1 | 17.08 18.75 21.09 | 154 161 171 |
| Au5 | 1 | 17.32 17.63 20.51 | 155 156 168 |
| Au6 | 1 | 17.04 18.25 20.78 | 153 159 169 |
| Au7 | 1 | 17.64 18.00 19.64 | 156 158 165 |
| Au8 | 1 | 17.80 17.90 18.76 | 157 157 161 |

#### The modes

Dividing Φ by the square roots of the two masses gives the dynamical matrix, whose eigenvalues are the squared frequencies. Three are the crystal's rigid translations, which leaves 189 optical modes. The matrix was first split by the point group's representations, so that each mode has a label however close two frequencies lie. By symmetry the optical modes are 189A, allowed in both Raman and infrared spectra.

For the highest mode the eigenvalue is 0.2542 eV/Å²/amu, and 521.47 × √0.2542 = 262.9 cm⁻¹. The number of atoms that take part is the inverse of the sum of the squares of their shares of the kinetic energy.

| Mode | cm⁻¹ | THz | Symmetry | Allowed in | Atoms taking part | Kinetic energy and motion |
| --- | --- | --- | --- | --- | --- | --- |
| 1 | 83.4 | 2.50 | A | Raman and infrared | 51.8 | Re 78%, Au 21% |
| 2 | 88.7 | 2.66 | A | Raman and infrared | 37.4 | Re 90% |
| 3 | 91.1 | 2.73 | A | Raman and infrared | 36.3 | Re 84% |
| 4 | 98.0 | 2.94 | A | Raman and infrared | 30.5 | Re 73%, Au 26% |
| 5 | 98.7 | 2.96 | A | Raman and infrared | 33.9 | Re 69%, Au 30% |
| 6 | 99.0 | 2.97 | A | Raman and infrared | 32.7 | Re 73%, Au 26% |
| 7 | 99.8 | 2.99 | A | Raman and infrared | 30.5 | Re 73%, Au 26% |
| 8 | 100.1 | 3.00 | A | Raman and infrared | 29.8 | Re 71%, Au 27% |
| 9 | 100.8 | 3.02 | A | Raman and infrared | 35.7 | Re 72%, Au 26% |
| 10 | 101.7 | 3.05 | A | Raman and infrared | 27.9 | Re 70%, Au 29% |
| 11 | 102.2 | 3.06 | A | Raman and infrared | 22.6 | Re 69%, Au 29% |
| 12 | 102.8 | 3.08 | A | Raman and infrared | 24.1 | Re 71%, Au 28% |
| 13 | 103.0 | 3.09 | A | Raman and infrared | 29.8 | Re 70%, Au 29% |
| 14 | 104.5 | 3.13 | A | Raman and infrared | 21.4 | Re 68%, Au 31% |
| 15 | 104.9 | 3.14 | A | Raman and infrared | 25.3 | Re 63%, Au 35% |
| 16 | 105.4 | 3.16 | A | Raman and infrared | 27.4 | Re 68%, Au 30% |
| 17 | 106.5 | 3.19 | A | Raman and infrared | 38.4 | Re 71%, Au 27% |
| 18 | 107.9 | 3.23 | A | Raman and infrared | 29.0 | Re 73%, Au 24% |
| 19 | 108.6 | 3.25 | A | Raman and infrared | 33.0 | Re 78%, Au 20% |
| 20 | 109.9 | 3.29 | A | Raman and infrared | 36.0 | Re 72%, Au 26% |
| 21 | 110.2 | 3.30 | A | Raman and infrared | 28.9 | Re 78%, Au 18% |
| 22 | 111.5 | 3.34 | A | Raman and infrared | 26.7 | Re 92% |
| 23 | 112.3 | 3.37 | A | Raman and infrared | 29.3 | Re 88% |
| 24 | 113.4 | 3.40 | A | Raman and infrared | 39.6 | Re 90% |
| 25 | 113.6 | 3.41 | A | Raman and infrared | 33.1 | Re 87% |
| 26 | 117.5 | 3.52 | A | Raman and infrared | 35.4 | Re 84% |
| 27 | 118.4 | 3.55 | A | Raman and infrared | 36.2 | Re 84% |
| 28 | 120.1 | 3.60 | A | Raman and infrared | 40.1 | Re 80%, Au 17% |
| 29 | 120.5 | 3.61 | A | Raman and infrared | 37.6 | Re 80%, Au 16% |
| 30 | 121.5 | 3.64 | A | Raman and infrared | 33.5 | Re 78%, Au 18% |
| 31 | 121.8 | 3.65 | A | Raman and infrared | 31.9 | Re 73%, Au 24% |
| 32 | 123.5 | 3.70 | A | Raman and infrared | 35.3 | Re 81% |
| 33 | 123.9 | 3.72 | A | Raman and infrared | 37.0 | Re 81% |
| 34 | 125.0 | 3.75 | A | Raman and infrared | 33.6 | Re 76%, Au 19% |
| 35 | 125.9 | 3.77 | A | Raman and infrared | 32.3 | Re 80% |
| 36 | 129.5 | 3.88 | A | Raman and infrared | 22.0 | Re 95% |
| 37 | 130.4 | 3.91 | A | Raman and infrared | 23.0 | Re 94% |
| 38 | 131.3 | 3.94 | A | Raman and infrared | 30.2 | Re 90% |
| 39 | 131.6 | 3.94 | A | Raman and infrared | 28.8 | Re 87% |
| 40 | 132.1 | 3.96 | A | Raman and infrared | 30.8 | Re 94% |
| 41 | 133.3 | 4.00 | A | Raman and infrared | 32.4 | Re 78%, Au 19% |
| 42 | 135.0 | 4.05 | A | Raman and infrared | 24.9 | Re 95% |
| 43 | 135.3 | 4.06 | A | Raman and infrared | 23.4 | Re 91% |
| 44 | 136.2 | 4.08 | A | Raman and infrared | 34.5 | Re 92% |
| 45 | 136.9 | 4.10 | A | Raman and infrared | 30.0 | Re 91% |
| 46 | 138.0 | 4.14 | A | Raman and infrared | 33.5 | Re 92% |
| 47 | 138.5 | 4.15 | A | Raman and infrared | 33.0 | Re 89% |
| 48 | 139.7 | 4.19 | A | Raman and infrared | 38.9 | Re 87% |
| 49 | 140.1 | 4.20 | A | Raman and infrared | 31.1 | Re 87% |
| 50 | 140.9 | 4.23 | A | Raman and infrared | 23.6 | Re 83% |
| 51 | 141.2 | 4.23 | A | Raman and infrared | 29.5 | Re 83% |
| 52 | 142.6 | 4.27 | A | Raman and infrared | 35.8 | Re 80%, Au 18% |
| 53 | 143.2 | 4.29 | A | Raman and infrared | 33.5 | Re 83%, Au 16% |
| 54 | 143.6 | 4.30 | A | Raman and infrared | 27.7 | Re 90% |
| 55 | 144.0 | 4.32 | A | Raman and infrared | 33.8 | Re 83%, Au 15% |
| 56 | 144.3 | 4.33 | A | Raman and infrared | 38.2 | Re 89% |
| 57 | 145.5 | 4.36 | A | Raman and infrared | 35.2 | Re 87% |
| 58 | 145.8 | 4.37 | A | Raman and infrared | 31.8 | Re 91% |
| 59 | 146.1 | 4.38 | A | Raman and infrared | 36.9 | Re 84%, Au 15% |
| 60 | 147.0 | 4.41 | A | Raman and infrared | 33.3 | Re 89% |
| 61 | 147.6 | 4.43 | A | Raman and infrared | 32.2 | Re 88% |
| 62 | 149.3 | 4.48 | A | Raman and infrared | 28.6 | Re 85% |
| 63 | 149.6 | 4.48 | A | Raman and infrared | 25.5 | Re 77%, Au 22% |
| 64 | 150.1 | 4.50 | A | Raman and infrared | 29.9 | Re 86% |
| 65 | 151.7 | 4.55 | A | Raman and infrared | 36.2 | Re 78%, Au 20% |
| 66 | 152.1 | 4.56 | A | Raman and infrared | 32.8 | Re 87% |
| 67 | 152.7 | 4.58 | A | Raman and infrared | 36.4 | Re 88% |
| 68 | 153.4 | 4.60 | A | Raman and infrared | 40.4 | Re 83% |
| 69 | 153.9 | 4.61 | A | Raman and infrared | 31.7 | Re 80% |
| 70 | 154.4 | 4.63 | A | Raman and infrared | 28.3 | Re 91% |
| 71 | 154.6 | 4.63 | A | Raman and infrared | 36.3 | Re 82% |
| 72 | 155.8 | 4.67 | A | Raman and infrared | 36.7 | Re 83% |
| 73 | 156.0 | 4.68 | A | Raman and infrared | 35.0 | Re 87% |
| 74 | 156.8 | 4.70 | A | Raman and infrared | 38.8 | Re 87% |
| 75 | 157.1 | 4.71 | A | Raman and infrared | 35.1 | Re 85% |
| 76 | 157.7 | 4.73 | A | Raman and infrared | 42.6 | Re 83% |
| 77 | 158.1 | 4.74 | A | Raman and infrared | 40.6 | Re 87% |
| 78 | 159.2 | 4.77 | A | Raman and infrared | 34.8 | Re 90% |
| 79 | 159.5 | 4.78 | A | Raman and infrared | 35.4 | Re 83% |
| 80 | 160.8 | 4.82 | A | Raman and infrared | 36.1 | Re 81%, Au 17% |
| 81 | 161.7 | 4.85 | A | Raman and infrared | 30.7 | Re 81%, Au 16% |
| 82 | 163.1 | 4.89 | A | Raman and infrared | 37.0 | Re 84% |
| 83 | 163.4 | 4.90 | A | Raman and infrared | 43.0 | Re 89% |
| 84 | 163.9 | 4.91 | A | Raman and infrared | 35.1 | Re 83% |
| 85 | 165.1 | 4.95 | A | Raman and infrared | 36.6 | Re 88% |
| 86 | 165.3 | 4.96 | A | Raman and infrared | 40.2 | Re 84% |
| 87 | 166.5 | 4.99 | A | Raman and infrared | 34.4 | Re 87% |
| 88 | 167.0 | 5.01 | A | Raman and infrared | 36.6 | Re 88% |
| 89 | 167.4 | 5.02 | A | Raman and infrared | 36.1 | Re 93% |
| 90 | 168.0 | 5.04 | A | Raman and infrared | 33.4 | Re 88% |
| 91 | 168.4 | 5.05 | A | Raman and infrared | 33.4 | Re 80%, Au 18% |
| 92 | 169.2 | 5.07 | A | Raman and infrared | 42.9 | Re 82% |
| 93 | 169.8 | 5.09 | A | Raman and infrared | 38.4 | Re 89% |
| 94 | 170.4 | 5.11 | A | Raman and infrared | 35.3 | Re 91% |
| 95 | 171.8 | 5.15 | A | Raman and infrared | 36.3 | Re 80%, Au 17% |
| 96 | 172.1 | 5.16 | A | Raman and infrared | 24.2 | Re 82%, Au 15% |
| 97 | 172.7 | 5.18 | A | Raman and infrared | 31.0 | Re 82%, Au 16% |
| 98 | 173.4 | 5.20 | A | Raman and infrared | 31.8 | Re 91% |
| 99 | 173.8 | 5.21 | A | Raman and infrared | 40.9 | Re 81%, Au 17% |
| 100 | 174.0 | 5.22 | A | Raman and infrared | 37.6 | Re 92% |
| 101 | 175.0 | 5.25 | A | Raman and infrared | 40.8 | Re 85% |
| 102 | 175.8 | 5.27 | A | Raman and infrared | 32.5 | Re 87% |
| 103 | 176.0 | 5.28 | A | Raman and infrared | 29.6 | Re 85% |
| 104 | 176.6 | 5.30 | A | Raman and infrared | 27.1 | Re 88% |
| 105 | 177.5 | 5.32 | A | Raman and infrared | 38.9 | Re 88% |
| 106 | 178.0 | 5.34 | A | Raman and infrared | 37.5 | Re 83% |
| 107 | 178.5 | 5.35 | A | Raman and infrared | 33.6 | Re 84% |
| 108 | 179.6 | 5.39 | A | Raman and infrared | 40.1 | Re 88% |
| 109 | 180.3 | 5.40 | A | Raman and infrared | 32.8 | Re 88% |
| 110 | 181.1 | 5.43 | A | Raman and infrared | 34.3 | Re 81%, Au 16% |
| 111 | 181.7 | 5.45 | A | Raman and infrared | 36.1 | Re 89% |
| 112 | 181.9 | 5.45 | A | Raman and infrared | 34.6 | Re 82%, Au 17% |
| 113 | 182.6 | 5.48 | A | Raman and infrared | 39.5 | Re 79%, Au 18% |
| 114 | 182.9 | 5.48 | A | Raman and infrared | 40.7 | Re 79%, Au 17% |
| 115 | 183.8 | 5.51 | A | Raman and infrared | 32.5 | Re 79%, Au 19% |
| 116 | 184.3 | 5.53 | A | Raman and infrared | 33.9 | Re 92% |
| 117 | 184.4 | 5.53 | A | Raman and infrared | 37.4 | Re 86% |
| 118 | 185.5 | 5.56 | A | Raman and infrared | 31.6 | Re 70%, Au 27% |
| 119 | 186.1 | 5.58 | A | Raman and infrared | 33.6 | Re 86% |
| 120 | 186.5 | 5.59 | A | Raman and infrared | 36.6 | Re 83%, Au 15% |
| 121 | 186.7 | 5.60 | A | Raman and infrared | 34.7 | Re 82% |
| 122 | 188.0 | 5.64 | A | Raman and infrared | 39.2 | Re 84% |
| 123 | 188.5 | 5.65 | A | Raman and infrared | 34.2 | Re 81% |
| 124 | 189.0 | 5.67 | A | Raman and infrared | 33.6 | Re 84% |
| 125 | 189.9 | 5.69 | A | Raman and infrared | 32.0 | Re 89% |
| 126 | 190.4 | 5.71 | A | Raman and infrared | 35.4 | Re 83% |
| 127 | 191.2 | 5.73 | A | Raman and infrared | 37.6 | Re 81%, Au 15% |
| 128 | 192.1 | 5.76 | A | Raman and infrared | 33.7 | Re 84% |
| 129 | 193.0 | 5.79 | A | Raman and infrared | 38.6 | Re 83% |
| 130 | 194.3 | 5.83 | A | Raman and infrared | 28.5 | Re 82% |
| 131 | 194.7 | 5.84 | A | Raman and infrared | 36.4 | Re 80%, Au 15% |
| 132 | 195.1 | 5.85 | A | Raman and infrared | 31.1 | Re 86% |
| 133 | 196.2 | 5.88 | A | Raman and infrared | 32.4 | Re 76%, Au 16% |
| 134 | 196.3 | 5.88 | A | Raman and infrared | 33.4 | Re 81% |
| 135 | 196.4 | 5.89 | A | Raman and infrared | 35.5 | Re 85% |
| 136 | 197.6 | 5.92 | A | Raman and infrared | 37.1 | Re 82% |
| 137 | 197.8 | 5.93 | A | Raman and infrared | 32.9 | Re 81%, Au 15% |
| 138 | 198.9 | 5.96 | A | Raman and infrared | 36.5 | Re 80%, Au 16% |
| 139 | 199.9 | 5.99 | A | Raman and infrared | 38.0 | Re 75%, Co 16% |
| 140 | 200.1 | 6.00 | A | Raman and infrared | 40.0 | Re 74%, Au 19% |
| 141 | 200.5 | 6.01 | A | Raman and infrared | 34.4 | Re 70%, Au 17% |
| 142 | 201.1 | 6.03 | A | Raman and infrared | 40.8 | Re 79% |
| 143 | 201.6 | 6.04 | A | Raman and infrared | 14.0 | Re 50%, Co 41% |
| 144 | 202.2 | 6.06 | A | Raman and infrared | 29.0 | Re 64%, Co 21% |
| 145 | 203.2 | 6.09 | A | Raman and infrared | 34.0 | Re 81% |
| 146 | 204.0 | 6.11 | A | Raman and infrared | 38.2 | Re 75% |
| 147 | 204.4 | 6.13 | A | Raman and infrared | 23.0 | Re 55%, Co 38% |
| 148 | 206.5 | 6.19 | A | Raman and infrared | 44.2 | Re 75% |
| 149 | 207.6 | 6.22 | A | Raman and infrared | 34.1 | Re 68%, Co 23% |
| 150 | 208.6 | 6.25 | A | Raman and infrared | 40.1 | Re 72%, Co 17% |
| 151 | 209.6 | 6.28 | A | Raman and infrared | 35.4 | Re 81% |
| 152 | 210.5 | 6.31 | A | Raman and infrared | 28.3 | Re 77% |
| 153 | 211.5 | 6.34 | A | Raman and infrared | 33.6 | Re 74%, Co 18% |
| 154 | 211.8 | 6.35 | A | Raman and infrared | 30.9 | Re 73%, Co 20% |
| 155 | 212.5 | 6.37 | A | Raman and infrared | 20.5 | Re 59%, Co 34% |
| 156 | 212.9 | 6.38 | A | Raman and infrared | 26.4 | Re 64%, Co 28% |
| 157 | 213.6 | 6.40 | A | Raman and infrared | 19.2 | Re 57%, Co 34% |
| 158 | 214.9 | 6.44 | A | Raman and infrared | 23.4 | Re 70%, Co 19% |
| 159 | 215.4 | 6.46 | A | Raman and infrared | 24.1 | Re 62%, Co 27% |
| 160 | 216.6 | 6.49 | A | Raman and infrared | 13.9 | Re 55%, Co 36% |
| 161 | 217.1 | 6.51 | A | Raman and infrared | 7.8 | Re 51%, Co 38% |
| 162 | 217.9 | 6.53 | A | Raman and infrared | 25.7 | Re 69%, Co 20% |
| 163 | 219.1 | 6.57 | A | Raman and infrared | 23.3 | Re 78% |
| 164 | 221.6 | 6.64 | A | Raman and infrared | 20.8 | Re 72%, Au 24% |
| 165 | 223.0 | 6.69 | A | Raman and infrared | 24.2 | Re 60%, Co 26% |
| 166 | 223.3 | 6.69 | A | Raman and infrared | 19.7 | Re 63%, Co 30% |
| 167 | 223.9 | 6.71 | A | Raman and infrared | 27.3 | Re 69%, Au 19% |
| 168 | 224.4 | 6.73 | A | Raman and infrared | 24.5 | Re 76%, Au 20% |
| 169 | 225.2 | 6.75 | A | Raman and infrared | 33.9 | Re 81% |
| 170 | 226.1 | 6.78 | A | Raman and infrared | 30.3 | Re 85% |
| 171 | 227.1 | 6.81 | A | Raman and infrared | 24.8 | Re 81% |
| 172 | 227.7 | 6.83 | A | Raman and infrared | 17.1 | Re 90% |
| 173 | 228.6 | 6.85 | A | Raman and infrared | 22.0 | Re 90% |
| 174 | 232.2 | 6.96 | A | Raman and infrared | 2.6 | Co 73%, Re 25% |
| 175 | 237.5 | 7.12 | A | Raman and infrared | 3.0 | Co 83%, Re 17% |
| 176 | 237.8 | 7.13 | A | Raman and infrared | 4.5 | Co 83%, Re 16% |
| 177 | 240.7 | 7.22 | A | Raman and infrared | 4.1 | Co 81%, Re 18% |
| 178 | 245.1 | 7.35 | A | Raman and infrared | 2.9 | Co 88% |
| 179 | 245.8 | 7.37 | A | Raman and infrared | 3.3 | Co 88% |
| 180 | 249.1 | 7.47 | A | Raman and infrared | 2.9 | Co 88% |
| 181 | 250.3 | 7.50 | A | Raman and infrared | 5.4 | Co 87% |
| 182 | 250.7 | 7.52 | A | Raman and infrared | 4.8 | Co 86% |
| 183 | 252.9 | 7.58 | A | Raman and infrared | 4.7 | Co 87% |
| 184 | 254.1 | 7.62 | A | Raman and infrared | 5.4 | Co 89% |
| 185 | 256.8 | 7.70 | A | Raman and infrared | 3.4 | Co 90% |
| 186 | 258.4 | 7.75 | A | Raman and infrared | 2.3 | Co 89% |
| 187 | 259.7 | 7.78 | A | Raman and infrared | 2.6 | Co 88% |
| 188 | 260.4 | 7.81 | A | Raman and infrared | 2.9 | Co 89% |
| 189 | 262.9 | 7.88 | A | Raman and infrared | 4.8 | Co 89% |

The eigenvectors of the lowest and highest modes follow, weighted by mass and of unit length, with one partner of any degenerate set:

| Atom | 83 cm⁻¹ (A) | 89 cm⁻¹ (A) | 91 cm⁻¹ (A) | 260 cm⁻¹ (A) | 263 cm⁻¹ (A) |
| --- | --- | --- | --- | --- | --- |
| Re1 | -0.046 -0.076 0.008 | -0.099 0.040 0.011 | 0.022 -0.027 -0.034 | 0.002 0.003 0.001 | 0.018 -0.010 -0.008 |
| Re2 | -0.068 -0.121 -0.043 | -0.184 0.105 0.054 | -0.086 0.050 0.080 | 0.025 -0.015 -0.027 | 0.004 -0.014 -0.080 |
| Re3 | -0.041 -0.098 -0.003 | -0.183 0.103 0.025 | -0.114 0.064 0.070 | 0.016 -0.011 -0.032 | 0.007 -0.014 -0.022 |
| Re4 | 0.066 0.116 -0.027 | 0.066 -0.043 0.001 | -0.172 0.135 -0.025 | 0.020 0.027 -0.109 | 0.009 0.019 -0.074 |
| Re5 | 0.082 0.105 0.038 | 0.076 -0.038 0.014 | -0.156 0.080 0.012 | -0.019 -0.021 -0.095 | -0.011 -0.013 -0.079 |
| Re6 | 0.046 0.084 0.022 | 0.102 -0.073 0.063 | 0.003 -0.019 0.080 | -0.032 0.033 -0.054 | -0.037 0.012 -0.035 |
| Re7 | 0.066 0.123 0.009 | 0.064 -0.025 -0.003 | -0.103 0.072 0.060 | -0.001 0.000 0.016 | -0.002 -0.005 0.011 |
| Re8 | 0.067 0.108 -0.021 | 0.146 -0.110 0.029 | 0.080 -0.050 0.072 | -0.013 -0.008 0.005 | -0.003 0.000 0.027 |
| Re9 | 0.052 0.106 0.068 | 0.165 -0.083 0.024 | 0.047 -0.041 0.063 | 0.015 0.026 -0.006 | 0.018 0.035 -0.018 |
| Re10 | -0.056 -0.107 -0.068 | -0.093 0.037 0.004 | 0.151 -0.099 -0.018 | 0.028 0.053 -0.083 | 0.029 0.048 -0.028 |
| Re11 | -0.057 -0.102 0.054 | -0.088 0.039 -0.015 | 0.140 -0.089 -0.040 | -0.024 -0.047 -0.069 | -0.016 -0.030 -0.030 |
| Re12 | -0.072 -0.113 -0.009 | -0.051 0.034 0.006 | -0.027 0.002 0.034 | 0.003 0.010 0.002 | -0.005 0.003 0.019 |
| Re13 | -0.059 -0.092 -0.026 | -0.075 0.035 -0.015 | 0.078 -0.045 0.061 | 0.002 0.004 0.001 | -0.013 0.009 -0.025 |
| Re14 | -0.054 -0.116 -0.005 | -0.150 0.094 -0.041 | -0.069 0.030 -0.087 | 0.013 -0.007 0.014 | -0.019 0.008 -0.032 |
| Re15 | -0.056 -0.108 0.031 | -0.158 0.094 -0.031 | -0.060 0.031 -0.047 | 0.029 -0.012 0.016 | -0.032 -0.003 -0.048 |
| Re16 | 0.050 0.082 0.021 | 0.074 -0.038 -0.016 | -0.170 0.122 0.011 | 0.006 0.008 0.000 | 0.001 -0.023 -0.010 |
| Re17 | 0.046 0.075 0.032 | 0.068 -0.040 -0.015 | -0.172 0.102 -0.001 | -0.010 0.001 -0.010 | 0.004 0.010 -0.032 |
| Re18 | 0.052 0.091 0.018 | 0.102 -0.054 -0.066 | -0.032 0.007 -0.083 | -0.033 0.027 0.055 | 0.030 -0.026 -0.052 |
| Re19 | 0.056 0.095 0.047 | 0.044 -0.024 -0.009 | -0.031 0.026 0.026 | 0.025 -0.010 0.001 | -0.005 -0.005 0.024 |
| Re20 | 0.068 0.116 -0.023 | 0.151 -0.072 -0.044 | 0.077 -0.013 -0.075 | 0.013 0.025 0.002 | -0.020 -0.026 -0.007 |
| Re21 | 0.062 0.121 0.066 | 0.144 -0.097 -0.032 | 0.056 -0.037 -0.039 | -0.008 -0.029 -0.002 | 0.017 0.024 0.003 |
| Re22 | -0.079 -0.126 0.012 | -0.068 0.044 -0.004 | 0.145 -0.087 -0.025 | -0.005 0.010 0.003 | 0.001 -0.004 0.034 |
| Re23 | -0.068 -0.116 0.031 | -0.063 0.029 -0.017 | 0.150 -0.118 0.000 | -0.009 0.008 0.005 | 0.001 0.004 0.029 |
| Re24 | -0.059 -0.096 -0.033 | -0.066 0.031 -0.020 | 0.014 -0.010 -0.046 | -0.005 -0.008 0.001 | 0.013 -0.013 0.027 |
| Re25 | -0.050 -0.092 -0.011 | -0.117 0.082 0.016 | 0.076 -0.032 0.019 | 0.012 0.040 -0.008 | -0.016 0.000 -0.051 |
| Re26 | -0.043 -0.091 -0.016 | -0.167 0.095 0.011 | -0.079 0.064 0.036 | -0.022 0.015 0.029 | 0.021 -0.001 -0.034 |
| Re27 | -0.061 -0.117 0.040 | -0.157 0.102 0.038 | -0.052 0.029 0.056 | -0.018 0.028 -0.001 | 0.026 -0.012 -0.079 |
| Re28 | 0.062 0.104 -0.051 | 0.094 -0.027 0.002 | -0.136 0.102 -0.008 | -0.008 -0.023 0.084 | 0.006 -0.001 -0.099 |
| Re29 | 0.062 0.113 0.037 | 0.068 -0.047 -0.010 | -0.189 0.100 -0.046 | 0.007 0.025 0.100 | -0.009 -0.009 -0.091 |
| Re30 | 0.043 0.085 -0.030 | 0.163 -0.083 0.032 | 0.033 -0.007 0.043 | 0.043 -0.016 0.034 | -0.034 0.002 -0.043 |
| Re31 | 0.083 0.121 -0.008 | 0.043 -0.024 0.005 | -0.038 0.033 -0.018 | -0.002 0.003 -0.015 | 0.004 0.006 0.021 |
| Re32 | 0.056 0.114 -0.081 | 0.169 -0.086 0.032 | 0.070 -0.039 0.037 | 0.000 0.011 -0.012 | -0.021 -0.044 -0.028 |
| Re33 | 0.064 0.112 0.022 | 0.171 -0.092 0.039 | 0.099 -0.045 0.070 | -0.004 -0.010 0.002 | -0.001 0.002 0.031 |
| Re34 | -0.064 -0.091 -0.032 | -0.068 0.056 -0.011 | 0.149 -0.088 -0.019 | -0.025 -0.045 0.070 | 0.025 0.035 -0.040 |
| Re35 | -0.075 -0.097 0.040 | -0.073 0.043 0.012 | 0.146 -0.114 0.008 | 0.033 0.046 0.085 | -0.042 -0.053 -0.043 |
| Re36 | -0.056 -0.120 -0.006 | -0.121 0.069 0.083 | -0.048 0.033 0.078 | -0.004 -0.006 0.002 | -0.003 0.007 0.021 |
| Re37 | -0.065 -0.100 0.018 | -0.102 0.057 0.001 | 0.123 -0.089 -0.011 | 0.003 -0.007 -0.006 | 0.010 -0.002 -0.038 |
| Re38 | -0.054 -0.098 -0.062 | -0.153 0.075 -0.021 | -0.049 0.045 -0.034 | -0.020 0.025 -0.023 | -0.011 0.019 -0.060 |
| Re39 | -0.067 -0.100 0.052 | -0.151 0.072 -0.023 | -0.060 0.042 -0.061 | -0.013 0.006 -0.020 | -0.006 0.013 -0.050 |
| Re40 | 0.068 0.092 -0.060 | 0.082 -0.044 -0.002 | -0.153 0.085 -0.011 | 0.001 -0.003 -0.012 | -0.013 0.000 -0.035 |
| Re41 | 0.054 0.099 0.016 | 0.091 -0.045 -0.001 | -0.149 0.103 0.006 | 0.004 0.006 -0.009 | 0.010 0.003 -0.020 |
| Re42 | 0.059 0.098 -0.007 | 0.138 -0.081 -0.021 | -0.019 0.033 -0.053 | 0.041 -0.019 -0.048 | 0.027 -0.013 -0.031 |
| Re43 | 0.058 0.088 -0.031 | 0.076 -0.040 0.024 | -0.072 0.037 -0.015 | -0.009 0.015 0.008 | 0.001 0.000 0.014 |
| Re44 | 0.070 0.124 -0.020 | 0.149 -0.079 -0.011 | 0.043 -0.023 -0.029 | -0.018 -0.015 0.015 | -0.010 -0.015 0.011 |
| Re45 | 0.072 0.122 0.001 | 0.142 -0.081 -0.022 | 0.045 -0.030 -0.060 | 0.010 0.019 0.007 | 0.012 0.017 0.007 |
| Re46 | -0.073 -0.113 -0.072 | -0.076 0.040 -0.009 | 0.165 -0.082 0.024 | 0.013 -0.004 -0.009 | 0.003 0.009 0.015 |
| Re47 | -0.077 -0.118 0.027 | -0.086 0.044 0.006 | 0.127 -0.096 -0.008 | 0.002 -0.012 0.000 | -0.010 -0.010 0.022 |
| Re48 | -0.056 -0.092 0.033 | -0.108 0.063 -0.066 | -0.015 0.008 -0.095 | 0.003 0.012 0.004 | 0.004 0.000 0.015 |
| Co1 | -0.017 -0.031 -0.001 | -0.038 0.019 0.008 | -0.025 0.018 0.002 | -0.029 -0.079 0.667 | -0.030 -0.071 0.470 |
| Co2 | 0.022 0.039 -0.008 | 0.017 -0.006 -0.010 | -0.033 0.028 -0.012 | -0.066 -0.108 0.001 | 0.031 0.031 0.269 |
| Co3 | 0.030 0.039 0.010 | 0.031 -0.012 0.001 | 0.022 -0.007 0.000 | -0.026 -0.043 -0.014 | 0.016 0.011 -0.085 |
| Co4 | -0.032 -0.042 0.001 | -0.009 0.004 -0.009 | 0.030 -0.021 -0.015 | 0.005 -0.025 -0.054 | 0.001 0.022 -0.081 |
| Co5 | -0.018 -0.033 0.000 | -0.035 0.020 -0.001 | -0.017 0.009 -0.008 | -0.010 -0.065 -0.609 | 0.036 0.083 0.575 |
| Co6 | 0.018 0.026 -0.002 | 0.010 -0.002 0.016 | -0.034 0.021 0.028 | -0.042 -0.079 0.101 | 0.039 0.065 0.420 |
| Co7 | -0.020 -0.038 -0.011 | -0.028 0.016 -0.006 | -0.018 0.014 -0.006 | 0.008 -0.001 0.074 | -0.003 0.002 0.088 |
| Co8 | 0.023 0.036 0.011 | 0.011 -0.005 -0.012 | -0.047 0.025 -0.026 | 0.057 0.091 -0.005 | -0.012 -0.038 0.203 |
| Au1 | 0.055 0.084 -0.004 | 0.038 -0.026 0.021 | -0.168 0.098 0.068 | 0.005 0.006 0.000 | -0.006 0.005 0.006 |
| Au2 | 0.103 0.149 -0.007 | 0.103 -0.059 0.000 | 0.064 -0.031 -0.044 | -0.002 -0.003 0.000 | -0.004 0.002 -0.006 |
| Au3 | -0.076 -0.153 -0.043 | -0.042 0.026 0.040 | 0.119 -0.094 0.065 | 0.009 -0.009 0.000 | 0.003 -0.004 -0.010 |
| Au4 | -0.060 -0.107 0.035 | -0.129 0.067 -0.022 | -0.090 0.047 -0.022 | -0.006 0.005 0.001 | 0.001 -0.003 0.001 |
| Au5 | 0.084 0.161 0.005 | 0.111 -0.053 -0.015 | 0.052 -0.020 -0.044 | 0.003 -0.001 0.000 | 0.002 -0.001 -0.006 |
| Au6 | -0.109 -0.130 0.036 | -0.051 0.025 0.022 | 0.125 -0.078 0.073 | -0.011 0.005 0.001 | 0.005 -0.003 -0.010 |
| Au7 | 0.067 0.151 -0.031 | 0.126 -0.080 -0.013 | 0.048 -0.043 0.013 | 0.001 0.003 -0.001 | -0.002 0.003 -0.017 |
| Au8 | -0.072 -0.147 0.013 | -0.066 0.026 -0.030 | 0.122 -0.074 -0.047 | -0.009 0.006 -0.003 | -0.004 0.001 -0.012 |

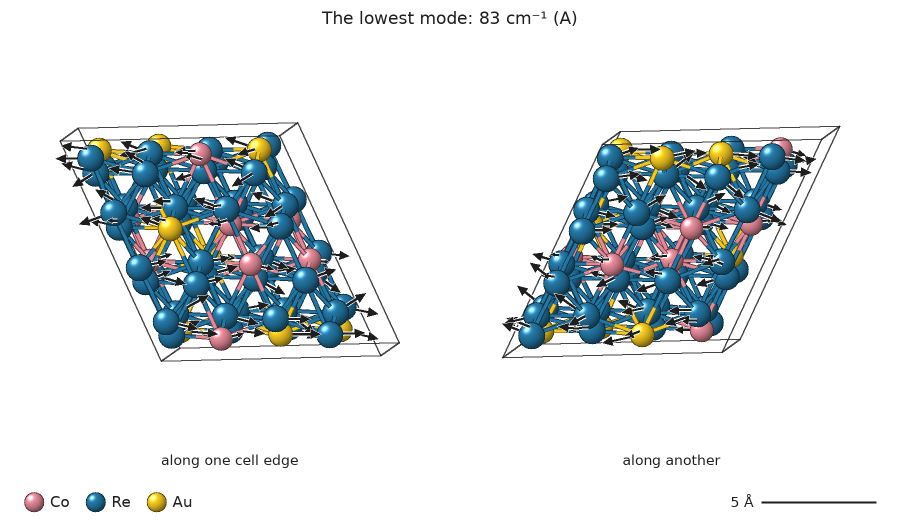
The lowest mode of ordering F1-41 (P1), at 83 cm⁻¹ (A). Its kinetic energy and motion: Re 78%, Au 21%. The arrows give the atoms' displacements, much enlarged and seen along two edges of the cell. Those under 15% of the largest are left out.

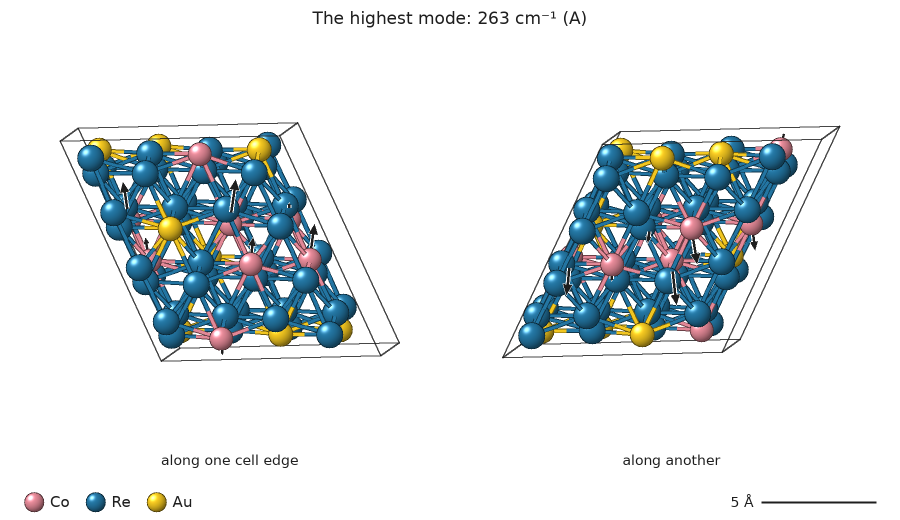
The highest mode of ordering F1-41 (P1), at 263 cm⁻¹ (A). Its kinetic energy and motion: Co 89%. The arrows give the atoms' displacements, much enlarged and seen along two edges of the cell. Those under 15% of the largest are left out.

#### Convergence and error bars

To test the settings, a mode was frozen in, by 0.03 Å for the atom that moves most, in both senses. The table has its normal coordinate Q in Å √amu, and the returned forces projected on it, in eV/(Å √amu). The frequency is 521.47 times the root of (F₋ − F₊)/2Q.

| Mode | k-mesh | Cutoff (eV) | Q | F₊ | F₋ | cm⁻¹ |
| --- | --- | --- | --- | --- | --- | --- |
| 83 cm⁻¹ (A) | 4×4×4 | 500 | 2.31885 | -0.059258 | 0.059380 | 83.40 |
| 83 cm⁻¹ (A) | 7×7×6 | 500 | 2.31885 | -0.059156 | 0.059403 | 83.38 |
| 83 cm⁻¹ (A) | 4×4×4 | 650 | 2.31885 | -0.059245 | 0.059371 | 83.40 |
| 263 cm⁻¹ (A) | 4×4×4 | 500 | 0.39599 | -0.101015 | 0.100353 | 262.95 |
| 263 cm⁻¹ (A) | 7×7×6 | 500 | 0.39599 | -0.101609 | 0.101103 | 263.82 |
| 263 cm⁻¹ (A) | 4×4×4 | 650 | 0.39599 | -0.100966 | 0.100309 | 262.89 |

So the mode at 83 cm⁻¹ (A) moves by 0.03 for the finer mesh, 0.01 for the higher cutoff, 0.04 for freezing the mode in place of single atoms and 0.02 for the noise in the force constants, which add in quadrature to ±0.1 cm⁻¹.

So the mode at 263 cm⁻¹ (A) moves by 0.88 for the finer mesh, 0.06 for the higher cutoff, 0.03 for freezing the mode in place of single atoms and 0.01 for the noise in the force constants, which add in quadrature to ±0.9 cm⁻¹.

The error bars are numerical, and rounded up. They leave out the functional's own error, which is usually the larger, and all effects of temperature.

#### Against the learned potential

The search kept no frequencies for this cell, so they can't be compared.

```
Our DFT code, r²SCAN+rVV10, a relaxation of the cell and the atoms: 64 atoms (P-1 at rest), 4×4×4 k-points, 500 eV, 61 s on one NVIDIA GB200 GPU
Our DFT code, r²SCAN+rVV10, the forces and stress at rest: 64 atoms (P-1 at rest), 4×4×4 k-points, 500 eV, 16 s on one NVIDIA GB200 GPU
Our DFT code, r²SCAN+rVV10, the forces of a displaced cell: 64 atoms (P-1 at rest), 4×4×4 k-points, 500 eV, 22 s (median of 192 runs) on one NVIDIA GB200 GPU
Our DFT code, r²SCAN+rVV10, the forces of a frozen mode: 64 atoms (P-1 at rest), 4×4×4 k-points, 500 eV, 20 s (median of 4 runs) on one NVIDIA GB200 GPU
Our DFT code, r²SCAN+rVV10, the forces of a frozen mode: 64 atoms (P-1 at rest), 7×7×6 k-points, 500 eV, 65 s (median of 4 runs) on one NVIDIA GB200 GPU
Our DFT code, r²SCAN+rVV10, the forces of a frozen mode: 64 atoms (P-1 at rest), 4×4×4 k-points, 650 eV, 28 s (median of 4 runs) on one NVIDIA GB200 GPU
Our DFT code, r²SCAN+rVV10, a relaxation of the cell and the atoms: 16 atoms (Pmmn at rest), 8×7×4 k-points, 500 eV, 5 s on one NVIDIA H100 GPU
Our DFT code, r²SCAN+rVV10, the forces and stress at rest: 16 atoms (Pmmn at rest), 8×7×4 k-points, 500 eV, 3 s on one NVIDIA H100 GPU
Our DFT code, r²SCAN+rVV10, the forces of a displaced cell: 16 atoms (Pmmn at rest), 8×7×4 k-points, 500 eV, 4 s (median of 16 runs) on one NVIDIA H100 GPU
Our DFT code, r²SCAN+rVV10, the forces of a frozen mode: 16 atoms (Pmmn at rest), 8×7×4 k-points, 500 eV, 4 s (median of 4 runs) on one NVIDIA H100 GPU
Our DFT code, r²SCAN+rVV10, the forces of a frozen mode: 16 atoms (Pmmn at rest), 12×10×6 k-points, 500 eV, 5 s (median of 4 runs) on one NVIDIA H100 GPU
Our DFT code, r²SCAN+rVV10, the forces of a frozen mode: 16 atoms (Pmmn at rest), 8×7×4 k-points, 650 eV, 4 s (median of 4 runs) on one NVIDIA H100 GPU
Our DFT code, r²SCAN+rVV10, a relaxation of the cell and the atoms: 64 atoms (P1 at rest), 4×4×4 k-points, 500 eV, 128 s on one NVIDIA GB200 GPU
Our DFT code, r²SCAN+rVV10, the forces and stress at rest: 64 atoms (P1 at rest), 4×4×4 k-points, 500 eV, 24 s on one NVIDIA GB200 GPU
Our DFT code, r²SCAN+rVV10, the forces of a displaced cell: 64 atoms (P1 at rest), 4×4×4 k-points, 500 eV, 23 s (median of 384 runs) on one NVIDIA GB200 GPU
Our DFT code, r²SCAN+rVV10, the forces of a frozen mode: 64 atoms (P1 at rest), 4×4×4 k-points, 500 eV, 24 s (median of 4 runs) on one NVIDIA GB200 GPU
Our DFT code, r²SCAN+rVV10, the forces of a frozen mode: 64 atoms (P1 at rest), 7×7×6 k-points, 500 eV, 80 s (median of 4 runs) on one NVIDIA GB200 GPU
Our DFT code, r²SCAN+rVV10, the forces of a frozen mode: 64 atoms (P1 at rest), 4×4×4 k-points, 650 eV, 35 s (median of 4 runs) on one NVIDIA GB200 GPU
```

### Limits

Only Γ was calculated, so these modes say nothing of distortions that enlarge the cell. They are harmonic, at 0 K.
